# Simulated properties of Cs3MgZnNiF9, polymorph F1 (part 2 of 4)

The nominal charges in Cs3MgZnNiF9 are Cs +1, Mg +2, Zn +2, Ni +2 and F -1. A structure search gave the polymorphs and their orderings their names. “The learned potential” is the interatomic potential of that search. PET-MAD and PET-OMat are open learned potentials, and are named wherever they're used. Our DFT code, like VASP, is a plane-wave DFT code. These logs supplement a report on the compound, whose other calculations supply the inputs that aren't derived here.

F1-8, an ordering of polymorph F1, as relaxed in r²SCAN+rVV10 with no U, in fractional coordinates:
C2/m; a 15.168, b 6.105, c 10.572, α 90.0, β 103.4, γ 90.0
Cs 2d 0.000 0.500 0.500
Cs 4i 0.819 0.500 0.105
Cs 4i 0.817 0.000 0.607
Cs 2a 0.000 0.000 0.000
Mg 4i 0.567 0.500 0.687
Zn 4i 0.934 0.500 0.809
Ni 4i 0.750 0.000 0.250
F 8j 0.500 0.745 0.747
F 2b 0.000 0.500 0.000
F 8j 0.659 0.287 0.648
F 4i 0.662 0.000 0.365
F 8j 0.838 0.716 0.851
F 2c 0.000 0.000 0.500
F 4i 0.659 0.500 0.861
Cs has 12 F at 3.04–3.23 Å; Mg has 6 F at 2.00–2.03 Å; Zn has 6 F at 2.03–2.08 Å; Ni has 6 F at 2.00–2.01 Å.
By those neighbours, the Cs polyhedra share corners and faces with one another and form a three-dimensional network; the Mg polyhedra share corners with one another and form isolated groups; the Zn polyhedra share corners with one another and form isolated groups; no two Ni share an anion. All the bonds between cations and anions together form a three-dimensional network.

S5, one ordering of polymorph F1, as relaxed in r²SCAN+rVV10 with no U, in fractional coordinates:
P21/m; a 8.177, b 6.107, c 10.205, α 90.0, β 110.8, γ 90.0
Cs 2e 0.749 0.750 0.248
Cs 2e 0.174 0.750 0.038
Cs 2e 0.674 0.250 0.538
Mg 2e 0.008 0.250 0.375
Zn 2e 0.503 0.750 0.869
Ni 2e 0.250 0.250 0.252
F 2e 0.754 0.250 0.255
F 2b 0.500 0.500 0.000
F 2e 0.775 0.750 0.951
F 4f 0.058 0.462 0.241
F 4f 0.440 0.034 0.264
F 2c 0.000 0.000 0.500
F 2e 0.271 0.250 0.454
Cs has 12 F at 3.04–3.25 Å; Mg has 6 F at 2.00–2.03 Å; Zn has 6 F at 2.03–2.09 Å; Ni has 6 F at 2.00–2.01 Å.
By those neighbours, the Cs polyhedra share corners and faces with one another and form a three-dimensional network; the Mg polyhedra share corners with one another and form chains; the Zn polyhedra share corners with one another and form chains; no two Ni share an anion. All the bonds between cations and anions together form a three-dimensional network.

F1-200, an ordering of polymorph F1, as relaxed in r²SCAN+rVV10 with no U, in fractional coordinates:
P1; a 8.173, b 10.568, c 11.885, α 81.5, β 72.2, γ 77.6
Cs 0.853 0.144 0.284
Cs 0.626 0.746 0.875
Cs 0.149 0.857 0.716
Cs 0.103 0.644 0.035
Cs 0.875 0.251 0.626
Cs 0.399 0.355 0.465
Cs 0.351 0.143 0.784
Cs 0.126 0.751 0.375
Cs 0.649 0.856 0.217
Cs 0.605 0.644 0.534
Cs 0.377 0.251 0.125
Cs 0.893 0.356 0.966
Mg 0.276 0.941 0.089
Mg 0.725 0.059 0.908
Mg 0.772 0.941 0.593
Mg 0.023 0.440 0.341
Zn 0.472 0.563 0.159
Zn 0.249 0.500 0.750
Zn 0.222 0.062 0.407
Zn 0.973 0.563 0.656
Ni 0.522 0.436 0.841
Ni 0.500 0.000 0.500
Ni 0.749 0.500 0.250
Ni 0.000 0.000 0.999
F 0.996 0.000 0.503
F 0.252 0.000 0.247
F 0.124 0.254 0.374
F 0.031 0.900 0.151
F 0.742 0.900 0.440
F 0.388 0.612 0.796
F 0.970 0.100 0.848
F 0.259 0.102 0.563
F 0.616 0.386 0.207
F 0.246 0.500 0.252
F 0.501 0.498 0.000
F 0.375 0.754 0.125
F 0.278 0.396 0.904
F 0.991 0.399 0.189
F 0.634 0.112 0.546
F 0.225 0.603 0.596
F 0.509 0.602 0.314
F 0.865 0.887 0.955
F 0.500 0.999 0.999
F 0.749 0.999 0.751
F 0.625 0.246 0.875
F 0.528 0.899 0.652
F 0.242 0.899 0.938
F 0.885 0.612 0.295
F 0.475 0.102 0.348
F 0.758 0.100 0.061
F 0.116 0.385 0.704
F 0.750 0.498 0.750
F 0.001 0.500 0.497
F 0.874 0.754 0.625
F 0.779 0.399 0.402
F 0.495 0.396 0.687
F 0.136 0.112 0.044
F 0.725 0.602 0.098
F 0.007 0.603 0.814
F 0.367 0.886 0.456
Cs has 12 F at 3.02–3.23 Å; Mg has 6 F at 1.99–2.03 Å; Zn has 6 F at 2.02–2.09 Å; Ni has 6 F at 2.00–2.04 Å.
By those neighbours, the Cs polyhedra share corners and faces with one another and form a three-dimensional network; the Mg polyhedra share corners with one another and form isolated groups; the Zn polyhedra share faces with one another and form isolated groups; no two Ni share an anion. All the bonds between cations and anions together form a three-dimensional network.

A calculation below may use another cell or other axes, or relax the structure again.

## Vibrations at the zone centre, in DFT: polymorph F1 of Cs3MgZnNiF9

Polymorph F1 of Cs3MgZnNiF9 has several orderings, and each that is calculated stands for those nearest to it. At 300 K, ordering F1-8 (C2/m) stands for 67%, ordering S5 (P2_1/m) stands for 17% and ordering F1-200 (P1) stands for 12% of the polymorph. Orderings that stand for the other 4% weren't taken further.

### Ordering F1-8 (C2/m)

#### The relaxed cell

A calculation with spin can converge on a state that isn't the lowest. With a U, here 3.97 eV on Ni, several fillings of a partly filled shell can each be self-consistent too. So a single point in r²SCAN+rVV10+U came before the relaxation, on a coarse k-mesh and with scf.lower_state_search set to standard. At that setting our DFT code can try other magnetic orders of the same cell and keep a lower one. It doesn't always try any, and no setting proves that a state is the lowest.

That run ended at an energy of -70897.6420 eV, with a net moment of 0.00 μB in its cell. The magnetic atoms kept the relative signs that they started with. The relaxed cell has a net moment of 0.00 μB, with opposed moments (1 Ni up, 1 Ni down). The table has each atom that was given a starting moment or ended either run with at least 0.3 μB. These moments needn't add up to the cell's.

| Atom | Start (μB) | After the single point (μB) | Relaxed (μB) |
|---|---:|---:|---:|
| Ni1 | 1.75 | 1.75 | 1.75 |
| Ni2 | -1.75 | -1.76 | -1.75 |

Frequencies are curvatures of the energy at its minimum, and a low one moves a lot with a small error in the structure. So the cell and the atoms were relaxed again with the settings that give the forces: r²SCAN+rVV10 with a Hubbard U of 3.97 eV on Ni in our DFT code, with projector-augmented waves up to 500 eV and a mesh of 4×3×3 k-points through Γ. All the runs here are without spin–orbit coupling. Our DFT code's steps follow, between which the energy can also shift slightly as the basis follows the cell. The aim was forces under 0.004 eV/Å and stresses under 0.01 GPa.

| Step | Energy above the lowest (meV/atom) | Largest force component (eV/Å) | Pressure (GPa) |
| --- | --- | --- | --- |
| 1 | 0.749 | 0.0225 | -0.761 |
| 2 | 0.110 | 0.0705 | -0.059 |
| 3 | 0.035 | 0.0402 | -0.100 |
| 4 | 0.001 | 0.0103 | -0.002 |
| 5 | 0.000 | 0.0029 | 0.001 |
| 6 | 0.159 | 0.0029 | 0.007 |

The volume went from 16.138 to 15.895 Å³ per atom. The total energy at rest is -2363.2553 eV per atom, which compares only with runs of the same build and settings and the same U. The space group is C2/m and the point group 2/m. The gap on this mesh is 6.14 eV. The primitive cell that it returned, averaged over that symmetry, has these vectors, as rows in Å. They fix the Cartesian axes x, y and z of every tensor below:

```
  0.0000   -6.1067    0.0000
 -7.5919    3.0534   -0.0030
  2.4604    0.0000  -10.2848
```

The conventional cell, to whose axes a, b and c the modes' labels refer, is:

```
15.1837   0.0000   0.0060
 0.0000   6.1067   0.0000
-2.4604   0.0000  10.2848
```

| Atom | Fractional coordinates in the primitive cell | Moment (μB) |
| --- | --- | --- |
| F1 | 0.75401 0.00027 0.74746 | 0.00 |
| F2 | 0.50001 0.00002 0.99977 | 0.00 |
| F3 | 0.24626 0.00027 0.74746 | 0.00 |
| F4 | 0.37291 0.31918 0.64787 | -0.03 |
| F5 | 0.66154 0.32309 0.36514 | 0.03 |
| F6 | 0.94627 0.31918 0.64787 | -0.03 |
| F7 | 0.12269 0.67738 0.85079 | -0.03 |
| F8 | 0.33848 0.67695 0.63439 | -0.03 |
| F9 | 0.05375 0.68086 0.35167 | 0.03 |
| F10 | 0.24601 -0.00023 0.25207 | 0.00 |
| F11 | 0.00001 0.00002 0.49977 | 0.00 |
| F12 | 0.75376 -0.00023 0.25207 | 0.00 |
| F13 | 0.87733 0.32266 0.14874 | 0.03 |
| F14 | 0.62711 0.68086 0.35167 | 0.03 |
| F15 | 0.15931 0.31861 0.86089 | -0.03 |
| F16 | 0.44533 0.32266 0.14874 | 0.03 |
| F17 | 0.84071 0.68143 0.13865 | 0.03 |
| F18 | 0.55469 0.67738 0.85079 | -0.03 |
| Mg1 | 0.06723 0.13446 0.68677 | 0.00 |
| Mg2 | 0.93279 0.86558 0.31276 | 0.00 |
| Ni1 | 0.75009 0.50019 0.25015 | 1.75 |
| Ni2 | 0.24993 0.49985 0.74938 | -1.75 |
| Zn1 | 0.43439 0.86879 0.80903 | 0.00 |
| Zn2 | 0.56563 0.13125 0.19050 | 0.00 |
| Cs1 | 0.50001 0.00002 0.49977 | 0.00 |
| Cs2 | 0.31889 0.63778 0.10532 | 0.00 |
| Cs3 | 0.68113 0.36226 0.89421 | 0.00 |
| Cs4 | 0.81748 0.63496 0.60640 | 0.00 |
| Cs5 | 0.18254 0.36508 0.39313 | 0.00 |
| Cs6 | 0.00001 0.00002 0.99977 | 0.00 |

The spins are collinear and not all parallel, with 0.0 μB in the cell: opposed moments (1 Ni up, 1 Ni down); started from the lowest order of the magnetic calculations.

The U is the same as in the magnetic calculations, where it is calculated by linear response. A U belongs to its program's projectors, so this one is our DFT code's alone.

The tensors are averaged over the crystal's symmetry without its spins, which this order may break slightly.

#### Displaced cells and force constants

Each atom that symmetry doesn't relate to an earlier one was moved by 0.015 Å, in as many directions as its site's symmetry needs, and in both senses unless symmetry turns one into the other. That takes 54 cells, where there would be 180 without symmetry. Our DFT code returned these energies in eV (at zero smearing) and forces along x, y and z in eV/Å, with the shifts in Å:

```
at rest; energy -70897.659763
F1 0.00017 0.00005 0.00072
F2 0.00000 0.00000 0.00000
F3 0.00017 -0.00005 0.00073
F4 -0.00230 0.00005 0.00036
F5 -0.00232 0.00000 -0.00136
F6 -0.00229 -0.00005 0.00036
F7 0.00204 -0.00002 0.00130
F8 0.00233 0.00000 0.00135
F9 0.00229 0.00005 -0.00036
F10 -0.00017 -0.00005 -0.00072
F11 0.00000 0.00000 0.00000
F12 -0.00017 0.00005 -0.00073
F13 -0.00204 0.00002 -0.00130
F14 0.00230 -0.00005 -0.00036
F15 -0.00237 0.00000 0.00052
F16 -0.00204 -0.00002 -0.00129
F17 0.00237 0.00000 -0.00052
F18 0.00205 0.00002 0.00129
Mg1 0.00219 0.00000 -0.00124
Mg2 -0.00219 0.00000 0.00124
Ni1 -0.00069 0.00000 0.00247
Ni2 0.00070 0.00000 -0.00248
Zn1 -0.00206 0.00000 -0.00168
Zn2 0.00206 0.00000 0.00168
Cs1 0.00000 0.00000 0.00000
Cs2 -0.00139 0.00000 -0.00006
Cs3 0.00139 0.00000 0.00006
Cs4 -0.00113 0.00000 -0.00072
Cs5 0.00113 0.00000 0.00072
Cs6 0.00000 0.00000 0.00000

F1 moved by 0.00000 -0.01500 0.00000; energy -70897.659050
F1 0.05132 0.09499 -0.01671
F2 0.00023 -0.00221 0.01194
F3 0.00638 -0.02992 -0.00386
F4 -0.00408 -0.00141 0.00035
F5 -0.00166 0.00004 -0.00064
F6 -0.00629 0.00155 0.00089
F7 0.00131 -0.00118 0.00126
F8 -0.00851 -0.00319 -0.00612
F9 0.00237 -0.00048 0.00007
F10 -0.00030 -0.00173 -0.00092
F11 -0.00113 -0.00247 0.00790
F12 -0.00038 0.00143 -0.00051
F13 -0.00174 0.00063 -0.00102
F14 0.00244 0.00043 0.00012
F15 -0.01193 -0.00373 -0.00352
F16 -0.00175 -0.00066 -0.00100
F17 0.00298 0.00005 -0.00006
F18 -0.00531 0.00413 0.00263
Mg1 -0.01279 -0.02516 0.00789
Mg2 -0.00280 0.00004 -0.00095
Ni1 -0.00092 0.00002 0.00171
Ni2 0.00799 0.00112 -0.00313
Zn1 -0.01723 -0.02516 0.00887
Zn2 0.00104 -0.00003 -0.00129
Cs1 0.00008 -0.00318 -0.00351
Cs2 -0.00061 0.00012 -0.00035
Cs3 0.00180 -0.00144 0.00104
Cs4 -0.00178 -0.00079 -0.00029
Cs5 0.00184 0.00008 0.00055
Cs6 -0.00053 -0.00190 -0.00139

F1 moved by 0.00000 0.01500 0.00000; energy -70897.659050
F1 -0.05115 -0.09510 0.01826
F2 -0.00023 0.00220 -0.01209
F3 -0.00609 0.02984 0.00535
F4 -0.00056 0.00151 0.00037
F5 -0.00298 -0.00006 -0.00207
F6 0.00184 -0.00160 -0.00020
F7 0.00276 0.00109 0.00134
F8 0.01331 0.00318 0.00894
F9 0.00222 0.00058 -0.00079
F10 -0.00004 0.00164 -0.00052
F11 0.00112 0.00249 -0.00785
F12 0.00004 -0.00134 -0.00094
F13 -0.00235 -0.00059 -0.00157
F14 0.00216 -0.00053 -0.00084
F15 0.00710 0.00375 0.00451
F16 -0.00234 0.00063 -0.00159
F17 0.00176 -0.00005 -0.00098
F18 0.00935 -0.00414 -0.00004
Mg1 0.01494 0.02257 -0.00917
Mg2 -0.00158 -0.00003 0.00343
Ni1 -0.00046 -0.00002 0.00322
Ni2 -0.00660 -0.00114 -0.00183
Zn1 0.01554 0.02795 -0.01359
Zn2 0.00309 0.00002 0.00466
Cs1 -0.00010 0.00327 0.00366
Cs2 -0.00217 -0.00011 0.00022
Cs3 0.00092 0.00149 -0.00096
Cs4 -0.00045 0.00074 -0.00112
Cs5 0.00042 -0.00009 0.00089
Cs6 0.00055 0.00183 0.00130

F1 moved by -0.01392 0.00560 -0.00001; energy -70897.659387
F1 0.05873 0.01214 -0.01291
F2 0.00166 -0.00054 0.00203
F3 0.00339 0.00531 0.00073
F4 -0.00427 -0.00053 0.00085
F5 -0.00312 -0.00001 -0.00200
F6 -0.01579 -0.00253 0.00460
F7 0.00020 -0.00037 0.00175
F8 -0.00344 -0.00399 -0.00235
F9 0.00292 0.00038 -0.00079
F10 -0.00061 0.00046 0.00047
F11 0.00177 -0.00040 0.00054
F12 -0.00043 -0.00027 0.00004
F13 -0.00154 -0.00011 -0.00185
F14 0.00274 -0.00028 -0.00089
F15 -0.00807 -0.00486 -0.00241
F16 -0.00137 0.00021 -0.00176
F17 0.00165 0.00000 -0.00112
F18 -0.01044 -0.00089 0.00503
Mg1 -0.01352 -0.00355 0.00152
Mg2 -0.00252 -0.00011 0.00075
Ni1 -0.00060 -0.00005 0.00343
Ni2 0.00890 0.00328 -0.00160
Zn1 -0.01414 -0.00589 0.00124
Zn2 0.00171 -0.00010 0.00094
Cs1 -0.00221 0.00101 0.00176
Cs2 -0.00055 0.00018 -0.00015
Cs3 0.00091 -0.00024 0.00046
Cs4 -0.00174 0.00030 -0.00063
Cs5 0.00197 0.00019 0.00063
Cs6 -0.00216 0.00127 0.00166

F1 moved by 0.01392 -0.00560 0.00001; energy -70897.659392
F1 -0.05826 -0.01191 0.01428
F2 -0.00166 0.00052 -0.00194
F3 -0.00302 -0.00543 0.00070
F4 -0.00030 0.00064 -0.00013
F5 -0.00151 0.00000 -0.00069
F6 0.01095 0.00234 -0.00376
F7 0.00386 0.00032 0.00083
F8 0.00806 0.00404 0.00505
F9 0.00165 -0.00028 0.00008
F10 0.00026 -0.00055 -0.00191
F11 -0.00175 0.00043 -0.00061
F12 0.00008 0.00037 -0.00149
F13 -0.00253 0.00015 -0.00074
F14 0.00184 0.00018 0.00017
F15 0.00335 0.00480 0.00342
F16 -0.00271 -0.00025 -0.00084
F17 0.00308 0.00000 0.00007
F18 0.01472 0.00101 -0.00254
Mg1 0.01787 0.00331 -0.00392
Mg2 -0.00183 0.00011 0.00174
Ni1 -0.00078 0.00005 0.00151
Ni2 -0.00748 -0.00327 -0.00335
Zn1 0.00991 0.00603 -0.00463
Zn2 0.00240 0.00010 0.00239
Cs1 0.00221 -0.00099 -0.00169
Cs2 -0.00221 -0.00018 0.00003
Cs3 0.00166 0.00035 -0.00044
Cs4 -0.00029 -0.00043 -0.00068
Cs5 0.00028 -0.00019 0.00080
Cs6 0.00216 -0.00129 -0.00173

F1 moved by 0.00349 0.00000 -0.01459; energy -70897.659270
F1 -0.04037 -0.02885 0.05726
F2 0.00003 0.00355 -0.01176
F3 -0.00299 0.00589 0.00711
F4 -0.00019 0.00032 0.00265
F5 -0.00167 -0.00001 -0.00373
F6 0.00831 0.00190 0.00130
F7 0.00339 0.00000 0.00342
F8 0.00200 -0.00054 0.00670
F9 0.00094 -0.00040 -0.00249
F10 0.00112 -0.00021 -0.00569
F11 0.00146 0.00446 -0.00899
F12 0.00079 -0.00021 -0.00437
F13 -0.00322 0.00040 -0.00336
F14 0.00106 0.00041 -0.00264
F15 -0.00482 -0.00091 0.00376
F16 -0.00338 -0.00039 -0.00326
F17 0.00328 0.00000 -0.00261
F18 0.01338 -0.00007 0.00180
Mg1 0.01192 0.00866 -0.02003
Mg2 -0.00174 0.00008 0.00824
Ni1 0.00025 -0.00007 0.00610
Ni2 -0.00336 -0.00291 -0.00920
Zn1 0.00839 0.01281 -0.01815
Zn2 0.00263 0.00010 0.00934
Cs1 0.00167 -0.00194 -0.00470
Cs2 -0.00206 -0.00016 0.00207
Cs3 0.00154 0.00069 -0.00289
Cs4 -0.00041 0.00026 -0.00347
Cs5 0.00043 -0.00015 0.00282
Cs6 0.00165 -0.00271 -0.00525

F1 moved by -0.00349 0.00000 0.01459; energy -70897.659289
F1 0.04076 0.02892 -0.05593
F2 -0.00001 -0.00347 0.01164
F3 0.00336 -0.00596 -0.00567
F4 -0.00442 -0.00022 -0.00196
F5 -0.00299 0.00000 0.00101
F6 -0.01301 -0.00202 -0.00062
F7 0.00068 -0.00006 -0.00080
F8 0.00258 0.00052 -0.00409
F9 0.00366 0.00051 0.00177
F10 -0.00147 0.00012 0.00426
F11 -0.00150 -0.00457 0.00913
F12 -0.00114 0.00031 0.00293
F13 -0.00087 -0.00036 0.00077
F14 0.00355 -0.00051 0.00193
F15 0.00018 0.00095 -0.00267
F16 -0.00073 0.00035 0.00068
F17 0.00149 0.00000 0.00159
F18 -0.00918 0.00011 0.00082
Mg1 -0.00819 -0.00954 0.01774
Mg2 -0.00266 -0.00008 -0.00579
Ni1 -0.00163 0.00007 -0.00116
Ni2 0.00477 0.00291 0.00425
Zn1 -0.01191 -0.01190 0.01474
Zn2 0.00153 -0.00009 -0.00597
Cs1 -0.00178 0.00220 0.00514
Cs2 -0.00072 0.00017 -0.00222
Cs3 0.00121 -0.00068 0.00298
Cs4 -0.00183 -0.00026 0.00207
Cs5 0.00184 0.00015 -0.00137
Cs6 -0.00154 0.00245 0.00479

F2 moved by -0.01392 0.00560 -0.00001; energy -70897.659430
F1 0.00248 0.00112 -0.00008
F2 0.04199 -0.01450 0.03428
F3 0.00140 0.00053 0.00237
F4 -0.00307 0.00062 0.00019
F5 -0.00207 -0.00019 -0.00262
F6 -0.00284 -0.00063 0.00024
F7 -0.00382 -0.00494 -0.00231
F8 0.00256 -0.00018 0.00008
F9 0.00174 -0.00053 -0.00049
F10 0.00210 0.00097 -0.00148
F11 0.00009 0.00013 -0.00008
F12 0.00100 0.00068 0.00093
F13 -0.00787 -0.00493 -0.00494
F14 0.00151 0.00051 -0.00054
F15 -0.00373 0.00010 0.00091
F16 -0.01144 0.00556 -0.00732
F17 0.00099 0.00010 -0.00014
F18 -0.00722 0.00551 -0.00455
Mg1 0.00221 -0.00064 -0.00158
Mg2 -0.00212 -0.00063 0.00090
Ni1 0.00302 0.00071 0.00480
Ni2 0.00442 0.00069 -0.00017
Zn1 -0.01089 0.00220 -0.01090
Zn2 -0.00662 0.00212 -0.00759
Cs1 -0.00045 0.00017 0.00008
Cs2 -0.00179 0.00032 -0.00061
Cs3 0.00072 0.00032 -0.00041
Cs4 -0.00093 -0.00016 0.00025
Cs5 0.00131 -0.00017 0.00168
Cs6 -0.00265 0.00514 -0.00093

F2 moved by 0.00349 0.00000 -0.01459; energy -70897.658912
F1 0.00646 0.01155 -0.00938
F2 0.02542 0.00000 0.12284
F3 0.00646 -0.01155 -0.00937
F4 -0.00226 0.00039 -0.00204
F5 -0.00361 0.00000 -0.00508
F6 -0.00226 -0.00039 -0.00204
F7 -0.00914 -0.00636 0.00127
F8 0.00101 0.00000 -0.00246
F9 0.00235 -0.00029 -0.00275
F10 0.00624 0.01172 -0.01100
F11 0.00049 0.00000 -0.00605
F12 0.00624 -0.01171 -0.01100
F13 -0.01330 -0.00638 -0.00123
F14 0.00235 0.00029 -0.00275
F15 -0.00183 0.00000 0.00300
F16 -0.01330 0.00639 -0.00122
F17 0.00291 0.00000 0.00199
F18 -0.00913 0.00635 0.00127
Mg1 -0.00241 0.00000 0.00358
Mg2 -0.00683 0.00000 0.00603
Ni1 0.00357 0.00000 0.00525
Ni2 0.00498 0.00000 0.00034
Zn1 -0.00447 0.00000 -0.03675
Zn2 -0.00199 0.00000 -0.03844
Cs1 -0.00136 0.00000 0.00667
Cs2 -0.00047 0.00000 -0.00551
Cs3 0.00219 0.00000 -0.00532
Cs4 -0.00009 0.00000 0.00382
Cs5 0.00219 0.00000 0.00524
Cs6 -0.00037 0.00000 -0.00892

F4 moved by 0.00000 -0.01500 0.00000; energy -70897.658932
F1 -0.00103 -0.00141 0.00070
F2 0.00062 0.00003 0.00050
F3 0.00211 0.00155 -0.00080
F4 -0.00513 0.11010 -0.03548
F5 -0.00270 -0.00053 0.00044
F6 -0.00298 -0.03448 -0.00037
F7 0.00592 -0.00130 0.00369
F8 0.00905 -0.00034 -0.00133
F9 0.00237 -0.00004 0.00020
F10 -0.00023 0.00043 -0.00026
F11 -0.00528 -0.00081 -0.00424
F12 -0.00033 -0.00048 -0.00029
F13 -0.00174 -0.00090 -0.00169
F14 0.00258 -0.00026 0.00029
F15 -0.00785 -0.00436 0.01559
F16 -0.00190 0.00078 -0.00130
F17 0.00182 0.00003 -0.00051
F18 0.00369 0.00456 0.00252
Mg1 -0.01174 -0.02637 0.00474
Mg2 -0.00146 0.00002 0.00174
Ni1 -0.00045 0.00000 0.00184
Ni2 0.01795 -0.04185 0.01828
Zn1 -0.00510 0.00040 -0.00204
Zn2 0.00170 -0.00001 0.00050
Cs1 0.00093 -0.00049 0.00108
Cs2 -0.00161 -0.00003 -0.00125
Cs3 0.00182 -0.00081 -0.00174
Cs4 -0.00296 -0.00093 0.00040
Cs5 0.00159 -0.00247 -0.00074
Cs6 0.00037 -0.00002 -0.00049

F4 moved by 0.00000 0.01500 0.00000; energy -70897.658914
F1 0.00140 0.00151 0.00073
F2 -0.00061 -0.00003 -0.00050
F3 -0.00187 -0.00161 0.00229
F4 0.00073 -0.11395 0.03868
F5 -0.00193 0.00052 -0.00310
F6 -0.00163 0.03546 0.00105
F7 -0.00188 0.00119 -0.00112
F8 -0.00438 0.00032 0.00401
F9 0.00222 0.00015 -0.00092
F10 -0.00012 -0.00052 -0.00118
F11 0.00525 0.00076 0.00421
F12 -0.00003 0.00058 -0.00115
F13 -0.00233 0.00094 -0.00091
F14 0.00201 0.00014 -0.00100
F15 0.00316 0.00427 -0.01464
F16 -0.00218 -0.00082 -0.00129
F17 0.00291 -0.00002 -0.00055
F18 0.00044 -0.00452 0.00010
Mg1 0.01804 0.02772 -0.00775
Mg2 -0.00288 -0.00001 0.00075
Ni1 -0.00094 0.00000 0.00309
Ni2 -0.01854 0.04380 -0.02514
Zn1 0.00096 -0.00041 -0.00133
Zn2 0.00242 0.00000 0.00285
Cs1 -0.00085 0.00040 -0.00101
Cs2 -0.00116 0.00004 0.00112
Cs3 0.00096 0.00071 0.00176
Cs4 0.00060 0.00085 -0.00181
Cs5 0.00063 0.00250 0.00227
Cs6 -0.00037 0.00003 0.00048

F4 moved by -0.01392 0.00560 -0.00001; energy -70897.659089
F1 -0.00203 -0.00105 0.00210
F2 -0.00090 0.00028 -0.00031
F3 -0.01528 0.00313 0.00782
F4 0.08110 -0.04632 0.02528
F5 -0.00114 0.00018 -0.00133
F6 0.00724 0.01356 0.00332
F7 -0.00168 0.00363 -0.00292
F8 -0.01054 0.00335 0.00320
F9 0.00082 0.00002 -0.00042
F10 0.00034 -0.00010 -0.00196
F11 -0.00523 -0.00465 -0.00613
F12 0.00054 0.00018 -0.00202
F13 -0.00214 0.00069 -0.00077
F14 0.00033 0.00028 -0.00082
F15 0.00761 -0.00316 0.00065
F16 -0.00205 -0.00050 -0.00110
F17 0.00249 -0.00002 -0.00082
F18 -0.00458 -0.00311 -0.00518
Mg1 -0.01579 0.00124 -0.00244
Mg2 -0.00084 -0.00017 0.00446
Ni1 -0.00031 -0.00011 0.00242
Ni2 -0.03881 0.03543 -0.02636
Zn1 0.00766 -0.00338 -0.00130
Zn2 0.00117 -0.00005 0.00262
Cs1 -0.00150 0.00025 -0.00052
Cs2 -0.00142 -0.00009 0.00145
Cs3 -0.00118 -0.00010 0.00039
Cs4 -0.00303 -0.00163 -0.00158
Cs5 -0.00171 0.00181 0.00229
Cs6 0.00087 0.00042 -0.00002

F4 moved by 0.01392 -0.00560 0.00001; energy -70897.659038
F1 0.00235 0.00113 -0.00068
F2 0.00089 -0.00028 0.00029
F3 0.01598 -0.00324 -0.00656
F4 -0.08423 0.04279 -0.02193
F5 -0.00349 -0.00018 -0.00137
F6 -0.01168 -0.01377 -0.00256
F7 0.00580 -0.00364 0.00544
F8 0.01497 -0.00325 -0.00050
F9 0.00378 0.00009 -0.00029
F10 -0.00070 0.00000 0.00053
F11 0.00522 0.00471 0.00617
F12 -0.00090 -0.00008 0.00058
F13 -0.00194 -0.00064 -0.00181
F14 0.00428 -0.00040 0.00012
F15 -0.01234 0.00299 0.00065
F16 -0.00203 0.00046 -0.00148
F17 0.00226 0.00003 -0.00023
F18 0.00862 0.00309 0.00769
Mg1 0.02090 -0.00045 -0.00025
Mg2 -0.00351 0.00018 -0.00199
Ni1 -0.00110 0.00011 0.00251
Ni2 0.03769 -0.03219 0.01865
Zn1 -0.01178 0.00344 -0.00201
Zn2 0.00298 0.00005 0.00074
Cs1 0.00174 -0.00042 0.00068
Cs2 -0.00136 0.00009 -0.00158
Cs3 0.00395 0.00008 -0.00029
Cs4 0.00060 0.00150 0.00017
Cs5 0.00393 -0.00177 -0.00073
Cs6 -0.00086 -0.00042 0.00003

F4 moved by 0.00349 0.00000 -0.01459; energy -70897.659195
F1 0.00135 0.00045 0.00281
F2 0.00001 0.00000 -0.00239
F3 0.00853 -0.00153 0.00114
F4 -0.01252 -0.03596 0.07404
F5 -0.00169 0.00064 -0.00449
F6 -0.00180 0.00035 0.00861
F7 -0.00113 0.00142 0.00300
F8 0.00269 -0.00143 0.00714
F9 0.00280 -0.00047 -0.00161
F10 -0.00066 0.00038 -0.00282
F11 -0.00462 -0.00261 -0.00038
F12 -0.00062 -0.00035 -0.00264
F13 -0.00156 -0.00039 -0.00514
F14 0.00251 0.00050 -0.00188
F15 0.00220 0.01613 -0.02084
F16 -0.00176 -0.00002 -0.00419
F17 0.00242 0.00003 -0.00303
F18 -0.00312 -0.00070 -0.00047
Mg1 0.01344 0.00910 -0.02017
Mg2 -0.00125 0.00009 0.00462
Ni1 -0.00176 0.00004 0.00649
Ni2 -0.00582 0.01643 -0.03324
Zn1 -0.00209 0.00079 -0.00357
Zn2 0.00242 -0.00011 0.00658
Cs1 0.00016 0.00032 -0.00260
Cs2 -0.00095 -0.00001 0.00344
Cs3 0.00210 -0.00219 -0.00371
Cs4 -0.00035 0.00038 -0.00449
Cs5 0.00198 -0.00123 -0.00250
Cs6 -0.00087 -0.00007 0.00227

F4 moved by -0.00349 0.00000 0.01459; energy -70897.659225
F1 -0.00100 -0.00036 -0.00135
F2 0.00000 0.00000 0.00242
F3 -0.00812 0.00143 0.00034
F4 0.00797 0.03476 -0.07267
F5 -0.00295 -0.00066 0.00183
F6 -0.00278 -0.00072 -0.00791
F7 0.00520 -0.00148 -0.00035
F8 0.00201 0.00143 -0.00452
F9 0.00176 0.00058 0.00087
F10 0.00032 -0.00049 0.00138
F11 0.00462 0.00261 0.00029
F12 0.00028 0.00046 0.00119
F13 -0.00251 0.00046 0.00257
F14 0.00206 -0.00062 0.00115
F15 -0.00683 -0.01557 0.02127
F16 -0.00232 -0.00003 0.00162
F17 0.00231 -0.00002 0.00197
F18 0.00721 0.00077 0.00309
Mg1 -0.00858 -0.00864 0.01777
Mg2 -0.00311 -0.00009 -0.00211
Ni1 0.00041 -0.00005 -0.00156
Ni2 0.00660 -0.01583 0.02806
Zn1 -0.00206 -0.00079 0.00018
Zn2 0.00168 0.00010 -0.00325
Cs1 -0.00013 -0.00034 0.00265
Cs2 -0.00180 0.00002 -0.00359
Cs3 0.00071 0.00195 0.00349
Cs4 -0.00192 -0.00039 0.00309
Cs5 0.00012 0.00142 0.00433
Cs6 0.00085 0.00007 -0.00229

F5 moved by -0.01392 0.00560 -0.00001; energy -70897.659129
F1 -0.00039 0.00064 0.00121
F2 0.00023 -0.00018 -0.00121
F3 -0.00038 -0.00068 0.00121
F4 -0.00127 -0.00011 0.00096
F5 0.08710 -0.01702 -0.02273
F6 -0.00128 0.00050 0.00145
F7 0.00185 -0.00062 0.00106
F8 0.00134 0.00005 0.00140
F9 -0.00670 -0.00609 -0.00274
F10 -0.00791 -0.00896 -0.00262
F11 -0.00154 0.00011 0.00042
F12 -0.01198 0.01126 -0.00397
F13 0.01039 -0.00119 -0.00104
F14 -0.00933 0.00636 -0.00225
F15 -0.00219 0.00008 0.00098
F16 0.00715 0.00394 0.00865
F17 -0.00423 -0.00080 0.00315
F18 0.00184 0.00060 0.00108
Mg1 0.00237 -0.00018 -0.00232
Mg2 0.00847 -0.00050 0.00026
Ni1 -0.04999 0.00539 0.02770
Ni2 -0.00019 -0.00017 -0.00296
Zn1 -0.00081 0.00003 -0.00140
Zn2 -0.01512 0.00331 -0.00415
Cs1 -0.00134 0.00033 0.00024
Cs2 0.00051 -0.00017 -0.00070
Cs3 0.00076 0.00019 -0.00103
Cs4 -0.00440 0.00024 -0.00271
Cs5 -0.00291 0.00397 0.00084
Cs6 -0.00005 -0.00029 0.00120

F5 moved by 0.01392 -0.00560 0.00001; energy -70897.659077
F1 0.00074 -0.00055 0.00021
F2 -0.00025 0.00018 0.00116
F3 0.00073 0.00058 0.00021
F4 -0.00334 0.00021 -0.00023
F5 -0.08887 0.01711 0.01640
F6 -0.00332 -0.00061 -0.00073
F7 0.00223 0.00057 0.00152
F8 0.00334 -0.00004 0.00127
F9 0.01124 0.00612 0.00199
F10 0.00754 0.00891 0.00122
F11 0.00153 -0.00011 -0.00043
F12 0.01185 -0.01137 0.00268
F13 -0.01436 0.00134 -0.00177
F14 0.01372 -0.00636 0.00154
F15 -0.00254 -0.00009 0.00006
F16 -0.01104 -0.00403 -0.01126
F17 0.00897 0.00076 -0.00412
F18 0.00225 -0.00055 0.00150
Mg1 0.00201 0.00018 -0.00014
Mg2 -0.01281 0.00056 0.00222
Ni1 0.04488 -0.00557 -0.01975
Ni2 0.00158 0.00017 -0.00200
Zn1 -0.00332 -0.00002 -0.00192
Zn2 0.01964 -0.00324 0.00853
Cs1 0.00166 -0.00033 -0.00038
Cs2 -0.00330 0.00017 0.00056
Cs3 0.00200 -0.00019 0.00117
Cs4 0.00203 -0.00025 0.00111
Cs5 0.00517 -0.00389 0.00057
Cs6 0.00007 0.00030 -0.00120

F5 moved by 0.00349 0.00000 -0.01459; energy -70897.658812
F1 -0.00009 0.00060 -0.00188
F2 -0.00139 0.00000 -0.00382
F3 -0.00009 -0.00060 -0.00188
F4 -0.00184 0.00188 -0.00286
F5 -0.04363 0.00000 0.11965
F6 -0.00183 -0.00188 -0.00286
F7 0.00173 0.00004 -0.00146
F8 0.00265 0.00001 -0.00056
F9 0.00578 0.00422 0.00619
F10 -0.00457 -0.00485 0.00368
F11 0.00066 0.00000 0.00219
F12 -0.00457 0.00485 0.00367
F13 0.00394 0.01520 -0.01931
F14 0.00579 -0.00422 0.00620
F15 -0.00156 0.00000 -0.00284
F16 0.00394 -0.01520 -0.01931
F17 0.00702 0.00000 -0.00036
F18 0.00173 -0.00005 -0.00146
Mg1 0.00130 0.00000 0.00191
Mg2 -0.00434 0.00000 -0.00505
Ni1 0.04024 0.00000 -0.04750
Ni2 0.00127 0.00000 0.00216
Zn1 -0.00137 0.00000 0.00402
Zn2 -0.01052 0.00000 -0.03562
Cs1 0.00005 0.00000 -0.00308
Cs2 -0.00270 0.00000 0.00088
Cs3 0.00050 0.00000 0.00515
Cs4 -0.00173 0.00000 -0.00347
Cs5 0.00246 0.00000 -0.00543
Cs6 0.00117 0.00000 0.00304

F5 moved by -0.00349 0.00000 0.01459; energy -70897.658759
F1 0.00044 -0.00049 0.00330
F2 0.00139 0.00000 0.00374
F3 0.00044 0.00049 0.00331
F4 -0.00275 -0.00173 0.00355
F5 0.04160 -0.00001 -0.12786
F6 -0.00275 0.00174 0.00355
F7 0.00234 -0.00010 0.00403
F8 0.00201 0.00001 0.00324
F9 -0.00113 -0.00410 -0.00694
F10 0.00416 0.00471 -0.00516
F11 -0.00066 0.00000 -0.00214
F12 0.00416 -0.00471 -0.00516
F13 -0.00821 -0.01560 0.01723
F14 -0.00113 0.00410 -0.00693
F15 -0.00316 0.00000 0.00388
F16 -0.00821 0.01560 0.01723
F17 -0.00232 0.00000 -0.00078
F18 0.00234 0.00009 0.00403
Mg1 0.00305 0.00000 -0.00439
Mg2 0.00000 0.00000 0.00750
Ni1 -0.04573 0.00000 0.05506
Ni2 0.00016 0.00000 -0.00710
Zn1 -0.00276 0.00000 -0.00734
Zn2 0.01650 0.00000 0.04149
Cs1 0.00010 0.00000 0.00297
Cs2 -0.00006 0.00000 -0.00097
Cs3 0.00227 0.00000 -0.00501
Cs4 -0.00066 0.00000 0.00183
Cs5 -0.00020 0.00000 0.00682
Cs6 -0.00118 0.00000 -0.00301

F7 moved by 0.00000 -0.01500 0.00000; energy -70897.658961
F1 -0.00065 -0.00107 0.00055
F2 -0.00563 -0.00078 -0.00790
F3 -0.00042 0.00405 0.00065
F4 0.00114 -0.00116 0.00267
F5 -0.00294 0.00002 -0.00142
F6 -0.00080 0.00449 0.00146
F7 -0.00521 0.10755 -0.03601
F8 -0.00051 -0.00360 0.01655
F9 0.00249 0.00085 -0.00031
F10 -0.00007 0.00055 -0.00030
F11 0.00064 0.00007 0.00041
F12 -0.00017 -0.00059 -0.00034
F13 -0.00209 -0.00033 -0.00064
F14 0.00265 -0.00096 -0.00070
F15 0.00404 -0.00023 -0.00227
F16 -0.00227 0.00004 -0.00073
F17 0.00187 -0.00053 0.00122
F18 0.00416 -0.03296 0.00015
Mg1 -0.00028 -0.00013 -0.00160
Mg2 -0.00265 0.00000 0.00013
Ni1 -0.00024 -0.00001 0.00184
Ni2 0.02424 -0.04682 0.02332
Zn1 -0.02081 -0.02399 0.00465
Zn2 0.00297 -0.00001 0.00285
Cs1 0.00042 0.00003 -0.00062
Cs2 -0.00056 -0.00281 -0.00248
Cs3 0.00015 -0.00065 0.00114
Cs4 -0.00071 -0.00085 -0.00265
Cs5 0.00093 -0.00004 -0.00045
Cs6 0.00038 -0.00013 0.00084

F7 moved by 0.00000 0.01500 0.00000; energy -70897.658979
F1 0.00101 0.00120 0.00089
F2 0.00564 0.00083 0.00790
F3 0.00085 -0.00422 0.00077
F4 -0.00569 0.00134 -0.00194
F5 -0.00168 -0.00003 -0.00126
F6 -0.00383 -0.00459 -0.00078
F7 0.00879 -0.10385 0.03608
F8 0.00515 0.00368 -0.01376
F9 0.00209 -0.00075 -0.00040
F10 -0.00028 -0.00066 -0.00114
F11 -0.00065 -0.00007 -0.00042
F12 -0.00018 0.00070 -0.00111
F13 -0.00199 0.00039 -0.00195
F14 0.00194 0.00087 0.00000
F15 -0.00879 0.00025 0.00332
F16 -0.00182 -0.00009 -0.00187
F17 0.00288 0.00054 -0.00230
F18 -0.00001 0.03203 0.00247
Mg1 0.00466 0.00013 -0.00087
Mg2 -0.00170 0.00001 0.00236
Ni1 -0.00115 0.00001 0.00310
Ni2 -0.02076 0.04472 -0.02624
Zn1 0.01493 0.02289 -0.00753
Zn2 0.00114 0.00000 0.00050
Cs1 -0.00042 -0.00003 0.00063
Cs2 -0.00216 0.00278 0.00225
Cs3 0.00272 0.00073 -0.00104
Cs4 -0.00155 0.00095 0.00133
Cs5 0.00132 0.00003 0.00189
Cs6 -0.00044 0.00021 -0.00090

F7 moved by -0.01392 0.00560 -0.00001; energy -70897.659082
F1 -0.00159 -0.00017 0.00157
F2 -0.00548 -0.00406 -0.00960
F3 -0.01505 0.00522 0.00793
F4 -0.00587 0.00411 -0.00401
F5 -0.00228 -0.00004 -0.00166
F6 -0.00883 -0.00322 -0.00638
F7 0.07750 -0.04419 0.02398
F8 0.01411 -0.00264 0.00393
F9 0.00226 -0.00038 -0.00010
F10 0.00040 0.00000 -0.00185
F11 -0.00102 0.00034 -0.00017
F12 0.00061 0.00002 -0.00195
F13 -0.00418 0.00012 -0.00158
F14 0.00218 0.00056 0.00022
F15 -0.01492 0.00345 0.00262
F16 -0.00373 0.00016 -0.00120
F17 0.00347 0.00013 -0.00037
F18 0.01399 0.01025 0.00356
Mg1 0.01137 -0.00313 -0.00067
Mg2 -0.00304 -0.00003 0.00193
Ni1 -0.00013 -0.00011 0.00231
Ni2 -0.03691 0.03130 -0.02319
Zn1 -0.01859 0.00015 -0.00258
Zn2 0.00363 -0.00022 0.00542
Cs1 0.00102 0.00048 -0.00017
Cs2 -0.00405 0.00160 0.00121
Cs3 -0.00009 -0.00133 -0.00081
Cs4 -0.00385 0.00062 0.00036
Cs5 0.00106 -0.00011 0.00221
Cs6 -0.00197 0.00112 -0.00099

F7 moved by 0.01392 -0.00560 0.00001; energy -70897.659126
F1 0.00199 0.00032 -0.00014
F2 0.00548 0.00401 0.00954
F3 0.01511 -0.00530 -0.00631
F4 0.00124 -0.00405 0.00481
F5 -0.00236 0.00003 -0.00104
F6 0.00429 0.00317 0.00718
F7 -0.07492 0.04773 -0.02401
F8 -0.00947 0.00279 -0.00146
F9 0.00233 0.00048 -0.00062
F10 -0.00074 -0.00011 0.00041
F11 0.00102 -0.00034 0.00018
F12 -0.00095 0.00009 0.00049
F13 0.00008 -0.00006 -0.00103
F14 0.00242 -0.00067 -0.00095
F15 0.01041 -0.00355 -0.00158
F16 -0.00036 -0.00021 -0.00140
F17 0.00127 -0.00013 -0.00067
F18 -0.01007 -0.01012 -0.00101
Mg1 -0.00702 0.00308 -0.00187
Mg2 -0.00134 0.00004 0.00055
Ni1 -0.00124 0.00011 0.00264
Ni2 0.04072 -0.03455 0.02095
Zn1 0.01381 -0.00089 -0.00057
Zn2 0.00050 0.00021 -0.00205
Cs1 -0.00104 -0.00047 0.00016
Cs2 0.00131 -0.00164 -0.00144
Cs3 0.00302 0.00145 0.00092
Cs4 0.00161 -0.00060 -0.00176
Cs5 0.00120 0.00010 -0.00077
Cs6 0.00172 -0.00095 0.00082

F7 moved by 0.00349 0.00000 -0.01459; energy -70897.659231
F1 0.00118 0.00019 0.00273
F2 -0.00311 -0.00193 0.00204
F3 0.00849 -0.00306 0.00049
F4 -0.00518 0.00150 0.00208
F5 -0.00249 0.00003 -0.00406
F6 -0.00707 -0.00087 -0.00134
F7 -0.00545 -0.03281 0.07070
F8 0.00500 0.01331 -0.01747
F9 0.00248 0.00009 -0.00330
F10 -0.00081 0.00014 -0.00266
F11 0.00012 -0.00002 -0.00186
F12 -0.00075 -0.00016 -0.00251
F13 -0.00151 0.00068 -0.00273
F14 0.00269 -0.00051 -0.00424
F15 -0.00236 -0.00149 0.00601
F16 -0.00125 -0.00064 -0.00247
F17 0.00324 0.00064 -0.00346
F18 0.00076 0.00175 0.00907
Mg1 0.00204 0.00077 -0.00304
Mg2 -0.00175 -0.00007 0.00574
Ni1 -0.00192 0.00004 0.00646
Ni2 -0.00764 0.01783 -0.03421
Zn1 0.01011 0.00866 -0.01759
Zn2 0.00277 0.00010 0.00462
Cs1 -0.00080 -0.00008 0.00227
Cs2 -0.00019 -0.00155 -0.00405
Cs3 0.00192 0.00029 -0.00357
Cs4 -0.00034 -0.00294 -0.00540
Cs5 0.00151 -0.00001 0.00421
Cs6 0.00033 0.00012 -0.00248

F7 moved by -0.00349 0.00000 0.01459; energy -70897.659252
F1 -0.00081 -0.00007 -0.00132
F2 0.00310 0.00192 -0.00189
F3 -0.00817 0.00294 0.00092
F4 0.00059 -0.00138 -0.00142
F5 -0.00213 -0.00004 0.00137
F6 0.00247 0.00073 0.00203
F7 0.00942 0.03401 -0.06871
F8 -0.00044 -0.01379 0.02069
F9 0.00211 0.00002 0.00256
F10 0.00044 -0.00025 0.00122
F11 -0.00014 0.00002 0.00184
F12 0.00038 0.00027 0.00106
F13 -0.00254 -0.00062 0.00015
F14 0.00190 0.00038 0.00350
F15 -0.00243 0.00149 -0.00490
F16 -0.00280 0.00058 -0.00010
F17 0.00151 -0.00062 0.00238
F18 0.00330 -0.00147 -0.00646
Mg1 0.00234 -0.00077 0.00059
Mg2 -0.00258 0.00008 -0.00324
Ni1 0.00050 -0.00003 -0.00152
Ni2 0.00966 -0.01847 0.02946
Zn1 -0.01468 -0.00909 0.01411
Zn2 0.00136 -0.00010 -0.00130
Cs1 0.00081 0.00008 -0.00224
Cs2 -0.00244 0.00135 0.00351
Cs3 0.00088 -0.00028 0.00366
Cs4 -0.00195 0.00320 0.00435
Cs5 0.00072 0.00001 -0.00276
Cs6 -0.00035 -0.00010 0.00243

F11 moved by -0.01392 0.00560 -0.00001; energy -70897.659356
F1 0.00204 -0.00009 0.00088
F2 0.00009 0.00013 0.00048
F3 0.00096 0.00193 0.00406
F4 -0.00748 -0.00457 -0.00431
F5 -0.00384 0.00011 -0.00108
F6 -0.01157 0.00518 -0.00735
F7 0.00111 0.00055 0.00120
F8 0.00078 0.00011 0.00161
F9 -0.00681 0.00517 -0.00786
F10 0.00172 -0.00014 -0.00063
F11 0.05136 -0.01774 0.03560
F12 0.00064 0.00200 0.00260
F13 -0.00296 0.00060 -0.00138
F14 -0.00291 -0.00462 -0.00499
F15 -0.00213 -0.00022 -0.00091
F16 -0.00267 -0.00065 -0.00132
F17 0.00259 -0.00021 -0.00195
F18 0.00141 -0.00061 0.00125
Mg1 -0.01253 0.00415 -0.01045
Mg2 -0.01696 0.00421 -0.00771
Ni1 0.00321 0.00079 0.00489
Ni2 0.00460 0.00082 -0.00003
Zn1 -0.00152 -0.00085 -0.00241
Zn2 0.00256 -0.00086 0.00095
Cs1 -0.00324 0.00423 -0.00065
Cs2 -0.00127 -0.00019 0.00072
Cs3 0.00149 -0.00019 0.00085
Cs4 -0.00015 0.00038 -0.00157
Cs5 0.00187 0.00039 -0.00006
Cs6 -0.00035 0.00017 -0.00045

F11 moved by 0.00349 0.00000 -0.01459; energy -70897.658887
F1 0.00354 0.00805 -0.00796
F2 -0.00011 0.00000 -0.00620
F3 0.00354 -0.00805 -0.00795
F4 -0.00858 -0.00283 -0.00033
F5 -0.00150 0.00000 0.00083
F6 -0.00858 0.00283 -0.00033
F7 0.00223 0.00023 -0.00054
F8 0.00316 0.00000 0.00357
F9 -0.00402 0.00294 -0.00114
F10 0.00315 0.00780 -0.00926
F11 0.02444 0.00000 0.12603
F12 0.00315 -0.00780 -0.00926
F13 -0.00188 0.00027 -0.00314
F14 -0.00401 -0.00294 -0.00114
F15 -0.00409 0.00000 -0.00313
F16 -0.00188 -0.00027 -0.00314
F17 0.00069 0.00000 -0.00416
F18 0.00223 -0.00023 -0.00054
Mg1 -0.00273 0.00000 -0.04338
Mg2 -0.00551 0.00000 -0.03622
Ni1 0.00182 0.00000 0.00425
Ni2 0.00320 0.00000 -0.00074
Zn1 -0.00617 0.00000 0.00283
Zn2 -0.00199 0.00000 0.00621
Cs1 0.00008 0.00000 -0.00818
Cs2 -0.00073 0.00000 0.00329
Cs3 0.00205 0.00000 0.00340
Cs4 -0.00142 0.00000 -0.00511
Cs5 0.00076 0.00000 -0.00362
Cs6 -0.00087 0.00000 0.00505

F15 moved by -0.01392 0.00560 -0.00001; energy -70897.659095
F1 -0.00659 -0.00735 -0.00290
F2 -0.00138 0.00010 0.00017
F3 -0.01146 0.01006 -0.00473
F4 0.00757 -0.00337 0.00081
F5 -0.00214 0.00008 -0.00054
F6 0.00384 0.00663 0.01215
F7 -0.00970 0.00607 -0.00090
F8 -0.00427 -0.00080 0.00425
F9 0.00220 0.00055 -0.00032
F10 -0.00068 0.00049 0.00001
F11 0.00022 -0.00022 -0.00157
F12 -0.00066 -0.00053 0.00000
F13 -0.00110 -0.00025 -0.00048
F14 0.00222 -0.00057 -0.00034
F15 0.09146 -0.01856 -0.02410
F16 -0.00116 0.00065 -0.00001
F17 0.00130 0.00004 -0.00020
F18 -0.00688 -0.00588 -0.00138
Mg1 -0.01451 0.00458 -0.00333
Mg2 -0.00114 0.00002 0.00090
Ni1 -0.00156 -0.00016 0.00158
Ni2 -0.05060 0.00560 0.02552
Zn1 0.00909 -0.00072 -0.00230
Zn2 0.00225 -0.00018 0.00028
Cs1 -0.00020 -0.00036 0.00082
Cs2 -0.00420 0.00030 -0.00141
Cs3 -0.00276 0.00340 0.00041
Cs4 0.00080 -0.00019 -0.00129
Cs5 0.00065 0.00020 -0.00082
Cs6 -0.00058 0.00035 -0.00028

F15 moved by 0.01392 -0.00560 0.00001; energy -70897.659043
F1 0.00692 0.00751 0.00439
F2 0.00137 -0.00011 -0.00019
F3 0.01207 -0.01039 0.00638
F4 -0.01204 0.00361 -0.00035
F5 -0.00249 -0.00009 -0.00215
F6 -0.00824 -0.00679 -0.01148
F7 0.01358 -0.00601 0.00348
F8 0.00892 0.00076 -0.00149
F9 0.00239 -0.00044 -0.00040
F10 0.00032 -0.00060 -0.00146
F11 -0.00024 0.00022 0.00157
F12 0.00031 0.00064 -0.00147
F13 -0.00299 0.00029 -0.00210
F14 0.00238 0.00046 -0.00038
F15 -0.09315 0.01868 0.02149
F16 -0.00293 -0.00069 -0.00257
F17 0.00347 -0.00004 -0.00086
F18 0.01092 0.00584 0.00394
Mg1 0.01932 -0.00454 0.00179
Mg2 -0.00322 -0.00002 0.00160
Ni1 0.00016 0.00016 0.00335
Ni2 0.04798 -0.00580 -0.02739
Zn1 -0.01320 0.00079 -0.00105
Zn2 0.00190 0.00018 0.00310
Cs1 0.00023 0.00036 -0.00081
Cs2 0.00132 -0.00031 0.00113
Cs3 0.00553 -0.00331 -0.00032
Cs4 -0.00308 0.00019 -0.00016
Cs5 0.00160 -0.00020 0.00227
Cs6 0.00088 -0.00035 0.00015

F15 moved by 0.00349 0.00000 -0.01459; energy -70897.658765
F1 -0.00218 -0.00168 0.00395
F2 0.00074 0.00000 0.00258
F3 -0.00218 0.00168 0.00396
F4 0.00158 0.01580 -0.02053
F5 -0.00187 -0.00001 -0.00479
F6 0.00158 -0.01580 -0.02053
F7 0.00575 -0.00424 0.00760
F8 0.00776 0.00001 0.00171
F9 0.00201 -0.00009 -0.00295
F10 -0.00049 0.00026 -0.00311
F11 -0.00155 0.00000 -0.00362
F12 -0.00049 -0.00026 -0.00312
F13 -0.00142 0.00188 -0.00429
F14 0.00201 0.00009 -0.00295
F15 -0.04813 0.00000 0.12320
F16 -0.00142 -0.00187 -0.00428
F17 0.00299 0.00000 -0.00212
F18 0.00575 0.00423 0.00760
Mg1 -0.00217 0.00000 -0.03496
Mg2 -0.00161 0.00000 0.00610
Ni1 -0.00027 0.00000 0.00673
Ni2 0.03699 0.00000 -0.05057
Zn1 -0.00498 0.00000 -0.00762
Zn2 0.00114 0.00000 0.00470
Cs1 0.00126 0.00000 0.00272
Cs2 -0.00135 0.00000 -0.00212
Cs3 0.00266 0.00000 -0.00606
Cs4 -0.00276 0.00000 0.00008
Cs5 0.00030 0.00000 0.00563
Cs6 0.00035 0.00000 -0.00295

F15 moved by -0.00349 0.00000 0.01459; energy -70897.658766
F1 0.00244 0.00171 -0.00257
F2 -0.00075 0.00000 -0.00252
F3 0.00244 -0.00171 -0.00256
F4 -0.00631 -0.01617 0.02183
F5 -0.00276 -0.00001 0.00209
F6 -0.00631 0.01617 0.02183
F7 -0.00161 0.00418 -0.00503
F8 -0.00318 0.00001 0.00089
F9 0.00257 0.00020 0.00221
F10 0.00014 -0.00036 0.00166
F11 0.00156 0.00000 0.00360
F12 0.00014 0.00036 0.00166
F13 -0.00265 -0.00179 0.00167
F14 0.00258 -0.00020 0.00222
F15 0.04602 0.00000 -0.12779
F16 -0.00265 0.00179 0.00167
F17 0.00176 0.00000 0.00107
F18 -0.00161 -0.00418 -0.00503
Mg1 0.00820 0.00000 0.03511
Mg2 -0.00275 0.00000 -0.00360
Ni1 -0.00110 0.00000 -0.00178
Ni2 -0.03960 0.00000 0.04805
Zn1 0.00088 0.00000 0.00422
Zn2 0.00297 0.00000 -0.00135
Cs1 -0.00127 0.00000 -0.00269
Cs2 -0.00152 0.00000 0.00182
Cs3 0.00011 0.00000 0.00615
Cs4 0.00052 0.00000 -0.00148
Cs5 0.00195 0.00000 -0.00419
Cs6 -0.00019 0.00000 0.00283

Mg1 moved by -0.01392 0.00560 -0.00001; energy -70897.658353
F1 -0.01575 -0.00380 0.00298
F2 0.00005 -0.00063 -0.00441
F3 -0.02449 0.02004 0.00690
F4 -0.02277 -0.00396 0.00270
F5 -0.00214 -0.00019 -0.00215
F6 -0.03179 0.02551 0.00818
F7 0.01160 -0.00227 0.00315
F8 0.01300 -0.00052 0.00183
F9 0.00384 -0.00062 0.00092
F10 -0.00071 -0.00063 -0.00043
F11 -0.01480 0.00420 -0.00737
F12 -0.00079 0.00061 -0.00039
F13 -0.00306 -0.00042 -0.00112
F14 0.00398 0.00060 0.00089
F15 -0.01946 0.00454 -0.00880
F16 -0.00309 0.00043 -0.00118
F17 0.00341 0.00002 0.00028
F18 0.00907 0.00236 0.00313
Mg1 0.17905 -0.05439 0.00668
Mg2 -0.00366 0.00002 -0.00360
Ni1 -0.00217 -0.00003 0.00155
Ni2 -0.05294 -0.00718 -0.01933
Zn1 -0.01936 0.00827 0.00424
Zn2 0.00450 -0.00003 0.00343
Cs1 0.00620 0.00659 -0.00267
Cs2 -0.00320 0.00003 -0.00209
Cs3 0.00451 0.00382 -0.00418
Cs4 -0.01715 -0.00026 -0.00297
Cs5 -0.00132 -0.00089 0.00699
Cs6 -0.00053 -0.00124 0.00683

Mg1 moved by 0.01392 -0.00560 0.00001; energy -70897.658428
F1 0.01605 0.00407 -0.00160
F2 -0.00004 0.00064 0.00438
F3 0.02720 -0.02351 -0.00693
F4 0.01757 0.00347 -0.00184
F5 -0.00251 0.00017 -0.00058
F6 0.02352 -0.02235 -0.00644
F7 -0.00748 0.00223 -0.00052
F8 -0.00828 0.00055 0.00088
F9 0.00077 0.00071 -0.00165
F10 0.00035 0.00053 -0.00100
F11 0.01470 -0.00415 0.00752
F12 0.00043 -0.00050 -0.00105
F13 -0.00103 0.00046 -0.00148
F14 0.00064 -0.00070 -0.00161
F15 0.01437 -0.00459 0.00917
F16 -0.00100 -0.00046 -0.00141
F17 0.00134 -0.00002 -0.00131
F18 -0.00494 -0.00232 -0.00052
Mg1 -0.17144 0.05516 -0.00790
Mg2 -0.00075 -0.00001 0.00601
Ni1 0.00079 0.00003 0.00339
Ni2 0.05341 0.00694 0.01400
Zn1 0.01511 -0.00837 -0.00762
Zn2 -0.00036 0.00003 -0.00006
Cs1 -0.00624 -0.00664 0.00265
Cs2 0.00044 -0.00003 0.00196
Cs3 -0.00169 -0.00377 0.00430
Cs4 0.01500 0.00030 0.00159
Cs5 0.00360 0.00087 -0.00551
Cs6 0.00049 0.00126 -0.00684

Mg1 moved by 0.00349 0.00000 -0.01459; energy -70897.658648
F1 0.01187 0.01195 -0.01789
F2 -0.00037 0.00000 0.00579
F3 0.01187 -0.01195 -0.01789
F4 0.00482 0.00942 -0.01952
F5 -0.00350 0.00000 0.00173
F6 0.00482 -0.00942 -0.01951
F7 0.00045 0.00021 -0.00089
F8 -0.00136 0.00000 -0.00526
F9 0.00547 -0.00026 0.00355
F10 -0.00141 -0.00202 0.00589
F11 -0.00505 0.00000 -0.03786
F12 -0.00141 0.00202 0.00588
F13 -0.00150 -0.00096 0.00322
F14 0.00547 0.00026 0.00355
F15 -0.00159 0.00000 -0.03422
F16 -0.00150 0.00096 0.00323
F17 0.00173 0.00000 0.00405
F18 0.00045 -0.00021 -0.00089
Mg1 -0.03441 0.00000 0.14608
Mg2 -0.00683 0.00000 -0.01799
Ni1 -0.00215 0.00000 -0.00412
Ni2 -0.00208 0.00000 0.02258
Zn1 0.00806 0.00000 -0.00195
Zn2 0.00318 0.00000 -0.00735
Cs1 -0.00443 0.00000 0.00004
Cs2 -0.00266 0.00000 -0.00580
Cs3 -0.00334 0.00000 -0.00051
Cs4 0.00005 0.00000 0.00593
Cs5 0.00799 0.00000 -0.00664
Cs6 0.00737 0.00000 -0.01324

Mg1 moved by -0.00349 0.00000 0.01459; energy -70897.658588
F1 -0.01097 -0.01106 0.01922
F2 0.00036 0.00000 -0.00586
F3 -0.01097 0.01106 0.01923
F4 -0.00977 -0.00964 0.02021
F5 -0.00113 0.00000 -0.00442
F6 -0.00976 0.00964 0.02021
F7 0.00363 -0.00023 0.00343
F8 0.00603 0.00000 0.00800
F9 -0.00088 0.00036 -0.00426
F10 0.00106 0.00195 -0.00733
F11 0.00660 0.00000 0.04256
F12 0.00106 -0.00195 -0.00734
F13 -0.00258 0.00099 -0.00582
F14 -0.00088 -0.00036 -0.00426
F15 -0.00470 0.00000 0.03265
F16 -0.00258 -0.00098 -0.00581
F17 0.00299 0.00000 -0.00508
F18 0.00363 0.00022 0.00343
Mg1 0.03813 0.00000 -0.15045
Mg2 0.00251 0.00000 0.02051
Ni1 0.00076 0.00000 0.00904
Ni2 0.00380 0.00000 -0.02739
Zn1 -0.01224 0.00000 -0.00131
Zn2 0.00095 0.00000 0.01072
Cs1 0.00446 0.00000 -0.00015
Cs2 -0.00012 0.00000 0.00568
Cs3 0.00608 0.00000 0.00071
Cs4 -0.00235 0.00000 -0.00741
Cs5 -0.00583 0.00000 0.00812
Cs6 -0.00725 0.00000 0.01311

Ni1 moved by -0.01392 0.00560 -0.00001; energy -70897.657510
F1 0.00020 -0.00017 0.00165
F2 0.00371 0.00069 0.00494
F3 0.00016 0.00016 0.00159
F4 -0.00177 0.00028 -0.00056
F5 -0.04788 0.00557 0.02667
F6 -0.00185 -0.00028 -0.00055
F7 0.00281 0.00040 0.00031
F8 0.00145 -0.00017 0.00166
F9 -0.02202 -0.00101 -0.00599
F10 0.00925 0.00629 -0.00122
F11 0.00390 0.00081 0.00334
F12 0.01222 -0.00714 -0.00275
F13 -0.03763 0.03628 -0.02394
F14 -0.03757 0.03453 -0.02312
F15 -0.00323 -0.00016 0.00071
F16 -0.02608 -0.00366 -0.00826
F17 -0.04891 0.00561 0.02578
F18 0.00272 -0.00040 0.00032
Mg1 0.00070 -0.00003 -0.00299
Mg2 -0.05581 -0.00717 -0.01446
Ni1 0.29493 -0.07355 0.02878
Ni2 0.00244 -0.00005 -0.00132
Zn1 -0.00382 -0.00001 -0.00406
Zn2 -0.05021 -0.00732 -0.01334
Cs1 -0.00628 0.00096 -0.00088
Cs2 0.00119 0.00533 0.00544
Cs3 0.00587 -0.00103 -0.00103
Cs4 0.00335 -0.00105 -0.00189
Cs5 0.00437 0.00542 0.00615
Cs6 -0.00616 0.00085 -0.00100

Ni1 moved by 0.01392 -0.00560 0.00001; energy -70897.657493
F1 0.00015 0.00027 -0.00021
F2 -0.00371 -0.00070 -0.00499
F3 0.00019 -0.00026 -0.00014
F4 -0.00283 -0.00018 0.00129
F5 0.04701 -0.00538 -0.03259
F6 -0.00274 0.00017 0.00128
F7 0.00127 -0.00045 0.00227
F8 0.00321 0.00018 0.00103
F9 0.02655 0.00084 0.00509
F10 -0.00960 -0.00640 -0.00021
F11 -0.00390 -0.00080 -0.00331
F12 -0.01257 0.00725 0.00131
F13 0.03593 -0.03965 0.02419
F14 0.03964 -0.03136 0.01963
F15 -0.00151 0.00016 0.00033
F16 0.02199 0.00395 0.00586
F17 0.04964 -0.00581 -0.02371
F18 0.00137 0.00044 0.00226
Mg1 0.00367 0.00002 0.00050
Mg2 0.05054 0.00696 0.01657
Ni1 -0.29579 0.07362 -0.02380
Ni2 -0.00103 0.00005 -0.00363
Zn1 -0.00031 0.00001 0.00071
Zn2 0.05518 0.00755 0.01704
Cs1 0.00629 -0.00095 0.00087
Cs2 -0.00392 -0.00524 -0.00554
Cs3 -0.00309 0.00103 0.00112
Cs4 -0.00561 0.00105 0.00049
Cs5 -0.00215 -0.00551 -0.00474
Cs6 0.00615 -0.00086 0.00101

Ni1 moved by 0.00349 0.00000 -0.01459; energy -70897.658196
F1 0.00088 -0.00063 0.00430
F2 0.00151 0.00000 0.00216
F3 0.00089 0.00063 0.00430
F4 -0.00272 -0.00062 0.00454
F5 0.03662 0.00000 -0.05538
F6 -0.00272 0.00062 0.00454
F7 0.00145 -0.00073 0.00544
F8 0.00205 0.00000 0.00578
F9 -0.00522 -0.01714 -0.03136
F10 -0.00224 -0.00237 -0.00697
F11 0.00157 0.00000 0.00152
F12 -0.00224 0.00237 -0.00697
F13 -0.00749 0.01854 -0.03233
F14 -0.00522 0.01714 -0.03136
F15 -0.00308 0.00000 0.00451
F16 -0.00749 -0.01853 -0.03232
F17 0.04034 0.00000 -0.04824
F18 0.00145 0.00073 0.00543
Mg1 0.00160 0.00000 -0.00761
Mg2 -0.00623 0.00000 0.02593
Ni1 -0.04736 0.00000 0.20089
Ni2 0.00148 0.00000 -0.00914
Zn1 -0.00262 0.00000 -0.00846
Zn2 -0.00174 0.00000 0.02809
Cs1 0.00043 0.00000 -0.00233
Cs2 0.00228 0.00000 0.00197
Cs3 0.00029 0.00000 -0.01321
Cs4 -0.00210 0.00000 -0.01429
Cs5 0.00493 0.00000 0.00295
Cs6 0.00070 0.00000 -0.00238

Ni1 moved by -0.00349 0.00000 0.01459; energy -70897.658274
F1 -0.00054 0.00073 -0.00286
F2 -0.00150 0.00000 -0.00211
F3 -0.00054 -0.00073 -0.00285
F4 -0.00189 0.00071 -0.00383
F5 -0.03698 0.00000 0.05007
F6 -0.00189 -0.00071 -0.00383
F7 0.00265 0.00070 -0.00284
F8 0.00262 0.00000 -0.00309
F9 0.00911 0.01659 0.03045
F10 0.00190 0.00228 0.00553
F11 -0.00158 0.00000 -0.00155
F12 0.00190 -0.00228 0.00552
F13 0.00411 -0.01916 0.02992
F14 0.00912 -0.01659 0.03046
F15 -0.00166 0.00000 -0.00347
F16 0.00411 0.01916 0.02992
F17 -0.03984 0.00000 0.04959
F18 0.00266 -0.00071 -0.00284
Mg1 0.00278 0.00000 0.00514
Mg2 0.00206 0.00000 -0.02346
Ni1 0.04593 0.00000 -0.19576
Ni2 -0.00007 0.00000 0.00418
Zn1 -0.00152 0.00000 0.00507
Zn2 0.00565 0.00000 -0.02472
Cs1 -0.00041 0.00000 0.00236
Cs2 -0.00506 0.00000 -0.00216
Cs3 0.00251 0.00000 0.01348
Cs4 -0.00018 0.00000 0.01272
Cs5 -0.00267 0.00000 -0.00146
Cs6 -0.00071 0.00000 0.00236

Zn1 moved by -0.01392 0.00560 -0.00001; energy -70897.658552
F1 -0.01150 -0.00530 0.00285
F2 -0.00868 0.00211 -0.00522
F3 -0.02539 0.02675 0.01004
F4 0.00759 -0.00291 0.00238
F5 -0.00107 0.00002 -0.00040
F6 0.00497 0.00260 0.00238
F7 -0.01716 -0.00741 0.00491
F8 -0.01485 0.00334 -0.01513
F9 0.00124 0.00038 -0.00030
F10 -0.00085 -0.00098 -0.00040
F11 0.00052 -0.00086 -0.00376
F12 -0.00094 0.00100 -0.00036
F13 -0.00007 0.00087 -0.00019
F14 0.00128 -0.00038 -0.00021
F15 0.00875 -0.00078 0.00039
F16 -0.00024 -0.00086 -0.00014
F17 0.00255 -0.00018 -0.00134
F18 -0.02249 0.02379 0.00971
Mg1 -0.01501 0.00840 0.00434
Mg2 0.00024 -0.00003 0.00288
Ni1 -0.00244 -0.00001 0.00151
Ni2 -0.05153 -0.00729 -0.01840
Zn1 0.15584 -0.04931 0.00701
Zn2 -0.00023 0.00012 -0.00430
Cs1 -0.00041 -0.00159 0.00705
Cs2 -0.00355 -0.00092 0.00625
Cs3 -0.01465 -0.00043 -0.00222
Cs4 0.00262 0.00383 -0.00504
Cs5 -0.00092 0.00003 -0.00168
Cs6 0.00638 0.00600 -0.00265

Zn1 moved by 0.01392 -0.00560 0.00001; energy -70897.658480
F1 0.01199 0.00523 -0.00139
F2 0.00884 -0.00221 0.00510
F3 0.02367 -0.02347 -0.00710
F4 -0.01221 0.00301 -0.00172
F5 -0.00358 -0.00003 -0.00232
F6 -0.00959 -0.00272 -0.00168
F7 0.02195 0.00823 -0.00257
F8 0.01990 -0.00321 0.01896
F9 0.00335 -0.00029 -0.00042
F10 0.00052 0.00091 -0.00106
F11 -0.00053 0.00085 0.00376
F12 0.00061 -0.00092 -0.00111
F13 -0.00406 -0.00083 -0.00240
F14 0.00331 0.00028 -0.00050
F15 -0.01354 0.00073 0.00065
F16 -0.00388 0.00084 -0.00243
F17 0.00220 0.00019 0.00032
F18 0.02994 -0.02691 -0.00825
Mg1 0.01946 -0.00824 -0.00679
Mg2 -0.00463 0.00003 -0.00041
Ni1 0.00107 0.00001 0.00341
Ni2 0.05385 0.00758 0.01384
Zn1 -0.16344 0.04806 -0.01193
Zn2 0.00441 -0.00012 0.00778
Cs1 0.00045 0.00156 -0.00705
Cs2 0.00076 0.00095 -0.00642
Cs3 0.01733 0.00037 0.00230
Cs4 -0.00493 -0.00387 0.00362
Cs5 0.00317 -0.00004 0.00312
Cs6 -0.00636 -0.00597 0.00267

Zn1 moved by 0.00349 0.00000 -0.01459; energy -70897.658706
F1 0.01192 0.01431 -0.01528
F2 -0.00835 0.00000 -0.04107
F3 0.01192 -0.01431 -0.01527
F4 -0.00422 0.00040 -0.00194
F5 -0.00236 0.00000 0.00415
F6 -0.00421 -0.00040 -0.00194
F7 0.00933 0.01023 -0.01576
F8 0.00088 0.00000 -0.03337
F9 0.00308 0.00110 0.00465
F10 -0.00191 -0.00271 0.00639
F11 -0.00090 0.00000 0.00531
F12 -0.00191 0.00271 0.00638
F13 0.00186 0.00095 0.00242
F14 0.00308 -0.00110 0.00465
F15 -0.00582 0.00000 -0.00554
F16 0.00185 -0.00095 0.00243
F17 0.00085 0.00000 0.00235
F18 0.00933 -0.01023 -0.01577
Mg1 0.01275 0.00000 -0.00152
Mg2 -0.00096 0.00000 -0.00778
Ni1 -0.00275 0.00000 -0.00465
Ni2 -0.00214 0.00000 0.02409
Zn1 -0.03192 0.00000 0.13886
Zn2 -0.00370 0.00000 -0.02288
Cs1 0.00752 0.00000 -0.01368
Cs2 0.00525 0.00000 -0.00707
Cs3 0.00267 0.00000 0.00720
Cs4 -0.00631 0.00000 -0.00097
Cs5 -0.00045 0.00000 -0.00577
Cs6 -0.00435 0.00000 0.00137

Zn1 moved by -0.00349 0.00000 0.01459; energy -70897.658683
F1 -0.01212 -0.01512 0.01672
F2 0.00667 0.00000 0.03616
F3 -0.01212 0.01511 0.01672
F4 -0.00038 -0.00032 0.00271
F5 -0.00227 0.00000 -0.00686
F6 -0.00037 0.00032 0.00271
F7 -0.00481 -0.00991 0.01849
F8 0.00547 0.00000 0.03839
F9 0.00150 -0.00102 -0.00537
F10 0.00157 0.00260 -0.00783
F11 0.00090 0.00000 -0.00525
F12 0.00157 -0.00260 -0.00784
F13 -0.00594 -0.00091 -0.00503
F14 0.00151 0.00102 -0.00537
F15 0.00108 0.00000 0.00654
F16 -0.00594 0.00091 -0.00502
F17 0.00389 0.00000 -0.00340
F18 -0.00480 0.00991 0.01849
Mg1 -0.00832 0.00000 -0.00106
Mg2 -0.00340 0.00000 0.01025
Ni1 0.00137 0.00000 0.00960
Ni2 0.00329 0.00000 -0.02919
Zn1 0.02822 0.00000 -0.13980
Zn2 0.00778 0.00000 0.02615
Cs1 -0.00764 0.00000 0.01379
Cs2 -0.00795 0.00000 0.00691
Cs3 0.00015 0.00000 -0.00701
Cs4 0.00406 0.00000 -0.00055
Cs5 0.00272 0.00000 0.00719
Cs6 0.00432 0.00000 -0.00126

Cs1 moved by -0.01392 0.00560 -0.00001; energy -70897.659495
F1 -0.00191 0.00131 0.00261
F2 -0.00045 0.00017 -0.00140
F3 -0.00208 0.00107 0.00104
F4 -0.00379 0.00115 -0.00005
F5 -0.00401 0.00032 -0.00165
F6 -0.00356 -0.00075 0.00031
F7 0.00304 0.00036 0.00081
F8 0.00102 0.00034 0.00089
F9 0.00112 -0.00057 -0.00036
F10 -0.00228 0.00125 0.00126
F11 -0.00324 0.00423 -0.00070
F12 -0.00244 0.00118 -0.00042
F13 -0.00105 0.00040 -0.00180
F14 0.00108 0.00083 -0.00057
F15 -0.00259 -0.00037 0.00168
F16 -0.00067 -0.00042 -0.00177
F17 0.00216 -0.00036 0.00064
F18 0.00343 -0.00038 0.00083
Mg1 0.00844 0.00665 -0.00398
Mg2 0.00400 0.00659 -0.00153
Ni1 -0.00699 0.00095 0.00138
Ni2 -0.00557 0.00097 -0.00360
Zn1 -0.00253 -0.00156 0.00542
Zn2 0.00167 -0.00159 0.00882
Cs1 0.02923 -0.02321 -0.00648
Cs2 -0.00158 -0.00036 -0.00190
Cs3 0.00121 -0.00037 -0.00177
Cs4 -0.00712 0.00092 -0.00001
Cs5 -0.00484 0.00097 0.00146
Cs6 0.00034 0.00028 0.00082

Cs1 moved by 0.00349 0.00000 -0.01459; energy -70897.659274
F1 0.00120 -0.00362 -0.00464
F2 0.00020 0.00000 0.00704
F3 0.00120 0.00362 -0.00463
F4 -0.00222 0.00088 -0.00230
F5 -0.00172 0.00000 -0.00414
F6 -0.00221 -0.00088 -0.00230
F7 0.00132 -0.00073 0.00357
F8 0.00313 0.00000 -0.00157
F9 0.00242 -0.00074 -0.00297
F10 0.00072 -0.00340 -0.00557
F11 0.00014 0.00000 -0.00817
F12 0.00072 0.00340 -0.00557
F13 -0.00274 -0.00068 0.00099
F14 0.00243 0.00074 -0.00297
F15 -0.00145 0.00000 0.00313
F16 -0.00275 0.00068 0.00099
F17 0.00327 0.00000 0.00211
F18 0.00132 0.00072 0.00356
Mg1 -0.00220 0.00000 -0.00105
Mg2 -0.00650 0.00000 0.00128
Ni1 -0.00005 0.00000 0.00015
Ni2 0.00138 0.00000 -0.00474
Zn1 0.00552 0.00000 -0.01552
Zn2 0.00949 0.00000 -0.01199
Cs1 -0.01415 0.00000 0.06360
Cs2 -0.00309 0.00000 -0.00528
Cs3 -0.00035 0.00000 -0.00517
Cs4 0.00105 0.00000 0.00293
Cs5 0.00330 0.00000 0.00431
Cs6 0.00066 0.00000 -0.00512

Cs2 moved by -0.01392 0.00560 -0.00001; energy -70897.659477
F1 0.00120 0.00072 0.00039
F2 -0.00070 0.00032 0.00074
F3 0.00139 -0.00081 0.00031
F4 -0.00237 -0.00015 0.00076
F5 -0.00041 -0.00017 -0.00215
F6 -0.00245 0.00018 0.00073
F7 -0.00059 0.00179 0.00235
F8 0.00171 0.00019 0.00036
F9 -0.00026 -0.00006 -0.00110
F10 -0.00016 0.00098 -0.00086
F11 0.00010 -0.00019 0.00066
F12 -0.00078 0.00016 -0.00046
F13 -0.00333 -0.00084 -0.00125
F14 0.00005 0.00062 0.00054
F15 -0.00507 0.00031 0.00001
F16 -0.00449 0.00127 -0.00137
F17 -0.00177 0.00339 -0.00031
F18 -0.00011 0.00033 0.00129
Mg1 0.00036 0.00003 -0.00288
Mg2 0.00095 0.00383 -0.00252
Ni1 0.00181 0.00522 0.00655
Ni2 0.00517 -0.00104 -0.00250
Zn1 -0.00420 -0.00094 0.00413
Zn2 -0.01399 -0.00044 -0.00098
Cs1 -0.00017 -0.00037 -0.00168
Cs2 0.03529 -0.01767 -0.00292
Cs3 0.00137 0.00256 -0.00315
Cs4 -0.00073 0.00024 0.00012
Cs5 -0.00196 -0.00044 0.00449
Cs6 -0.00583 0.00101 0.00070

Cs2 moved by 0.01392 -0.00560 0.00001; energy -70897.659439
F1 -0.00086 -0.00063 0.00104
F2 0.00038 -0.00032 -0.00064
F3 -0.00104 0.00072 0.00113
F4 -0.00222 0.00025 -0.00003
F5 -0.00422 0.00017 -0.00054
F6 -0.00214 -0.00027 0.00001
F7 0.00464 -0.00179 0.00035
F8 0.00295 -0.00018 0.00234
F9 0.00486 0.00017 0.00039
F10 -0.00042 -0.00093 -0.00071
F11 -0.00011 0.00019 -0.00066
F12 0.00032 -0.00011 -0.00103
F13 -0.00058 0.00103 -0.00137
F14 0.00456 -0.00075 -0.00129
F15 0.00045 -0.00030 0.00118
F16 0.00092 -0.00164 -0.00129
F17 0.00652 -0.00332 -0.00076
F18 0.00419 -0.00028 0.00129
Mg1 0.00400 -0.00003 0.00041
Mg2 -0.00525 -0.00375 0.00498
Ni1 -0.00330 -0.00535 -0.00168
Ni2 -0.00379 0.00103 -0.00252
Zn1 0.00011 0.00093 -0.00743
Zn2 0.01798 0.00036 0.00426
Cs1 0.00019 0.00036 0.00168
Cs2 -0.03805 0.01782 0.00289
Cs3 0.00137 -0.00263 0.00332
Cs4 -0.00153 -0.00023 -0.00155
Cs5 0.00423 0.00046 -0.00313
Cs6 0.00586 -0.00096 -0.00066

Cs2 moved by 0.00349 0.00000 -0.01459; energy -70897.659373
F1 -0.00031 -0.00041 0.00292
F2 -0.00045 0.00000 -0.00566
F3 -0.00031 0.00040 0.00292
F4 -0.00116 -0.00105 0.00405
F5 -0.00347 0.00000 -0.00041
F6 -0.00115 0.00105 0.00405
F7 0.00303 -0.00240 -0.00226
F8 0.00134 0.00000 0.00639
F9 0.00258 0.00198 -0.00425
F10 0.00073 0.00084 -0.00350
F11 0.00080 0.00000 0.00337
F12 0.00073 -0.00084 -0.00350
F13 -0.00198 0.00140 -0.00503
F14 0.00259 -0.00198 -0.00425
F15 -0.00294 0.00000 -0.00150
F16 -0.00198 -0.00140 -0.00503
F17 0.00380 0.00000 -0.00660
F18 0.00303 0.00239 -0.00227
Mg1 0.00053 0.00000 -0.00708
Mg2 -0.00742 0.00000 0.00056
Ni1 0.00443 0.00000 0.00494
Ni2 -0.00151 0.00000 -0.01599
Zn1 0.00505 0.00000 -0.00851
Zn2 0.00372 0.00000 0.00889
Cs1 -0.00190 0.00000 -0.00527
Cs2 -0.01359 0.00000 0.04987
Cs3 -0.00199 0.00000 0.00009
Cs4 -0.00040 0.00000 -0.00569
Cs5 0.00600 0.00000 -0.00488
Cs6 0.00224 0.00000 0.00361

Cs2 moved by -0.00349 0.00000 0.01459; energy -70897.659377
F1 0.00067 0.00051 -0.00147
F2 0.00035 0.00000 0.00577
F3 0.00067 -0.00051 -0.00146
F4 -0.00346 0.00116 -0.00333
F5 -0.00118 0.00000 -0.00234
F6 -0.00346 -0.00116 -0.00333
F7 0.00090 0.00258 0.00533
F8 0.00333 0.00000 -0.00371
F9 0.00203 -0.00163 0.00315
F10 -0.00111 -0.00091 0.00201
F11 -0.00080 0.00000 -0.00339
F12 -0.00111 0.00091 0.00201
F13 -0.00204 -0.00131 0.00243
F14 0.00204 0.00163 0.00315
F15 -0.00166 0.00000 0.00277
F16 -0.00204 0.00131 0.00244
F17 0.00096 0.00000 0.00554
F18 0.00090 -0.00258 0.00532
Mg1 0.00386 0.00000 0.00459
Mg2 0.00302 0.00000 0.00202
Ni1 -0.00580 0.00000 0.00012
Ni2 0.00298 0.00000 0.01125
Zn1 -0.00932 0.00000 0.00519
Zn2 0.00045 0.00000 -0.00551
Cs1 0.00186 0.00000 0.00526
Cs2 0.01093 0.00000 -0.05068
Cs3 0.00479 0.00000 -0.00003
Cs4 -0.00186 0.00000 0.00427
Cs5 -0.00363 0.00000 0.00628
Cs6 -0.00226 0.00000 -0.00367

Cs4 moved by -0.01392 0.00560 -0.00001; energy -70897.659464
F1 -0.00097 -0.00022 0.00099
F2 0.00019 -0.00016 0.00105
F3 -0.00083 0.00083 0.00125
F4 -0.00393 -0.00120 0.00054
F5 -0.00547 0.00025 -0.00254
F6 -0.00528 0.00177 0.00045
F7 -0.00063 0.00068 0.00258
F8 -0.00171 0.00397 0.00163
F9 0.00000 0.00053 -0.00053
F10 0.00085 0.00058 -0.00110
F11 0.00072 0.00039 -0.00007
F12 0.00102 -0.00064 -0.00118
F13 -0.00214 -0.00015 -0.00094
F14 -0.00071 0.00135 0.00037
F15 -0.00042 -0.00019 -0.00058
F16 -0.00223 0.00018 -0.00096
F17 0.00190 0.00020 -0.00141
F18 -0.00041 -0.00003 0.00030
Mg1 -0.01396 -0.00032 -0.00398
Mg2 -0.00463 -0.00089 0.00728
Ni1 0.00378 -0.00105 0.00259
Ni2 0.00391 0.00539 0.00190
Zn1 0.00175 0.00389 -0.00573
Zn2 0.00002 0.00003 -0.00032
Cs1 -0.00597 0.00097 0.00067
Cs2 -0.00099 0.00024 0.00073
Cs3 -0.00171 -0.00044 0.00388
Cs4 0.03681 -0.01821 -0.00248
Cs5 0.00130 0.00259 -0.00254
Cs6 -0.00022 -0.00034 -0.00185

Cs4 moved by 0.01392 -0.00560 0.00001; energy -70897.659432
F1 0.00104 0.00044 0.00032
F2 -0.00020 0.00016 -0.00105
F3 0.00106 -0.00098 0.00016
F4 -0.00049 0.00144 0.00016
F5 0.00095 -0.00025 0.00002
F6 0.00121 -0.00220 0.00021
F7 0.00473 -0.00077 -0.00002
F8 0.00637 -0.00389 0.00103
F9 0.00458 -0.00043 -0.00019
F10 -0.00119 -0.00067 -0.00036
F11 -0.00100 -0.00038 0.00015
F12 -0.00137 0.00074 -0.00029
F13 -0.00194 0.00019 -0.00165
F14 0.00527 -0.00140 -0.00098
F15 -0.00430 0.00020 0.00163
F16 -0.00185 -0.00021 -0.00162
F17 0.00284 -0.00020 0.00038
F18 0.00451 0.00007 0.00230
Mg1 0.01819 0.00024 0.00142
Mg2 0.00029 0.00088 -0.00473
Ni1 -0.00518 0.00105 0.00229
Ni2 -0.00261 -0.00553 -0.00691
Zn1 -0.00580 -0.00381 0.00236
Zn2 0.00410 -0.00004 0.00369
Cs1 0.00600 -0.00092 -0.00063
Cs2 -0.00179 -0.00023 -0.00085
Cs3 0.00449 0.00046 -0.00382
Cs4 -0.03903 0.01836 0.00112
Cs5 0.00092 -0.00267 0.00400
Cs6 0.00024 0.00033 0.00185

Cs4 moved by 0.00349 0.00000 -0.01459; energy -70897.659368
F1 0.00060 0.00062 -0.00213
F2 0.00096 0.00000 0.00450
F3 0.00060 -0.00062 -0.00213
F4 -0.00213 0.00157 -0.00359
F5 -0.00343 0.00000 -0.00403
F6 -0.00213 -0.00156 -0.00359
F7 0.00304 -0.00219 -0.00375
F8 0.00349 0.00000 -0.00484
F9 0.00386 0.00153 -0.00337
F10 -0.00060 -0.00038 0.00144
F11 -0.00111 0.00000 -0.00449
F12 -0.00060 0.00038 0.00143
F13 -0.00092 -0.00107 0.00236
F14 0.00387 -0.00154 -0.00337
F15 -0.00345 0.00000 0.00142
F16 -0.00092 0.00107 0.00237
F17 0.00088 0.00000 0.00422
F18 0.00305 0.00219 -0.00375
Mg1 0.00385 0.00000 0.00554
Mg2 0.00491 0.00000 -0.00605
Ni1 -0.00302 0.00000 -0.01127
Ni2 0.00560 0.00000 0.00005
Zn1 -0.00757 0.00000 -0.00190
Zn2 0.00007 0.00000 -0.00490
Cs1 0.00225 0.00000 0.00361
Cs2 -0.00061 0.00000 -0.00502
Cs3 0.00622 0.00000 -0.00555
Cs4 -0.01251 0.00000 0.05148
Cs5 -0.00233 0.00000 0.00050
Cs6 -0.00189 0.00000 -0.00522

Cs4 moved by -0.00349 0.00000 0.01459; energy -70897.659352
F1 -0.00028 -0.00050 0.00354
F2 -0.00096 0.00000 -0.00452
F3 -0.00028 0.00049 0.00354
F4 -0.00240 -0.00141 0.00430
F5 -0.00104 0.00000 0.00159
F6 -0.00240 0.00141 0.00431
F7 0.00108 0.00187 0.00592
F8 0.00118 0.00000 0.00750
F9 0.00055 -0.00163 0.00311
F10 0.00027 0.00029 -0.00288
F11 0.00103 0.00000 0.00459
F12 0.00027 -0.00029 -0.00288
F13 -0.00319 0.00112 -0.00497
F14 0.00055 0.00163 0.00311
F15 -0.00129 0.00000 -0.00042
F16 -0.00319 -0.00112 -0.00496
F17 0.00388 0.00000 -0.00527
F18 0.00109 -0.00187 0.00592
Mg1 0.00057 0.00000 -0.00800
Mg2 -0.00943 0.00000 0.00859
Ni1 0.00171 0.00000 0.01642
Ni2 -0.00418 0.00000 -0.00488
Zn1 0.00340 0.00000 -0.00134
Zn2 0.00407 0.00000 0.00826
Cs1 -0.00227 0.00000 -0.00367
Cs2 -0.00216 0.00000 0.00491
Cs3 -0.00333 0.00000 0.00563
Cs4 0.01032 0.00000 -0.05355
Cs5 0.00462 0.00000 0.00086
Cs6 0.00186 0.00000 0.00521

Cs6 moved by -0.01392 0.00560 -0.00001; energy -70897.659500
F1 -0.00244 0.00026 0.00265
F2 -0.00265 0.00514 -0.00099
F3 -0.00196 0.00115 0.00074
F4 -0.00146 0.00040 -0.00024
F5 -0.00239 -0.00030 -0.00025
F6 -0.00113 -0.00038 -0.00021
F7 0.00010 0.00032 0.00117
F8 0.00228 -0.00029 0.00245
F9 0.00346 -0.00028 -0.00092
F10 -0.00277 0.00013 0.00112
F11 -0.00035 0.00017 -0.00091
F12 -0.00230 0.00125 -0.00070
F13 -0.00426 0.00057 -0.00161
F14 0.00314 0.00030 -0.00094
F15 -0.00327 0.00035 0.00069
F16 -0.00339 -0.00038 -0.00127
F17 0.00182 0.00036 -0.00052
F18 0.00079 -0.00026 0.00137
Mg1 0.00171 -0.00126 0.00563
Mg2 -0.00273 -0.00124 0.00807
Ni1 -0.00683 0.00087 0.00165
Ni2 -0.00547 0.00084 -0.00326
Zn1 0.00427 0.00596 -0.00430
Zn2 0.00847 0.00601 -0.00092
Cs1 0.00034 0.00028 0.00071
Cs2 -0.00724 0.00096 0.00067
Cs3 -0.00445 0.00101 0.00083
Cs4 -0.00137 -0.00033 -0.00256
Cs5 0.00091 -0.00034 -0.00113
Cs6 0.02919 -0.02126 -0.00703

Cs6 moved by 0.00349 0.00000 -0.01459; energy -70897.659291
F1 0.00195 -0.00101 -0.00399
F2 -0.00031 0.00000 -0.00891
F3 0.00195 0.00101 -0.00399
F4 -0.00276 -0.00050 0.00274
F5 -0.00104 0.00000 0.00168
F6 -0.00275 0.00051 0.00274
F7 0.00188 0.00070 -0.00126
F8 0.00359 0.00000 0.00441
F9 0.00182 0.00060 0.00200
F10 0.00174 -0.00136 -0.00593
F11 -0.00039 0.00000 0.00517
F12 0.00174 0.00136 -0.00594
F13 -0.00225 0.00079 -0.00390
F14 0.00182 -0.00060 0.00201
F15 -0.00250 0.00000 -0.00238
F16 -0.00225 -0.00079 -0.00390
F17 0.00243 0.00000 -0.00355
F18 0.00188 -0.00071 -0.00126
Mg1 0.00941 0.00000 -0.01433
Mg2 0.00519 0.00000 -0.01203
Ni1 -0.00019 0.00000 0.00007
Ni2 0.00117 0.00000 -0.00493
Zn1 -0.00641 0.00000 -0.00045
Zn2 -0.00236 0.00000 0.00305
Cs1 0.00077 0.00000 -0.00509
Cs2 0.00080 0.00000 0.00358
Cs3 0.00356 0.00000 0.00366
Cs4 -0.00299 0.00000 -0.00593
Cs5 -0.00077 0.00000 -0.00451
Cs6 -0.01472 0.00000 0.06114
```

The force constants are Φ(iα, jβ) = −ΔF(jβ)/Δu(iα), with the forces at rest taken off. In the first cell the force on F1 changes by -0.09494 eV/Å along its shift, so its spring that way is 0.09494/0.015 = 6.329 eV/Å² from this one sense. The two senses are averaged, and symmetry supplies the other atoms.

An exact Φ is symmetric, and each row sums to zero over the atoms, since moving the whole crystal costs nothing. The raw one is asymmetric by 0.00052 eV/Å² in root mean square and 0.0066 at most, and its sums miss zero by up to 0.0019. Both faults were taken out. That repair, weighted by the masses and applied to a mode's eigenvector, measures the mode's noise, which is taken as no less than the root-mean-square asymmetry divided by the mode's mean mass, weighted by the squared displacements. For the lowest mode its size is 9.66e-06 eV/Å²/amu, which is worth 521.47 × √9.66e-06 = 1.6 cm⁻¹. A mode whose frequency is under its own noise can't be told from zero.

Each site's own block of Φ gives the springs that hold it when all other atoms stand still, and the frequencies at which it would rattle alone:

| Site | Atoms | Principal springs (eV/Å²) | Lone frequencies (cm⁻¹) |
| --- | --- | --- | --- |
| F1 | 4 | 2.39 3.14 9.92 | 185 212 377 |
| F2 | 1 | 2.13 2.59 9.89 | 175 193 376 |
| F4 | 4 | 3.51 5.87 9.14 | 224 290 362 |
| F5 | 2 | 3.05 5.56 8.91 | 209 282 357 |
| F7 | 4 | 3.31 5.18 8.81 | 218 272 355 |
| F11 | 1 | 2.69 3.17 10.25 | 196 213 383 |
| F15 | 2 | 3.33 5.60 9.24 | 218 283 364 |
| Mg1 | 2 | 9.79 10.17 12.71 | 331 337 377 |
| Ni1 | 2 | 13.15 13.58 21.69 | 247 251 317 |
| Zn1 | 2 | 8.70 9.48 11.70 | 190 199 221 |
| Cs1 | 1 | 2.00 4.15 4.35 | 64 92 94 |
| Cs2 | 2 | 2.58 3.17 3.45 | 73 81 84 |
| Cs4 | 2 | 2.70 3.27 3.59 | 74 82 86 |
| Cs6 | 1 | 1.98 3.80 4.19 | 64 88 93 |

#### The modes

Dividing Φ by the square roots of the two masses gives the dynamical matrix, whose eigenvalues are the squared frequencies. Three are the crystal's rigid translations, which leaves 87 optical modes. The matrix was first split by the point group's representations, so that each mode has a label however close two frequencies lie. By symmetry the optical modes are 23Ag + 16Bg, allowed in Raman spectra alone; 19Au + 29Bu, allowed in infrared spectra alone.

For the highest mode the eigenvalue is 0.8502 eV/Å²/amu, and 521.47 × √0.8502 = 480.8 cm⁻¹. These are transverse frequencies, without the field of a long polar wave. The number of atoms that take part is the inverse of the sum of the squares of their shares of the kinetic energy.

| Mode | cm⁻¹ | THz | Symmetry | Allowed in | Atoms taking part | Kinetic energy and motion |
| --- | --- | --- | --- | --- | --- | --- |
| 1 | 56.5 | 1.69 | Bu | infrared | 3.0 | Cs 99% |
| 2 | 57.8 | 1.73 | Bg | Raman | 10.5 | Cs 56%, F 21% |
| 3 | 59.0 | 1.77 | Ag | Raman | 7.2 | Cs 73% |
| 4 | 66.4 | 1.99 | Bu | infrared | 5.3 | Cs 97% |
| 5 | 68.5 | 2.05 | Au | infrared | 4.8 | Cs 97% |
| 6 | 69.1 | 2.07 | Bu | infrared | 3.1 | Cs 92% |
| 7 | 72.4 | 2.17 | Au | infrared | 5.0 | Cs 81% |
| 8 | 73.1 | 2.19 | Bu | infrared | 7.1 | Cs 81% |
| 9 | 74.0 | 2.22 | Ag | Raman | 4.1 | Cs 99% |
| 10 | 78.0 | 2.34 | Ag | Raman | 4.0 | Cs 86% |
| 11 | 78.0 | 2.34 | Au | infrared | 2.4 | Cs 90% |
| 12 | 81.0 | 2.43 | Bg | Raman | 4.2 | Cs 97% |
| 13 | 81.4 | 2.44 | Ag | Raman | 3.4 | Cs 96% |
| 14 | 85.8 | 2.57 | Bu | infrared | 5.7 | Cs 96% |
| 15 | 90.4 | 2.71 | Bu | infrared | 12.7 | Cs 53%, F 24% |
| 16 | 91.8 | 2.75 | Ag | Raman | 15.3 | Cs 41%, F 30% |
| 17 | 98.0 | 2.94 | Bu | infrared | 5.5 | Cs 97% |
| 18 | 113.9 | 3.41 | Au | infrared | 13.0 | F 40%, Ni 31%, Cs 28% |
| 19 | 113.9 | 3.42 | Bg | Raman | 14.2 | Cs 43%, F 28% |
| 20 | 114.2 | 3.42 | Bu | infrared | 12.8 | F 40%, Ni 31%, Cs 28% |
| 21 | 116.7 | 3.50 | Bu | infrared | 7.7 | Cs 35%, F 33%, Zn 30% |
| 22 | 117.3 | 3.52 | Bg | Raman | 10.8 | F 61%, Zn 20%, Ni 16% |
| 23 | 118.1 | 3.54 | Au | infrared | 9.5 | F 39%, Cs 34%, Zn 23% |
| 24 | 118.4 | 3.55 | Ag | Raman | 6.8 | Ni 51%, F 41% |
| 25 | 141.0 | 4.23 | Bg | Raman | 12.1 | F 100% |
| 26 | 143.3 | 4.30 | Au | infrared | 13.8 | F 94% |
| 27 | 146.6 | 4.39 | Bu | infrared | 14.2 | F 56%, Zn 27% |
| 28 | 153.8 | 4.61 | Au | infrared | 16.9 | F 100% |
| 29 | 157.9 | 4.73 | Ag | Raman | 6.4 | Zn 53%, F 42% |
| 30 | 160.8 | 4.82 | Au | infrared | 19.5 | F 74%, Zn 15% |
| 31 | 164.2 | 4.92 | Bu | infrared | 3.1 | F 90% |
| 32 | 167.6 | 5.02 | Bg | Raman | 13.7 | F 64%, Zn 28% |
| 33 | 170.3 | 5.11 | Bg | Raman | 15.9 | F 98% |
| 34 | 177.7 | 5.33 | Au | infrared | 14.7 | F 69% |
| 35 | 182.1 | 5.46 | Ag | Raman | 16.9 | F 86% |
| 36 | 183.0 | 5.49 | Bu | infrared | 12.6 | F 69% |
| 37 | 184.1 | 5.52 | Bg | Raman | 20.0 | F 79% |
| 38 | 192.5 | 5.77 | Au | infrared | 10.9 | F 99% |
| 39 | 203.5 | 6.10 | Ag | Raman | 8.1 | F 79% |
| 40 | 203.6 | 6.11 | Au | infrared | 4.4 | F 90% |
| 41 | 205.5 | 6.16 | Bu | infrared | 11.2 | F 64%, Zn 33% |
| 42 | 207.2 | 6.21 | Bg | Raman | 7.8 | F 94% |
| 43 | 215.8 | 6.47 | Bu | infrared | 10.2 | F 87% |
| 44 | 217.5 | 6.52 | Ag | Raman | 6.9 | Zn 50%, F 34% |
| 45 | 221.2 | 6.63 | Au | infrared | 4.0 | F 93% |
| 46 | 222.1 | 6.66 | Bu | infrared | 10.7 | F 71%, Ni 18% |
| 47 | 238.3 | 7.14 | Ag | Raman | 11.0 | F 63%, Zn 30% |
| 48 | 245.8 | 7.37 | Bu | infrared | 16.7 | F 78% |
| 49 | 246.9 | 7.40 | Bg | Raman | 7.8 | F 99% |
| 50 | 248.5 | 7.45 | Au | infrared | 8.8 | F 98% |
| 51 | 253.4 | 7.60 | Bg | Raman | 11.9 | F 74% |
| 52 | 254.9 | 7.64 | Bu | infrared | 13.4 | F 86% |
| 53 | 257.4 | 7.72 | Au | infrared | 16.9 | F 78% |
| 54 | 262.5 | 7.87 | Ag | Raman | 8.9 | F 99% |
| 55 | 272.8 | 8.18 | Bu | infrared | 11.2 | F 89% |
| 56 | 274.2 | 8.22 | Bg | Raman | 6.8 | F 99% |
| 57 | 277.3 | 8.31 | Au | infrared | 7.1 | F 100% |
| 58 | 277.9 | 8.33 | Ag | Raman | 16.7 | F 81% |
| 59 | 286.1 | 8.58 | Ag | Raman | 8.9 | F 95% |
| 60 | 291.4 | 8.74 | Bu | infrared | 14.1 | F 78% |
| 61 | 299.3 | 8.97 | Au | infrared | 11.0 | F 73%, Mg 25% |
| 62 | 299.8 | 8.99 | Bg | Raman | 10.8 | F 70%, Mg 27% |
| 63 | 302.2 | 9.06 | Ag | Raman | 12.8 | F 64%, Mg 27% |
| 64 | 308.3 | 9.24 | Bu | infrared | 13.4 | F 75%, Mg 21% |
| 65 | 325.4 | 9.76 | Ag | Raman | 11.5 | F 81% |
| 66 | 331.8 | 9.95 | Bu | infrared | 16.4 | F 73%, Ni 23% |
| 67 | 335.4 | 10.05 | Ag | Raman | 13.6 | F 72% |
| 68 | 342.5 | 10.27 | Bg | Raman | 14.0 | F 80% |
| 69 | 343.0 | 10.28 | Bu | infrared | 9.7 | F 93% |
| 70 | 343.5 | 10.30 | Au | infrared | 14.3 | F 77% |
| 71 | 355.2 | 10.65 | Ag | Raman | 8.5 | F 57%, Mg 33% |
| 72 | 375.8 | 11.27 | Bu | infrared | 8.1 | F 82% |
| 73 | 379.2 | 11.37 | Au | infrared | 14.1 | F 77%, Ni 21%; stretches Ni–F |
| 74 | 379.4 | 11.37 | Bg | Raman | 14.0 | F 76%, Ni 21%; stretches Ni–F |
| 75 | 389.3 | 11.67 | Bu | infrared | 15.1 | F 73%, Ni 16%; stretches Ni–F |
| 76 | 393.4 | 11.80 | Bu | infrared | 9.9 | F 49%, Mg 39%; stretches Mg–F |
| 77 | 406.1 | 12.17 | Bg | Raman | 9.8 | F 54%, Mg 37%; stretches Mg–F |
| 78 | 406.7 | 12.19 | Au | infrared | 9.6 | F 54%, Mg 38%; stretches Mg–F |
| 79 | 409.4 | 12.27 | Ag | Raman | 15.0 | F 61%, Mg 23% |
| 80 | 428.3 | 12.84 | Ag | Raman | 15.6 | F 86%; stretches Ni–F |
| 81 | 430.7 | 12.91 | Bu | infrared | 6.7 | F 79%, Mg 18%; stretches Mg–F |
| 82 | 439.6 | 13.18 | Bu | infrared | 12.9 | F 89%; stretches Ni–F |
| 83 | 444.7 | 13.33 | Ag | Raman | 11.6 | F 99%; stretches Ni–F |
| 84 | 448.7 | 13.45 | Ag | Raman | 8.2 | F 43%, Mg 40%, Ni 16%; stretches Mg–F and Ni–F |
| 85 | 448.8 | 13.45 | Bu | infrared | 12.7 | F 87%; stretches Mg–F and Ni–F |
| 86 | 474.7 | 14.23 | Ag | Raman | 12.7 | F 65%, Mg 22%; stretches Mg–F |
| 87 | 480.8 | 14.41 | Bu | infrared | 13.0 | F 68%, Mg 19%; stretches Mg–F |

The eigenvectors of the lowest and highest modes follow, weighted by mass and of unit length, with one partner of any degenerate set:

| Atom | 57 cm⁻¹ (Bu) | 58 cm⁻¹ (Bg) | 59 cm⁻¹ (Ag) | 475 cm⁻¹ (Ag) | 481 cm⁻¹ (Bu) |
| --- | --- | --- | --- | --- | --- |
| F1 | 0.003 0.001 -0.005 | 0.019 0.078 0.010 | -0.100 0.003 -0.016 | -0.196 -0.220 0.134 | 0.194 0.215 -0.081 |
| F2 | -0.029 0.000 -0.017 | 0.000 0.000 0.000 | 0.000 0.000 0.000 | 0.000 0.000 0.000 | 0.101 0.000 0.318 |
| F3 | 0.003 -0.001 -0.005 | -0.019 0.078 -0.010 | -0.100 -0.003 -0.016 | -0.196 0.220 0.134 | 0.194 -0.215 -0.081 |
| F4 | 0.018 0.001 0.006 | -0.015 0.110 -0.019 | -0.079 0.001 0.012 | 0.047 -0.115 0.102 | -0.038 0.077 -0.057 |
| F5 | 0.017 0.000 0.008 | 0.000 -0.144 0.000 | 0.094 0.000 -0.012 | -0.072 0.000 -0.130 | -0.119 0.000 -0.011 |
| F6 | 0.018 -0.001 0.006 | 0.015 0.110 0.019 | -0.079 -0.001 0.012 | 0.047 0.115 0.102 | -0.038 -0.077 -0.057 |
| F7 | -0.018 -0.004 0.003 | -0.010 0.118 -0.018 | -0.082 0.000 0.013 | 0.103 -0.046 0.065 | -0.110 0.016 -0.033 |
| F8 | 0.017 0.000 0.008 | 0.000 0.144 0.000 | -0.094 0.000 0.012 | 0.072 0.000 0.130 | -0.119 0.000 -0.011 |
| F9 | 0.018 -0.001 0.006 | -0.015 -0.110 -0.019 | 0.079 0.001 -0.012 | -0.047 -0.115 -0.102 | -0.038 -0.077 -0.057 |
| F10 | 0.003 0.001 -0.005 | -0.019 -0.078 -0.010 | 0.100 -0.003 0.016 | 0.196 0.220 -0.134 | 0.194 0.215 -0.081 |
| F11 | 0.032 0.000 0.007 | 0.000 0.000 0.000 | 0.000 0.000 0.000 | 0.000 0.000 0.000 | 0.110 0.000 0.224 |
| F12 | 0.003 -0.001 -0.005 | 0.019 -0.078 0.010 | 0.100 0.003 0.016 | 0.196 -0.220 -0.134 | 0.194 -0.215 -0.081 |
| F13 | -0.018 -0.004 0.003 | 0.010 -0.118 0.018 | 0.082 0.000 -0.013 | -0.103 0.046 -0.065 | -0.110 0.016 -0.033 |
| F14 | 0.018 0.001 0.006 | 0.015 -0.110 0.019 | 0.079 -0.001 -0.012 | -0.047 0.115 -0.102 | -0.038 0.077 -0.057 |
| F15 | -0.014 0.000 0.002 | 0.000 0.132 0.000 | -0.096 0.000 0.009 | 0.021 0.000 0.081 | -0.070 0.000 0.057 |
| F16 | -0.018 0.004 0.003 | -0.010 -0.118 -0.018 | 0.082 0.000 -0.013 | -0.103 -0.046 -0.065 | -0.110 -0.016 -0.033 |
| F17 | -0.014 0.000 0.002 | 0.000 -0.132 0.000 | 0.096 0.000 -0.009 | -0.021 0.000 -0.081 | -0.070 0.000 0.057 |
| F18 | -0.018 0.004 0.003 | 0.010 0.118 0.018 | -0.082 0.000 0.013 | 0.103 0.046 0.065 | -0.110 -0.016 -0.033 |
| Mg1 | 0.012 0.000 0.014 | 0.000 0.099 0.000 | -0.096 0.000 -0.007 | 0.239 0.000 -0.227 | -0.308 0.000 -0.032 |
| Mg2 | 0.012 0.000 0.014 | 0.000 -0.099 0.000 | 0.096 0.000 0.007 | -0.239 0.000 0.227 | -0.308 0.000 -0.032 |
| Ni1 | 0.001 0.000 0.012 | 0.000 -0.264 0.000 | 0.171 0.000 -0.038 | 0.170 0.000 0.171 | 0.239 0.000 0.062 |
| Ni2 | 0.001 0.000 0.012 | 0.000 0.264 0.000 | -0.171 0.000 0.038 | -0.170 0.000 -0.171 | 0.239 0.000 0.062 |
| Zn1 | -0.011 0.000 -0.032 | 0.000 0.184 0.000 | -0.175 0.000 -0.007 | 0.034 0.000 -0.091 | -0.058 0.000 -0.026 |
| Zn2 | -0.011 0.000 -0.032 | 0.000 -0.184 0.000 | 0.175 0.000 0.007 | -0.034 0.000 0.091 | -0.058 0.000 -0.026 |
| Cs1 | 0.636 0.000 0.082 | 0.000 0.000 0.000 | 0.000 0.000 0.000 | 0.000 0.000 0.000 | -0.013 0.000 0.002 |
| Cs2 | -0.217 0.000 0.021 | 0.000 -0.360 0.000 | 0.452 0.000 -0.001 | -0.004 0.000 0.016 | 0.007 0.000 0.003 |
| Cs3 | -0.217 0.000 0.021 | 0.000 0.360 0.000 | -0.452 0.000 0.001 | 0.004 0.000 -0.016 | 0.007 0.000 0.003 |
| Cs4 | 0.207 0.000 0.003 | 0.000 0.389 0.000 | -0.398 0.000 0.035 | 0.001 0.000 -0.019 | 0.014 0.000 0.002 |
| Cs5 | 0.207 0.000 0.003 | 0.000 -0.389 0.000 | 0.398 0.000 -0.035 | -0.001 0.000 0.019 | 0.014 0.000 0.002 |
| Cs6 | -0.619 0.000 -0.122 | 0.000 0.000 0.000 | 0.000 0.000 0.000 | 0.000 0.000 0.000 | -0.008 0.000 -0.008 |

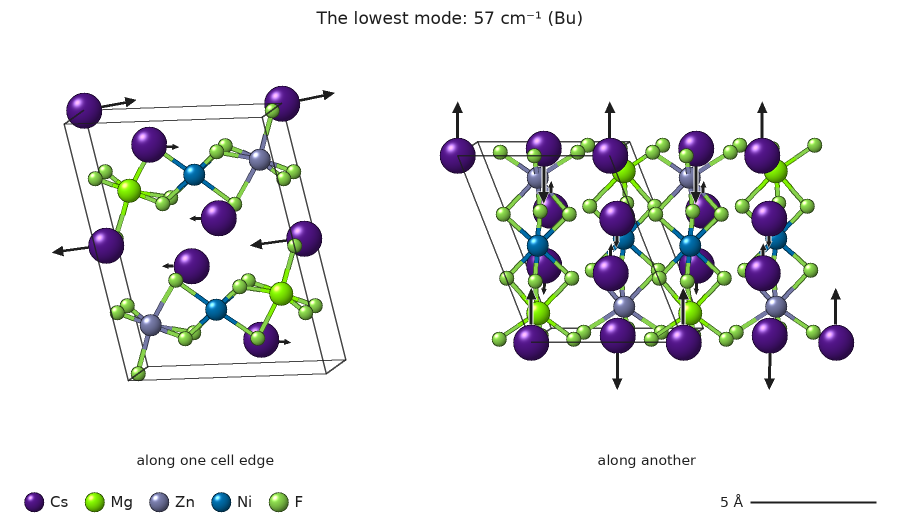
The lowest mode of ordering F1-8 (C2/m), at 57 cm⁻¹ (Bu). Its kinetic energy and motion: Cs 99%. The arrows give the atoms' displacements, much enlarged and seen along two edges of the cell. Those under 15% of the largest are left out.

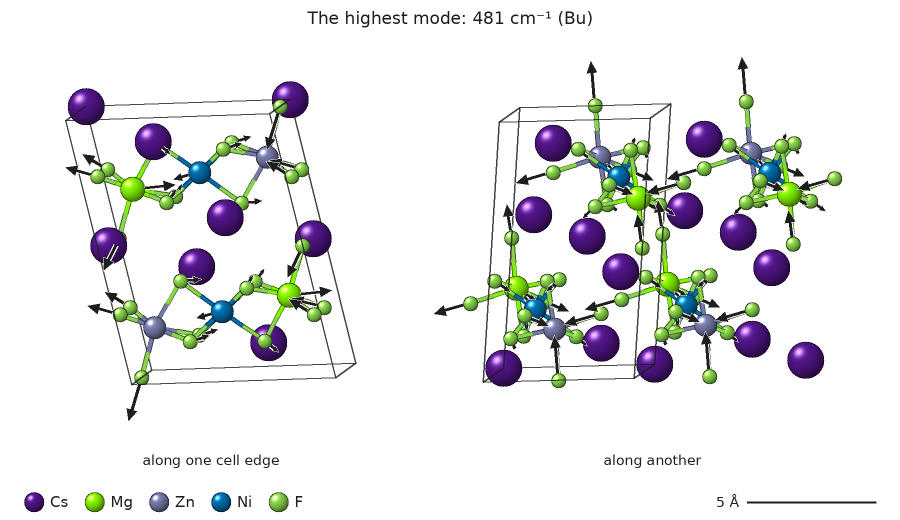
The highest mode of ordering F1-8 (C2/m), at 481 cm⁻¹ (Bu). Its kinetic energy and motion: F 68%, Mg 19%; stretches Mg–F. The arrows give the atoms' displacements, much enlarged and seen along two edges of the cell. Those under 15% of the largest are left out.

#### Convergence and error bars

To test the settings, a mode was frozen in, by 0.03 Å for the atom that moves most, in both senses. The table has its normal coordinate Q in Å √amu, and the returned forces projected on it, in eV/(Å √amu). The frequency is 521.47 times the root of (F₋ − F₊)/2Q.

| Mode | k-mesh | Cutoff (eV) | Q | F₊ | F₋ | cm⁻¹ |
| --- | --- | --- | --- | --- | --- | --- |
| 90 cm⁻¹ (Bu) | 4×3×3 | 500 | 0.96961 | -0.029231 | 0.029231 | 90.54 |
| 90 cm⁻¹ (Bu) | 6×5×4 | 500 | 0.96961 | -0.029231 | 0.029231 | 90.54 |
| 90 cm⁻¹ (Bu) | 4×3×3 | 650 | 0.96961 | -0.029346 | 0.029346 | 90.72 |
| 481 cm⁻¹ (Bu) | 4×3×3 | 500 | 0.39162 | -0.333862 | 0.333862 | 481.48 |
| 481 cm⁻¹ (Bu) | 6×5×4 | 500 | 0.39162 | -0.333862 | 0.333863 | 481.48 |
| 481 cm⁻¹ (Bu) | 4×3×3 | 650 | 0.39162 | -0.333562 | 0.333562 | 481.27 |

So the mode at 90 cm⁻¹ (Bu) moves by 0.00 for the finer mesh, 0.18 for the higher cutoff, 0.18 for freezing the mode in place of single atoms and 0.07 for the noise in the force constants, which add in quadrature to ±0.3 cm⁻¹.

So the mode at 481 cm⁻¹ (Bu) moves by 0.00 for the finer mesh, 0.22 for the higher cutoff, 0.66 for freezing the mode in place of single atoms and 0.04 for the noise in the force constants, which add in quadrature to ±0.7 cm⁻¹.

The error bars are numerical, and rounded up. They leave out the functional's own error, which is usually the larger, and all effects of temperature.

#### Against the learned potential

The search for structures calculated the same modes in its learned interatomic potential, which is neither PET-MAD nor PET-OMat, and returned the frequencies in the last column.

| Place | DFT (cm⁻¹) | Potential (cm⁻¹) |
| --- | --- | --- |
| 1 | 57 | 53 |
| 2 | 58 | 57 |
| 3 | 59 | 57 |
| 4 | 66 | 64 |
| 5 | 69 | 66 |
| 6 | 69 | 67 |
| 7 | 72 | 71 |
| 8 | 73 | 71 |
| 9 | 74 | 72 |
| 10 | 78 | 76 |
| 11 | 78 | 77 |
| 12 | 81 | 80 |
| 13 | 81 | 81 |
| 14 | 86 | 84 |
| 15 | 90 | 87 |
| 16 | 92 | 89 |
| 17 | 98 | 97 |
| 18 | 114 | 112 |
| 19 | 114 | 112 |
| 20 | 114 | 112 |
| 21 | 117 | 116 |
| 22 | 117 | 117 |
| 23 | 118 | 117 |
| 24 | 118 | 119 |
| 25 | 141 | 136 |
| 26 | 143 | 139 |
| 27 | 147 | 147 |
| 28 | 154 | 151 |
| 29 | 158 | 158 |
| 30 | 161 | 159 |
| 31 | 164 | 164 |
| 32 | 168 | 167 |
| 33 | 170 | 169 |
| 34 | 178 | 179 |
| 35 | 182 | 181 |
| 36 | 183 | 185 |
| 37 | 184 | 185 |
| 38 | 193 | 192 |
| 39 | 203 | 206 |
| 40 | 204 | 207 |
| 41 | 205 | 208 |
| 42 | 207 | 210 |
| 43 | 216 | 219 |
| 44 | 217 | 222 |
| 45 | 221 | 223 |
| 46 | 222 | 227 |
| 47 | 238 | 241 |
| 48 | 246 | 250 |
| 49 | 247 | 251 |
| 50 | 249 | 253 |
| 51 | 253 | 258 |
| 52 | 255 | 259 |
| 53 | 257 | 262 |
| 54 | 262 | 266 |
| 55 | 273 | 274 |
| 56 | 274 | 275 |
| 57 | 277 | 277 |
| 58 | 278 | 281 |
| 59 | 286 | 290 |
| 60 | 291 | 297 |
| 61 | 299 | 304 |
| 62 | 300 | 304 |
| 63 | 302 | 308 |
| 64 | 308 | 313 |
| 65 | 325 | 331 |
| 66 | 332 | 338 |
| 67 | 335 | 340 |
| 68 | 343 | 344 |
| 69 | 343 | 346 |
| 70 | 344 | 346 |
| 71 | 355 | 357 |
| 72 | 376 | 377 |
| 73 | 379 | 381 |
| 74 | 379 | 381 |
| 75 | 389 | 392 |
| 76 | 393 | 395 |
| 77 | 406 | 405 |
| 78 | 407 | 406 |
| 79 | 409 | 414 |
| 80 | 428 | 431 |
| 81 | 431 | 435 |
| 82 | 440 | 446 |
| 83 | 445 | 452 |
| 84 | 449 | 453 |
| 85 | 449 | 455 |
| 86 | 475 | 479 |
| 87 | 481 | 486 |

Paired in order of frequency, the learned potential's 87 optical modes differ from DFT's by 3 cm⁻¹ in root mean square, and by 8 at most. Above 100 cm⁻¹ the potential is 0.8% higher at the median. Its lowest is 53 cm⁻¹ and its highest 486. Each method is on its own relaxed cell.

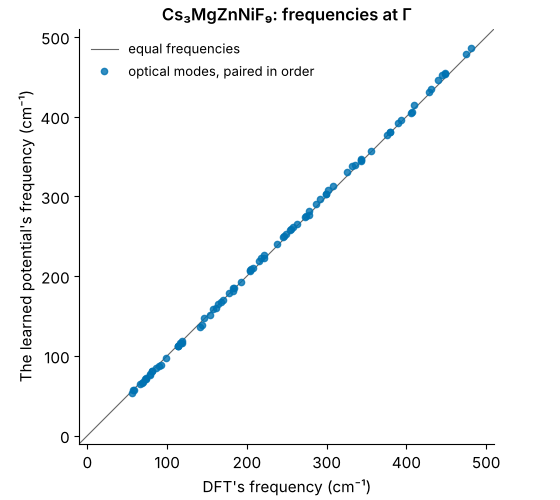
The optical frequencies at Γ of ordering F1-8 (C2/m), in the learned potential against DFT, paired in order of frequency and not by symmetry. An imaginary frequency is drawn as negative.

### Ordering S5 (P2_1/m)

#### The relaxed cell

A calculation with spin can converge on a state that isn't the lowest. With a U, here 3.97 eV on Ni, several fillings of a partly filled shell can each be self-consistent too. So a single point in r²SCAN+rVV10+U came before the relaxation, on a coarse k-mesh and with scf.lower_state_search set to standard. At that setting our DFT code can try other magnetic orders of the same cell and keep a lower one. It doesn't always try any, and no setting proves that a state is the lowest.

That run ended at an energy of -70897.6562 eV, with a net moment of 4.00 μB in its cell. The magnetic atoms kept the relative signs that they started with. The relaxed cell has a net moment of 4.00 μB, with parallel moments on 2 Ni. The table has each atom that was given a starting moment or ended either run with at least 0.3 μB. These moments needn't add up to the cell's.

| Atom | Start (μB) | After the single point (μB) | Relaxed (μB) |
|---|---:|---:|---:|
| Ni1 | 1.74 | 1.75 | 1.75 |
| Ni2 | 1.74 | 1.75 | 1.75 |

Frequencies are curvatures of the energy at its minimum, and a low one moves a lot with a small error in the structure. So the cell and the atoms were relaxed again with the settings that give the forces: r²SCAN+rVV10 with a Hubbard U of 3.97 eV on Ni in our DFT code, with projector-augmented waves up to 500 eV and a mesh of 4×3×3 k-points through Γ. All the runs here are without spin–orbit coupling. Our DFT code's steps follow, between which the energy can also shift slightly as the basis follows the cell. The aim was forces under 0.004 eV/Å and stresses under 0.01 GPa.

| Step | Energy above the lowest (meV/atom) | Largest force component (eV/Å) | Pressure (GPa) |
| --- | --- | --- | --- |
| 1 | 0.118 | 0.0708 | 0.194 |
| 2 | 0.042 | 0.0380 | 0.136 |
| 3 | 0.013 | 0.0227 | 0.026 |
| 4 | 0.014 | 0.0104 | -0.003 |
| 5 | 0.013 | 0.0011 | -0.002 |
| 6 | 0.000 | 0.0011 | -0.003 |

The volume went from 15.885 to 15.902 Å³ per atom. The total energy at rest is -2363.2553 eV per atom, which compares only with runs of the same build and settings and the same U. The space group is P2_1/m and the point group 2/m. The gap on this mesh is 5.99 eV. The primitive cell that it returned, averaged over that symmetry, has these vectors, as rows in Å. They fix the Cartesian axes x, y and z of every tensor below:

```
 0.0000  -6.1049   0.0000
-8.1850   0.0000   0.0027
 3.6234   0.0000  -9.5487
```

The conventional cell, to whose axes a, b and c the modes' labels refer, is:

```
 8.1850   0.0000  -0.0027
 0.0000   6.1049   0.0000
-3.6234   0.0000   9.5487
```

| Atom | Fractional coordinates in the primitive cell | Moment (μB) |
| --- | --- | --- |
| F1 | 0.75000 0.24661 0.74560 | 0.00 |
| F2 | 0.50000 0.50000 0.00000 | 0.00 |
| F3 | 0.00000 0.50000 0.00000 | 0.00 |
| F4 | 0.25000 0.22432 0.04796 | 0.03 |
| F5 | 0.53696 0.94183 0.75981 | 0.03 |
| F6 | 0.96304 0.94183 0.75981 | 0.03 |
| F7 | 0.75000 0.77568 0.95204 | 0.03 |
| F8 | 0.96643 0.56001 0.73618 | 0.03 |
| F9 | 0.03696 0.05817 0.24019 | 0.03 |
| F10 | 0.03357 0.43999 0.26382 | 0.03 |
| F11 | 0.46643 0.43999 0.26382 | 0.03 |
| F12 | 0.46304 0.05817 0.24019 | 0.03 |
| F13 | 0.53357 0.56001 0.73618 | 0.03 |
| F14 | 0.25000 0.75339 0.25440 | 0.00 |
| F15 | 0.00000 0.00000 0.50000 | 0.00 |
| F16 | 0.50000 0.00000 0.50000 | 0.00 |
| F17 | 0.75000 0.72808 0.54652 | 0.03 |
| F18 | 0.25000 0.27192 0.45348 | 0.03 |
| Mg1 | 0.75000 0.99251 0.62540 | 0.00 |
| Mg2 | 0.25000 0.00749 0.37460 | 0.00 |
| Ni1 | 0.75000 0.75063 0.74918 | 1.75 |
| Ni2 | 0.25000 0.24937 0.25082 | 1.75 |
| Zn1 | 0.25000 0.49715 0.13013 | 0.00 |
| Zn2 | 0.75000 0.50285 0.86987 | 0.00 |
| Cs1 | 0.25000 0.25087 0.75193 | 0.00 |
| Cs2 | 0.25000 0.82533 0.96232 | 0.00 |
| Cs3 | 0.75000 0.17467 0.03768 | 0.00 |
| Cs4 | 0.75000 0.74913 0.24807 | 0.00 |
| Cs5 | 0.75000 0.32609 0.46207 | 0.00 |
| Cs6 | 0.25000 0.67391 0.53793 | 0.00 |

The spins are collinear and parallel, with 4.0 μB in the cell: parallel moments on 2 Ni; the magnetic calculations found this polymorph's lowest order in another arrangement of its atoms, so it isn't used here.

The U is the same as in the magnetic calculations, where it is calculated by linear response. A U belongs to its program's projectors, so this one is our DFT code's alone.

#### Displaced cells and force constants

Each atom that symmetry doesn't relate to an earlier one was moved by 0.015 Å, in as many directions as its site's symmetry needs, and in both senses unless symmetry turns one into the other. That takes 54 cells, where there would be 180 without symmetry. Our DFT code returned these energies in eV (at zero smearing) and forces along x, y and z in eV/Å, with the shifts in Å:

```
at rest; energy -70897.660124
F1 -0.00075 0.00000 -0.00043
F2 0.00000 0.00000 0.00000
F3 0.00000 0.00000 0.00000
F4 -0.00069 0.00000 0.00013
F5 -0.00052 0.00084 -0.00024
F6 -0.00052 -0.00084 -0.00024
F7 0.00069 0.00000 -0.00013
F8 0.00034 -0.00013 -0.00018
F9 0.00052 0.00084 0.00024
F10 -0.00034 0.00013 0.00018
F11 -0.00034 -0.00013 0.00018
F12 0.00052 -0.00084 0.00024
F13 0.00034 0.00013 -0.00018
F14 0.00075 0.00000 0.00043
F15 0.00000 0.00000 0.00000
F16 0.00000 0.00000 0.00000
F17 0.00036 0.00000 0.00106
F18 -0.00036 0.00000 -0.00106
Mg1 0.00090 0.00000 0.00102
Mg2 -0.00090 0.00000 -0.00102
Ni1 -0.00070 0.00000 0.00084
Ni2 0.00070 0.00000 -0.00084
Zn1 -0.00065 0.00000 -0.00087
Zn2 0.00065 0.00000 0.00087
Cs1 0.00007 0.00000 0.00004
Cs2 -0.00064 0.00000 -0.00001
Cs3 0.00064 0.00000 0.00001
Cs4 -0.00007 0.00000 -0.00004
Cs5 0.00002 0.00000 0.00022
Cs6 -0.00002 0.00000 -0.00022

F1 moved by -0.01202 -0.00897 0.00000; energy -70897.659432
F1 0.09672 0.02561 0.03972
F2 0.00126 0.00442 -0.00413
F3 0.00034 -0.00741 -0.00851
F4 0.00060 -0.00022 0.00073
F5 -0.01666 -0.00453 0.00140
F6 -0.00911 0.00363 0.00091
F7 -0.00194 0.00036 -0.00064
F8 -0.01566 -0.00738 0.00396
F9 0.00058 0.00094 0.00023
F10 0.00027 0.00027 -0.00022
F11 0.00002 -0.00020 0.00006
F12 0.00082 -0.00094 -0.00003
F13 -0.00895 0.00640 0.00327
F14 -0.00056 -0.00022 -0.00137
F15 0.00090 0.00215 -0.00227
F16 -0.00116 -0.00474 -0.00706
F17 -0.00310 0.00041 0.00032
F18 0.00058 -0.00027 -0.00096
Mg1 -0.02226 -0.00626 -0.00988
Mg2 -0.00200 0.00121 0.00150
Ni1 0.01115 -0.00244 -0.00011
Ni2 0.00011 0.00005 -0.00105
Zn1 -0.00253 0.00118 0.00206
Zn2 -0.02620 -0.00362 -0.01683
Cs1 -0.00456 -0.00762 -0.00168
Cs2 0.00174 0.00045 0.00013
Cs3 -0.00083 -0.00073 -0.00179
Cs4 0.00062 -0.00028 0.00199
Cs5 -0.00244 -0.00078 0.00031
Cs6 0.00228 0.00050 -0.00006

F1 moved by 0.01202 0.00897 0.00000; energy -70897.659414
F1 -0.09827 -0.02570 -0.04045
F2 -0.00125 -0.00446 0.00417
F3 -0.00032 0.00734 0.00840
F4 -0.00198 0.00022 -0.00047
F5 0.01608 0.00636 -0.00192
F6 0.00803 -0.00535 -0.00140
F7 0.00336 -0.00035 0.00037
F8 0.01593 0.00694 -0.00426
F9 0.00045 0.00073 0.00025
F10 -0.00094 -0.00001 0.00059
F11 -0.00068 -0.00006 0.00032
F12 0.00022 -0.00073 0.00051
F13 0.00963 -0.00606 -0.00361
F14 0.00206 0.00022 0.00222
F15 -0.00094 -0.00210 0.00219
F16 0.00115 0.00476 0.00715
F17 0.00382 -0.00042 0.00184
F18 -0.00129 0.00027 -0.00116
Mg1 0.02617 0.00607 0.01357
Mg2 0.00020 -0.00124 -0.00354
Ni1 -0.01256 0.00245 0.00180
Ni2 0.00130 -0.00005 -0.00062
Zn1 0.00123 -0.00116 -0.00380
Zn2 0.02541 0.00395 0.01674
Cs1 0.00470 0.00758 0.00176
Cs2 -0.00302 -0.00045 -0.00013
Cs3 0.00214 0.00073 0.00178
Cs4 -0.00076 0.00028 -0.00208
Cs5 0.00244 0.00078 0.00018
Cs6 -0.00233 -0.00050 -0.00039

F1 moved by 0.00532 0.00000 -0.01402; energy -70897.659830
F1 0.00287 0.00000 0.04306
F2 -0.00189 0.00587 -0.00555
F3 -0.00189 -0.00587 -0.00555
F4 0.00000 0.00000 -0.00124
F5 0.00319 0.00248 0.00291
F6 0.00319 -0.00248 0.00291
F7 0.00088 0.00000 0.00093
F8 0.00243 0.00013 0.00368
F9 0.00099 0.00061 -0.00209
F10 0.00052 0.00074 -0.00229
F11 0.00052 -0.00074 -0.00229
F12 0.00099 -0.00061 -0.00209
F13 0.00243 -0.00013 0.00368
F14 -0.00076 0.00000 -0.00217
F15 -0.00340 0.00473 -0.00487
F16 -0.00340 -0.00473 -0.00487
F17 -0.00007 0.00000 0.00235
F18 0.00032 0.00000 -0.00256
Mg1 0.00105 0.00000 -0.01482
Mg2 -0.00110 0.00000 0.00338
Ni1 -0.00251 0.00000 -0.00228
Ni2 -0.00048 0.00000 0.00284
Zn1 -0.00142 0.00000 0.00415
Zn2 -0.00335 0.00000 -0.01392
Cs1 0.00026 0.00000 -0.00461
Cs2 -0.00066 0.00000 -0.00021
Cs3 0.00064 0.00000 -0.00013
Cs4 0.00092 0.00000 0.00285
Cs5 -0.00017 0.00000 -0.00056
Cs6 -0.00011 0.00000 -0.00064

F1 moved by -0.00532 0.00000 0.01402; energy -70897.659826
F1 -0.00431 0.00000 -0.04408
F2 0.00184 -0.00584 0.00555
F3 0.00184 0.00584 0.00555
F4 -0.00138 0.00000 0.00152
F5 -0.00428 -0.00083 -0.00336
F6 -0.00428 0.00083 -0.00336
F7 0.00052 0.00000 -0.00114
F8 -0.00171 -0.00035 -0.00411
F9 0.00007 0.00105 0.00257
F10 -0.00121 -0.00051 0.00267
F11 -0.00121 0.00051 0.00267
F12 0.00007 -0.00105 0.00257
F13 -0.00171 0.00035 -0.00411
F14 0.00227 0.00000 0.00302
F15 0.00346 -0.00478 0.00489
F16 0.00346 0.00478 0.00489
F17 0.00077 0.00000 -0.00026
F18 -0.00103 0.00000 0.00041
Mg1 0.00093 0.00000 0.01691
Mg2 -0.00072 0.00000 -0.00540
Ni1 0.00110 0.00000 0.00397
Ni2 0.00189 0.00000 -0.00452
Zn1 0.00014 0.00000 -0.00592
Zn2 0.00441 0.00000 0.01573
Cs1 -0.00013 0.00000 0.00471
Cs2 -0.00063 0.00000 0.00016
Cs3 0.00079 0.00000 -0.00015
Cs4 -0.00106 0.00000 -0.00294
Cs5 0.00003 0.00000 0.00134
Cs6 0.00007 0.00000 0.00024

F2 moved by 0.00000 -0.01500 0.00000; energy -70897.659439
F1 0.00667 -0.00245 0.00869
F2 0.02869 0.09136 -0.04623
F3 0.00375 -0.03478 -0.01244
F4 -0.01288 -0.00336 0.00072
F5 -0.00095 0.00212 -0.00019
F6 -0.00083 -0.00229 -0.00025
F7 -0.01170 -0.00333 0.00046
F8 0.00048 -0.00182 0.00031
F9 0.00020 -0.00062 0.00023
F10 -0.00022 -0.00161 0.00069
F11 -0.00517 0.00471 0.00656
F12 0.00008 0.00044 0.00029
F13 -0.00447 0.00502 0.00615
F14 0.00808 -0.00246 0.00942
F15 -0.00034 -0.00177 0.00015
F16 -0.00015 0.00149 0.00054
F17 0.00025 -0.00002 0.00173
F18 -0.00047 -0.00003 -0.00040
Mg1 -0.00074 0.00002 -0.00074
Mg2 -0.00253 0.00002 -0.00279
Ni1 0.00216 0.00084 -0.00220
Ni2 0.00358 0.00086 -0.00386
Zn1 -0.00607 -0.02118 0.01699
Zn2 -0.00576 -0.02382 0.02126
Cs1 -0.00201 -0.00259 -0.00219
Cs2 0.00039 -0.00100 0.00121
Cs3 0.00174 -0.00106 0.00122
Cs4 -0.00221 -0.00267 -0.00240
Cs5 0.00024 -0.00002 -0.00126
Cs6 0.00018 -0.00001 -0.00169

F2 moved by -0.01500 0.00000 0.00000; energy -70897.659787
F1 0.00020 0.00077 -0.00207
F2 0.04488 0.02868 -0.01944
F3 0.00411 -0.00375 -0.00186
F4 -0.01124 -0.00549 0.00219
F5 -0.00263 0.00105 -0.00044
F6 -0.00247 -0.00083 -0.00011
F7 -0.01001 -0.00565 0.00202
F8 0.00147 -0.00076 0.00084
F9 -0.00141 0.00083 0.00035
F10 0.00078 -0.00050 0.00121
F11 -0.00293 0.00019 0.00748
F12 -0.00158 -0.00062 0.00002
F13 -0.00222 0.00043 0.00716
F14 0.00178 0.00077 -0.00117
F15 -0.00093 -0.00053 -0.00112
F16 -0.00059 0.00032 -0.00065
F17 0.00015 0.00001 0.00144
F18 -0.00056 0.00001 -0.00070
Mg1 0.00255 -0.00006 0.00200
Mg2 0.00072 -0.00006 -0.00003
Ni1 0.00242 0.00086 -0.00210
Ni2 0.00385 0.00086 -0.00374
Zn1 -0.01117 -0.00702 0.00531
Zn2 -0.00970 -0.00705 0.00710
Cs1 -0.00242 -0.00151 -0.00152
Cs2 -0.00090 0.00037 0.00086
Cs3 0.00063 0.00025 0.00085
Cs4 -0.00257 -0.00155 -0.00166
Cs5 -0.00007 -0.00001 -0.00089
Cs6 -0.00012 -0.00001 -0.00133

F2 moved by 0.00532 0.00000 -0.01402; energy -70897.659433
F1 -0.00841 0.00307 -0.00816
F2 -0.03407 -0.05338 0.08564
F3 -0.00320 0.01296 0.01097
F4 0.01000 0.00398 0.00327
F5 -0.00015 0.00050 -0.00021
F6 -0.00059 -0.00051 -0.00016
F7 0.01131 0.00396 0.00293
F8 0.00097 0.00096 -0.00108
F9 0.00044 0.00117 0.00034
F10 0.00027 0.00121 -0.00066
F11 0.01094 -0.00136 -0.01421
F12 0.00089 -0.00117 0.00029
F13 0.01133 -0.00111 -0.01421
F14 -0.00700 0.00312 -0.00737
F15 -0.00095 0.00000 -0.00387
F16 -0.00061 -0.00029 -0.00302
F17 0.00114 0.00013 -0.00199
F18 0.00043 0.00013 -0.00411
Mg1 0.00333 0.00011 0.00538
Mg2 0.00153 0.00011 0.00332
Ni1 -0.00579 -0.00229 0.00340
Ni2 -0.00441 -0.00233 0.00169
Zn1 0.00699 0.01845 -0.02595
Zn2 0.00771 0.01611 -0.02276
Cs1 -0.00010 -0.00184 -0.00459
Cs2 -0.00099 0.00008 -0.00408
Cs3 0.00035 0.00005 -0.00407
Cs4 -0.00035 -0.00196 -0.00487
Cs5 -0.00048 0.00008 0.00427
Cs6 -0.00053 0.00006 0.00385

F4 moved by -0.01202 -0.00897 0.00000; energy -70897.659630
F1 0.00053 -0.00022 0.00066
F2 -0.01202 -0.01201 0.00725
F3 -0.00517 0.00788 0.00464
F4 0.06290 0.02741 0.00489
F5 -0.00009 0.00116 -0.00122
F6 -0.00052 -0.00174 -0.00179
F7 -0.00221 -0.00026 -0.00044
F8 -0.00087 -0.00069 -0.00006
F9 -0.00472 -0.00221 0.00583
F10 0.00833 0.00382 -0.00361
F11 0.00259 -0.00831 -0.01924
F12 -0.00221 0.00192 0.00295
F13 -0.00106 0.00073 0.00021
F14 -0.00186 0.00036 -0.00041
F15 -0.00024 -0.00006 0.00061
F16 -0.00026 0.00006 0.00044
F17 0.00017 -0.00014 0.00032
F18 0.00075 0.00146 0.00284
Mg1 -0.00006 0.00029 0.00149
Mg2 0.00234 -0.00065 -0.00352
Ni1 0.00060 0.00033 0.00162
Ni2 -0.01665 -0.00892 0.00474
Zn1 -0.02798 -0.00524 -0.00623
Zn2 0.00369 0.00167 -0.00367
Cs1 -0.00215 -0.00061 0.00059
Cs2 -0.00254 -0.00058 -0.00021
Cs3 -0.00280 -0.00617 -0.00009
Cs4 0.00235 0.00058 0.00080
Cs5 -0.00087 0.00045 -0.00043
Cs6 0.00003 -0.00031 0.00104

F4 moved by 0.01202 0.00897 0.00000; energy -70897.659623
F1 -0.00204 0.00022 -0.00150
F2 0.01168 0.01171 -0.00710
F3 0.00520 -0.00783 -0.00462
F4 -0.06190 -0.02733 -0.00347
F5 -0.00097 0.00052 0.00074
F6 -0.00054 0.00007 0.00133
F7 0.00357 0.00025 0.00017
F8 0.00156 0.00044 -0.00030
F9 0.00580 0.00387 -0.00550
F10 -0.00887 -0.00365 0.00413
F11 -0.00317 0.00795 0.01926
F12 0.00317 -0.00355 -0.00248
F13 0.00175 -0.00048 -0.00057
F14 0.00343 -0.00035 0.00130
F15 0.00024 0.00005 -0.00060
F16 0.00025 -0.00006 -0.00043
F17 0.00054 0.00014 0.00183
F18 -0.00151 -0.00149 -0.00496
Mg1 0.00188 -0.00030 0.00054
Mg2 -0.00413 0.00067 0.00148
Ni1 -0.00199 -0.00033 0.00003
Ni2 0.01801 0.00886 -0.00645
Zn1 0.02407 0.00547 0.00336
Zn2 -0.00239 -0.00161 0.00535
Cs1 0.00226 0.00061 -0.00047
Cs2 0.00160 0.00055 0.00030
Cs3 0.00414 0.00630 0.00013
Cs4 -0.00249 -0.00058 -0.00086
Cs5 0.00089 -0.00045 0.00086
Cs6 -0.00006 0.00031 -0.00151

F4 moved by 0.00532 0.00000 -0.01402; energy -70897.659174
F1 -0.00063 0.00000 -0.00203
F2 0.00573 0.00493 0.00118
F3 0.00573 -0.00493 0.00118
F4 -0.02429 0.00000 0.12734
F5 -0.00224 0.00198 -0.00188
F6 -0.00224 -0.00198 -0.00188
F7 0.00161 0.00000 0.00082
F8 0.00139 -0.00018 -0.00153
F9 0.00970 0.00742 -0.00180
F10 -0.01346 0.01037 -0.00687
F11 -0.01346 -0.01037 -0.00687
F12 0.00970 -0.00742 -0.00180
F13 0.00139 0.00018 -0.00153
F14 0.00136 0.00000 0.00163
F15 0.00043 0.00016 -0.00288
F16 0.00043 -0.00016 -0.00288
F17 -0.00026 0.00000 -0.00126
F18 0.00334 0.00000 -0.01047
Mg1 0.00146 0.00000 0.00516
Mg2 -0.00617 0.00000 0.00398
Ni1 0.00035 0.00000 0.00233
Ni2 0.02202 0.00000 -0.08014
Zn1 -0.00427 0.00000 -0.01915
Zn2 -0.00207 0.00000 0.00271
Cs1 0.00103 0.00000 -0.00042
Cs2 0.00046 0.00000 -0.00287
Cs3 0.00225 0.00000 -0.00553
Cs4 -0.00047 0.00000 -0.00155
Cs5 -0.00033 0.00000 0.00388
Cs6 0.00149 0.00000 0.00310

F4 moved by -0.00532 0.00000 0.01402; energy -70897.659226
F1 -0.00089 0.00000 0.00115
F2 -0.00574 -0.00490 -0.00129
F3 -0.00574 0.00490 -0.00129
F4 0.02111 0.00000 -0.11903
F5 0.00122 -0.00033 0.00138
F6 0.00122 0.00033 0.00138
F7 -0.00023 0.00000 -0.00110
F8 -0.00073 -0.00006 0.00113
F9 -0.00851 -0.00562 0.00229
F10 0.01251 -0.00999 0.00730
F11 0.01251 0.00999 0.00730
F12 -0.00851 0.00562 0.00229
F13 -0.00073 0.00006 0.00113
F14 0.00019 0.00000 -0.00075
F15 -0.00041 -0.00014 0.00289
F16 -0.00041 0.00014 0.00289
F17 0.00097 0.00000 0.00339
F18 -0.00404 0.00000 0.00831
Mg1 0.00032 0.00000 -0.00311
Mg2 0.00430 0.00000 -0.00606
Ni1 -0.00176 0.00000 -0.00062
Ni2 -0.01841 0.00000 0.06991
Zn1 0.00304 0.00000 0.01753
Zn2 0.00338 0.00000 -0.00090
Cs1 -0.00110 0.00000 0.00097
Cs2 -0.00175 0.00000 0.00288
Cs3 -0.00096 0.00000 0.00557
Cs4 0.00031 0.00000 0.00143
Cs5 0.00040 0.00000 -0.00346
Cs6 -0.00153 0.00000 -0.00354

F5 moved by 0.00000 -0.01500 0.00000; energy -70897.659271
F1 -0.00694 -0.00077 -0.00101
F2 0.00022 0.00127 -0.00027
F3 0.00000 -0.00145 -0.00036
F4 0.00007 -0.00049 0.00165
F5 -0.02977 0.11361 -0.02540
F6 -0.00127 -0.03674 -0.00037
F7 0.00428 -0.00024 -0.00575
F8 0.00527 -0.00216 -0.00052
F9 0.00066 0.00022 0.00060
F10 -0.00055 -0.00081 -0.00036
F11 -0.00043 0.00070 0.00004
F12 0.00068 -0.00031 0.00038
F13 0.00252 0.00522 -0.00019
F14 0.00063 0.00000 0.00061
F15 -0.00083 -0.00219 0.00124
F16 0.00085 0.00261 -0.00185
F17 0.00558 -0.00421 0.01624
F18 -0.00072 -0.00003 -0.00143
Mg1 -0.00639 -0.02549 0.01406
Mg2 -0.00109 0.00070 -0.00086
Ni1 0.02938 -0.04466 0.00604
Ni2 0.00083 -0.00002 -0.00116
Zn1 -0.00080 -0.00004 -0.00108
Zn2 -0.00077 -0.00036 0.00258
Cs1 0.00114 -0.00036 0.00013
Cs2 -0.00132 -0.00049 0.00142
Cs3 0.00019 -0.00247 -0.00143
Cs4 0.00012 -0.00006 -0.00045
Cs5 -0.00057 -0.00009 -0.00043
Cs6 -0.00095 -0.00085 -0.00206

F5 moved by 0.00000 0.01500 0.00000; energy -70897.659315
F1 0.00545 0.00083 0.00015
F2 -0.00021 -0.00129 0.00028
F3 0.00000 0.00147 0.00036
F4 -0.00146 0.00049 -0.00140
F5 0.02685 -0.10802 0.02321
F6 0.00028 0.03397 -0.00008
F7 -0.00292 0.00027 0.00548
F8 -0.00454 0.00198 0.00013
F9 0.00039 0.00146 -0.00013
F10 -0.00013 0.00108 0.00076
F11 -0.00025 -0.00096 0.00035
F12 0.00037 -0.00137 0.00008
F13 -0.00190 -0.00497 -0.00020
F14 0.00089 0.00000 0.00024
F15 0.00083 0.00220 -0.00123
F16 -0.00080 -0.00267 0.00175
F17 -0.00484 0.00430 -0.01400
F18 0.00001 0.00003 -0.00070
Mg1 0.00715 0.02423 -0.01048
Mg2 -0.00073 -0.00068 -0.00117
Ni1 -0.02797 0.04268 -0.00413
Ni2 0.00057 0.00002 -0.00052
Zn1 -0.00051 0.00005 -0.00065
Zn2 0.00208 0.00035 -0.00087
Cs1 -0.00111 0.00045 -0.00006
Cs2 0.00008 0.00057 -0.00150
Cs3 0.00108 0.00244 0.00134
Cs4 -0.00025 0.00006 0.00037
Cs5 0.00059 0.00009 0.00088
Cs6 0.00100 0.00095 0.00171

F5 moved by -0.01500 0.00000 0.00000; energy -70897.659435
F1 -0.01648 -0.00663 -0.00233
F2 -0.00211 -0.00043 -0.00042
F3 -0.00194 0.00031 -0.00083
F4 -0.00040 0.00036 -0.00161
F5 0.09193 -0.02558 -0.00227
F6 0.01153 0.00010 -0.00062
F7 -0.00427 0.00214 0.00767
F8 -0.00664 0.00437 0.00011
F9 0.00119 0.00070 0.00086
F10 -0.00111 -0.00005 -0.00106
F11 -0.00090 -0.00007 -0.00065
F12 0.00074 -0.00068 0.00117
F13 -0.01317 -0.00195 -0.00020
F14 0.00099 0.00020 0.00101
F15 0.00115 -0.00053 0.00173
F16 -0.00200 0.00171 0.00986
F17 0.00362 0.00550 -0.01214
F18 -0.00177 0.00015 -0.00038
Mg1 -0.01781 -0.00211 0.00421
Mg2 -0.00071 -0.00159 -0.00409
Ni1 -0.04793 0.02759 -0.00208
Ni2 0.00074 -0.00007 -0.00022
Zn1 0.00072 -0.00007 0.00042
Zn2 0.01213 -0.00108 0.00147
Cs1 -0.00085 0.00059 0.00076
Cs2 -0.00390 -0.00138 0.00050
Cs3 -0.00183 0.00001 0.00031
Cs4 -0.00030 0.00027 -0.00073
Cs5 0.00258 0.00005 0.00077
Cs6 -0.00319 -0.00184 -0.00120

F5 moved by 0.01500 0.00000 0.00000; energy -70897.659406
F1 0.01464 0.00642 0.00148
F2 0.00211 0.00044 0.00039
F3 0.00194 -0.00032 0.00080
F4 -0.00096 -0.00036 0.00187
F5 -0.09576 0.03102 0.00087
F6 -0.01263 -0.00149 0.00015
F7 0.00566 -0.00217 -0.00804
F8 0.00728 -0.00470 -0.00048
F9 -0.00015 0.00097 -0.00038
F10 0.00042 0.00031 0.00144
F11 0.00022 -0.00018 0.00103
F12 0.00030 -0.00099 -0.00069
F13 0.01407 0.00222 -0.00016
F14 0.00053 -0.00020 -0.00015
F15 -0.00112 0.00053 -0.00173
F16 0.00204 -0.00171 -0.00977
F17 -0.00309 -0.00545 0.01427
F18 0.00105 -0.00015 -0.00174
Mg1 0.01922 0.00144 -0.00150
Mg2 -0.00112 0.00159 0.00205
Ni1 0.05016 -0.03111 0.00401
Ni2 0.00068 0.00007 -0.00147
Zn1 -0.00204 0.00007 -0.00212
Zn2 -0.01079 0.00109 0.00034
Cs1 0.00068 -0.00041 -0.00066
Cs2 0.00270 0.00148 -0.00063
Cs3 0.00311 -0.00002 -0.00033
Cs4 0.00016 -0.00027 0.00067
Cs5 -0.00254 -0.00005 -0.00035
Cs6 0.00323 0.00192 0.00086

F5 moved by 0.00532 0.00000 -0.01402; energy -70897.659575
F1 0.00641 0.00271 0.00398
F2 0.00055 0.00020 0.00012
F3 0.00081 -0.00010 0.00044
F4 -0.00228 0.00033 -0.00144
F5 -0.03471 -0.01088 0.06477
F6 -0.00516 -0.00084 0.00645
F7 0.00739 -0.00311 -0.00307
F8 0.00263 -0.00208 0.00384
F9 0.00086 0.00054 -0.00212
F10 -0.00114 -0.00026 -0.00222
F11 -0.00085 -0.00007 -0.00163
F12 0.00131 -0.00075 -0.00263
F13 0.00463 0.00101 0.00237
F14 0.00052 -0.00027 -0.00217
F15 0.00086 0.00131 -0.00155
F16 0.00765 -0.00312 -0.01363
F17 -0.01248 0.01175 -0.00796
F18 0.00022 -0.00027 -0.00260
Mg1 0.01232 0.00832 -0.02172
Mg2 -0.00291 0.00244 0.00459
Ni1 0.01468 -0.00639 -0.01743
Ni2 0.00091 0.00021 0.00263
Zn1 0.00012 0.00005 0.00134
Zn2 -0.00484 0.00043 -0.00238
Cs1 0.00027 0.00006 -0.00334
Cs2 0.00111 0.00156 -0.00275
Cs3 0.00108 -0.00135 -0.00342
Cs4 -0.00031 -0.00040 0.00353
Cs5 -0.00046 -0.00021 0.00118
Cs6 0.00079 -0.00082 -0.00318

F5 moved by -0.00532 0.00000 0.01402; energy -70897.659563
F1 -0.00791 -0.00271 -0.00489
F2 -0.00055 -0.00020 -0.00010
F3 -0.00080 0.00011 -0.00042
F4 0.00089 -0.00032 0.00171
F5 0.03478 0.01452 -0.06719
F6 0.00413 -0.00056 -0.00692
F7 -0.00590 0.00303 0.00283
F8 -0.00198 0.00184 -0.00417
F9 0.00018 0.00113 0.00258
F10 0.00045 0.00050 0.00258
F11 0.00016 -0.00018 0.00200
F12 -0.00027 -0.00092 0.00311
F13 -0.00402 -0.00078 -0.00273
F14 0.00102 0.00027 0.00303
F15 -0.00085 -0.00132 0.00154
F16 -0.00788 0.00318 0.01401
F17 0.01344 -0.01196 0.01018
F18 -0.00095 0.00027 0.00045
Mg1 -0.01183 -0.01037 0.02553
Mg2 0.00109 -0.00248 -0.00663
Ni1 -0.01605 0.00636 0.01920
Ni2 0.00051 -0.00021 -0.00430
Zn1 -0.00143 -0.00005 -0.00308
Zn2 0.00615 -0.00045 0.00405
Cs1 -0.00017 -0.00005 0.00342
Cs2 -0.00223 -0.00138 0.00252
Cs3 0.00013 0.00123 0.00318
Cs4 0.00016 0.00040 -0.00361
Cs5 0.00050 0.00021 -0.00071
Cs6 -0.00075 0.00088 0.00283

F8 moved by 0.00000 -0.01500 0.00000; energy -70897.659332
F1 -0.00911 -0.00080 -0.00334
F2 -0.00063 -0.00174 0.00093
F3 -0.00033 0.00490 0.00124
F4 -0.00143 0.00003 -0.00021
F5 0.00401 -0.00128 -0.00061
F6 0.00158 0.00426 -0.00041
F7 0.00806 -0.00371 0.01351
F8 -0.02346 0.10518 -0.02569
F9 0.00047 0.00167 0.00015
F10 -0.00034 0.00066 0.00068
F11 -0.00025 -0.00072 0.00079
F12 0.00034 -0.00178 -0.00024
F13 0.00163 -0.03171 -0.00245
F14 0.00090 0.00006 0.00116
F15 0.00014 0.00121 -0.00012
F16 -0.00013 -0.00137 -0.00023
F17 0.00363 -0.00028 -0.00445
F18 0.00036 -0.00056 0.00066
Mg1 -0.00001 -0.00039 0.00287
Mg2 -0.00106 -0.00003 -0.00153
Ni1 0.02960 -0.04385 0.00565
Ni2 0.00096 -0.00005 -0.00151
Zn1 -0.00056 0.00022 -0.00156
Zn2 -0.01194 -0.02510 0.01771
Cs1 0.00080 -0.00016 0.00041
Cs2 -0.00156 -0.00079 -0.00162
Cs3 0.00031 -0.00005 -0.00074
Cs4 0.00004 0.00000 -0.00076
Cs5 -0.00078 -0.00279 -0.00212
Cs6 -0.00123 -0.00101 0.00183

F8 moved by 0.00000 0.01500 0.00000; energy -70897.659309
F1 0.00759 0.00075 0.00248
F2 0.00063 0.00169 -0.00092
F3 0.00029 -0.00483 -0.00116
F4 0.00003 -0.00003 0.00047
F5 -0.00509 0.00287 0.00014
F6 -0.00256 -0.00593 -0.00006
F7 -0.00675 0.00364 -0.01388
F8 0.02594 -0.10923 0.02705
F9 0.00057 0.00001 0.00031
F10 -0.00035 -0.00040 -0.00028
F11 -0.00043 0.00046 -0.00040
F12 0.00070 0.00010 0.00070
F13 -0.00102 0.03292 0.00208
F14 0.00063 -0.00006 -0.00028
F15 -0.00014 -0.00119 0.00012
F16 0.00012 0.00135 0.00023
F17 -0.00289 0.00025 0.00658
F18 -0.00106 0.00056 -0.00278
Mg1 0.00183 0.00040 -0.00082
Mg2 -0.00076 0.00003 -0.00051
Ni1 -0.03384 0.04591 -0.00425
Ni2 0.00046 0.00005 -0.00017
Zn1 -0.00074 -0.00025 -0.00020
Zn2 0.01442 0.02631 -0.01757
Cs1 -0.00058 0.00009 -0.00033
Cs2 0.00020 0.00070 0.00153
Cs3 0.00100 0.00005 0.00074
Cs4 -0.00017 0.00001 0.00068
Cs5 0.00084 0.00282 0.00267
Cs6 0.00113 0.00092 -0.00218

F8 moved by -0.01500 0.00000 0.00000; energy -70897.659450
F1 -0.01627 -0.00535 -0.00415
F2 0.00111 0.00011 0.00110
F3 -0.00259 0.00481 0.01090
F4 -0.00232 0.00016 0.00064
F5 -0.00746 0.00576 -0.00042
F6 -0.01426 -0.00307 -0.00079
F7 0.00794 0.00476 -0.01131
F8 0.09000 -0.02666 -0.00244
F9 -0.00004 0.00092 -0.00051
F10 -0.00029 0.00013 0.00140
F11 0.00027 -0.00022 0.00102
F12 -0.00024 -0.00105 -0.00090
F13 0.01381 -0.00130 -0.00306
F14 0.00136 0.00021 0.00159
F15 -0.00231 -0.00023 -0.00044
F16 -0.00219 0.00020 -0.00078
F17 -0.00449 0.00230 0.00910
F18 0.00014 0.00036 -0.00263
Mg1 0.01159 -0.00107 0.00143
Mg2 0.00045 -0.00008 -0.00004
Ni1 -0.04890 0.02808 -0.00122
Ni2 0.00078 -0.00009 -0.00038
Zn1 -0.00016 -0.00200 -0.00457
Zn2 -0.01764 -0.00414 0.00628
Cs1 -0.00084 0.00112 0.00075
Cs2 -0.00371 -0.00155 -0.00080
Cs3 0.00317 0.00002 0.00063
Cs4 -0.00029 0.00026 -0.00113
Cs5 -0.00273 -0.00038 -0.00025
Cs6 -0.00389 -0.00203 0.00097

F8 moved by 0.01500 0.00000 0.00000; energy -70897.659473
F1 0.01503 0.00552 0.00330
F2 -0.00114 -0.00015 -0.00108
F3 0.00256 -0.00483 -0.01098
F4 0.00095 -0.00016 -0.00039
F5 0.00646 -0.00401 -0.00006
F6 0.01298 0.00139 0.00029
F7 -0.00638 -0.00480 0.01103
F8 -0.08668 0.02272 0.00302
F9 0.00108 0.00075 0.00099
F10 -0.00040 0.00012 -0.00102
F11 -0.00095 -0.00004 -0.00064
F12 0.00129 -0.00063 0.00137
F13 -0.01307 0.00132 0.00268
F14 0.00016 -0.00021 -0.00072
F15 0.00231 0.00023 0.00046
F16 0.00219 -0.00020 0.00080
F17 0.00519 -0.00227 -0.00685
F18 -0.00087 -0.00036 0.00050
Mg1 -0.00978 0.00106 0.00055
Mg2 -0.00226 0.00008 -0.00202
Ni1 0.04411 -0.02473 0.00259
Ni2 0.00062 0.00009 -0.00129
Zn1 -0.00114 0.00200 0.00283
Zn2 0.01928 0.00489 -0.00525
Cs1 0.00129 -0.00130 -0.00069
Cs2 0.00236 0.00148 0.00070
Cs3 -0.00188 -0.00002 -0.00059
Cs4 0.00016 -0.00026 0.00103
Cs5 0.00277 0.00040 0.00072
Cs6 0.00375 0.00191 -0.00128

F8 moved by 0.00532 0.00000 -0.01402; energy -70897.659585
F1 0.00921 0.00245 0.00649
F2 0.00055 0.00039 -0.00086
F3 0.00786 -0.00773 -0.01569
F4 0.00020 -0.00027 -0.00126
F5 0.00224 -0.00122 0.00391
F6 0.00433 -0.00004 0.00248
F7 -0.01550 0.01042 -0.00845
F8 -0.03410 -0.01700 0.06469
F9 -0.00006 0.00095 -0.00160
F10 0.00078 0.00057 -0.00315
F11 0.00022 -0.00065 -0.00253
F12 -0.00037 -0.00128 -0.00219
F13 -0.00713 0.00262 0.00903
F14 0.00023 -0.00029 -0.00257
F15 0.00065 0.00007 0.00015
F16 0.00098 0.00001 0.00047
F17 0.00665 -0.00310 -0.00200
F18 -0.00181 0.00039 -0.00279
Mg1 -0.00466 0.00051 -0.00218
Mg2 -0.00024 0.00005 0.00115
Ni1 0.01090 -0.00302 -0.01765
Ni2 0.00069 0.00023 0.00293
Zn1 -0.00294 0.00306 0.00583
Zn2 0.01832 0.01501 -0.02546
Cs1 0.00084 -0.00077 -0.00335
Cs2 -0.00047 -0.00170 -0.00370
Cs3 0.00005 -0.00017 0.00099
Cs4 -0.00026 -0.00037 0.00377
Cs5 0.00048 -0.00125 -0.00303
Cs6 0.00238 0.00215 -0.00343

F8 moved by -0.00532 0.00000 0.01402; energy -70897.659586
F1 -0.01070 -0.00245 -0.00729
F2 -0.00057 -0.00045 0.00093
F3 -0.00765 0.00758 0.01531
F4 -0.00156 0.00026 0.00155
F5 -0.00325 0.00287 -0.00443
F6 -0.00530 -0.00160 -0.00299
F7 0.01655 -0.01024 0.00809
F8 0.03365 0.01482 -0.06334
F9 0.00111 0.00072 0.00209
F10 -0.00145 -0.00032 0.00354
F11 -0.00090 0.00040 0.00293
F12 0.00142 -0.00038 0.00268
F13 0.00778 -0.00255 -0.00939
F14 0.00128 0.00029 0.00345
F15 -0.00066 -0.00007 -0.00017
F16 -0.00099 -0.00001 -0.00049
F17 -0.00605 0.00318 0.00411
F18 0.00110 -0.00039 0.00064
Mg1 0.00648 -0.00050 0.00428
Mg2 -0.00157 -0.00006 -0.00319
Ni1 -0.01232 0.00304 0.01927
Ni2 0.00070 -0.00023 -0.00463
Zn1 0.00162 -0.00300 -0.00757
Zn2 -0.01558 -0.01284 0.02551
Cs1 -0.00065 0.00075 0.00344
Cs2 -0.00091 0.00162 0.00358
Cs3 0.00124 0.00017 -0.00102
Cs4 0.00014 0.00037 -0.00385
Cs5 -0.00036 0.00137 0.00372
Cs6 -0.00262 -0.00237 0.00324

F15 moved by 0.00000 -0.01500 0.00000; energy -70897.659405
F1 0.00353 -0.00221 0.00626
F2 -0.00053 -0.00177 -0.00020
F3 -0.00032 0.00149 0.00019
F4 -0.00076 0.00000 0.00026
F5 -0.00103 -0.00136 0.00094
F6 -0.00227 0.00178 0.00253
F7 0.00061 0.00000 0.00001
F8 0.00010 0.00107 -0.00020
F9 -0.00116 0.00349 0.00291
F10 -0.00057 0.00133 0.00017
F11 -0.00054 -0.00149 0.00010
F12 -0.00002 -0.00303 0.00146
F13 0.00013 -0.00123 -0.00027
F14 0.00506 -0.00218 0.00717
F15 0.02820 0.09583 -0.04370
F16 0.00063 -0.02517 -0.00326
F17 -0.00809 -0.00335 0.00358
F18 -0.00889 -0.00332 0.00148
Mg1 -0.00500 -0.02560 0.01494
Mg2 -0.00780 -0.02826 0.01520
Ni1 0.00101 0.00032 -0.00160
Ni2 0.00241 0.00029 -0.00329
Zn1 -0.00202 0.00003 -0.00218
Zn2 -0.00071 0.00003 -0.00045
Cs1 -0.00126 -0.00242 -0.00120
Cs2 -0.00055 0.00000 -0.00065
Cs3 0.00072 0.00001 -0.00063
Cs4 -0.00134 -0.00234 -0.00120
Cs5 0.00022 -0.00096 0.00103
Cs6 0.00023 -0.00102 0.00060

F15 moved by -0.01500 0.00000 0.00000; energy -70897.659708
F1 -0.00088 0.00173 -0.00414
F2 -0.00093 -0.00034 -0.00137
F3 -0.00059 0.00015 -0.00088
F4 -0.00100 0.00001 0.00046
F5 0.00060 0.00000 0.00111
F6 -0.00256 -0.00166 0.00727
F7 0.00038 0.00001 0.00020
F8 -0.00197 0.00002 -0.00037
F9 -0.00148 0.00001 0.00782
F10 -0.00265 0.00027 0.00002
F11 -0.00254 0.00000 0.00042
F12 0.00167 -0.00166 0.00159
F13 -0.00185 0.00025 0.00002
F14 0.00058 0.00174 -0.00331
F15 0.05547 0.02818 -0.02020
F16 0.00421 -0.00064 -0.00021
F17 -0.01014 -0.00664 0.00436
F18 -0.01104 -0.00683 0.00231
Mg1 -0.01567 -0.00670 0.00620
Mg2 -0.01740 -0.00688 0.00433
Ni1 0.00266 0.00087 -0.00233
Ni2 0.00405 0.00087 -0.00406
Zn1 0.00166 -0.00007 0.00061
Zn2 0.00293 -0.00007 0.00235
Cs1 -0.00236 -0.00108 -0.00063
Cs2 -0.00076 -0.00001 -0.00100
Cs3 0.00052 0.00000 -0.00099
Cs4 -0.00247 -0.00104 -0.00066
Cs5 0.00068 -0.00018 0.00077
Cs6 0.00089 -0.00030 0.00031

F15 moved by 0.00532 0.00000 -0.01402; energy -70897.659391
F1 -0.00617 0.00322 -0.00605
F2 -0.00072 0.00026 -0.00378
F3 -0.00040 -0.00056 -0.00293
F4 0.00002 0.00013 -0.00265
F5 0.00070 0.00229 -0.00164
F6 0.00951 0.00118 -0.01344
F7 0.00140 0.00013 -0.00290
F8 0.00074 -0.00029 -0.00011
F9 0.01027 0.00278 -0.01259
F10 0.00006 -0.00003 0.00024
F11 -0.00029 0.00004 0.00030
F12 0.00174 0.00061 -0.00117
F13 0.00038 0.00030 -0.00006
F14 -0.00462 0.00318 -0.00519
F15 -0.03855 -0.05084 0.08996
F16 -0.00168 0.00327 0.00590
F17 0.00728 0.00405 0.00313
F18 0.00657 0.00403 0.00093
Mg1 0.01106 0.01669 -0.02593
Mg2 0.00865 0.01456 -0.02659
Ni1 -0.00541 -0.00220 0.00271
Ni2 -0.00396 -0.00217 0.00107
Zn1 0.00159 0.00007 0.00336
Zn2 0.00289 0.00007 0.00508
Cs1 0.00040 -0.00089 -0.00361
Cs2 -0.00105 0.00006 0.00360
Cs3 0.00024 0.00005 0.00362
Cs4 0.00036 -0.00079 -0.00352
Cs5 -0.00051 0.00042 -0.00364
Cs6 -0.00050 0.00040 -0.00409

F17 moved by -0.01202 -0.00897 0.00000; energy -70897.659548
F1 -0.00423 0.00042 -0.00212
F2 -0.00016 -0.00010 0.00070
F3 -0.00017 0.00007 0.00053
F4 -0.00087 -0.00014 -0.00046
F5 0.00550 0.00239 -0.00140
F6 -0.00109 -0.00758 -0.01932
F7 0.00179 0.00146 0.00351
F8 -0.00222 0.00234 0.00229
F9 -0.00070 0.00110 0.00046
F10 0.00027 0.00036 -0.00057
F11 -0.00015 -0.00103 -0.00122
F12 -0.00051 -0.00114 0.00018
F13 -0.00488 -0.00265 0.00519
F14 0.00170 -0.00027 0.00138
F15 -0.01270 -0.00892 0.00381
F16 -0.00443 0.00482 0.00165
F17 0.07360 0.02993 0.00841
F18 -0.00232 -0.00031 -0.00112
Mg1 -0.02861 -0.00725 -0.00579
Mg2 0.00166 0.00169 -0.00429
Ni1 -0.01899 -0.00924 0.01007
Ni2 0.00156 0.00034 -0.00014
Zn1 -0.00171 0.00034 -0.00063
Zn2 0.00393 -0.00069 -0.00158
Cs1 0.00213 0.00069 0.00085
Cs2 -0.00134 0.00045 -0.00060
Cs3 0.00065 -0.00033 0.00094
Cs4 -0.00182 -0.00070 -0.00062
Cs5 -0.00198 -0.00066 0.00006
Cs6 -0.00379 -0.00538 -0.00016

F17 moved by 0.01202 0.00897 0.00000; energy -70897.659569
F1 0.00270 -0.00042 0.00122
F2 0.00015 0.00010 -0.00070
F3 0.00017 -0.00007 -0.00053
F4 -0.00051 0.00014 0.00074
F5 -0.00643 -0.00087 0.00113
F6 0.00010 0.00585 0.01851
F7 -0.00046 -0.00149 -0.00376
F8 0.00282 -0.00257 -0.00267
F9 0.00174 0.00056 0.00004
F10 -0.00097 -0.00010 0.00096
F11 -0.00054 0.00078 0.00163
F12 0.00156 -0.00052 0.00030
F13 0.00561 0.00291 -0.00573
F14 -0.00017 0.00027 -0.00050
F15 0.01234 0.00868 -0.00373
F16 0.00450 -0.00481 -0.00167
F17 -0.06998 -0.02985 -0.00487
F18 0.00159 0.00030 -0.00101
Mg1 0.02754 0.00745 0.00660
Mg2 -0.00349 -0.00164 0.00222
Ni1 0.01755 0.00917 -0.00845
Ni2 -0.00013 -0.00034 -0.00157
Zn1 0.00041 -0.00035 -0.00112
Zn2 -0.00258 0.00072 0.00333
Cs1 -0.00200 -0.00068 -0.00075
Cs2 0.00005 -0.00045 0.00057
Cs3 0.00065 0.00033 -0.00096
Cs4 0.00167 0.00070 0.00057
Cs5 0.00233 0.00064 0.00047
Cs6 0.00381 0.00555 -0.00025

F17 moved by 0.00532 0.00000 -0.01402; energy -70897.659149
F1 -0.00009 0.00000 0.00130
F2 0.00043 0.00067 -0.00318
F3 0.00043 -0.00067 -0.00318
F4 -0.00149 0.00000 -0.00226
F5 -0.01419 0.01320 -0.00947
F6 -0.01419 -0.01320 -0.00947
F7 0.00470 0.00000 -0.00942
F8 0.00959 -0.00650 -0.00221
F9 0.00165 0.00105 -0.00109
F10 -0.00197 0.00147 -0.00161
F11 -0.00197 -0.00147 -0.00161
F12 0.00165 -0.00105 -0.00109
F13 0.00959 0.00650 -0.00221
F14 0.00046 0.00000 -0.00144
F15 0.00687 0.00537 0.00197
F16 0.00687 -0.00537 0.00197
F17 -0.02456 0.00000 0.13026
F18 0.00044 0.00000 -0.00022
Mg1 -0.00012 0.00000 -0.02017
Mg2 -0.00360 0.00000 0.00066
Ni1 0.01816 0.00000 -0.07575
Ni2 0.00170 0.00000 0.00066
Zn1 0.00007 0.00000 0.00389
Zn2 -0.00497 0.00000 0.00613
Cs1 -0.00006 0.00000 -0.00149
Cs2 -0.00115 0.00000 0.00369
Cs3 0.00220 0.00000 0.00356
Cs4 0.00074 0.00000 0.00054
Cs5 0.00103 0.00000 -0.00269
Cs6 0.00182 0.00000 -0.00608

F17 moved by -0.00532 0.00000 0.01402; energy -70897.659216
F1 -0.00138 0.00000 -0.00212
F2 -0.00041 -0.00065 0.00320
F3 -0.00041 0.00065 0.00320
F4 0.00011 0.00000 0.00253
F5 0.01289 -0.01136 0.00903
F6 0.01289 0.01136 0.00903
F7 -0.00330 0.00000 0.00912
F8 -0.00876 0.00611 0.00184
F9 -0.00062 0.00062 0.00155
F10 0.00131 -0.00124 0.00197
F11 0.00131 0.00124 0.00197
F12 -0.00062 -0.00062 0.00155
F13 -0.00876 -0.00611 0.00184
F14 0.00106 0.00000 0.00227
F15 -0.00688 -0.00538 -0.00205
F16 -0.00688 0.00538 -0.00205
F17 0.02341 0.00000 -0.12018
F18 -0.00117 0.00000 -0.00194
Mg1 0.00193 0.00000 0.02233
Mg2 0.00181 0.00000 -0.00264
Ni1 -0.01728 0.00000 0.06899
Ni2 -0.00029 0.00000 -0.00231
Zn1 -0.00139 0.00000 -0.00561
Zn2 0.00620 0.00000 -0.00444
Cs1 0.00018 0.00000 0.00155
Cs2 -0.00013 0.00000 -0.00372
Cs3 -0.00090 0.00000 -0.00355
Cs4 -0.00107 0.00000 -0.00018
Cs5 -0.00099 0.00000 0.00315
Cs6 -0.00185 0.00000 0.00567

Mg1 moved by -0.01202 -0.00897 0.00000; energy -70897.658847
F1 -0.02602 -0.00607 -0.01040
F2 0.00128 -0.00129 0.00264
F3 0.00135 0.00131 0.00252
F4 -0.00166 0.00029 0.00025
F5 -0.01584 -0.01859 0.00912
F6 -0.01434 -0.01015 -0.00098
F7 0.00392 -0.00065 -0.00337
F8 0.00827 -0.00110 -0.00162
F9 0.00162 0.00140 -0.00263
F10 0.00070 -0.00001 0.00117
F11 0.00080 -0.00003 0.00114
F12 -0.00028 -0.00057 -0.00020
F13 0.00952 0.00063 -0.00178
F14 -0.00034 0.00123 -0.00015
F15 -0.01755 -0.02223 0.01273
F16 -0.00924 -0.01096 -0.00501
F17 -0.02623 -0.00743 -0.00985
F18 0.00220 0.00167 -0.00242
Mg1 0.14767 0.08532 -0.00922
Mg2 -0.00099 -0.01180 0.00424
Ni1 -0.03689 0.01176 0.02542
Ni2 -0.00109 -0.00061 0.00026
Zn1 -0.00006 0.00005 -0.00315
Zn2 -0.01541 0.00012 -0.00587
Cs1 0.00018 -0.01033 -0.00409
Cs2 -0.00221 -0.00140 0.00252
Cs3 0.00348 0.00146 0.00063
Cs4 0.00250 0.00228 -0.00260
Cs5 -0.01184 0.00205 0.00433
Cs6 -0.00337 -0.00636 -0.00358

Mg1 moved by 0.01202 0.00897 0.00000; energy -70897.658863
F1 0.02241 0.00627 0.00789
F2 -0.00127 0.00130 -0.00263
F3 -0.00135 -0.00133 -0.00252
F4 0.00028 -0.00029 0.00001
F5 0.01598 0.02201 -0.01147
F6 0.01323 0.00873 0.00071
F7 -0.00255 0.00066 0.00315
F8 -0.00760 0.00085 0.00128
F9 -0.00060 0.00028 0.00311
F10 -0.00137 0.00027 -0.00082
F11 -0.00147 -0.00023 -0.00079
F12 0.00129 -0.00110 0.00069
F13 -0.00888 -0.00038 0.00143
F14 0.00187 -0.00123 0.00102
F15 0.01708 0.02022 -0.01102
F16 0.00916 0.01096 0.00503
F17 0.02992 0.00728 0.01320
F18 -0.00295 -0.00166 0.00027
Mg1 -0.14747 -0.08507 0.01203
Mg2 -0.00077 0.01174 -0.00629
Ni1 0.03587 -0.01202 -0.02412
Ni2 0.00251 0.00061 -0.00192
Zn1 -0.00126 -0.00005 0.00142
Zn2 0.01676 -0.00012 0.00757
Cs1 -0.00004 0.01015 0.00413
Cs2 0.00092 0.00141 -0.00255
Cs3 -0.00219 -0.00147 -0.00056
Cs4 -0.00266 -0.00228 0.00244
Cs5 0.01184 -0.00201 -0.00384
Cs6 0.00334 0.00650 0.00318

Mg1 moved by 0.00532 0.00000 -0.01402; energy -70897.658833
F1 -0.00374 0.00000 -0.01741
F2 0.00034 -0.00107 0.00354
F3 0.00034 0.00107 0.00354
F4 0.00030 0.00000 0.00442
F5 0.00938 0.01568 -0.02582
F6 0.00938 -0.01568 -0.02582
F7 -0.00367 0.00000 0.00523
F8 -0.00306 0.00193 -0.00258
F9 -0.00242 0.00064 0.00550
F10 0.00011 -0.00029 0.00228
F11 0.00011 0.00029 0.00228
F12 -0.00242 -0.00064 0.00550
F13 -0.00306 -0.00193 -0.00258
F14 0.00418 0.00000 0.00620
F15 0.01049 0.01529 -0.02522
F16 0.01049 -0.01529 -0.02522
F17 0.00541 0.00000 -0.01793
F18 -0.00530 0.00000 -0.00025
Mg1 -0.07758 0.00000 0.15418
Mg2 0.00529 0.00000 -0.01460
Ni1 0.04339 0.00000 -0.00163
Ni2 0.00374 0.00000 -0.00640
Zn1 -0.00349 0.00000 -0.00706
Zn2 0.00031 0.00000 -0.00335
Cs1 -0.00424 0.00000 0.00757
Cs2 0.00236 0.00000 -0.00574
Cs3 -0.00091 0.00000 -0.01222
Cs4 -0.00454 0.00000 -0.01428
Cs5 0.01073 0.00000 0.00014
Cs6 -0.00192 0.00000 0.00773

Mg1 moved by -0.00532 0.00000 0.01402; energy -70897.658859
F1 0.00215 0.00000 0.01660
F2 -0.00034 0.00107 -0.00358
F3 -0.00034 -0.00107 -0.00358
F4 -0.00166 0.00000 -0.00417
F5 -0.00910 -0.01208 0.02359
F6 -0.00910 0.01208 0.02359
F7 0.00501 0.00000 -0.00549
F8 0.00370 -0.00218 0.00221
F9 0.00346 0.00105 -0.00501
F10 -0.00078 0.00056 -0.00190
F11 -0.00078 -0.00056 -0.00190
F12 0.00346 -0.00105 -0.00501
F13 0.00370 0.00218 0.00221
F14 -0.00267 0.00000 -0.00533
F15 -0.01108 -0.01740 0.02660
F16 -0.01108 0.01740 0.02660
F17 -0.00499 0.00000 0.01985
F18 0.00457 0.00000 -0.00185
Mg1 0.07774 0.00000 -0.15133
Mg2 -0.00707 0.00000 0.01249
Ni1 -0.04417 0.00000 0.00337
Ni2 -0.00234 0.00000 0.00470
Zn1 0.00218 0.00000 0.00534
Zn2 0.00109 0.00000 0.00518
Cs1 0.00443 0.00000 -0.00739
Cs2 -0.00363 0.00000 0.00573
Cs3 0.00217 0.00000 0.01214
Cs4 0.00447 0.00000 0.01431
Cs5 -0.01077 0.00000 0.00025
Cs6 0.00180 0.00000 -0.00820

Ni1 moved by -0.01202 -0.00897 0.00000; energy -70897.658146
F1 0.01110 -0.00245 0.00252
F2 0.00302 0.00280 -0.00469
F3 0.00201 -0.00180 -0.00214
F4 0.00061 0.00033 0.00153
F5 -0.02228 -0.00228 0.00059
F6 -0.06086 -0.05295 -0.00481
F7 -0.01666 -0.00890 0.01059
F8 -0.02115 -0.00160 -0.00030
F9 0.00058 0.00072 0.00030
F10 -0.00032 0.00029 0.00033
F11 -0.00022 -0.00036 0.00008
F12 0.00050 -0.00074 0.00054
F13 -0.04951 -0.04923 -0.00807
F14 0.00016 0.00005 -0.00081
F15 0.00322 0.00156 -0.00421
F16 0.00216 -0.00119 -0.00179
F17 -0.01791 -0.00920 0.00933
F18 0.00049 0.00034 0.00011
Mg1 -0.03568 0.01204 0.02496
Mg2 -0.00270 -0.00062 0.00090
Ni1 0.24191 0.11798 -0.03839
Ni2 0.00145 0.00005 -0.00235
Zn1 -0.00270 -0.00065 0.00155
Zn2 -0.03579 0.01257 0.02429
Cs1 -0.00917 -0.00303 -0.00024
Cs2 0.00641 -0.00851 0.00046
Cs3 -0.00247 0.00176 -0.00715
Cs4 -0.00062 0.00013 0.00304
Cs5 -0.00277 0.00170 -0.00673
Cs6 0.00723 -0.00883 0.00056

Ni1 moved by 0.01202 0.00897 0.00000; energy -70897.658131
F1 -0.01261 0.00245 -0.00339
F2 -0.00303 -0.00282 0.00472
F3 -0.00199 0.00180 0.00214
F4 -0.00198 -0.00033 -0.00127
F5 0.02125 0.00404 -0.00109
F6 0.05295 0.04540 0.00386
F7 0.01795 0.00886 -0.01093
F8 0.02180 0.00122 -0.00004
F9 0.00045 0.00095 0.00018
F10 -0.00034 -0.00004 0.00004
F11 -0.00045 0.00011 0.00030
F12 0.00054 -0.00092 -0.00005
F13 0.05674 0.05537 0.00835
F14 0.00135 -0.00005 0.00167
F15 -0.00320 -0.00155 0.00418
F16 -0.00218 0.00119 0.00180
F17 0.01867 0.00923 -0.00715
F18 -0.00121 -0.00034 -0.00224
Mg1 0.03708 -0.01174 -0.02251
Mg2 0.00090 0.00060 -0.00295
Ni1 -0.24292 -0.11790 0.03990
Ni2 -0.00004 -0.00005 0.00067
Zn1 0.00140 0.00067 -0.00329
Zn2 0.03747 -0.01290 -0.02295
Cs1 0.00930 0.00302 0.00033
Cs2 -0.00769 0.00853 -0.00051
Cs3 0.00376 -0.00174 0.00714
Cs4 0.00048 -0.00013 -0.00313
Cs5 0.00282 -0.00173 0.00719
Cs6 -0.00727 0.00881 -0.00096

Ni1 moved by 0.00532 0.00000 -0.01402; energy -70897.658094
F1 -0.00712 0.00000 -0.00529
F2 -0.00386 -0.00386 0.00302
F3 -0.00386 0.00386 0.00302
F4 -0.00033 0.00000 0.00133
F5 0.01402 -0.00455 -0.01892
F6 0.01402 0.00455 -0.01892
F7 0.01602 0.00000 -0.08183
F8 0.01503 -0.00678 -0.01741
F9 0.00110 0.00119 0.00386
F10 0.00006 -0.00058 0.00412
F11 0.00006 0.00058 0.00412
F12 0.00110 -0.00119 0.00386
F13 0.01503 0.00678 -0.01741
F14 0.00077 0.00000 0.00456
F15 -0.00417 -0.00288 0.00209
F16 -0.00417 0.00288 0.00209
F17 0.01804 0.00000 -0.06658
F18 0.00011 0.00000 0.00023
Mg1 0.04555 0.00000 -0.00106
Mg2 0.00116 0.00000 -0.00694
Ni1 -0.15347 0.00000 0.23022
Ni2 -0.00139 0.00000 -0.00480
Zn1 0.00154 0.00000 -0.00785
Zn2 0.04584 0.00000 0.00066
Cs1 0.00453 0.00000 0.00325
Cs2 -0.00404 0.00000 -0.00222
Cs3 -0.00503 0.00000 -0.00213
Cs4 0.00308 0.00000 -0.01058
Cs5 -0.00598 0.00000 -0.00192
Cs6 -0.00369 0.00000 -0.00254

Ni1 moved by -0.00532 0.00000 0.01402; energy -70897.658125
F1 0.00560 0.00000 0.00443
F2 0.00383 0.00384 -0.00302
F3 0.00383 -0.00384 -0.00302
F4 -0.00104 0.00000 -0.00109
F5 -0.01505 0.00626 0.01836
F6 -0.01505 -0.00626 0.01836
F7 -0.01241 0.00000 0.07278
F8 -0.01437 0.00647 0.01714
F9 -0.00006 0.00049 -0.00337
F10 -0.00074 0.00084 -0.00375
F11 -0.00074 -0.00084 -0.00375
F12 -0.00006 -0.00049 -0.00337
F13 -0.01437 -0.00647 0.01714
F14 0.00074 0.00000 -0.00370
F15 0.00419 0.00290 -0.00208
F16 0.00419 -0.00290 -0.00208
F17 -0.01973 0.00000 0.07728
F18 -0.00082 0.00000 -0.00234
Mg1 -0.04442 0.00000 0.00303
Mg2 -0.00297 0.00000 0.00489
Ni1 0.15227 0.00000 -0.22845
Ni2 0.00280 0.00000 0.00313
Zn1 -0.00283 0.00000 0.00612
Zn2 -0.04391 0.00000 0.00122
Cs1 -0.00439 0.00000 -0.00315
Cs2 0.00274 0.00000 0.00224
Cs3 0.00629 0.00000 0.00218
Cs4 -0.00322 0.00000 0.01049
Cs5 0.00605 0.00000 0.00232
Cs6 0.00367 0.00000 0.00207

Zn1 moved by -0.01202 -0.00897 0.00000; energy -70897.658968
F1 -0.00262 0.00117 -0.00180
F2 -0.01268 -0.01910 0.01348
F3 -0.00427 -0.00867 -0.00624
F4 -0.02540 -0.00549 -0.01227
F5 0.00055 0.00069 0.00085
F6 0.00063 -0.00075 0.00082
F7 0.00370 0.00165 -0.00132
F8 -0.00048 0.00008 -0.00050
F9 0.01034 0.00177 -0.00100
F10 -0.01722 -0.02481 0.01587
F11 -0.01245 -0.00485 0.00130
F12 0.00906 -0.00218 -0.00093
F13 0.00192 0.00020 -0.00347
F14 -0.02604 -0.00360 -0.01359
F15 0.00179 -0.00107 0.00265
F16 0.00188 0.00111 0.00260
F17 -0.00071 0.00034 0.00129
F18 0.00290 -0.00070 -0.00460
Mg1 0.00149 0.00005 -0.00118
Mg2 -0.01698 0.00012 -0.00748
Ni1 -0.00275 -0.00066 0.00194
Ni2 -0.03573 0.01258 0.02353
Zn1 0.13322 0.07966 -0.01505
Zn2 -0.00051 -0.01577 0.00767
Cs1 0.00270 0.00225 -0.00247
Cs2 -0.01199 0.00198 0.00374
Cs3 -0.00229 -0.00596 -0.00361
Cs4 0.00034 -0.01005 -0.00366
Cs5 -0.00177 -0.00163 0.00319
Cs6 0.00337 0.00164 0.00025

Zn1 moved by 0.01202 0.00897 0.00000; energy -70897.658945
F1 0.00115 -0.00117 0.00097
F2 0.01246 0.01727 -0.01170
F3 0.00404 0.00873 0.00638
F4 0.02666 0.00523 0.01376
F5 -0.00158 0.00098 -0.00135
F6 -0.00167 -0.00092 -0.00132
F7 -0.00238 -0.00163 0.00104
F8 0.00112 -0.00034 0.00015
F9 -0.00933 -0.00010 0.00151
F10 0.01778 0.02709 -0.01774
F11 0.01175 0.00476 -0.00079
F12 -0.00801 0.00052 0.00144
F13 -0.00126 0.00006 0.00310
F14 0.02556 0.00397 0.01267
F15 -0.00179 0.00108 -0.00264
F16 -0.00188 -0.00112 -0.00258
F17 0.00141 -0.00034 0.00084
F18 -0.00362 0.00071 0.00251
Mg1 0.00030 -0.00005 0.00322
Mg2 0.01519 -0.00012 0.00539
Ni1 0.00136 0.00066 -0.00025
Ni2 0.03754 -0.01290 -0.02562
Zn1 -0.13628 -0.07979 0.01442
Zn2 0.00187 0.01566 -0.00600
Cs1 -0.00260 -0.00225 0.00251
Cs2 0.01069 -0.00195 -0.00371
Cs3 0.00357 0.00607 0.00366
Cs4 -0.00046 0.00989 0.00354
Cs5 0.00181 0.00165 -0.00277
Cs6 -0.00341 -0.00165 -0.00063

Zn1 moved by 0.00532 0.00000 -0.01402; energy -70897.658884
F1 0.00350 0.00000 0.00652
F2 0.00923 0.01880 -0.02288
F3 0.00923 -0.01880 -0.02288
F4 0.00518 0.00000 -0.01464
F5 0.00018 0.00069 0.00195
F6 0.00018 -0.00069 0.00195
F7 -0.00592 0.00000 0.00022
F8 -0.00329 -0.00081 0.00601
F9 -0.00304 -0.00128 -0.00224
F10 0.01232 0.02244 -0.02805
F11 0.01232 -0.02244 -0.02805
F12 -0.00304 0.00128 -0.00224
F13 -0.00329 0.00081 0.00601
F14 -0.00753 0.00000 -0.01597
F15 0.00057 -0.00075 0.00357
F16 0.00057 0.00075 0.00357
F17 0.00112 0.00000 0.00582
F18 -0.00467 0.00000 0.00470
Mg1 -0.00203 0.00000 -0.00521
Mg2 -0.00157 0.00000 -0.00536
Ni1 0.00302 0.00000 -0.00557
Ni2 0.04479 0.00000 -0.00148
Zn1 -0.07841 0.00000 0.14789
Zn2 0.00915 0.00000 -0.01833
Cs1 -0.00442 0.00000 -0.01331
Cs2 0.00946 0.00000 0.00055
Cs3 -0.00132 0.00000 0.00854
Cs4 -0.00414 0.00000 0.00849
Cs5 0.00345 0.00000 -0.00638
Cs6 -0.00159 0.00000 -0.01323

Zn1 moved by -0.00532 0.00000 0.01402; energy -70897.658873
F1 -0.00500 0.00000 -0.00736
F2 -0.00976 -0.02113 0.02420
F3 -0.00976 0.02113 0.02420
F4 -0.00667 0.00000 0.01477
F5 -0.00121 0.00099 -0.00242
F6 -0.00121 -0.00099 -0.00242
F7 0.00729 0.00000 -0.00045
F8 0.00396 0.00052 -0.00637
F9 0.00403 0.00295 0.00271
F10 -0.01157 -0.01992 0.02672
F11 -0.01157 0.01992 0.02672
F12 0.00403 -0.00295 0.00271
F13 0.00396 -0.00052 -0.00637
F14 0.00875 0.00000 0.01690
F15 -0.00057 0.00075 -0.00361
F16 -0.00057 -0.00075 -0.00361
F17 -0.00039 0.00000 -0.00369
F18 0.00393 0.00000 -0.00684
Mg1 0.00383 0.00000 0.00726
Mg2 -0.00013 0.00000 0.00341
Ni1 -0.00444 0.00000 0.00723
Ni2 -0.04274 0.00000 -0.00007
Zn1 0.07515 0.00000 -0.14902
Zn2 -0.00784 0.00000 0.02003
Cs1 0.00462 0.00000 0.01349
Cs2 -0.01083 0.00000 -0.00062
Cs3 0.00255 0.00000 -0.00855
Cs4 0.00405 0.00000 -0.00850
Cs5 -0.00338 0.00000 0.00682
Cs6 0.00151 0.00000 0.01271

Cs1 moved by -0.01202 -0.00897 0.00000; energy -70897.659790
F1 -0.00538 -0.00760 -0.00201
F2 -0.00297 -0.00334 -0.00262
F3 -0.00109 0.00012 0.00063
F4 -0.00288 -0.00062 0.00016
F5 -0.00080 0.00145 -0.00014
F6 -0.00121 -0.00182 -0.00044
F7 0.00310 0.00058 0.00046
F8 0.00017 0.00039 -0.00008
F9 0.00018 0.00065 0.00017
F10 -0.00036 0.00021 -0.00024
F11 -0.00067 -0.00022 0.00012
F12 0.00050 -0.00073 -0.00022
F13 -0.00147 -0.00065 0.00036
F14 0.00144 -0.00028 0.00154
F15 -0.00252 -0.00239 -0.00109
F16 -0.00130 -0.00038 0.00037
F17 0.00242 0.00067 0.00174
F18 -0.00212 -0.00070 -0.00092
Mg1 0.00101 -0.01011 -0.00261
Mg2 0.00166 0.00227 -0.00394
Ni1 -0.00994 -0.00302 0.00116
Ni2 0.00015 0.00013 0.00166
Zn1 0.00201 0.00226 -0.00370
Zn2 0.00105 -0.01010 -0.00255
Cs1 0.02888 0.03560 0.01025
Cs2 -0.00576 0.00090 -0.00058
Cs3 0.00102 -0.00193 0.00227
Cs4 -0.00043 -0.00046 -0.00132
Cs5 0.00037 -0.00188 0.00238
Cs6 -0.00508 0.00094 -0.00080

Cs1 moved by 0.01202 0.00897 0.00000; energy -70897.659792
F1 0.00388 0.00760 0.00116
F2 0.00287 0.00319 0.00240
F3 0.00109 -0.00012 -0.00061
F4 0.00153 0.00061 0.00002
F5 -0.00017 0.00014 -0.00035
F6 0.00063 0.00047 -0.00005
F7 -0.00173 -0.00058 -0.00071
F8 0.00043 -0.00057 -0.00029
F9 0.00087 0.00102 0.00032
F10 -0.00031 0.00005 0.00060
F11 0.00000 -0.00004 0.00024
F12 0.00055 -0.00095 0.00072
F13 0.00168 0.00061 -0.00070
F14 0.00006 0.00028 -0.00068
F15 0.00261 0.00253 0.00128
F16 0.00130 0.00038 -0.00038
F17 -0.00170 -0.00069 0.00038
F18 0.00137 0.00071 -0.00114
Mg1 0.00080 0.01037 0.00475
Mg2 -0.00349 -0.00229 0.00182
Ni1 0.00853 0.00303 0.00053
Ni2 0.00125 -0.00013 -0.00334
Zn1 -0.00328 -0.00223 0.00203
Zn2 0.00025 0.00984 0.00418
Cs1 -0.02876 -0.03560 -0.01015
Cs2 0.00447 -0.00090 0.00052
Cs3 0.00025 0.00196 -0.00228
Cs4 0.00029 0.00046 0.00123
Cs5 -0.00031 0.00184 -0.00192
Cs6 0.00504 -0.00094 0.00042

Cs1 moved by 0.00532 0.00000 -0.01402; energy -70897.659778
F1 -0.00072 0.00000 -0.00515
F2 -0.00066 -0.00146 -0.00499
F3 -0.00066 0.00146 -0.00499
F4 0.00103 0.00000 -0.00063
F5 0.00045 0.00051 -0.00335
F6 0.00045 -0.00051 -0.00335
F7 0.00058 0.00000 -0.00152
F8 0.00135 -0.00001 -0.00346
F9 -0.00006 0.00128 0.00368
F10 -0.00126 -0.00059 0.00373
F11 -0.00126 0.00059 0.00373
F12 -0.00006 -0.00128 0.00368
F13 0.00135 0.00001 -0.00346
F14 0.00283 0.00000 0.00373
F15 0.00030 -0.00061 -0.00350
F16 0.00030 0.00061 -0.00350
F17 0.00038 0.00000 -0.00039
F18 -0.00038 0.00000 -0.00076
Mg1 -0.00397 0.00000 0.00825
Mg2 -0.00493 0.00000 -0.01508
Ni1 0.00305 0.00000 0.00377
Ni2 0.00454 0.00000 -0.01111
Zn1 -0.00479 0.00000 -0.01417
Zn2 -0.00369 0.00000 0.00932
Cs1 -0.00076 0.00000 0.04901
Cs2 0.00100 0.00000 0.00020
Cs3 0.00298 0.00000 -0.00323
Cs4 -0.00139 0.00000 -0.00312
Cs5 0.00249 0.00000 -0.00313
Cs6 0.00151 0.00000 -0.00017

Cs1 moved by -0.00532 0.00000 0.01402; energy -70897.659779
F1 -0.00080 0.00000 0.00429
F2 0.00054 0.00134 0.00475
F3 0.00054 -0.00134 0.00475
F4 -0.00216 0.00000 0.00035
F5 -0.00142 0.00113 0.00287
F6 -0.00142 -0.00113 0.00287
F7 0.00078 0.00000 0.00124
F8 -0.00075 -0.00021 0.00309
F9 0.00109 0.00038 -0.00321
F10 0.00060 0.00083 -0.00334
F11 0.00060 -0.00083 -0.00334
F12 0.00109 -0.00038 -0.00321
F13 -0.00075 0.00021 0.00309
F14 -0.00132 0.00000 -0.00288
F15 -0.00020 0.00072 0.00373
F16 -0.00020 -0.00072 0.00373
F17 0.00034 0.00000 0.00254
F18 -0.00054 0.00000 -0.00085
Mg1 0.00572 0.00000 -0.00633
Mg2 0.00324 0.00000 0.01319
Ni1 -0.00446 0.00000 -0.00210
Ni2 -0.00313 0.00000 0.00944
Zn1 0.00337 0.00000 0.01230
Zn2 0.00506 0.00000 -0.00747
Cs1 0.00091 0.00000 -0.04890
Cs2 -0.00223 0.00000 -0.00018
Cs3 -0.00169 0.00000 0.00326
Cs4 0.00126 0.00000 0.00303
Cs5 -0.00246 0.00000 0.00355
Cs6 -0.00161 0.00000 -0.00030

Cs2 moved by -0.01202 -0.00897 0.00000; energy -70897.659808
F1 0.00162 0.00045 0.00046
F2 0.00012 0.00021 -0.00021
F3 -0.00013 -0.00137 -0.00044
F4 -0.00296 -0.00055 0.00023
F5 -0.00412 -0.00014 0.00091
F6 -0.00231 -0.00058 -0.00043
F7 -0.00275 -0.00618 -0.00005
F8 -0.00294 -0.00120 -0.00222
F9 -0.00148 -0.00028 0.00072
F10 0.00170 -0.00018 0.00035
F11 0.00168 0.00012 0.00055
F12 -0.00148 -0.00269 -0.00099
F13 -0.00120 0.00037 0.00048
F14 -0.00070 -0.00073 -0.00023
F15 -0.00010 0.00007 -0.00036
F16 -0.00010 -0.00007 -0.00042
F17 -0.00033 0.00046 0.00036
F18 -0.00036 -0.00033 0.00026
Mg1 -0.00066 -0.00142 0.00300
Mg2 0.00194 0.00147 -0.00123
Ni1 0.00634 -0.00852 0.00063
Ni2 -0.00239 0.00176 -0.00690
Zn1 -0.01198 0.00193 0.00348
Zn2 -0.00226 -0.00592 -0.00188
Cs1 -0.00504 0.00089 -0.00049
Cs2 0.03216 0.02822 0.00446
Cs3 -0.00337 -0.00435 -0.00137
Cs4 0.00031 -0.00193 0.00209
Cs5 -0.00027 -0.00039 -0.00107
Cs6 0.00106 0.00087 0.00031

Cs2 moved by 0.01202 0.00897 0.00000; energy -70897.659792
F1 -0.00314 -0.00045 -0.00133
F2 -0.00003 -0.00026 0.00020
F3 0.00047 0.00157 0.00042
F4 0.00117 0.00058 -0.00008
F5 0.00289 0.00162 -0.00117
F6 0.00127 -0.00106 -0.00005
F7 0.00419 0.00630 -0.00017
F8 0.00374 0.00111 0.00205
F9 0.00249 0.00195 -0.00024
F10 -0.00237 0.00043 0.00004
F11 -0.00235 -0.00037 -0.00017
F12 0.00247 0.00096 0.00133
F13 0.00186 -0.00015 -0.00086
F14 0.00227 0.00073 0.00103
F15 0.00010 -0.00007 0.00035
F16 0.00009 0.00006 0.00041
F17 0.00105 -0.00045 0.00176
F18 -0.00036 0.00033 -0.00239
Mg1 0.00247 0.00139 -0.00095
Mg2 -0.00374 -0.00146 -0.00075
Ni1 -0.00775 0.00851 0.00110
Ni2 0.00384 -0.00174 0.00517
Zn1 0.01071 -0.00200 -0.00531
Zn2 0.00359 0.00611 0.00367
Cs1 0.00519 -0.00090 0.00062
Cs2 -0.03347 -0.02843 -0.00456
Cs3 0.00459 0.00420 0.00135
Cs4 -0.00046 0.00196 -0.00220
Cs5 0.00033 0.00039 0.00151
Cs6 -0.00111 -0.00087 -0.00078

Cs2 moved by 0.00532 0.00000 -0.01402; energy -70897.659792
F1 -0.00165 0.00000 -0.00094
F2 0.00088 0.00075 -0.00364
F3 0.00088 -0.00075 -0.00364
F4 -0.00007 0.00000 -0.00295
F5 0.00108 0.00234 -0.00275
F6 0.00108 -0.00234 -0.00275
F7 0.00209 0.00000 -0.00573
F8 0.00075 -0.00124 -0.00370
F9 0.00166 0.00202 -0.00293
F10 -0.00066 -0.00044 0.00128
F11 -0.00066 0.00044 0.00128
F12 0.00166 -0.00202 -0.00293
F13 0.00075 0.00124 -0.00370
F14 -0.00060 0.00000 -0.00024
F15 -0.00088 -0.00063 0.00343
F16 -0.00088 0.00063 0.00343
F17 -0.00002 0.00000 0.00483
F18 0.00075 0.00000 0.00233
Mg1 0.00454 0.00000 -0.00447
Mg2 -0.00149 0.00000 -0.01291
Ni1 -0.00322 0.00000 -0.00112
Ni2 -0.00628 0.00000 -0.00346
Zn1 0.00879 0.00000 -0.00054
Zn2 -0.00233 0.00000 0.00901
Cs1 0.00166 0.00000 0.00022
Cs2 -0.00985 0.00000 0.04342
Cs3 0.00084 0.00000 0.00481
Cs4 0.00242 0.00000 -0.00323
Cs5 -0.00133 0.00000 -0.00294
Cs6 0.00010 0.00000 -0.00948

Cs2 moved by -0.00532 0.00000 0.01402; energy -70897.659799
F1 0.00016 0.00000 0.00010
F2 -0.00080 -0.00077 0.00362
F3 -0.00080 0.00077 0.00362
F4 -0.00131 0.00000 0.00316
F5 -0.00232 -0.00088 0.00250
F6 -0.00232 0.00088 0.00250
F7 -0.00072 0.00000 0.00551
F8 0.00000 0.00108 0.00346
F9 -0.00070 -0.00025 0.00315
F10 -0.00002 0.00069 -0.00093
F11 -0.00002 -0.00069 -0.00093
F12 -0.00070 0.00025 0.00315
F13 0.00000 -0.00108 0.00346
F14 0.00224 0.00000 0.00076
F15 0.00089 0.00062 -0.00342
F16 0.00089 -0.00062 -0.00342
F17 0.00073 0.00000 -0.00269
F18 -0.00147 0.00000 -0.00445
Mg1 -0.00276 0.00000 0.00650
Mg2 -0.00036 0.00000 0.01071
Ni1 0.00189 0.00000 0.00271
Ni2 0.00763 0.00000 0.00183
Zn1 -0.00995 0.00000 -0.00112
Zn2 0.00355 0.00000 -0.00732
Cs1 -0.00157 0.00000 -0.00016
Cs2 0.00865 0.00000 -0.04322
Cs3 0.00049 0.00000 -0.00477
Cs4 -0.00253 0.00000 0.00315
Cs5 0.00138 0.00000 0.00336
Cs6 -0.00013 0.00000 0.00919

Cs5 moved by -0.01202 -0.00897 0.00000; energy -70897.659785
F1 -0.00317 -0.00078 -0.00148
F2 -0.00008 0.00016 -0.00042
F3 -0.00007 -0.00018 -0.00051
F4 -0.00156 0.00045 -0.00053
F5 0.00156 0.00032 0.00002
F6 0.00151 -0.00042 0.00026
F7 0.00073 -0.00031 0.00118
F8 -0.00213 -0.00248 -0.00167
F9 -0.00094 0.00106 0.00090
F10 -0.00468 -0.00151 0.00231
F11 -0.00222 0.00026 0.00017
F12 -0.00311 -0.00207 -0.00095
F13 -0.00165 -0.00091 0.00026
F14 0.00305 0.00050 0.00121
F15 0.00053 -0.00043 0.00001
F16 0.00093 -0.00068 -0.00041
F17 -0.00200 -0.00064 0.00107
F18 -0.00412 -0.00541 -0.00092
Mg1 -0.01092 0.00199 0.00570
Mg2 -0.00424 -0.00633 -0.00386
Ni1 -0.00348 0.00173 -0.00540
Ni2 0.00795 -0.00882 -0.00121
Zn1 -0.00244 -0.00165 0.00139
Zn2 0.00404 0.00165 0.00086
Cs1 0.00040 -0.00184 0.00229
Cs2 -0.00094 -0.00039 -0.00128
Cs3 0.00173 0.00087 0.00051
Cs4 -0.00512 0.00093 -0.00061
Cs5 0.03442 0.02940 0.00274
Cs6 -0.00402 -0.00446 -0.00161

Cs5 moved by 0.01202 0.00897 0.00000; energy -70897.659785
F1 0.00172 0.00078 0.00055
F2 0.00008 -0.00016 0.00041
F3 0.00007 0.00017 0.00050
F4 0.00019 -0.00045 0.00078
F5 -0.00261 0.00136 -0.00048
F6 -0.00254 -0.00125 -0.00073
F7 0.00064 0.00031 -0.00145
F8 0.00275 0.00217 0.00114
F9 0.00197 0.00058 -0.00042
F10 0.00379 0.00154 -0.00165
F11 0.00155 -0.00049 0.00020
F12 0.00429 0.00057 0.00162
F13 0.00230 0.00116 -0.00064
F14 -0.00155 -0.00051 -0.00038
F15 -0.00044 0.00039 -0.00002
F16 -0.00061 0.00087 0.00039
F17 0.00232 0.00066 0.00097
F18 0.00348 0.00553 -0.00118
Mg1 0.01276 -0.00206 -0.00375
Mg2 0.00247 0.00654 0.00188
Ni1 0.00211 -0.00170 0.00703
Ni2 -0.00655 0.00882 -0.00041
Zn1 0.00114 0.00162 -0.00311
Zn2 -0.00274 -0.00164 0.00094
Cs1 -0.00028 0.00188 -0.00222
Cs2 -0.00034 0.00039 0.00127
Cs3 -0.00045 -0.00087 -0.00052
Cs4 0.00499 -0.00094 0.00056
Cs5 -0.03443 -0.02958 -0.00243
Cs6 0.00391 0.00431 0.00114

Cs5 moved by 0.00532 0.00000 -0.01402; energy -70897.659756
F1 0.00052 0.00000 -0.00109
F2 -0.00100 -0.00146 0.00388
F3 -0.00100 0.00146 0.00388
F4 -0.00106 0.00000 0.00381
F5 -0.00091 0.00043 0.00073
F6 -0.00091 -0.00043 0.00073
F7 0.00215 0.00000 0.00317
F8 0.00081 -0.00214 -0.00366
F9 0.00073 0.00221 -0.00293
F10 0.00195 0.00229 -0.00305
F11 0.00195 -0.00229 -0.00305
F12 0.00073 -0.00221 -0.00293
F13 0.00081 0.00214 -0.00366
F14 -0.00006 0.00000 -0.00028
F15 0.00027 0.00067 -0.00360
F16 0.00027 -0.00067 -0.00360
F17 0.00107 0.00000 -0.00199
F18 0.00137 0.00000 -0.00696
Mg1 0.01098 0.00000 0.00072
Mg2 -0.00339 0.00000 0.00670
Ni1 -0.00761 0.00000 -0.00158
Ni2 -0.00158 0.00000 -0.00267
Zn1 0.00360 0.00000 -0.00716
Zn2 -0.00037 0.00000 -0.01197
Cs1 0.00244 0.00000 -0.00334
Cs2 -0.00202 0.00000 -0.00317
Cs3 0.00080 0.00000 -0.00924
Cs4 0.00143 0.00000 -0.00001
Cs5 -0.01211 0.00000 0.04775
Cs6 0.00015 0.00000 0.00458

Cs5 moved by -0.00532 0.00000 0.01402; energy -70897.659762
F1 -0.00181 0.00000 -0.00015
F2 0.00100 0.00144 -0.00386
F3 0.00100 -0.00144 -0.00386
F4 -0.00032 0.00000 -0.00354
F5 -0.00014 0.00124 -0.00124
F6 -0.00014 -0.00124 -0.00124
F7 -0.00077 0.00000 -0.00343
F8 -0.00023 0.00177 0.00301
F9 0.00038 -0.00063 0.00354
F10 -0.00287 -0.00230 0.00369
F11 -0.00287 0.00230 0.00369
F12 0.00038 0.00063 0.00354
F13 -0.00023 -0.00177 0.00301
F14 0.00159 0.00000 0.00116
F15 -0.00018 -0.00070 0.00357
F16 -0.00018 0.00070 0.00357
F17 -0.00036 0.00000 0.00408
F18 -0.00210 0.00000 0.00487
Mg1 -0.00904 0.00000 0.00140
Mg2 0.00151 0.00000 -0.00879
Ni1 0.00615 0.00000 0.00331
Ni2 0.00307 0.00000 0.00091
Zn1 -0.00492 0.00000 0.00540
Zn2 0.00162 0.00000 0.01355
Cs1 -0.00228 0.00000 0.00344
Cs2 0.00073 0.00000 0.00314
Cs3 0.00050 0.00000 0.00940
Cs4 -0.00162 0.00000 -0.00011
Cs5 0.01229 0.00000 -0.04708
Cs6 -0.00016 0.00000 -0.00499
```

The force constants are Φ(iα, jβ) = −ΔF(jβ)/Δu(iα), with the forces at rest taken off. In the first cell the force on F1 changes by -0.09343 eV/Å along its shift, so its spring that way is 0.09343/0.015 = 6.229 eV/Å² from this one sense. The two senses are averaged, and symmetry supplies the other atoms.

An exact Φ is symmetric, and each row sums to zero over the atoms, since moving the whole crystal costs nothing. The raw one is asymmetric by 0.00043 eV/Å² in root mean square and 0.007 at most, and its sums miss zero by up to 0.0066. Both faults were taken out. That repair, weighted by the masses and applied to a mode's eigenvector, measures the mode's noise, which is taken as no less than the root-mean-square asymmetry divided by the mode's mean mass, weighted by the squared displacements. For the lowest mode its size is 2.03e-05 eV/Å²/amu, which is worth 521.47 × √2.03e-05 = 2.4 cm⁻¹. A mode whose frequency is under its own noise can't be told from zero.

Each site's own block of Φ gives the springs that hold it when all other atoms stand still, and the frequencies at which it would rattle alone:

| Site | Atoms | Principal springs (eV/Å²) | Lone frequencies (cm⁻¹) |
| --- | --- | --- | --- |
| F1 | 2 | 2.42 2.86 10.06 | 186 202 380 |
| F2 | 2 | 2.06 2.92 9.72 | 172 204 373 |
| F4 | 2 | 3.05 5.16 8.95 | 209 272 358 |
| F5 | 4 | 3.54 5.62 9.16 | 225 284 362 |
| F8 | 4 | 3.26 5.53 8.74 | 216 281 354 |
| F15 | 2 | 2.71 3.36 9.92 | 197 219 377 |
| F17 | 2 | 3.33 5.88 9.23 | 218 290 364 |
| Mg1 | 2 | 9.50 10.19 12.64 | 326 338 376 |
| Ni1 | 2 | 13.15 13.53 21.75 | 247 250 317 |
| Zn1 | 2 | 8.89 9.33 12.00 | 192 197 223 |
| Cs1 | 2 | 2.00 3.97 4.21 | 64 90 93 |
| Cs2 | 2 | 2.53 3.16 3.43 | 72 80 84 |
| Cs5 | 2 | 2.79 3.29 3.53 | 76 82 85 |

#### The modes

Dividing Φ by the square roots of the two masses gives the dynamical matrix, whose eigenvalues are the squared frequencies. Three are the crystal's rigid translations, which leaves 87 optical modes. The matrix was first split by the point group's representations, so that each mode has a label however close two frequencies lie. By symmetry the optical modes are 24Ag + 15Bg, allowed in Raman spectra alone; 20Au + 28Bu, allowed in infrared spectra alone.

For the highest mode the eigenvalue is 0.8454 eV/Å²/amu, and 521.47 × √0.8454 = 479.5 cm⁻¹. These are transverse frequencies, without the field of a long polar wave. The number of atoms that take part is the inverse of the sum of the squares of their shares of the kinetic energy.

| Mode | cm⁻¹ | THz | Symmetry | Allowed in | Atoms taking part | Kinetic energy and motion |
| --- | --- | --- | --- | --- | --- | --- |
| 1 | 55.6 | 1.67 | Ag | Raman | 2.5 | Cs 94% |
| 2 | 64.1 | 1.92 | Bu | infrared | 4.2 | Cs 97% |
| 3 | 64.9 | 1.94 | Bg | Raman | 9.5 | Cs 66%, F 16% |
| 4 | 66.0 | 1.98 | Ag | Raman | 3.4 | Cs 99% |
| 5 | 66.3 | 1.99 | Au | infrared | 4.9 | Cs 90% |
| 6 | 68.9 | 2.07 | Bu | infrared | 3.0 | Cs 91% |
| 7 | 72.7 | 2.18 | Au | infrared | 7.4 | Cs 79% |
| 8 | 72.8 | 2.18 | Bu | infrared | 7.2 | Cs 80% |
| 9 | 74.6 | 2.24 | Ag | Raman | 3.6 | Cs 99% |
| 10 | 77.8 | 2.33 | Bg | Raman | 3.0 | Cs 95% |
| 11 | 79.2 | 2.37 | Ag | Raman | 6.3 | Cs 86% |
| 12 | 81.0 | 2.43 | Ag | Raman | 4.2 | Cs 97% |
| 13 | 81.3 | 2.44 | Bg | Raman | 4.2 | Cs 97% |
| 14 | 87.9 | 2.64 | Bu | infrared | 6.4 | Cs 76% |
| 15 | 89.3 | 2.68 | Ag | Raman | 3.6 | Cs 76% |
| 16 | 92.3 | 2.77 | Bu | infrared | 6.9 | Cs 72% |
| 17 | 102.7 | 3.08 | Ag | Raman | 17.9 | Cs 39%, F 31%, Ni 15% |
| 18 | 105.1 | 3.15 | Au | infrared | 8.1 | Zn 41%, F 36%, Cs 20% |
| 19 | 113.8 | 3.41 | Au | infrared | 13.4 | F 41%, Ni 30%, Cs 28% |
| 20 | 113.8 | 3.41 | Bu | infrared | 13.1 | F 40%, Ni 31%, Cs 28% |
| 21 | 117.7 | 3.53 | Bu | infrared | 9.7 | F 36%, Cs 34%, Zn 26% |
| 22 | 119.4 | 3.58 | Ag | Raman | 8.0 | Ni 46%, F 38% |
| 23 | 120.7 | 3.62 | Bg | Raman | 11.3 | Ni 34%, F 34%, Cs 32% |
| 24 | 125.3 | 3.76 | Au | infrared | 8.7 | F 64%, Cs 22% |
| 25 | 141.2 | 4.23 | Bg | Raman | 12.0 | F 100% |
| 26 | 141.8 | 4.25 | Bu | infrared | 17.9 | F 65%, Zn 21% |
| 27 | 144.0 | 4.32 | Au | infrared | 15.0 | F 94% |
| 28 | 149.4 | 4.48 | Au | infrared | 5.8 | F 86% |
| 29 | 153.0 | 4.59 | Ag | Raman | 5.5 | Zn 55%, F 39% |
| 30 | 153.7 | 4.61 | Au | infrared | 17.6 | F 100% |
| 31 | 161.5 | 4.84 | Bu | infrared | 9.3 | F 79% |
| 32 | 166.6 | 4.99 | Bg | Raman | 9.9 | F 56%, Zn 37% |
| 33 | 172.4 | 5.17 | Bg | Raman | 12.0 | F 92% |
| 34 | 178.6 | 5.35 | Bu | infrared | 12.6 | F 66% |
| 35 | 179.8 | 5.39 | Ag | Raman | 11.7 | F 88% |
| 36 | 182.5 | 5.47 | Au | infrared | 10.2 | F 77% |
| 37 | 189.9 | 5.69 | Bg | Raman | 10.2 | F 89% |
| 38 | 191.6 | 5.74 | Au | infrared | 7.7 | F 99% |
| 39 | 196.8 | 5.90 | Ag | Raman | 11.3 | F 66%, Ni 16% |
| 40 | 201.3 | 6.03 | Au | infrared | 9.1 | F 94% |
| 41 | 205.6 | 6.17 | Bu | infrared | 7.7 | F 76%, Zn 22% |
| 42 | 209.9 | 6.29 | Bu | infrared | 6.1 | F 84%, Zn 15% |
| 43 | 221.1 | 6.63 | Ag | Raman | 5.0 | Zn 61%, F 26% |
| 44 | 222.4 | 6.67 | Au | infrared | 9.6 | F 96% |
| 45 | 223.3 | 6.69 | Bu | infrared | 12.2 | F 76%, Ni 17% |
| 46 | 223.6 | 6.70 | Bg | Raman | 8.6 | F 60%, Zn 35% |
| 47 | 231.4 | 6.94 | Au | infrared | 13.4 | F 93% |
| 48 | 240.8 | 7.22 | Bu | infrared | 11.4 | F 90% |
| 49 | 245.6 | 7.36 | Au | infrared | 12.6 | F 77% |
| 50 | 251.3 | 7.53 | Bu | infrared | 10.8 | F 92% |
| 51 | 255.1 | 7.65 | Bg | Raman | 10.0 | F 77% |
| 52 | 256.0 | 7.67 | Bu | infrared | 15.0 | F 80% |
| 53 | 256.3 | 7.68 | Ag | Raman | 6.6 | F 98% |
| 54 | 263.8 | 7.91 | Bg | Raman | 7.3 | F 96% |
| 55 | 265.2 | 7.95 | Au | infrared | 7.7 | F 99% |
| 56 | 270.8 | 8.12 | Ag | Raman | 12.8 | F 69%, Mg 15% |
| 57 | 277.1 | 8.31 | Ag | Raman | 8.3 | F 95% |
| 58 | 279.6 | 8.38 | Bg | Raman | 8.4 | F 97% |
| 59 | 279.7 | 8.38 | Bu | infrared | 13.5 | F 80% |
| 60 | 283.4 | 8.50 | Au | infrared | 8.9 | F 78%, Mg 20% |
| 61 | 298.8 | 8.96 | Bu | infrared | 18.0 | F 78% |
| 62 | 304.2 | 9.12 | Ag | Raman | 13.2 | F 71%, Mg 22% |
| 63 | 307.0 | 9.20 | Bu | infrared | 15.3 | F 81%, Mg 16% |
| 64 | 317.3 | 9.51 | Bg | Raman | 10.8 | F 78%, Mg 19% |
| 65 | 322.7 | 9.67 | Ag | Raman | 13.0 | F 75% |
| 66 | 328.1 | 9.84 | Au | infrared | 10.3 | F 98%; stretches Ni–F |
| 67 | 334.2 | 10.02 | Bu | infrared | 16.1 | F 73%, Ni 23% |
| 68 | 339.1 | 10.17 | Ag | Raman | 13.0 | F 74% |
| 69 | 353.8 | 10.61 | Bg | Raman | 7.9 | F 53%, Mg 36%; stretches Ni–F and Mg–F |
| 70 | 357.0 | 10.70 | Ag | Raman | 11.8 | F 60%, Mg 25% |
| 71 | 362.2 | 10.86 | Au | infrared | 4.1 | F 91% |
| 72 | 364.7 | 10.93 | Bu | infrared | 13.3 | F 90% |
| 73 | 378.6 | 11.35 | Bu | infrared | 13.6 | F 78%, Ni 18%; stretches Ni–F |
| 74 | 383.4 | 11.49 | Au | infrared | 11.8 | F 73%, Ni 26%; stretches Ni–F |
| 75 | 387.8 | 11.62 | Bu | infrared | 14.1 | F 63%, Mg 26%; stretches Mg–F |
| 76 | 400.7 | 12.01 | Bg | Raman | 9.5 | F 48%, Mg 32%, Ni 19%; stretches Ni–F and Mg–F |
| 77 | 402.3 | 12.06 | Ag | Raman | 10.9 | F 75%, Ni 21%; stretches Ni–F |
| 78 | 405.1 | 12.15 | Bu | infrared | 12.6 | F 58%, Mg 31%; stretches Mg–F and Ni–F |
| 79 | 413.5 | 12.40 | Au | infrared | 5.6 | F 62%, Mg 35%; stretches Mg–F |
| 80 | 414.5 | 12.43 | Ag | Raman | 14.2 | F 60%, Mg 26% |
| 81 | 433.1 | 12.98 | Bu | infrared | 14.7 | F 81%; stretches Mg–F and Ni–F |
| 82 | 442.1 | 13.25 | Bu | infrared | 9.4 | F 97%; stretches Ni–F |
| 83 | 444.2 | 13.32 | Ag | Raman | 13.1 | F 94%; stretches Ni–F |
| 84 | 446.4 | 13.38 | Ag | Raman | 11.4 | F 55%, Mg 34%; stretches Mg–F |
| 85 | 451.8 | 13.55 | Ag | Raman | 11.0 | F 63%, Mg 20%, Ni 16%; stretches Mg–F and Ni–F |
| 86 | 461.5 | 13.84 | Bu | infrared | 10.4 | F 78%, Mg 17%; stretches Mg–F |
| 87 | 479.5 | 14.37 | Bu | infrared | 12.3 | F 71%, Mg 16%; stretches Mg–F |

The eigenvectors of the lowest and highest modes follow, weighted by mass and of unit length, with one partner of any degenerate set:

| Atom | 56 cm⁻¹ (Ag) | 64 cm⁻¹ (Bu) | 65 cm⁻¹ (Bg) | 461 cm⁻¹ (Bu) | 479 cm⁻¹ (Bu) |
| --- | --- | --- | --- | --- | --- |
| F1 | 0.056 0.000 -0.013 | -0.011 0.000 0.017 | 0.000 0.044 0.000 | -0.044 0.000 -0.045 | 0.269 0.000 0.157 |
| F2 | 0.000 0.000 0.000 | 0.038 -0.004 0.016 | 0.000 0.000 0.000 | -0.087 -0.255 0.224 | 0.099 0.267 -0.229 |
| F3 | 0.000 0.000 0.000 | 0.038 0.004 0.016 | 0.000 0.000 0.000 | -0.087 0.255 0.224 | 0.099 -0.267 -0.229 |
| F4 | -0.008 0.000 -0.026 | 0.046 0.000 0.003 | 0.000 -0.126 0.000 | 0.096 0.000 0.192 | -0.099 0.000 0.054 |
| F5 | 0.046 -0.002 0.014 | -0.005 -0.002 -0.012 | -0.023 0.107 0.001 | -0.014 0.006 0.014 | -0.064 0.067 -0.006 |
| F6 | 0.046 0.002 0.014 | -0.005 0.002 -0.012 | 0.023 0.107 -0.001 | -0.014 -0.006 0.014 | -0.064 -0.067 -0.006 |
| F7 | 0.008 0.000 0.026 | 0.046 0.000 0.003 | 0.000 0.126 0.000 | 0.096 0.000 0.192 | -0.099 0.000 0.054 |
| F8 | 0.047 -0.003 0.008 | -0.016 -0.001 0.014 | -0.018 0.113 -0.007 | -0.031 0.144 -0.087 | -0.113 0.003 0.045 |
| F9 | -0.046 -0.002 -0.014 | -0.005 0.002 -0.012 | -0.023 -0.107 0.001 | -0.014 -0.006 0.014 | -0.064 -0.067 -0.006 |
| F10 | -0.047 0.003 -0.008 | -0.016 -0.001 0.014 | 0.018 -0.113 0.007 | -0.031 0.144 -0.087 | -0.113 0.003 0.045 |
| F11 | -0.047 -0.003 -0.008 | -0.016 0.001 0.014 | -0.018 -0.113 -0.007 | -0.031 -0.144 -0.087 | -0.113 -0.003 0.045 |
| F12 | -0.046 0.002 -0.014 | -0.005 -0.002 -0.012 | 0.023 -0.107 -0.001 | -0.014 0.006 0.014 | -0.064 0.067 -0.006 |
| F13 | 0.047 0.003 0.008 | -0.016 0.001 0.014 | 0.018 0.113 0.007 | -0.031 -0.144 -0.087 | -0.113 -0.003 0.045 |
| F14 | -0.056 0.000 0.013 | -0.011 0.000 0.017 | 0.000 -0.044 0.000 | -0.044 0.000 -0.045 | 0.269 0.000 0.157 |
| F15 | 0.000 0.000 0.000 | -0.027 -0.002 -0.002 | 0.000 0.000 0.000 | 0.121 0.255 -0.255 | 0.099 0.153 -0.132 |
| F16 | 0.000 0.000 0.000 | -0.027 0.002 -0.002 | 0.000 0.000 0.000 | 0.121 -0.255 -0.255 | 0.099 -0.153 -0.132 |
| F17 | 0.016 0.000 0.027 | -0.043 0.000 0.000 | 0.000 0.105 0.000 | -0.072 0.000 -0.093 | -0.003 0.000 0.117 |
| F18 | -0.016 0.000 -0.027 | -0.043 0.000 0.000 | 0.000 -0.105 0.000 | -0.072 0.000 -0.093 | -0.003 0.000 0.117 |
| Mg1 | 0.038 0.000 0.025 | -0.035 0.000 -0.005 | 0.000 0.062 0.000 | -0.086 0.000 0.283 | -0.278 0.000 0.059 |
| Mg2 | -0.038 0.000 -0.025 | -0.035 0.000 -0.005 | 0.000 -0.062 0.000 | -0.086 0.000 0.283 | -0.278 0.000 0.059 |
| Ni1 | 0.077 0.000 0.050 | -0.016 0.000 -0.002 | 0.000 0.274 0.000 | 0.124 0.000 -0.036 | 0.215 0.000 -0.111 |
| Ni2 | -0.077 0.000 -0.050 | -0.016 0.000 -0.002 | 0.000 -0.274 0.000 | 0.124 0.000 -0.036 | 0.215 0.000 -0.111 |
| Zn1 | -0.069 0.000 -0.041 | 0.053 0.000 0.043 | 0.000 -0.112 0.000 | -0.026 0.000 -0.064 | -0.055 0.000 0.049 |
| Zn2 | 0.069 0.000 0.041 | 0.053 0.000 0.043 | 0.000 0.112 0.000 | -0.026 0.000 -0.064 | -0.055 0.000 0.049 |
| Cs1 | 0.606 0.000 -0.286 | -0.016 0.000 0.036 | 0.000 0.182 0.000 | -0.004 0.000 -0.002 | -0.009 0.000 0.006 |
| Cs2 | 0.056 0.000 0.081 | 0.495 0.000 -0.109 | 0.000 0.413 0.000 | 0.000 0.000 -0.023 | 0.007 0.000 -0.002 |
| Cs3 | -0.056 0.000 -0.081 | 0.495 0.000 -0.109 | 0.000 -0.413 0.000 | 0.000 0.000 -0.023 | 0.007 0.000 -0.002 |
| Cs4 | -0.606 0.000 0.286 | -0.016 0.000 0.036 | 0.000 -0.182 0.000 | -0.004 0.000 -0.002 | -0.009 0.000 0.006 |
| Cs5 | -0.065 0.000 -0.073 | -0.476 0.000 0.032 | 0.000 -0.354 0.000 | 0.005 0.000 0.020 | 0.013 0.000 -0.007 |
| Cs6 | 0.065 0.000 0.073 | -0.476 0.000 0.032 | 0.000 0.354 0.000 | 0.005 0.000 0.020 | 0.013 0.000 -0.007 |

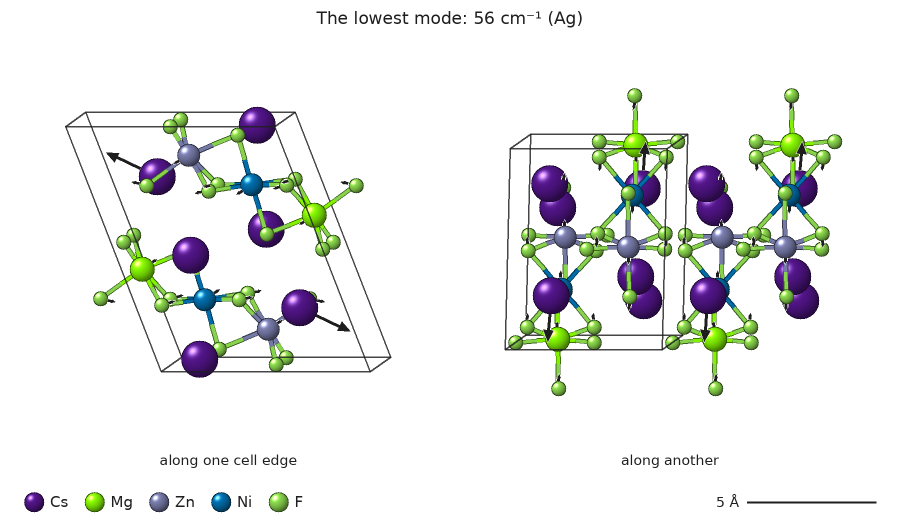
The lowest mode of ordering S5 (P2_1/m), at 56 cm⁻¹ (Ag). Its kinetic energy and motion: Cs 94%. The arrows give the atoms' displacements, much enlarged and seen along two edges of the cell. Those under 15% of the largest are left out.

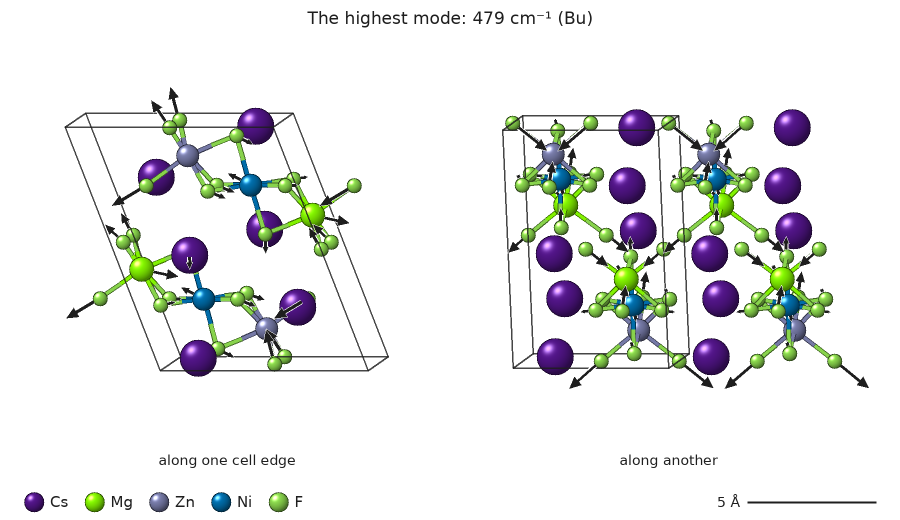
The highest mode of ordering S5 (P2_1/m), at 479 cm⁻¹ (Bu). Its kinetic energy and motion: F 71%, Mg 16%; stretches Mg–F. The arrows give the atoms' displacements, much enlarged and seen along two edges of the cell. Those under 15% of the largest are left out.

#### Convergence and error bars

To test the settings, a mode was frozen in, by 0.03 Å for the atom that moves most, in both senses. The table has its normal coordinate Q in Å √amu, and the returned forces projected on it, in eV/(Å √amu). The frequency is 521.47 times the root of (F₋ − F₊)/2Q.

| Mode | k-mesh | Cutoff (eV) | Q | F₊ | F₋ | cm⁻¹ |
| --- | --- | --- | --- | --- | --- | --- |
| 92 cm⁻¹ (Bu) | 4×3×3 | 500 | 0.71275 | -0.022339 | 0.022339 | 92.32 |
| 92 cm⁻¹ (Bu) | 6×5×4 | 500 | 0.71275 | -0.022339 | 0.022339 | 92.32 |
| 92 cm⁻¹ (Bu) | 4×3×3 | 650 | 0.71275 | -0.022401 | 0.022402 | 92.45 |
| 479 cm⁻¹ (Bu) | 4×3×3 | 500 | 0.35784 | -0.303223 | 0.303223 | 480.03 |
| 479 cm⁻¹ (Bu) | 6×5×4 | 500 | 0.35784 | -0.303223 | 0.303223 | 480.03 |
| 479 cm⁻¹ (Bu) | 4×3×3 | 650 | 0.35784 | -0.302997 | 0.302997 | 479.85 |

So the mode at 92 cm⁻¹ (Bu) moves by 0.00 for the finer mesh, 0.13 for the higher cutoff, 0.06 for freezing the mode in place of single atoms and 0.06 for the noise in the force constants, which add in quadrature to ±0.2 cm⁻¹.

So the mode at 479 cm⁻¹ (Bu) moves by 0.00 for the finer mesh, 0.18 for the higher cutoff, 0.57 for freezing the mode in place of single atoms and 0.02 for the noise in the force constants, which add in quadrature to ±0.6 cm⁻¹.

The error bars are numerical, and rounded up. They leave out the functional's own error, which is usually the larger, and all effects of temperature.

#### Against the learned potential

The search for structures calculated the same modes in its learned interatomic potential, which is neither PET-MAD nor PET-OMat, and returned the frequencies in the last column.

| Place | DFT (cm⁻¹) | Potential (cm⁻¹) |
| --- | --- | --- |
| 1 | 56 | 53 |
| 2 | 64 | 63 |
| 3 | 65 | 64 |
| 4 | 66 | 64 |
| 5 | 66 | 65 |
| 6 | 69 | 66 |
| 7 | 73 | 71 |
| 8 | 73 | 71 |
| 9 | 75 | 73 |
| 10 | 78 | 77 |
| 11 | 79 | 78 |
| 12 | 81 | 80 |
| 13 | 81 | 81 |
| 14 | 88 | 85 |
| 15 | 89 | 88 |
| 16 | 92 | 90 |
| 17 | 103 | 101 |
| 18 | 105 | 105 |
| 19 | 114 | 112 |
| 20 | 114 | 112 |
| 21 | 118 | 116 |
| 22 | 119 | 119 |
| 23 | 121 | 120 |
| 24 | 125 | 123 |
| 25 | 141 | 136 |
| 26 | 142 | 140 |
| 27 | 144 | 141 |
| 28 | 149 | 149 |
| 29 | 153 | 151 |
| 30 | 154 | 155 |
| 31 | 161 | 161 |
| 32 | 167 | 167 |
| 33 | 172 | 171 |
| 34 | 179 | 180 |
| 35 | 180 | 180 |
| 36 | 182 | 183 |
| 37 | 190 | 189 |
| 38 | 192 | 191 |
| 39 | 197 | 199 |
| 40 | 201 | 203 |
| 41 | 206 | 210 |
| 42 | 210 | 213 |
| 43 | 221 | 225 |
| 44 | 222 | 226 |
| 45 | 223 | 226 |
| 46 | 224 | 227 |
| 47 | 231 | 235 |
| 48 | 241 | 244 |
| 49 | 246 | 250 |
| 50 | 251 | 255 |
| 51 | 255 | 260 |
| 52 | 256 | 260 |
| 53 | 256 | 260 |
| 54 | 264 | 266 |
| 55 | 265 | 266 |
| 56 | 271 | 275 |
| 57 | 277 | 278 |
| 58 | 280 | 282 |
| 59 | 280 | 283 |
| 60 | 283 | 289 |
| 61 | 299 | 304 |
| 62 | 304 | 310 |
| 63 | 307 | 312 |
| 64 | 317 | 320 |
| 65 | 323 | 328 |
| 66 | 328 | 330 |
| 67 | 334 | 340 |
| 68 | 339 | 343 |
| 69 | 354 | 355 |
| 70 | 357 | 360 |
| 71 | 362 | 364 |
| 72 | 365 | 368 |
| 73 | 379 | 381 |
| 74 | 383 | 385 |
| 75 | 388 | 390 |
| 76 | 401 | 404 |
| 77 | 402 | 407 |
| 78 | 405 | 407 |
| 79 | 413 | 408 |
| 80 | 414 | 421 |
| 81 | 433 | 437 |
| 82 | 442 | 449 |
| 83 | 444 | 450 |
| 84 | 446 | 453 |
| 85 | 452 | 456 |
| 86 | 461 | 465 |
| 87 | 479 | 487 |

Paired in order of frequency, the learned potential's 87 optical modes differ from DFT's by 3 cm⁻¹ in root mean square, and by 8 at most. Above 100 cm⁻¹ the potential is 0.8% higher at the median. Its lowest is 53 cm⁻¹ and its highest 487. Each method is on its own relaxed cell.

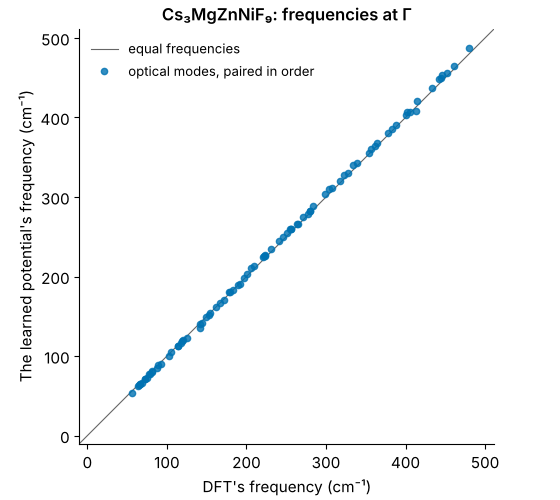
The optical frequencies at Γ of ordering S5 (P2_1/m), in the learned potential against DFT, paired in order of frequency and not by symmetry. An imaginary frequency is drawn as negative.

### Ordering F1-200 (P1)

#### The relaxed cell

A calculation with spin can converge on a state that isn't the lowest. With a U, here 3.97 eV on Ni, several fillings of a partly filled shell can each be self-consistent too. So a single point in r²SCAN+rVV10+U came before the relaxation, on a coarse k-mesh and with scf.lower_state_search set to standard. At that setting our DFT code can try other magnetic orders of the same cell and keep a lower one. It doesn't always try any, and no setting proves that a state is the lowest.

That run ended at an energy of -141795.2228 eV, with a net moment of 8.00 μB in its cell. The relaxed cell has a net moment of 8.00 μB, with parallel moments on 4 Ni.

Frequencies are curvatures of the energy at its minimum, and a low one moves a lot with a small error in the structure. So the cell and the atoms were relaxed again with the settings that give the forces: r²SCAN+rVV10 with a Hubbard U of 3.97 eV on Ni in our DFT code, with projector-augmented waves up to 500 eV and a mesh of 3×3×2 k-points through Γ. All the runs here are without spin–orbit coupling. Our DFT code's steps follow, between which the energy can also shift slightly as the basis follows the cell. The aim was forces under 0.004 eV/Å and stresses under 0.01 GPa.

| Step | Energy above the lowest (meV/atom) | Largest force component (eV/Å) | Pressure (GPa) |
| --- | --- | --- | --- |
| 1 | 0.149 | 0.0826 | 0.275 |
| 2 | 0.074 | 0.0615 | 0.127 |
| 3 | 0.038 | 0.0191 | -0.012 |
| 4 | 0.030 | 0.0111 | -0.001 |
| 5 | 0.030 | 0.0007 | 0.000 |
| 6 | 0.000 | 0.0007 | -0.002 |

The volume went from 15.848 to 15.895 Å³ per atom. The total energy at rest is -2363.2539 eV per atom, which compares only with runs of the same build and settings and the same U. The space group is P1 and the point group 1. The gap on this mesh is 5.83 eV. The primitive cell that it returned, averaged over that symmetry, has these vectors, as rows in Å. They fix the Cartesian axes x, y and z of every tensor below:

```
 8.1858  -0.0016   0.0016
 2.2781  10.3251  -0.0002
 3.6324   1.0034  11.2842
```

| Atom | Fractional coordinates in the primitive cell | Moment (μB) |
| --- | --- | --- |
| F1 | 0.99707 0.99973 0.50220 | 0.00 |
| F2 | 0.25189 0.99984 0.24730 | 0.00 |
| F3 | 0.12429 0.25290 0.37451 | 0.00 |
| F4 | 0.03006 0.89914 0.15129 | 0.03 |
| F5 | 0.74198 0.89950 0.43933 | 0.03 |
| F6 | 0.38648 0.61252 0.79557 | 0.03 |
| F7 | 0.97018 0.10021 0.84805 | 0.03 |
| F8 | 0.25847 0.10201 0.56340 | 0.03 |
| F9 | 0.61631 0.38589 0.20630 | 0.03 |
| F10 | 0.24714 0.49975 0.25187 | 0.00 |
| F11 | 0.50083 0.49840 1.00013 | 0.02 |
| F12 | 0.37491 0.75334 0.12478 | 0.00 |
| F13 | 0.27672 0.39654 0.90362 | 0.03 |
| F14 | 0.99173 0.39923 0.18824 | 0.03 |
| F15 | 0.63454 0.11272 0.54576 | 0.03 |
| F16 | 0.22493 0.60280 0.59602 | 0.00 |
| F17 | 0.50860 0.60221 0.31432 | 0.03 |
| F18 | 0.86459 0.88692 0.95492 | 0.03 |
| F19 | 0.50013 0.99949 0.99926 | 0.00 |
| F20 | 0.74889 0.99940 0.75058 | 0.00 |
| F21 | 0.62504 0.24648 0.87524 | 0.02 |
| F22 | 0.52792 0.89917 0.65216 | 0.03 |
| F23 | 0.24221 0.89879 0.93795 | 0.03 |
| F24 | 0.88532 0.61254 0.29502 | 0.03 |
| F25 | 0.47504 0.10190 0.34752 | 0.03 |
| F26 | 0.75747 0.10012 0.06132 | 0.03 |
| F27 | 0.11568 0.38526 0.70428 | 0.00 |
| F28 | 0.75008 0.49851 0.75044 | 0.02 |
| F29 | 0.00119 0.49988 0.49730 | 0.00 |
| F30 | 0.87418 0.75342 0.62496 | 0.00 |
| F31 | 0.77870 0.39915 0.40178 | 0.03 |
| F32 | 0.49388 0.39650 0.68685 | 0.03 |
| F33 | 0.13532 0.11242 0.04421 | 0.03 |
| F34 | 0.72453 0.60205 0.09793 | 0.03 |
| F35 | 0.00711 0.60259 0.81345 | 0.00 |
| F36 | 0.36671 0.88593 0.45549 | 0.03 |
| Zn1 | 0.47207 0.56264 0.15882 | 0.00 |
| Zn2 | 0.24889 0.49982 0.74961 | 0.00 |
| Zn3 | 0.22252 0.06206 0.40734 | 0.00 |
| Zn4 | 0.97328 0.56271 0.65624 | 0.00 |
| Mg1 | 0.27563 0.94038 0.08964 | 0.00 |
| Mg2 | 0.72463 0.05904 0.90835 | 0.00 |
| Mg3 | 0.77220 0.94056 0.59298 | 0.00 |
| Mg4 | 0.02324 0.43954 0.34086 | 0.00 |
| Ni1 | 0.52209 0.43667 0.84092 | 1.77 |
| Ni2 | 0.49953 0.00045 0.49999 | 1.75 |
| Ni3 | 0.74952 0.50042 0.25000 | 1.75 |
| Ni4 | -0.00033 0.99969 0.99972 | 1.75 |
| Cs1 | 0.85368 0.14367 0.28389 | 0.00 |
| Cs2 | 0.62576 0.74669 0.87545 | 0.00 |
| Cs3 | 0.14830 0.85677 0.71584 | 0.00 |
| Cs4 | 0.10345 0.64398 0.03480 | 0.00 |
| Cs5 | 0.87549 0.25069 0.62579 | 0.00 |
| Cs6 | 0.39887 0.35556 0.46515 | 0.00 |
| Cs7 | 0.35115 0.14318 0.78437 | 0.00 |
| Cs8 | 0.12594 0.75117 0.37513 | 0.00 |
| Cs9 | 0.64904 0.85612 0.21660 | 0.00 |
| Cs10 | 0.60457 0.64410 0.53458 | 0.00 |
| Cs11 | 0.37663 0.25073 0.12491 | 0.00 |
| Cs12 | 0.89345 0.35600 0.96562 | 0.00 |

The spins are collinear and parallel, with 8.0 μB in the cell: parallel moments on 4 Ni; the magnetic calculations found this polymorph's lowest order in another arrangement of its atoms, so it isn't used here.

The U is the same as in the magnetic calculations, where it is calculated by linear response. A U belongs to its program's projectors, so this one is our DFT code's alone.

#### Displaced cells and force constants

Each atom that symmetry doesn't relate to an earlier one was moved by 0.015 Å, in as many directions as its site's symmetry needs, and in both senses unless symmetry turns one into the other. That takes 360 cells, where there would be 360 without symmetry. Our DFT code returned these energies in eV (at zero smearing) and forces along x, y and z in eV/Å, with the shifts in Å:

```
at rest; energy -141795.231938
F1 0.00007 -0.00004 -0.00006
F2 0.00003 0.00006 -0.00005
F3 0.00001 0.00015 -0.00004
F4 -0.00003 0.00002 -0.00009
F5 0.00006 0.00014 0.00010
F6 -0.00016 0.00007 0.00014
F7 -0.00009 0.00002 0.00025
F8 -0.00010 -0.00004 -0.00004
F9 -0.00009 0.00000 -0.00023
F10 0.00026 0.00007 -0.00040
F11 -0.00012 -0.00012 -0.00028
F12 0.00011 -0.00007 -0.00011
F13 -0.00028 0.00003 0.00011
F14 0.00010 -0.00007 -0.00026
F15 -0.00002 -0.00020 0.00000
F16 -0.00004 -0.00024 0.00047
F17 0.00004 -0.00005 -0.00038
F18 -0.00008 -0.00007 0.00000
F19 0.00017 0.00003 -0.00013
F20 -0.00008 0.00009 0.00036
F21 -0.00012 -0.00012 0.00001
F22 0.00013 0.00003 0.00004
F23 0.00003 -0.00001 0.00015
F24 0.00002 -0.00004 -0.00017
F25 -0.00009 0.00002 -0.00035
F26 -0.00004 0.00010 0.00002
F27 -0.00009 0.00014 0.00018
F28 -0.00028 -0.00010 0.00033
F29 0.00015 -0.00009 0.00006
F30 0.00027 -0.00012 0.00018
F31 0.00022 0.00013 -0.00045
F32 -0.00022 0.00011 0.00026
F33 0.00002 0.00002 -0.00004
F34 0.00002 0.00011 -0.00039
F35 -0.00010 -0.00001 0.00030
F36 -0.00011 0.00007 -0.00013
Zn1 -0.00003 -0.00001 0.00053
Zn2 0.00038 -0.00004 -0.00072
Zn3 -0.00002 -0.00007 0.00029
Zn4 -0.00008 0.00009 -0.00053
Mg1 0.00004 -0.00007 0.00014
Mg2 -0.00005 0.00005 -0.00026
Mg3 0.00002 0.00012 -0.00015
Mg4 -0.00015 -0.00016 0.00058
Ni1 0.00037 0.00005 -0.00012
Ni2 0.00002 -0.00011 0.00014
Ni3 -0.00024 -0.00010 0.00074
Ni4 -0.00008 -0.00002 -0.00016
Cs1 0.00009 -0.00003 0.00013
Cs2 0.00006 0.00016 0.00000
Cs3 -0.00005 0.00003 -0.00024
Cs4 0.00005 0.00005 0.00016
Cs5 -0.00005 -0.00013 -0.00006
Cs6 -0.00012 0.00004 0.00009
Cs7 0.00004 -0.00004 -0.00015
Cs8 0.00002 0.00014 0.00005
Cs9 0.00004 0.00003 0.00018
Cs10 0.00018 -0.00001 -0.00005
Cs11 0.00004 -0.00010 0.00013
Cs12 -0.00005 0.00012 -0.00006

F1 moved by 0.01500 0.00000 0.00000; energy -141795.231049
F1 -0.11873 -0.02227 0.04278
F2 -0.00085 -0.00323 -0.01065
F3 -0.00093 0.01091 -0.00338
F4 -0.00062 0.00014 0.00023
F5 0.01538 0.00502 0.00441
F6 0.00019 -0.00029 0.00015
F7 -0.00066 0.00018 0.00040
F8 0.01595 0.00542 0.00824
F9 0.00039 -0.00041 -0.00020
F10 0.00060 0.00070 -0.00064
F11 0.00003 0.00000 -0.00060
F12 0.00012 -0.00061 -0.00033
F13 -0.00031 0.00007 -0.00012
F14 -0.00065 -0.00008 -0.00054
F15 0.01524 -0.00634 -0.00143
F16 -0.00070 -0.00047 0.00064
F17 0.00006 -0.00020 -0.00045
F18 -0.00062 0.00018 -0.00022
F19 0.00075 -0.00011 -0.00131
F20 -0.00003 -0.00137 -0.00668
F21 -0.00001 -0.00052 -0.00036
F22 0.00438 0.00039 -0.00057
F23 0.00025 0.00010 0.00031
F24 -0.00007 0.00015 -0.00001
F25 0.00336 0.00029 -0.00087
F26 0.00031 0.00026 0.00022
F27 -0.00033 0.00036 0.00031
F28 0.00011 0.00023 0.00000
F29 0.00007 0.00071 0.00100
F30 0.00016 0.00712 -0.00261
F31 -0.00030 -0.00016 -0.00024
F32 -0.00009 -0.00006 0.00017
F33 -0.00071 0.00032 -0.00026
F34 0.00000 0.00008 -0.00055
F35 -0.00080 -0.00008 -0.00005
F36 0.01568 -0.00971 0.00018
Zn1 -0.00035 0.00009 0.00077
Zn2 0.00045 0.00014 -0.00071
Zn3 0.03126 0.00936 -0.01846
Zn4 0.00112 -0.00240 -0.00031
Mg1 0.00112 0.00098 0.00251
Mg2 0.00064 0.00081 0.00187
Mg3 0.02837 0.00578 -0.01180
Mg4 0.00116 -0.00277 0.00072
Ni1 0.00003 0.00016 0.00022
Ni2 -0.01452 0.00044 -0.00094
Ni3 -0.00026 0.00014 0.00066
Ni4 0.00020 -0.00024 -0.00044
Cs1 0.00204 0.00078 -0.00145
Cs2 -0.00030 -0.00025 0.00102
Cs3 0.00276 0.00006 -0.00035
Cs4 0.00011 0.00008 0.00013
Cs5 0.00281 0.00111 -0.00056
Cs6 -0.00167 -0.00041 -0.00015
Cs7 -0.00138 0.00018 0.00006
Cs8 0.00292 -0.00032 -0.00136
Cs9 -0.00149 0.00038 0.00049
Cs10 -0.00124 -0.00024 -0.00027
Cs11 -0.00041 -0.00069 0.00143
Cs12 0.00002 0.00016 -0.00007

F1 moved by -0.01500 0.00000 0.00000; energy -141795.231046
F1 0.11903 0.02211 -0.04277
F2 0.00087 0.00333 0.01046
F3 0.00093 -0.01052 0.00327
F4 0.00056 -0.00010 -0.00040
F5 -0.01556 -0.00490 -0.00433
F6 -0.00052 0.00043 0.00013
F7 0.00048 -0.00013 0.00009
F8 -0.01585 -0.00533 -0.00813
F9 -0.00057 0.00041 -0.00026
F10 -0.00009 -0.00054 -0.00016
F11 -0.00028 -0.00025 0.00005
F12 0.00010 0.00048 0.00012
F13 -0.00025 0.00000 0.00034
F14 0.00086 -0.00005 0.00002
F15 -0.01557 0.00613 0.00151
F16 0.00061 -0.00001 0.00031
F17 0.00002 0.00010 -0.00032
F18 0.00046 -0.00032 0.00021
F19 -0.00041 0.00018 0.00104
F20 -0.00008 0.00154 0.00738
F21 -0.00022 0.00028 0.00036
F22 -0.00414 -0.00034 0.00070
F23 -0.00019 -0.00013 -0.00002
F24 0.00012 -0.00023 -0.00034
F25 -0.00359 -0.00024 0.00014
F26 -0.00038 -0.00006 -0.00019
F27 0.00013 -0.00007 0.00005
F28 -0.00066 -0.00045 0.00065
F29 0.00023 -0.00090 -0.00089
F30 0.00042 -0.00735 0.00297
F31 0.00075 0.00042 -0.00066
F32 -0.00033 0.00029 0.00034
F33 0.00074 -0.00029 0.00017
F34 0.00004 0.00015 -0.00022
F35 0.00059 0.00007 0.00066
F36 -0.01561 0.00960 -0.00046
Zn1 0.00031 -0.00010 0.00028
Zn2 0.00032 -0.00023 -0.00073
Zn3 -0.02808 -0.00820 0.01650
Zn4 -0.00127 0.00256 -0.00074
Mg1 -0.00104 -0.00112 -0.00224
Mg2 -0.00075 -0.00071 -0.00238
Mg3 -0.03170 -0.00672 0.01384
Mg4 -0.00147 0.00245 0.00044
Ni1 0.00071 -0.00006 -0.00046
Ni2 0.01457 -0.00066 0.00122
Ni3 -0.00023 -0.00033 0.00082
Ni4 -0.00037 0.00020 0.00012
Cs1 -0.00191 -0.00082 0.00167
Cs2 0.00041 0.00057 -0.00102
Cs3 -0.00279 -0.00003 -0.00004
Cs4 -0.00002 0.00002 0.00019
Cs5 -0.00291 -0.00139 0.00041
Cs6 0.00143 0.00048 0.00034
Cs7 0.00146 -0.00027 -0.00038
Cs8 -0.00289 0.00062 0.00148
Cs9 0.00157 -0.00032 -0.00012
Cs10 0.00160 0.00023 0.00018
Cs11 0.00049 0.00049 -0.00116
Cs12 -0.00012 0.00007 -0.00004

F1 moved by 0.00323 0.01465 0.00000; energy -141795.231461
F1 -0.04720 -0.05476 0.01601
F2 -0.00047 -0.00374 -0.00411
F3 0.00187 0.01099 -0.00507
F4 0.00015 -0.00097 0.00078
F5 0.01072 0.00008 0.00267
F6 -0.00038 0.00095 -0.00009
F7 0.00013 -0.00098 0.00105
F8 0.01054 0.00035 0.00473
F9 -0.00021 0.00082 -0.00042
F10 0.00065 0.00257 -0.00019
F11 -0.00008 0.00048 -0.00015
F12 -0.00030 -0.00019 0.00071
F13 -0.00040 0.00049 0.00004
F14 -0.00034 0.00089 -0.00086
F15 -0.00238 -0.00288 0.00050
F16 -0.00085 0.00144 -0.00045
F17 -0.00088 0.00104 0.00000
F18 -0.00017 -0.00063 -0.00030
F19 0.00027 -0.00058 -0.00033
F20 -0.00022 -0.00296 -0.00150
F21 -0.00048 -0.00010 0.00075
F22 0.00193 -0.00118 -0.00009
F23 -0.00006 -0.00064 -0.00022
F24 0.00096 0.00131 0.00014
F25 0.00119 -0.00109 -0.00049
F26 -0.00003 -0.00047 -0.00028
F27 0.00069 0.00173 0.00042
F28 0.00041 0.00233 0.00034
F29 0.00091 0.00294 0.00022
F30 0.00346 0.00960 -0.00513
F31 -0.00057 0.00175 -0.00135
F32 -0.00108 0.00122 0.00064
F33 -0.00019 -0.00050 -0.00032
F34 -0.00011 0.00055 -0.00051
F35 -0.00051 0.00090 -0.00039
F36 -0.00065 -0.00463 0.00102
Zn1 0.00048 -0.00156 -0.00006
Zn2 0.00085 -0.00203 -0.00030
Zn3 0.01341 0.01415 -0.00915
Zn4 -0.00007 -0.00593 0.00081
Mg1 0.00055 0.00169 0.00046
Mg2 0.00020 0.00164 -0.00019
Mg3 0.01104 0.01607 -0.00610
Mg4 -0.00008 -0.00567 0.00178
Ni1 0.00076 -0.00143 -0.00056
Ni2 -0.00468 0.00540 0.00087
Ni3 0.00013 -0.00184 0.00109
Ni4 -0.00025 0.00130 -0.00033
Cs1 0.00075 0.00229 -0.00013
Cs2 -0.00026 -0.00002 0.00091
Cs3 0.00112 0.00215 0.00005
Cs4 -0.00008 -0.00044 0.00010
Cs5 0.00083 0.00597 0.00175
Cs6 -0.00070 -0.00166 0.00024
Cs7 -0.00024 0.00053 -0.00076
Cs8 0.00118 0.00494 0.00098
Cs9 -0.00037 0.00070 -0.00031
Cs10 -0.00041 -0.00157 0.00007
Cs11 -0.00032 -0.00039 0.00116
Cs12 -0.00017 -0.00039 -0.00012

F1 moved by -0.00323 -0.01465 0.00000; energy -141795.231461
F1 0.04732 0.05474 -0.01609
F2 0.00052 0.00389 0.00408
F3 -0.00179 -0.01055 0.00490
F4 -0.00022 0.00103 -0.00096
F5 -0.01072 0.00024 -0.00250
F6 0.00005 -0.00080 0.00036
F7 -0.00031 0.00102 -0.00055
F8 -0.01065 -0.00046 -0.00478
F9 0.00003 -0.00084 -0.00004
F10 -0.00013 -0.00245 -0.00063
F11 -0.00017 -0.00072 -0.00040
F12 0.00054 0.00007 -0.00095
F13 -0.00016 -0.00043 0.00019
F14 0.00054 -0.00104 0.00033
F15 0.00244 0.00243 -0.00051
F16 0.00079 -0.00192 0.00141
F17 0.00098 -0.00114 -0.00077
F18 0.00000 0.00048 0.00028
F19 0.00007 0.00064 0.00007
F20 0.00008 0.00313 0.00212
F21 0.00024 -0.00016 -0.00073
F22 -0.00167 0.00126 0.00017
F23 0.00013 0.00062 0.00051
F24 -0.00092 -0.00139 -0.00049
F25 -0.00138 0.00111 -0.00021
F26 -0.00004 0.00067 0.00032
F27 -0.00086 -0.00145 -0.00005
F28 -0.00097 -0.00252 0.00033
F29 -0.00061 -0.00313 -0.00010
F30 -0.00301 -0.01000 0.00562
F31 0.00101 -0.00150 0.00044
F32 0.00064 -0.00099 -0.00012
F33 0.00022 0.00053 0.00025
F34 0.00015 -0.00032 -0.00026
F35 0.00032 -0.00091 0.00101
F36 0.00035 0.00484 -0.00128
Zn1 -0.00055 0.00156 0.00113
Zn2 -0.00008 0.00195 -0.00114
Zn3 -0.01256 -0.01431 0.00909
Zn4 -0.00011 0.00612 -0.00189
Mg1 -0.00049 -0.00186 -0.00019
Mg2 -0.00031 -0.00152 -0.00032
Mg3 -0.01186 -0.01594 0.00637
Mg4 -0.00021 0.00536 -0.00059
Ni1 0.00000 0.00152 0.00031
Ni2 0.00473 -0.00563 -0.00060
Ni3 -0.00061 0.00165 0.00040
Ni4 0.00008 -0.00134 0.00001
Cs1 -0.00058 -0.00232 0.00037
Cs2 0.00038 0.00033 -0.00092
Cs3 -0.00122 -0.00211 -0.00050
Cs4 0.00018 0.00054 0.00022
Cs5 -0.00092 -0.00575 -0.00162
Cs6 0.00045 0.00177 -0.00006
Cs7 0.00031 -0.00061 0.00046
Cs8 -0.00114 -0.00509 -0.00111
Cs9 0.00045 -0.00066 0.00065
Cs10 0.00078 0.00153 -0.00016
Cs11 0.00039 0.00020 -0.00090
Cs12 0.00007 0.00063 0.00000

F1 moved by 0.00458 0.00127 0.01423; energy -141795.231624
F1 0.00243 -0.00447 -0.04451
F2 -0.00230 0.00228 0.00862
F3 -0.00105 -0.00527 -0.00038
F4 0.00058 0.00042 0.00194
F5 0.00720 0.00228 -0.00165
F6 0.00025 -0.00093 0.00049
F7 0.00056 0.00046 0.00233
F8 0.00509 0.00128 -0.00309
F9 0.00032 -0.00096 0.00015
F10 0.00011 0.00053 0.00018
F11 -0.00007 -0.00008 0.00099
F12 -0.00007 0.00057 0.00105
F13 -0.00033 -0.00011 0.00091
F14 0.00011 -0.00083 0.00026
F15 -0.00071 -0.00047 -0.00346
F16 -0.00003 -0.00074 -0.00078
F17 -0.00045 0.00024 -0.00052
F18 0.00021 0.00008 0.00182
F19 -0.00055 0.00015 0.00190
F20 -0.00404 0.00146 0.00858
F21 -0.00034 0.00048 0.00118
F22 -0.00022 0.00005 -0.00157
F23 0.00038 0.00051 0.00202
F24 0.00040 0.00022 -0.00019
F25 -0.00002 -0.00001 -0.00170
F26 0.00024 0.00059 0.00184
F27 0.00034 0.00042 0.00015
F28 -0.00043 0.00046 0.00090
F29 0.00054 0.00027 -0.00196
F30 -0.00149 -0.00457 -0.00041
F31 0.00016 -0.00035 -0.00163
F32 -0.00072 0.00042 0.00012
F33 0.00035 0.00019 0.00173
F34 -0.00004 0.00001 0.00040
F35 -0.00012 -0.00079 0.00081
F36 -0.00166 0.00127 -0.00367
Zn1 0.00027 -0.00017 -0.00083
Zn2 0.00028 0.00056 -0.00080
Zn3 -0.00278 -0.00152 0.01439
Zn4 -0.00050 0.00117 0.00059
Mg1 -0.00028 -0.00130 -0.00433
Mg2 -0.00025 -0.00119 -0.00482
Mg3 0.00023 0.00000 0.01532
Mg4 -0.00060 0.00090 0.00161
Ni1 0.00066 -0.00009 -0.00134
Ni2 -0.00147 0.00139 0.00422
Ni3 -0.00032 0.00038 0.00063
Ni4 -0.00086 -0.00055 -0.00349
Cs1 0.00019 0.00048 0.00145
Cs2 0.00048 0.00075 -0.00133
Cs3 -0.00024 0.00036 0.00135
Cs4 -0.00004 0.00019 -0.00125
Cs5 -0.00005 0.00175 0.00342
Cs6 -0.00019 0.00009 0.00146
Cs7 0.00016 -0.00062 -0.00083
Cs8 0.00017 0.00246 0.00375
Cs9 0.00016 -0.00058 -0.00067
Cs10 0.00005 -0.00018 0.00137
Cs11 0.00046 0.00047 -0.00128
Cs12 -0.00016 0.00022 -0.00145

F1 moved by -0.00458 -0.00127 -0.01423; energy -141795.231626
F1 -0.00231 0.00440 0.04430
F2 0.00243 -0.00216 -0.00880
F3 0.00109 0.00553 0.00034
F4 -0.00064 -0.00038 -0.00211
F5 -0.00713 -0.00201 0.00189
F6 -0.00057 0.00105 -0.00021
F7 -0.00073 -0.00040 -0.00183
F8 -0.00527 -0.00135 0.00291
F9 -0.00052 0.00097 -0.00061
F10 0.00041 -0.00039 -0.00097
F11 -0.00018 -0.00017 -0.00154
F12 0.00030 -0.00071 -0.00127
F13 -0.00023 0.00017 -0.00069
F14 0.00010 0.00069 -0.00078
F15 0.00077 0.00004 0.00345
F16 -0.00005 0.00025 0.00172
F17 0.00053 -0.00034 -0.00025
F18 -0.00037 -0.00023 -0.00181
F19 0.00089 -0.00009 -0.00216
F20 0.00379 -0.00128 -0.00775
F21 0.00010 -0.00072 -0.00117
F22 0.00049 0.00003 0.00163
F23 -0.00031 -0.00053 -0.00172
F24 -0.00035 -0.00029 -0.00015
F25 -0.00017 0.00004 0.00101
F26 -0.00031 -0.00039 -0.00181
F27 -0.00053 -0.00014 0.00021
F28 -0.00012 -0.00066 -0.00025
F29 -0.00024 -0.00045 0.00207
F30 0.00202 0.00436 0.00074
F31 0.00029 0.00061 0.00073
F32 0.00029 -0.00019 0.00039
F33 -0.00031 -0.00015 -0.00182
F34 0.00008 0.00022 -0.00117
F35 -0.00009 0.00077 -0.00021
F36 0.00135 -0.00107 0.00341
Zn1 -0.00032 0.00016 0.00188
Zn2 0.00049 -0.00064 -0.00063
Zn3 0.00287 0.00142 -0.01370
Zn4 0.00035 -0.00101 -0.00163
Mg1 0.00035 0.00116 0.00462
Mg2 0.00014 0.00127 0.00428
Mg3 -0.00029 0.00021 -0.01563
Mg4 0.00029 -0.00120 -0.00045
Ni1 0.00009 0.00018 0.00110
Ni2 0.00152 -0.00161 -0.00394
Ni3 -0.00017 -0.00058 0.00085
Ni4 0.00069 0.00051 0.00316
Cs1 -0.00013 -0.00043 -0.00139
Cs2 -0.00037 -0.00043 0.00133
Cs3 0.00026 -0.00040 -0.00162
Cs4 0.00014 -0.00009 0.00156
Cs5 -0.00005 -0.00186 -0.00349
Cs6 -0.00004 0.00001 -0.00128
Cs7 -0.00009 0.00053 0.00053
Cs8 -0.00011 -0.00234 -0.00372
Cs9 -0.00008 0.00064 0.00100
Cs10 0.00030 0.00014 -0.00145
Cs11 -0.00038 -0.00068 0.00154
Cs12 0.00006 0.00000 0.00134

F2 moved by 0.01500 0.00000 0.00000; energy -141795.231566
F1 -0.00075 -0.00035 -0.00227
F2 -0.04961 -0.01608 -0.03038
F3 -0.00199 0.00188 0.00003
F4 0.01077 0.00498 0.00604
F5 0.00208 0.00009 -0.00012
F6 -0.00026 0.00012 0.00021
F7 0.00045 -0.00015 0.00089
F8 -0.00058 0.00053 0.00108
F9 0.00071 -0.00068 0.00004
F10 0.00017 0.00087 -0.00003
F11 0.00017 0.00042 -0.00047
F12 -0.00193 0.00059 -0.00002
F13 -0.00065 0.00016 -0.00014
F14 -0.00033 -0.00060 -0.00025
F15 0.00109 0.00017 -0.00013
F16 -0.00043 -0.00009 0.00015
F17 -0.00044 -0.00056 -0.00039
F18 0.00115 0.00030 -0.00010
F19 -0.00019 -0.00025 -0.00386
F20 0.00011 0.00005 0.00005
F21 0.00014 -0.00006 -0.00037
F22 0.00061 -0.00013 0.00062
F23 -0.00040 0.00067 0.00157
F24 0.00082 -0.00067 0.00009
F25 0.01083 0.00448 0.00438
F26 0.00205 0.00006 -0.00019
F27 -0.00017 0.00021 0.00025
F28 -0.00009 -0.00012 0.00028
F29 0.00044 0.00049 -0.00022
F30 0.00054 -0.00013 -0.00023
F31 0.00013 -0.00050 -0.00064
F32 -0.00026 0.00009 0.00029
F33 0.00241 -0.00255 0.00683
F34 -0.00009 -0.00054 -0.00053
F35 -0.00013 -0.00004 0.00034
F36 0.00239 -0.00339 0.00603
Zn1 0.00031 -0.00031 0.00037
Zn2 0.00060 -0.00014 -0.00067
Zn3 0.01032 0.00376 0.00875
Zn4 -0.00015 -0.00011 -0.00010
Mg1 0.01455 0.00310 0.00769
Mg2 -0.00148 -0.00007 0.00054
Mg3 -0.00116 0.00011 0.00058
Mg4 0.00018 -0.00057 0.00053
Ni1 0.00035 -0.00013 0.00021
Ni2 -0.00304 0.00005 -0.00282
Ni3 -0.00056 0.00097 0.00062
Ni4 -0.00336 0.00014 -0.00331
Cs1 0.00003 0.00044 0.00108
Cs2 0.00020 0.00030 0.00014
Cs3 0.00025 0.00006 -0.00081
Cs4 -0.00029 -0.00063 -0.00002
Cs5 0.00012 -0.00009 -0.00001
Cs6 -0.00047 -0.00063 -0.00006
Cs7 0.00038 -0.00005 -0.00072
Cs8 0.00226 0.00157 -0.00027
Cs9 0.00046 0.00008 0.00072
Cs10 -0.00018 0.00051 -0.00033
Cs11 0.00239 0.00172 -0.00055
Cs12 -0.00045 0.00065 -0.00037

F2 moved by -0.01500 0.00000 0.00000; energy -141795.231565
F1 0.00097 0.00029 0.00211
F2 0.04975 0.01627 0.03042
F3 0.00203 -0.00165 -0.00012
F4 -0.01103 -0.00506 -0.00638
F5 -0.00195 0.00019 0.00034
F6 -0.00006 0.00002 0.00007
F7 -0.00063 0.00020 -0.00040
F8 0.00035 -0.00061 -0.00117
F9 -0.00090 0.00069 -0.00050
F10 0.00034 -0.00073 -0.00077
F11 -0.00041 -0.00066 -0.00008
F12 0.00216 -0.00064 -0.00017
F13 0.00009 -0.00010 0.00037
F14 0.00055 0.00046 -0.00027
F15 -0.00111 -0.00057 0.00014
F16 0.00036 -0.00040 0.00080
F17 0.00051 0.00045 -0.00038
F18 -0.00131 -0.00044 0.00008
F19 0.00050 0.00031 0.00362
F20 -0.00027 0.00013 0.00066
F21 -0.00038 -0.00019 0.00038
F22 -0.00036 0.00019 -0.00053
F23 0.00048 -0.00069 -0.00128
F24 -0.00076 0.00058 -0.00042
F25 -0.01086 -0.00433 -0.00493
F26 -0.00213 0.00014 0.00020
F27 -0.00001 0.00007 0.00011
F28 -0.00047 -0.00009 0.00037
F29 -0.00014 -0.00068 0.00033
F30 0.00000 -0.00011 0.00059
F31 0.00033 0.00076 -0.00026
F32 -0.00017 0.00014 0.00023
F33 -0.00234 0.00261 -0.00698
F34 0.00012 0.00076 -0.00025
F35 -0.00008 0.00003 0.00027
F36 -0.00266 0.00353 -0.00624
Zn1 -0.00034 0.00028 0.00069
Zn2 0.00017 0.00006 -0.00076
Zn3 -0.01053 -0.00388 -0.00810
Zn4 0.00000 0.00028 -0.00095
Mg1 -0.01439 -0.00334 -0.00761
Mg2 0.00139 0.00016 -0.00106
Mg3 0.00117 0.00012 -0.00087
Mg4 -0.00050 0.00027 0.00063
Ni1 0.00039 0.00023 -0.00046
Ni2 0.00310 -0.00025 0.00307
Ni3 0.00007 -0.00117 0.00086
Ni4 0.00318 -0.00020 0.00303
Cs1 -0.00008 -0.00038 -0.00078
Cs2 -0.00008 0.00001 -0.00015
Cs3 -0.00036 0.00000 0.00035
Cs4 0.00038 0.00073 0.00034
Cs5 -0.00022 -0.00016 -0.00012
Cs6 0.00024 0.00072 0.00024
Cs7 -0.00031 -0.00004 0.00041
Cs8 -0.00223 -0.00135 0.00040
Cs9 -0.00013 -0.00014 -0.00039
Cs10 0.00055 -0.00054 0.00024
Cs11 -0.00230 -0.00185 0.00079
Cs12 0.00035 -0.00042 0.00026

F2 moved by 0.00323 0.01465 0.00000; energy -141795.231460
F1 -0.00329 -0.00321 0.00302
F2 -0.02647 -0.05959 -0.03639
F3 -0.00147 0.01194 0.00311
F4 0.00881 0.00035 0.00517
F5 0.00113 -0.00157 -0.00062
F6 -0.00016 0.00060 0.00017
F7 0.00013 -0.00062 0.00082
F8 0.00033 -0.00051 0.00136
F9 0.00052 0.00179 -0.00021
F10 0.00103 0.00312 -0.00045
F11 0.00053 0.00234 -0.00016
F12 -0.00071 0.01070 0.00434
F13 -0.00067 0.00080 -0.00076
F14 -0.00104 0.00171 -0.00056
F15 0.00018 -0.00051 0.00059
F16 -0.00050 0.00055 -0.00051
F17 -0.00108 0.00169 -0.00069
F18 0.00014 -0.00045 0.00069
F19 -0.00142 -0.00271 0.00157
F20 -0.00013 -0.00036 0.00096
F21 0.00015 -0.00039 -0.00074
F22 0.00038 -0.00064 0.00060
F23 0.00076 -0.00046 0.00206
F24 0.00078 0.00166 -0.00011
F25 0.01033 0.00043 0.00328
F26 0.00095 -0.00154 -0.00050
F27 -0.00008 0.00072 0.00020
F28 -0.00005 0.00046 0.00018
F29 0.00074 0.00236 -0.00023
F30 0.00056 -0.00054 -0.00063
F31 -0.00036 0.00134 -0.00064
F32 -0.00033 0.00051 0.00031
F33 -0.00205 -0.00302 -0.00202
F34 -0.00059 0.00124 -0.00045
F35 -0.00021 0.00038 0.00036
F36 -0.00052 -0.00488 -0.00105
Zn1 0.00062 -0.00634 0.00059
Zn2 0.00067 -0.00108 -0.00025
Zn3 0.00448 0.01614 0.01455
Zn4 -0.00030 -0.00113 0.00038
Mg1 0.00532 0.01716 0.00986
Mg2 -0.00004 0.00177 -0.00063
Mg3 0.00030 0.00198 -0.00049
Mg4 0.00047 -0.00600 0.00077
Ni1 0.00019 -0.00110 0.00055
Ni2 -0.00153 0.00300 -0.00223
Ni3 0.00034 -0.00272 0.00090
Ni4 -0.00123 0.00320 -0.00258
Cs1 -0.00017 0.00253 0.00098
Cs2 0.00032 -0.00024 -0.00104
Cs3 0.00004 0.00061 -0.00075
Cs4 -0.00044 -0.00169 -0.00052
Cs5 0.00027 -0.00065 -0.00115
Cs6 -0.00067 -0.00179 -0.00049
Cs7 0.00012 0.00043 -0.00056
Cs8 0.00193 0.00487 -0.00033
Cs9 0.00057 0.00222 0.00092
Cs10 0.00007 -0.00034 0.00042
Cs11 0.00245 0.00577 -0.00130
Cs12 -0.00012 -0.00030 0.00031

F2 moved by -0.00323 -0.01465 0.00000; energy -141795.231457
F1 0.00348 0.00314 -0.00321
F2 0.02654 0.05977 0.03623
F3 0.00148 -0.01149 -0.00310
F4 -0.00897 -0.00027 -0.00540
F5 -0.00102 0.00186 0.00082
F6 -0.00017 -0.00045 0.00010
F7 -0.00030 0.00066 -0.00032
F8 -0.00055 0.00041 -0.00146
F9 -0.00070 -0.00180 -0.00024
F10 -0.00052 -0.00298 -0.00035
F11 -0.00077 -0.00257 -0.00041
F12 0.00095 -0.01101 -0.00468
F13 0.00011 -0.00074 0.00097
F14 0.00124 -0.00185 0.00003
F15 -0.00021 0.00011 -0.00060
F16 0.00043 -0.00104 0.00147
F17 0.00118 -0.00179 -0.00008
F18 -0.00030 0.00031 -0.00069
F19 0.00172 0.00278 -0.00176
F20 -0.00004 0.00053 -0.00025
F21 -0.00038 0.00014 0.00074
F22 -0.00013 0.00070 -0.00052
F23 -0.00070 0.00045 -0.00177
F24 -0.00075 -0.00173 -0.00024
F25 -0.01041 -0.00041 -0.00394
F26 -0.00102 0.00173 0.00054
F27 -0.00010 -0.00045 0.00017
F28 -0.00050 -0.00067 0.00048
F29 -0.00045 -0.00257 0.00036
F30 -0.00003 0.00032 0.00101
F31 0.00080 -0.00109 -0.00026
F32 -0.00010 -0.00029 0.00020
F33 0.00215 0.00301 0.00202
F34 0.00064 -0.00101 -0.00033
F35 0.00000 -0.00039 0.00025
F36 0.00025 0.00508 0.00074
Zn1 -0.00070 0.00635 0.00046
Zn2 0.00010 0.00099 -0.00119
Zn3 -0.00431 -0.01614 -0.01291
Zn4 0.00014 0.00130 -0.00146
Mg1 -0.00549 -0.01755 -0.01056
Mg2 -0.00006 -0.00165 0.00009
Mg3 -0.00028 -0.00176 0.00021
Mg4 -0.00075 0.00568 0.00040
Ni1 0.00056 0.00119 -0.00077
Ni2 0.00161 -0.00320 0.00252
Ni3 -0.00084 0.00252 0.00059
Ni4 0.00104 -0.00326 0.00225
Cs1 0.00032 -0.00256 -0.00070
Cs2 -0.00021 0.00055 0.00104
Cs3 -0.00015 -0.00056 0.00028
Cs4 0.00055 0.00178 0.00085
Cs5 -0.00036 0.00041 0.00102
Cs6 0.00042 0.00189 0.00066
Cs7 -0.00005 -0.00051 0.00025
Cs8 -0.00208 -0.00499 0.00065
Cs9 -0.00047 -0.00219 -0.00057
Cs10 0.00029 0.00030 -0.00052
Cs11 -0.00216 -0.00554 0.00132
Cs12 0.00001 0.00055 -0.00043

F2 moved by 0.00458 0.00127 0.01423; energy -141795.230879
F1 -0.01059 -0.00219 0.01177
F2 -0.04530 -0.03881 -0.13100
F3 -0.00205 0.01470 -0.00051
F4 0.01142 0.00438 0.00223
F5 0.00075 -0.00089 -0.00092
F6 0.00011 -0.00006 0.00112
F7 0.00071 -0.00042 0.00268
F8 0.00084 0.00128 0.00287
F9 -0.00049 0.00012 -0.00131
F10 0.00120 0.00052 -0.00259
F11 -0.00021 0.00008 0.00054
F12 -0.00093 0.01023 0.00043
F13 -0.00034 -0.00035 0.00116
F14 0.00003 -0.00011 -0.00183
F15 0.00033 0.00079 0.00092
F16 -0.00016 -0.00059 0.00135
F17 -0.00021 -0.00006 -0.00210
F18 0.00031 0.00084 0.00104
F19 -0.00634 -0.00028 0.00961
F20 -0.00052 0.00048 0.00353
F21 -0.00032 -0.00099 0.00128
F22 0.00094 -0.00045 0.00241
F23 0.00162 0.00161 0.00402
F24 -0.00030 0.00021 -0.00128
F25 0.01592 0.00465 -0.00036
F26 0.00041 -0.00074 -0.00067
F27 0.00020 0.00013 0.00120
F28 -0.00061 0.00005 0.00156
F29 0.00013 0.00045 0.00066
F30 0.00010 -0.00119 0.00128
F31 -0.00047 0.00064 -0.00144
F32 -0.00032 0.00016 0.00143
F33 0.00962 -0.00574 0.01102
F34 -0.00060 0.00054 -0.00112
F35 -0.00020 -0.00002 0.00146
F36 0.01133 -0.01032 0.01102
Zn1 0.00093 -0.00319 0.00306
Zn2 0.00011 0.00024 -0.00267
Zn3 0.00876 0.01668 0.04279
Zn4 -0.00008 0.00035 -0.00239
Mg1 0.00917 0.01013 0.03381
Mg2 0.00230 0.00102 -0.00403
Mg3 0.00274 0.00141 -0.00376
Mg4 0.00086 -0.00350 0.00331
Ni1 0.00041 0.00034 -0.00206
Ni2 -0.00576 -0.00039 -0.00395
Ni3 0.00010 -0.00045 0.00261
Ni4 -0.00528 -0.00049 -0.00415
Cs1 -0.00068 0.00112 0.00495
Cs2 0.00057 -0.00092 -0.00212
Cs3 -0.00008 0.00043 -0.00376
Cs4 -0.00066 -0.00124 -0.00009
Cs5 0.00061 -0.00143 -0.00241
Cs6 -0.00100 -0.00152 -0.00003
Cs7 -0.00002 0.00022 -0.00363
Cs8 -0.00005 -0.00078 0.00531
Cs9 0.00090 0.00025 0.00460
Cs10 -0.00024 0.00106 -0.00045
Cs11 0.00083 0.00086 0.00425
Cs12 -0.00043 0.00111 -0.00064

F2 moved by -0.00458 -0.00127 -0.01423; energy -141795.230880
F1 0.01052 0.00207 -0.01169
F2 0.04548 0.03874 0.13073
F3 0.00204 -0.01421 0.00040
F4 -0.01163 -0.00441 -0.00237
F5 -0.00062 0.00116 0.00110
F6 -0.00044 0.00019 -0.00085
F7 -0.00089 0.00047 -0.00218
F8 -0.00109 -0.00136 -0.00302
F9 0.00030 -0.00014 0.00086
F10 -0.00068 -0.00037 0.00179
F11 -0.00004 -0.00034 -0.00108
F12 0.00118 -0.01041 -0.00061
F13 -0.00021 0.00041 -0.00092
F14 0.00018 -0.00004 0.00131
F15 -0.00036 -0.00118 -0.00092
F16 0.00008 0.00010 -0.00042
F17 0.00029 -0.00004 0.00133
F18 -0.00047 -0.00099 -0.00104
F19 0.00679 0.00034 -0.00999
F20 0.00036 -0.00030 -0.00281
F21 0.00009 0.00076 -0.00126
F22 -0.00068 0.00051 -0.00232
F23 -0.00158 -0.00165 -0.00376
F24 0.00035 -0.00028 0.00093
F25 -0.01582 -0.00453 -0.00041
F26 -0.00049 0.00094 0.00072
F27 -0.00038 0.00015 -0.00083
F28 0.00006 -0.00025 -0.00090
F29 0.00018 -0.00062 -0.00056
F30 0.00043 0.00093 -0.00093
F31 0.00092 -0.00038 0.00052
F32 -0.00011 0.00006 -0.00091
F33 -0.00980 0.00592 -0.01135
F34 0.00064 -0.00031 0.00036
F35 0.00000 0.00000 -0.00085
F36 -0.01129 0.01019 -0.01102
Zn1 -0.00098 0.00318 -0.00202
Zn2 0.00066 -0.00033 0.00123
Zn3 -0.00745 -0.01417 -0.03687
Zn4 -0.00008 -0.00017 0.00135
Mg1 -0.01055 -0.01266 -0.03867
Mg2 -0.00243 -0.00094 0.00349
Mg3 -0.00269 -0.00116 0.00347
Mg4 -0.00117 0.00317 -0.00213
Ni1 0.00034 -0.00024 0.00180
Ni2 0.00576 0.00015 0.00422
Ni3 -0.00059 0.00026 -0.00112
Ni4 0.00517 0.00047 0.00382
Cs1 0.00086 -0.00117 -0.00468
Cs2 -0.00046 0.00125 0.00211
Cs3 -0.00003 -0.00036 0.00328
Cs4 0.00076 0.00135 0.00040
Cs5 -0.00070 0.00116 0.00228
Cs6 0.00076 0.00160 0.00022
Cs7 0.00009 -0.00031 0.00333
Cs8 0.00008 0.00103 -0.00520
Cs9 -0.00081 -0.00020 -0.00425
Cs10 0.00059 -0.00108 0.00036
Cs11 -0.00075 -0.00107 -0.00398
Cs12 0.00034 -0.00089 0.00052

F3 moved by 0.01500 0.00000 0.00000; energy -141795.231564
F1 -0.00082 0.00204 -0.00110
F2 -0.00198 -0.00098 -0.00143
F3 -0.04994 0.03524 -0.00461
F4 -0.00029 0.00047 0.00023
F5 0.00117 0.00001 -0.00032
F6 -0.00007 0.00013 0.00018
F7 -0.00039 0.00033 0.00009
F8 0.00248 -0.00314 0.00638
F9 0.00197 0.00012 -0.00032
F10 0.00010 0.00337 -0.00247
F11 0.00013 0.00011 -0.00056
F12 0.00010 0.00003 -0.00022
F13 -0.00054 0.00031 -0.00002
F14 0.00253 -0.00425 0.00584
F15 0.00201 -0.00001 -0.00008
F16 -0.00031 0.00016 0.00086
F17 0.00127 -0.00024 -0.00077
F18 0.00003 0.00002 0.00003
F19 0.00024 -0.00033 -0.00035
F20 0.00020 0.00041 0.00011
F21 0.00064 -0.00025 -0.00114
F22 0.00066 -0.00039 0.00047
F23 -0.00015 0.00000 0.00035
F24 -0.00034 -0.00162 0.00005
F25 0.01080 -0.00632 -0.00135
F26 0.00081 0.00019 0.00054
F27 -0.00078 0.00034 0.00068
F28 -0.00022 -0.00050 0.00013
F29 -0.00188 -0.00055 -0.00043
F30 0.00026 -0.00007 0.00013
F31 0.01107 -0.00777 -0.00100
F32 0.00065 0.00018 0.00082
F33 -0.00062 0.00024 0.00047
F34 0.00066 -0.00034 0.00007
F35 -0.00026 -0.00001 0.00052
F36 -0.00052 -0.00118 0.00001
Zn1 -0.00155 -0.00051 0.00116
Zn2 0.00037 -0.00032 -0.00125
Zn3 0.01037 -0.00966 0.00203
Zn4 0.00073 0.00017 -0.00049
Mg1 0.00085 -0.00005 0.00030
Mg2 -0.00059 0.00000 0.00021
Mg3 -0.00115 -0.00040 0.00029
Mg4 0.01446 -0.00882 0.00247
Ni1 -0.00012 0.00005 0.00029
Ni2 -0.00310 0.00225 -0.00164
Ni3 -0.00359 0.00244 -0.00116
Ni4 -0.00010 -0.00032 -0.00063
Cs1 0.00002 -0.00106 0.00033
Cs2 -0.00003 0.00025 -0.00002
Cs3 0.00032 0.00022 -0.00061
Cs4 0.00044 0.00026 -0.00018
Cs5 0.00206 -0.00068 -0.00129
Cs6 0.00045 -0.00033 0.00050
Cs7 -0.00017 -0.00004 -0.00073
Cs8 0.00055 -0.00013 0.00007
Cs9 -0.00056 0.00070 0.00056
Cs10 -0.00039 0.00070 0.00034
Cs11 0.00235 -0.00064 -0.00173
Cs12 -0.00029 0.00015 -0.00061

F3 moved by -0.01500 0.00000 0.00000; energy -141795.231563
F1 0.00104 -0.00211 0.00093
F2 0.00204 0.00116 0.00139
F3 0.05004 -0.03510 0.00457
F4 0.00024 -0.00043 -0.00040
F5 -0.00105 0.00027 0.00053
F6 -0.00026 0.00001 0.00010
F7 0.00022 -0.00028 0.00040
F8 -0.00273 0.00302 -0.00644
F9 -0.00216 -0.00012 -0.00015
F10 0.00037 -0.00325 0.00168
F11 -0.00037 -0.00036 0.00001
F12 0.00013 -0.00016 0.00000
F13 -0.00001 -0.00025 0.00025
F14 -0.00228 0.00415 -0.00642
F15 -0.00204 -0.00040 0.00010
F16 0.00022 -0.00064 0.00009
F17 -0.00119 0.00014 -0.00001
F18 -0.00019 -0.00016 -0.00004
F19 0.00010 0.00040 0.00009
F20 -0.00037 -0.00023 0.00059
F21 -0.00087 0.00001 0.00115
F22 -0.00041 0.00045 -0.00039
F23 0.00022 -0.00003 -0.00006
F24 0.00041 0.00154 -0.00039
F25 -0.01083 0.00618 0.00064
F26 -0.00089 0.00001 -0.00052
F27 0.00058 -0.00005 -0.00031
F28 -0.00033 0.00030 0.00052
F29 0.00218 0.00030 0.00049
F30 0.00028 -0.00017 0.00024
F31 -0.01083 0.00825 0.00011
F32 -0.00107 0.00005 -0.00029
F33 0.00067 -0.00021 -0.00056
F34 -0.00062 0.00057 -0.00085
F35 0.00006 -0.00001 0.00009
F36 0.00028 0.00132 -0.00027
Zn1 0.00152 0.00049 -0.00010
Zn2 0.00041 0.00023 -0.00020
Zn3 -0.01057 0.00944 -0.00143
Zn4 -0.00088 0.00001 -0.00055
Mg1 -0.00079 -0.00011 -0.00003
Mg2 0.00049 0.00010 -0.00073
Mg3 0.00116 0.00064 -0.00059
Mg4 -0.01468 0.00873 -0.00135
Ni1 0.00086 0.00005 -0.00053
Ni2 0.00317 -0.00246 0.00188
Ni3 0.00309 -0.00266 0.00268
Ni4 -0.00007 0.00029 0.00032
Cs1 -0.00007 0.00092 -0.00013
Cs2 0.00015 0.00007 0.00001
Cs3 -0.00043 -0.00016 0.00015
Cs4 -0.00035 -0.00016 0.00049
Cs5 -0.00216 0.00043 0.00122
Cs6 -0.00043 0.00051 -0.00024
Cs7 0.00024 -0.00004 0.00042
Cs8 -0.00051 0.00040 0.00002
Cs9 0.00065 -0.00064 -0.00020
Cs10 0.00074 -0.00074 -0.00044
Cs11 -0.00225 0.00042 0.00192
Cs12 0.00019 0.00008 0.00050

F3 moved by 0.00323 0.01465 0.00000; energy -141795.231074
F1 0.01024 0.00878 -0.00986
F2 0.00131 0.01107 0.01283
F3 0.02359 -0.12338 0.02045
F4 0.00063 0.00107 0.00061
F5 0.00007 0.00171 0.00011
F6 -0.00020 0.00065 0.00009
F7 0.00010 -0.00047 0.00031
F8 -0.00799 -0.00089 -0.01047
F9 0.00026 -0.00164 -0.00087
F10 0.00727 0.00906 -0.00831
F11 -0.00009 -0.00053 -0.00136
F12 0.00016 0.00305 -0.00025
F13 -0.00024 -0.00034 0.00012
F14 -0.00554 0.00065 -0.00670
F15 0.00003 -0.00204 -0.00071
F16 0.00066 0.00095 0.00097
F17 0.00010 0.00156 -0.00029
F18 -0.00007 0.00040 -0.00002
F19 -0.00026 -0.00016 0.00065
F20 0.00002 -0.00035 -0.00064
F21 -0.00009 -0.00093 0.00013
F22 -0.00037 0.00104 -0.00105
F23 -0.00002 0.00051 0.00022
F24 -0.00165 0.00349 -0.00118
F25 -0.01222 0.00038 0.00131
F26 0.00034 -0.00017 0.00084
F27 0.00037 -0.00044 0.00136
F28 -0.00081 -0.00023 0.00108
F29 0.00036 0.01050 0.00929
F30 0.00037 0.00299 -0.00018
F31 -0.00750 0.00165 -0.00028
F32 0.00012 0.00001 0.00116
F33 0.00041 -0.00057 0.00107
F34 -0.00036 0.00108 -0.00132
F35 -0.00011 0.00058 0.00043
F36 -0.00124 0.00282 -0.00085
Zn1 -0.00323 -0.00228 0.00361
Zn2 0.00008 -0.00054 -0.00151
Zn3 -0.00275 0.03776 -0.00410
Zn4 -0.00102 -0.00293 -0.00481
Mg1 -0.00093 -0.00260 -0.00411
Mg2 -0.00003 0.00074 -0.00040
Mg3 -0.00298 -0.00171 0.00288
Mg4 -0.00467 0.03841 -0.00457
Ni1 0.00051 0.00048 -0.00023
Ni2 0.00389 -0.00197 0.00248
Ni3 0.00272 -0.00183 0.00274
Ni4 -0.00037 -0.00029 -0.00088
Cs1 0.00081 0.00409 -0.00027
Cs2 0.00006 -0.00075 0.00025
Cs3 -0.00003 -0.00149 0.00129
Cs4 0.00011 -0.00140 0.00141
Cs5 0.00026 0.00404 -0.00145
Cs6 -0.00077 0.00371 -0.00075
Cs7 0.00031 0.00105 0.00022
Cs8 -0.00100 -0.00483 -0.00009
Cs9 0.00085 -0.00240 -0.00064
Cs10 0.00086 -0.00243 -0.00066
Cs11 -0.00043 0.00423 0.00070
Cs12 0.00010 0.00109 0.00019

F3 moved by -0.00323 -0.01465 0.00000; energy -141795.231068
F1 -0.01030 -0.00903 0.00995
F2 -0.00127 -0.01115 -0.01321
F3 -0.02360 0.12399 -0.02057
F4 -0.00071 -0.00102 -0.00079
F5 0.00003 -0.00142 0.00009
F6 -0.00013 -0.00052 0.00018
F7 -0.00028 0.00053 0.00018
F8 0.00784 0.00089 0.01047
F9 -0.00044 0.00162 0.00041
F10 -0.00664 -0.00876 0.00735
F11 -0.00016 0.00026 0.00079
F12 0.00008 -0.00319 0.00002
F13 -0.00032 0.00040 0.00011
F14 0.00576 -0.00087 0.00620
F15 -0.00006 0.00166 0.00072
F16 -0.00072 -0.00144 -0.00002
F17 0.00000 -0.00167 -0.00048
F18 -0.00009 -0.00054 0.00001
F19 0.00061 0.00024 -0.00092
F20 -0.00018 0.00054 0.00136
F21 -0.00014 0.00069 -0.00012
F22 0.00062 -0.00097 0.00114
F23 0.00008 -0.00053 0.00007
F24 0.00166 -0.00356 0.00082
F25 0.01215 -0.00027 -0.00206
F26 -0.00042 0.00037 -0.00081
F27 -0.00056 0.00071 -0.00099
F28 0.00025 0.00001 -0.00041
F29 -0.00008 -0.01051 -0.00901
F30 0.00016 -0.00323 0.00055
F31 0.00797 -0.00148 -0.00062
F32 -0.00054 0.00021 -0.00064
F33 -0.00037 0.00062 -0.00116
F34 0.00041 -0.00085 0.00055
F35 -0.00009 -0.00061 0.00019
F36 0.00099 -0.00261 0.00058
Zn1 0.00313 0.00229 -0.00252
Zn2 0.00068 0.00047 0.00006
Zn3 0.00427 -0.04287 0.00575
Zn4 0.00085 0.00311 0.00371
Mg1 0.00101 0.00244 0.00444
Mg2 -0.00008 -0.00067 -0.00013
Mg3 0.00306 0.00194 -0.00319
Mg4 0.00288 -0.03409 0.00473
Ni1 0.00024 -0.00037 -0.00002
Ni2 -0.00384 0.00174 -0.00221
Ni3 -0.00322 0.00167 -0.00126
Ni4 0.00021 0.00023 0.00057
Cs1 -0.00073 -0.00422 0.00050
Cs2 0.00005 0.00107 -0.00026
Cs3 -0.00008 0.00155 -0.00177
Cs4 -0.00001 0.00150 -0.00108
Cs5 -0.00034 -0.00429 0.00129
Cs6 0.00061 -0.00356 0.00095
Cs7 -0.00023 -0.00115 -0.00052
Cs8 0.00104 0.00511 0.00019
Cs9 -0.00078 0.00245 0.00100
Cs10 -0.00049 0.00241 0.00056
Cs11 0.00050 -0.00443 -0.00040
Cs12 -0.00020 -0.00085 -0.00030

F3 moved by 0.00458 0.00127 0.01423; energy -141795.231573
F1 -0.00244 -0.00280 -0.00022
F2 -0.00036 0.00371 -0.00004
F3 -0.01660 0.02034 -0.04786
F4 0.00011 0.00048 0.00016
F5 0.00043 0.00001 -0.00106
F6 -0.00006 0.00008 0.00080
F7 0.00020 -0.00034 0.00210
F8 0.00689 -0.00590 0.00644
F9 0.00007 -0.00059 -0.00095
F10 -0.00188 -0.00286 -0.00093
F11 -0.00035 -0.00067 0.00103
F12 0.00007 -0.00008 0.00001
F13 -0.00012 -0.00034 0.00197
F14 0.00760 -0.00734 0.00631
F15 0.00007 -0.00073 -0.00073
F16 0.00019 0.00024 0.00067
F17 0.00037 -0.00025 -0.00167
F18 0.00004 0.00000 0.00070
F19 0.00000 0.00083 0.00099
F20 -0.00040 -0.00059 0.00146
F21 -0.00097 0.00014 0.00326
F22 0.00048 -0.00047 0.00041
F23 0.00001 0.00010 0.00100
F24 -0.00007 -0.00119 -0.00124
F25 0.00227 -0.00069 -0.00426
F26 -0.00061 0.00090 0.00109
F27 0.00064 0.00100 0.00148
F28 -0.00069 0.00055 0.00151
F29 -0.00035 0.00506 0.00088
F30 0.00016 0.00003 0.00029
F31 0.00188 -0.00093 -0.00442
F32 -0.00060 0.00092 0.00149
F33 0.00076 0.00085 0.00126
F34 0.00044 -0.00042 0.00003
F35 -0.00001 0.00012 0.00129
F36 -0.00027 -0.00082 -0.00114
Zn1 0.00073 0.00104 0.00057
Zn2 -0.00009 -0.00057 -0.00262
Zn3 0.00374 -0.00579 0.01091
Zn4 -0.00043 -0.00145 -0.00228
Mg1 -0.00028 -0.00147 -0.00119
Mg2 0.00041 -0.00020 -0.00305
Mg3 0.00076 0.00104 -0.00003
Mg4 0.00520 -0.00515 0.01467
Ni1 0.00085 -0.00017 -0.00289
Ni2 -0.00248 0.00200 0.00214
Ni3 -0.00293 0.00213 0.00286
Ni4 -0.00046 -0.00054 -0.00193
Cs1 -0.00012 -0.00062 0.00267
Cs2 0.00015 0.00022 -0.00090
Cs3 -0.00004 0.00079 -0.00121
Cs4 0.00010 0.00088 -0.00085
Cs5 -0.00102 0.00012 0.00494
Cs6 0.00007 -0.00010 0.00281
Cs7 -0.00029 -0.00007 -0.00205
Cs8 0.00006 -0.00001 0.00140
Cs9 0.00002 -0.00017 0.00075
Cs10 0.00022 -0.00025 0.00051
Cs11 -0.00067 -0.00006 0.00464
Cs12 -0.00038 0.00010 -0.00198

F3 moved by -0.00458 -0.00127 -0.01423; energy -141795.231573
F1 0.00263 0.00275 0.00003
F2 0.00043 -0.00359 0.00002
F3 0.01666 -0.02016 0.04782
F4 -0.00017 -0.00044 -0.00033
F5 -0.00031 0.00028 0.00126
F6 -0.00027 0.00007 -0.00053
F7 -0.00037 0.00038 -0.00160
F8 -0.00699 0.00566 -0.00644
F9 -0.00026 0.00059 0.00050
F10 0.00237 0.00298 0.00018
F11 0.00011 0.00043 -0.00157
F12 0.00016 -0.00005 -0.00022
F13 -0.00044 0.00040 -0.00175
F14 -0.00754 0.00738 -0.00697
F15 -0.00010 0.00032 0.00072
F16 -0.00026 -0.00073 0.00027
F17 -0.00029 0.00015 0.00090
F18 -0.00021 -0.00015 -0.00071
F19 0.00034 -0.00078 -0.00124
F20 0.00024 0.00074 -0.00075
F21 0.00073 -0.00038 -0.00324
F22 -0.00022 0.00053 -0.00033
F23 0.00005 -0.00013 -0.00071
F24 0.00012 0.00111 0.00091
F25 -0.00255 0.00076 0.00355
F26 0.00054 -0.00071 -0.00105
F27 -0.00082 -0.00071 -0.00112
F28 0.00014 -0.00074 -0.00086
F29 0.00064 -0.00522 -0.00080
F30 0.00038 -0.00027 0.00006
F31 -0.00134 0.00113 0.00353
F32 0.00016 -0.00068 -0.00099
F33 -0.00072 -0.00083 -0.00134
F34 -0.00040 0.00065 -0.00079
F35 -0.00019 -0.00013 -0.00068
F36 0.00004 0.00097 0.00088
Zn1 -0.00077 -0.00105 0.00046
Zn2 0.00086 0.00048 0.00119
Zn3 -0.00384 0.00577 -0.01050
Zn4 0.00027 0.00162 0.00125
Mg1 0.00035 0.00133 0.00145
Mg2 -0.00052 0.00031 0.00252
Mg3 -0.00074 -0.00080 -0.00023
Mg4 -0.00546 0.00483 -0.01340
Ni1 -0.00010 0.00024 0.00265
Ni2 0.00253 -0.00221 -0.00182
Ni3 0.00245 -0.00233 -0.00142
Ni4 0.00029 0.00051 0.00160
Cs1 0.00020 0.00052 -0.00245
Cs2 -0.00004 0.00009 0.00090
Cs3 -0.00007 -0.00073 0.00075
Cs4 0.00000 -0.00079 0.00116
Cs5 0.00076 -0.00035 -0.00471
Cs6 -0.00019 0.00023 -0.00258
Cs7 0.00037 -0.00001 0.00175
Cs8 -0.00002 0.00028 -0.00130
Cs9 0.00006 0.00023 -0.00041
Cs10 0.00014 0.00022 -0.00059
Cs11 0.00092 -0.00017 -0.00472
Cs12 0.00028 0.00013 0.00187

F4 moved by 0.01500 0.00000 0.00000; energy -141795.231291
F1 -0.00052 0.00028 0.00074
F2 0.01103 0.00686 0.00808
F3 -0.00025 0.00090 0.00013
F4 -0.08699 -0.00293 0.00567
F5 -0.00042 -0.00003 -0.00128
F6 -0.00027 0.00004 0.00021
F7 -0.00154 -0.00182 0.00390
F8 0.00005 -0.00008 0.00008
F9 0.00030 -0.00026 -0.00022
F10 -0.00028 -0.00062 -0.00025
F11 -0.00025 -0.00070 -0.00095
F12 0.01128 -0.01072 -0.00098
F13 -0.00035 0.00038 0.00020
F14 -0.00015 0.00011 -0.00021
F15 0.00005 -0.00031 -0.00019
F16 0.00026 -0.00054 0.00114
F17 0.00140 0.00034 -0.00009
F18 0.00447 0.00110 0.00561
F19 0.00411 0.00081 -0.00166
F20 0.00045 0.00016 0.00098
F21 0.00047 -0.00069 0.00030
F22 0.00020 0.00005 -0.00033
F23 -0.00343 0.00116 -0.01351
F24 -0.00051 0.00117 -0.00081
F25 0.00139 -0.00038 -0.00074
F26 0.00460 -0.00518 0.00233
F27 -0.00018 0.00006 0.00032
F28 -0.00032 -0.00022 0.00036
F29 -0.00023 -0.00048 0.00026
F30 -0.00001 0.00001 0.00058
F31 0.00018 0.00000 -0.00064
F32 -0.00009 0.00012 0.00025
F33 -0.00348 0.01050 -0.00887
F34 0.00152 0.00057 -0.00031
F35 -0.00003 0.00010 0.00063
F36 0.00120 -0.00046 -0.00026
Zn1 -0.00195 0.00377 -0.00015
Zn2 0.00039 -0.00005 -0.00107
Zn3 -0.00176 -0.00158 -0.00319
Zn4 0.00001 0.00037 -0.00115
Mg1 0.03197 0.00342 -0.00651
Mg2 -0.00374 0.00114 -0.00241
Mg3 0.00058 -0.00014 -0.00016
Mg4 0.00086 -0.00039 0.00079
Ni1 0.00039 0.00038 0.00004
Ni2 -0.00061 0.00028 0.00078
Ni3 -0.00087 -0.00063 0.00074
Ni4 0.02320 -0.00589 0.01113
Cs1 0.00239 -0.00075 -0.00018
Cs2 -0.00122 0.00026 0.00056
Cs3 0.00041 -0.00028 -0.00089
Cs4 0.00240 0.00068 0.00055
Cs5 -0.00002 -0.00003 -0.00039
Cs6 -0.00035 0.00024 0.00007
Cs7 0.00013 -0.00034 0.00042
Cs8 0.00215 0.00025 -0.00021
Cs9 0.00269 0.00009 0.00007
Cs10 0.00010 -0.00019 0.00039
Cs11 -0.00119 -0.00054 0.00046
Cs12 0.00039 0.00063 -0.00015

F4 moved by -0.01500 0.00000 0.00000; energy -141795.231312
F1 0.00066 -0.00036 -0.00087
F2 -0.01077 -0.00655 -0.00801
F3 0.00028 -0.00059 -0.00020
F4 0.08292 0.00197 -0.00393
F5 0.00056 0.00032 0.00149
F6 -0.00007 0.00010 0.00006
F7 0.00142 0.00187 -0.00339
F8 -0.00027 0.00001 -0.00016
F9 -0.00049 0.00025 -0.00025
F10 0.00080 0.00077 -0.00056
F11 -0.00001 0.00044 0.00040
F12 -0.01084 0.01032 0.00071
F13 -0.00023 -0.00032 0.00002
F14 0.00036 -0.00025 -0.00031
F15 -0.00007 -0.00008 0.00019
F16 -0.00034 0.00004 -0.00017
F17 -0.00133 -0.00048 -0.00068
F18 -0.00462 -0.00120 -0.00571
F19 -0.00375 -0.00072 0.00135
F20 -0.00061 0.00002 -0.00026
F21 -0.00070 0.00045 -0.00029
F22 0.00007 0.00002 0.00042
F23 0.00333 -0.00117 0.01382
F24 0.00058 -0.00127 0.00048
F25 -0.00156 0.00043 0.00004
F26 -0.00466 0.00543 -0.00237
F27 0.00000 0.00024 0.00005
F28 -0.00022 0.00002 0.00030
F29 0.00053 0.00030 -0.00013
F30 0.00055 -0.00027 -0.00021
F31 0.00027 0.00024 -0.00026
F32 -0.00034 0.00010 0.00025
F33 0.00336 -0.01050 0.00878
F34 -0.00147 -0.00036 -0.00047
F35 -0.00017 -0.00012 -0.00003
F36 -0.00143 0.00061 0.00004
Zn1 0.00190 -0.00371 0.00122
Zn2 0.00039 -0.00004 -0.00037
Zn3 0.00172 0.00141 0.00370
Zn4 -0.00018 -0.00019 0.00008
Mg1 -0.02763 -0.00268 0.00510
Mg2 0.00361 -0.00106 0.00191
Mg3 -0.00056 0.00038 -0.00015
Mg4 -0.00118 0.00008 0.00037
Ni1 0.00035 -0.00027 -0.00026
Ni2 0.00064 -0.00051 -0.00053
Ni3 0.00037 0.00046 0.00074
Ni4 -0.02334 0.00602 -0.01179
Cs1 -0.00222 0.00069 0.00045
Cs2 0.00133 0.00005 -0.00054
Cs3 -0.00050 0.00034 0.00041
Cs4 -0.00231 -0.00058 -0.00022
Cs5 -0.00007 -0.00022 0.00026
Cs6 0.00013 -0.00016 0.00010
Cs7 -0.00006 0.00025 -0.00074
Cs8 -0.00207 0.00000 0.00035
Cs9 -0.00312 -0.00010 0.00041
Cs10 0.00025 0.00017 -0.00050
Cs11 0.00128 0.00033 -0.00018
Cs12 -0.00049 -0.00038 0.00004

F4 moved by 0.00323 0.01465 0.00000; energy -141795.231388
F1 0.00007 -0.00100 0.00057
F2 0.00730 0.00072 0.00471
F3 0.00041 0.00125 0.00025
F4 -0.02094 -0.07074 0.03531
F5 0.00016 -0.00129 -0.00028
F6 -0.00056 0.00054 0.00091
F7 -0.00223 -0.00141 -0.00253
F8 -0.00008 -0.00025 -0.00005
F9 -0.00037 0.00198 -0.00042
F10 -0.00014 0.00161 -0.00093
F11 -0.00071 0.00110 0.00025
F12 -0.00536 0.00100 0.00083
F13 -0.00039 0.00200 0.00055
F14 0.00047 0.00228 -0.00060
F15 -0.00032 -0.00066 0.00050
F16 -0.00023 0.00019 0.00001
F17 -0.00025 0.00073 -0.00072
F18 -0.00063 -0.00427 0.00191
F19 0.00142 -0.00112 -0.00052
F20 -0.00013 -0.00051 0.00021
F21 -0.00043 0.00084 -0.00045
F22 0.00018 -0.00053 0.00006
F23 0.00044 -0.00687 0.00111
F24 0.00140 0.00239 -0.00150
F25 -0.00021 -0.00053 0.00011
F26 -0.00487 0.00183 -0.00111
F27 0.00000 0.00097 0.00002
F28 -0.00027 0.00033 0.00017
F29 0.00021 0.00060 -0.00041
F30 0.00047 -0.00054 -0.00014
F31 0.00053 0.00207 -0.00069
F32 -0.00032 0.00073 0.00037
F33 0.01042 0.02067 -0.01584
F34 0.00072 0.00115 -0.00048
F35 0.00054 0.00049 0.00124
F36 -0.00003 -0.00120 -0.00024
Zn1 0.00114 -0.00288 0.00080
Zn2 0.00031 -0.00134 -0.00134
Zn3 -0.00098 0.00027 -0.00199
Zn4 -0.00035 -0.00063 -0.00024
Mg1 0.01238 0.01693 -0.00524
Mg2 0.00109 0.00146 0.00093
Mg3 -0.00001 0.00150 -0.00019
Mg4 -0.00046 -0.00315 0.00148
Ni1 0.00088 -0.00151 -0.00042
Ni2 0.00019 0.00115 -0.00001
Ni3 -0.00116 -0.00300 0.00126
Ni4 -0.00043 0.02801 -0.02058
Cs1 0.00042 0.00455 0.00101
Cs2 0.00011 0.00070 -0.00060
Cs3 0.00004 0.00108 -0.00029
Cs4 0.00050 0.00369 0.00095
Cs5 -0.00008 -0.00063 -0.00002
Cs6 0.00017 -0.00094 0.00004
Cs7 -0.00051 -0.00021 0.00120
Cs8 0.00030 0.00211 0.00024
Cs9 0.00070 0.00274 -0.00014
Cs10 0.00005 -0.00011 0.00046
Cs11 -0.00074 -0.00193 0.00004
Cs12 0.00013 -0.00242 0.00048

F4 moved by -0.00323 -0.01465 0.00000; energy -141795.231390
F1 0.00009 0.00092 -0.00071
F2 -0.00720 -0.00062 -0.00479
F3 -0.00037 -0.00097 -0.00032
F4 0.02043 0.07022 -0.03423
F5 -0.00004 0.00157 0.00048
F6 0.00023 -0.00040 -0.00066
F7 0.00205 0.00141 0.00304
F8 -0.00014 0.00017 -0.00004
F9 0.00017 -0.00197 -0.00005
F10 0.00068 -0.00146 0.00012
F11 0.00047 -0.00134 -0.00080
F12 0.00559 -0.00106 -0.00106
F13 -0.00016 -0.00197 -0.00035
F14 -0.00026 -0.00243 0.00009
F15 0.00029 0.00025 -0.00050
F16 0.00014 -0.00068 0.00094
F17 0.00031 -0.00082 -0.00007
F18 0.00051 0.00419 -0.00190
F19 -0.00108 0.00117 0.00026
F20 -0.00003 0.00068 0.00051
F21 0.00020 -0.00110 0.00047
F22 0.00009 0.00060 0.00004
F23 -0.00047 0.00689 -0.00056
F24 -0.00137 -0.00251 0.00120
F25 0.00002 0.00056 -0.00082
F26 0.00481 -0.00167 0.00112
F27 -0.00018 -0.00068 0.00035
F28 -0.00027 -0.00053 0.00049
F29 0.00010 -0.00078 0.00055
F30 0.00007 0.00029 0.00051
F31 -0.00008 -0.00181 -0.00021
F32 -0.00010 -0.00051 0.00013
F33 -0.01008 -0.02007 0.01520
F34 -0.00071 -0.00090 -0.00030
F35 -0.00076 -0.00051 -0.00066
F36 -0.00021 0.00135 -0.00001
Zn1 -0.00120 0.00284 0.00026
Zn2 0.00047 0.00126 -0.00007
Zn3 0.00093 -0.00040 0.00257
Zn4 0.00019 0.00080 -0.00082
Mg1 -0.01165 -0.01715 0.00527
Mg2 -0.00122 -0.00135 -0.00147
Mg3 0.00002 -0.00125 -0.00011
Mg4 0.00013 0.00285 -0.00034
Ni1 -0.00016 0.00162 0.00021
Ni2 -0.00014 -0.00136 0.00028
Ni3 0.00070 0.00281 0.00022
Ni4 -0.00009 -0.02792 0.01947
Cs1 -0.00032 -0.00424 -0.00054
Cs2 0.00001 -0.00042 0.00060
Cs3 -0.00014 -0.00103 -0.00018
Cs4 -0.00048 -0.00402 -0.00083
Cs5 -0.00002 0.00038 -0.00011
Cs6 -0.00038 0.00102 0.00013
Cs7 0.00057 0.00014 -0.00152
Cs8 -0.00025 -0.00186 -0.00011
Cs9 -0.00063 -0.00270 0.00052
Cs10 0.00029 0.00008 -0.00057
Cs11 0.00082 0.00175 0.00022
Cs12 -0.00022 0.00266 -0.00058

F4 moved by 0.00458 0.00127 0.01423; energy -141795.231135
F1 0.00021 0.00075 0.00208
F2 0.00975 0.00591 0.00272
F3 0.00027 0.00107 0.00013
F4 -0.02091 0.02459 -0.10746
F5 -0.00186 0.00087 0.00259
F6 -0.00016 0.00063 0.00093
F7 0.00274 -0.00405 0.00525
F8 -0.00008 0.00031 0.00152
F9 -0.00056 0.00028 -0.00124
F10 0.00026 -0.00091 -0.00157
F11 -0.00039 -0.00031 -0.00133
F12 0.00225 -0.00269 -0.00415
F13 -0.00059 0.00014 0.00057
F14 0.00056 0.00029 -0.00176
F15 -0.00012 0.00022 0.00147
F16 0.00052 -0.00090 0.00286
F17 0.00088 -0.00072 -0.00103
F18 0.00899 0.00326 0.00509
F19 0.00065 0.00006 -0.00185
F20 0.00060 0.00032 0.00244
F21 0.00046 -0.00126 0.00039
F22 -0.00022 0.00007 0.00207
F23 -0.01451 0.00367 0.02024
F24 -0.00108 -0.00141 -0.00094
F25 0.00008 0.00040 -0.00024
F26 0.00672 -0.00551 -0.00321
F27 0.00003 -0.00038 0.00108
F28 -0.00053 -0.00020 0.00118
F29 -0.00021 -0.00095 0.00132
F30 0.00009 -0.00011 0.00219
F31 0.00033 0.00069 -0.00008
F32 -0.00021 -0.00014 0.00115
F33 -0.00900 -0.00870 -0.00413
F34 0.00075 0.00024 -0.00184
F35 -0.00001 0.00045 0.00148
F36 0.00092 0.00025 0.00102
Zn1 -0.00057 0.00142 0.00279
Zn2 0.00015 0.00009 -0.00267
Zn3 -0.00186 -0.00226 -0.00320
Zn4 -0.00003 0.00072 -0.00334
Mg1 -0.00085 -0.00169 0.01980
Mg2 -0.00464 0.00207 -0.00213
Mg3 0.00024 -0.00071 -0.00406
Mg4 -0.00004 0.00056 0.00115
Ni1 0.00069 0.00044 -0.00064
Ni2 0.00081 -0.00089 -0.00208
Ni3 -0.00011 0.00002 0.00238
Ni4 0.01543 -0.01966 0.05814
Cs1 0.00075 0.00042 0.00326
Cs2 0.00026 -0.00100 -0.00036
Cs3 -0.00037 -0.00109 -0.00374
Cs4 0.00082 0.00183 0.00442
Cs5 -0.00023 0.00011 -0.00180
Cs6 -0.00006 0.00019 -0.00067
Cs7 0.00111 0.00104 -0.00222
Cs8 0.00103 0.00043 0.00148
Cs9 0.00085 -0.00007 0.00334
Cs10 0.00047 0.00029 -0.00129
Cs11 -0.00028 -0.00010 0.00198
Cs12 -0.00019 0.00163 0.00047

F4 moved by -0.00458 -0.00127 -0.01423; energy -141795.231112
F1 -0.00005 -0.00082 -0.00221
F2 -0.00953 -0.00571 -0.00284
F3 -0.00024 -0.00077 -0.00021
F4 0.02226 -0.02741 0.11244
F5 0.00195 -0.00058 -0.00237
F6 -0.00017 -0.00050 -0.00065
F7 -0.00293 0.00417 -0.00476
F8 -0.00013 -0.00038 -0.00161
F9 0.00036 -0.00027 0.00077
F10 0.00028 0.00105 0.00074
F11 0.00014 0.00008 0.00079
F12 -0.00212 0.00263 0.00390
F13 0.00002 -0.00008 -0.00035
F14 -0.00034 -0.00042 0.00124
F15 0.00009 -0.00061 -0.00147
F16 -0.00060 0.00039 -0.00188
F17 -0.00081 0.00062 0.00023
F18 -0.00931 -0.00345 -0.00519
F19 -0.00033 -0.00001 0.00161
F20 -0.00077 -0.00015 -0.00172
F21 -0.00070 0.00102 -0.00036
F22 0.00048 0.00000 -0.00198
F23 0.01498 -0.00376 -0.02038
F24 0.00112 0.00133 0.00058
F25 -0.00027 -0.00036 -0.00048
F26 -0.00684 0.00573 0.00331
F27 -0.00021 0.00068 -0.00072
F28 -0.00001 0.00000 -0.00052
F29 0.00051 0.00076 -0.00118
F30 0.00044 -0.00015 -0.00180
F31 0.00012 -0.00043 -0.00083
F32 -0.00021 0.00037 -0.00065
F33 0.00906 0.00857 0.00427
F34 -0.00072 0.00001 0.00106
F35 -0.00019 -0.00048 -0.00087
F36 -0.00114 -0.00010 -0.00127
Zn1 0.00052 -0.00147 -0.00170
Zn2 0.00063 -0.00017 0.00122
Zn3 0.00180 0.00211 0.00377
Zn4 -0.00013 -0.00053 0.00225
Mg1 0.00091 0.00155 -0.01941
Mg2 0.00458 -0.00200 0.00159
Mg3 -0.00022 0.00094 0.00375
Mg4 -0.00028 -0.00087 0.00003
Ni1 0.00005 -0.00034 0.00041
Ni2 -0.00076 0.00067 0.00236
Ni3 -0.00038 -0.00023 -0.00088
Ni4 -0.01736 0.02275 -0.06380
Cs1 -0.00062 -0.00037 -0.00293
Cs2 -0.00014 0.00131 0.00034
Cs3 0.00028 0.00116 0.00327
Cs4 -0.00075 -0.00191 -0.00416
Cs5 0.00013 -0.00036 0.00168
Cs6 -0.00016 -0.00011 0.00085
Cs7 -0.00106 -0.00113 0.00189
Cs8 -0.00085 -0.00030 -0.00109
Cs9 -0.00075 0.00013 -0.00296
Cs10 -0.00012 -0.00031 0.00119
Cs11 0.00037 -0.00010 -0.00171
Cs12 0.00009 -0.00140 -0.00059

F5 moved by 0.01500 0.00000 0.00000; energy -141795.231246
F1 0.01571 0.00763 0.00189
F2 0.00204 0.00073 -0.00005
F3 0.00113 -0.00007 0.00001
F4 -0.00053 0.00024 -0.00196
F5 -0.09192 0.02389 0.01008
F6 0.00006 0.00026 -0.00021
F7 0.00006 0.00001 0.00010
F8 0.00536 -0.00403 -0.00166
F9 -0.00048 0.00019 -0.00025
F10 0.00039 -0.00092 -0.00092
F11 -0.00017 -0.00026 -0.00049
F12 0.00099 0.00005 -0.00098
F13 -0.00018 -0.00017 0.00002
F14 0.00029 0.00024 -0.00039
F15 -0.01066 -0.00061 -0.00051
F16 0.00136 -0.00079 0.00107
F17 0.00145 -0.00019 -0.00037
F18 -0.00043 -0.00019 0.00041
F19 0.00044 -0.00007 0.00011
F20 -0.00056 0.00086 0.00193
F21 -0.00029 -0.00016 0.00006
F22 -0.00286 0.00124 -0.01465
F23 0.00023 0.00002 -0.00044
F24 -0.00120 -0.00023 -0.00040
F25 0.00468 -0.00590 0.00571
F26 -0.00062 -0.00020 0.00009
F27 0.00018 -0.00043 0.00023
F28 -0.00106 -0.00039 0.00063
F29 -0.00030 -0.00116 0.00022
F30 0.00271 -0.00659 0.00808
F31 -0.00003 0.00055 0.00006
F32 -0.00006 0.00023 -0.00022
F33 0.00030 0.00005 -0.00057
F34 0.00012 0.00071 -0.00046
F35 0.00043 -0.00020 0.00089
F36 0.01312 0.00228 0.00105
Zn1 -0.00085 0.00033 0.00120
Zn2 -0.00045 0.00040 -0.00079
Zn3 -0.01030 0.00024 0.00052
Zn4 -0.00067 0.00331 -0.00187
Mg1 -0.00114 -0.00047 0.00119
Mg2 0.00003 0.00006 -0.00086
Mg3 0.01774 -0.00015 0.00346
Mg4 0.00022 0.00068 0.00058
Ni1 0.00076 0.00011 0.00016
Ni2 0.04663 -0.02288 -0.01506
Ni3 0.00009 -0.00055 0.00074
Ni4 0.00053 -0.00013 0.00072
Cs1 0.00231 -0.00017 0.00006
Cs2 0.00056 -0.00019 -0.00021
Cs3 -0.00227 -0.00049 0.00016
Cs4 0.00026 0.00008 0.00053
Cs5 -0.00028 -0.00065 -0.00042
Cs6 -0.00015 0.00157 -0.00015
Cs7 0.00018 0.00066 0.00088
Cs8 0.00102 -0.00007 0.00059
Cs9 0.00319 -0.00021 0.00173
Cs10 0.00323 0.00140 -0.00120
Cs11 -0.00034 0.00036 -0.00021
Cs12 -0.00001 0.00016 0.00014

F5 moved by -0.01500 0.00000 0.00000; energy -141795.231230
F1 -0.01523 -0.00750 -0.00191
F2 -0.00199 -0.00059 -0.00007
F3 -0.00110 0.00038 -0.00009
F4 0.00046 -0.00019 0.00178
F5 0.09485 -0.02652 -0.01242
F6 -0.00039 -0.00012 0.00047
F7 -0.00023 0.00004 0.00040
F8 -0.00555 0.00403 0.00161
F9 0.00029 -0.00019 -0.00022
F10 0.00014 0.00105 0.00010
F11 -0.00008 0.00001 -0.00006
F12 -0.00075 -0.00020 0.00074
F13 -0.00039 0.00023 0.00020
F14 -0.00008 -0.00038 -0.00012
F15 0.01070 -0.00005 0.00037
F16 -0.00143 0.00029 -0.00010
F17 -0.00136 0.00007 -0.00042
F18 0.00026 0.00006 -0.00043
F19 -0.00009 0.00014 -0.00038
F20 0.00039 -0.00069 -0.00122
F21 0.00005 -0.00008 -0.00004
F22 0.00331 -0.00122 0.01471
F23 -0.00016 -0.00004 0.00073
F24 0.00124 0.00016 0.00008
F25 -0.00488 0.00601 -0.00650
F26 0.00054 0.00040 -0.00005
F27 -0.00036 0.00072 0.00014
F28 0.00051 0.00019 0.00003
F29 0.00060 0.00098 -0.00008
F30 -0.00220 0.00630 -0.00764
F31 0.00048 -0.00030 -0.00096
F32 -0.00037 -0.00001 0.00072
F33 -0.00026 -0.00003 0.00049
F34 -0.00009 -0.00048 -0.00032
F35 -0.00064 0.00018 -0.00029
F36 -0.01358 -0.00215 -0.00129
Zn1 0.00079 -0.00033 -0.00012
Zn2 0.00123 -0.00048 -0.00064
Zn3 0.01023 -0.00043 0.00010
Zn4 0.00051 -0.00314 0.00079
Mg1 0.00121 0.00032 -0.00089
Mg2 -0.00012 0.00003 0.00034
Mg3 -0.01734 0.00069 -0.00286
Mg4 -0.00052 -0.00099 0.00058
Ni1 -0.00002 -0.00001 -0.00038
Ni2 -0.05022 0.02563 0.01716
Ni3 -0.00059 0.00035 0.00074
Ni4 -0.00070 0.00009 -0.00104
Cs1 -0.00213 0.00015 0.00018
Cs2 -0.00044 0.00049 0.00022
Cs3 0.00216 0.00056 -0.00064
Cs4 -0.00017 0.00002 -0.00021
Cs5 0.00020 0.00039 0.00030
Cs6 -0.00009 -0.00148 0.00033
Cs7 -0.00013 -0.00074 -0.00118
Cs8 -0.00071 0.00019 -0.00056
Cs9 -0.00318 0.00023 -0.00153
Cs10 -0.00292 -0.00155 0.00115
Cs11 0.00043 -0.00056 0.00048
Cs12 -0.00009 0.00007 -0.00024

F5 moved by 0.00323 0.01465 0.00000; energy -141795.231390
F1 0.00828 0.00042 0.00111
F2 0.00042 -0.00150 -0.00092
F3 0.00013 0.00169 -0.00026
F4 -0.00031 -0.00133 0.00044
F5 0.00480 -0.07623 -0.02874
F6 0.00011 0.00030 -0.00078
F7 -0.00011 -0.00020 0.00057
F8 -0.00312 -0.00102 0.00077
F9 -0.00032 0.00167 -0.00047
F10 0.00013 0.00102 -0.00029
F11 -0.00016 0.00024 -0.00036
F12 0.00037 -0.00017 0.00046
F13 -0.00018 0.00060 -0.00020
F14 0.00030 0.00190 -0.00021
F15 -0.00206 0.02325 0.01520
F16 0.00059 0.00037 -0.00021
F17 0.00034 0.00130 0.00061
F18 -0.00033 -0.00063 0.00054
F19 0.00042 -0.00063 0.00042
F20 0.00046 -0.00046 0.00210
F21 -0.00016 0.00047 0.00009
F22 0.00066 -0.00684 0.00074
F23 0.00010 -0.00053 0.00033
F24 0.00026 0.00272 0.00137
F25 -0.00452 0.00173 -0.00340
F26 -0.00046 -0.00060 -0.00042
F27 -0.00006 0.00128 0.00012
F28 -0.00037 0.00081 -0.00048
F29 -0.00046 0.00157 0.00006
F30 -0.00334 0.00022 -0.00459
F31 0.00034 0.00251 -0.00026
F32 0.00011 0.00200 -0.00039
F33 0.00013 -0.00062 -0.00056
F34 0.00013 0.00071 -0.00009
F35 -0.00030 0.00018 -0.00020
F36 0.00092 -0.00515 -0.00136
Zn1 -0.00012 -0.00141 -0.00004
Zn2 -0.00010 -0.00129 0.00018
Zn3 -0.00041 0.00151 0.00177
Zn4 0.00083 -0.00209 0.00082
Mg1 -0.00043 0.00147 -0.00001
Mg2 -0.00008 0.00046 -0.00114
Mg3 0.00678 0.01832 0.00961
Mg4 0.00019 -0.00353 0.00026
Ni1 0.00030 -0.00114 0.00064
Ni2 -0.01263 0.03056 0.01024
Ni3 -0.00080 -0.00304 -0.00010
Ni4 0.00020 0.00116 -0.00025
Cs1 0.00129 0.00430 -0.00080
Cs2 0.00001 0.00068 0.00017
Cs3 -0.00007 0.00146 -0.00041
Cs4 0.00015 -0.00017 -0.00028
Cs5 -0.00080 -0.00208 -0.00082
Cs6 0.00027 -0.00280 0.00016
Cs7 0.00045 -0.00048 -0.00156
Cs8 0.00022 0.00220 0.00001
Cs9 0.00058 0.00240 0.00058
Cs10 0.00138 0.00351 -0.00084
Cs11 -0.00001 -0.00048 0.00071
Cs12 0.00003 -0.00057 0.00037

F5 moved by -0.00323 -0.01465 0.00000; energy -141795.231389
F1 -0.00807 -0.00053 -0.00121
F2 -0.00035 0.00163 0.00084
F3 -0.00009 -0.00141 0.00020
F4 0.00025 0.00137 -0.00061
F5 -0.00417 0.07574 0.02783
F6 -0.00045 -0.00015 0.00106
F7 -0.00007 0.00025 -0.00008
F8 0.00291 0.00089 -0.00086
F9 0.00011 -0.00167 0.00000
F10 0.00040 -0.00087 -0.00052
F11 -0.00010 -0.00049 -0.00019
F12 -0.00014 0.00002 -0.00068
F13 -0.00039 -0.00055 0.00042
F14 -0.00007 -0.00203 -0.00031
F15 0.00191 -0.02297 -0.01470
F16 -0.00070 -0.00086 0.00118
F17 -0.00028 -0.00141 -0.00140
F18 0.00016 0.00050 -0.00056
F19 -0.00007 0.00069 -0.00069
F20 -0.00063 0.00061 -0.00140
F21 -0.00007 -0.00072 -0.00007
F22 -0.00028 0.00691 -0.00091
F23 -0.00003 0.00050 -0.00005
F24 -0.00020 -0.00284 -0.00173
F25 0.00433 -0.00172 0.00272
F26 0.00038 0.00080 0.00045
F27 -0.00012 -0.00099 0.00025
F28 -0.00016 -0.00101 0.00115
F29 0.00078 -0.00175 0.00008
F30 0.00388 -0.00039 0.00495
F31 0.00010 -0.00227 -0.00065
F32 -0.00055 -0.00179 0.00091
F33 -0.00008 0.00063 0.00048
F34 -0.00010 -0.00046 -0.00069
F35 0.00010 -0.00019 0.00080
F36 -0.00110 0.00536 0.00113
Zn1 0.00007 0.00140 0.00112
Zn2 0.00090 0.00120 -0.00163
Zn3 0.00033 -0.00162 -0.00123
Zn4 -0.00100 0.00225 -0.00190
Mg1 0.00049 -0.00162 0.00029
Mg2 -0.00001 -0.00036 0.00063
Mg3 -0.00646 -0.01806 -0.00926
Mg4 -0.00054 0.00324 0.00091
Ni1 0.00043 0.00125 -0.00088
Ni2 0.01188 -0.03055 -0.00967
Ni3 0.00033 0.00285 0.00160
Ni4 -0.00037 -0.00118 -0.00006
Cs1 -0.00101 -0.00405 0.00081
Cs2 0.00010 -0.00039 -0.00016
Cs3 -0.00003 -0.00141 -0.00004
Cs4 -0.00007 0.00027 0.00060
Cs5 0.00069 0.00185 0.00069
Cs6 -0.00047 0.00290 0.00002
Cs7 -0.00039 0.00041 0.00126
Cs8 -0.00014 -0.00196 0.00006
Cs9 -0.00049 -0.00237 -0.00025
Cs10 -0.00125 -0.00393 0.00090
Cs11 0.00009 0.00029 -0.00045
Cs12 -0.00012 0.00080 -0.00047

F5 moved by 0.00458 0.00127 0.01423; energy -141795.231207
F1 0.00939 0.00378 -0.00269
F2 0.00042 -0.00052 -0.00099
F3 -0.00006 0.00031 -0.00108
F4 -0.00150 -0.00011 0.00232
F5 -0.01666 -0.02982 -0.09579
F6 -0.00021 -0.00033 0.00055
F7 0.00003 -0.00004 0.00160
F8 -0.00090 -0.00009 -0.00339
F9 0.00031 -0.00021 -0.00015
F10 0.00022 0.00021 -0.00072
F11 -0.00006 -0.00001 0.00079
F12 0.00089 0.00073 0.00055
F13 -0.00028 0.00010 0.00090
F14 -0.00025 -0.00039 0.00000
F15 -0.00350 0.01604 0.00308
F16 0.00067 -0.00060 -0.00007
F17 0.00048 0.00088 -0.00105
F18 -0.00010 -0.00007 0.00206
F19 0.00055 -0.00038 0.00178
F20 0.00114 0.00165 0.00394
F21 0.00004 -0.00005 0.00083
F22 -0.01409 0.00340 0.02006
F23 -0.00046 0.00026 0.00180
F24 -0.00031 0.00199 -0.00050
F25 0.00347 -0.00323 -0.00251
F26 -0.00018 -0.00050 0.00160
F27 0.00000 0.00012 0.00030
F28 -0.00086 -0.00064 0.00101
F29 -0.00002 -0.00055 -0.00145
F30 0.00664 -0.00980 0.00763
F31 0.00021 0.00012 -0.00177
F32 -0.00023 0.00044 0.00041
F33 -0.00026 -0.00024 0.00102
F34 0.00036 0.00111 0.00046
F35 0.00057 -0.00050 0.00151
F36 0.00236 -0.00133 -0.00310
Zn1 -0.00072 -0.00079 -0.00010
Zn2 0.00012 0.00025 -0.00126
Zn3 -0.00341 0.00011 0.00453
Zn4 -0.00109 0.00403 -0.00076
Mg1 0.00015 0.00018 -0.00170
Mg2 -0.00070 -0.00011 -0.00369
Mg3 0.01466 0.00880 0.03506
Mg4 0.00057 -0.00071 0.00213
Ni1 0.00049 0.00015 -0.00125
Ni2 -0.00086 0.00800 0.02412
Ni3 -0.00065 -0.00103 0.00114
Ni4 0.00040 0.00036 -0.00308
Cs1 0.00034 -0.00045 0.00326
Cs2 -0.00011 0.00060 -0.00280
Cs3 -0.00009 0.00018 -0.00102
Cs4 0.00041 -0.00049 -0.00116
Cs5 -0.00068 -0.00115 -0.00002
Cs6 0.00003 -0.00025 0.00138
Cs7 0.00067 -0.00116 -0.00180
Cs8 0.00030 0.00036 0.00312
Cs9 0.00185 0.00051 0.00347
Cs10 0.00063 0.00014 0.00309
Cs11 -0.00013 0.00041 -0.00048
Cs12 -0.00002 0.00030 -0.00114

F5 moved by -0.00458 -0.00127 -0.01423; energy -141795.231227
F1 -0.00918 -0.00383 0.00252
F2 -0.00037 0.00067 0.00092
F3 0.00010 -0.00002 0.00101
F4 0.00146 0.00016 -0.00252
F5 0.01482 0.02857 0.09174
F6 -0.00012 0.00046 -0.00030
F7 -0.00020 0.00010 -0.00111
F8 0.00072 -0.00001 0.00327
F9 -0.00050 0.00021 -0.00031
F10 0.00031 -0.00006 -0.00008
F11 -0.00019 -0.00024 -0.00133
F12 -0.00067 -0.00090 -0.00076
F13 -0.00028 -0.00004 -0.00069
F14 0.00047 0.00025 -0.00051
F15 0.00336 -0.01630 -0.00315
F16 -0.00074 0.00010 0.00102
F17 -0.00042 -0.00100 0.00029
F18 -0.00006 -0.00006 -0.00210
F19 -0.00022 0.00046 -0.00206
F20 -0.00130 -0.00146 -0.00321
F21 -0.00028 -0.00018 -0.00081
F22 0.01392 -0.00323 -0.01952
F23 0.00053 -0.00028 -0.00152
F24 0.00038 -0.00210 0.00018
F25 -0.00366 0.00327 0.00190
F26 0.00010 0.00072 -0.00158
F27 -0.00018 0.00018 0.00005
F28 0.00032 0.00043 -0.00036
F29 0.00032 0.00036 0.00157
F30 -0.00598 0.00937 -0.00712
F31 0.00024 0.00013 0.00088
F32 -0.00019 -0.00022 0.00007
F33 0.00030 0.00027 -0.00110
F34 -0.00033 -0.00090 -0.00123
F35 -0.00077 0.00047 -0.00092
F36 -0.00252 0.00152 0.00290
Zn1 0.00068 0.00080 0.00115
Zn2 0.00066 -0.00033 -0.00015
Zn3 0.00333 -0.00023 -0.00400
Zn4 0.00092 -0.00382 -0.00030
Mg1 -0.00007 -0.00033 0.00197
Mg2 0.00060 0.00018 0.00319
Mg3 -0.01234 -0.00700 -0.03101
Mg4 -0.00090 0.00040 -0.00099
Ni1 0.00025 -0.00005 0.00104
Ni2 0.00107 -0.00837 -0.02406
Ni3 0.00016 0.00085 0.00032
Ni4 -0.00058 -0.00042 0.00278
Cs1 -0.00016 0.00044 -0.00305
Cs2 0.00022 -0.00029 0.00281
Cs3 -0.00001 -0.00012 0.00058
Cs4 -0.00033 0.00061 0.00148
Cs5 0.00058 0.00090 -0.00009
Cs6 -0.00025 0.00034 -0.00121
Cs7 -0.00061 0.00107 0.00151
Cs8 -0.00028 -0.00008 -0.00304
Cs9 -0.00202 -0.00057 -0.00352
Cs10 -0.00028 -0.00017 -0.00321
Cs11 0.00022 -0.00062 0.00073
Cs12 -0.00008 -0.00007 0.00104

F6 moved by 0.01500 0.00000 0.00000; energy -141795.231318
F1 0.00044 -0.00034 0.00027
F2 -0.00007 0.00009 0.00028
F3 0.00011 0.00009 0.00005
F4 -0.00013 -0.00036 -0.00002
F5 0.00028 0.00038 -0.00004
F6 -0.08229 -0.01136 -0.01242
F7 0.00036 -0.00041 -0.00025
F8 -0.00043 -0.00022 0.00045
F9 0.00039 -0.00046 0.00040
F10 -0.00050 0.00011 0.00018
F11 0.00220 -0.00110 0.00938
F12 -0.00055 0.00048 0.00078
F13 -0.00679 0.01324 -0.01011
F14 0.00039 0.00006 -0.00061
F15 -0.00007 0.00010 -0.00010
F16 0.00628 -0.00138 0.01059
F17 -0.00027 -0.00013 -0.00019
F18 0.00150 -0.00005 -0.00007
F19 -0.00006 0.00080 0.00032
F20 0.00071 0.00044 -0.00041
F21 -0.00094 -0.00350 0.00076
F22 -0.00047 0.00130 -0.00094
F23 -0.00114 0.00024 0.00003
F24 0.00065 -0.00004 -0.00101
F25 -0.00019 0.00013 -0.00021
F26 0.00031 0.00004 0.00011
F27 0.00189 0.00134 0.00053
F28 0.01417 -0.00413 -0.00508
F29 0.00120 0.00005 -0.00003
F30 0.00231 -0.00063 -0.00023
F31 0.00028 -0.00012 -0.00055
F32 -0.01213 0.00382 -0.00087
F33 -0.00002 0.00020 -0.00012
F34 0.00137 -0.00009 0.00018
F35 0.01628 -0.00269 -0.00126
F36 -0.00069 0.00011 0.00028
Zn1 -0.00038 -0.00077 -0.00275
Zn2 0.03625 0.01614 0.00914
Zn3 -0.00002 0.00009 -0.00030
Zn4 -0.00992 -0.00154 -0.00068
Mg1 0.00096 -0.00065 -0.00040
Mg2 -0.00121 0.00042 -0.00022
Mg3 -0.00107 -0.00021 0.00058
Mg4 -0.00029 -0.00018 0.00067
Ni1 0.02284 -0.00849 0.00347
Ni2 0.00079 -0.00062 0.00040
Ni3 -0.00092 0.00007 0.00068
Ni4 -0.00023 0.00015 0.00004
Cs1 0.00001 0.00001 0.00008
Cs2 0.00256 0.00100 0.00125
Cs3 0.00286 -0.00087 0.00075
Cs4 0.00284 0.00002 -0.00138
Cs5 -0.00055 0.00070 0.00054
Cs6 0.00014 -0.00059 -0.00088
Cs7 0.00063 -0.00108 0.00000
Cs8 -0.00025 0.00034 -0.00066
Cs9 -0.00024 -0.00009 0.00002
Cs10 0.00236 0.00010 -0.00061
Cs11 0.00074 0.00009 -0.00017
Cs12 -0.00231 -0.00004 0.00035

F6 moved by -0.01500 0.00000 0.00000; energy -141795.231312
F1 -0.00028 0.00027 -0.00041
F2 0.00013 0.00004 -0.00037
F3 -0.00008 0.00021 -0.00012
F4 0.00007 0.00040 -0.00016
F5 -0.00017 -0.00010 0.00024
F6 0.08404 0.01479 0.01332
F7 -0.00054 0.00047 0.00075
F8 0.00021 0.00015 -0.00055
F9 -0.00059 0.00047 -0.00087
F10 0.00103 0.00004 -0.00100
F11 -0.00248 0.00082 -0.00988
F12 0.00077 -0.00064 -0.00099
F13 0.00639 -0.01321 0.01041
F14 -0.00017 -0.00020 0.00009
F15 0.00005 -0.00050 0.00009
F16 -0.00642 0.00090 -0.00980
F17 0.00034 0.00002 -0.00059
F18 -0.00165 -0.00006 0.00007
F19 0.00040 -0.00072 -0.00058
F20 -0.00087 -0.00025 0.00112
F21 0.00064 0.00330 -0.00075
F22 0.00072 -0.00123 0.00103
F23 0.00120 -0.00028 0.00026
F24 -0.00060 -0.00004 0.00068
F25 0.00001 -0.00010 -0.00050
F26 -0.00039 0.00016 -0.00007
F27 -0.00199 -0.00103 -0.00015
F28 -0.01445 0.00373 0.00567
F29 -0.00090 -0.00024 0.00015
F30 -0.00178 0.00038 0.00058
F31 0.00017 0.00037 -0.00035
F32 0.01176 -0.00341 0.00145
F33 0.00007 -0.00017 0.00004
F34 -0.00133 0.00032 -0.00094
F35 -0.01682 0.00271 0.00190
F36 0.00045 0.00004 -0.00053
Zn1 0.00033 0.00078 0.00382
Zn2 -0.03827 -0.01887 -0.01173
Zn3 -0.00003 -0.00022 0.00087
Zn4 0.00975 0.00175 -0.00033
Mg1 -0.00089 0.00050 0.00067
Mg2 0.00112 -0.00036 -0.00030
Mg3 0.00109 0.00044 -0.00086
Mg4 -0.00003 -0.00013 0.00050
Ni1 -0.02167 0.00754 -0.00339
Ni2 -0.00074 0.00040 -0.00012
Ni3 0.00043 -0.00027 0.00080
Ni4 0.00005 -0.00019 -0.00037
Cs1 0.00015 -0.00007 0.00018
Cs2 -0.00211 -0.00052 -0.00113
Cs3 -0.00304 0.00107 -0.00126
Cs4 -0.00280 0.00012 0.00180
Cs5 0.00047 -0.00095 -0.00066
Cs6 -0.00037 0.00067 0.00105
Cs7 -0.00058 0.00098 -0.00031
Cs8 0.00029 -0.00007 0.00075
Cs9 0.00034 0.00014 0.00033
Cs10 -0.00201 -0.00011 0.00048
Cs11 -0.00065 -0.00030 0.00044
Cs12 0.00220 0.00028 -0.00047

F6 moved by 0.00323 0.01465 0.00000; energy -141795.230982
F1 -0.00020 0.00085 -0.00099
F2 0.00006 0.00058 -0.00016
F3 0.00010 0.00071 -0.00009
F4 -0.00008 0.00041 0.00048
F5 0.00030 0.00037 -0.00042
F6 -0.03020 -0.12299 -0.00110
F7 -0.00047 0.00202 0.00035
F8 -0.00001 0.00147 -0.00036
F9 -0.00052 -0.00038 -0.00053
F10 0.00056 -0.00056 -0.00034
F11 -0.00235 -0.00515 -0.00609
F12 0.00024 -0.00082 0.00100
F13 0.00844 0.01852 -0.01559
F14 0.00024 -0.00079 -0.00060
F15 0.00032 0.00147 0.00005
F16 0.00294 -0.00443 0.00584
F17 -0.00022 -0.00064 -0.00042
F18 0.00041 0.00138 0.00099
F19 0.00036 0.00183 0.00004
F20 -0.00055 0.00227 0.00045
F21 -0.00382 0.00584 -0.00198
F22 0.00129 0.00275 -0.00228
F23 -0.00042 0.00317 0.00220
F24 0.00007 -0.00071 -0.00003
F25 -0.00015 0.00082 -0.00092
F26 -0.00065 0.00138 -0.00008
F27 0.00127 0.00012 0.00091
F28 -0.00552 -0.00416 0.00341
F29 0.00065 -0.00050 0.00092
F30 0.00088 -0.00222 -0.00037
F31 0.00013 -0.00045 -0.00001
F32 -0.00361 0.02143 0.01464
F33 0.00049 0.00170 -0.00007
F34 -0.00040 -0.00105 0.00028
F35 0.00594 -0.00552 -0.00136
F36 -0.00018 0.00055 -0.00110
Zn1 0.00040 0.00246 0.00112
Zn2 0.03381 0.03414 0.00988
Zn3 0.00002 -0.00153 0.00117
Zn4 -0.00175 0.00345 -0.00215
Mg1 -0.00039 -0.00187 -0.00133
Mg2 0.00073 -0.00452 -0.00024
Mg3 -0.00049 -0.00128 0.00125
Mg4 -0.00051 0.00055 0.00018
Ni1 -0.00903 0.05028 -0.00818
Ni2 -0.00011 -0.00208 0.00176
Ni3 0.00004 0.00113 0.00062
Ni4 0.00054 -0.00273 -0.00119
Cs1 0.00008 -0.00064 0.00027
Cs2 0.00084 0.00303 0.00011
Cs3 0.00009 0.00181 -0.00005
Cs4 0.00091 0.00299 -0.00096
Cs5 0.00110 -0.00198 -0.00106
Cs6 -0.00054 -0.00052 -0.00145
Cs7 -0.00108 -0.00434 -0.00031
Cs8 -0.00006 0.00071 -0.00007
Cs9 0.00010 -0.00027 -0.00005
Cs10 0.00034 0.00304 0.00096
Cs11 0.00024 -0.00110 0.00194
Cs12 -0.00064 0.00000 0.00109

F6 moved by -0.00323 -0.01465 0.00000; energy -141795.230951
F1 0.00036 -0.00092 0.00084
F2 0.00000 -0.00045 0.00007
F3 -0.00006 -0.00041 0.00001
F4 0.00002 -0.00038 -0.00064
F5 -0.00017 -0.00010 0.00061
F6 0.03111 0.12904 0.00133
F7 0.00029 -0.00195 0.00015
F8 -0.00021 -0.00153 0.00025
F9 0.00031 0.00039 0.00005
F10 -0.00002 0.00071 -0.00047
F11 0.00204 0.00496 0.00546
F12 -0.00001 0.00065 -0.00120
F13 -0.00925 -0.01899 0.01626
F14 -0.00002 0.00065 0.00009
F15 -0.00034 -0.00186 -0.00006
F16 -0.00299 0.00395 -0.00485
F17 0.00029 0.00053 -0.00036
F18 -0.00057 -0.00151 -0.00099
F19 -0.00002 -0.00176 -0.00029
F20 0.00038 -0.00209 0.00026
F21 0.00365 -0.00609 0.00203
F22 -0.00100 -0.00265 0.00232
F23 0.00048 -0.00315 -0.00186
F24 -0.00001 0.00063 -0.00030
F25 -0.00004 -0.00079 0.00020
F26 0.00057 -0.00118 0.00012
F27 -0.00140 0.00025 -0.00053
F28 0.00490 0.00402 -0.00274
F29 -0.00035 0.00033 -0.00078
F30 -0.00034 0.00192 0.00074
F31 0.00032 0.00071 -0.00090
F32 0.00329 -0.02181 -0.01456
F33 -0.00044 -0.00167 0.00000
F34 0.00044 0.00128 -0.00105
F35 -0.00609 0.00549 0.00195
F36 -0.00006 -0.00041 0.00084
Zn1 -0.00045 -0.00244 -0.00004
Zn2 -0.03623 -0.03607 -0.01244
Zn3 -0.00007 0.00139 -0.00058
Zn4 0.00157 -0.00324 0.00105
Mg1 0.00044 0.00173 0.00158
Mg2 -0.00082 0.00459 -0.00029
Mg3 0.00050 0.00153 -0.00152
Mg4 0.00018 -0.00088 0.00098
Ni1 0.01172 -0.05364 0.00907
Ni2 0.00016 0.00186 -0.00146
Ni3 -0.00053 -0.00133 0.00087
Ni4 -0.00069 0.00268 0.00084
Cs1 0.00008 0.00059 -0.00002
Cs2 -0.00058 -0.00261 -0.00006
Cs3 -0.00027 -0.00158 -0.00046
Cs4 -0.00081 -0.00287 0.00126
Cs5 -0.00120 0.00171 0.00094
Cs6 0.00033 0.00058 0.00163
Cs7 0.00114 0.00424 0.00000
Cs8 0.00011 -0.00042 0.00015
Cs9 0.00000 0.00033 0.00040
Cs10 0.00000 -0.00304 -0.00104
Cs11 -0.00016 0.00089 -0.00168
Cs12 0.00055 0.00021 -0.00119

F6 moved by 0.00458 0.00127 0.01423; energy -141795.231451
F1 0.00017 -0.00027 0.00032
F2 0.00007 0.00014 0.00100
F3 0.00009 0.00012 0.00064
F4 0.00001 0.00070 0.00068
F5 -0.00018 -0.00059 0.00062
F6 -0.03835 -0.01233 -0.05506
F7 0.00009 -0.00015 -0.00085
F8 -0.00019 -0.00017 0.00016
F9 0.00061 -0.00054 0.00114
F10 -0.00011 -0.00016 0.00152
F11 0.00590 -0.00360 0.01048
F12 0.00039 0.00090 0.00123
F13 -0.00817 -0.00494 -0.00454
F14 -0.00027 -0.00045 0.00082
F15 -0.00013 -0.00005 0.00002
F16 0.00877 -0.00116 0.00886
F17 0.00046 0.00039 0.00171
F18 0.00040 0.00087 -0.00047
F19 0.00020 0.00059 -0.00001
F20 0.00037 0.00033 -0.00094
F21 0.00008 -0.00263 -0.00200
F22 -0.00055 -0.00060 -0.00083
F23 -0.00056 0.00173 -0.00015
F24 -0.00058 0.00027 0.00255
F25 -0.00007 -0.00005 0.00046
F26 0.00007 0.00012 0.00019
F27 0.00094 0.00118 -0.00069
F28 0.00330 0.00007 -0.00434
F29 0.00041 0.00059 0.00089
F30 0.00088 -0.00106 -0.00066
F31 0.00006 0.00055 0.00096
F32 -0.00719 0.01713 0.00132
F33 -0.00001 0.00023 0.00002
F34 0.00018 -0.00013 0.00089
F35 0.00637 -0.00205 -0.00379
F36 0.00010 -0.00089 0.00070
Zn1 -0.00151 -0.00097 -0.00477
Zn2 0.02222 0.01222 0.01600
Zn3 -0.00029 0.00038 -0.00101
Zn4 -0.00523 -0.00067 0.00140
Mg1 -0.00002 -0.00130 -0.00096
Mg2 -0.00058 -0.00002 0.00059
Mg3 0.00010 0.00067 0.00064
Mg4 0.00024 -0.00035 -0.00179
Ni1 0.00938 -0.00418 0.01923
Ni2 0.00020 0.00058 -0.00032
Ni3 -0.00030 -0.00015 -0.00193
Ni4 0.00032 -0.00103 0.00021
Cs1 0.00016 0.00002 -0.00069
Cs2 0.00155 0.00069 0.00285
Cs3 0.00139 -0.00039 0.00257
Cs4 -0.00042 0.00060 0.00395
Cs5 0.00017 -0.00047 0.00049
Cs6 -0.00046 -0.00104 -0.00158
Cs7 0.00012 -0.00073 0.00122
Cs8 -0.00024 0.00038 -0.00180
Cs9 0.00014 -0.00021 -0.00129
Cs10 0.00012 0.00040 0.00435
Cs11 0.00025 0.00089 -0.00095
Cs12 -0.00088 0.00060 0.00075

F6 moved by -0.00458 -0.00127 -0.01423; energy -141795.231446
F1 -0.00001 0.00020 -0.00045
F2 -0.00001 0.00000 -0.00109
F3 -0.00005 0.00016 -0.00072
F4 -0.00006 -0.00065 -0.00086
F5 0.00030 0.00088 -0.00041
F6 0.03900 0.01392 0.05548
F7 -0.00028 0.00021 0.00134
F8 -0.00003 0.00010 -0.00025
F9 -0.00081 0.00053 -0.00161
F10 0.00064 0.00030 -0.00232
F11 -0.00599 0.00318 -0.01082
F12 -0.00016 -0.00104 -0.00145
F13 0.00763 0.00509 0.00462
F14 0.00049 0.00030 -0.00134
F15 0.00011 -0.00034 -0.00002
F16 -0.00903 0.00066 -0.00804
F17 -0.00039 -0.00050 -0.00249
F18 -0.00056 -0.00099 0.00045
F19 0.00015 -0.00052 -0.00026
F20 -0.00053 -0.00015 0.00166
F21 -0.00034 0.00243 0.00198
F22 0.00081 0.00067 0.00093
F23 0.00062 -0.00175 0.00043
F24 0.00064 -0.00037 -0.00288
F25 -0.00012 0.00009 -0.00117
F26 -0.00015 0.00008 -0.00016
F27 -0.00109 -0.00086 0.00108
F28 -0.00395 -0.00026 0.00504
F29 -0.00011 -0.00078 -0.00074
F30 -0.00034 0.00079 0.00104
F31 0.00038 -0.00031 -0.00186
F32 0.00685 -0.01709 -0.00075
F33 0.00005 -0.00020 -0.00011
F34 -0.00015 0.00037 -0.00167
F35 -0.00652 0.00201 0.00440
F36 -0.00034 0.00105 -0.00095
Zn1 0.00145 0.00097 0.00582
Zn2 -0.02277 -0.01339 -0.01750
Zn3 0.00025 -0.00052 0.00158
Zn4 0.00510 0.00088 -0.00254
Mg1 0.00008 0.00114 0.00124
Mg2 0.00049 0.00008 -0.00110
Mg3 -0.00009 -0.00043 -0.00095
Mg4 -0.00057 0.00005 0.00294
Ni1 -0.00847 0.00393 -0.01941
Ni2 -0.00015 -0.00081 0.00058
Ni3 -0.00018 -0.00003 0.00342
Ni4 -0.00048 0.00098 -0.00052
Cs1 0.00000 -0.00008 0.00095
Cs2 -0.00129 -0.00029 -0.00281
Cs3 -0.00151 0.00052 -0.00304
Cs4 0.00037 -0.00043 -0.00339
Cs5 -0.00026 0.00021 -0.00062
Cs6 0.00025 0.00113 0.00175
Cs7 -0.00007 0.00063 -0.00153
Cs8 0.00028 -0.00011 0.00189
Cs9 -0.00004 0.00025 0.00165
Cs10 0.00035 -0.00041 -0.00483
Cs11 -0.00016 -0.00109 0.00123
Cs12 0.00077 -0.00037 -0.00084

F7 moved by 0.01500 0.00000 0.00000; energy -141795.231307
F1 -0.00049 0.00031 0.00076
F2 0.00056 0.00017 0.00061
F3 -0.00029 0.00041 0.00034
F4 -0.00154 -0.00183 0.00355
F5 0.00021 0.00008 0.00017
F6 0.00028 -0.00041 0.00022
F7 -0.08346 -0.00176 0.00394
F8 -0.00068 -0.00022 -0.00155
F9 -0.00021 -0.00002 -0.00019
F10 0.00024 -0.00005 -0.00040
F11 -0.00026 -0.00059 -0.00088
F12 0.00069 -0.00064 0.00018
F13 0.00109 0.00056 0.00017
F14 0.00015 0.00003 0.00001
F15 0.00122 -0.00053 -0.00018
F16 -0.00008 -0.00040 0.00032
F17 0.00016 -0.00004 -0.00039
F18 -0.00342 0.01051 -0.00889
F19 0.00413 0.00078 -0.00165
F20 0.01064 0.00637 0.00763
F21 0.01075 -0.01040 -0.00087
F22 0.00135 -0.00040 -0.00023
F23 0.00461 -0.00532 0.00253
F24 -0.00008 -0.00012 -0.00005
F25 0.00001 0.00005 -0.00075
F26 -0.00331 0.00126 -0.01371
F27 -0.00070 0.00147 -0.00050
F28 -0.00085 -0.00074 0.00050
F29 -0.00024 -0.00055 0.00019
F30 0.00007 0.00045 0.00042
F31 0.00055 -0.00015 0.00018
F32 0.00109 0.00056 0.00049
F33 0.00457 0.00111 0.00568
F34 -0.00003 0.00045 -0.00031
F35 -0.00036 0.00017 0.00037
F36 -0.00006 -0.00005 -0.00032
Zn1 -0.00004 0.00036 0.00070
Zn2 -0.00025 -0.00068 -0.00071
Zn3 0.00061 -0.00036 0.00031
Zn4 0.00099 -0.00015 -0.00034
Mg1 -0.00366 0.00103 -0.00201
Mg2 0.02807 0.00286 -0.00493
Mg3 -0.00161 -0.00116 -0.00313
Mg4 -0.00007 0.00011 0.00001
Ni1 -0.00138 0.00345 -0.00083
Ni2 -0.00048 0.00024 0.00083
Ni3 -0.00024 -0.00009 0.00045
Ni4 0.02322 -0.00608 0.01155
Cs1 0.00053 -0.00034 -0.00048
Cs2 -0.00117 -0.00035 0.00030
Cs3 0.00233 -0.00078 -0.00060
Cs4 0.00051 0.00053 0.00009
Cs5 0.00215 -0.00001 -0.00026
Cs6 -0.00018 -0.00015 0.00051
Cs7 0.00309 0.00012 -0.00036
Cs8 0.00003 0.00025 -0.00024
Cs9 0.00015 -0.00027 0.00079
Cs10 -0.00004 0.00022 -0.00007
Cs11 -0.00124 0.00003 0.00072
Cs12 0.00232 0.00073 0.00033

F7 moved by -0.01500 0.00000 0.00000; energy -141795.231289
F1 0.00065 -0.00039 -0.00090
F2 -0.00051 -0.00004 -0.00071
F3 0.00032 -0.00012 -0.00042
F4 0.00142 0.00188 -0.00373
F5 -0.00008 0.00019 0.00002
F6 -0.00062 0.00057 0.00004
F7 0.08736 0.00281 -0.00533
F8 0.00044 0.00014 0.00145
F9 0.00002 0.00002 -0.00028
F10 0.00029 0.00020 -0.00041
F11 0.00001 0.00036 0.00035
F12 -0.00046 0.00049 -0.00039
F13 -0.00167 -0.00047 0.00006
F14 0.00006 -0.00017 -0.00053
F15 -0.00124 0.00012 0.00015
F16 0.00000 -0.00008 0.00064
F17 -0.00009 -0.00007 -0.00040
F18 0.00341 -0.01062 0.00889
F19 -0.00381 -0.00074 0.00144
F20 -0.01099 -0.00638 -0.00707
F21 -0.01118 0.01041 0.00094
F22 -0.00110 0.00045 0.00030
F23 -0.00456 0.00524 -0.00216
F24 0.00013 0.00003 -0.00029
F25 -0.00020 -0.00001 0.00003
F26 0.00340 -0.00108 0.01373
F27 0.00051 -0.00117 0.00087
F28 0.00032 0.00055 0.00015
F29 0.00055 0.00037 -0.00007
F30 0.00048 -0.00072 -0.00006
F31 -0.00011 0.00040 -0.00109
F32 -0.00152 -0.00031 0.00000
F33 -0.00455 -0.00112 -0.00567
F34 0.00006 -0.00022 -0.00047
F35 0.00016 -0.00018 0.00024
F36 -0.00018 0.00020 0.00007
Zn1 -0.00002 -0.00036 0.00036
Zn2 0.00105 0.00056 -0.00072
Zn3 -0.00066 0.00023 0.00027
Zn4 -0.00116 0.00032 -0.00073
Mg1 0.00375 -0.00117 0.00227
Mg2 -0.03251 -0.00367 0.00607
Mg3 0.00161 0.00143 0.00288
Mg4 -0.00026 -0.00043 0.00116
Ni1 0.00211 -0.00341 0.00061
Ni2 0.00055 -0.00045 -0.00053
Ni3 -0.00025 -0.00010 0.00105
Ni4 -0.02341 0.00588 -0.01155
Cs1 -0.00037 0.00030 0.00075
Cs2 0.00128 0.00067 -0.00031
Cs3 -0.00243 0.00086 0.00013
Cs4 -0.00042 -0.00044 0.00023
Cs5 -0.00229 -0.00022 0.00009
Cs6 -0.00004 0.00022 -0.00032
Cs7 -0.00250 -0.00015 -0.00007
Cs8 0.00001 0.00003 0.00034
Cs9 -0.00006 0.00032 -0.00042
Cs10 0.00039 -0.00025 -0.00003
Cs11 0.00132 -0.00023 -0.00047
Cs12 -0.00242 -0.00051 -0.00045

F7 moved by 0.00323 0.01465 0.00000; energy -141795.231389
F1 0.00011 -0.00099 0.00060
F2 -0.00003 -0.00052 -0.00025
F3 0.00025 -0.00037 -0.00037
F4 -0.00216 -0.00136 -0.00289
F5 0.00008 -0.00009 0.00007
F6 -0.00050 0.00205 -0.00008
F7 -0.02048 -0.07038 0.03475
F8 -0.00005 -0.00145 -0.00049
F9 -0.00047 0.00043 0.00057
F10 0.00021 0.00050 -0.00054
F11 -0.00074 0.00107 0.00025
F12 -0.00020 0.00090 -0.00057
F13 0.00041 0.00102 0.00007
F14 0.00069 0.00042 0.00056
F15 -0.00006 -0.00127 -0.00016
F16 0.00042 0.00171 0.00025
F17 -0.00010 0.00057 -0.00029
F18 0.00999 0.02002 -0.01522
F19 0.00145 -0.00111 -0.00054
F20 0.00709 0.00052 0.00477
F21 -0.00557 0.00085 0.00097
F22 -0.00004 -0.00054 0.00057
F23 -0.00481 0.00176 -0.00097
F24 0.00019 0.00068 -0.00031
F25 -0.00006 -0.00051 -0.00036
F26 0.00050 -0.00679 0.00063
F27 0.00109 0.00287 -0.00126
F28 -0.00051 0.00139 -0.00025
F29 0.00023 0.00058 -0.00039
F30 0.00064 0.00112 0.00048
F31 0.00001 0.00055 -0.00094
F32 -0.00045 0.00087 -0.00004
F33 -0.00056 -0.00423 0.00187
F34 -0.00009 0.00212 0.00005
F35 0.00033 0.00235 0.00008
F36 -0.00036 -0.00046 0.00042
Zn1 0.00056 -0.00167 0.00023
Zn2 -0.00058 -0.00321 -0.00015
Zn3 -0.00002 0.00140 0.00029
Zn4 -0.00042 -0.00308 0.00037
Mg1 0.00121 0.00134 0.00138
Mg2 0.01187 0.01716 -0.00525
Mg3 -0.00090 0.00051 -0.00219
Mg4 -0.00041 -0.00081 0.00091
Ni1 0.00133 -0.00258 0.00015
Ni2 0.00026 0.00114 -0.00001
Ni3 -0.00032 -0.00129 0.00018
Ni4 -0.00012 0.02804 -0.02010
Cs1 0.00016 0.00102 0.00010
Cs2 -0.00072 -0.00176 -0.00011
Cs3 0.00027 0.00456 0.00050
Cs4 0.00018 -0.00251 0.00072
Cs5 0.00014 0.00190 -0.00006
Cs6 -0.00020 -0.00006 0.00059
Cs7 0.00067 0.00268 -0.00050
Cs8 -0.00001 -0.00033 0.00012
Cs9 -0.00049 -0.00016 0.00154
Cs10 0.00046 -0.00097 -0.00010
Cs11 0.00009 0.00048 -0.00047
Cs12 0.00054 0.00388 0.00078

F7 moved by -0.00323 -0.01465 0.00000; energy -141795.231386
F1 0.00005 0.00092 -0.00073
F2 0.00008 0.00065 0.00015
F3 -0.00022 0.00065 0.00030
F4 0.00210 0.00146 0.00270
F5 0.00005 0.00037 0.00013
F6 0.00017 -0.00191 0.00035
F7 0.02076 0.07102 -0.03550
F8 -0.00017 0.00138 0.00041
F9 0.00026 -0.00043 -0.00103
F10 0.00032 -0.00036 -0.00027
F11 0.00048 -0.00132 -0.00079
F12 0.00043 -0.00104 0.00035
F13 -0.00095 -0.00097 0.00014
F14 -0.00046 -0.00056 -0.00106
F15 0.00004 0.00087 0.00016
F16 -0.00051 -0.00221 0.00069
F17 0.00017 -0.00067 -0.00049
F18 -0.01046 -0.02074 0.01576
F19 -0.00109 0.00118 0.00027
F20 -0.00730 -0.00032 -0.00407
F21 0.00533 -0.00118 -0.00094
F22 0.00031 0.00061 -0.00048
F23 0.00486 -0.00175 0.00129
F24 -0.00014 -0.00076 -0.00002
F25 -0.00013 0.00055 -0.00036
F26 -0.00047 0.00694 -0.00086
F27 -0.00125 -0.00255 0.00159
F28 -0.00004 -0.00159 0.00090
F29 0.00008 -0.00077 0.00051
F30 -0.00010 -0.00138 -0.00012
F31 0.00043 -0.00030 0.00003
F32 0.00003 -0.00066 0.00054
F33 0.00055 0.00420 -0.00197
F34 0.00011 -0.00186 -0.00080
F35 -0.00053 -0.00236 0.00051
F36 0.00013 0.00061 -0.00068
Zn1 -0.00060 0.00165 0.00083
Zn2 0.00133 0.00313 -0.00128
Zn3 -0.00002 -0.00154 0.00029
Zn4 0.00026 0.00325 -0.00142
Mg1 -0.00113 -0.00150 -0.00108
Mg2 -0.01264 -0.01700 0.00497
Mg3 0.00091 -0.00028 0.00188
Mg4 0.00008 0.00050 0.00024
Ni1 -0.00059 0.00271 -0.00037
Ni2 -0.00021 -0.00136 0.00029
Ni3 -0.00017 0.00109 0.00128
Ni4 0.00031 -0.02821 0.02058
Cs1 0.00000 -0.00106 0.00017
Cs2 0.00084 0.00205 0.00011
Cs3 -0.00028 -0.00486 -0.00118
Cs4 -0.00011 0.00259 -0.00041
Cs5 -0.00025 -0.00212 -0.00010
Cs6 -0.00001 0.00014 -0.00041
Cs7 -0.00059 -0.00276 0.00017
Cs8 0.00006 0.00060 -0.00002
Cs9 0.00058 0.00019 -0.00118
Cs10 -0.00011 0.00095 0.00001
Cs11 -0.00001 -0.00066 0.00073
Cs12 -0.00057 -0.00324 -0.00070

F7 moved by 0.00458 0.00127 0.01423; energy -141795.231110
F1 0.00006 0.00072 0.00219
F2 0.00079 0.00046 0.00232
F3 -0.00019 0.00027 0.00192
F4 0.00283 -0.00412 0.00492
F5 -0.00004 0.00045 0.00149
F6 -0.00054 0.00030 -0.00082
F7 -0.02267 0.02788 -0.11281
F8 -0.00182 0.00075 0.00265
F9 -0.00014 0.00058 0.00052
F10 0.00011 -0.00001 0.00042
F11 -0.00043 -0.00031 -0.00133
F12 0.00070 -0.00122 0.00028
F13 0.00041 0.00015 -0.00135
F14 0.00011 0.00032 0.00074
F15 0.00102 0.00007 0.00115
F16 0.00010 0.00028 0.00092
F17 0.00003 -0.00029 0.00052
F18 -0.00913 -0.00857 -0.00440
F19 0.00070 0.00008 -0.00190
F20 0.00948 0.00565 0.00261
F21 0.00206 -0.00276 -0.00397
F22 0.00021 0.00041 0.00026
F23 0.00680 -0.00566 -0.00314
F24 0.00013 -0.00047 0.00071
F25 -0.00061 0.00004 0.00160
F26 -0.01501 0.00380 0.02038
F27 -0.00114 -0.00130 -0.00055
F28 -0.00025 -0.00103 -0.00081
F29 -0.00026 -0.00106 0.00114
F30 0.00059 0.00067 0.00042
F31 0.00091 -0.00050 0.00188
F32 0.00060 -0.00055 -0.00042
F33 0.00934 0.00337 0.00518
F34 -0.00025 0.00020 0.00011
F35 0.00025 0.00030 -0.00132
F36 -0.00024 0.00046 0.00128
Zn1 0.00024 0.00041 0.00000
Zn2 0.00051 0.00007 0.00103
Zn3 0.00026 -0.00098 -0.00390
Zn4 0.00002 0.00086 0.00008
Mg1 -0.00468 0.00194 -0.00177
Mg2 -0.00076 -0.00149 0.01930
Mg3 -0.00176 -0.00189 -0.00331
Mg4 -0.00014 0.00044 -0.00205
Ni1 -0.00017 0.00136 0.00190
Ni2 0.00085 -0.00090 -0.00202
Ni3 -0.00046 0.00005 -0.00103
Ni4 0.01729 -0.02306 0.06400
Cs1 -0.00024 -0.00116 -0.00330
Cs2 -0.00027 0.00014 0.00182
Cs3 0.00064 0.00056 0.00285
Cs4 -0.00007 0.00156 0.00070
Cs5 0.00102 0.00019 0.00143
Cs6 0.00019 0.00033 -0.00114
Cs7 0.00079 -0.00013 0.00301
Cs8 -0.00020 0.00037 -0.00168
Cs9 0.00116 0.00109 -0.00184
Cs10 0.00023 0.00017 -0.00082
Cs11 0.00026 -0.00121 -0.00023
Cs12 0.00079 0.00191 0.00414

F7 moved by -0.00458 -0.00127 -0.01423; energy -141795.231129
F1 0.00009 -0.00080 -0.00233
F2 -0.00073 -0.00033 -0.00242
F3 0.00023 0.00002 -0.00201
F4 -0.00286 0.00409 -0.00509
F5 0.00016 -0.00017 -0.00129
F6 0.00021 -0.00017 0.00109
F7 0.02108 -0.02494 0.10812
F8 0.00163 -0.00083 -0.00277
F9 -0.00006 -0.00058 -0.00100
F10 0.00042 0.00016 -0.00123
F11 0.00018 0.00006 0.00078
F12 -0.00047 0.00107 -0.00050
F13 -0.00097 -0.00010 0.00157
F14 0.00010 -0.00046 -0.00127
F15 -0.00105 -0.00047 -0.00114
F16 -0.00018 -0.00077 0.00004
F17 0.00004 0.00018 -0.00131
F18 0.00895 0.00859 0.00417
F19 -0.00033 -0.00001 0.00161
F20 -0.00981 -0.00556 -0.00187
F21 -0.00220 0.00243 0.00401
F22 0.00005 -0.00034 -0.00016
F23 -0.00669 0.00560 0.00335
F24 -0.00008 0.00039 -0.00105
F25 0.00042 -0.00001 -0.00231
F26 0.01454 -0.00355 -0.01992
F27 0.00097 0.00159 0.00093
F28 -0.00029 0.00083 0.00149
F29 0.00058 0.00089 -0.00101
F30 -0.00005 -0.00093 -0.00005
F31 -0.00047 0.00076 -0.00281
F32 -0.00104 0.00078 0.00095
F33 -0.00914 -0.00329 -0.00517
F34 0.00028 0.00004 -0.00090
F35 -0.00045 -0.00032 0.00193
F36 0.00000 -0.00031 -0.00153
Zn1 -0.00030 -0.00042 0.00108
Zn2 0.00028 -0.00015 -0.00248
Zn3 -0.00031 0.00086 0.00449
Zn4 -0.00020 -0.00069 -0.00116
Mg1 0.00471 -0.00207 0.00207
Mg2 0.00067 0.00158 -0.01994
Mg3 0.00179 0.00214 0.00300
Mg4 -0.00018 -0.00076 0.00323
Ni1 0.00091 -0.00123 -0.00214
Ni2 -0.00081 0.00069 0.00229
Ni3 -0.00002 -0.00025 0.00253
Ni4 -0.01570 0.01988 -0.05895
Cs1 0.00041 0.00110 0.00356
Cs2 0.00037 0.00017 -0.00183
Cs3 -0.00071 -0.00061 -0.00338
Cs4 0.00017 -0.00146 -0.00038
Cs5 -0.00127 -0.00028 -0.00186
Cs6 -0.00041 -0.00025 0.00132
Cs7 -0.00073 0.00004 -0.00335
Cs8 0.00024 -0.00009 0.00177
Cs9 -0.00106 -0.00103 0.00221
Cs10 0.00012 -0.00020 0.00072
Cs11 -0.00018 0.00101 0.00051
Cs12 -0.00087 -0.00151 -0.00419

F8 moved by 0.01500 0.00000 0.00000; energy -141795.231263
F1 0.01583 0.00721 -0.00042
F2 -0.00043 0.00063 0.00108
F3 0.00264 -0.00851 0.00718
F4 0.00013 0.00002 -0.00011
F5 0.00550 -0.00416 -0.00214
F6 -0.00049 0.00024 0.00014
F7 -0.00064 0.00021 -0.00141
F8 -0.09039 0.02658 0.01283
F9 0.00010 0.00012 -0.00060
F10 -0.00041 -0.00023 -0.00020
F11 -0.00017 -0.00024 -0.00036
F12 -0.00004 -0.00005 0.00002
F13 -0.00015 0.00069 0.00011
F14 0.00066 -0.00040 0.00028
F15 0.01348 0.00220 0.00075
F16 -0.00032 0.00022 0.00092
F17 0.00019 0.00020 -0.00090
F18 0.00017 -0.00003 -0.00042
F19 0.00047 -0.00011 0.00032
F20 0.00204 0.00054 0.00012
F21 0.00077 0.00005 -0.00070
F22 0.00483 -0.00621 0.00609
F23 -0.00056 -0.00034 0.00034
F24 0.00028 -0.00048 -0.00015
F25 -0.00718 0.00095 -0.01279
F26 0.00010 0.00014 -0.00039
F27 -0.00129 0.00014 -0.00003
F28 -0.00019 -0.00101 -0.00014
F29 -0.00031 -0.00114 0.00004
F30 0.00150 -0.00033 0.00015
F31 0.00158 -0.00046 0.00004
F32 0.00117 0.00011 0.00029
F33 -0.00031 -0.00013 0.00058
F34 0.00014 -0.00005 -0.00041
F35 0.00007 0.00030 0.00019
F36 -0.01240 0.00271 -0.00183
Zn1 0.00036 0.00002 0.00075
Zn2 0.00073 -0.00067 -0.00075
Zn3 0.01649 -0.00052 0.00511
Zn4 0.00033 0.00080 -0.00043
Mg1 0.00002 -0.00012 -0.00082
Mg2 -0.00123 -0.00029 0.00056
Mg3 -0.00972 0.00069 0.00015
Mg4 -0.00076 0.00293 -0.00054
Ni1 -0.00042 0.00024 0.00033
Ni2 0.04960 -0.02500 -0.01536
Ni3 -0.00101 0.00029 0.00072
Ni4 0.00056 -0.00010 0.00046
Cs1 -0.00214 -0.00047 0.00052
Cs2 -0.00035 0.00064 -0.00041
Cs3 0.00238 0.00053 -0.00059
Cs4 0.00008 0.00008 0.00028
Cs5 0.00161 -0.00078 0.00035
Cs6 0.00285 0.00142 -0.00077
Cs7 0.00336 -0.00018 0.00171
Cs8 -0.00036 -0.00065 -0.00034
Cs9 0.00034 0.00051 0.00099
Cs10 0.00019 0.00142 -0.00016
Cs11 0.00054 -0.00029 -0.00044
Cs12 0.00018 0.00013 0.00020

F8 moved by -0.01500 0.00000 0.00000; energy -141795.231280
F1 -0.01597 -0.00747 0.00020
F2 0.00050 -0.00048 -0.00115
F3 -0.00258 0.00885 -0.00732
F4 -0.00019 0.00002 -0.00006
F5 -0.00540 0.00436 0.00230
F6 0.00015 -0.00010 0.00013
F7 0.00047 -0.00016 0.00191
F8 0.08747 -0.02380 -0.01039
F9 -0.00030 -0.00012 0.00013
F10 0.00094 0.00037 -0.00062
F11 -0.00008 0.00000 -0.00018
F12 0.00027 -0.00009 -0.00023
F13 -0.00042 -0.00062 0.00011
F14 -0.00044 0.00027 -0.00079
F15 -0.01327 -0.00258 -0.00077
F16 0.00024 -0.00071 0.00003
F17 -0.00012 -0.00030 0.00012
F18 -0.00034 -0.00011 0.00041
F19 -0.00012 0.00017 -0.00057
F20 -0.00220 -0.00037 0.00061
F21 -0.00101 -0.00029 0.00073
F22 -0.00454 0.00620 -0.00593
F23 0.00063 0.00032 -0.00005
F24 -0.00023 0.00040 -0.00019
F25 0.00680 -0.00087 0.01209
F26 -0.00018 0.00005 0.00043
F27 0.00112 0.00014 0.00038
F28 -0.00035 0.00082 0.00081
F29 0.00062 0.00096 0.00009
F30 -0.00096 0.00006 0.00022
F31 -0.00114 0.00072 -0.00095
F32 -0.00163 0.00012 0.00022
F33 0.00036 0.00015 -0.00066
F34 -0.00011 0.00029 -0.00036
F35 -0.00027 -0.00032 0.00041
F36 0.01209 -0.00234 0.00169
Zn1 -0.00042 -0.00003 0.00031
Zn2 0.00007 0.00058 -0.00068
Zn3 -0.01685 0.00008 -0.00545
Zn4 -0.00052 -0.00062 -0.00064
Mg1 0.00004 -0.00003 0.00109
Mg2 0.00113 0.00039 -0.00110
Mg3 0.00975 -0.00040 -0.00048
Mg4 0.00043 -0.00324 0.00171
Ni1 0.00117 -0.00015 -0.00057
Ni2 -0.04611 0.02188 0.01378
Ni3 0.00053 -0.00048 0.00077
Ni4 -0.00073 0.00007 -0.00078
Cs1 0.00231 0.00041 -0.00024
Cs2 0.00046 -0.00033 0.00040
Cs3 -0.00248 -0.00049 0.00015
Cs4 0.00001 0.00002 0.00004
Cs5 -0.00201 0.00070 -0.00041
Cs6 -0.00302 -0.00123 0.00091
Cs7 -0.00321 0.00013 -0.00185
Cs8 0.00039 0.00093 0.00043
Cs9 -0.00024 -0.00046 -0.00063
Cs10 0.00017 -0.00145 0.00006
Cs11 -0.00046 0.00009 0.00069
Cs12 -0.00028 0.00010 -0.00031

F8 moved by 0.00323 0.01465 0.00000; energy -141795.231421
F1 0.00874 0.00080 -0.00042
F2 0.00049 -0.00038 0.00144
F3 -0.00243 -0.00202 -0.00344
F4 -0.00004 -0.00018 0.00029
F5 -0.00273 -0.00083 0.00087
F6 -0.00041 0.00164 -0.00009
F7 -0.00039 -0.00130 0.00088
F8 0.00503 -0.07169 -0.02787
F9 0.00022 0.00015 -0.00116
F10 0.00002 0.00091 -0.00117
F11 -0.00014 0.00024 -0.00024
F12 0.00008 0.00052 0.00000
F13 -0.00013 0.00061 0.00052
F14 0.00004 0.00006 -0.00057
F15 0.00080 -0.00519 -0.00149
F16 0.00016 0.00213 0.00059
F17 0.00038 0.00184 -0.00110
F18 0.00004 -0.00067 -0.00046
F19 0.00042 -0.00061 0.00053
F20 0.00036 -0.00141 -0.00035
F21 0.00013 -0.00013 0.00063
F22 -0.00400 0.00170 -0.00304
F23 -0.00039 -0.00072 -0.00022
F24 0.00017 0.00088 -0.00018
F25 -0.00148 -0.00629 0.00077
F26 0.00001 -0.00037 0.00030
F27 -0.00007 0.00340 0.00167
F28 -0.00040 0.00077 0.00044
F29 -0.00044 0.00153 0.00004
F30 0.00035 0.00150 -0.00012
F31 0.00094 0.00068 -0.00121
F32 0.00009 0.00149 0.00125
F33 -0.00021 -0.00052 0.00063
F34 0.00011 0.00069 -0.00068
F35 0.00018 0.00194 0.00049
F36 -0.00274 0.02082 0.01204
Zn1 -0.00002 -0.00122 0.00128
Zn2 -0.00021 -0.00329 -0.00168
Zn3 0.00850 0.01517 0.01183
Zn4 0.00035 -0.00351 -0.00078
Mg1 -0.00001 0.00028 -0.00089
Mg2 -0.00052 0.00153 -0.00057
Mg3 -0.00034 0.00158 0.00139
Mg4 0.00059 -0.00160 0.00181
Ni1 0.00026 -0.00129 -0.00075
Ni2 -0.01462 0.03151 0.01086
Ni3 -0.00083 -0.00115 0.00158
Ni4 0.00019 0.00112 -0.00039
Cs1 -0.00007 0.00139 -0.00009
Cs2 0.00003 -0.00023 0.00049
Cs3 0.00120 0.00483 -0.00150
Cs4 0.00010 -0.00060 0.00049
Cs5 0.00010 0.00179 0.00005
Cs6 0.00152 0.00416 -0.00069
Cs7 0.00064 0.00226 0.00035
Cs8 -0.00067 -0.00181 -0.00063
Cs9 0.00046 -0.00049 -0.00121
Cs10 0.00050 -0.00278 0.00004
Cs11 0.00004 0.00049 0.00002
Cs12 0.00006 -0.00010 -0.00056

F8 moved by -0.00323 -0.01465 0.00000; energy -141795.231420
F1 -0.00861 -0.00085 0.00025
F2 -0.00042 0.00054 -0.00151
F3 0.00246 0.00218 0.00337
F4 -0.00002 0.00022 -0.00046
F5 0.00285 0.00117 -0.00066
F6 0.00009 -0.00150 0.00036
F7 0.00021 0.00136 -0.00039
F8 -0.00583 0.07229 0.02881
F9 -0.00041 -0.00015 0.00067
F10 0.00050 -0.00076 0.00035
F11 -0.00011 -0.00049 -0.00030
F12 0.00016 -0.00066 -0.00022
F13 -0.00043 -0.00056 -0.00029
F14 0.00018 -0.00021 0.00006
F15 -0.00088 0.00474 0.00148
F16 -0.00025 -0.00261 0.00037
F17 -0.00030 -0.00193 0.00030
F18 -0.00021 0.00055 0.00045
F19 -0.00007 0.00068 -0.00079
F20 -0.00053 0.00158 0.00105
F21 -0.00036 -0.00011 -0.00061
F22 0.00427 -0.00160 0.00309
F23 0.00046 0.00069 0.00052
F24 -0.00011 -0.00096 -0.00015
F25 0.00117 0.00632 -0.00126
F26 -0.00009 0.00057 -0.00026
F27 -0.00011 -0.00306 -0.00128
F28 -0.00014 -0.00097 0.00022
F29 0.00074 -0.00171 0.00009
F30 0.00018 -0.00174 0.00048
F31 -0.00047 -0.00044 0.00030
F32 -0.00051 -0.00126 -0.00074
F33 0.00026 0.00054 -0.00070
F34 -0.00008 -0.00045 -0.00010
F35 -0.00040 -0.00197 0.00012
F36 0.00261 -0.02127 -0.01274
Zn1 -0.00003 0.00121 -0.00020
Zn2 0.00097 0.00320 0.00022
Zn3 -0.00878 -0.01522 -0.01181
Zn4 -0.00049 0.00366 -0.00029
Mg1 0.00007 -0.00044 0.00115
Mg2 0.00042 -0.00144 0.00005
Mg3 0.00038 -0.00136 -0.00166
Mg4 -0.00091 0.00132 -0.00064
Ni1 0.00047 0.00140 0.00052
Ni2 0.01549 -0.03196 -0.01093
Ni3 0.00032 0.00096 -0.00008
Ni4 -0.00035 -0.00117 0.00007
Cs1 0.00023 -0.00142 0.00034
Cs2 0.00008 0.00053 -0.00049
Cs3 -0.00142 -0.00509 0.00130
Cs4 -0.00002 0.00070 -0.00018
Cs5 -0.00022 -0.00201 -0.00015
Cs6 -0.00152 -0.00370 0.00071
Cs7 -0.00057 -0.00233 -0.00063
Cs8 0.00072 0.00206 0.00072
Cs9 -0.00036 0.00052 0.00156
Cs10 -0.00017 0.00274 -0.00014
Cs11 0.00005 -0.00067 0.00023
Cs12 -0.00016 0.00034 0.00045

F8 moved by 0.00458 0.00127 0.01423; energy -141795.231262
F1 0.01306 0.00501 -0.00589
F2 0.00101 0.00134 0.00295
F3 0.00656 -0.01388 0.00718
F4 0.00013 -0.00003 0.00148
F5 -0.00019 -0.00002 -0.00338
F6 0.00020 -0.00014 0.00020
F7 -0.00171 -0.00016 0.00302
F8 -0.01322 -0.02831 -0.08751
F9 -0.00012 -0.00047 0.00020
F10 -0.00028 -0.00052 0.00026
F11 -0.00008 0.00000 0.00093
F12 0.00027 0.00007 0.00084
F13 0.00012 0.00112 0.00110
F14 0.00079 -0.00075 0.00095
F15 0.00276 -0.00171 -0.00342
F16 0.00002 -0.00012 -0.00101
F17 0.00001 0.00037 -0.00028
F18 -0.00038 -0.00035 0.00118
F19 0.00059 -0.00046 0.00208
F20 0.00046 -0.00054 -0.00055
F21 0.00074 0.00076 0.00082
F22 0.00361 -0.00347 -0.00239
F23 -0.00013 -0.00068 0.00193
F24 0.00012 -0.00004 -0.00005
F25 -0.01767 0.00249 0.01700
F26 -0.00057 0.00040 0.00190
F27 -0.00056 0.00280 -0.00014
F28 -0.00032 0.00009 0.00003
F29 -0.00004 -0.00055 -0.00163
F30 0.00026 0.00012 -0.00106
F31 0.00094 -0.00038 -0.00105
F32 0.00026 0.00123 -0.00036
F33 0.00001 0.00000 0.00235
F34 0.00003 0.00022 0.00048
F35 -0.00051 -0.00033 0.00057
F36 -0.00675 0.01810 0.00045
Zn1 0.00011 0.00008 -0.00082
Zn2 -0.00005 -0.00127 -0.00028
Zn3 0.01758 0.00701 0.03379
Zn4 0.00078 -0.00077 0.00131
Mg1 -0.00068 -0.00027 -0.00383
Mg2 0.00004 0.00035 -0.00239
Mg3 -0.00371 0.00037 0.00448
Mg4 -0.00118 0.00385 0.00049
Ni1 -0.00037 -0.00083 -0.00083
Ni2 -0.00596 0.01168 0.02638
Ni3 -0.00051 0.00018 0.00024
Ni4 0.00043 0.00042 -0.00348
Cs1 -0.00027 0.00025 -0.00085
Cs2 -0.00013 0.00072 -0.00069
Cs3 0.00044 0.00006 0.00277
Cs4 0.00010 0.00024 -0.00106
Cs5 0.00100 -0.00030 0.00295
Cs6 -0.00014 -0.00058 0.00371
Cs7 0.00240 0.00068 0.00383
Cs8 -0.00075 -0.00137 0.00006
Cs9 0.00080 -0.00125 -0.00168
Cs10 0.00036 -0.00042 0.00139
Cs11 -0.00004 0.00046 -0.00314
Cs12 0.00034 -0.00048 -0.00153

F8 moved by -0.00458 -0.00127 -0.01423; energy -141795.231242
F1 -0.01308 -0.00515 0.00586
F2 -0.00094 -0.00117 -0.00295
F3 -0.00667 0.01448 -0.00740
F4 -0.00019 0.00007 -0.00164
F5 0.00027 0.00034 0.00362
F6 -0.00053 0.00029 0.00006
F7 0.00150 0.00021 -0.00250
F8 0.01486 0.02966 0.09134
F9 -0.00008 0.00048 -0.00066
F10 0.00082 0.00068 -0.00107
F11 -0.00018 -0.00023 -0.00147
F12 -0.00003 -0.00023 -0.00106
F13 -0.00068 -0.00103 -0.00089
F14 -0.00058 0.00062 -0.00146
F15 -0.00287 0.00127 0.00337
F16 -0.00010 -0.00037 0.00196
F17 0.00005 -0.00048 -0.00048
F18 0.00020 0.00021 -0.00120
F19 -0.00023 0.00050 -0.00232
F20 -0.00061 0.00070 0.00124
F21 -0.00095 -0.00098 -0.00081
F22 -0.00335 0.00354 0.00238
F23 0.00019 0.00064 -0.00163
F24 -0.00007 -0.00004 -0.00028
F25 0.01804 -0.00252 -0.01814
F26 0.00049 -0.00021 -0.00186
F27 0.00036 -0.00248 0.00049
F28 -0.00022 -0.00029 0.00062
F29 0.00035 0.00037 0.00176
F30 0.00027 -0.00038 0.00142
F31 -0.00051 0.00063 0.00016
F32 -0.00068 -0.00100 0.00084
F33 0.00003 0.00002 -0.00241
F34 0.00000 0.00002 -0.00125
F35 0.00030 0.00031 0.00002
F36 0.00671 -0.01820 -0.00059
Zn1 -0.00017 -0.00009 0.00187
Zn2 0.00084 0.00116 -0.00113
Zn3 -0.02006 -0.00864 -0.03749
Zn4 -0.00095 0.00095 -0.00236
Mg1 0.00074 0.00014 0.00408
Mg2 -0.00015 -0.00025 0.00187
Mg3 0.00377 -0.00014 -0.00474
Mg4 0.00086 -0.00419 0.00066
Ni1 0.00109 0.00091 0.00062
Ni2 0.00595 -0.01182 -0.02590
Ni3 0.00003 -0.00038 0.00123
Ni4 -0.00058 -0.00044 0.00314
Cs1 0.00044 -0.00030 0.00109
Cs2 0.00024 -0.00040 0.00069
Cs3 -0.00056 -0.00004 -0.00318
Cs4 -0.00001 -0.00014 0.00137
Cs5 -0.00109 0.00005 -0.00305
Cs6 -0.00007 0.00067 -0.00352
Cs7 -0.00204 -0.00065 -0.00368
Cs8 0.00079 0.00164 0.00002
Cs9 -0.00070 0.00130 0.00202
Cs10 -0.00001 0.00038 -0.00148
Cs11 0.00012 -0.00067 0.00340
Cs12 -0.00044 0.00070 0.00142

F9 moved by 0.01500 0.00000 0.00000; energy -141795.231263
F1 0.00055 -0.00027 0.00024
F2 0.00083 0.00051 -0.00076
F3 0.00208 0.00004 -0.00051
F4 0.00036 -0.00034 -0.00067
F5 -0.00032 0.00000 0.00067
F6 0.00032 -0.00046 0.00077
F7 -0.00020 -0.00032 0.00028
F8 0.00009 0.00024 -0.00016
F9 -0.09051 -0.02725 -0.01455
F10 0.01575 -0.00380 -0.00638
F11 0.00267 -0.00071 0.01136
F12 -0.00029 -0.00105 -0.00005
F13 0.00107 -0.00018 0.00064
F14 0.01361 -0.00201 -0.00189
F15 -0.00060 -0.00009 0.00044
F16 0.00006 -0.00052 0.00036
F17 -0.01218 -0.00012 -0.00347
F18 -0.00017 0.00008 -0.00012
F19 0.00002 0.00088 0.00023
F20 -0.00019 0.00010 0.00064
F21 -0.00079 0.00047 0.00083
F22 0.00005 0.00016 0.00023
F23 0.00034 -0.00004 0.00013
F24 0.00540 0.00429 0.00199
F25 -0.00058 0.00137 -0.00136
F26 -0.00125 0.00041 -0.00012
F27 0.00054 0.00013 -0.00065
F28 -0.00105 -0.00009 0.00089
F29 0.00139 -0.00005 0.00010
F30 0.00037 -0.00020 0.00031
F31 0.00502 -0.00125 0.00823
F32 -0.00042 0.00011 0.00063
F33 0.00155 0.00005 -0.00018
F34 -0.00708 0.00975 -0.00827
F35 0.00015 0.00009 -0.00006
F36 -0.00020 0.00039 -0.00020
Zn1 0.01613 -0.00339 0.00336
Zn2 -0.00038 0.00021 -0.00076
Zn3 -0.00118 -0.00054 0.00097
Zn4 -0.00021 0.00012 -0.00054
Mg1 -0.00103 -0.00011 0.00031
Mg2 0.00085 -0.00056 -0.00073
Mg3 0.00000 0.00024 -0.00076
Mg4 -0.00989 -0.00066 0.00031
Ni1 -0.00015 -0.00091 -0.00340
Ni2 0.00084 -0.00069 0.00034
Ni3 0.04990 0.02744 0.01233
Ni4 -0.00013 0.00010 0.00016
Cs1 0.00324 -0.00134 0.00124
Cs2 0.00068 0.00045 -0.00025
Cs3 -0.00011 0.00007 -0.00027
Cs4 -0.00219 -0.00001 0.00084
Cs5 -0.00031 0.00004 -0.00074
Cs6 0.00231 0.00006 -0.00078
Cs7 -0.00027 -0.00021 -0.00027
Cs8 -0.00066 0.00104 0.00049
Cs9 0.00077 -0.00112 0.00039
Cs10 0.00058 -0.00065 -0.00123
Cs11 0.00196 0.00013 0.00105
Cs12 0.00284 0.00000 -0.00164

F9 moved by -0.01500 0.00000 0.00000; energy -141795.231279
F1 -0.00040 0.00019 -0.00037
F2 -0.00078 -0.00039 0.00067
F3 -0.00205 0.00024 0.00046
F4 -0.00043 0.00038 0.00049
F5 0.00044 0.00028 -0.00046
F6 -0.00065 0.00060 -0.00050
F7 0.00002 0.00037 0.00022
F8 -0.00031 -0.00031 0.00007
F9 0.08758 0.02352 0.01319
F10 -0.01551 0.00411 0.00567
F11 -0.00290 0.00049 -0.01198
F12 0.00054 0.00086 -0.00016
F13 -0.00164 0.00025 -0.00043
F14 -0.01317 0.00187 0.00135
F15 0.00057 -0.00031 -0.00044
F16 -0.00014 0.00002 0.00060
F17 0.01218 -0.00021 0.00258
F18 0.00000 -0.00022 0.00011
F19 0.00033 -0.00083 -0.00050
F20 0.00003 0.00006 0.00007
F21 0.00057 -0.00071 -0.00082
F22 0.00022 -0.00009 -0.00014
F23 -0.00027 0.00001 0.00017
F24 -0.00536 -0.00429 -0.00229
F25 0.00041 -0.00133 0.00065
F26 0.00118 -0.00020 0.00016
F27 -0.00072 0.00016 0.00101
F28 0.00051 -0.00010 -0.00024
F29 -0.00108 -0.00012 0.00004
F30 0.00017 -0.00006 0.00006
F31 -0.00455 0.00148 -0.00902
F32 -0.00001 0.00011 -0.00013
F33 -0.00153 -0.00004 0.00009
F34 0.00692 -0.00955 0.00747
F35 -0.00036 -0.00011 0.00066
F36 -0.00003 -0.00025 -0.00005
Zn1 -0.01650 0.00428 -0.00256
Zn2 0.00117 -0.00030 -0.00067
Zn3 0.00113 0.00042 -0.00041
Zn4 0.00004 0.00005 -0.00054
Mg1 0.00109 -0.00001 -0.00004
Mg2 -0.00096 0.00066 0.00021
Mg3 0.00002 0.00001 0.00047
Mg4 0.00957 0.00035 0.00079
Ni1 0.00088 0.00100 0.00317
Ni2 -0.00079 0.00047 -0.00006
Ni3 -0.04691 -0.02440 -0.00954
Ni4 -0.00002 -0.00013 -0.00048
Cs1 -0.00298 0.00114 -0.00092
Cs2 -0.00058 -0.00013 0.00024
Cs3 0.00001 -0.00001 -0.00019
Cs4 0.00228 0.00010 -0.00051
Cs5 0.00021 -0.00030 0.00062
Cs6 -0.00254 0.00002 0.00099
Cs7 0.00034 0.00012 -0.00003
Cs8 0.00069 -0.00077 -0.00040
Cs9 -0.00066 0.00119 -0.00003
Cs10 -0.00022 0.00062 0.00114
Cs11 -0.00218 -0.00049 -0.00089
Cs12 -0.00290 0.00020 0.00142

F9 moved by 0.00323 0.01465 0.00000; energy -141795.230966
F1 -0.00022 0.00083 -0.00094
F2 -0.00046 0.00210 -0.00003
F3 0.00058 -0.00151 -0.00063
F4 -0.00019 0.00196 -0.00004
F5 0.00016 0.00174 -0.00019
F6 -0.00051 -0.00033 -0.00010
F7 -0.00013 0.00039 0.00081
F8 0.00005 0.00015 -0.00061
F9 -0.04541 -0.12385 -0.00741
F10 -0.00581 -0.00349 0.00264
F11 -0.00301 -0.00480 -0.00718
F12 -0.00118 0.00261 -0.00090
F13 -0.00065 -0.00113 0.00076
F14 0.00510 -0.00624 -0.00226
F15 0.00001 0.00018 -0.00093
F16 -0.00020 -0.00080 0.00092
F17 -0.00010 0.02056 0.01509
F18 0.00035 0.00161 -0.00006
F19 0.00027 0.00169 0.00010
F20 -0.00006 0.00062 0.00028
F21 0.00002 -0.00082 0.00112
F22 0.00003 0.00088 -0.00047
F23 -0.00041 0.00118 0.00017
F24 0.00482 0.00027 0.00187
F25 0.00135 0.00273 -0.00273
F26 -0.00046 0.00315 0.00200
F27 0.00005 -0.00066 0.00037
F28 -0.00001 -0.00070 0.00048
F29 0.00076 -0.00061 0.00103
F30 0.00039 0.00034 0.00018
F31 0.00212 -0.00481 0.00470
F32 -0.00054 -0.00053 0.00012
F33 0.00051 0.00136 0.00096
F34 0.01163 0.01793 -0.01469
F35 -0.00003 -0.00071 -0.00006
F36 0.00002 0.00193 -0.00014
Zn1 -0.01078 0.03532 -0.00640
Zn2 0.00074 0.00126 -0.00087
Zn3 -0.00054 -0.00152 0.00180
Zn4 -0.00044 0.00081 -0.00106
Mg1 0.00060 -0.00388 0.00005
Mg2 -0.00039 -0.00166 -0.00170
Mg3 0.00003 -0.00126 0.00065
Mg4 -0.00250 0.00376 -0.00114
Ni1 0.00073 0.00239 0.00051
Ni2 -0.00006 -0.00208 0.00171
Ni3 0.04288 0.05376 0.01337
Ni4 0.00044 -0.00264 -0.00117
Cs1 -0.00008 0.00230 0.00013
Cs2 0.00032 -0.00082 0.00155
Cs3 -0.00005 -0.00062 -0.00010
Cs4 -0.00086 -0.00021 0.00154
Cs5 -0.00016 0.00050 -0.00017
Cs6 0.00023 0.00314 0.00092
Cs7 0.00008 -0.00029 -0.00040
Cs8 0.00086 -0.00183 -0.00078
Cs9 -0.00076 -0.00444 0.00018
Cs10 -0.00017 -0.00069 -0.00184
Cs11 0.00026 0.00235 -0.00002
Cs12 0.00077 0.00309 -0.00098

F9 moved by -0.00323 -0.01465 0.00000; energy -141795.230996
F1 0.00038 -0.00091 0.00082
F2 0.00052 -0.00198 -0.00007
F3 -0.00055 0.00184 0.00056
F4 0.00013 -0.00194 -0.00014
F5 -0.00004 -0.00146 0.00041
F6 0.00018 0.00046 0.00038
F7 -0.00005 -0.00033 -0.00033
F8 -0.00027 -0.00021 0.00052
F9 0.04258 0.11835 0.00637
F10 0.00639 0.00360 -0.00346
F11 0.00279 0.00452 0.00670
F12 0.00142 -0.00283 0.00068
F13 0.00008 0.00119 -0.00055
F14 -0.00494 0.00608 0.00173
F15 -0.00003 -0.00057 0.00094
F16 0.00011 0.00030 0.00004
F17 0.00018 -0.02010 -0.01543
F18 -0.00052 -0.00175 0.00004
F19 0.00007 -0.00164 -0.00037
F20 -0.00011 -0.00045 0.00043
F21 -0.00025 0.00060 -0.00111
F22 0.00024 -0.00081 0.00057
F23 0.00049 -0.00122 0.00012
F24 -0.00473 -0.00044 -0.00219
F25 -0.00157 -0.00273 0.00207
F26 0.00039 -0.00299 -0.00201
F27 -0.00023 0.00095 -0.00001
F28 -0.00052 0.00049 0.00018
F29 -0.00046 0.00042 -0.00091
F30 0.00015 -0.00061 0.00019
F31 -0.00173 0.00503 -0.00563
F32 0.00011 0.00075 0.00038
F33 -0.00048 -0.00134 -0.00105
F34 -0.01125 -0.01721 0.01353
F35 -0.00017 0.00068 0.00066
F36 -0.00026 -0.00179 -0.00010
Zn1 0.00916 -0.03303 0.00664
Zn2 0.00005 -0.00134 -0.00056
Zn3 0.00051 0.00138 -0.00125
Zn4 0.00027 -0.00061 -0.00001
Mg1 -0.00054 0.00376 0.00023
Mg2 0.00030 0.00175 0.00121
Mg3 -0.00001 0.00151 -0.00096
Mg4 0.00218 -0.00409 0.00232
Ni1 -0.00001 -0.00231 -0.00075
Ni2 0.00011 0.00186 -0.00146
Ni3 -0.03947 -0.05116 -0.01058
Ni4 -0.00062 0.00262 0.00087
Cs1 0.00035 -0.00252 0.00018
Cs2 -0.00020 0.00114 -0.00155
Cs3 -0.00004 0.00069 -0.00037
Cs4 0.00094 0.00033 -0.00123
Cs5 0.00006 -0.00077 0.00005
Cs6 -0.00045 -0.00309 -0.00076
Cs7 -0.00002 0.00020 0.00010
Cs8 -0.00082 0.00212 0.00087
Cs9 0.00086 0.00450 0.00018
Cs10 0.00051 0.00068 0.00174
Cs11 -0.00032 -0.00266 0.00024
Cs12 -0.00088 -0.00288 0.00089

F9 moved by 0.00458 0.00127 0.01423; energy -141795.231415
F1 0.00022 -0.00022 0.00033
F2 0.00047 0.00032 -0.00141
F3 0.00058 -0.00063 -0.00088
F4 0.00008 -0.00010 -0.00124
F5 -0.00005 0.00001 0.00034
F6 0.00054 -0.00053 0.00151
F7 -0.00008 0.00072 0.00099
F8 -0.00039 -0.00076 0.00048
F9 -0.04320 -0.02235 -0.05753
F10 0.00453 -0.00034 -0.00550
F11 0.00642 -0.00245 0.01231
F12 0.00002 -0.00079 -0.00112
F13 -0.00005 -0.00019 0.00133
F14 0.00534 -0.00259 -0.00410
F15 0.00017 -0.00107 0.00084
F16 -0.00032 0.00021 0.00188
F17 -0.00509 0.01404 -0.00001
F18 -0.00014 0.00013 0.00003
F19 0.00025 0.00063 -0.00007
F20 -0.00006 0.00010 0.00127
F21 0.00014 0.00088 0.00126
F22 0.00021 -0.00005 0.00089
F23 0.00012 0.00002 0.00025
F24 0.00416 0.00286 -0.00170
F25 -0.00082 -0.00060 -0.00122
F26 -0.00063 0.00186 -0.00028
F27 -0.00075 0.00047 0.00294
F28 -0.00085 -0.00043 0.00228
F29 0.00049 0.00060 0.00108
F30 0.00034 -0.00017 0.00088
F31 0.00744 0.00013 0.00609
F32 0.00036 0.00065 0.00261
F33 0.00046 0.00097 -0.00054
F34 -0.00996 -0.00688 -0.00420
F35 -0.00038 -0.00038 0.00150
F36 -0.00025 0.00021 -0.00008
Zn1 0.00704 -0.00148 0.01357
Zn2 0.00027 -0.00009 -0.00367
Zn3 0.00011 0.00047 0.00107
Zn4 0.00043 -0.00010 -0.00312
Mg1 -0.00044 -0.00040 0.00115
Mg2 -0.00010 -0.00118 -0.00129
Mg3 -0.00026 0.00053 -0.00140
Mg4 -0.00505 -0.00021 0.00208
Ni1 -0.00108 -0.00112 -0.00538
Ni2 0.00027 0.00060 -0.00034
Ni3 0.02763 0.01975 0.02493
Ni4 0.00039 -0.00107 0.00028
Cs1 0.00166 -0.00072 0.00294
Cs2 0.00023 0.00121 -0.00103
Cs3 0.00005 0.00008 -0.00105
Cs4 -0.00074 0.00061 0.00114
Cs5 -0.00028 0.00006 -0.00189
Cs6 -0.00045 0.00044 0.00548
Cs7 0.00010 -0.00030 -0.00163
Cs8 0.00011 -0.00015 0.00047
Cs9 0.00021 -0.00073 0.00158
Cs10 -0.00011 -0.00109 -0.00185
Cs11 0.00114 0.00005 0.00292
Cs12 -0.00045 0.00055 0.00383

F9 moved by -0.00458 -0.00127 -0.01423; energy -141795.231426
F1 -0.00006 0.00014 -0.00047
F2 -0.00042 -0.00020 0.00132
F3 -0.00055 0.00092 0.00080
F4 -0.00014 0.00013 0.00107
F5 0.00018 0.00026 -0.00014
F6 -0.00088 0.00068 -0.00125
F7 -0.00010 -0.00068 -0.00049
F8 0.00017 0.00067 -0.00058
F9 0.04174 0.02072 0.05688
F10 -0.00389 0.00048 0.00466
F11 -0.00684 0.00236 -0.01308
F12 0.00023 0.00060 0.00092
F13 -0.00051 0.00025 -0.00111
F14 -0.00518 0.00245 0.00357
F15 -0.00019 0.00066 -0.00085
F16 0.00024 -0.00069 -0.00093
F17 0.00508 -0.01401 -0.00087
F18 -0.00003 -0.00027 -0.00004
F19 0.00009 -0.00057 -0.00019
F20 -0.00010 0.00007 -0.00056
F21 -0.00038 -0.00113 -0.00125
F22 0.00006 0.00012 -0.00081
F23 -0.00005 -0.00005 0.00004
F24 -0.00409 -0.00292 0.00131
F25 0.00064 0.00064 0.00049
F26 0.00055 -0.00167 0.00032
F27 0.00056 -0.00016 -0.00257
F28 0.00032 0.00024 -0.00163
F29 -0.00019 -0.00078 -0.00097
F30 0.00020 -0.00009 -0.00052
F31 -0.00684 0.00016 -0.00690
F32 -0.00078 -0.00043 -0.00211
F33 -0.00042 -0.00096 0.00046
F34 0.00995 0.00703 0.00355
F35 0.00018 0.00037 -0.00090
F36 0.00001 -0.00007 -0.00018
Zn1 -0.00723 0.00180 -0.01249
Zn2 0.00051 -0.00002 0.00224
Zn3 -0.00015 -0.00060 -0.00049
Zn4 -0.00059 0.00026 0.00206
Mg1 0.00050 0.00028 -0.00088
Mg2 0.00001 0.00129 0.00076
Mg3 0.00027 -0.00028 0.00111
Mg4 0.00470 -0.00012 -0.00087
Ni1 0.00182 0.00122 0.00518
Ni2 -0.00021 -0.00081 0.00063
Ni3 -0.02654 -0.01865 -0.02324
Ni4 -0.00055 0.00104 -0.00061
Cs1 -0.00146 0.00060 -0.00268
Cs2 -0.00013 -0.00091 0.00102
Cs3 -0.00014 -0.00001 0.00059
Cs4 0.00084 -0.00051 -0.00085
Cs5 0.00018 -0.00030 0.00177
Cs6 0.00008 -0.00038 -0.00488
Cs7 -0.00005 0.00022 0.00132
Cs8 -0.00008 0.00043 -0.00036
Cs9 -0.00010 0.00081 -0.00122
Cs10 0.00045 0.00105 0.00176
Cs11 -0.00119 -0.00033 -0.00270
Cs12 0.00050 -0.00039 -0.00420

F10 moved by 0.01500 0.00000 0.00000; energy -141795.231024
F1 0.00041 0.00028 -0.00036
F2 -0.00006 0.00088 0.00089
F3 -0.00010 0.00731 -0.00287
F4 -0.00057 -0.00028 0.00011
F5 0.00019 -0.00002 0.00003
F6 -0.00093 0.00054 -0.00006
F7 -0.00011 -0.00003 0.00009
F8 -0.00078 -0.00014 -0.00040
F9 0.01568 -0.00983 0.00003
F10 -0.12219 -0.02339 0.04452
F11 -0.00124 -0.00391 -0.01153
F12 -0.00078 0.01066 -0.00354
F13 -0.00103 0.00015 0.00057
F14 0.01518 0.00467 0.00392
F15 0.00035 -0.00056 0.00000
F16 -0.00078 -0.00009 0.00069
F17 0.01595 0.00533 0.00789
F18 0.00040 -0.00047 0.00003
F19 0.00046 0.00065 -0.00034
F20 0.00010 0.00022 0.00007
F21 -0.00006 -0.00074 -0.00011
F22 0.00008 0.00005 -0.00016
F23 -0.00074 -0.00005 -0.00013
F24 0.01539 -0.00626 -0.00169
F25 -0.00074 -0.00020 -0.00022
F26 -0.00003 -0.00004 -0.00004
F27 -0.00070 0.00052 -0.00005
F28 0.00064 -0.00006 -0.00094
F29 0.00009 -0.00188 -0.00765
F30 0.00041 -0.00061 -0.00014
F31 0.00446 0.00047 -0.00113
F32 -0.00014 0.00017 0.00024
F33 -0.00007 0.00021 0.00013
F34 0.00334 0.00037 -0.00091
F35 0.00025 0.00017 0.00055
F36 -0.00035 0.00028 -0.00001
Zn1 0.03340 0.01056 -0.01887
Zn2 0.00087 -0.00035 -0.00099
Zn3 0.00118 -0.00253 0.00053
Zn4 0.00068 0.00097 0.00197
Mg1 0.00136 -0.00268 0.00030
Mg2 -0.00036 0.00013 -0.00007
Mg3 -0.00033 0.00022 0.00018
Mg4 0.03007 0.00637 -0.01173
Ni1 0.00163 0.00119 0.00246
Ni2 0.00009 0.00008 0.00016
Ni3 -0.01474 0.00042 -0.00024
Ni4 -0.00009 0.00024 -0.00024
Cs1 -0.00132 -0.00024 -0.00007
Cs2 -0.00040 -0.00038 0.00129
Cs3 0.00004 0.00008 -0.00027
Cs4 0.00203 0.00086 -0.00137
Cs5 -0.00042 -0.00048 0.00097
Cs6 0.00266 0.00013 0.00001
Cs7 0.00013 0.00001 -0.00020
Cs8 0.00289 0.00135 -0.00045
Cs9 -0.00150 -0.00040 -0.00005
Cs10 -0.00122 0.00019 0.00020
Cs11 0.00291 -0.00058 -0.00129
Cs12 -0.00155 0.00048 0.00030

F10 moved by -0.01500 0.00000 0.00000; energy -141795.231015
F1 -0.00027 -0.00037 0.00023
F2 0.00011 -0.00075 -0.00100
F3 0.00018 -0.00699 0.00279
F4 0.00051 0.00033 -0.00028
F5 -0.00006 0.00031 0.00017
F6 0.00060 -0.00040 0.00033
F7 -0.00006 0.00007 0.00040
F8 0.00057 0.00006 0.00031
F9 -0.01557 0.00956 -0.00051
F10 0.12286 0.02345 -0.04518
F11 0.00096 0.00364 0.01090
F12 0.00098 -0.01071 0.00329
F13 0.00047 -0.00009 -0.00033
F14 -0.01526 -0.00498 -0.00455
F15 -0.00039 0.00017 0.00000
F16 0.00069 -0.00039 0.00025
F17 -0.01557 -0.00526 -0.00846
F18 -0.00056 0.00033 -0.00003
F19 -0.00012 -0.00057 0.00008
F20 -0.00027 -0.00004 0.00064
F21 -0.00018 0.00049 0.00013
F22 0.00018 0.00002 0.00025
F23 0.00080 0.00003 0.00042
F24 -0.01564 0.00637 0.00143
F25 0.00056 0.00025 -0.00049
F26 -0.00005 0.00024 0.00007
F27 0.00052 -0.00024 0.00041
F28 -0.00119 -0.00014 0.00160
F29 0.00026 0.00169 0.00775
F30 0.00013 0.00037 0.00050
F31 -0.00403 -0.00023 0.00026
F32 -0.00030 0.00006 0.00028
F33 0.00012 -0.00018 -0.00021
F34 -0.00337 -0.00013 0.00012
F35 -0.00045 -0.00018 0.00005
F36 0.00011 -0.00014 -0.00025
Zn1 -0.03008 -0.00920 0.01733
Zn2 -0.00010 0.00027 -0.00044
Zn3 -0.00122 0.00239 0.00004
Zn4 -0.00084 -0.00080 -0.00301
Mg1 -0.00129 0.00253 -0.00002
Mg2 0.00026 -0.00004 -0.00046
Mg3 0.00035 0.00002 -0.00047
Mg4 -0.03388 -0.00795 0.01529
Ni1 -0.00087 -0.00110 -0.00271
Ni2 -0.00004 -0.00030 0.00011
Ni3 0.01426 -0.00062 0.00173
Ni4 -0.00008 -0.00028 -0.00008
Cs1 0.00150 0.00021 0.00033
Cs2 0.00051 0.00070 -0.00130
Cs3 -0.00015 -0.00002 -0.00020
Cs4 -0.00198 -0.00074 0.00164
Cs5 0.00032 0.00023 -0.00110
Cs6 -0.00282 -0.00009 0.00025
Cs7 -0.00006 -0.00010 -0.00011
Cs8 -0.00285 -0.00110 0.00053
Cs9 0.00158 0.00044 0.00041
Cs10 0.00158 -0.00023 -0.00031
Cs11 -0.00284 0.00041 0.00157
Cs12 0.00146 -0.00024 -0.00039

F10 moved by 0.00323 0.01465 0.00000; energy -141795.231458
F1 0.00075 0.00242 -0.00005
F2 0.00079 0.00311 0.00010
F3 0.00318 0.00982 -0.00537
F4 -0.00083 0.00164 -0.00099
F5 -0.00088 0.00127 0.00044
F6 -0.00030 -0.00047 -0.00009
F7 -0.00022 0.00047 0.00013
F8 -0.00054 0.00084 -0.00072
F9 -0.00062 -0.00475 0.00089
F10 -0.04899 -0.05491 0.01695
F11 -0.00078 -0.00411 -0.00460
F12 0.00197 0.01079 -0.00518
F13 -0.00023 -0.00092 0.00101
F14 0.01063 -0.00017 0.00226
F15 -0.00013 0.00059 -0.00017
F16 0.00006 -0.00123 0.00127
F17 0.01061 0.00033 0.00443
F18 -0.00013 0.00067 -0.00016
F19 0.00058 0.00257 0.00008
F20 -0.00008 0.00068 0.00037
F21 -0.00045 -0.00051 0.00094
F22 -0.00002 0.00053 -0.00010
F23 -0.00041 0.00094 -0.00046
F24 -0.00234 -0.00275 0.00031
F25 -0.00087 0.00163 -0.00125
F26 -0.00106 0.00121 0.00034
F27 -0.00012 -0.00048 -0.00008
F28 -0.00018 -0.00064 0.00015
F29 -0.00005 -0.00324 -0.00200
F30 -0.00003 -0.00037 0.00099
F31 0.00204 -0.00109 -0.00061
F32 -0.00038 -0.00050 -0.00020
F33 0.00094 0.00136 0.00027
F34 0.00124 -0.00101 -0.00052
F35 -0.00014 -0.00057 -0.00002
F36 0.00063 0.00159 0.00011
Zn1 0.01471 0.01463 -0.00934
Zn2 0.00028 0.00133 -0.00088
Zn3 0.00000 -0.00607 0.00164
Zn4 0.00025 0.00184 -0.00032
Mg1 0.00010 -0.00560 0.00133
Mg2 0.00044 -0.00139 -0.00082
Mg3 0.00044 -0.00134 -0.00060
Mg4 0.01197 0.01615 -0.00581
Ni1 0.00099 0.00184 0.00035
Ni2 0.00047 -0.00193 0.00051
Ni3 -0.00496 0.00541 0.00149
Ni4 0.00029 -0.00178 0.00017
Cs1 -0.00048 -0.00158 0.00025
Cs2 -0.00028 -0.00007 0.00104
Cs3 -0.00018 -0.00047 -0.00028
Cs4 0.00066 0.00242 -0.00020
Cs5 -0.00035 -0.00024 0.00086
Cs6 0.00106 0.00211 0.00039
Cs7 -0.00009 -0.00052 -0.00020
Cs8 0.00088 0.00617 0.00183
Cs9 -0.00053 -0.00168 0.00031
Cs10 -0.00008 0.00053 -0.00064
Cs11 0.00120 0.00468 0.00096
Cs12 -0.00043 0.00079 -0.00053

F10 moved by -0.00323 -0.01465 0.00000; energy -141795.231454
F1 -0.00061 -0.00248 -0.00006
F2 -0.00074 -0.00299 -0.00021
F3 -0.00324 -0.00966 0.00541
F4 0.00076 -0.00160 0.00081
F5 0.00099 -0.00098 -0.00023
F6 -0.00003 0.00061 0.00037
F7 0.00004 -0.00042 0.00036
F8 0.00034 -0.00091 0.00064
F9 0.00037 0.00481 -0.00135
F10 0.04949 0.05512 -0.01771
F11 0.00053 0.00388 0.00413
F12 -0.00168 -0.01080 0.00486
F13 -0.00033 0.00100 -0.00079
F14 -0.01054 0.00007 -0.00281
F15 0.00009 -0.00098 0.00017
F16 -0.00013 0.00073 -0.00032
F17 -0.01043 -0.00046 -0.00516
F18 -0.00003 -0.00083 0.00015
F19 -0.00024 -0.00253 -0.00036
F20 -0.00008 -0.00050 0.00034
F21 0.00022 0.00028 -0.00094
F22 0.00027 -0.00047 0.00019
F23 0.00046 -0.00097 0.00074
F24 0.00249 0.00262 -0.00066
F25 0.00071 -0.00159 0.00055
F26 0.00100 -0.00102 -0.00031
F27 -0.00006 0.00076 0.00044
F28 -0.00038 0.00043 0.00050
F29 0.00038 0.00304 0.00202
F30 0.00055 0.00012 -0.00062
F31 -0.00160 0.00136 -0.00030
F32 -0.00005 0.00073 0.00072
F33 -0.00092 -0.00133 -0.00036
F34 -0.00122 0.00123 -0.00024
F35 -0.00007 0.00056 0.00063
F36 -0.00084 -0.00145 -0.00036
Zn1 -0.01382 -0.01466 0.00974
Zn2 0.00049 -0.00142 -0.00056
Zn3 -0.00007 0.00595 -0.00109
Zn4 -0.00040 -0.00164 -0.00072
Mg1 -0.00001 0.00545 -0.00103
Mg2 -0.00056 0.00149 0.00031
Mg3 -0.00039 0.00157 0.00029
Mg4 -0.01319 -0.01658 0.00757
Ni1 -0.00025 -0.00177 -0.00061
Ni2 -0.00043 0.00171 -0.00025
Ni3 0.00447 -0.00561 -0.00001
Ni4 -0.00045 0.00175 -0.00049
Cs1 0.00068 0.00151 0.00002
Cs2 0.00040 0.00040 -0.00105
Cs3 0.00007 0.00054 -0.00020
Cs4 -0.00058 -0.00230 0.00048
Cs5 0.00026 -0.00003 -0.00100
Cs6 -0.00129 -0.00204 -0.00018
Cs7 0.00017 0.00042 -0.00010
Cs8 -0.00083 -0.00541 -0.00149
Cs9 0.00060 0.00176 0.00004
Cs10 0.00044 -0.00055 0.00056
Cs11 -0.00112 -0.00531 -0.00092
Cs12 0.00033 -0.00057 0.00041

F10 moved by 0.00458 0.00127 0.01423; energy -141795.231620
F1 0.00000 0.00053 0.00048
F2 0.00042 0.00043 -0.00206
F3 -0.00172 -0.00411 -0.00062
F4 -0.00011 -0.00046 -0.00126
F5 -0.00047 0.00041 -0.00008
F6 0.00017 0.00010 0.00180
F7 -0.00010 -0.00008 0.00103
F8 -0.00014 -0.00078 0.00047
F9 -0.00141 0.00106 -0.00368
F10 0.00337 -0.00393 -0.04525
F11 -0.00232 0.00247 0.00898
F12 -0.00096 -0.00524 -0.00047
F13 0.00024 0.00041 0.00194
F14 0.00718 0.00203 -0.00195
F15 0.00039 -0.00115 0.00038
F16 0.00056 0.00019 0.00245
F17 0.00522 0.00127 -0.00322
F18 0.00028 -0.00095 0.00037
F19 0.00010 0.00051 0.00041
F20 -0.00010 0.00000 0.00138
F21 -0.00033 0.00046 0.00106
F22 0.00012 -0.00009 0.00081
F23 0.00003 -0.00076 0.00066
F24 -0.00053 -0.00037 -0.00358
F25 -0.00007 -0.00049 -0.00152
F26 -0.00055 0.00039 -0.00012
F27 0.00022 0.00019 0.00198
F28 -0.00149 -0.00024 0.00244
F29 -0.00374 0.00170 0.00919
F30 0.00003 0.00051 0.00131
F31 -0.00007 0.00016 -0.00200
F32 0.00039 0.00069 0.00241
F33 0.00039 0.00026 -0.00005
F34 0.00020 0.00010 -0.00170
F35 0.00035 0.00052 0.00233
F36 0.00029 0.00032 -0.00015
Zn1 -0.00334 -0.00174 0.01429
Zn2 -0.00057 -0.00055 -0.00424
Zn3 -0.00045 0.00094 0.00137
Zn4 -0.00027 -0.00130 -0.00558
Mg1 -0.00041 0.00091 0.00114
Mg2 0.00022 -0.00010 -0.00148
Mg3 0.00031 -0.00002 -0.00134
Mg4 -0.00041 -0.00054 0.01580
Ni1 -0.00004 -0.00122 -0.00469
Ni2 -0.00005 0.00045 0.00004
Ni3 -0.00187 0.00137 0.00471
Ni4 -0.00013 0.00048 -0.00027
Cs1 -0.00006 -0.00020 0.00153
Cs2 0.00049 0.00066 -0.00137
Cs3 -0.00016 0.00014 -0.00161
Cs4 0.00027 0.00046 0.00164
Cs5 0.00040 0.00038 -0.00139
Cs6 -0.00028 0.00046 0.00169
Cs7 -0.00007 0.00007 -0.00155
Cs8 0.00003 0.00198 0.00351
Cs9 -0.00005 0.00006 0.00153
Cs10 0.00029 -0.00054 -0.00072
Cs11 0.00021 0.00222 0.00373
Cs12 0.00007 -0.00044 -0.00088

F10 moved by -0.00458 -0.00127 -0.01423; energy -141795.231629
F1 0.00014 -0.00061 -0.00061
F2 -0.00037 -0.00031 0.00195
F3 0.00174 0.00445 0.00050
F4 0.00005 0.00051 0.00109
F5 0.00058 -0.00013 0.00027
F6 -0.00049 0.00005 -0.00153
F7 -0.00008 0.00013 -0.00053
F8 -0.00007 0.00069 -0.00056
F9 0.00113 -0.00100 0.00322
F10 -0.00287 0.00408 0.04437
F11 0.00215 -0.00273 -0.00960
F12 0.00119 0.00506 0.00029
F13 -0.00079 -0.00036 -0.00171
F14 -0.00702 -0.00219 0.00147
F15 -0.00042 0.00074 -0.00038
F16 -0.00063 -0.00066 -0.00150
F17 -0.00512 -0.00137 0.00236
F18 -0.00045 0.00082 -0.00038
F19 0.00024 -0.00045 -0.00066
F20 -0.00006 0.00017 -0.00067
F21 0.00009 -0.00071 -0.00104
F22 0.00014 0.00016 -0.00073
F23 0.00004 0.00074 -0.00037
F24 0.00067 0.00025 0.00322
F25 -0.00010 0.00053 0.00080
F26 0.00048 -0.00019 0.00016
F27 -0.00041 0.00009 -0.00161
F28 0.00093 0.00003 -0.00178
F29 0.00394 -0.00187 -0.00894
F30 0.00050 -0.00074 -0.00095
F31 0.00053 0.00011 0.00107
F32 -0.00082 -0.00046 -0.00188
F33 -0.00035 -0.00022 -0.00003
F34 -0.00018 0.00012 0.00096
F35 -0.00056 -0.00054 -0.00173
F36 -0.00051 -0.00018 -0.00011
Zn1 0.00338 0.00175 -0.01308
Zn2 0.00134 0.00047 0.00280
Zn3 0.00041 -0.00110 -0.00079
Zn4 0.00012 0.00146 0.00451
Mg1 0.00047 -0.00104 -0.00087
Mg2 -0.00033 0.00019 0.00095
Mg3 -0.00028 0.00026 0.00105
Mg4 0.00005 0.00020 -0.01468
Ni1 0.00079 0.00132 0.00446
Ni2 0.00009 -0.00066 0.00024
Ni3 0.00139 -0.00157 -0.00322
Ni4 -0.00004 -0.00053 -0.00006
Cs1 0.00024 0.00013 -0.00125
Cs2 -0.00038 -0.00035 0.00136
Cs3 0.00005 -0.00008 0.00115
Cs4 -0.00030 -0.00026 -0.00153
Cs5 -0.00049 -0.00063 0.00127
Cs6 0.00016 -0.00047 -0.00130
Cs7 0.00015 -0.00016 0.00123
Cs8 0.00000 -0.00157 -0.00335
Cs9 0.00014 0.00001 -0.00118
Cs10 0.00007 0.00051 0.00065
Cs11 -0.00012 -0.00258 -0.00353
Cs12 -0.00017 0.00068 0.00075

F11 moved by 0.01500 0.00000 0.00000; energy -141795.231574
F1 0.00023 -0.00003 -0.00006
F2 0.00032 0.00067 -0.00028
F3 0.00027 0.00013 -0.00036
F4 -0.00015 -0.00056 -0.00027
F5 0.00002 0.00012 0.00019
F6 0.00219 -0.00270 0.00587
F7 -0.00023 -0.00057 0.00002
F8 -0.00016 -0.00004 0.00002
F9 0.00267 -0.00358 0.00620
F10 -0.00079 -0.00034 -0.00239
F11 -0.04856 -0.01773 -0.03270
F12 -0.00182 0.00194 -0.00001
F13 0.00888 0.00402 0.00505
F14 0.00207 -0.00015 -0.00044
F15 -0.00007 -0.00012 0.00011
F16 0.00049 -0.00035 0.00096
F17 -0.00039 0.00054 0.00081
F18 0.00065 -0.00062 0.00021
F19 0.00013 0.00089 0.00017
F20 0.00019 0.00070 0.00012
F21 -0.00205 0.00189 -0.00041
F22 -0.00023 0.00018 -0.00024
F23 -0.00040 -0.00047 0.00012
F24 0.00111 0.00033 -0.00023
F25 -0.00047 0.00016 -0.00062
F26 -0.00054 -0.00037 0.00000
F27 0.00089 0.00047 0.00006
F28 -0.00210 -0.00099 -0.00174
F29 0.00026 -0.00014 -0.00007
F30 0.00050 -0.00026 -0.00013
F31 0.00072 -0.00006 0.00025
F32 -0.00094 0.00151 0.00378
F33 0.00080 -0.00061 0.00020
F34 0.01089 0.00460 0.00420
F35 0.00177 -0.00011 0.00005
F36 -0.00019 0.00014 -0.00003
Zn1 0.00930 0.00397 0.00888
Zn2 -0.00315 0.00027 -0.00344
Zn3 -0.00008 -0.00027 0.00061
Zn4 -0.00095 0.00015 -0.00004
Mg1 0.00034 -0.00061 0.00011
Mg2 0.00034 -0.00057 -0.00027
Mg3 -0.00005 -0.00007 0.00018
Mg4 -0.00127 -0.00013 0.00111
Ni1 0.01648 0.00396 0.00902
Ni2 0.00020 -0.00022 0.00014
Ni3 -0.00337 0.00004 -0.00230
Ni4 -0.00035 0.00100 -0.00023
Cs1 -0.00028 0.00052 -0.00021
Cs2 0.00239 0.00237 -0.00068
Cs3 -0.00038 0.00051 -0.00050
Cs4 0.00048 0.00006 0.00084
Cs5 0.00022 -0.00018 -0.00009
Cs6 0.00015 0.00009 -0.00061
Cs7 -0.00040 -0.00072 -0.00024
Cs8 0.00022 0.00015 0.00002
Cs9 -0.00029 -0.00067 0.00000
Cs10 0.00043 0.00010 -0.00072
Cs11 0.00236 0.00205 -0.00061
Cs12 0.00165 -0.00028 0.00060

F11 moved by -0.01500 0.00000 0.00000; energy -141795.231578
F1 -0.00008 -0.00005 -0.00008
F2 -0.00026 -0.00053 0.00019
F3 -0.00023 0.00016 0.00028
F4 0.00010 0.00060 0.00010
F5 0.00011 0.00016 0.00002
F6 -0.00249 0.00284 -0.00566
F7 0.00004 0.00062 0.00047
F8 -0.00006 -0.00003 -0.00012
F9 -0.00290 0.00358 -0.00662
F10 0.00140 0.00051 0.00154
F11 0.04827 0.01759 0.03232
F12 0.00206 -0.00217 -0.00021
F13 -0.00959 -0.00408 -0.00501
F14 -0.00185 0.00001 -0.00006
F15 0.00005 -0.00028 -0.00011
F16 -0.00057 -0.00015 0.00000
F17 0.00044 -0.00064 -0.00159
F18 -0.00083 0.00051 -0.00023
F19 0.00021 -0.00083 -0.00043
F20 -0.00036 -0.00053 0.00059
F21 0.00181 -0.00206 0.00043
F22 0.00050 -0.00012 0.00033
F23 0.00048 0.00044 0.00017
F24 -0.00105 -0.00042 -0.00009
F25 0.00028 -0.00013 -0.00010
F26 0.00045 0.00057 0.00004
F27 -0.00107 -0.00016 0.00028
F28 0.00151 0.00078 0.00242
F29 0.00004 -0.00004 0.00020
F30 0.00003 0.00000 0.00050
F31 -0.00028 0.00030 -0.00115
F32 0.00054 -0.00129 -0.00330
F33 -0.00074 0.00062 -0.00027
F34 -0.01071 -0.00425 -0.00483
F35 -0.00197 0.00009 0.00052
F36 -0.00005 0.00001 -0.00022
Zn1 -0.00953 -0.00395 -0.00776
Zn2 0.00391 -0.00037 0.00205
Zn3 0.00003 0.00014 -0.00003
Zn4 0.00080 0.00003 -0.00102
Mg1 -0.00030 0.00049 0.00015
Mg2 -0.00041 0.00064 -0.00025
Mg3 0.00006 0.00032 -0.00048
Mg4 0.00092 -0.00019 0.00005
Ni1 -0.01562 -0.00393 -0.00938
Ni2 -0.00015 0.00000 0.00014
Ni3 0.00290 -0.00022 0.00375
Ni4 0.00018 -0.00103 -0.00010
Cs1 0.00044 -0.00057 0.00046
Cs2 -0.00227 -0.00200 0.00065
Cs3 0.00029 -0.00045 0.00004
Cs4 -0.00063 0.00015 -0.00050
Cs5 -0.00031 -0.00007 -0.00003
Cs6 -0.00037 -0.00001 0.00079
Cs7 0.00044 0.00064 -0.00006
Cs8 -0.00018 0.00014 0.00008
Cs9 0.00041 0.00071 0.00035
Cs10 -0.00009 -0.00012 0.00061
Cs11 -0.00228 -0.00231 0.00091
Cs12 -0.00147 0.00037 -0.00074

F11 moved by 0.00323 0.01465 0.00000; energy -141795.231458
F1 0.00024 0.00054 -0.00011
F2 0.00061 0.00253 -0.00025
F3 0.00030 -0.00030 -0.00070
F4 -0.00062 0.00124 -0.00027
F5 -0.00008 0.00053 0.00025
F6 -0.00058 -0.00538 -0.00134
F7 -0.00058 0.00120 0.00004
F8 -0.00024 0.00035 0.00009
F9 -0.00012 -0.00527 -0.00077
F10 -0.00363 -0.00320 0.00328
F11 -0.02780 -0.05936 -0.03846
F12 -0.00134 0.01193 0.00289
F13 0.00856 0.00048 0.00359
F14 0.00115 -0.00178 -0.00090
F15 0.00007 0.00030 0.00012
F16 0.00026 -0.00089 0.00104
F17 0.00052 -0.00044 0.00122
F18 0.00068 0.00156 0.00001
F19 0.00072 0.00305 -0.00010
F20 0.00048 0.00247 0.00004
F21 -0.00111 0.00916 0.00286
F22 -0.00038 0.00078 -0.00082
F23 -0.00109 0.00172 -0.00028
F24 0.00023 -0.00030 0.00056
F25 -0.00053 0.00077 -0.00119
F26 -0.00113 0.00184 -0.00030
F27 0.00029 -0.00016 0.00091
F28 -0.00430 -0.00336 0.00304
F29 0.00009 -0.00041 0.00104
F30 0.00063 -0.00090 -0.00049
F31 0.00049 -0.00055 0.00034
F32 0.00109 -0.00081 0.00427
F33 0.00076 0.00166 -0.00002
F34 0.01083 0.00076 0.00319
F35 0.00084 -0.00177 -0.00052
F36 -0.00008 0.00059 -0.00001
Zn1 0.00434 0.01549 0.01482
Zn2 -0.00191 0.00333 -0.00301
Zn3 -0.00021 -0.00123 0.00098
Zn4 0.00044 0.00215 -0.00130
Mg1 0.00070 -0.00594 0.00037
Mg2 0.00048 -0.00540 -0.00013
Mg3 -0.00015 -0.00097 0.00061
Mg4 0.00025 0.00173 -0.00012
Ni1 0.00715 0.01949 0.01213
Ni2 0.00028 -0.00104 0.00045
Ni3 -0.00205 0.00294 -0.00194
Ni4 0.00040 -0.00260 0.00007
Cs1 -0.00004 -0.00031 0.00048
Cs2 0.00284 0.00679 -0.00151
Cs3 -0.00017 -0.00023 0.00017
Cs4 -0.00005 0.00238 0.00117
Cs5 0.00039 -0.00072 -0.00122
Cs6 -0.00008 0.00059 -0.00072
Cs7 -0.00053 -0.00192 -0.00069
Cs8 0.00037 -0.00042 -0.00122
Cs9 -0.00050 -0.00182 -0.00049
Cs10 0.00029 0.00062 -0.00081
Cs11 0.00267 0.00606 -0.00133
Cs12 -0.00015 0.00249 0.00098

F11 moved by -0.00323 -0.01465 0.00000; energy -141795.231462
F1 -0.00008 -0.00061 -0.00002
F2 -0.00057 -0.00241 0.00017
F3 -0.00027 0.00060 0.00064
F4 0.00055 -0.00120 0.00009
F5 0.00020 -0.00025 -0.00005
F6 0.00029 0.00548 0.00167
F7 0.00041 -0.00114 0.00045
F8 0.00002 -0.00043 -0.00018
F9 -0.00014 0.00534 0.00023
F10 0.00421 0.00335 -0.00416
F11 0.02759 0.05914 0.03792
F12 0.00155 -0.01192 -0.00302
F13 -0.00920 -0.00041 -0.00343
F14 -0.00094 0.00165 0.00038
F15 -0.00009 -0.00069 -0.00013
F16 -0.00034 0.00039 -0.00008
F17 -0.00047 0.00031 -0.00202
F18 -0.00084 -0.00169 -0.00002
F19 -0.00037 -0.00298 -0.00016
F20 -0.00063 -0.00228 0.00065
F21 0.00088 -0.00950 -0.00294
F22 0.00064 -0.00071 0.00090
F23 0.00115 -0.00175 0.00057
F24 -0.00017 0.00021 -0.00090
F25 0.00035 -0.00073 0.00049
F26 0.00107 -0.00164 0.00034
F27 -0.00047 0.00046 -0.00054
F28 0.00372 0.00315 -0.00232
F29 0.00021 0.00023 -0.00091
F30 -0.00008 0.00062 0.00085
F31 -0.00005 0.00081 -0.00125
F32 -0.00151 0.00109 -0.00378
F33 -0.00074 -0.00163 -0.00007
F34 -0.01069 -0.00054 -0.00392
F35 -0.00103 0.00174 0.00112
F36 -0.00015 -0.00045 -0.00023
Zn1 -0.00417 -0.01531 -0.01263
Zn2 0.00267 -0.00343 0.00157
Zn3 0.00017 0.00110 -0.00043
Zn4 -0.00059 -0.00194 0.00022
Mg1 -0.00062 0.00579 -0.00010
Mg2 -0.00059 0.00549 -0.00039
Mg3 0.00016 0.00121 -0.00089
Mg4 -0.00059 -0.00206 0.00129
Ni1 -0.00669 -0.01969 -0.01345
Ni2 -0.00023 0.00082 -0.00017
Ni3 0.00159 -0.00312 0.00343
Ni4 -0.00057 0.00256 -0.00039
Cs1 0.00021 0.00025 -0.00022
Cs2 -0.00251 -0.00604 0.00124
Cs3 0.00008 0.00030 -0.00063
Cs4 0.00011 -0.00225 -0.00085
Cs5 -0.00049 0.00046 0.00111
Cs6 -0.00014 -0.00052 0.00090
Cs7 0.00059 0.00182 0.00038
Cs8 -0.00032 0.00071 0.00131
Cs9 0.00059 0.00188 0.00084
Cs10 0.00006 -0.00063 0.00071
Cs11 -0.00281 -0.00671 0.00187
Cs12 0.00008 -0.00228 -0.00109

F11 moved by 0.00458 0.00127 0.01423; energy -141795.230847
F1 -0.00017 0.00020 0.00128
F2 -0.00002 0.00062 0.00072
F3 -0.00016 -0.00089 0.00128
F4 -0.00076 0.00061 -0.00107
F5 -0.00017 0.00013 0.00127
F6 0.00949 -0.00873 0.00992
F7 -0.00075 0.00059 -0.00075
F8 -0.00022 0.00004 0.00120
F9 0.01191 -0.01080 0.01164
F10 -0.01114 -0.00224 0.01234
F11 -0.04712 -0.04066 -0.13436
F12 -0.00194 0.01494 -0.00052
F13 0.01325 0.00387 -0.00033
F14 0.00080 -0.00116 -0.00119
F15 0.00030 -0.00009 0.00113
F16 0.00088 -0.00083 0.00299
F17 0.00104 0.00132 0.00281
F18 -0.00043 0.00018 -0.00121
F19 0.00095 0.00062 -0.00241
F20 -0.00020 0.00049 0.00089
F21 -0.00233 0.01229 -0.00135
F22 0.00014 -0.00030 0.00108
F23 -0.00011 0.00011 -0.00157
F24 0.00041 0.00097 0.00095
F25 -0.00020 -0.00032 0.00070
F26 -0.00019 0.00021 -0.00167
F27 0.00027 0.00105 0.00112
F28 -0.01040 -0.00261 0.01043
F29 -0.00015 0.00059 0.00403
F30 0.00015 -0.00135 0.00145
F31 0.00108 -0.00041 0.00228
F32 0.00317 0.00338 0.00791
F33 -0.00030 0.00028 -0.00125
F34 0.01653 0.00487 -0.00028
F35 0.00052 -0.00110 -0.00080
F36 0.00021 0.00007 0.00096
Zn1 0.00861 0.01717 0.04126
Zn2 -0.00659 0.00061 -0.00470
Zn3 -0.00006 0.00012 -0.00186
Zn4 0.00289 0.00151 -0.00486
Mg1 0.00115 -0.00365 0.00295
Mg2 0.00098 -0.00328 0.00244
Mg3 0.00001 0.00031 -0.00209
Mg4 0.00271 0.00121 -0.00360
Ni1 0.01246 0.01290 0.03926
Ni2 -0.00026 0.00006 -0.00182
Ni3 -0.00634 -0.00032 -0.00383
Ni4 0.00023 -0.00050 0.00189
Cs1 -0.00034 0.00107 -0.00041
Cs2 0.00035 0.00003 0.00488
Cs3 -0.00040 0.00104 -0.00071
Cs4 0.00002 0.00076 0.00482
Cs5 0.00086 -0.00152 -0.00256
Cs6 -0.00024 0.00044 -0.00390
Cs7 -0.00098 -0.00179 -0.00027
Cs8 0.00072 -0.00116 -0.00257
Cs9 -0.00086 -0.00161 -0.00010
Cs10 0.00019 0.00056 -0.00378
Cs11 0.00011 -0.00064 0.00528
Cs12 0.00045 0.00073 0.00465

F11 moved by -0.00458 -0.00127 -0.01423; energy -141795.230854
F1 0.00033 -0.00028 -0.00142
F2 0.00008 -0.00047 -0.00083
F3 0.00019 0.00117 -0.00137
F4 0.00069 -0.00057 0.00089
F5 0.00029 0.00015 -0.00106
F6 -0.01004 0.00909 -0.00987
F7 0.00057 -0.00054 0.00126
F8 0.00000 -0.00012 -0.00130
F9 -0.01183 0.01053 -0.01185
F10 0.01145 0.00235 -0.01294
F11 0.04718 0.04045 0.13416
F12 0.00214 -0.01492 0.00027
F13 -0.01402 -0.00387 0.00063
F14 -0.00057 0.00101 0.00065
F15 -0.00032 -0.00032 -0.00114
F16 -0.00098 0.00034 -0.00203
F17 -0.00102 -0.00143 -0.00366
F18 0.00025 -0.00032 0.00120
F19 -0.00061 -0.00056 0.00215
F20 0.00003 -0.00034 -0.00017
F21 0.00215 -0.01265 0.00144
F22 0.00013 0.00037 -0.00098
F23 0.00018 -0.00015 0.00186
F24 -0.00036 -0.00105 -0.00130
F25 0.00000 0.00035 -0.00142
F26 0.00011 0.00000 0.00170
F27 -0.00045 -0.00076 -0.00074
F28 0.01003 0.00245 -0.00989
F29 0.00046 -0.00077 -0.00390
F30 0.00039 0.00111 -0.00107
F31 -0.00063 0.00066 -0.00318
F32 -0.00365 -0.00323 -0.00750
F33 0.00034 -0.00025 0.00117
F34 -0.01622 -0.00454 -0.00056
F35 -0.00073 0.00109 0.00142
F36 -0.00045 0.00009 -0.00121
Zn1 -0.00726 -0.01443 -0.03481
Zn2 0.00746 -0.00071 0.00325
Zn3 0.00002 -0.00025 0.00245
Zn4 -0.00307 -0.00135 0.00379
Mg1 -0.00109 0.00350 -0.00266
Mg2 -0.00108 0.00338 -0.00297
Mg3 0.00001 -0.00006 0.00178
Mg4 -0.00301 -0.00150 0.00477
Ni1 -0.01347 -0.01552 -0.04527
Ni2 0.00031 -0.00028 0.00210
Ni3 0.00581 0.00011 0.00531
Ni4 -0.00039 0.00046 -0.00221
Cs1 0.00050 -0.00111 0.00068
Cs2 -0.00023 0.00030 -0.00489
Cs3 0.00031 -0.00098 0.00023
Cs4 0.00006 -0.00065 -0.00450
Cs5 -0.00097 0.00129 0.00244
Cs6 0.00002 -0.00035 0.00407
Cs7 0.00104 0.00172 -0.00006
Cs8 -0.00067 0.00143 0.00267
Cs9 0.00096 0.00165 0.00047
Cs10 0.00015 -0.00060 0.00370
Cs11 -0.00004 0.00041 -0.00501
Cs12 -0.00054 -0.00051 -0.00477

F12 moved by 0.01500 0.00000 0.00000; energy -141795.231567
F1 0.00008 -0.00047 -0.00023
F2 -0.00202 -0.00037 -0.00050
F3 0.00000 0.00020 -0.00009
F4 0.01092 -0.00791 -0.00062
F5 0.00093 0.00021 0.00065
F6 -0.00082 0.00034 0.00061
F7 0.00049 -0.00042 0.00071
F8 -0.00026 -0.00005 0.00017
F9 -0.00052 -0.00124 -0.00010
F10 -0.00058 0.00214 -0.00145
F11 -0.00206 -0.00114 -0.00168
F12 -0.04964 0.03466 -0.00445
F13 -0.00060 0.00044 0.00046
F14 0.00122 -0.00021 -0.00068
F15 0.00009 -0.00013 0.00004
F16 -0.00035 0.00008 0.00030
F17 0.00257 -0.00311 0.00596
F18 0.00200 0.00009 -0.00011
F19 -0.00021 0.00331 -0.00213
F20 0.00020 0.00034 0.00007
F21 -0.00009 -0.00004 -0.00010
F22 -0.00015 0.00030 -0.00006
F23 0.00243 -0.00411 0.00620
F24 0.00205 0.00015 -0.00027
F25 -0.00036 0.00042 0.00002
F26 0.00122 -0.00007 -0.00040
F27 0.00000 0.00023 0.00022
F28 -0.00016 -0.00045 0.00010
F29 0.00042 0.00021 -0.00021
F30 0.00103 -0.00024 -0.00095
F31 0.00076 -0.00029 -0.00002
F32 -0.00039 0.00012 0.00041
F33 -0.00036 -0.00155 0.00018
F34 0.01096 -0.00637 -0.00140
F35 0.00075 0.00009 0.00086
F36 -0.00079 0.00027 0.00036
Zn1 0.01031 -0.00956 0.00241
Zn2 0.00040 -0.00038 -0.00120
Zn3 0.00081 0.00003 0.00030
Zn4 -0.00063 0.00001 -0.00005
Mg1 0.01452 -0.00829 0.00199
Mg2 -0.00147 -0.00047 0.00035
Mg3 -0.00050 0.00013 0.00031
Mg4 -0.00132 -0.00068 0.00103
Ni1 0.00114 0.00004 0.00009
Ni2 0.00001 -0.00036 -0.00034
Ni3 -0.00335 0.00227 -0.00104
Ni4 -0.00340 0.00249 -0.00208
Cs1 -0.00048 0.00068 0.00052
Cs2 0.00238 -0.00034 -0.00193
Cs3 -0.00026 0.00005 -0.00081
Cs4 -0.00009 -0.00100 0.00035
Cs5 -0.00014 -0.00003 -0.00009
Cs6 0.00025 0.00024 -0.00027
Cs7 0.00044 0.00017 -0.00049
Cs8 0.00220 -0.00045 -0.00130
Cs9 0.00053 -0.00039 0.00051
Cs10 -0.00004 -0.00001 -0.00060
Cs11 0.00055 -0.00039 0.00015
Cs12 -0.00060 0.00081 0.00033

F12 moved by -0.01500 0.00000 0.00000; energy -141795.231563
F1 0.00007 0.00039 0.00010
F2 0.00208 0.00043 0.00034
F3 0.00003 0.00011 0.00001
F4 -0.01119 0.00818 0.00046
F5 -0.00080 0.00008 -0.00043
F6 0.00050 -0.00021 -0.00034
F7 -0.00067 0.00047 -0.00022
F8 0.00005 -0.00003 -0.00025
F9 0.00031 0.00124 -0.00036
F10 0.00118 -0.00198 0.00061
F11 0.00182 0.00096 0.00120
F12 0.04995 -0.03496 0.00426
F13 0.00005 -0.00039 -0.00024
F14 -0.00101 0.00006 0.00017
F15 -0.00012 -0.00026 -0.00003
F16 0.00027 -0.00057 0.00064
F17 -0.00253 0.00297 -0.00670
F18 -0.00217 -0.00023 0.00009
F19 0.00051 -0.00326 0.00188
F20 -0.00037 -0.00017 0.00065
F21 -0.00015 -0.00020 0.00012
F22 0.00041 -0.00023 0.00015
F23 -0.00233 0.00412 -0.00597
F24 -0.00200 -0.00024 -0.00006
F25 0.00018 -0.00037 -0.00072
F26 -0.00130 0.00028 0.00043
F27 -0.00018 0.00005 0.00014
F28 -0.00039 0.00024 0.00056
F29 -0.00011 -0.00039 0.00032
F30 -0.00050 0.00000 0.00132
F31 -0.00031 0.00055 -0.00088
F32 -0.00003 0.00011 0.00011
F33 0.00042 0.00158 -0.00026
F34 -0.01077 0.00641 0.00063
F35 -0.00097 -0.00011 -0.00027
F36 0.00056 -0.00013 -0.00061
Zn1 -0.01053 0.00947 -0.00133
Zn2 0.00036 0.00030 -0.00023
Zn3 -0.00084 -0.00016 0.00029
Zn4 0.00047 0.00016 -0.00100
Mg1 -0.01436 0.00836 -0.00174
Mg2 0.00139 0.00056 -0.00087
Mg3 0.00053 0.00010 -0.00061
Mg4 0.00099 0.00036 0.00014
Ni1 -0.00041 0.00004 -0.00036
Ni2 0.00004 0.00014 0.00061
Ni3 0.00288 -0.00245 0.00250
Ni4 0.00323 -0.00255 0.00179
Cs1 0.00066 -0.00075 -0.00026
Cs2 -0.00225 0.00065 0.00185
Cs3 0.00015 0.00001 0.00034
Cs4 -0.00004 0.00101 -0.00011
Cs5 0.00005 -0.00023 -0.00004
Cs6 -0.00048 -0.00016 0.00046
Cs7 -0.00037 -0.00025 0.00018
Cs8 -0.00217 0.00074 0.00146
Cs9 -0.00020 0.00054 -0.00007
Cs10 0.00040 -0.00001 0.00051
Cs11 -0.00047 0.00019 0.00012
Cs12 0.00051 -0.00057 -0.00044

F12 moved by 0.00323 0.01465 0.00000; energy -141795.231077
F1 -0.00047 -0.00015 0.00073
F2 0.00018 0.01079 0.00942
F3 0.00010 0.00327 -0.00037
F4 -0.00791 0.00155 0.00007
F5 0.00038 0.00003 0.00103
F6 0.00024 -0.00072 0.00114
F7 -0.00052 0.00102 -0.00074
F8 -0.00012 0.00055 0.00010
F9 -0.00113 0.00269 -0.00088
F10 0.01040 0.00893 -0.00994
F11 0.00146 0.01102 0.01298
F12 0.02336 -0.12272 0.02067
F13 0.00051 0.00101 0.00059
F14 0.00009 0.00149 -0.00026
F15 -0.00001 0.00039 -0.00001
F16 0.00014 -0.00074 0.00054
F17 -0.00779 -0.00089 -0.01070
F18 0.00024 -0.00155 -0.00074
F19 0.00642 0.00879 -0.00775
F20 0.00005 -0.00014 -0.00054
F21 -0.00005 0.00280 -0.00028
F22 0.00022 -0.00037 0.00006
F23 -0.00566 0.00062 -0.00629
F24 0.00007 -0.00188 -0.00087
F25 0.00062 0.00120 0.00018
F26 -0.00001 0.00173 -0.00007
F27 -0.00012 0.00066 0.00015
F28 -0.00094 -0.00046 0.00110
F29 0.00023 -0.00057 -0.00095
F30 0.00029 -0.00101 0.00036
F31 -0.00028 0.00112 -0.00150
F32 -0.00002 0.00066 0.00067
F33 -0.00175 0.00354 -0.00107
F34 -0.01215 0.00056 0.00138
F35 0.00031 -0.00027 0.00115
F36 0.00037 -0.00052 0.00107
Zn1 -0.00288 0.03803 -0.00450
Zn2 -0.00006 -0.00024 -0.00147
Zn3 -0.00097 -0.00308 -0.00411
Zn4 0.00002 0.00085 -0.00070
Mg1 -0.00361 0.03732 -0.00514
Mg2 -0.00280 -0.00205 0.00254
Mg3 0.00009 0.00056 -0.00032
Mg4 -0.00311 -0.00202 0.00352
Ni1 -0.00083 -0.00239 -0.00464
Ni2 -0.00029 -0.00057 -0.00064
Ni3 0.00358 -0.00197 0.00303
Ni4 0.00298 -0.00174 0.00193
Cs1 0.00078 -0.00244 -0.00049
Cs2 -0.00046 0.00455 0.00074
Cs3 0.00013 0.00099 0.00003
Cs4 0.00081 0.00416 -0.00023
Cs5 0.00001 -0.00106 0.00009
Cs6 -0.00011 -0.00152 0.00154
Cs7 0.00009 -0.00154 0.00117
Cs8 0.00036 0.00432 -0.00147
Cs9 -0.00071 0.00360 -0.00075
Cs10 0.00045 0.00112 0.00025
Cs11 -0.00098 -0.00507 0.00002
Cs12 0.00076 -0.00225 -0.00083

F12 moved by -0.00323 -0.01465 0.00000; energy -141795.231076
F1 0.00060 0.00005 -0.00085
F2 -0.00014 -0.01048 -0.00936
F3 -0.00008 -0.00296 0.00030
F4 0.00787 -0.00158 -0.00025
F5 -0.00025 0.00025 -0.00083
F6 -0.00057 0.00088 -0.00087
F7 0.00034 -0.00098 0.00124
F8 -0.00009 -0.00063 -0.00018
F9 0.00092 -0.00263 0.00041
F10 -0.01009 -0.00895 0.00934
F11 -0.00172 -0.01148 -0.01381
F12 -0.02321 0.12296 -0.02096
F13 -0.00108 -0.00094 -0.00037
F14 0.00010 -0.00162 -0.00027
F15 -0.00002 -0.00079 0.00001
F16 -0.00022 0.00026 0.00039
F17 0.00792 0.00086 0.01001
F18 -0.00040 0.00140 0.00073
F19 -0.00598 -0.00858 0.00734
F20 -0.00022 0.00030 0.00124
F21 -0.00018 -0.00305 0.00028
F22 0.00004 0.00042 0.00003
F23 0.00574 -0.00073 0.00661
F24 -0.00002 0.00182 0.00053
F25 -0.00078 -0.00116 -0.00087
F26 -0.00004 -0.00155 0.00011
F27 -0.00006 -0.00037 0.00021
F28 0.00040 0.00027 -0.00046
F29 0.00007 0.00039 0.00107
F30 0.00024 0.00077 0.00001
F31 0.00072 -0.00086 0.00059
F32 -0.00041 -0.00043 -0.00016
F33 0.00175 -0.00349 0.00097
F34 0.01229 -0.00026 -0.00218
F35 -0.00052 0.00027 -0.00054
F36 -0.00059 0.00064 -0.00131
Zn1 0.00439 -0.04303 0.00668
Zn2 0.00084 0.00014 0.00004
Zn3 0.00092 0.00295 0.00463
Zn4 -0.00018 -0.00070 -0.00036
Mg1 0.00226 -0.03289 0.00438
Mg2 0.00265 0.00216 -0.00304
Mg3 -0.00005 -0.00030 0.00002
Mg4 0.00285 0.00169 -0.00237
Ni1 0.00159 0.00248 0.00446
Ni2 0.00033 0.00036 0.00091
Ni3 -0.00406 0.00177 -0.00155
Ni4 -0.00315 0.00174 -0.00226
Cs1 -0.00059 0.00239 0.00076
Cs2 0.00057 -0.00423 -0.00072
Cs3 -0.00024 -0.00093 -0.00050
Cs4 -0.00081 -0.00413 0.00051
Cs5 -0.00011 0.00080 -0.00022
Cs6 -0.00013 0.00160 -0.00137
Cs7 -0.00001 0.00146 -0.00147
Cs8 -0.00031 -0.00405 0.00154
Cs9 0.00086 -0.00349 0.00113
Cs10 -0.00009 -0.00115 -0.00035
Cs11 0.00106 0.00486 0.00025
Cs12 -0.00086 0.00248 0.00071

F12 moved by 0.00458 0.00127 0.01423; energy -141795.231569
F1 -0.00018 0.00069 0.00111
F2 -0.00048 0.00524 0.00073
F3 -0.00009 0.00033 0.00007
F4 0.00171 -0.00108 -0.00409
F5 -0.00049 0.00089 0.00119
F6 0.00052 0.00096 0.00136
F7 0.00031 -0.00052 0.00065
F8 -0.00003 0.00009 0.00093
F9 -0.00025 -0.00090 -0.00122
F10 -0.00233 -0.00271 -0.00052
F11 -0.00044 0.00340 -0.00017
F12 -0.01625 0.02033 -0.04836
F13 -0.00016 0.00049 0.00025
F14 0.00048 -0.00020 -0.00141
F15 0.00011 -0.00013 0.00073
F16 0.00013 -0.00062 0.00237
F17 0.00702 -0.00586 0.00612
F18 -0.00001 -0.00061 -0.00076
F19 -0.00188 -0.00299 -0.00074
F20 -0.00041 -0.00061 0.00149
F21 -0.00022 -0.00009 0.00006
F22 0.00042 -0.00034 0.00192
F23 0.00755 -0.00717 0.00673
F24 0.00013 -0.00058 -0.00091
F25 0.00015 0.00046 -0.00010
F26 0.00039 -0.00009 -0.00117
F27 0.00001 0.00017 0.00087
F28 -0.00059 0.00062 0.00143
F29 -0.00011 -0.00065 0.00135
F30 -0.00061 0.00011 0.00347
F31 0.00059 -0.00037 -0.00007
F32 -0.00012 0.00022 0.00122
F33 -0.00004 -0.00116 -0.00111
F34 0.00246 -0.00061 -0.00434
F35 -0.00058 0.00085 0.00154
F36 0.00060 0.00089 0.00115
Zn1 0.00376 -0.00602 0.01118
Zn2 -0.00003 -0.00059 -0.00259
Zn3 -0.00042 -0.00162 -0.00145
Zn4 0.00045 -0.00018 -0.00352
Mg1 0.00524 -0.00497 0.01433
Mg2 0.00070 0.00110 -0.00014
Mg3 0.00050 -0.00006 -0.00298
Mg4 0.00057 0.00073 0.00065
Ni1 0.00010 -0.00121 -0.00143
Ni2 -0.00040 -0.00059 -0.00166
Ni3 -0.00277 0.00202 0.00272
Ni4 -0.00280 0.00224 0.00195
Cs1 0.00012 -0.00027 0.00070
Cs2 -0.00072 0.00008 0.00481
Cs3 -0.00039 0.00000 -0.00219
Cs4 -0.00019 -0.00058 0.00271
Cs5 0.00005 -0.00008 -0.00098
Cs6 -0.00009 0.00080 -0.00089
Cs7 0.00006 0.00079 -0.00119
Cs8 -0.00108 0.00047 0.00527
Cs9 0.00019 -0.00016 0.00285
Cs10 -0.00015 -0.00004 -0.00195
Cs11 0.00008 -0.00023 0.00149
Cs12 -0.00007 -0.00008 0.00052

F12 moved by -0.00458 -0.00127 -0.01423; energy -141795.231571
F1 0.00033 -0.00076 -0.00124
F2 0.00052 -0.00510 -0.00087
F3 0.00012 -0.00002 -0.00016
F4 -0.00168 0.00108 0.00393
F5 0.00060 -0.00060 -0.00099
F6 -0.00085 -0.00083 -0.00108
F7 -0.00048 0.00058 -0.00015
F8 -0.00018 -0.00017 -0.00102
F9 0.00006 0.00090 0.00075
F10 0.00288 0.00289 -0.00034
F11 0.00021 -0.00364 -0.00029
F12 0.01652 -0.02060 0.04819
F13 -0.00039 -0.00043 -0.00001
F14 -0.00027 0.00006 0.00089
F15 -0.00014 -0.00027 -0.00073
F16 -0.00020 0.00013 -0.00142
F17 -0.00683 0.00560 -0.00680
F18 -0.00015 0.00047 0.00076
F19 0.00220 0.00303 0.00053
F20 0.00025 0.00079 -0.00077
F21 -0.00001 -0.00015 -0.00004
F22 -0.00017 0.00041 -0.00184
F23 -0.00764 0.00732 -0.00658
F24 -0.00008 0.00049 0.00055
F25 -0.00033 -0.00041 -0.00062
F26 -0.00046 0.00028 0.00121
F27 -0.00019 0.00011 -0.00051
F28 0.00003 -0.00084 -0.00077
F29 0.00040 0.00045 -0.00124
F30 0.00114 -0.00036 -0.00311
F31 -0.00014 0.00062 -0.00084
F32 -0.00031 0.00000 -0.00071
F33 0.00008 0.00119 0.00104
F34 -0.00253 0.00088 0.00357
F35 0.00039 -0.00087 -0.00093
F36 -0.00082 -0.00074 -0.00141
Zn1 -0.00387 0.00611 -0.01028
Zn2 0.00079 0.00051 0.00115
Zn3 0.00038 0.00148 0.00205
Zn4 -0.00061 0.00038 0.00246
Mg1 -0.00514 0.00484 -0.01395
Mg2 -0.00079 -0.00100 -0.00040
Mg3 -0.00046 0.00027 0.00269
Mg4 -0.00089 -0.00104 0.00054
Ni1 0.00065 0.00131 0.00116
Ni2 0.00045 0.00036 0.00194
Ni3 0.00228 -0.00221 -0.00119
Ni4 0.00264 -0.00228 -0.00232
Cs1 0.00006 0.00022 -0.00043
Cs2 0.00100 0.00020 -0.00518
Cs3 0.00028 0.00006 0.00172
Cs4 0.00019 0.00063 -0.00244
Cs5 -0.00015 -0.00017 0.00085
Cs6 -0.00014 -0.00071 0.00108
Cs7 0.00002 -0.00088 0.00088
Cs8 0.00095 -0.00017 -0.00481
Cs9 0.00000 0.00026 -0.00245
Cs10 0.00051 0.00001 0.00186
Cs11 -0.00001 0.00002 -0.00123
Cs12 -0.00003 0.00031 -0.00065

F13 moved by 0.01500 0.00000 0.00000; energy -141795.231220
F1 0.00004 -0.00016 -0.00010
F2 -0.00034 -0.00026 0.00002
F3 -0.00025 0.00025 0.00021
F4 -0.00009 -0.00008 -0.00038
F5 0.00016 0.00022 0.00006
F6 -0.00691 0.01052 -0.00698
F7 0.00130 0.00041 0.00049
F8 0.00003 0.00008 0.00033
F9 0.00126 -0.00067 -0.00034
F10 -0.00050 0.00029 0.00037
F11 0.00921 0.00703 0.01060
F12 -0.00021 0.00083 0.00004
F13 -0.09652 -0.00874 0.01722
F14 -0.00019 -0.00035 -0.00196
F15 -0.00018 -0.00025 0.00008
F16 -0.00116 -0.00075 0.00153
F17 0.00023 -0.00012 -0.00037
F18 0.00039 -0.00031 0.00006
F19 -0.00036 -0.00056 0.00002
F20 -0.00018 -0.00043 -0.00007
F21 0.00902 -0.01245 0.00030
F22 0.00004 0.00053 0.00019
F23 -0.00026 0.00026 0.00024
F24 0.00010 -0.00019 -0.00051
F25 0.00017 -0.00023 0.00016
F26 0.00129 0.00042 0.00020
F27 0.00665 0.00172 0.00739
F28 0.00785 0.00203 -0.00367
F29 0.00070 -0.00011 0.00042
F30 0.00086 -0.00039 0.00041
F31 0.00031 0.00011 -0.00098
F32 -0.00705 0.00012 -0.01211
F33 -0.00037 0.00149 -0.00079
F34 0.00169 -0.00027 -0.00080
F35 0.00659 -0.00675 0.00311
F36 -0.00019 0.00010 -0.00005
Zn1 -0.00179 -0.00157 -0.00308
Zn2 0.01466 -0.00214 0.00309
Zn3 0.00004 0.00015 -0.00018
Zn4 -0.00511 0.00119 -0.00271
Mg1 0.00114 -0.00053 0.00044
Mg2 -0.00183 0.00342 -0.00101
Mg3 0.00007 0.00030 -0.00002
Mg4 0.00048 -0.00030 0.00092
Ni1 0.05478 0.00738 -0.01538
Ni2 0.00004 -0.00019 -0.00017
Ni3 -0.00105 0.00040 0.00155
Ni4 -0.00078 -0.00065 -0.00018
Cs1 -0.00003 -0.00021 0.00069
Cs2 -0.00141 -0.00077 0.00012
Cs3 0.00041 0.00034 -0.00048
Cs4 0.00218 0.00017 0.00028
Cs5 -0.00160 0.00035 0.00077
Cs6 0.00037 -0.00009 -0.00048
Cs7 0.00230 -0.00011 -0.00022
Cs8 0.00009 0.00016 -0.00012
Cs9 -0.00023 0.00017 0.00025
Cs10 0.00025 -0.00050 0.00086
Cs11 0.00272 -0.00055 0.00100
Cs12 0.00116 0.00028 -0.00030

F13 moved by -0.01500 0.00000 0.00000; energy -141795.231255
F1 0.00010 0.00008 -0.00003
F2 0.00040 0.00038 -0.00013
F3 0.00028 0.00006 -0.00029
F4 0.00003 0.00012 0.00020
F5 -0.00005 0.00006 0.00014
F6 0.00633 -0.01040 0.00725
F7 -0.00146 -0.00038 -0.00001
F8 -0.00024 -0.00016 -0.00041
F9 -0.00144 0.00067 -0.00008
F10 0.00100 -0.00015 -0.00116
F11 -0.00933 -0.00711 -0.01094
F12 0.00043 -0.00095 -0.00026
F13 0.09053 0.00758 -0.01454
F14 0.00041 0.00021 0.00145
F15 0.00014 -0.00014 -0.00008
F16 0.00111 0.00026 -0.00057
F17 -0.00015 0.00002 -0.00039
F18 -0.00054 0.00015 -0.00006
F19 0.00070 0.00063 -0.00028
F20 0.00001 0.00060 0.00078
F21 -0.00913 0.01196 -0.00030
F22 0.00021 -0.00046 -0.00010
F23 0.00033 -0.00029 0.00005
F24 -0.00004 0.00012 0.00016
F25 -0.00035 0.00027 -0.00086
F26 -0.00136 -0.00025 -0.00016
F27 -0.00682 -0.00143 -0.00711
F28 -0.00837 -0.00220 0.00425
F29 -0.00040 -0.00008 -0.00031
F30 -0.00033 0.00015 -0.00005
F31 0.00013 0.00015 0.00008
F32 0.00637 0.00013 0.01264
F33 0.00042 -0.00146 0.00070
F34 -0.00163 0.00052 0.00004
F35 -0.00679 0.00680 -0.00255
F36 -0.00003 0.00004 -0.00020
Zn1 0.00175 0.00153 0.00409
Zn2 -0.01379 0.00219 -0.00479
Zn3 -0.00008 -0.00028 0.00075
Zn4 0.00490 -0.00103 0.00169
Mg1 -0.00106 0.00038 -0.00016
Mg2 0.00173 -0.00328 0.00048
Mg3 -0.00003 -0.00006 -0.00027
Mg4 -0.00078 -0.00002 0.00026
Ni1 -0.04806 -0.00610 0.01274
Ni2 0.00001 -0.00003 0.00044
Ni3 0.00054 -0.00060 -0.00009
Ni4 0.00059 0.00064 -0.00014
Cs1 0.00020 0.00017 -0.00044
Cs2 0.00153 0.00106 -0.00012
Cs3 -0.00053 -0.00027 0.00000
Cs4 -0.00209 -0.00008 0.00005
Cs5 0.00151 -0.00060 -0.00088
Cs6 -0.00061 0.00018 0.00064
Cs7 -0.00223 0.00002 -0.00007
Cs8 -0.00005 0.00012 0.00021
Cs9 0.00031 -0.00012 0.00010
Cs10 0.00013 0.00047 -0.00096
Cs11 -0.00260 0.00031 -0.00065
Cs12 -0.00176 -0.00010 0.00028

F13 moved by 0.00323 0.01465 0.00000; energy -141795.231419
F1 0.00011 0.00039 -0.00027
F2 0.00008 0.00074 -0.00053
F3 0.00023 -0.00026 -0.00041
F4 0.00030 0.00191 -0.00031
F5 -0.00011 0.00077 0.00017
F6 0.01154 0.01848 -0.01239
F7 0.00070 0.00100 0.00019
F8 0.00055 0.00043 0.00088
F9 -0.00002 -0.00125 -0.00033
F10 0.00023 -0.00087 0.00020
F11 0.00584 0.00096 0.00479
F12 0.00045 0.00100 0.00019
F13 -0.02864 -0.06470 0.03355
F14 0.00026 -0.00148 -0.00073
F15 -0.00037 0.00013 0.00080
F16 -0.00069 -0.00059 -0.00044
F17 0.00005 -0.00025 -0.00037
F18 -0.00015 0.00164 -0.00008
F19 -0.00031 0.00157 -0.00060
F20 -0.00078 0.00120 0.00065
F21 -0.00460 -0.00186 0.00168
F22 -0.00004 0.00207 0.00049
F23 0.00038 0.00228 -0.00018
F24 -0.00027 -0.00050 0.00030
F25 -0.00028 0.00043 -0.00082
F26 -0.00023 0.00086 -0.00017
F27 0.00046 -0.00348 0.00159
F28 0.00287 -0.00202 -0.00106
F29 0.00023 -0.00064 -0.00022
F30 0.00005 0.00083 -0.00031
F31 0.00026 -0.00040 -0.00051
F32 -0.00084 -0.00627 -0.00055
F33 0.00147 0.00259 -0.00140
F34 -0.00005 -0.00042 0.00009
F35 -0.00619 0.00236 -0.00111
F36 -0.00004 0.00084 -0.00028
Zn1 -0.00091 0.00033 -0.00166
Zn2 -0.00397 0.01886 -0.01885
Zn3 -0.00032 -0.00074 0.00061
Zn4 0.00019 0.00153 0.00125
Mg1 -0.00018 -0.00306 0.00101
Mg2 0.00092 -0.00195 -0.00017
Mg3 0.00062 -0.00138 -0.00035
Mg4 -0.00018 0.00119 0.00066
Ni1 0.02223 0.02151 -0.00898
Ni2 -0.00001 -0.00125 -0.00043
Ni3 -0.00012 0.00113 0.00063
Ni4 -0.00118 -0.00287 0.00027
Cs1 -0.00005 -0.00013 0.00065
Cs2 -0.00069 -0.00168 -0.00020
Cs3 0.00001 -0.00233 0.00034
Cs4 0.00015 0.00502 0.00126
Cs5 -0.00017 0.00060 -0.00042
Cs6 0.00002 0.00098 0.00000
Cs7 0.00079 0.00378 0.00074
Cs8 -0.00006 -0.00031 0.00006
Cs9 0.00031 -0.00091 0.00011
Cs10 -0.00017 -0.00025 0.00130
Cs11 0.00038 0.00177 0.00003
Cs12 -0.00006 0.00268 -0.00038

F13 moved by -0.00323 -0.01465 0.00000; energy -141795.231422
F1 0.00005 -0.00046 0.00014
F2 -0.00002 -0.00061 0.00044
F3 -0.00020 0.00056 0.00034
F4 -0.00036 -0.00186 0.00015
F5 0.00023 -0.00050 0.00003
F6 -0.01153 -0.01784 0.01221
F7 -0.00090 -0.00094 0.00030
F8 -0.00078 -0.00050 -0.00100
F9 -0.00018 0.00126 -0.00015
F10 0.00031 0.00101 -0.00102
F11 -0.00605 -0.00124 -0.00536
F12 -0.00021 -0.00116 -0.00040
F13 0.02745 0.06440 -0.03218
F14 -0.00004 0.00134 0.00021
F15 0.00036 -0.00052 -0.00082
F16 0.00061 0.00007 0.00143
F17 0.00002 0.00014 -0.00041
F18 -0.00003 -0.00177 0.00006
F19 0.00067 -0.00151 0.00034
F20 0.00063 -0.00103 0.00006
F21 0.00438 0.00172 -0.00167
F22 0.00032 -0.00202 -0.00043
F23 -0.00031 -0.00232 0.00048
F24 0.00032 0.00040 -0.00062
F25 0.00009 -0.00039 0.00010
F26 0.00015 -0.00065 0.00020
F27 -0.00057 0.00385 -0.00120
F28 -0.00342 0.00178 0.00172
F29 0.00008 0.00046 0.00037
F30 0.00050 -0.00111 0.00069
F31 0.00019 0.00065 -0.00039
F32 0.00031 0.00655 0.00127
F33 -0.00145 -0.00260 0.00135
F34 0.00008 0.00066 -0.00086
F35 0.00599 -0.00242 0.00169
F36 -0.00020 -0.00069 0.00003
Zn1 0.00086 -0.00032 0.00275
Zn2 0.00444 -0.01895 0.01672
Zn3 0.00028 0.00060 -0.00004
Zn4 -0.00038 -0.00132 -0.00235
Mg1 0.00022 0.00293 -0.00076
Mg2 -0.00102 0.00202 -0.00035
Mg3 -0.00062 0.00164 0.00006
Mg4 -0.00015 -0.00150 0.00049
Ni1 -0.02077 -0.02152 0.00849
Ni2 0.00007 0.00104 0.00073
Ni3 -0.00036 -0.00132 0.00085
Ni4 0.00105 0.00284 -0.00059
Cs1 0.00021 0.00007 -0.00040
Cs2 0.00079 0.00201 0.00020
Cs3 -0.00008 0.00241 -0.00079
Cs4 -0.00012 -0.00457 -0.00073
Cs5 0.00008 -0.00088 0.00029
Cs6 -0.00024 -0.00092 0.00016
Cs7 -0.00080 -0.00429 -0.00125
Cs8 0.00010 0.00059 0.00002
Cs9 -0.00021 0.00096 0.00025
Cs10 0.00052 0.00025 -0.00140
Cs11 -0.00030 -0.00199 0.00026
Cs12 -0.00006 -0.00247 0.00029

F13 moved by 0.00458 0.00127 0.01423; energy -141795.231264
F1 -0.00015 -0.00006 0.00078
F2 -0.00032 -0.00076 0.00112
F3 -0.00017 0.00017 0.00191
F4 0.00007 0.00057 0.00020
F5 -0.00001 -0.00006 0.00095
F6 -0.01076 -0.00870 -0.00315
F7 0.00043 0.00018 -0.00116
F8 -0.00001 0.00043 0.00110
F9 0.00081 0.00023 0.00072
F10 0.00048 0.00084 0.00148
F11 0.00789 0.00438 0.00100
F12 0.00038 0.00066 -0.00005
F13 -0.01398 0.01969 -0.09149
F14 -0.00180 0.00068 0.00224
F15 0.00003 0.00034 0.00082
F16 0.00040 -0.00157 0.00231
F17 0.00007 0.00023 0.00094
F18 -0.00054 0.00013 -0.00101
F19 0.00012 -0.00097 -0.00132
F20 -0.00032 0.00005 -0.00037
F21 0.00163 -0.00183 -0.00343
F22 -0.00003 0.00017 0.00064
F23 0.00050 0.00031 -0.00132
F24 -0.00008 0.00033 0.00120
F25 0.00043 -0.00061 0.00189
F26 0.00087 -0.00053 -0.00060
F27 0.01128 0.00347 0.00739
F28 -0.00028 -0.00021 -0.00250
F29 0.00072 0.00014 0.00227
F30 0.00066 -0.00115 0.00067
F31 -0.00008 0.00013 0.00149
F32 -0.01738 0.00408 0.01753
F33 -0.00108 -0.00136 -0.00081
F34 0.00007 0.00046 -0.00041
F35 0.00734 -0.00693 -0.00157
F36 0.00007 -0.00029 0.00069
Zn1 -0.00162 -0.00187 -0.00212
Zn2 0.01687 -0.01604 0.04102
Zn3 0.00002 0.00046 -0.00242
Zn4 -0.00396 0.00266 -0.00316
Mg1 0.00014 0.00072 0.00078
Mg2 -0.00045 0.00113 0.00186
Mg3 0.00025 0.00035 -0.00080
Mg4 0.00003 -0.00096 -0.00321
Ni1 -0.00324 -0.00174 0.02312
Ni2 -0.00028 -0.00004 -0.00166
Ni3 0.00059 -0.00085 -0.00125
Ni4 0.00007 0.00009 0.00152
Cs1 0.00037 0.00026 -0.00105
Cs2 -0.00025 0.00023 0.00172
Cs3 -0.00016 0.00120 0.00011
Cs4 0.00051 0.00054 0.00313
Cs5 0.00006 -0.00121 -0.00046
Cs6 -0.00039 -0.00078 -0.00312
Cs7 0.00092 0.00225 0.00413
Cs8 -0.00006 0.00030 -0.00145
Cs9 0.00009 0.00019 -0.00049
Cs10 0.00088 0.00093 -0.00189
Cs11 0.00132 -0.00051 0.00266
Cs12 0.00102 0.00004 0.00288

F13 moved by -0.00458 -0.00127 -0.01423; energy -141795.231244
F1 0.00030 -0.00001 -0.00091
F2 0.00037 0.00088 -0.00121
F3 0.00020 0.00012 -0.00196
F4 -0.00012 -0.00053 -0.00038
F5 0.00013 0.00034 -0.00074
F6 0.01051 0.00877 0.00358
F7 -0.00061 -0.00012 0.00165
F8 -0.00021 -0.00051 -0.00119
F9 -0.00100 -0.00021 -0.00120
F10 0.00006 -0.00068 -0.00229
F11 -0.00800 -0.00458 -0.00161
F12 -0.00015 -0.00081 -0.00017
F13 0.01450 -0.02182 0.09555
F14 0.00198 -0.00081 -0.00273
F15 -0.00005 -0.00075 -0.00082
F16 -0.00045 0.00105 -0.00127
F17 0.00000 -0.00034 -0.00172
F18 0.00036 -0.00026 0.00099
F19 0.00023 0.00103 0.00104
F20 0.00015 0.00012 0.00109
F21 -0.00194 0.00170 0.00342
F22 0.00030 -0.00010 -0.00054
F23 -0.00043 -0.00034 0.00161
F24 0.00013 -0.00041 -0.00153
F25 -0.00061 0.00063 -0.00257
F26 -0.00094 0.00072 0.00061
F27 -0.01171 -0.00325 -0.00718
F28 -0.00032 0.00000 0.00320
F29 -0.00042 -0.00031 -0.00213
F30 -0.00012 0.00088 -0.00030
F31 0.00053 0.00012 -0.00239
F32 0.01745 -0.00396 -0.01747
F33 0.00112 0.00139 0.00072
F34 -0.00004 -0.00023 -0.00038
F35 -0.00760 0.00698 0.00220
F36 -0.00030 0.00044 -0.00094
Zn1 0.00155 0.00185 0.00320
Zn2 -0.01742 0.01851 -0.04647
Zn3 -0.00006 -0.00058 0.00296
Zn4 0.00382 -0.00251 0.00207
Mg1 -0.00007 -0.00086 -0.00049
Mg2 0.00036 -0.00108 -0.00235
Mg3 -0.00024 -0.00011 0.00049
Mg4 -0.00035 0.00064 0.00435
Ni1 0.00376 0.00181 -0.02313
Ni2 0.00032 -0.00017 0.00192
Ni3 -0.00106 0.00065 0.00274
Ni4 -0.00024 -0.00013 -0.00183
Cs1 -0.00021 -0.00031 0.00130
Cs2 0.00037 0.00009 -0.00172
Cs3 0.00007 -0.00113 -0.00057
Cs4 -0.00045 -0.00034 -0.00276
Cs5 -0.00015 0.00095 0.00032
Cs6 0.00017 0.00086 0.00330
Cs7 -0.00088 -0.00250 -0.00450
Cs8 0.00010 -0.00003 0.00153
Cs9 0.00001 -0.00013 0.00085
Cs10 -0.00054 -0.00096 0.00177
Cs11 -0.00107 0.00015 -0.00208
Cs12 -0.00110 0.00019 -0.00296

F14 moved by 0.01500 0.00000 0.00000; energy -141795.231251
F1 -0.00068 -0.00032 0.00021
F2 -0.00042 -0.00101 0.00011
F3 0.00240 -0.00619 0.00777
F4 -0.00028 0.00045 0.00043
F5 0.00025 0.00029 -0.00035
F6 0.00011 0.00014 -0.00037
F7 -0.00004 0.00060 0.00018
F8 0.00044 -0.00023 0.00051
F9 0.01317 0.00219 0.00082
F10 0.01564 0.00766 0.00157
F11 0.00183 0.00052 -0.00025
F12 0.00123 -0.00031 -0.00005
F13 -0.00059 0.00026 -0.00181
F14 -0.09135 0.02284 0.00845
F15 0.00021 -0.00004 -0.00035
F16 0.00016 -0.00028 0.00035
F17 0.00545 -0.00405 -0.00203
F18 -0.00046 0.00012 -0.00003
F19 0.00023 -0.00100 -0.00060
F20 -0.00011 -0.00001 0.00020
F21 0.00070 0.00007 -0.00087
F22 0.00026 -0.00017 -0.00004
F23 0.00022 0.00030 0.00001
F24 -0.01057 -0.00039 -0.00058
F25 0.00127 -0.00050 0.00021
F26 0.00141 -0.00006 0.00001
F27 -0.00041 -0.00001 0.00055
F28 0.00003 -0.00020 0.00055
F29 -0.00027 0.00075 0.00172
F30 0.00009 -0.00013 0.00021
F31 -0.00288 0.00134 -0.01494
F32 -0.00005 0.00010 -0.00037
F33 -0.00120 -0.00018 -0.00027
F34 0.00485 -0.00586 0.00565
F35 -0.00069 -0.00028 0.00033
F36 0.00018 -0.00046 -0.00008
Zn1 -0.01031 0.00033 0.00072
Zn2 0.00097 -0.00015 0.00022
Zn3 -0.00063 0.00311 -0.00105
Zn4 -0.00007 0.00006 -0.00116
Mg1 0.00042 0.00079 0.00013
Mg2 -0.00081 0.00038 0.00037
Mg3 0.00037 0.00017 0.00011
Mg4 0.01842 0.00007 0.00579
Ni1 -0.00074 -0.00035 0.00090
Ni2 -0.00080 0.00029 0.00007
Ni3 0.04560 -0.02248 -0.01441
Ni4 0.00026 -0.00048 -0.00016
Cs1 0.00308 0.00132 -0.00097
Cs2 -0.00035 0.00060 -0.00036
Cs3 -0.00002 0.00007 -0.00004
Cs4 0.00230 -0.00007 0.00005
Cs5 0.00044 -0.00047 -0.00026
Cs6 -0.00232 -0.00048 0.00050
Cs7 0.00025 -0.00001 0.00022
Cs8 -0.00022 -0.00036 -0.00031
Cs9 0.00000 0.00153 -0.00006
Cs10 0.00034 0.00068 0.00098
Cs11 0.00094 -0.00028 0.00075
Cs12 0.00273 -0.00020 0.00111

F14 moved by -0.01500 0.00000 0.00000; energy -141795.231234
F1 0.00083 0.00025 -0.00034
F2 0.00047 0.00114 -0.00020
F3 -0.00241 0.00645 -0.00777
F4 0.00022 -0.00041 -0.00060
F5 -0.00012 -0.00001 0.00055
F6 -0.00045 0.00000 0.00063
F7 -0.00014 -0.00055 0.00031
F8 -0.00066 0.00015 -0.00061
F9 -0.01360 -0.00221 -0.00128
F10 -0.01480 -0.00731 -0.00227
F11 -0.00208 -0.00076 -0.00032
F12 -0.00100 0.00018 -0.00018
F13 0.00001 -0.00019 0.00202
F14 0.09430 -0.02588 -0.01157
F15 -0.00023 -0.00036 0.00035
F16 -0.00024 -0.00021 0.00061
F17 -0.00536 0.00402 0.00130
F18 0.00029 -0.00025 0.00001
F19 0.00011 0.00105 0.00034
F20 -0.00006 0.00018 0.00050
F21 -0.00093 -0.00031 0.00087
F22 0.00001 0.00024 0.00013
F23 -0.00015 -0.00033 0.00029
F24 0.01068 0.00004 0.00011
F25 -0.00145 0.00053 -0.00091
F26 -0.00146 0.00024 0.00001
F27 0.00023 0.00031 -0.00019
F28 -0.00057 0.00000 0.00010
F29 0.00056 -0.00093 -0.00160
F30 0.00045 -0.00013 0.00015
F31 0.00352 -0.00113 0.01400
F32 -0.00038 0.00012 0.00087
F33 0.00124 0.00022 0.00019
F34 -0.00483 0.00617 -0.00650
F35 0.00049 0.00026 0.00027
F36 -0.00041 0.00060 -0.00017
Zn1 0.01024 -0.00039 0.00039
Zn2 -0.00019 0.00006 -0.00165
Zn3 0.00060 -0.00325 0.00162
Zn4 -0.00010 0.00012 0.00010
Mg1 -0.00034 -0.00093 0.00015
Mg2 0.00071 -0.00028 -0.00088
Mg3 -0.00035 0.00008 -0.00040
Mg4 -0.01834 -0.00007 -0.00366
Ni1 0.00149 0.00044 -0.00110
Ni2 0.00084 -0.00050 0.00021
Ni3 -0.04965 0.02521 0.01772
Ni4 -0.00044 0.00045 -0.00016
Cs1 -0.00296 -0.00149 0.00127
Cs2 0.00046 -0.00029 0.00037
Cs3 -0.00007 0.00000 -0.00043
Cs4 -0.00219 0.00019 0.00024
Cs5 -0.00053 0.00021 0.00015
Cs6 0.00209 0.00057 -0.00034
Cs7 -0.00018 -0.00007 -0.00053
Cs8 0.00027 0.00063 0.00040
Cs9 0.00008 -0.00147 0.00042
Cs10 0.00000 -0.00070 -0.00107
Cs11 -0.00058 -0.00007 -0.00055
Cs12 -0.00293 0.00040 -0.00137

F14 moved by 0.00323 0.01465 0.00000; energy -141795.231385
F1 -0.00009 0.00087 -0.00087
F2 -0.00058 0.00173 -0.00005
F3 -0.00356 0.00050 -0.00477
F4 0.00009 0.00242 0.00013
F5 0.00040 0.00206 -0.00058
F6 0.00002 -0.00067 -0.00034
F7 0.00001 0.00062 0.00056
F8 -0.00032 0.00014 -0.00055
F9 0.00095 -0.00526 -0.00149
F10 0.00828 0.00051 0.00078
F11 0.00022 -0.00168 -0.00120
F12 0.00023 0.00145 -0.00033
F13 -0.00062 -0.00127 0.00068
F14 0.00415 -0.07660 -0.03021
F15 0.00034 -0.00006 -0.00088
F16 -0.00007 -0.00046 0.00076
F17 -0.00297 -0.00103 0.00044
F18 -0.00020 0.00148 -0.00018
F19 0.00003 0.00101 0.00002
F20 -0.00012 0.00049 0.00024
F21 0.00017 -0.00038 0.00063
F22 0.00016 0.00064 -0.00031
F23 0.00023 0.00197 0.00019
F24 -0.00189 0.02320 0.01495
F25 0.00053 0.00062 -0.00104
F26 0.00015 0.00146 0.00089
F27 -0.00023 -0.00051 0.00074
F28 -0.00014 -0.00074 0.00091
F29 0.00072 -0.00053 0.00190
F30 0.00025 0.00037 0.00025
F31 0.00077 -0.00672 0.00027
F32 -0.00018 -0.00036 0.00042
F33 0.00025 0.00281 0.00152
F34 -0.00447 0.00186 -0.00340
F35 -0.00053 -0.00072 -0.00021
F36 -0.00010 0.00117 -0.00018
Zn1 -0.00037 0.00158 0.00199
Zn2 0.00065 0.00121 -0.00082
Zn3 0.00090 -0.00225 0.00163
Zn4 -0.00010 0.00052 -0.00146
Mg1 0.00039 -0.00344 -0.00020
Mg2 -0.00013 -0.00123 -0.00080
Mg3 -0.00001 -0.00106 0.00064
Mg4 0.00732 0.01838 0.01158
Ni1 0.00004 0.00160 -0.00023
Ni2 -0.00043 -0.00123 0.00098
Ni3 -0.01279 0.03064 0.01097
Ni4 -0.00065 -0.00302 -0.00103
Cs1 0.00120 0.00336 -0.00054
Cs2 0.00002 -0.00018 0.00056
Cs3 0.00000 -0.00065 0.00021
Cs4 0.00129 0.00448 -0.00084
Cs5 -0.00009 0.00042 0.00012
Cs6 -0.00014 0.00148 -0.00006
Cs7 0.00014 -0.00027 -0.00059
Cs8 -0.00072 -0.00180 -0.00069
Cs9 0.00042 -0.00283 0.00021
Cs10 0.00058 -0.00046 -0.00144
Cs11 0.00029 0.00192 0.00003
Cs12 0.00027 0.00244 0.00010

F14 moved by -0.00323 -0.01465 0.00000; energy -141795.231389
F1 0.00026 -0.00095 0.00074
F2 0.00065 -0.00160 -0.00004
F3 0.00360 -0.00011 0.00469
F4 -0.00015 -0.00239 -0.00031
F5 -0.00029 -0.00180 0.00081
F6 -0.00035 0.00080 0.00060
F7 -0.00020 -0.00056 -0.00008
F8 0.00010 -0.00020 0.00045
F9 -0.00109 0.00532 0.00103
F10 -0.00770 -0.00039 -0.00156
F11 -0.00047 0.00143 0.00067
F12 0.00001 -0.00162 0.00012
F13 0.00006 0.00133 -0.00045
F14 -0.00342 0.07569 0.02856
F15 -0.00037 -0.00033 0.00089
F16 -0.00001 -0.00004 0.00019
F17 0.00305 0.00086 -0.00122
F18 0.00002 -0.00161 0.00016
F19 0.00032 -0.00094 -0.00028
F20 -0.00005 -0.00032 0.00048
F21 -0.00040 0.00015 -0.00061
F22 0.00011 -0.00057 0.00040
F23 -0.00016 -0.00199 0.00010
F24 0.00182 -0.02262 -0.01477
F25 -0.00075 -0.00058 0.00033
F26 -0.00024 -0.00126 -0.00087
F27 0.00005 0.00081 -0.00038
F28 -0.00040 0.00054 -0.00026
F29 -0.00043 0.00033 -0.00179
F30 0.00029 -0.00064 0.00012
F31 -0.00022 0.00697 -0.00143
F32 -0.00025 0.00058 0.00007
F33 -0.00020 -0.00282 -0.00162
F34 0.00449 -0.00165 0.00266
F35 0.00033 0.00069 0.00080
F36 -0.00014 -0.00103 -0.00006
Zn1 0.00029 -0.00156 -0.00095
Zn2 0.00013 -0.00129 -0.00061
Zn3 -0.00095 0.00208 -0.00107
Zn4 -0.00007 -0.00033 0.00041
Mg1 -0.00036 0.00332 0.00048
Mg2 0.00004 0.00132 0.00029
Mg3 0.00002 0.00130 -0.00096
Mg4 -0.00734 -0.01870 -0.00976
Ni1 0.00070 -0.00150 0.00001
Ni2 0.00050 0.00101 -0.00072
Ni3 0.01150 -0.03060 -0.00918
Ni4 0.00050 0.00298 0.00073
Cs1 -0.00125 -0.00380 0.00096
Cs2 0.00008 0.00050 -0.00057
Cs3 -0.00009 0.00072 -0.00066
Cs4 -0.00108 -0.00406 0.00090
Cs5 0.00000 -0.00069 -0.00023
Cs6 -0.00009 -0.00141 0.00026
Cs7 -0.00008 0.00017 0.00028
Cs8 0.00075 0.00209 0.00078
Cs9 -0.00030 0.00290 0.00015
Cs10 -0.00023 0.00046 0.00134
Cs11 -0.00018 -0.00216 0.00021
Cs12 -0.00038 -0.00223 -0.00024

F14 moved by 0.00458 0.00127 0.01423; energy -141795.231180
F1 -0.00043 -0.00056 0.00059
F2 -0.00014 -0.00039 -0.00155
F3 0.00627 -0.00927 0.00729
F4 -0.00005 0.00001 -0.00140
F5 0.00002 0.00043 0.00020
F6 -0.00040 -0.00023 0.00116
F7 0.00019 0.00096 0.00111
F8 0.00054 -0.00050 0.00114
F9 0.00234 -0.00141 -0.00322
F10 0.00936 0.00385 -0.00291
F11 0.00028 -0.00065 -0.00114
F12 0.00004 0.00008 -0.00114
F13 -0.00200 -0.00011 0.00261
F14 -0.01777 -0.03114 -0.09887
F15 -0.00010 -0.00055 0.00043
F16 0.00001 -0.00027 0.00171
F17 -0.00080 -0.00009 -0.00370
F18 0.00030 -0.00024 0.00008
F19 0.00011 0.00016 -0.00042
F20 -0.00008 0.00008 0.00120
F21 0.00064 0.00054 0.00063
F22 0.00017 0.00011 0.00083
F23 -0.00032 -0.00034 0.00042
F24 -0.00330 0.01606 0.00295
F25 0.00061 -0.00033 -0.00086
F26 0.00039 0.00102 -0.00066
F27 -0.00001 0.00004 0.00220
F28 -0.00018 -0.00059 0.00223
F29 0.00145 0.00170 0.00400
F30 0.00040 -0.00007 0.00098
F31 -0.01368 0.00355 0.01952
F32 -0.00056 0.00041 0.00201
F33 -0.00031 0.00204 -0.00033
F34 0.00359 -0.00313 -0.00257
F35 -0.00010 -0.00054 0.00202
F36 -0.00003 0.00003 0.00000
Zn1 -0.00338 0.00015 0.00470
Zn2 0.00083 0.00037 -0.00385
Zn3 -0.00104 0.00381 0.00004
Zn4 -0.00070 -0.00014 -0.00425
Mg1 0.00078 -0.00061 0.00167
Mg2 -0.00066 -0.00062 -0.00081
Mg3 0.00012 0.00026 -0.00125
Mg4 0.01638 0.00952 0.03908
Ni1 0.00076 0.00033 -0.00191
Ni2 -0.00021 0.00016 -0.00037
Ni3 -0.00147 0.00830 0.02496
Ni4 -0.00047 -0.00092 0.00023
Cs1 0.00050 0.00008 0.00325
Cs2 -0.00011 0.00066 -0.00059
Cs3 0.00000 0.00020 -0.00132
Cs4 0.00030 -0.00039 0.00329
Cs5 -0.00022 0.00025 -0.00287
Cs6 -0.00015 0.00019 -0.00066
Cs7 0.00037 -0.00057 -0.00146
Cs8 -0.00059 -0.00084 0.00009
Cs9 0.00019 -0.00026 0.00145
Cs10 0.00077 -0.00112 -0.00168
Cs11 0.00037 0.00008 0.00316
Cs12 0.00120 0.00049 0.00257

F14 moved by -0.00458 -0.00127 -0.01423; energy -141795.231212
F1 0.00058 0.00048 -0.00073
F2 0.00019 0.00052 0.00146
F3 -0.00611 0.00940 -0.00723
F4 -0.00001 0.00004 0.00124
F5 0.00011 -0.00015 0.00000
F6 0.00007 0.00038 -0.00089
F7 -0.00037 -0.00093 -0.00061
F8 -0.00075 0.00042 -0.00124
F9 -0.00245 0.00146 0.00280
F10 -0.00878 -0.00367 0.00207
F11 -0.00054 0.00042 0.00063
F12 0.00019 -0.00024 0.00093
F13 0.00147 0.00018 -0.00242
F14 0.01587 0.02938 0.09383
F15 0.00007 0.00015 -0.00045
F16 -0.00009 -0.00022 -0.00076
F17 0.00091 -0.00005 0.00289
F18 -0.00047 0.00010 -0.00009
F19 0.00024 -0.00009 0.00017
F20 -0.00008 0.00009 -0.00049
F21 -0.00090 -0.00079 -0.00061
F22 0.00009 -0.00004 -0.00075
F23 0.00039 0.00031 -0.00012
F24 0.00325 -0.01600 -0.00335
F25 -0.00079 0.00037 0.00014
F26 -0.00048 -0.00083 0.00071
F27 -0.00016 0.00026 -0.00186
F28 -0.00036 0.00041 -0.00159
F29 -0.00114 -0.00186 -0.00385
F30 0.00014 -0.00018 -0.00062
F31 0.01371 -0.00319 -0.01997
F32 0.00013 -0.00019 -0.00153
F33 0.00037 -0.00203 0.00027
F34 -0.00355 0.00337 0.00190
F35 -0.00010 0.00054 -0.00144
F36 -0.00021 0.00011 -0.00025
Zn1 0.00328 -0.00014 -0.00368
Zn2 -0.00006 -0.00047 0.00244
Zn3 0.00100 -0.00391 0.00054
Zn4 0.00053 0.00030 0.00320
Mg1 -0.00072 0.00048 -0.00141
Mg2 0.00058 0.00073 0.00028
Mg3 -0.00010 -0.00002 0.00096
Mg4 -0.01423 -0.00820 -0.03335
Ni1 -0.00002 -0.00025 0.00168
Ni2 0.00026 -0.00038 0.00066
Ni3 0.00113 -0.00864 -0.02369
Ni4 0.00031 0.00090 -0.00057
Cs1 -0.00034 -0.00012 -0.00301
Cs2 0.00022 -0.00036 0.00058
Cs3 -0.00009 -0.00014 0.00086
Cs4 -0.00019 0.00053 -0.00302
Cs5 0.00013 -0.00049 0.00275
Cs6 -0.00008 -0.00012 0.00087
Cs7 -0.00032 0.00050 0.00116
Cs8 0.00063 0.00112 0.00002
Cs9 -0.00009 0.00033 -0.00110
Cs10 -0.00042 0.00109 0.00160
Cs11 -0.00030 -0.00027 -0.00292
Cs12 -0.00155 -0.00036 -0.00305

F15 moved by 0.01500 0.00000 0.00000; energy -141795.231249
F1 0.01564 -0.00601 -0.00533
F2 0.00112 0.00002 -0.00004
F3 0.00204 -0.00024 -0.00057
F4 0.00003 -0.00030 -0.00019
F5 -0.01059 0.00062 -0.00003
F6 -0.00023 0.00042 -0.00001
F7 0.00115 -0.00030 0.00098
F8 0.01315 -0.00215 -0.00120
F9 -0.00068 0.00015 0.00013
F10 0.00063 -0.00012 -0.00008
F11 -0.00018 -0.00003 0.00006
F12 0.00022 -0.00009 -0.00001
F13 -0.00044 -0.00031 0.00023
F14 0.00033 0.00025 -0.00045
F15 -0.09144 -0.01911 -0.01415
F16 0.00041 -0.00041 -0.00013
F17 -0.00030 -0.00007 0.00017
F18 0.00030 -0.00045 0.00060
F19 -0.00035 0.00007 0.00034
F20 0.00204 -0.00296 0.00944
F21 -0.00077 0.00044 0.00099
F22 -0.00295 0.01126 -0.00927
F23 0.00032 0.00006 -0.00023
F24 0.00000 0.00039 -0.00024
F25 0.00461 -0.00152 0.00785
F26 -0.00037 -0.00007 0.00015
F27 0.00151 0.00035 0.00016
F28 -0.00042 0.00085 0.00072
F29 0.00093 0.00053 -0.00059
F30 -0.00010 -0.00180 0.00033
F31 -0.00034 0.00166 -0.00160
F32 -0.00141 0.00062 0.00025
F33 0.00064 -0.00007 -0.00091
F34 -0.00009 0.00031 -0.00027
F35 0.00017 0.00007 0.00032
F36 0.00523 0.00370 0.00215
Zn1 -0.00002 -0.00002 -0.00005
Zn2 0.00034 -0.00014 -0.00046
Zn3 -0.01024 -0.00039 0.00031
Zn4 -0.00111 -0.00020 -0.00039
Mg1 -0.00017 0.00000 0.00022
Mg2 -0.00030 -0.00042 -0.00328
Mg3 0.01873 -0.00459 0.00313
Mg4 -0.00129 -0.00077 0.00136
Ni1 0.00122 -0.00068 -0.00064
Ni2 0.04545 0.02463 0.00989
Ni3 0.00056 -0.00083 0.00108
Ni4 -0.00070 0.00028 -0.00019
Cs1 0.00224 0.00012 0.00036
Cs2 0.00067 0.00030 -0.00003
Cs3 -0.00230 0.00002 0.00045
Cs4 -0.00002 0.00002 0.00012
Cs5 0.00094 -0.00063 0.00044
Cs6 0.00306 -0.00131 0.00120
Cs7 0.00305 0.00001 -0.00192
Cs8 -0.00053 0.00086 0.00039
Cs9 0.00040 -0.00057 -0.00098
Cs10 0.00074 -0.00152 0.00010
Cs11 -0.00022 0.00011 -0.00048
Cs12 -0.00031 -0.00005 -0.00021

F15 moved by -0.01500 0.00000 0.00000; energy -141795.231236
F1 -0.01517 0.00573 0.00510
F2 -0.00107 0.00011 -0.00008
F3 -0.00201 0.00055 0.00048
F4 -0.00009 0.00035 0.00001
F5 0.01077 -0.00008 0.00037
F6 -0.00010 -0.00028 0.00027
F7 -0.00132 0.00035 -0.00047
F8 -0.01359 0.00209 0.00113
F9 0.00049 -0.00015 -0.00060
F10 -0.00010 0.00027 -0.00073
F11 -0.00007 -0.00022 -0.00061
F12 0.00001 -0.00006 -0.00021
F13 -0.00012 0.00037 -0.00002
F14 -0.00011 -0.00039 -0.00007
F15 0.09412 0.02245 0.01503
F16 -0.00049 -0.00008 0.00109
F17 0.00038 -0.00003 -0.00095
F18 -0.00047 0.00031 -0.00061
F19 0.00070 -0.00001 -0.00060
F20 -0.00224 0.00309 -0.00866
F21 0.00053 -0.00068 -0.00096
F22 0.00340 -0.01113 0.00938
F23 -0.00024 -0.00008 0.00052
F24 0.00005 -0.00047 -0.00010
F25 -0.00481 0.00157 -0.00867
F26 0.00030 0.00026 -0.00011
F27 -0.00166 -0.00004 0.00021
F28 -0.00012 -0.00104 -0.00006
F29 -0.00063 -0.00069 0.00071
F30 0.00062 0.00155 0.00004
F31 0.00077 -0.00141 0.00069
F32 0.00097 -0.00041 0.00024
F33 -0.00060 0.00009 0.00083
F34 0.00012 -0.00007 -0.00050
F35 -0.00037 -0.00009 0.00028
F36 -0.00545 -0.00363 -0.00243
Zn1 -0.00003 0.00001 0.00112
Zn2 0.00043 0.00006 -0.00097
Zn3 0.01018 0.00024 0.00033
Zn4 0.00094 0.00036 -0.00068
Mg1 0.00023 -0.00015 0.00006
Mg2 0.00022 0.00052 0.00275
Mg3 -0.01831 0.00385 -0.00311
Mg4 0.00098 0.00044 -0.00018
Ni1 -0.00047 0.00078 0.00041
Ni2 -0.04892 -0.02798 -0.01098
Ni3 -0.00105 0.00064 0.00040
Ni4 0.00052 -0.00032 -0.00014
Cs1 -0.00206 -0.00017 -0.00013
Cs2 -0.00055 0.00000 0.00003
Cs3 0.00220 0.00006 -0.00093
Cs4 0.00011 0.00008 0.00019
Cs5 -0.00076 0.00051 -0.00047
Cs6 -0.00338 0.00155 -0.00108
Cs7 -0.00304 -0.00007 0.00174
Cs8 0.00059 -0.00058 -0.00030
Cs9 -0.00032 0.00062 0.00134
Cs10 -0.00040 0.00148 -0.00019
Cs11 0.00030 -0.00031 0.00075
Cs12 0.00021 0.00028 0.00009

F15 moved by 0.00323 0.01465 0.00000; energy -141795.230945
F1 -0.00275 -0.00259 0.00064
F2 0.00063 -0.00033 0.00089
F3 0.00064 -0.00184 -0.00059
F4 -0.00013 -0.00048 0.00039
F5 -0.00247 0.02305 0.01451
F6 0.00011 0.00175 0.00002
F7 -0.00014 -0.00105 0.00087
F8 0.00512 -0.00595 -0.00209
F9 -0.00012 0.00038 -0.00112
F10 -0.00001 0.00090 -0.00127
F11 -0.00006 0.00037 -0.00015
F12 0.00020 0.00050 -0.00009
F13 -0.00037 0.00029 0.00069
F14 0.00031 0.00009 -0.00072
F15 -0.03917 -0.12578 -0.00497
F16 -0.00020 0.00155 0.00048
F17 0.00015 0.00142 -0.00064
F18 -0.00038 -0.00045 -0.00014
F19 0.00032 -0.00057 0.00011
F20 -0.00213 -0.00288 -0.00244
F21 -0.00013 -0.00041 0.00100
F22 0.00958 0.02009 -0.01526
F23 0.00014 -0.00063 -0.00016
F24 0.00031 0.00155 -0.00012
F25 0.00196 -0.00470 0.00481
F26 -0.00024 -0.00046 0.00015
F27 0.00029 0.00157 0.00106
F28 -0.00006 0.00139 0.00041
F29 -0.00027 0.00186 0.00020
F30 -0.00134 0.00340 -0.00079
F31 0.00130 0.00267 -0.00269
F32 -0.00050 0.00319 0.00250
F33 0.00008 -0.00058 0.00015
F34 -0.00001 0.00088 -0.00083
F35 -0.00040 0.00103 0.00033
F36 0.00516 0.00031 0.00206
Zn1 -0.00005 -0.00140 0.00122
Zn2 0.00095 -0.00270 -0.00175
Zn3 -0.00294 0.00366 -0.00127
Zn4 0.00047 -0.00377 -0.00057
Mg1 -0.00027 0.00050 -0.00038
Mg2 0.00011 0.00192 -0.00045
Mg3 -0.00541 0.03557 -0.00541
Mg4 -0.00059 -0.00140 0.00193
Ni1 0.00000 -0.00162 -0.00159
Ni2 0.03241 0.04722 0.00934
Ni3 -0.00036 -0.00195 0.00224
Ni4 0.00009 0.00109 -0.00043
Cs1 0.00057 0.00309 0.00049
Cs2 0.00038 -0.00080 0.00134
Cs3 -0.00124 -0.00015 0.00106
Cs4 0.00006 -0.00054 0.00023
Cs5 0.00019 0.00211 -0.00007
Cs6 -0.00037 0.00279 0.00006
Cs7 0.00069 0.00305 -0.00054
Cs8 0.00085 -0.00161 -0.00061
Cs9 -0.00029 -0.00067 -0.00165
Cs10 -0.00059 -0.00434 -0.00001
Cs11 -0.00003 0.00050 -0.00010
Cs12 -0.00005 -0.00012 -0.00033

F15 moved by -0.00323 -0.01465 0.00000; energy -141795.230920
F1 0.00279 0.00256 -0.00074
F2 -0.00057 0.00047 -0.00098
F3 -0.00061 0.00210 0.00051
F4 0.00007 0.00053 -0.00057
F5 0.00264 -0.02340 -0.01475
F6 -0.00045 -0.00160 0.00026
F7 -0.00004 0.00110 -0.00037
F8 -0.00528 0.00589 0.00200
F9 -0.00008 -0.00038 0.00064
F10 0.00054 -0.00074 0.00045
F11 -0.00019 -0.00062 -0.00039
F12 0.00003 -0.00065 -0.00013
F13 -0.00019 -0.00024 -0.00046
F14 -0.00009 -0.00024 0.00019
F15 0.04143 0.13114 0.00538
F16 0.00011 -0.00203 0.00048
F17 -0.00009 -0.00152 -0.00016
F18 0.00020 0.00032 0.00012
F19 0.00002 0.00063 -0.00038
F20 0.00191 0.00309 0.00304
F21 -0.00010 0.00015 -0.00097
F22 -0.00962 -0.02057 0.01578
F23 -0.00007 0.00061 0.00045
F24 -0.00025 -0.00163 -0.00022
F25 -0.00209 0.00476 -0.00550
F26 0.00017 0.00066 -0.00011
F27 -0.00046 -0.00127 -0.00068
F28 -0.00048 -0.00158 0.00026
F29 0.00058 -0.00203 -0.00007
F30 0.00189 -0.00365 0.00116
F31 -0.00084 -0.00239 0.00174
F32 0.00007 -0.00292 -0.00195
F33 -0.00004 0.00061 -0.00023
F34 0.00004 -0.00064 0.00005
F35 0.00020 -0.00104 0.00027
F36 -0.00545 -0.00010 -0.00233
Zn1 -0.00001 0.00139 -0.00014
Zn2 -0.00015 0.00260 0.00030
Zn3 0.00290 -0.00378 0.00182
Zn4 -0.00064 0.00393 -0.00051
Mg1 0.00033 -0.00066 0.00066
Mg2 -0.00019 -0.00181 -0.00005
Mg3 0.00708 -0.03795 0.00604
Mg4 0.00026 0.00109 -0.00075
Ni1 0.00073 0.00172 0.00134
Ni2 -0.03600 -0.04997 -0.01033
Ni3 -0.00013 0.00175 -0.00073
Ni4 -0.00026 -0.00114 0.00010
Cs1 -0.00041 -0.00312 -0.00023
Cs2 -0.00027 0.00109 -0.00135
Cs3 0.00116 0.00020 -0.00152
Cs4 0.00003 0.00064 0.00009
Cs5 -0.00015 -0.00225 -0.00001
Cs6 0.00004 -0.00254 0.00006
Cs7 -0.00062 -0.00311 0.00021
Cs8 -0.00081 0.00187 0.00071
Cs9 0.00040 0.00071 0.00201
Cs10 0.00093 0.00431 -0.00009
Cs11 0.00011 -0.00069 0.00036
Cs12 -0.00005 0.00036 0.00022

F15 moved by 0.00458 0.00127 0.01423; energy -141795.231398
F1 0.00281 -0.00113 -0.00457
F2 0.00027 0.00062 0.00095
F3 0.00056 -0.00082 -0.00087
F4 -0.00020 0.00040 0.00141
F5 -0.00360 0.01676 0.00329
F6 -0.00025 0.00040 0.00012
F7 0.00010 -0.00028 0.00172
F8 0.00491 -0.00275 -0.00403
F9 0.00015 -0.00091 0.00059
F10 0.00035 -0.00007 0.00001
F11 -0.00003 0.00005 0.00093
F12 0.00019 -0.00005 0.00064
F13 -0.00026 0.00073 0.00092
F14 -0.00014 -0.00075 0.00027
F15 -0.04326 -0.01836 -0.06035
F16 0.00016 -0.00021 -0.00075
F17 -0.00006 -0.00007 -0.00011
F18 0.00059 -0.00048 0.00146
F19 -0.00002 -0.00020 0.00190
F20 0.00686 -0.00493 0.01163
F21 0.00019 0.00108 0.00145
F22 -0.00828 -0.00788 -0.00459
F23 -0.00039 -0.00046 0.00127
F24 -0.00007 0.00020 -0.00010
F25 0.00716 -0.00021 0.00598
F26 0.00023 0.00044 0.00194
F27 0.00032 0.00136 -0.00034
F28 -0.00013 0.00056 0.00034
F29 0.00058 0.00026 -0.00130
F30 0.00023 -0.00138 -0.00094
F31 -0.00046 -0.00039 -0.00140
F32 -0.00076 0.00213 0.00015
F33 -0.00060 0.00026 0.00275
F34 0.00006 0.00009 0.00045
F35 0.00001 0.00006 0.00040
F36 0.00392 0.00268 -0.00151
Zn1 -0.00032 0.00031 -0.00088
Zn2 0.00088 -0.00135 -0.00026
Zn3 -0.00492 0.00015 0.00185
Zn4 -0.00056 -0.00045 0.00060
Mg1 0.00040 -0.00018 -0.00238
Mg2 -0.00163 -0.00080 -0.00555
Mg3 0.00779 -0.00182 0.01622
Mg4 -0.00008 0.00026 0.00138
Ni1 0.00024 -0.00137 -0.00122
Ni2 0.02552 0.01886 0.02449
Ni3 -0.00006 0.00046 0.00027
Ni4 -0.00002 0.00001 -0.00296
Cs1 0.00017 0.00060 0.00393
Cs2 0.00023 0.00123 -0.00098
Cs3 -0.00084 0.00064 0.00088
Cs4 0.00015 0.00006 -0.00069
Cs5 0.00026 -0.00050 0.00260
Cs6 0.00150 -0.00067 0.00299
Cs7 0.00010 0.00031 0.00317
Cs8 0.00025 -0.00043 0.00036
Cs9 -0.00028 -0.00105 -0.00170
Cs10 0.00024 -0.00103 0.00139
Cs11 -0.00020 0.00015 -0.00169
Cs12 0.00003 -0.00016 -0.00153

F15 moved by -0.00458 -0.00127 -0.01423; energy -141795.231395
F1 -0.00276 0.00108 0.00445
F2 -0.00021 -0.00050 -0.00103
F3 -0.00053 0.00110 0.00080
F4 0.00014 -0.00037 -0.00158
F5 0.00378 -0.01664 -0.00301
F6 -0.00008 -0.00025 0.00014
F7 -0.00028 0.00034 -0.00122
F8 -0.00507 0.00267 0.00395
F9 -0.00035 0.00093 -0.00106
F10 0.00018 0.00023 -0.00081
F11 -0.00022 -0.00029 -0.00147
F12 0.00005 -0.00010 -0.00085
F13 -0.00030 -0.00066 -0.00071
F14 0.00036 0.00062 -0.00078
F15 0.04455 0.01971 0.06054
F16 -0.00024 -0.00027 0.00170
F17 0.00013 -0.00003 -0.00066
F18 -0.00075 0.00033 -0.00147
F19 0.00037 0.00026 -0.00215
F20 -0.00684 0.00493 -0.01066
F21 -0.00042 -0.00131 -0.00144
F22 0.00859 0.00806 0.00453
F23 0.00046 0.00042 -0.00098
F24 0.00013 -0.00028 -0.00022
F25 -0.00750 0.00021 -0.00678
F26 -0.00031 -0.00024 -0.00191
F27 -0.00049 -0.00105 0.00069
F28 -0.00040 -0.00075 0.00032
F29 -0.00028 -0.00043 0.00143
F30 0.00029 0.00114 0.00130
F31 0.00090 0.00064 0.00051
F32 0.00033 -0.00189 0.00034
F33 0.00065 -0.00025 -0.00283
F34 -0.00003 0.00015 -0.00122
F35 -0.00022 -0.00008 0.00019
F36 -0.00417 -0.00256 0.00133
Zn1 0.00026 -0.00032 0.00193
Zn2 -0.00010 0.00125 -0.00116
Zn3 0.00491 -0.00027 -0.00134
Zn4 0.00039 0.00061 -0.00166
Mg1 -0.00035 0.00005 0.00265
Mg2 0.00152 0.00088 0.00500
Mg3 -0.00756 0.00166 -0.01646
Mg4 -0.00025 -0.00058 -0.00023
Ni1 0.00050 0.00145 0.00100
Ni2 -0.02715 -0.02040 -0.02448
Ni3 -0.00043 -0.00067 0.00120
Ni4 -0.00014 -0.00003 0.00264
Cs1 0.00012 -0.00064 -0.00406
Cs2 -0.00011 -0.00092 0.00099
Cs3 0.00074 -0.00058 -0.00133
Cs4 -0.00006 0.00005 0.00100
Cs5 -0.00023 0.00032 -0.00267
Cs6 -0.00176 0.00083 -0.00282
Cs7 -0.00018 -0.00034 -0.00324
Cs8 -0.00021 0.00069 -0.00028
Cs9 0.00038 0.00111 0.00204
Cs10 0.00011 0.00099 -0.00149
Cs11 0.00028 -0.00035 0.00195
Cs12 -0.00013 0.00038 0.00143

F16 moved by 0.01500 0.00000 0.00000; energy -141795.231374
F1 -0.00058 -0.00073 0.00022
F2 -0.00037 -0.00032 -0.00002
F3 -0.00025 0.00092 0.00021
F4 0.00027 -0.00023 0.00043
F5 0.00145 0.00051 0.00035
F6 0.00618 0.00170 0.00737
F7 -0.00013 0.00051 0.00036
F8 -0.00039 0.00023 0.00009
F9 0.00000 -0.00019 -0.00054
F10 -0.00047 0.00033 0.00043
F11 0.00040 0.00006 0.00052
F12 -0.00020 0.00019 0.00014
F13 -0.00143 -0.00038 0.00096
F14 0.00030 -0.00015 -0.00027
F15 0.00044 -0.00045 0.00009
F16 -0.07455 -0.00412 0.00788
F17 -0.00040 -0.00037 -0.00228
F18 -0.00023 -0.00016 0.00004
F19 0.00014 -0.00009 -0.00018
F20 -0.00017 -0.00052 -0.00015
F21 0.00044 -0.00081 0.00030
F22 0.00160 0.00047 0.00030
F23 0.00012 0.00011 0.00046
F24 0.00136 -0.00052 -0.00035
F25 -0.00015 -0.00012 -0.00060
F26 0.00010 0.00016 -0.00002
F27 -0.00706 0.01315 -0.00836
F28 0.00355 0.00063 -0.00103
F29 0.01119 0.00821 0.01244
F30 0.01120 -0.01495 0.00036
F31 0.00170 -0.00032 -0.00075
F32 0.00600 -0.00669 0.00299
F33 -0.00007 0.00003 0.00002
F34 0.00021 0.00012 -0.00096
F35 -0.00708 -0.00036 -0.01522
F36 -0.00063 0.00171 -0.00091
Zn1 0.00066 -0.00023 0.00079
Zn2 0.01514 -0.00229 0.00344
Zn3 0.00118 -0.00056 0.00054
Zn4 0.03160 0.00267 -0.00561
Mg1 0.00013 0.00013 -0.00028
Mg2 -0.00005 0.00037 -0.00010
Mg3 -0.00187 0.00384 -0.00101
Mg4 -0.00185 -0.00159 -0.00291
Ni1 -0.00343 0.00148 -0.00288
Ni2 -0.00060 -0.00077 0.00009
Ni3 -0.00095 0.00038 0.00162
Ni4 -0.00007 -0.00008 -0.00043
Cs1 -0.00016 0.00016 0.00020
Cs2 -0.00160 0.00040 0.00079
Cs3 0.00229 -0.00008 -0.00038
Cs4 0.00062 -0.00010 -0.00031
Cs5 -0.00163 -0.00090 0.00019
Cs6 0.00216 0.00016 0.00012
Cs7 0.00059 0.00021 -0.00035
Cs8 0.00275 -0.00030 0.00088
Cs9 -0.00007 -0.00018 0.00075
Cs10 0.00272 0.00012 -0.00027
Cs11 0.00013 -0.00004 -0.00005
Cs12 -0.00019 -0.00034 0.00085

F16 moved by -0.01500 0.00000 0.00000; energy -141795.231356
F1 0.00073 0.00065 -0.00034
F2 0.00042 0.00045 -0.00009
F3 0.00028 -0.00062 -0.00030
F4 -0.00033 0.00028 -0.00061
F5 -0.00134 -0.00020 -0.00017
F6 -0.00652 -0.00157 -0.00702
F7 -0.00004 -0.00046 0.00013
F8 0.00018 -0.00031 -0.00017
F9 -0.00019 0.00017 0.00008
F10 0.00100 -0.00019 -0.00124
F11 -0.00065 -0.00031 -0.00107
F12 0.00043 -0.00032 -0.00036
F13 0.00084 0.00045 -0.00074
F14 -0.00009 0.00000 -0.00026
F15 -0.00047 0.00007 -0.00009
F16 0.07840 0.00449 -0.00859
F17 0.00046 0.00026 0.00151
F18 0.00007 0.00001 -0.00006
F19 0.00020 0.00016 -0.00009
F20 0.00001 0.00070 0.00087
F21 -0.00068 0.00057 -0.00029
F22 -0.00136 -0.00038 -0.00021
F23 -0.00006 -0.00013 -0.00017
F24 -0.00131 0.00044 -0.00003
F25 -0.00002 0.00017 -0.00011
F26 -0.00017 0.00004 0.00005
F27 0.00714 -0.01292 0.00879
F28 -0.00403 -0.00082 0.00167
F29 -0.01110 -0.00863 -0.01262
F30 -0.01087 0.01508 0.00003
F31 -0.00127 0.00056 -0.00018
F32 -0.00645 0.00685 -0.00242
F33 0.00011 0.00000 -0.00011
F34 -0.00017 0.00011 0.00018
F35 0.00715 0.00033 0.01591
F36 0.00039 -0.00156 0.00066
Zn1 -0.00071 0.00022 0.00027
Zn2 -0.01452 0.00208 -0.00465
Zn3 -0.00123 0.00043 0.00003
Zn4 -0.03617 -0.00337 0.00622
Mg1 -0.00005 -0.00028 0.00057
Mg2 -0.00006 -0.00028 -0.00043
Mg3 0.00189 -0.00366 0.00073
Mg4 0.00154 0.00130 0.00413
Ni1 0.00420 -0.00138 0.00262
Ni2 0.00067 0.00052 0.00019
Ni3 0.00048 -0.00056 -0.00011
Ni4 -0.00010 0.00005 0.00012
Cs1 0.00035 -0.00021 0.00007
Cs2 0.00171 -0.00008 -0.00082
Cs3 -0.00240 0.00014 -0.00010
Cs4 -0.00052 0.00020 0.00064
Cs5 0.00152 0.00066 -0.00034
Cs6 -0.00240 -0.00006 0.00005
Cs7 -0.00051 -0.00031 0.00004
Cs8 -0.00276 0.00061 -0.00085
Cs9 0.00016 0.00023 -0.00038
Cs10 -0.00182 -0.00009 0.00006
Cs11 -0.00005 -0.00016 0.00032
Cs12 0.00009 0.00057 -0.00096

F16 moved by 0.00323 0.01465 0.00000; energy -141795.231452
F1 -0.00030 0.00154 -0.00059
F2 0.00009 0.00074 -0.00052
F3 0.00034 0.00144 0.00029
F4 -0.00025 0.00046 -0.00059
F5 -0.00016 0.00095 -0.00010
F6 0.00005 -0.00356 0.00144
F7 -0.00025 0.00213 0.00069
F8 0.00029 0.00229 -0.00024
F9 -0.00033 -0.00053 0.00029
F10 0.00024 -0.00088 0.00026
F11 -0.00011 -0.00070 -0.00063
F12 0.00036 -0.00059 -0.00049
F13 -0.00102 -0.00026 -0.00088
F14 0.00011 -0.00029 -0.00026
F15 -0.00008 0.00157 -0.00006
F16 -0.02051 -0.06160 0.03224
F17 0.00014 -0.00149 -0.00095
F18 -0.00045 0.00026 0.00081
F19 0.00013 0.00046 -0.00031
F20 -0.00079 0.00124 0.00067
F21 -0.00032 0.00066 -0.00045
F22 0.00094 0.00107 -0.00002
F23 0.00067 0.00048 0.00102
F24 0.00001 -0.00115 -0.00030
F25 0.00039 0.00191 -0.00057
F26 -0.00020 0.00074 0.00008
F27 0.01018 0.01991 -0.01266
F28 0.00089 -0.00115 0.00004
F29 0.00689 0.00115 0.00618
F30 -0.00364 -0.00166 0.00139
F31 0.00015 -0.00045 0.00011
F32 -0.00637 0.00246 -0.00119
F33 0.00017 0.00073 -0.00020
F34 0.00006 -0.00040 -0.00046
F35 -0.00036 -0.00711 -0.00165
F36 0.00115 0.00297 -0.00162
Zn1 -0.00002 0.00148 0.00064
Zn2 -0.00356 0.02043 -0.02041
Zn3 -0.00027 -0.00333 0.00119
Zn4 0.01488 0.01484 -0.00604
Mg1 -0.00024 -0.00072 0.00050
Mg2 0.00057 -0.00145 -0.00046
Mg3 0.00102 -0.00207 -0.00006
Mg4 -0.00105 0.00014 -0.00162
Ni1 0.00103 0.00168 0.00152
Ni2 -0.00105 -0.00302 0.00056
Ni3 -0.00006 0.00116 0.00063
Ni4 -0.00013 -0.00122 -0.00073
Cs1 0.00036 -0.00098 0.00006
Cs2 -0.00008 0.00087 -0.00043
Cs3 0.00065 0.00383 0.00066
Cs4 0.00020 0.00103 0.00012
Cs5 -0.00087 -0.00203 -0.00022
Cs6 0.00013 0.00462 0.00083
Cs7 0.00016 -0.00256 0.00046
Cs8 0.00034 0.00203 0.00008
Cs9 -0.00007 -0.00008 0.00072
Cs10 0.00048 0.00264 -0.00034
Cs11 -0.00004 -0.00054 0.00019
Cs12 -0.00049 -0.00011 0.00136

F16 moved by -0.00323 -0.01465 0.00000; energy -141795.231457
F1 0.00043 -0.00162 0.00046
F2 -0.00004 -0.00062 0.00041
F3 -0.00032 -0.00112 -0.00037
F4 0.00019 -0.00042 0.00042
F5 0.00029 -0.00067 0.00030
F6 -0.00046 0.00363 -0.00120
F7 0.00007 -0.00206 -0.00018
F8 -0.00050 -0.00236 0.00014
F9 0.00015 0.00054 -0.00075
F10 0.00027 0.00103 -0.00106
F11 -0.00014 0.00045 0.00006
F12 -0.00013 0.00044 0.00027
F13 0.00046 0.00035 0.00108
F14 0.00010 0.00015 -0.00026
F15 0.00005 -0.00197 0.00007
F16 0.02083 0.06150 -0.03241
F17 -0.00006 0.00139 0.00018
F18 0.00028 -0.00041 -0.00080
F19 0.00021 -0.00040 0.00005
F20 0.00062 -0.00107 0.00005
F21 0.00008 -0.00088 0.00046
F22 -0.00066 -0.00101 0.00011
F23 -0.00059 -0.00051 -0.00071
F24 0.00004 0.00107 -0.00004
F25 -0.00056 -0.00187 -0.00015
F26 0.00013 -0.00054 -0.00005
F27 -0.01067 -0.02013 0.01347
F28 -0.00143 0.00096 0.00060
F29 -0.00663 -0.00130 -0.00606
F30 0.00416 0.00129 -0.00100
F31 0.00031 0.00071 -0.00101
F32 0.00594 -0.00219 0.00172
F33 -0.00013 -0.00069 0.00011
F34 -0.00002 0.00063 -0.00032
F35 0.00025 0.00704 0.00201
F36 -0.00135 -0.00279 0.00133
Zn1 -0.00003 -0.00149 0.00042
Zn2 0.00466 -0.02052 0.01974
Zn3 0.00024 0.00318 -0.00060
Zn4 -0.01559 -0.01452 0.00519
Mg1 0.00031 0.00057 -0.00022
Mg2 -0.00066 0.00153 -0.00008
Mg3 -0.00098 0.00234 -0.00024
Mg4 0.00074 -0.00048 0.00277
Ni1 -0.00026 -0.00161 -0.00174
Ni2 0.00107 0.00280 -0.00028
Ni3 -0.00043 -0.00136 0.00086
Ni4 -0.00004 0.00118 0.00038
Cs1 -0.00019 0.00092 0.00021
Cs2 0.00018 -0.00053 0.00043
Cs3 -0.00070 -0.00337 -0.00094
Cs4 -0.00010 -0.00091 0.00021
Cs5 0.00079 0.00175 0.00009
Cs6 -0.00030 -0.00489 -0.00085
Cs7 -0.00010 0.00246 -0.00077
Cs8 -0.00030 -0.00174 -0.00001
Cs9 0.00015 0.00014 -0.00036
Cs10 -0.00010 -0.00265 0.00023
Cs11 0.00012 0.00033 0.00009
Cs12 0.00038 0.00032 -0.00147

F16 moved by 0.00458 0.00127 0.01423; energy -141795.231236
F1 0.00001 -0.00104 -0.00123
F2 -0.00038 -0.00087 0.00098
F3 0.00033 0.00089 0.00012
F4 0.00065 -0.00059 0.00223
F5 0.00099 -0.00049 -0.00048
F6 0.01147 0.00333 0.00746
F7 -0.00027 0.00017 0.00082
F8 0.00027 0.00025 -0.00164
F9 -0.00020 0.00034 0.00113
F10 0.00025 0.00078 0.00174
F11 0.00049 0.00032 0.00224
F12 -0.00011 0.00007 0.00185
F13 0.00031 -0.00123 0.00180
F14 0.00004 0.00019 0.00099
F15 -0.00047 0.00000 -0.00103
F16 -0.01645 0.02413 -0.09679
F17 -0.00170 0.00077 0.00241
F18 -0.00005 0.00049 0.00084
F19 0.00003 0.00003 0.00071
F20 -0.00031 0.00002 -0.00044
F21 0.00028 -0.00129 0.00049
F22 0.00070 0.00018 -0.00139
F23 0.00003 0.00043 0.00118
F24 0.00100 0.00022 0.00089
F25 0.00001 0.00059 -0.00004
F26 -0.00011 -0.00011 0.00088
F27 -0.01077 -0.00897 -0.00386
F28 0.00028 0.00000 -0.00133
F29 0.00837 0.00503 0.00256
F30 0.00219 -0.00275 -0.00352
F31 0.00027 0.00049 -0.00034
F32 0.00731 -0.00683 -0.00156
F33 0.00016 -0.00030 0.00080
F34 -0.00045 0.00010 0.00157
F35 -0.01725 0.00461 0.01901
F36 -0.00116 -0.00138 -0.00085
Zn1 0.00022 -0.00091 -0.00366
Zn2 0.01846 -0.02076 0.04962
Zn3 0.00011 0.00075 0.00097
Zn4 -0.00384 -0.00204 0.01708
Mg1 0.00006 0.00042 -0.00244
Mg2 0.00017 0.00030 -0.00089
Mg3 -0.00045 0.00136 0.00196
Mg4 -0.00179 -0.00202 -0.00223
Ni1 -0.00340 0.00264 -0.00268
Ni2 0.00017 -0.00002 0.00181
Ni3 0.00058 -0.00087 -0.00131
Ni4 -0.00036 0.00004 -0.00201
Cs1 0.00013 0.00017 -0.00057
Cs2 0.00021 -0.00095 -0.00041
Cs3 0.00079 0.00219 0.00410
Cs4 -0.00029 -0.00080 -0.00315
Cs5 -0.00038 -0.00009 0.00175
Cs6 0.00048 0.00039 0.00303
Cs7 -0.00009 0.00116 0.00023
Cs8 0.00121 0.00004 0.00206
Cs9 0.00033 0.00030 -0.00103
Cs10 0.00125 -0.00006 0.00295
Cs11 -0.00006 0.00007 -0.00141
Cs12 0.00071 0.00110 -0.00193

F16 moved by -0.00458 -0.00127 -0.01423; energy -141795.231244
F1 0.00013 0.00096 0.00112
F2 0.00045 0.00102 -0.00109
F3 -0.00030 -0.00058 -0.00019
F4 -0.00072 0.00066 -0.00243
F5 -0.00088 0.00077 0.00070
F6 -0.01155 -0.00311 -0.00703
F7 0.00009 -0.00012 -0.00033
F8 -0.00048 -0.00033 0.00156
F9 0.00001 -0.00036 -0.00158
F10 0.00026 -0.00065 -0.00255
F11 -0.00073 -0.00057 -0.00280
F12 0.00035 -0.00020 -0.00209
F13 -0.00091 0.00132 -0.00166
F14 0.00017 -0.00034 -0.00151
F15 0.00044 -0.00040 0.00104
F16 0.01534 -0.02219 0.09352
F17 0.00181 -0.00089 -0.00320
F18 -0.00012 -0.00064 -0.00085
F19 0.00031 0.00004 -0.00098
F20 0.00015 0.00015 0.00115
F21 -0.00051 0.00105 -0.00048
F22 -0.00044 -0.00012 0.00148
F23 0.00004 -0.00045 -0.00090
F24 -0.00096 -0.00030 -0.00123
F25 -0.00018 -0.00055 -0.00067
F26 0.00004 0.00031 -0.00086
F27 0.01050 0.00936 0.00405
F28 -0.00081 -0.00020 0.00197
F29 -0.00821 -0.00526 -0.00237
F30 -0.00157 0.00238 0.00391
F31 0.00017 -0.00023 -0.00056
F32 -0.00768 0.00698 0.00204
F33 -0.00013 0.00034 -0.00090
F34 0.00049 0.00012 -0.00235
F35 0.01654 -0.00453 -0.01800
F36 0.00095 0.00152 0.00061
Zn1 -0.00028 0.00091 0.00474
Zn2 -0.01632 0.01791 -0.04673
Zn3 -0.00015 -0.00089 -0.00042
Zn4 0.00381 0.00222 -0.01826
Mg1 0.00001 -0.00058 0.00275
Mg2 -0.00028 -0.00021 0.00037
Mg3 0.00048 -0.00109 -0.00227
Mg4 0.00150 0.00171 0.00339
Ni1 0.00414 -0.00251 0.00245
Ni2 -0.00012 -0.00019 -0.00155
Ni3 -0.00108 0.00068 0.00280
Ni4 0.00020 -0.00009 0.00170
Cs1 0.00005 -0.00023 0.00084
Cs2 -0.00011 0.00126 0.00043
Cs3 -0.00088 -0.00196 -0.00451
Cs4 0.00039 0.00090 0.00347
Cs5 0.00027 -0.00018 -0.00189
Cs6 -0.00069 -0.00040 -0.00290
Cs7 0.00017 -0.00126 -0.00053
Cs8 -0.00132 0.00040 -0.00227
Cs9 -0.00025 -0.00025 0.00138
Cs10 -0.00091 0.00002 -0.00307
Cs11 0.00013 -0.00027 0.00168
Cs12 -0.00081 -0.00086 0.00183

F17 moved by 0.01500 0.00000 0.00000; energy -141795.231272
F1 0.00010 -0.00099 -0.00050
F2 -0.00044 -0.00098 -0.00007
F3 0.00125 -0.00008 -0.00006
F4 0.00134 -0.00056 0.00041
F5 0.00146 0.00015 0.00012
F6 -0.00047 -0.00012 0.00070
F7 0.00004 -0.00014 0.00021
F8 0.00005 0.00028 -0.00015
F9 -0.01231 0.00264 -0.00185
F10 0.01589 0.00728 -0.00072
F11 -0.00053 0.00049 0.00091
F12 0.00268 -0.00866 0.00710
F13 -0.00009 0.00001 0.00008
F14 0.00550 -0.00436 -0.00253
F15 -0.00035 0.00000 -0.00001
F16 -0.00046 -0.00005 -0.00125
F17 -0.08942 0.02592 0.01172
F18 0.00012 0.00002 -0.00037
F19 -0.00046 -0.00026 0.00005
F20 -0.00011 -0.00002 0.00029
F21 -0.00028 -0.00008 0.00010
F22 0.00020 0.00068 0.00009
F23 0.00059 -0.00034 0.00067
F24 0.01349 0.00234 0.00047
F25 -0.00039 0.00051 0.00006
F26 0.00015 0.00037 -0.00047
F27 0.00018 0.00021 -0.00022
F28 0.00002 -0.00022 0.00072
F29 0.00222 0.00035 -0.00014
F30 0.00113 0.00009 -0.00053
F31 0.00498 -0.00615 0.00556
F32 -0.00075 -0.00016 0.00049
F33 0.00028 -0.00043 -0.00002
F34 -0.00715 0.00107 -0.01264
F35 0.00003 0.00000 -0.00016
F36 -0.00132 0.00007 -0.00032
Zn1 0.01688 -0.00024 0.00613
Zn2 0.00099 -0.00013 -0.00006
Zn3 0.00043 0.00066 0.00038
Zn4 -0.00130 -0.00027 0.00030
Mg1 -0.00056 0.00298 -0.00098
Mg2 0.00030 0.00006 -0.00005
Mg3 -0.00077 0.00034 0.00033
Mg4 -0.00989 0.00042 0.00087
Ni1 0.00027 -0.00002 -0.00105
Ni2 0.00036 -0.00069 0.00012
Ni3 0.04845 -0.02447 -0.01459
Ni4 -0.00088 0.00037 -0.00018
Cs1 0.00009 0.00139 0.00001
Cs2 0.00055 -0.00004 -0.00059
Cs3 0.00019 0.00005 0.00001
Cs4 -0.00218 -0.00040 0.00056
Cs5 -0.00047 0.00034 -0.00049
Cs6 0.00231 0.00051 -0.00030
Cs7 0.00006 -0.00002 -0.00004
Cs8 0.00172 -0.00057 0.00041
Cs9 0.00298 0.00137 -0.00067
Cs10 0.00337 -0.00023 0.00161
Cs11 -0.00033 -0.00087 -0.00024
Cs12 0.00027 0.00057 0.00074

F17 moved by -0.01500 0.00000 0.00000; energy -141795.231284
F1 0.00006 0.00093 0.00037
F2 0.00051 0.00112 -0.00003
F3 -0.00121 0.00036 -0.00001
F4 -0.00140 0.00061 -0.00060
F5 -0.00136 0.00014 0.00009
F6 0.00013 0.00026 -0.00043
F7 -0.00022 0.00019 0.00028
F8 -0.00026 -0.00035 0.00005
F9 0.01205 -0.00242 0.00150
F10 -0.01564 -0.00731 -0.00017
F11 0.00030 -0.00072 -0.00142
F12 -0.00242 0.00856 -0.00739
F13 -0.00048 0.00005 0.00013
F14 -0.00530 0.00414 0.00197
F15 0.00033 -0.00039 0.00001
F16 0.00039 -0.00044 0.00221
F17 0.08685 -0.02322 -0.00994
F18 -0.00029 -0.00016 0.00036
F19 0.00081 0.00032 -0.00032
F20 -0.00005 0.00019 0.00043
F21 0.00005 -0.00016 -0.00009
F22 0.00006 -0.00061 0.00000
F23 -0.00052 0.00031 -0.00038
F24 -0.01321 -0.00241 -0.00082
F25 0.00020 -0.00047 -0.00078
F26 -0.00022 -0.00017 0.00051
F27 -0.00035 0.00008 0.00058
F28 -0.00056 0.00002 -0.00005
F29 -0.00191 -0.00054 0.00029
F30 -0.00060 -0.00035 0.00092
F31 -0.00452 0.00633 -0.00639
F32 0.00032 0.00038 0.00001
F33 -0.00024 0.00045 -0.00006
F34 0.00700 -0.00079 0.01189
F35 -0.00024 -0.00002 0.00076
F36 0.00109 0.00006 0.00007
Zn1 -0.01725 -0.00008 -0.00602
Zn2 -0.00020 0.00004 -0.00137
Zn3 -0.00050 -0.00080 0.00019
Zn4 0.00113 0.00045 -0.00139
Mg1 0.00062 -0.00312 0.00126
Mg2 -0.00040 0.00003 -0.00048
Mg3 0.00079 -0.00011 -0.00064
Mg4 0.00957 -0.00069 0.00026
Ni1 0.00046 0.00012 0.00081
Ni2 -0.00030 0.00047 0.00016
Ni3 -0.04557 0.02142 0.01422
Ni4 0.00072 -0.00041 -0.00014
Cs1 0.00009 -0.00145 0.00025
Cs2 -0.00044 0.00035 0.00057
Cs3 -0.00029 0.00002 -0.00048
Cs4 0.00228 0.00049 -0.00023
Cs5 0.00037 -0.00059 0.00036
Cs6 -0.00254 -0.00045 0.00051
Cs7 0.00000 -0.00007 -0.00027
Cs8 -0.00198 0.00102 -0.00025
Cs9 -0.00284 -0.00120 0.00099
Cs10 -0.00292 0.00024 -0.00155
Cs11 0.00040 0.00067 0.00051
Cs12 -0.00036 -0.00035 -0.00085

F17 moved by 0.00323 0.01465 0.00000; energy -141795.231421
F1 -0.00007 0.00088 0.00009
F2 -0.00057 0.00169 -0.00007
F3 0.00009 0.00177 -0.00034
F4 0.00068 0.00058 -0.00086
F5 0.00025 0.00152 0.00099
F6 -0.00030 -0.00054 0.00079
F7 -0.00005 0.00061 -0.00006
F8 0.00016 0.00186 0.00013
F9 -0.00266 0.02059 0.01182
F10 0.00882 0.00092 -0.00072
F11 0.00036 -0.00049 0.00127
F12 -0.00230 -0.00222 -0.00348
F13 -0.00031 -0.00016 0.00044
F14 -0.00270 -0.00103 0.00052
F15 -0.00010 0.00132 -0.00015
F16 -0.00044 -0.00157 0.00117
F17 0.00474 -0.07153 -0.02881
F18 0.00026 0.00001 -0.00090
F19 -0.00013 0.00085 -0.00088
F20 -0.00012 0.00046 0.00031
F21 -0.00013 0.00035 0.00010
F22 0.00025 0.00063 0.00044
F23 -0.00003 0.00011 -0.00018
F24 0.00079 -0.00506 -0.00168
F25 0.00010 0.00232 -0.00020
F26 0.00031 0.00202 -0.00075
F27 0.00009 -0.00056 -0.00022
F28 -0.00012 -0.00073 0.00098
F29 0.00055 -0.00159 -0.00071
F30 0.00055 -0.00035 0.00086
F31 -0.00394 0.00181 -0.00352
F32 -0.00059 -0.00055 -0.00010
F33 0.00016 0.00093 -0.00006
F34 -0.00135 -0.00616 0.00079
F35 -0.00006 -0.00046 0.00062
F36 -0.00011 0.00325 0.00134
Zn1 0.00886 0.01530 0.01265
Zn2 0.00063 0.00119 -0.00098
Zn3 0.00042 -0.00366 0.00002
Zn4 -0.00048 0.00171 -0.00085
Mg1 0.00079 -0.00152 0.00137
Mg2 0.00000 -0.00107 0.00049
Mg3 -0.00009 -0.00115 -0.00078
Mg4 -0.00046 0.00128 0.00211
Ni1 0.00034 0.00039 -0.00111
Ni2 -0.00053 -0.00306 -0.00076
Ni3 -0.01468 0.03144 0.01150
Ni4 -0.00068 -0.00106 0.00070
Cs1 0.00039 -0.00281 0.00022
Cs2 0.00005 0.00076 -0.00011
Cs3 0.00007 -0.00019 -0.00074
Cs4 -0.00010 0.00147 -0.00005
Cs5 -0.00005 -0.00046 0.00042
Cs6 0.00114 0.00468 -0.00115
Cs7 0.00007 -0.00069 0.00018
Cs8 0.00016 0.00207 0.00016
Cs9 0.00168 0.00406 -0.00061
Cs10 0.00070 0.00226 0.00032
Cs11 -0.00064 -0.00202 -0.00053
Cs12 0.00033 -0.00040 -0.00144

F17 moved by -0.00323 -0.01465 0.00000; energy -141795.231420
F1 0.00022 -0.00095 -0.00022
F2 0.00062 -0.00156 -0.00003
F3 -0.00007 -0.00145 0.00026
F4 -0.00071 -0.00054 0.00068
F5 -0.00011 -0.00124 -0.00078
F6 -0.00003 0.00068 -0.00052
F7 -0.00013 -0.00055 0.00055
F8 -0.00039 -0.00194 -0.00022
F9 0.00256 -0.02118 -0.01274
F10 -0.00831 -0.00074 -0.00013
F11 -0.00061 0.00027 -0.00178
F12 0.00253 0.00193 0.00326
F13 -0.00025 0.00022 -0.00022
F14 0.00292 0.00095 -0.00103
F15 0.00009 -0.00172 0.00015
F16 0.00036 0.00108 -0.00022
F17 -0.00525 0.07210 0.02908
F18 -0.00043 -0.00016 0.00087
F19 0.00046 -0.00079 0.00061
F20 -0.00004 -0.00029 0.00041
F21 -0.00010 -0.00058 -0.00009
F22 0.00002 -0.00057 -0.00034
F23 0.00010 -0.00015 0.00047
F24 -0.00080 0.00492 0.00133
F25 -0.00029 -0.00227 -0.00050
F26 -0.00038 -0.00180 0.00075
F27 -0.00027 0.00087 0.00059
F28 -0.00041 0.00053 -0.00032
F29 -0.00025 0.00141 0.00083
F30 -0.00002 0.00008 -0.00049
F31 0.00439 -0.00153 0.00257
F32 0.00016 0.00078 0.00060
F33 -0.00011 -0.00090 -0.00002
F34 0.00127 0.00639 -0.00134
F35 -0.00014 0.00043 -0.00001
F36 -0.00014 -0.00306 -0.00156
Zn1 -0.00915 -0.01521 -0.01214
Zn2 0.00015 -0.00129 -0.00046
Zn3 -0.00044 0.00350 0.00055
Zn4 0.00031 -0.00153 -0.00022
Mg1 -0.00072 0.00140 -0.00108
Mg2 -0.00009 0.00115 -0.00099
Mg3 0.00010 0.00141 0.00047
Mg4 0.00016 -0.00161 -0.00092
Ni1 0.00040 -0.00030 0.00087
Ni2 0.00057 0.00284 0.00101
Ni3 0.01500 -0.03188 -0.01036
Ni4 0.00049 0.00103 -0.00100
Cs1 -0.00024 0.00274 0.00004
Cs2 0.00006 -0.00044 0.00009
Cs3 -0.00015 0.00027 0.00027
Cs4 0.00019 -0.00135 0.00036
Cs5 -0.00004 0.00020 -0.00054
Cs6 -0.00148 -0.00493 0.00158
Cs7 -0.00001 0.00060 -0.00050
Cs8 -0.00014 -0.00176 -0.00005
Cs9 -0.00137 -0.00363 0.00081
Cs10 -0.00034 -0.00226 -0.00039
Cs11 0.00073 0.00180 0.00080
Cs12 -0.00043 0.00060 0.00133

F17 moved by 0.00458 0.00127 0.01423; energy -141795.231247
F1 0.00001 0.00015 -0.00033
F2 -0.00016 -0.00039 -0.00174
F3 0.00001 0.00040 -0.00127
F4 0.00069 -0.00048 -0.00069
F5 0.00051 0.00124 -0.00059
F6 -0.00008 -0.00012 0.00241
F7 -0.00004 0.00012 0.00112
F8 -0.00052 -0.00035 0.00024
F9 -0.00660 0.01787 0.00038
F10 0.01319 0.00515 -0.00601
F11 0.00094 0.00135 0.00299
F12 0.00657 -0.01396 0.00715
F13 -0.00022 0.00002 0.00146
F14 -0.00020 -0.00021 -0.00371
F15 0.00042 -0.00036 0.00011
F16 -0.00201 -0.00046 0.00345
F17 -0.01358 -0.02889 -0.08915
F18 -0.00016 -0.00049 0.00042
F19 -0.00028 -0.00055 0.00050
F20 -0.00008 0.00008 0.00131
F21 0.00002 -0.00002 0.00087
F22 0.00043 0.00112 0.00103
F23 0.00072 -0.00068 0.00135
F24 0.00274 -0.00158 -0.00359
F25 -0.00004 0.00010 -0.00178
F26 -0.00009 0.00051 0.00008
F27 -0.00035 -0.00022 0.00138
F28 -0.00013 -0.00064 0.00242
F29 0.00067 -0.00068 -0.00081
F30 0.00110 0.00063 0.00099
F31 0.00369 -0.00337 -0.00292
F32 -0.00013 -0.00043 0.00228
F33 0.00012 0.00000 0.00008
F34 -0.01735 0.00263 0.01697
F35 -0.00048 0.00033 0.00240
F36 -0.00061 0.00264 -0.00042
Zn1 0.01855 0.00746 0.03544
Zn2 0.00081 0.00047 -0.00428
Zn3 0.00086 -0.00093 0.00210
Zn4 0.00022 0.00048 -0.00279
Mg1 -0.00100 0.00389 0.00003
Mg2 0.00008 0.00016 -0.00145
Mg3 -0.00067 -0.00069 -0.00085
Mg4 -0.00385 0.00006 0.00516
Ni1 -0.00031 -0.00018 -0.00408
Ni2 -0.00035 -0.00119 0.00052
Ni3 -0.00651 0.01192 0.02714
Ni4 -0.00034 0.00027 -0.00066
Cs1 0.00025 -0.00044 0.00156
Cs2 -0.00004 0.00064 -0.00327
Cs3 0.00034 -0.00055 -0.00171
Cs4 -0.00029 0.00033 -0.00079
Cs5 -0.00022 0.00042 -0.00076
Cs6 0.00035 0.00015 0.00301
Cs7 0.00006 0.00011 -0.00137
Cs8 0.00111 -0.00007 0.00307
Cs9 -0.00001 -0.00064 0.00381
Cs10 0.00227 0.00056 0.00353
Cs11 -0.00070 -0.00155 0.00013
Cs12 0.00063 -0.00114 -0.00191

F17 moved by -0.00458 -0.00127 -0.01423; energy -141795.231235
F1 0.00015 -0.00023 0.00019
F2 0.00022 0.00052 0.00165
F3 0.00001 -0.00010 0.00118
F4 -0.00077 0.00052 0.00052
F5 -0.00038 -0.00095 0.00077
F6 -0.00027 0.00025 -0.00212
F7 -0.00014 -0.00007 -0.00062
F8 0.00030 0.00028 -0.00034
F9 0.00660 -0.01811 -0.00074
F10 -0.01284 -0.00507 0.00530
F11 -0.00118 -0.00156 -0.00344
F12 -0.00647 0.01411 -0.00751
F13 -0.00035 0.00004 -0.00124
F14 0.00036 0.00010 0.00322
F15 -0.00044 -0.00003 -0.00012
F16 0.00190 -0.00004 -0.00247
F17 0.01560 0.03026 0.09243
F18 -0.00001 0.00036 -0.00043
F19 0.00063 0.00062 -0.00075
F20 -0.00008 0.00010 -0.00059
F21 -0.00025 -0.00022 -0.00084
F22 -0.00016 -0.00102 -0.00094
F23 -0.00066 0.00066 -0.00105
F24 -0.00278 0.00145 0.00321
F25 -0.00015 -0.00007 0.00106
F26 0.00000 -0.00032 -0.00003
F27 0.00017 0.00051 -0.00102
F28 -0.00039 0.00042 -0.00175
F29 -0.00035 0.00049 0.00091
F30 -0.00054 -0.00087 -0.00063
F31 -0.00325 0.00362 0.00191
F32 -0.00031 0.00064 -0.00177
F33 -0.00008 0.00003 -0.00016
F34 0.01794 -0.00246 -0.01817
F35 0.00028 -0.00036 -0.00180
F36 0.00036 -0.00247 0.00015
Zn1 -0.02113 -0.00900 -0.03876
Zn2 -0.00002 -0.00054 0.00283
Zn3 -0.00090 0.00079 -0.00151
Zn4 -0.00040 -0.00028 0.00172
Mg1 0.00106 -0.00406 0.00023
Mg2 -0.00018 -0.00007 0.00091
Mg3 0.00067 0.00091 0.00057
Mg4 0.00357 -0.00039 -0.00396
Ni1 0.00104 0.00029 0.00383
Ni2 0.00040 0.00095 -0.00023
Ni3 0.00597 -0.01204 -0.02546
Ni4 0.00018 -0.00031 0.00032
Cs1 -0.00009 0.00038 -0.00129
Cs2 0.00014 -0.00034 0.00326
Cs3 -0.00042 0.00061 0.00125
Cs4 0.00039 -0.00022 0.00108
Cs5 0.00012 -0.00066 0.00065
Cs6 -0.00059 -0.00011 -0.00279
Cs7 -0.00001 -0.00020 0.00105
Cs8 -0.00106 0.00034 -0.00296
Cs9 0.00011 0.00070 -0.00343
Cs10 -0.00163 -0.00048 -0.00320
Cs11 0.00079 0.00135 0.00013
Cs12 -0.00073 0.00138 0.00179

F18 moved by 0.01500 0.00000 0.00000; energy -141795.231235
F1 -0.00046 0.00000 0.00041
F2 0.00126 0.00002 -0.00002
F3 0.00013 0.00013 0.00006
F4 0.00452 -0.00157 0.00829
F5 -0.00028 -0.00004 0.00021
F6 0.00139 0.00021 0.00011
F7 -0.00361 0.01120 -0.00919
F8 0.00014 0.00003 -0.00044
F9 -0.00018 0.00046 -0.00031
F10 0.00074 -0.00009 -0.00016
F11 0.00062 0.00048 -0.00092
F12 0.00220 -0.00022 -0.00068
F13 0.00018 -0.00013 -0.00050
F14 -0.00027 -0.00010 0.00027
F15 0.00037 -0.00058 0.00061
F16 -0.00019 -0.00059 0.00059
F17 0.00024 0.00025 -0.00056
F18 -0.09413 -0.02441 -0.01458
F19 0.01448 -0.00613 -0.00452
F20 0.00214 -0.00290 0.00953
F21 -0.00050 -0.00186 0.00020
F22 0.00138 -0.00027 0.00073
F23 0.01313 -0.00221 -0.00148
F24 -0.00056 0.00011 0.00021
F25 -0.00001 -0.00029 -0.00046
F26 -0.01094 0.00030 -0.00025
F27 -0.00015 0.00048 0.00005
F28 -0.00041 0.00085 0.00070
F29 0.00008 0.00000 0.00037
F30 -0.00039 0.00044 0.00117
F31 0.00013 0.00032 -0.00033
F32 0.00005 0.00020 0.00029
F33 0.00542 0.00407 0.00216
F34 -0.00040 0.00167 -0.00156
F35 -0.00134 0.00050 0.00030
F36 0.00050 -0.00001 -0.00097
Zn1 -0.00122 -0.00065 0.00134
Zn2 0.00034 -0.00013 -0.00047
Zn3 -0.00021 0.00002 0.00036
Zn4 0.00081 -0.00070 -0.00111
Mg1 -0.00955 -0.00024 -0.00005
Mg2 0.01832 -0.00278 0.00221
Mg3 -0.00028 -0.00035 -0.00320
Mg4 -0.00018 -0.00016 0.00004
Ni1 -0.00064 -0.00015 0.00000
Ni2 -0.00058 0.00018 0.00012
Ni3 0.00057 -0.00084 0.00107
Ni4 0.04973 0.02818 0.01099
Cs1 0.00046 -0.00066 -0.00107
Cs2 0.00081 -0.00058 0.00045
Cs3 0.00299 0.00008 -0.00200
Cs4 0.00321 -0.00117 0.00123
Cs5 0.00058 0.00002 -0.00009
Cs6 -0.00017 0.00001 0.00006
Cs7 -0.00226 -0.00008 0.00055
Cs8 -0.00026 0.00037 -0.00057
Cs9 0.00230 0.00016 0.00041
Cs10 -0.00009 -0.00017 -0.00018
Cs11 -0.00052 0.00067 0.00050
Cs12 0.00056 -0.00139 0.00010

F18 moved by -0.01500 0.00000 0.00000; energy -141795.231251
F1 0.00062 -0.00007 -0.00054
F2 -0.00120 0.00011 -0.00006
F3 -0.00010 0.00016 -0.00013
F4 -0.00456 0.00159 -0.00836
F5 0.00041 0.00032 -0.00001
F6 -0.00175 -0.00009 0.00014
F7 0.00323 -0.01121 0.00967
F8 -0.00037 -0.00011 0.00035
F9 -0.00001 -0.00046 -0.00016
F10 -0.00021 0.00023 -0.00065
F11 -0.00087 -0.00074 0.00038
F12 -0.00197 0.00005 0.00049
F13 -0.00075 0.00019 0.00072
F14 0.00048 -0.00004 -0.00079
F15 -0.00040 0.00018 -0.00062
F16 0.00011 0.00010 0.00037
F17 -0.00017 -0.00036 -0.00022
F18 0.09126 0.02048 0.01370
F19 -0.01444 0.00640 0.00435
F20 -0.00227 0.00311 -0.00889
F21 0.00028 0.00161 -0.00018
F22 -0.00112 0.00034 -0.00065
F23 -0.01284 0.00218 0.00175
F24 0.00061 -0.00019 -0.00054
F25 -0.00017 0.00033 -0.00025
F26 0.01080 -0.00037 0.00015
F27 -0.00004 -0.00018 0.00032
F28 -0.00012 -0.00107 -0.00005
F29 0.00022 -0.00018 -0.00024
F30 0.00093 -0.00070 -0.00081
F31 0.00032 -0.00007 -0.00057
F32 -0.00048 0.00002 0.00021
F33 -0.00540 -0.00396 -0.00220
F34 0.00045 -0.00143 0.00079
F35 0.00114 -0.00051 0.00031
F36 -0.00073 0.00016 0.00072
Zn1 0.00116 0.00066 -0.00029
Zn2 0.00046 0.00004 -0.00096
Zn3 0.00016 -0.00015 0.00021
Zn4 -0.00099 0.00088 0.00005
Mg1 0.00963 0.00010 0.00027
Mg2 -0.01885 0.00385 -0.00304
Mg3 0.00029 0.00058 0.00291
Mg4 -0.00014 -0.00015 0.00112
Ni1 0.00139 0.00026 -0.00023
Ni2 0.00064 -0.00040 0.00016
Ni3 -0.00105 0.00064 0.00041
Ni4 -0.04636 -0.02504 -0.00996
Cs1 -0.00029 0.00061 0.00133
Cs2 -0.00097 0.00075 -0.00054
Cs3 -0.00303 -0.00005 0.00141
Cs4 -0.00302 0.00112 -0.00086
Cs5 -0.00068 -0.00026 -0.00004
Cs6 -0.00006 0.00007 0.00012
Cs7 0.00233 -0.00002 -0.00084
Cs8 0.00031 -0.00010 0.00066
Cs9 -0.00222 -0.00011 -0.00002
Cs10 0.00045 0.00015 0.00009
Cs11 0.00059 -0.00087 -0.00024
Cs12 -0.00065 0.00163 -0.00021

F18 moved by 0.00323 0.01465 0.00000; energy -141795.230920
F1 0.00020 -0.00064 0.00018
F2 0.00065 -0.00041 0.00083
F3 0.00013 0.00059 -0.00001
F4 0.00204 -0.00480 0.00519
F5 -0.00014 -0.00043 0.00021
F6 0.00017 0.00154 0.00095
F7 0.00966 0.02081 -0.01577
F8 -0.00002 -0.00065 -0.00038
F9 0.00003 0.00175 -0.00023
F10 -0.00002 0.00087 -0.00120
F11 -0.00052 0.00175 -0.00013
F12 0.00072 -0.00160 -0.00071
F13 -0.00040 0.00174 0.00009
F14 0.00021 0.00142 -0.00051
F15 -0.00030 -0.00059 -0.00014
F16 -0.00015 0.00004 0.00107
F17 0.00017 0.00008 -0.00090
F18 -0.04319 -0.13052 -0.00577
F19 -0.00243 -0.00267 0.00053
F20 -0.00206 -0.00295 -0.00229
F21 -0.00174 0.00336 -0.00099
F22 0.00008 -0.00103 0.00064
F23 0.00532 -0.00601 -0.00186
F24 0.00006 0.00027 -0.00101
F25 -0.00023 -0.00047 0.00012
F26 -0.00261 0.02366 0.01490
F27 0.00019 0.00190 0.00006
F28 -0.00005 0.00137 0.00042
F29 0.00019 0.00041 0.00009
F30 0.00028 -0.00045 0.00120
F31 0.00013 0.00091 -0.00091
F32 -0.00048 0.00110 0.00031
F33 0.00515 0.00032 0.00203
F34 0.00137 0.00269 -0.00267
F35 -0.00039 0.00309 0.00252
F36 0.00001 -0.00062 0.00007
Zn1 -0.00053 -0.00136 0.00194
Zn2 0.00095 -0.00267 -0.00172
Zn3 -0.00031 0.00057 -0.00025
Zn4 -0.00043 -0.00170 -0.00203
Mg1 -0.00300 0.00345 -0.00129
Mg2 -0.00657 0.03655 -0.00583
Mg3 0.00015 0.00199 -0.00036
Mg4 -0.00017 -0.00145 0.00125
Ni1 0.00086 -0.00349 -0.00015
Ni2 0.00018 0.00100 -0.00011
Ni3 -0.00031 -0.00193 0.00220
Ni4 0.03670 0.05054 0.01033
Cs1 -0.00025 -0.00072 -0.00171
Cs2 0.00019 0.00222 -0.00003
Cs3 0.00064 0.00312 -0.00061
Cs4 0.00003 0.00237 0.00026
Cs5 0.00030 -0.00106 0.00131
Cs6 -0.00010 -0.00056 0.00018
Cs7 -0.00117 -0.00024 0.00117
Cs8 -0.00007 0.00075 -0.00015
Cs9 0.00059 0.00314 0.00050
Cs10 0.00017 -0.00025 -0.00031
Cs11 0.00086 -0.00189 -0.00054
Cs12 -0.00075 -0.00421 0.00000

F18 moved by -0.00323 -0.01465 0.00000; energy -141795.230953
F1 -0.00005 0.00056 -0.00030
F2 -0.00059 0.00054 -0.00093
F3 -0.00009 -0.00030 -0.00006
F4 -0.00215 0.00481 -0.00538
F5 0.00026 0.00071 -0.00001
F6 -0.00052 -0.00141 -0.00070
F7 -0.00953 -0.02020 0.01582
F8 -0.00020 0.00056 0.00029
F9 -0.00023 -0.00175 -0.00023
F10 0.00056 -0.00073 0.00040
F11 0.00027 -0.00200 -0.00042
F12 -0.00049 0.00148 0.00050
F13 -0.00016 -0.00169 0.00012
F14 0.00001 -0.00157 0.00000
F15 0.00028 0.00018 0.00014
F16 0.00008 -0.00052 -0.00013
F17 -0.00010 -0.00018 0.00013
F18 0.04064 0.12467 0.00531
F19 0.00289 0.00268 -0.00083
F20 0.00195 0.00308 0.00312
F21 0.00151 -0.00362 0.00100
F22 0.00019 0.00110 -0.00055
F23 -0.00531 0.00596 0.00214
F24 -0.00001 -0.00035 0.00068
F25 0.00004 0.00050 -0.00083
F26 0.00248 -0.02283 -0.01442
F27 -0.00037 -0.00161 0.00030
F28 -0.00049 -0.00158 0.00023
F29 0.00011 -0.00059 0.00004
F30 0.00026 0.00021 -0.00084
F31 0.00032 -0.00066 0.00001
F32 0.00005 -0.00088 0.00018
F33 -0.00506 -0.00037 -0.00209
F34 -0.00136 -0.00248 0.00194
F35 0.00020 -0.00315 -0.00197
F36 -0.00025 0.00076 -0.00032
Zn1 0.00049 0.00135 -0.00090
Zn2 -0.00018 0.00259 0.00031
Zn3 0.00027 -0.00069 0.00082
Zn4 0.00027 0.00187 0.00099
Mg1 0.00305 -0.00360 0.00158
Mg2 0.00487 -0.03393 0.00443
Mg3 -0.00015 -0.00177 0.00004
Mg4 -0.00016 0.00114 -0.00010
Ni1 -0.00012 0.00361 -0.00006
Ni2 -0.00013 -0.00121 0.00039
Ni3 -0.00018 0.00173 -0.00074
Ni4 -0.03317 -0.04799 -0.00939
Cs1 0.00041 0.00068 0.00196
Cs2 -0.00023 -0.00203 -0.00002
Cs3 -0.00074 -0.00308 0.00016
Cs4 0.00016 -0.00243 0.00011
Cs5 -0.00039 0.00082 -0.00143
Cs6 -0.00012 0.00065 0.00000
Cs7 0.00122 0.00017 -0.00149
Cs8 0.00011 -0.00048 0.00024
Cs9 -0.00049 -0.00311 -0.00016
Cs10 0.00018 0.00021 0.00021
Cs11 -0.00077 0.00171 0.00080
Cs12 0.00065 0.00445 -0.00010

F18 moved by 0.00458 0.00127 0.01423; energy -141795.231395
F1 -0.00027 -0.00032 0.00199
F2 0.00035 0.00071 0.00103
F3 0.00009 0.00016 0.00068
F4 0.00690 -0.00017 0.00615
F5 0.00034 0.00049 0.00205
F6 0.00025 0.00121 -0.00032
F7 -0.00869 -0.00821 -0.00415
F8 -0.00042 -0.00042 0.00116
F9 -0.00022 0.00026 -0.00018
F10 0.00040 -0.00006 -0.00003
F11 0.00026 0.00018 -0.00171
F12 0.00067 -0.00094 -0.00100
F13 -0.00010 0.00005 -0.00108
F14 -0.00001 -0.00011 -0.00003
F15 0.00065 -0.00059 0.00146
F16 -0.00005 0.00045 0.00133
F17 -0.00024 -0.00074 0.00012
F18 -0.04431 -0.02081 -0.06040
F19 0.00270 -0.00125 -0.00443
F20 0.00673 -0.00471 0.01143
F21 -0.00016 -0.00138 -0.00107
F22 0.00031 -0.00027 0.00153
F23 0.00508 -0.00270 -0.00376
F24 0.00021 -0.00091 0.00064
F25 -0.00039 0.00041 0.00110
F26 -0.00378 0.01687 0.00311
F27 -0.00017 0.00046 0.00020
F28 -0.00009 0.00057 0.00033
F29 0.00021 0.00001 0.00113
F30 0.00057 0.00106 0.00165
F31 0.00031 0.00009 0.00040
F32 -0.00013 0.00016 0.00034
F33 0.00412 0.00273 -0.00157
F34 -0.00070 -0.00040 -0.00135
F35 -0.00068 0.00202 0.00019
F36 -0.00074 0.00033 0.00260
Zn1 0.00010 0.00045 0.00141
Zn2 0.00091 -0.00134 -0.00032
Zn3 0.00044 -0.00023 -0.00235
Zn4 -0.00021 -0.00137 -0.00172
Mg1 -0.00454 0.00015 0.00161
Mg2 0.00738 -0.00081 0.01575
Mg3 -0.00152 -0.00070 -0.00545
Mg4 -0.00044 0.00015 -0.00071
Ni1 -0.00009 -0.00040 0.00092
Ni2 0.00006 -0.00012 -0.00264
Ni3 0.00000 0.00050 0.00031
Ni4 0.02735 0.02039 0.02459
Cs1 -0.00025 -0.00113 -0.00173
Cs2 0.00029 -0.00036 0.00262
Cs3 0.00025 0.00034 0.00268
Cs4 0.00160 -0.00056 0.00305
Cs5 0.00013 0.00093 -0.00106
Cs6 0.00000 0.00004 -0.00075
Cs7 -0.00077 0.00057 0.00091
Cs8 -0.00024 0.00040 -0.00177
Cs9 -0.00002 0.00062 0.00479
Cs10 0.00026 -0.00026 -0.00156
Cs11 0.00028 -0.00061 0.00046
Cs12 0.00003 -0.00089 0.00139

F18 moved by -0.00458 -0.00127 -0.01423; energy -141795.231400
F1 0.00043 0.00025 -0.00213
F2 -0.00029 -0.00057 -0.00114
F3 -0.00006 0.00013 -0.00076
F4 -0.00682 0.00025 -0.00625
F5 -0.00022 -0.00021 -0.00185
F6 -0.00058 -0.00108 0.00059
F7 0.00848 0.00816 0.00480
F8 0.00021 0.00035 -0.00126
F9 0.00003 -0.00026 -0.00029
F10 0.00012 0.00020 -0.00079
F11 -0.00052 -0.00043 0.00117
F12 -0.00044 0.00079 0.00077
F13 -0.00046 0.00001 0.00130
F14 0.00023 -0.00003 -0.00049
F15 -0.00067 0.00020 -0.00147
F16 -0.00004 -0.00095 -0.00036
F17 0.00031 0.00063 -0.00091
F18 0.04287 0.01895 0.06020
F19 -0.00225 0.00129 0.00416
F20 -0.00708 0.00505 -0.01098
F21 -0.00006 0.00112 0.00110
F22 -0.00004 0.00034 -0.00144
F23 -0.00506 0.00268 0.00404
F24 -0.00016 0.00081 -0.00098
F25 0.00020 -0.00037 -0.00182
F26 0.00365 -0.01651 -0.00316
F27 -0.00001 -0.00017 0.00017
F28 -0.00045 -0.00078 0.00033
F29 0.00009 -0.00020 -0.00100
F30 -0.00003 -0.00133 -0.00129
F31 0.00014 0.00016 -0.00131
F32 -0.00030 0.00006 0.00017
F33 -0.00407 -0.00269 0.00143
F34 0.00074 0.00065 0.00056
F35 0.00048 -0.00206 0.00042
F36 0.00050 -0.00017 -0.00285
Zn1 -0.00016 -0.00045 -0.00034
Zn2 -0.00012 0.00126 -0.00113
Zn3 -0.00048 0.00007 0.00293
Zn4 0.00004 0.00157 0.00065
Mg1 0.00458 -0.00031 -0.00128
Mg2 -0.00769 0.00130 -0.01633
Mg3 0.00155 0.00095 0.00518
Mg4 0.00012 -0.00046 0.00187
Ni1 0.00082 0.00052 -0.00115
Ni2 -0.00002 -0.00011 0.00292
Ni3 -0.00048 -0.00069 0.00119
Ni4 -0.02587 -0.01912 -0.02466
Cs1 0.00041 0.00107 0.00200
Cs2 -0.00030 0.00059 -0.00267
Cs3 -0.00021 -0.00033 -0.00338
Cs4 -0.00147 0.00060 -0.00273
Cs5 -0.00023 -0.00119 0.00093
Cs6 -0.00022 0.00004 0.00093
Cs7 0.00084 -0.00066 -0.00124
Cs8 0.00029 -0.00012 0.00187
Cs9 -0.00002 -0.00058 -0.00402
Cs10 0.00008 0.00024 0.00146
Cs11 -0.00020 0.00042 -0.00019
Cs12 -0.00013 0.00114 -0.00150

F19 moved by 0.01500 0.00000 0.00000; energy -141795.231009
F1 0.00065 -0.00006 -0.00100
F2 -0.00030 -0.00147 -0.00673
F3 0.00008 -0.00030 -0.00020
F4 0.00389 0.00043 -0.00085
F5 0.00032 0.00034 0.00041
F6 -0.00039 0.00031 0.00021
F7 0.00389 0.00046 -0.00055
F8 0.00019 0.00015 0.00028
F9 -0.00025 0.00013 -0.00011
F10 0.00055 0.00042 -0.00060
F11 -0.00016 0.00044 0.00051
F12 -0.00022 0.00636 -0.00272
F13 -0.00081 -0.00036 0.00026
F14 0.00017 -0.00023 -0.00033
F15 -0.00054 0.00007 -0.00006
F16 -0.00007 -0.00028 0.00034
F17 -0.00060 -0.00022 -0.00065
F18 0.01452 -0.00608 -0.00156
F19 -0.12409 -0.02177 0.04203
F20 -0.00035 -0.00123 -0.00605
F21 -0.00051 0.00632 -0.00255
F22 -0.00035 0.00023 0.00035
F23 0.01445 0.00466 0.00406
F24 0.00041 -0.00046 -0.00013
F25 -0.00069 0.00019 0.00003
F26 0.01461 0.00496 0.00412
F27 0.00032 -0.00033 0.00023
F28 0.00000 0.00020 0.00013
F29 0.00030 -0.00001 -0.00014
F30 0.00031 -0.00048 -0.00003
F31 0.00019 0.00008 -0.00056
F32 -0.00082 -0.00007 0.00003
F33 0.01421 -0.00575 -0.00157
F34 -0.00054 -0.00023 -0.00023
F35 -0.00005 -0.00019 0.00020
F36 -0.00069 0.00046 -0.00020
Zn1 0.00109 -0.00211 0.00073
Zn2 0.00042 0.00031 -0.00074
Zn3 0.00078 0.00067 0.00223
Zn4 -0.00036 0.00023 -0.00032
Mg1 0.03278 0.00653 -0.01295
Mg2 0.03482 0.00749 -0.01527
Mg3 0.00076 0.00073 0.00156
Mg4 -0.00043 -0.00003 0.00076
Ni1 0.00150 -0.00188 0.00006
Ni2 0.00026 -0.00041 -0.00030
Ni3 -0.00022 0.00019 0.00069
Ni4 -0.01342 0.00033 -0.00085
Cs1 -0.00119 0.00015 0.00033
Cs2 0.00289 0.00052 -0.00076
Cs3 -0.00139 0.00021 0.00001
Cs4 -0.00126 -0.00017 0.00004
Cs5 -0.00036 -0.00050 0.00082
Cs6 -0.00005 0.00012 -0.00002
Cs7 0.00218 0.00046 -0.00120
Cs8 -0.00027 -0.00022 0.00089
Cs9 0.00205 0.00063 -0.00103
Cs10 0.00024 0.00004 -0.00015
Cs11 0.00288 0.00015 -0.00069
Cs12 -0.00135 -0.00017 -0.00017

F19 moved by -0.01500 0.00000 0.00000; energy -141795.231004
F1 -0.00051 -0.00002 0.00088
F2 0.00040 0.00159 0.00661
F3 -0.00005 0.00061 0.00012
F4 -0.00397 -0.00040 0.00072
F5 -0.00021 -0.00005 -0.00021
F6 0.00007 -0.00018 0.00006
F7 -0.00405 -0.00039 0.00100
F8 -0.00040 -0.00023 -0.00037
F9 0.00005 -0.00014 -0.00035
F10 -0.00003 -0.00029 -0.00020
F11 -0.00008 -0.00069 -0.00106
F12 0.00050 -0.00648 0.00249
F13 0.00026 0.00041 -0.00003
F14 0.00005 0.00009 -0.00018
F15 0.00051 -0.00047 0.00006
F16 -0.00001 -0.00021 0.00061
F17 0.00067 0.00011 -0.00012
F18 -0.01440 0.00576 0.00147
F19 0.12452 0.02185 -0.04233
F20 0.00014 0.00140 0.00677
F21 0.00023 -0.00658 0.00257
F22 0.00061 -0.00017 -0.00026
F23 -0.01467 -0.00485 -0.00387
F24 -0.00037 0.00038 -0.00021
F25 0.00051 -0.00015 -0.00074
F26 -0.01440 -0.00460 -0.00398
F27 -0.00051 0.00061 0.00013
F28 -0.00056 -0.00039 0.00053
F29 0.00000 -0.00018 0.00025
F30 0.00022 0.00023 0.00040
F31 0.00026 0.00018 -0.00035
F32 0.00039 0.00030 0.00049
F33 -0.01445 0.00596 0.00156
F34 0.00057 0.00046 -0.00054
F35 -0.00016 0.00017 0.00040
F36 0.00046 -0.00032 -0.00005
Zn1 -0.00114 0.00210 0.00033
Zn2 0.00034 -0.00039 -0.00070
Zn3 -0.00082 -0.00081 -0.00164
Zn4 0.00021 -0.00006 -0.00074
Mg1 -0.03615 -0.00790 0.01563
Mg2 -0.03156 -0.00620 0.01240
Mg3 -0.00073 -0.00049 -0.00187
Mg4 0.00011 -0.00029 0.00041
Ni1 -0.00076 0.00198 -0.00030
Ni2 -0.00021 0.00019 0.00058
Ni3 -0.00026 -0.00039 0.00079
Ni4 0.01325 -0.00036 0.00053
Cs1 0.00137 -0.00021 -0.00008
Cs2 -0.00278 -0.00017 0.00077
Cs3 0.00128 -0.00014 -0.00046
Cs4 0.00136 0.00030 0.00027
Cs5 0.00027 0.00025 -0.00095
Cs6 -0.00018 -0.00003 0.00020
Cs7 -0.00218 -0.00052 0.00084
Cs8 0.00031 0.00050 -0.00080
Cs9 -0.00191 -0.00060 0.00143
Cs10 0.00012 -0.00007 0.00006
Cs11 -0.00281 -0.00038 0.00094
Cs12 0.00125 0.00038 0.00006

F19 moved by 0.00323 0.01465 0.00000; energy -141795.231438
F1 0.00006 -0.00062 -0.00005
F2 -0.00031 -0.00296 -0.00153
F3 -0.00033 -0.00007 0.00089
F4 0.00156 -0.00119 -0.00035
F5 0.00001 -0.00045 -0.00018
F6 0.00052 0.00176 0.00033
F7 0.00151 -0.00120 0.00001
F8 -0.00017 -0.00062 -0.00037
F9 0.00071 0.00151 0.00002
F10 0.00091 0.00258 -0.00035
F11 0.00071 0.00283 -0.00002
F12 0.00321 0.00922 -0.00546
F13 -0.00098 0.00162 -0.00085
F14 -0.00089 0.00109 0.00007
F15 -0.00009 -0.00075 -0.00020
F16 -0.00017 0.00021 0.00044
F17 -0.00038 0.00080 -0.00103
F18 -0.00313 -0.00265 0.00046
F19 -0.04788 -0.05780 0.01593
F20 -0.00041 -0.00295 -0.00093
F21 0.00301 0.00925 -0.00534
F22 0.00041 -0.00096 0.00093
F23 0.01015 -0.00025 0.00251
F24 -0.00007 0.00072 -0.00033
F25 0.00009 -0.00095 0.00055
F26 0.01011 -0.00017 0.00243
F27 -0.00030 0.00101 -0.00004
F28 0.00033 0.00225 0.00044
F29 0.00016 0.00049 0.00016
F30 -0.00013 -0.00009 0.00103
F31 0.00009 0.00061 -0.00056
F32 -0.00055 0.00092 -0.00034
F33 -0.00296 -0.00259 0.00040
F34 -0.00071 0.00173 -0.00134
F35 -0.00105 0.00117 0.00071
F36 -0.00013 -0.00054 -0.00029
Zn1 -0.00008 -0.00593 0.00188
Zn2 0.00087 -0.00197 -0.00031
Zn3 0.00031 0.00161 0.00016
Zn4 0.00039 -0.00151 -0.00109
Mg1 0.01312 0.01759 -0.00661
Mg2 0.01341 0.01767 -0.00744
Mg3 0.00030 0.00166 -0.00038
Mg4 0.00032 -0.00166 0.00002
Ni1 0.00047 -0.00538 0.00106
Ni2 -0.00021 0.00119 -0.00013
Ni3 0.00018 -0.00190 0.00111
Ni4 -0.00374 0.00574 0.00091
Cs1 -0.00009 0.00053 -0.00048
Cs2 0.00092 0.00420 0.00072
Cs3 -0.00025 0.00059 -0.00087
Cs4 -0.00042 -0.00160 0.00035
Cs5 -0.00034 -0.00028 0.00079
Cs6 -0.00025 -0.00046 0.00001
Cs7 0.00096 0.00226 0.00003
Cs8 -0.00024 0.00003 0.00089
Cs9 0.00103 0.00223 0.00050
Cs10 0.00004 -0.00050 -0.00012
Cs11 0.00094 0.00447 0.00114
Cs12 -0.00055 -0.00156 0.00013

F19 moved by -0.00323 -0.01465 0.00000; energy -141795.231436
F1 0.00009 0.00054 -0.00008
F2 0.00039 0.00307 0.00133
F3 0.00035 0.00036 -0.00095
F4 -0.00162 0.00125 0.00016
F5 0.00010 0.00074 0.00038
F6 -0.00086 -0.00161 -0.00007
F7 -0.00168 0.00123 0.00049
F8 -0.00003 0.00054 0.00029
F9 -0.00089 -0.00151 -0.00047
F10 -0.00040 -0.00242 -0.00044
F11 -0.00096 -0.00308 -0.00053
F12 -0.00306 -0.00950 0.00536
F13 0.00041 -0.00156 0.00107
F14 0.00109 -0.00123 -0.00059
F15 0.00006 0.00035 0.00021
F16 0.00009 -0.00069 0.00051
F17 0.00047 -0.00090 0.00027
F18 0.00288 0.00256 -0.00045
F19 0.04823 0.05785 -0.01619
F20 0.00022 0.00313 0.00172
F21 -0.00316 -0.00935 0.00524
F22 -0.00015 0.00103 -0.00084
F23 -0.01018 0.00027 -0.00224
F24 0.00011 -0.00079 -0.00002
F25 -0.00026 0.00097 -0.00125
F26 -0.01008 0.00033 -0.00237
F27 0.00012 -0.00074 0.00040
F28 -0.00088 -0.00248 0.00020
F29 0.00014 -0.00068 -0.00004
F30 0.00066 -0.00014 -0.00068
F31 0.00036 -0.00036 -0.00035
F32 0.00011 -0.00071 0.00085
F33 0.00308 0.00257 -0.00050
F34 0.00076 -0.00150 0.00057
F35 0.00086 -0.00119 -0.00010
F36 -0.00010 0.00068 0.00003
Zn1 0.00001 0.00593 -0.00084
Zn2 -0.00009 0.00189 -0.00112
Zn3 -0.00035 -0.00173 0.00043
Zn4 -0.00056 0.00169 0.00005
Mg1 -0.01394 -0.01783 0.00749
Mg2 -0.01264 -0.01748 0.00632
Mg3 -0.00027 -0.00145 0.00008
Mg4 -0.00062 0.00134 0.00113
Ni1 0.00030 0.00546 -0.00128
Ni2 0.00025 -0.00140 0.00041
Ni3 -0.00068 0.00170 0.00036
Ni4 0.00358 -0.00578 -0.00123
Cs1 0.00027 -0.00057 0.00075
Cs2 -0.00081 -0.00431 -0.00095
Cs3 0.00015 -0.00054 0.00039
Cs4 0.00053 0.00168 -0.00003
Cs5 0.00025 0.00004 -0.00091
Cs6 0.00001 0.00055 0.00016
Cs7 -0.00089 -0.00232 -0.00037
Cs8 0.00029 0.00023 -0.00079
Cs9 -0.00093 -0.00220 -0.00012
Cs10 0.00032 0.00047 0.00003
Cs11 -0.00085 -0.00425 -0.00064
Cs12 0.00044 0.00181 -0.00024

F19 moved by 0.00458 0.00127 0.01423; energy -141795.231594
F1 -0.00088 -0.00005 0.00205
F2 -0.00370 0.00177 0.00870
F3 -0.00020 0.00081 0.00110
F4 -0.00019 -0.00002 -0.00161
F5 0.00037 0.00064 0.00196
F6 0.00026 0.00035 0.00016
F7 -0.00028 -0.00003 -0.00126
F8 0.00039 0.00051 0.00203
F9 0.00028 0.00032 -0.00024
F10 0.00020 0.00065 0.00012
F11 0.00022 0.00026 -0.00240
F12 -0.00162 -0.00431 -0.00076
F13 -0.00034 -0.00043 -0.00111
F14 -0.00041 0.00022 -0.00043
F15 0.00027 -0.00002 0.00183
F16 -0.00010 -0.00038 0.00130
F17 -0.00001 -0.00079 0.00012
F18 -0.00045 -0.00038 -0.00348
F19 0.00036 -0.00444 -0.04801
F20 -0.00396 0.00144 0.00845
F21 -0.00182 -0.00433 -0.00067
F22 0.00075 0.00045 0.00218
F23 0.00756 0.00208 -0.00164
F24 0.00043 -0.00099 0.00020
F25 0.00047 0.00041 0.00167
F26 0.00754 0.00221 -0.00179
F27 0.00035 -0.00090 0.00058
F28 -0.00036 0.00046 0.00086
F29 0.00018 -0.00010 0.00123
F30 0.00006 0.00049 0.00136
F31 0.00022 0.00003 0.00033
F32 -0.00029 -0.00064 0.00071
F33 -0.00027 -0.00034 -0.00350
F34 -0.00001 -0.00037 -0.00158
F35 -0.00063 0.00029 0.00016
F36 0.00023 0.00014 0.00164
Zn1 -0.00041 0.00098 0.00167
Zn2 0.00031 0.00052 -0.00085
Zn3 -0.00029 -0.00144 -0.00473
Zn4 0.00019 -0.00006 -0.00184
Mg1 -0.00061 -0.00046 0.01708
Mg2 -0.00034 -0.00017 0.01678
Mg3 -0.00014 -0.00108 -0.00475
Mg4 0.00012 -0.00035 -0.00066
Ni1 0.00001 0.00099 0.00092
Ni2 -0.00082 -0.00060 -0.00323
Ni3 -0.00031 0.00042 0.00064
Ni4 -0.00264 0.00169 0.00398
Cs1 0.00013 -0.00060 -0.00060
Cs2 0.00026 0.00144 0.00333
Cs3 -0.00001 -0.00054 -0.00106
Cs4 -0.00016 -0.00008 0.00157
Cs5 0.00038 0.00042 -0.00141
Cs6 -0.00022 0.00015 -0.00132
Cs7 -0.00026 0.00066 0.00089
Cs8 0.00043 0.00071 -0.00127
Cs9 -0.00033 0.00084 0.00110
Cs10 0.00008 0.00011 -0.00146
Cs11 0.00024 0.00141 0.00361
Cs12 -0.00025 0.00000 0.00134

F19 moved by -0.00458 -0.00127 -0.01423; energy -141795.231596
F1 0.00102 -0.00003 -0.00217
F2 0.00366 -0.00163 -0.00869
F3 0.00023 -0.00050 -0.00118
F4 0.00014 0.00008 0.00142
F5 -0.00024 -0.00035 -0.00176
F6 -0.00058 -0.00021 0.00012
F7 0.00009 0.00007 0.00178
F8 -0.00061 -0.00060 -0.00213
F9 -0.00047 -0.00032 -0.00022
F10 0.00032 -0.00050 -0.00093
F11 -0.00047 -0.00051 0.00184
F12 0.00185 0.00421 0.00049
F13 -0.00021 0.00049 0.00134
F14 0.00062 -0.00037 -0.00010
F15 -0.00030 -0.00037 -0.00183
F16 0.00003 -0.00010 -0.00035
F17 0.00008 0.00068 -0.00089
F18 0.00019 0.00028 0.00348
F19 -0.00001 0.00448 0.04776
F20 0.00389 -0.00129 -0.00786
F21 0.00158 0.00404 0.00072
F22 -0.00050 -0.00040 -0.00210
F23 -0.00755 -0.00213 0.00198
F24 -0.00037 0.00089 -0.00054
F25 -0.00064 -0.00037 -0.00238
F26 -0.00757 -0.00200 0.00178
F27 -0.00054 0.00120 -0.00022
F28 -0.00020 -0.00067 -0.00019
F29 0.00012 -0.00009 -0.00111
F30 0.00048 -0.00074 -0.00099
F31 0.00023 0.00023 -0.00124
F32 -0.00013 0.00088 -0.00019
F33 0.00041 0.00033 0.00340
F34 0.00005 0.00060 0.00080
F35 0.00043 -0.00031 0.00045
F36 -0.00045 0.00000 -0.00188
Zn1 0.00037 -0.00101 -0.00060
Zn2 0.00045 -0.00062 -0.00060
Zn3 0.00025 0.00129 0.00529
Zn4 -0.00035 0.00023 0.00078
Mg1 0.00057 0.00027 -0.01683
Mg2 0.00034 0.00030 -0.01729
Mg3 0.00017 0.00133 0.00447
Mg4 -0.00043 0.00004 0.00183
Ni1 0.00073 -0.00089 -0.00117
Ni2 0.00086 0.00039 0.00351
Ni3 -0.00018 -0.00061 0.00085
Ni4 0.00247 -0.00173 -0.00430
Cs1 0.00005 0.00054 0.00089
Cs2 -0.00013 -0.00126 -0.00339
Cs3 -0.00010 0.00060 0.00057
Cs4 0.00026 0.00017 -0.00124
Cs5 -0.00048 -0.00068 0.00127
Cs6 -0.00002 -0.00006 0.00151
Cs7 0.00021 -0.00065 -0.00140
Cs8 -0.00039 -0.00043 0.00137
Cs9 0.00053 -0.00087 -0.00055
Cs10 0.00028 -0.00014 0.00136
Cs11 -0.00018 -0.00147 -0.00328
Cs12 0.00016 0.00024 -0.00146

F20 moved by 0.01500 0.00000 0.00000; energy -141795.231525
F1 0.00007 -0.00020 -0.00417
F2 0.00022 -0.00003 -0.00057
F3 0.00030 0.00020 -0.00047
F4 0.00050 -0.00014 0.00049
F5 -0.00041 0.00081 0.00148
F6 0.00063 -0.00059 0.00042
F7 0.01083 0.00508 0.00658
F8 0.00201 -0.00005 -0.00017
F9 -0.00020 0.00005 -0.00018
F10 0.00044 0.00003 -0.00047
F11 0.00015 0.00039 -0.00053
F12 0.00040 0.00001 -0.00055
F13 -0.00037 -0.00066 -0.00004
F14 0.00008 -0.00010 -0.00025
F15 0.00215 -0.00273 0.00673
F16 -0.00014 -0.00095 0.00032
F17 0.00001 -0.00009 -0.00038
F18 0.00211 -0.00262 0.00682
F19 -0.00005 -0.00024 -0.00417
F20 -0.05498 -0.01561 -0.03095
F21 -0.00219 0.00023 0.00002
F22 0.01083 0.00492 0.00628
F23 0.00220 -0.00001 -0.00004
F24 -0.00007 0.00000 -0.00012
F25 0.00049 -0.00014 0.00021
F26 -0.00053 0.00077 0.00138
F27 0.00076 -0.00058 0.00050
F28 -0.00042 0.00064 0.00078
F29 0.00044 0.00046 -0.00014
F30 -0.00182 0.00031 0.00021
F31 -0.00017 0.00029 -0.00077
F32 -0.00068 -0.00044 0.00032
F33 0.00129 0.00039 -0.00021
F34 -0.00036 0.00027 -0.00070
F35 -0.00059 -0.00058 0.00035
F36 0.00113 0.00041 -0.00025
Zn1 -0.00007 -0.00019 0.00097
Zn2 0.00002 0.00121 -0.00091
Zn3 -0.00166 -0.00024 0.00128
Zn4 0.00024 -0.00010 -0.00073
Mg1 -0.00151 -0.00022 0.00114
Mg2 0.01562 0.00342 0.00770
Mg3 0.01588 0.00351 0.00806
Mg4 -0.00020 -0.00035 0.00101
Ni1 0.00066 -0.00006 -0.00028
Ni2 -0.00322 0.00008 -0.00302
Ni3 -0.00004 -0.00019 0.00083
Ni4 -0.00333 0.00016 -0.00333
Cs1 0.00042 -0.00004 -0.00035
Cs2 0.00228 0.00118 -0.00032
Cs3 -0.00040 0.00051 0.00053
Cs4 -0.00033 0.00060 -0.00015
Cs5 0.00223 0.00101 -0.00043
Cs6 -0.00050 0.00058 -0.00022
Cs7 -0.00037 0.00051 0.00058
Cs8 0.00016 0.00030 0.00027
Cs9 0.00038 0.00003 -0.00031
Cs10 -0.00014 -0.00067 -0.00022
Cs11 0.00018 0.00005 0.00036
Cs12 -0.00035 -0.00055 -0.00024

F20 moved by -0.01500 0.00000 0.00000; energy -141795.231528
F1 0.00003 0.00012 0.00406
F2 -0.00016 0.00015 0.00046
F3 -0.00027 0.00011 0.00039
F4 -0.00056 0.00019 -0.00065
F5 0.00054 -0.00052 -0.00128
F6 -0.00095 0.00072 -0.00014
F7 -0.01080 -0.00489 -0.00591
F8 -0.00223 -0.00003 0.00007
F9 0.00001 -0.00005 -0.00028
F10 0.00007 0.00011 -0.00033
F11 -0.00040 -0.00063 -0.00002
F12 -0.00017 -0.00014 0.00033
F13 -0.00018 0.00073 0.00027
F14 0.00013 -0.00004 -0.00027
F15 -0.00214 0.00236 -0.00679
F16 0.00005 0.00046 0.00062
F17 0.00007 -0.00001 -0.00040
F18 -0.00230 0.00245 -0.00677
F19 0.00043 0.00030 0.00390
F20 0.05482 0.01577 0.03166
F21 0.00196 -0.00055 -0.00004
F22 -0.01077 -0.00499 -0.00636
F23 -0.00213 -0.00002 0.00035
F24 0.00012 -0.00008 -0.00022
F25 -0.00066 0.00018 -0.00093
F26 0.00044 -0.00057 -0.00135
F27 -0.00095 0.00088 -0.00015
F28 -0.00013 -0.00084 -0.00013
F29 -0.00015 -0.00064 0.00026
F30 0.00235 -0.00048 0.00018
F31 0.00062 -0.00004 -0.00013
F32 0.00025 0.00067 0.00019
F33 -0.00125 -0.00036 0.00014
F34 0.00040 -0.00003 -0.00007
F35 0.00037 0.00057 0.00026
F36 -0.00136 -0.00027 -0.00002
Zn1 0.00002 0.00018 0.00009
Zn2 0.00075 -0.00130 -0.00053
Zn3 0.00164 0.00010 -0.00071
Zn4 -0.00038 0.00025 -0.00032
Mg1 0.00156 0.00007 -0.00086
Mg2 -0.01581 -0.00323 -0.00801
Mg3 -0.01576 -0.00338 -0.00858
Mg4 -0.00010 0.00003 0.00015
Ni1 0.00007 0.00017 0.00003
Ni2 0.00325 -0.00031 0.00333
Ni3 -0.00045 0.00000 0.00065
Ni4 0.00318 -0.00017 0.00297
Cs1 -0.00024 -0.00002 0.00062
Cs2 -0.00218 -0.00093 0.00034
Cs3 0.00053 -0.00055 -0.00102
Cs4 0.00043 -0.00050 0.00047
Cs5 -0.00231 -0.00120 0.00027
Cs6 0.00026 -0.00049 0.00041
Cs7 0.00020 -0.00049 -0.00086
Cs8 -0.00012 -0.00002 -0.00017
Cs9 -0.00029 0.00003 0.00067
Cs10 0.00049 0.00065 0.00014
Cs11 -0.00011 -0.00025 -0.00009
Cs12 0.00026 0.00078 0.00012

F20 moved by 0.00323 0.01465 0.00000; energy -141795.231439
F1 -0.00136 -0.00281 0.00120
F2 0.00003 -0.00039 0.00029
F3 0.00039 -0.00036 -0.00088
F4 0.00015 -0.00062 0.00030
F5 0.00072 -0.00041 0.00182
F6 0.00034 0.00204 0.00014
F7 0.00851 0.00013 0.00548
F8 0.00080 -0.00164 -0.00070
F9 -0.00010 0.00053 -0.00025
F10 0.00042 0.00062 -0.00060
F11 0.00054 0.00222 -0.00029
F12 0.00042 -0.00032 -0.00098
F13 -0.00081 0.00110 0.00010
F14 0.00000 0.00035 -0.00027
F15 -0.00248 -0.00310 -0.00242
F16 -0.00065 0.00090 0.00045
F17 -0.00007 0.00034 -0.00040
F18 -0.00256 -0.00297 -0.00244
F19 -0.00114 -0.00278 0.00102
F20 -0.02724 -0.06228 -0.03527
F21 -0.00098 0.01022 0.00451
F22 0.00859 0.00013 0.00526
F23 0.00102 -0.00162 -0.00041
F24 0.00008 0.00043 -0.00018
F25 0.00009 -0.00059 0.00002
F26 0.00063 -0.00045 0.00174
F27 0.00055 0.00202 0.00026
F28 0.00062 0.00281 0.00032
F29 0.00081 0.00239 0.00009
F30 -0.00060 0.01016 0.00467
F31 -0.00027 0.00098 -0.00147
F32 -0.00126 0.00181 0.00012
F33 0.00024 -0.00041 0.00055
F34 -0.00038 0.00094 -0.00140
F35 -0.00122 0.00179 0.00013
F36 0.00018 -0.00043 0.00049
Zn1 -0.00022 -0.00126 0.00145
Zn2 0.00109 -0.00288 -0.00068
Zn3 -0.00005 0.00177 0.00019
Zn4 0.00049 -0.00617 -0.00058
Mg1 -0.00010 0.00164 0.00010
Mg2 0.00603 0.01916 0.01142
Mg3 0.00611 0.01917 0.01099
Mg4 -0.00035 -0.00134 0.00149
Ni1 0.00098 -0.00566 -0.00002
Ni2 -0.00088 0.00318 -0.00202
Ni3 0.00004 -0.00109 0.00132
Ni4 -0.00099 0.00331 -0.00233
Cs1 0.00019 0.00046 -0.00003
Cs2 0.00153 0.00413 -0.00043
Cs3 0.00035 0.00242 0.00028
Cs4 0.00002 -0.00041 0.00060
Cs5 0.00166 0.00433 -0.00073
Cs6 -0.00014 -0.00042 0.00055
Cs7 0.00036 0.00237 0.00039
Cs8 0.00028 -0.00016 -0.00083
Cs9 0.00013 0.00053 0.00001
Cs10 -0.00029 -0.00172 -0.00067
Cs11 0.00029 -0.00046 -0.00079
Cs12 -0.00051 -0.00162 -0.00070

F20 moved by -0.00323 -0.01465 0.00000; energy -141795.231437
F1 0.00146 0.00273 -0.00124
F2 0.00002 0.00052 -0.00039
F3 -0.00036 0.00065 0.00079
F4 -0.00022 0.00067 -0.00048
F5 -0.00060 0.00071 -0.00162
F6 -0.00068 -0.00189 0.00012
F7 -0.00859 -0.00011 -0.00492
F8 -0.00100 0.00155 0.00062
F9 -0.00009 -0.00054 -0.00020
F10 0.00009 -0.00048 -0.00020
F11 -0.00079 -0.00248 -0.00025
F12 -0.00019 0.00020 0.00077
F13 0.00024 -0.00104 0.00013
F14 0.00021 -0.00049 -0.00025
F15 0.00250 0.00266 0.00250
F16 0.00058 -0.00138 0.00050
F17 0.00015 -0.00044 -0.00037
F18 0.00235 0.00287 0.00236
F19 0.00153 0.00285 -0.00136
F20 0.02708 0.06244 0.03598
F21 0.00073 -0.01030 -0.00438
F22 -0.00843 -0.00003 -0.00524
F23 -0.00096 0.00161 0.00069
F24 -0.00003 -0.00051 -0.00017
F25 -0.00026 0.00062 -0.00073
F26 -0.00071 0.00063 -0.00171
F27 -0.00072 -0.00175 0.00011
F28 -0.00118 -0.00302 0.00034
F29 -0.00050 -0.00257 0.00000
F30 0.00114 -0.01057 -0.00443
F31 0.00070 -0.00072 0.00055
F32 0.00082 -0.00159 0.00039
F33 -0.00020 0.00044 -0.00064
F34 0.00043 -0.00071 0.00064
F35 0.00103 -0.00181 0.00048
F36 -0.00040 0.00058 -0.00074
Zn1 0.00017 0.00125 -0.00041
Zn2 -0.00032 0.00280 -0.00076
Zn3 0.00003 -0.00188 0.00037
Zn4 -0.00068 0.00636 -0.00048
Mg1 0.00016 -0.00181 0.00019
Mg2 -0.00589 -0.01883 -0.01093
Mg3 -0.00632 -0.01916 -0.01229
Mg4 0.00004 0.00103 -0.00030
Ni1 -0.00020 0.00574 -0.00021
Ni2 0.00091 -0.00341 0.00229
Ni3 -0.00053 0.00090 0.00017
Ni4 0.00085 -0.00333 0.00202
Cs1 0.00000 -0.00050 0.00029
Cs2 -0.00160 -0.00420 0.00063
Cs3 -0.00043 -0.00238 -0.00076
Cs4 0.00008 0.00050 -0.00028
Cs5 -0.00156 -0.00420 0.00038
Cs6 -0.00010 0.00052 -0.00037
Cs7 -0.00032 -0.00243 -0.00069
Cs8 -0.00024 0.00043 0.00094
Cs9 -0.00005 -0.00048 0.00035
Cs10 0.00066 0.00168 0.00058
Cs11 -0.00021 0.00027 0.00105
Cs12 0.00041 0.00186 0.00057

F20 moved by 0.00458 0.00127 0.01423; energy -141795.230860
F1 -0.00667 -0.00061 0.00914
F2 -0.00021 0.00065 0.00303
F3 -0.00010 -0.00079 0.00103
F4 0.00073 -0.00036 0.00202
F5 0.00146 0.00165 0.00361
F6 -0.00062 0.00031 -0.00087
F7 0.01080 0.00426 0.00223
F8 0.00034 -0.00080 -0.00089
F9 0.00015 -0.00007 0.00062
F10 0.00006 0.00018 0.00066
F11 -0.00020 -0.00002 0.00027
F12 -0.00005 -0.00088 0.00097
F13 -0.00075 0.00030 -0.00057
F14 -0.00005 -0.00013 0.00064
F15 0.00886 -0.00566 0.01039
F16 -0.00060 0.00006 -0.00024
F17 -0.00005 -0.00007 0.00059
F18 0.00917 -0.00567 0.01065
F19 -0.00614 -0.00023 0.00898
F20 -0.04786 -0.03791 -0.13318
F21 -0.00116 0.00915 0.00032
F22 0.01084 0.00416 0.00213
F23 0.00051 -0.00077 -0.00059
F24 0.00025 -0.00008 0.00070
F25 0.00058 -0.00036 0.00170
F26 0.00145 0.00163 0.00356
F27 -0.00046 0.00023 -0.00080
F28 0.00067 0.00008 -0.00161
F29 0.00006 0.00005 0.00058
F30 -0.00078 0.00918 0.00061
F31 0.00025 -0.00024 0.00045
F32 -0.00035 -0.00008 -0.00124
F33 0.00042 0.00088 0.00080
F34 -0.00004 -0.00025 0.00050
F35 -0.00026 -0.00016 -0.00125
F36 0.00023 0.00102 0.00064
Zn1 -0.00002 0.00030 -0.00118
Zn2 0.00076 -0.00022 0.00107
Zn3 0.00249 0.00094 -0.00331
Zn4 0.00075 -0.00265 0.00182
Mg1 0.00220 0.00078 -0.00317
Mg2 0.01144 0.01357 0.04158
Mg3 0.01086 0.01182 0.03786
Mg4 -0.00016 0.00015 -0.00103
Ni1 0.00119 -0.00247 0.00215
Ni2 -0.00474 -0.00060 -0.00334
Ni3 -0.00047 0.00018 -0.00084
Ni4 -0.00501 -0.00054 -0.00367
Cs1 0.00007 0.00022 -0.00285
Cs2 0.00055 0.00046 0.00424
Cs3 -0.00005 0.00067 0.00411
Cs4 -0.00031 0.00101 -0.00031
Cs5 0.00042 0.00006 0.00429
Cs6 -0.00045 0.00101 -0.00039
Cs7 0.00011 0.00056 0.00422
Cs8 0.00049 -0.00083 -0.00179
Cs9 0.00003 0.00028 -0.00289
Cs10 -0.00046 -0.00119 -0.00019
Cs11 0.00052 -0.00109 -0.00177
Cs12 -0.00068 -0.00107 -0.00019

F20 moved by -0.00458 -0.00127 -0.01423; energy -141795.230850
F1 0.00691 0.00053 -0.00938
F2 0.00026 -0.00053 -0.00314
F3 0.00013 0.00112 -0.00110
F4 -0.00078 0.00040 -0.00220
F5 -0.00137 -0.00138 -0.00343
F6 0.00029 -0.00016 0.00114
F7 -0.01083 -0.00414 -0.00175
F8 -0.00056 0.00073 0.00082
F9 -0.00033 0.00007 -0.00108
F10 0.00046 -0.00004 -0.00146
F11 -0.00004 -0.00022 -0.00083
F12 0.00028 0.00073 -0.00120
F13 0.00020 -0.00024 0.00079
F14 0.00026 -0.00001 -0.00116
F15 -0.00910 0.00540 -0.01063
F16 0.00053 -0.00055 0.00120
F17 0.00013 -0.00004 -0.00136
F18 -0.00913 0.00539 -0.01042
F19 0.00639 0.00030 -0.00913
F20 0.04774 0.03811 0.13400
F21 0.00091 -0.00936 -0.00034
F22 -0.01072 -0.00417 -0.00202
F23 -0.00043 0.00074 0.00087
F24 -0.00020 0.00000 -0.00104
F25 -0.00076 0.00041 -0.00241
F26 -0.00150 -0.00142 -0.00349
F27 0.00028 0.00004 0.00117
F28 -0.00123 -0.00029 0.00227
F29 0.00023 -0.00025 -0.00045
F30 0.00133 -0.00946 -0.00021
F31 0.00021 0.00050 -0.00135
F32 -0.00008 0.00030 0.00176
F33 -0.00038 -0.00084 -0.00090
F34 0.00008 0.00048 -0.00128
F35 0.00006 0.00015 0.00186
F36 -0.00046 -0.00089 -0.00088
Zn1 -0.00004 -0.00031 0.00225
Zn2 0.00001 0.00014 -0.00251
Zn3 -0.00255 -0.00109 0.00388
Zn4 -0.00091 0.00283 -0.00289
Mg1 -0.00211 -0.00092 0.00346
Mg2 -0.01011 -0.01109 -0.03699
Mg3 -0.01233 -0.01399 -0.04338
Mg4 -0.00014 -0.00047 0.00219
Ni1 -0.00045 0.00255 -0.00238
Ni2 0.00484 0.00040 0.00361
Ni3 -0.00002 -0.00038 0.00232
Ni4 0.00479 0.00049 0.00335
Cs1 0.00011 -0.00029 0.00313
Cs2 -0.00044 -0.00015 -0.00424
Cs3 -0.00005 -0.00061 -0.00458
Cs4 0.00040 -0.00090 0.00064
Cs5 -0.00051 -0.00032 -0.00443
Cs6 0.00022 -0.00093 0.00056
Cs7 -0.00004 -0.00065 -0.00453
Cs8 -0.00045 0.00112 0.00188
Cs9 0.00005 -0.00021 0.00323
Cs10 0.00082 0.00117 0.00009
Cs11 -0.00044 0.00087 0.00204
Cs12 0.00058 0.00129 0.00009

F21 moved by 0.01500 0.00000 0.00000; energy -141795.231536
F1 0.00018 -0.00043 -0.00029
F2 0.00029 0.00028 -0.00037
F3 0.00077 0.00000 -0.00117
F4 0.00055 -0.00043 0.00038
F5 -0.00011 0.00013 0.00032
F6 -0.00097 -0.00356 0.00094
F7 0.01098 -0.00808 -0.00034
F8 0.00078 0.00001 0.00054
F9 -0.00079 0.00030 0.00023
F10 0.00033 -0.00028 -0.00062
F11 -0.00206 -0.00074 -0.00200
F12 0.00015 -0.00002 -0.00023
F13 0.00868 -0.00645 -0.00034
F14 0.00093 0.00004 0.00029
F15 -0.00066 -0.00007 0.00051
F16 0.00052 -0.00057 0.00075
F17 -0.00013 -0.00003 -0.00020
F18 -0.00049 -0.00164 0.00020
F19 -0.00018 0.00328 -0.00210
F20 -0.00216 -0.00030 0.00000
F21 -0.05362 0.03687 -0.00492
F22 -0.00006 0.00042 0.00043
F23 0.00130 -0.00022 -0.00029
F24 0.00013 0.00005 -0.00012
F25 -0.00036 0.00027 -0.00045
F26 0.00235 -0.00409 0.00619
F27 0.00184 0.00036 0.00010
F28 -0.00198 0.00225 -0.00027
F29 0.00041 0.00026 -0.00009
F30 0.00021 -0.00008 0.00015
F31 -0.00008 0.00044 -0.00061
F32 0.00193 -0.00296 0.00554
F33 0.00210 0.00014 -0.00015
F34 -0.00034 0.00056 -0.00006
F35 0.00089 -0.00010 -0.00009
F36 -0.00002 0.00014 -0.00008
Zn1 0.00084 0.00006 0.00079
Zn2 -0.00311 0.00203 -0.00246
Zn3 -0.00058 -0.00003 0.00074
Zn4 -0.00102 -0.00038 -0.00018
Mg1 -0.00142 -0.00056 0.00078
Mg2 0.01438 -0.00825 0.00146
Mg3 0.00079 0.00022 -0.00020
Mg4 -0.00070 -0.00025 0.00104
Ni1 0.01786 -0.00986 0.00207
Ni2 -0.00003 -0.00032 -0.00037
Ni3 -0.00021 -0.00043 0.00029
Ni4 -0.00340 0.00255 -0.00207
Cs1 -0.00013 0.00001 -0.00045
Cs2 0.00063 -0.00008 0.00006
Cs3 -0.00066 0.00077 0.00015
Cs4 -0.00058 0.00066 0.00056
Cs5 0.00214 -0.00079 -0.00158
Cs6 -0.00029 0.00006 -0.00042
Cs7 0.00040 -0.00037 0.00013
Cs8 -0.00006 0.00023 0.00002
Cs9 0.00046 0.00024 -0.00015
Cs10 0.00050 0.00013 -0.00049
Cs11 0.00233 -0.00060 -0.00175
Cs12 0.00054 -0.00080 0.00024

F21 moved by -0.01500 0.00000 0.00000; energy -141795.231540
F1 -0.00003 0.00036 0.00016
F2 -0.00023 -0.00015 0.00027
F3 -0.00074 0.00029 0.00109
F4 -0.00061 0.00047 -0.00055
F5 0.00023 0.00015 -0.00012
F6 0.00066 0.00371 -0.00068
F7 -0.01095 0.00792 0.00082
F8 -0.00101 -0.00009 -0.00065
F9 0.00058 -0.00028 -0.00070
F10 0.00021 0.00043 -0.00020
F11 0.00180 0.00045 0.00140
F12 0.00009 -0.00014 0.00002
F13 -0.00938 0.00671 0.00055
F14 -0.00070 -0.00018 -0.00079
F15 0.00064 -0.00033 -0.00052
F16 -0.00060 0.00008 0.00021
F17 0.00020 -0.00007 -0.00058
F18 0.00030 0.00151 -0.00022
F19 0.00057 -0.00320 0.00182
F20 0.00199 0.00053 0.00076
F21 0.05331 -0.03712 0.00493
F22 0.00034 -0.00036 -0.00034
F23 -0.00122 0.00018 0.00059
F24 -0.00008 -0.00014 -0.00021
F25 0.00017 -0.00023 -0.00026
F26 -0.00246 0.00425 -0.00610
F27 -0.00203 -0.00004 0.00024
F28 0.00139 -0.00246 0.00095
F29 -0.00011 -0.00044 0.00022
F30 0.00033 -0.00018 0.00022
F31 0.00053 -0.00019 -0.00029
F32 -0.00232 0.00322 -0.00507
F33 -0.00205 -0.00013 0.00008
F34 0.00036 -0.00032 -0.00071
F35 -0.00109 0.00008 0.00067
F36 -0.00023 0.00001 -0.00017
Zn1 -0.00088 -0.00006 0.00030
Zn2 0.00387 -0.00214 0.00105
Zn3 0.00054 -0.00011 -0.00016
Zn4 0.00088 0.00056 -0.00088
Mg1 0.00145 0.00042 -0.00051
Mg2 -0.01454 0.00812 -0.00193
Mg3 -0.00079 0.00002 -0.00011
Mg4 0.00036 -0.00006 0.00012
Ni1 -0.01701 0.01016 -0.00233
Ni2 0.00007 0.00011 0.00066
Ni3 -0.00027 0.00022 0.00118
Ni4 0.00325 -0.00257 0.00172
Cs1 0.00029 -0.00006 0.00070
Cs2 -0.00052 0.00038 -0.00006
Cs3 0.00059 -0.00070 -0.00060
Cs4 0.00065 -0.00056 -0.00025
Cs5 -0.00223 0.00053 0.00139
Cs6 0.00008 0.00002 0.00061
Cs7 -0.00060 0.00019 -0.00052
Cs8 0.00010 0.00005 0.00007
Cs9 -0.00035 -0.00019 0.00051
Cs10 -0.00016 -0.00016 0.00039
Cs11 -0.00226 0.00041 0.00208
Cs12 -0.00040 0.00112 -0.00026

F21 moved by 0.00323 0.01465 0.00000; energy -141795.231058
F1 -0.00030 0.00000 0.00062
F2 0.00014 -0.00016 -0.00101
F3 0.00005 -0.00066 0.00009
F4 -0.00047 0.00103 -0.00108
F5 -0.00002 0.00075 0.00017
F6 -0.00367 0.00602 -0.00183
F7 -0.00790 0.00160 0.00044
F8 0.00025 -0.00007 0.00093
F9 0.00033 -0.00079 0.00080
F10 -0.00034 -0.00028 0.00038
F11 0.00141 0.00870 0.01089
F12 0.00020 0.00285 -0.00038
F13 -0.01027 -0.00058 0.00197
F14 0.00047 -0.00035 0.00051
F15 0.00040 -0.00057 0.00120
F16 -0.00059 0.00060 -0.00054
F17 0.00005 0.00041 -0.00030
F18 -0.00184 0.00345 -0.00103
F19 0.00634 0.00856 -0.00752
F20 -0.00014 0.01008 0.00870
F21 0.02460 -0.12563 0.02110
F22 0.00069 0.00128 0.00064
F23 0.00007 0.00167 0.00011
F24 0.00000 0.00040 -0.00020
F25 -0.00003 -0.00033 -0.00037
F26 -0.00573 0.00083 -0.00649
F27 0.00001 -0.00186 -0.00040
F28 0.00879 0.00689 -0.00778
F29 0.00014 -0.00072 -0.00106
F30 0.00030 0.00284 -0.00002
F31 0.00039 -0.00037 -0.00038
F32 -0.00644 -0.00158 -0.00854
F33 0.00033 -0.00138 -0.00080
F34 0.00077 0.00108 0.00011
F35 -0.00020 0.00141 0.00042
F36 -0.00014 0.00070 -0.00019
Zn1 -0.00098 -0.00259 -0.00367
Zn2 0.00497 -0.00104 0.00185
Zn3 0.00004 0.00031 0.00017
Zn4 -0.00306 -0.00175 0.00248
Mg1 -0.00267 -0.00216 0.00292
Mg2 -0.00230 0.03394 -0.00409
Mg3 -0.00076 -0.00260 -0.00389
Mg4 -0.00010 0.00059 0.00048
Ni1 -0.00601 0.04744 -0.00682
Ni2 -0.00021 -0.00063 -0.00056
Ni3 -0.00056 -0.00030 0.00007
Ni4 0.00298 -0.00180 0.00189
Cs1 0.00026 0.00089 0.00042
Cs2 -0.00113 -0.00470 -0.00023
Cs3 0.00072 -0.00249 -0.00086
Cs4 0.00085 -0.00221 -0.00074
Cs5 0.00026 0.00396 -0.00141
Cs6 0.00011 0.00114 0.00036
Cs7 -0.00070 0.00340 -0.00108
Cs8 0.00003 -0.00074 0.00031
Cs9 0.00010 -0.00142 0.00148
Cs10 0.00014 -0.00138 0.00149
Cs11 -0.00040 0.00415 0.00069
Cs12 0.00074 0.00416 -0.00039

F21 moved by -0.00323 -0.01465 0.00000; energy -141795.231064
F1 0.00044 -0.00006 -0.00075
F2 -0.00009 0.00030 0.00091
F3 -0.00002 0.00097 -0.00017
F4 0.00040 -0.00097 0.00090
F5 0.00013 -0.00046 0.00003
F6 0.00328 -0.00587 0.00208
F7 0.00770 -0.00147 0.00006
F8 -0.00047 0.00000 -0.00102
F9 -0.00052 0.00077 -0.00126
F10 0.00084 0.00041 -0.00117
F11 -0.00163 -0.00882 -0.01125
F12 0.00003 -0.00298 0.00017
F13 0.00965 0.00054 -0.00170
F14 -0.00025 0.00020 -0.00103
F15 -0.00042 0.00018 -0.00120
F16 0.00052 -0.00109 0.00148
F17 0.00003 -0.00052 -0.00047
F18 0.00172 -0.00360 0.00104
F19 -0.00610 -0.00865 0.00741
F20 0.00000 -0.01008 -0.00814
F21 -0.02460 0.12496 -0.02095
F22 -0.00044 -0.00121 -0.00056
F23 -0.00002 -0.00169 0.00018
F24 0.00004 -0.00048 -0.00014
F25 -0.00015 0.00038 -0.00035
F26 0.00565 -0.00055 0.00650
F27 -0.00019 0.00213 0.00077
F28 -0.00919 -0.00700 0.00829
F29 0.00016 0.00051 0.00116
F30 0.00024 -0.00309 0.00038
F31 0.00006 0.00062 -0.00052
F32 0.00599 0.00170 0.00900
F33 -0.00030 0.00143 0.00072
F34 -0.00072 -0.00085 -0.00087
F35 0.00001 -0.00143 0.00020
F36 -0.00009 -0.00056 -0.00007
Zn1 0.00092 0.00258 0.00468
Zn2 -0.00418 0.00099 -0.00327
Zn3 -0.00008 -0.00047 0.00041
Zn4 0.00286 0.00193 -0.00351
Mg1 0.00278 0.00200 -0.00266
Mg2 0.00361 -0.03849 0.00455
Mg3 0.00080 0.00283 0.00364
Mg4 -0.00021 -0.00088 0.00069
Ni1 0.00510 -0.04213 0.00545
Ni2 0.00026 0.00040 0.00084
Ni3 0.00006 0.00012 0.00141
Ni4 -0.00314 0.00173 -0.00221
Cs1 -0.00008 -0.00095 -0.00014
Cs2 0.00124 0.00502 0.00023
Cs3 -0.00084 0.00254 0.00040
Cs4 -0.00075 0.00231 0.00105
Cs5 -0.00037 -0.00423 0.00131
Cs6 -0.00034 -0.00104 -0.00018
Cs7 0.00070 -0.00355 0.00075
Cs8 0.00002 0.00101 -0.00022
Cs9 -0.00003 0.00147 -0.00113
Cs10 0.00023 0.00136 -0.00156
Cs11 0.00048 -0.00436 -0.00045
Cs12 -0.00072 -0.00386 0.00031

F21 moved by 0.00458 0.00127 0.01423; energy -141795.231549
F1 -0.00027 0.00064 0.00114
F2 -0.00024 -0.00054 0.00122
F3 -0.00085 0.00039 0.00322
F4 0.00038 -0.00053 0.00029
F5 0.00005 0.00025 0.00097
F6 0.00002 -0.00257 -0.00183
F7 0.00148 -0.00099 -0.00372
F8 -0.00049 0.00072 0.00117
F9 0.00052 0.00094 0.00091
F10 0.00012 0.00088 0.00060
F11 -0.00096 0.00339 -0.00138
F12 0.00003 -0.00005 -0.00007
F13 0.00179 -0.00036 -0.00352
F14 -0.00046 0.00073 0.00078
F15 0.00076 0.00055 0.00133
F16 0.00035 -0.00077 0.00091
F17 0.00008 0.00007 0.00049
F18 -0.00018 -0.00122 -0.00110
F19 -0.00182 -0.00289 -0.00086
F20 -0.00065 0.00514 0.00093
F21 -0.01799 0.02110 -0.05084
F22 0.00034 0.00048 0.00038
F23 0.00046 -0.00021 -0.00104
F24 0.00016 0.00003 0.00051
F25 0.00006 -0.00037 0.00148
F26 0.00761 -0.00730 0.00674
F27 0.00004 -0.00044 -0.00054
F28 -0.00236 -0.00234 0.00019
F29 -0.00014 -0.00072 0.00116
F30 0.00022 -0.00005 0.00034
F31 0.00051 -0.00021 0.00133
F32 0.00572 -0.00623 0.00525
F33 0.00012 -0.00054 -0.00081
F34 0.00011 0.00054 -0.00021
F35 0.00006 -0.00005 -0.00089
F36 0.00001 0.00012 0.00056
Zn1 -0.00027 -0.00134 -0.00056
Zn2 -0.00226 0.00186 0.00111
Zn3 0.00048 -0.00024 -0.00268
Zn4 0.00065 0.00102 -0.00042
Mg1 0.00072 0.00096 0.00029
Mg2 0.00508 -0.00452 0.01382
Mg3 -0.00036 -0.00135 -0.00181
Mg4 0.00030 -0.00045 -0.00217
Ni1 0.00671 -0.00554 0.01649
Ni2 -0.00041 -0.00058 -0.00164
Ni3 -0.00059 -0.00061 -0.00092
Ni4 -0.00280 0.00225 0.00202
Cs1 -0.00024 -0.00004 -0.00176
Cs2 0.00015 0.00003 0.00130
Cs3 -0.00002 -0.00019 0.00027
Cs4 -0.00004 -0.00015 0.00077
Cs5 -0.00100 0.00025 0.00485
Cs6 -0.00039 0.00003 -0.00173
Cs7 0.00014 -0.00014 0.00243
Cs8 0.00011 0.00021 -0.00083
Cs9 0.00009 0.00086 -0.00081
Cs10 0.00019 0.00067 -0.00103
Cs11 -0.00096 -0.00014 0.00542
Cs12 0.00010 -0.00041 0.00250

F21 moved by -0.00458 -0.00127 -0.01423; energy -141795.231550
F1 0.00042 -0.00073 -0.00127
F2 0.00030 0.00066 -0.00132
F3 0.00088 -0.00010 -0.00329
F4 -0.00044 0.00057 -0.00047
F5 0.00007 0.00002 -0.00076
F6 -0.00035 0.00270 0.00212
F7 -0.00175 0.00110 0.00420
F8 0.00028 -0.00080 -0.00126
F9 -0.00072 -0.00092 -0.00138
F10 0.00042 -0.00072 -0.00142
F11 0.00068 -0.00362 0.00078
F12 0.00021 -0.00010 -0.00016
F13 -0.00226 0.00039 0.00373
F14 0.00067 -0.00086 -0.00130
F15 -0.00079 -0.00096 -0.00133
F16 -0.00044 0.00028 0.00006
F17 -0.00001 -0.00017 -0.00127
F18 -0.00001 0.00109 0.00107
F19 0.00218 0.00298 0.00055
F20 0.00050 -0.00499 -0.00019
F21 0.01773 -0.02132 0.05080
F22 -0.00007 -0.00041 -0.00028
F23 -0.00039 0.00018 0.00133
F24 -0.00011 -0.00011 -0.00084
F25 -0.00025 0.00040 -0.00219
F26 -0.00754 0.00732 -0.00657
F27 -0.00022 0.00075 0.00091
F28 0.00178 0.00212 0.00053
F29 0.00045 0.00055 -0.00102
F30 0.00032 -0.00021 0.00003
F31 -0.00007 0.00047 -0.00224
F32 -0.00626 0.00663 -0.00484
F33 -0.00008 0.00056 0.00072
F34 -0.00008 -0.00030 -0.00057
F35 -0.00027 0.00002 0.00149
F36 -0.00025 0.00003 -0.00080
Zn1 0.00022 0.00132 0.00165
Zn2 0.00303 -0.00195 -0.00258
Zn3 -0.00053 0.00012 0.00325
Zn4 -0.00080 -0.00084 -0.00068
Mg1 -0.00068 -0.00110 0.00000
Mg2 -0.00520 0.00460 -0.01443
Mg3 0.00037 0.00160 0.00149
Mg4 -0.00063 0.00012 0.00333
Ni1 -0.00591 0.00559 -0.01659
Ni2 0.00046 0.00037 0.00191
Ni3 0.00011 0.00041 0.00241
Ni4 0.00263 -0.00228 -0.00230
Cs1 0.00040 0.00000 0.00202
Cs2 -0.00003 0.00028 -0.00129
Cs3 -0.00006 0.00026 -0.00074
Cs4 0.00013 0.00026 -0.00044
Cs5 0.00108 -0.00052 -0.00534
Cs6 0.00017 0.00005 0.00191
Cs7 -0.00021 0.00001 -0.00279
Cs8 -0.00006 0.00007 0.00092
Cs9 0.00001 -0.00080 0.00117
Cs10 0.00015 -0.00070 0.00092
Cs11 0.00088 -0.00002 -0.00478
Cs12 -0.00009 0.00069 -0.00255

F22 moved by 0.01500 0.00000 0.00000; energy -141795.231268
F1 0.00435 0.00088 -0.00192
F2 0.00051 0.00022 0.00063
F3 0.00055 -0.00048 0.00021
F4 0.00004 0.00005 -0.00048
F5 -0.00310 0.00131 -0.01376
F6 -0.00075 0.00136 -0.00051
F7 0.00114 -0.00041 -0.00001
F8 0.00459 -0.00527 0.00254
F9 -0.00018 -0.00009 -0.00012
F10 0.00022 -0.00006 -0.00039
F11 -0.00049 -0.00056 -0.00011
F12 -0.00016 0.00008 0.00028
F13 -0.00036 -0.00014 -0.00003
F14 0.00023 -0.00007 -0.00025
F15 -0.00326 0.01031 -0.00881
F16 0.00145 0.00024 0.00056
F17 0.00011 0.00005 -0.00010
F18 0.00116 -0.00039 -0.00017
F19 -0.00031 0.00043 0.00065
F20 0.01082 0.00651 0.00775
F21 -0.00032 0.00051 0.00024
F22 -0.09026 -0.00430 0.00803
F23 -0.00047 -0.00018 -0.00125
F24 -0.00008 -0.00008 -0.00013
F25 -0.00176 -0.00171 0.00301
F26 0.00012 0.00005 0.00010
F27 0.00027 -0.00014 0.00020
F28 -0.00087 -0.00083 0.00057
F29 0.00004 -0.00066 -0.00058
F30 0.01128 -0.01061 -0.00079
F31 0.00018 0.00045 -0.00037
F32 -0.00047 0.00026 0.00029
F33 0.00007 -0.00012 -0.00023
F34 0.00030 -0.00016 0.00024
F35 0.00128 0.00039 0.00060
F36 0.00456 0.00097 0.00566
Zn1 0.00007 0.00028 -0.00006
Zn2 -0.00021 -0.00062 -0.00071
Zn3 -0.00397 0.00104 -0.00186
Zn4 -0.00197 0.00384 -0.00120
Mg1 0.00061 -0.00037 0.00013
Mg2 -0.00167 -0.00128 -0.00326
Mg3 0.03536 0.00451 -0.00744
Mg4 -0.00017 0.00019 0.00074
Ni1 0.00141 -0.00021 0.00007
Ni2 0.02280 -0.00555 0.01059
Ni3 -0.00025 -0.00008 0.00045
Ni4 -0.00063 0.00035 0.00053
Cs1 0.00013 -0.00032 0.00072
Cs2 0.00212 0.00041 -0.00043
Cs3 0.00294 0.00019 -0.00046
Cs4 -0.00003 -0.00015 0.00058
Cs5 -0.00130 -0.00060 0.00026
Cs6 0.00035 0.00050 0.00003
Cs7 0.00241 -0.00085 -0.00052
Cs8 -0.00127 0.00021 0.00061
Cs9 0.00049 -0.00029 -0.00039
Cs10 0.00252 0.00063 0.00033
Cs11 0.00007 0.00002 -0.00018
Cs12 -0.00026 0.00035 -0.00008

F22 moved by -0.01500 0.00000 0.00000; energy -141795.231286
F1 -0.00417 -0.00093 0.00174
F2 -0.00046 -0.00008 -0.00073
F3 -0.00052 0.00077 -0.00029
F4 -0.00010 -0.00001 0.00031
F5 0.00306 -0.00101 0.01397
F6 0.00043 -0.00123 0.00077
F7 -0.00131 0.00048 0.00053
F8 -0.00479 0.00525 -0.00271
F9 -0.00001 0.00009 -0.00035
F10 0.00032 0.00021 -0.00042
F11 0.00023 0.00032 -0.00043
F12 0.00040 -0.00023 -0.00049
F13 -0.00020 0.00019 0.00024
F14 -0.00002 -0.00007 -0.00026
F15 0.00308 -0.01073 0.00879
F16 -0.00151 -0.00075 0.00039
F17 -0.00003 -0.00015 -0.00067
F18 -0.00133 0.00027 0.00019
F19 0.00065 -0.00036 -0.00091
F20 -0.01079 -0.00616 -0.00689
F21 0.00008 -0.00074 -0.00022
F22 0.08627 0.00331 -0.00601
F23 0.00056 0.00016 0.00155
F24 0.00013 0.00000 -0.00020
F25 0.00163 0.00174 -0.00372
F26 -0.00020 0.00015 -0.00005
F27 -0.00045 0.00042 0.00016
F28 0.00032 0.00063 0.00009
F29 0.00026 0.00047 0.00070
F30 -0.01054 0.01011 0.00110
F31 0.00026 -0.00019 -0.00053
F32 0.00005 -0.00005 0.00020
F33 -0.00003 0.00014 0.00015
F34 -0.00027 0.00039 -0.00101
F35 -0.00148 -0.00044 0.00001
F36 -0.00478 -0.00080 -0.00600
Zn1 -0.00013 -0.00028 0.00111
Zn2 0.00097 0.00057 -0.00073
Zn3 0.00389 -0.00119 0.00245
Zn4 0.00181 -0.00360 0.00013
Mg1 -0.00055 0.00022 0.00015
Mg2 0.00158 0.00134 0.00269
Mg3 -0.03079 -0.00331 0.00542
Mg4 -0.00015 -0.00051 0.00042
Ni1 -0.00067 0.00031 -0.00029
Ni2 -0.02273 0.00548 -0.01060
Ni3 -0.00024 -0.00012 0.00102
Ni4 0.00045 -0.00039 -0.00088
Cs1 0.00005 0.00027 -0.00047
Cs2 -0.00197 -0.00013 0.00047
Cs3 -0.00359 -0.00019 0.00012
Cs4 0.00011 0.00026 -0.00027
Cs5 0.00121 0.00033 -0.00037
Cs6 -0.00058 -0.00041 0.00015
Cs7 -0.00234 0.00076 0.00022
Cs8 0.00132 0.00007 -0.00050
Cs9 -0.00040 0.00034 0.00073
Cs10 -0.00216 -0.00065 -0.00042
Cs11 0.00002 -0.00022 0.00044
Cs12 0.00016 -0.00012 -0.00003

F22 moved by 0.00323 0.01465 0.00000; energy -141795.231386
F1 0.00134 -0.00115 -0.00045
F2 -0.00002 -0.00054 -0.00028
F3 -0.00028 0.00109 -0.00046
F4 0.00000 -0.00054 -0.00009
F5 0.00054 -0.00672 0.00091
F6 0.00093 0.00276 -0.00126
F7 -0.00025 -0.00056 0.00075
F8 -0.00515 0.00179 -0.00142
F9 0.00000 0.00080 -0.00041
F10 0.00027 0.00055 -0.00058
F11 -0.00006 0.00050 -0.00069
F12 0.00031 -0.00049 -0.00045
F13 0.00018 0.00194 -0.00010
F14 -0.00006 0.00058 -0.00018
F15 0.01041 0.02028 -0.01551
F16 0.00068 0.00081 0.00043
F17 0.00067 0.00043 0.00052
F18 -0.00012 -0.00114 -0.00018
F19 0.00027 -0.00092 0.00050
F20 0.00710 0.00045 0.00476
F21 0.00022 0.00117 0.00029
F22 -0.02283 -0.07066 0.03499
F23 0.00012 -0.00146 -0.00025
F24 -0.00028 0.00032 0.00068
F25 -0.00232 -0.00133 -0.00317
F26 -0.00002 -0.00013 -0.00001
F27 -0.00042 0.00214 -0.00004
F28 -0.00052 0.00138 -0.00023
F29 -0.00049 0.00113 0.00050
F30 -0.00508 0.00088 0.00113
F31 0.00011 0.00216 -0.00001
F32 0.00019 0.00238 0.00003
F33 -0.00031 -0.00047 0.00049
F34 -0.00016 0.00053 -0.00086
F35 -0.00035 0.00081 -0.00001
F36 -0.00041 -0.00430 0.00196
Zn1 -0.00031 -0.00071 0.00084
Zn2 -0.00056 -0.00322 -0.00015
Zn3 0.00112 0.00146 0.00161
Zn4 0.00105 -0.00278 -0.00025
Mg1 0.00002 0.00133 0.00013
Mg2 -0.00099 0.00042 -0.00226
Mg3 0.01385 0.01746 -0.00580
Mg4 0.00041 -0.00173 0.00031
Ni1 0.00005 -0.00293 0.00073
Ni2 0.00010 0.02754 -0.01976
Ni3 -0.00033 -0.00127 0.00018
Ni4 0.00017 0.00126 -0.00029
Cs1 -0.00043 -0.00020 0.00146
Cs2 0.00038 0.00201 0.00029
Cs3 0.00072 0.00273 -0.00059
Cs4 -0.00006 -0.00006 0.00065
Cs5 -0.00084 -0.00197 -0.00020
Cs6 0.00004 -0.00251 0.00066
Cs7 0.00032 0.00475 0.00077
Cs8 0.00008 0.00074 -0.00054
Cs9 0.00012 0.00107 0.00014
Cs10 0.00061 0.00358 0.00063
Cs11 -0.00002 -0.00059 0.00022
Cs12 0.00024 -0.00085 -0.00010

F22 moved by -0.00323 -0.01465 0.00000; energy -141795.231387
F1 -0.00120 0.00106 0.00032
F2 0.00008 0.00067 0.00019
F3 0.00032 -0.00082 0.00039
F4 -0.00006 0.00058 -0.00008
F5 -0.00052 0.00705 -0.00045
F6 -0.00129 -0.00265 0.00155
F7 0.00006 0.00060 -0.00025
F8 0.00495 -0.00190 0.00130
F9 -0.00020 -0.00080 -0.00006
F10 0.00026 -0.00040 -0.00023
F11 -0.00019 -0.00074 0.00016
F12 -0.00008 0.00035 0.00024
F13 -0.00075 -0.00187 0.00033
F14 0.00028 -0.00072 -0.00034
F15 -0.01013 -0.02010 0.01496
F16 -0.00079 -0.00130 0.00053
F17 -0.00062 -0.00054 -0.00132
F18 -0.00005 0.00101 0.00016
F19 0.00008 0.00098 -0.00076
F20 -0.00722 -0.00031 -0.00404
F21 -0.00045 -0.00142 -0.00027
F22 0.02260 0.07016 -0.03365
F23 -0.00005 0.00143 0.00054
F24 0.00035 -0.00040 -0.00102
F25 0.00214 0.00131 0.00247
F26 -0.00006 0.00032 0.00005
F27 0.00024 -0.00184 0.00040
F28 0.00000 -0.00158 0.00089
F29 0.00081 -0.00131 -0.00037
F30 0.00563 -0.00105 -0.00077
F31 0.00034 -0.00193 -0.00092
F32 -0.00062 -0.00217 0.00048
F33 0.00035 0.00048 -0.00056
F34 0.00019 -0.00029 0.00009
F35 0.00014 -0.00082 0.00061
F36 0.00022 0.00450 -0.00218
Zn1 0.00026 0.00070 0.00023
Zn2 0.00137 0.00313 -0.00128
Zn3 -0.00120 -0.00157 -0.00107
Zn4 -0.00122 0.00293 -0.00082
Mg1 0.00004 -0.00147 0.00014
Mg2 0.00090 -0.00031 0.00175
Mg3 -0.01313 -0.01730 0.00526
Mg4 -0.00076 0.00143 0.00086
Ni1 0.00067 0.00305 -0.00097
Ni2 -0.00040 -0.02761 0.01923
Ni3 -0.00015 0.00108 0.00133
Ni4 -0.00033 -0.00128 -0.00004
Cs1 0.00059 0.00017 -0.00121
Cs2 -0.00026 -0.00173 -0.00025
Cs3 -0.00084 -0.00267 0.00015
Cs4 0.00015 0.00015 -0.00034
Cs5 0.00073 0.00173 0.00008
Cs6 -0.00024 0.00261 -0.00048
Cs7 -0.00033 -0.00448 -0.00086
Cs8 -0.00003 -0.00049 0.00063
Cs9 -0.00002 -0.00104 0.00020
Cs10 -0.00033 -0.00402 -0.00093
Cs11 0.00011 0.00040 0.00003
Cs12 -0.00034 0.00108 -0.00001

F22 moved by 0.00458 0.00127 0.01423; energy -141795.231156
F1 0.00079 0.00013 -0.00202
F2 0.00071 0.00048 0.00228
F3 0.00055 -0.00110 0.00034
F4 -0.00036 0.00007 0.00193
F5 -0.01451 0.00373 0.01988
F6 -0.00118 -0.00135 -0.00058
F7 0.00000 0.00041 0.00045
F8 0.00648 -0.00562 -0.00320
F9 0.00006 -0.00050 0.00063
F10 0.00005 -0.00002 0.00043
F11 -0.00050 -0.00098 0.00092
F12 -0.00005 -0.00003 0.00189
F13 -0.00012 0.00057 0.00055
F14 0.00005 -0.00034 0.00060
F15 -0.00888 -0.00864 -0.00427
F16 0.00069 -0.00012 -0.00101
F17 0.00015 0.00039 0.00072
F18 0.00093 0.00018 0.00116
F19 0.00034 0.00086 0.00212
F20 0.00971 0.00575 0.00264
F21 0.00022 0.00067 0.00026
F22 -0.01979 0.02336 -0.10500
F23 -0.00194 0.00074 0.00272
F24 0.00002 0.00050 0.00062
F25 0.00274 -0.00399 0.00449
F26 -0.00014 0.00041 0.00142
F27 -0.00051 0.00044 -0.00085
F28 -0.00028 -0.00103 -0.00078
F29 -0.00013 -0.00029 -0.00099
F30 0.00239 -0.00275 -0.00383
F31 0.00003 0.00020 0.00006
F32 0.00014 0.00043 -0.00132
F33 -0.00009 0.00042 0.00146
F34 0.00056 -0.00049 0.00191
F35 0.00076 -0.00069 -0.00037
F36 0.00918 0.00310 0.00524
Zn1 -0.00001 0.00060 -0.00223
Zn2 0.00050 0.00007 0.00104
Zn3 -0.00481 0.00205 -0.00165
Zn4 -0.00062 0.00150 0.00171
Mg1 0.00023 -0.00095 -0.00388
Mg2 -0.00186 -0.00199 -0.00344
Mg3 -0.00084 -0.00145 0.01953
Mg4 0.00008 0.00024 0.00005
Ni1 0.00042 0.00070 0.00045
Ni2 0.01446 -0.01899 0.05665
Ni3 -0.00052 0.00004 -0.00103
Ni4 0.00082 -0.00085 -0.00238
Cs1 0.00110 0.00104 -0.00187
Cs2 0.00092 0.00074 0.00110
Cs3 0.00081 -0.00004 0.00289
Cs4 0.00035 0.00035 -0.00108
Cs5 -0.00039 -0.00014 0.00182
Cs6 -0.00022 0.00154 0.00061
Cs7 0.00074 0.00049 0.00299
Cs8 0.00023 -0.00102 -0.00030
Cs9 -0.00027 -0.00109 -0.00321
Cs10 0.00094 0.00176 0.00413
Cs11 -0.00013 0.00017 -0.00161
Cs12 0.00000 0.00030 -0.00082

F22 moved by -0.00458 -0.00127 -0.01423; energy -141795.231128
F1 -0.00067 -0.00021 0.00191
F2 -0.00066 -0.00035 -0.00237
F3 -0.00052 0.00140 -0.00041
F4 0.00030 -0.00003 -0.00210
F5 0.01503 -0.00352 -0.02010
F6 0.00084 0.00149 0.00083
F7 -0.00017 -0.00036 0.00004
F8 -0.00674 0.00557 0.00318
F9 -0.00026 0.00050 -0.00109
F10 0.00047 0.00017 -0.00123
F11 0.00024 0.00072 -0.00147
F12 0.00028 -0.00012 -0.00209
F13 -0.00044 -0.00050 -0.00034
F14 0.00017 0.00020 -0.00111
F15 0.00887 0.00808 0.00448
F16 -0.00077 -0.00036 0.00196
F17 -0.00008 -0.00049 -0.00148
F18 -0.00109 -0.00031 -0.00118
F19 0.00001 -0.00079 -0.00238
F20 -0.00970 -0.00550 -0.00194
F21 -0.00045 -0.00091 -0.00025
F22 0.02141 -0.02608 0.11013
F23 0.00198 -0.00076 -0.00241
F24 0.00004 -0.00059 -0.00094
F25 -0.00294 0.00410 -0.00522
F26 0.00006 -0.00021 -0.00138
F27 0.00033 -0.00014 0.00121
F28 -0.00026 0.00083 0.00141
F29 0.00043 0.00011 0.00112
F30 -0.00194 0.00257 0.00417
F31 0.00042 0.00005 -0.00095
F32 -0.00057 -0.00020 0.00182
F33 0.00013 -0.00039 -0.00154
F34 -0.00052 0.00071 -0.00266
F35 -0.00095 0.00066 0.00094
F36 -0.00958 -0.00300 -0.00559
Zn1 -0.00004 -0.00059 0.00327
Zn2 0.00028 -0.00017 -0.00246
Zn3 0.00480 -0.00221 0.00220
Zn4 0.00046 -0.00136 -0.00276
Mg1 -0.00016 0.00080 0.00414
Mg2 0.00175 0.00207 0.00293
Mg3 0.00082 0.00169 -0.01971
Mg4 -0.00040 -0.00056 0.00110
Ni1 0.00032 -0.00060 -0.00065
Ni2 -0.01608 0.02183 -0.06158
Ni3 0.00002 -0.00023 0.00249
Ni4 -0.00098 0.00080 0.00207
Cs1 -0.00094 -0.00110 0.00211
Cs2 -0.00068 -0.00056 -0.00083
Cs3 -0.00089 0.00011 -0.00333
Cs4 -0.00026 -0.00025 0.00140
Cs5 0.00031 -0.00011 -0.00193
Cs6 0.00000 -0.00146 -0.00044
Cs7 -0.00070 -0.00047 -0.00324
Cs8 -0.00018 0.00130 0.00038
Cs9 0.00036 0.00115 0.00357
Cs10 -0.00061 -0.00196 -0.00429
Cs11 0.00022 -0.00037 0.00188
Cs12 -0.00010 -0.00007 0.00072

F23 moved by 0.01500 0.00000 0.00000; energy -141795.231248
F1 0.00030 -0.00018 0.00024
F2 -0.00042 0.00091 0.00171
F3 -0.00017 0.00014 0.00000
F4 -0.00331 0.00122 -0.01466
F5 0.00026 0.00016 -0.00049
F6 -0.00134 -0.00013 -0.00009
F7 0.00449 -0.00590 0.00638
F8 -0.00070 -0.00034 0.00000
F9 0.00020 -0.00053 -0.00019
F10 -0.00051 -0.00020 -0.00014
F11 -0.00057 -0.00117 -0.00019
F12 0.00248 -0.00645 0.00773
F13 -0.00058 0.00045 0.00066
F14 0.00029 0.00009 -0.00071
F15 0.00027 -0.00015 -0.00054
F16 0.00005 0.00038 0.00039
F17 0.00059 -0.00024 0.00017
F18 0.01279 0.00252 0.00095
F19 0.01489 0.00733 0.00257
F20 0.00208 0.00063 0.00010
F21 0.00114 -0.00035 0.00007
F22 -0.00039 0.00024 -0.00188
F23 -0.09164 0.02221 0.00848
F24 0.00025 0.00012 -0.00053
F25 0.00008 0.00000 -0.00052
F26 0.00548 -0.00404 -0.00195
F27 -0.00047 0.00037 0.00016
F28 -0.00018 -0.00108 -0.00016
F29 0.00011 -0.00021 -0.00013
F30 0.00116 0.00000 -0.00066
F31 0.00035 -0.00008 -0.00054
F32 -0.00004 0.00042 0.00008
F33 -0.01075 -0.00033 -0.00047
F34 0.00140 -0.00040 0.00018
F35 0.00136 -0.00012 0.00031
F36 -0.00045 -0.00010 0.00030
Zn1 -0.00063 0.00320 -0.00081
Zn2 0.00075 -0.00058 -0.00071
Zn3 0.00003 -0.00008 -0.00042
Zn4 -0.00089 0.00038 0.00011
Mg1 0.01894 0.00028 0.00498
Mg2 -0.00968 0.00041 -0.00023
Mg3 -0.00121 -0.00025 0.00096
Mg4 0.00021 -0.00012 0.00085
Ni1 0.00076 0.00078 -0.00010
Ni2 0.00064 -0.00022 0.00103
Ni3 -0.00107 0.00030 0.00067
Ni4 0.04594 -0.02209 -0.01498
Cs1 0.00024 0.00068 0.00116
Cs2 0.00089 0.00019 0.00061
Cs3 0.00321 -0.00018 0.00137
Cs4 0.00308 0.00144 -0.00096
Cs5 -0.00046 0.00035 -0.00043
Cs6 -0.00009 0.00008 0.00029
Cs7 0.00239 -0.00012 -0.00021
Cs8 0.00052 -0.00021 -0.00017
Cs9 -0.00217 -0.00048 0.00059
Cs10 0.00039 0.00002 0.00033
Cs11 -0.00021 -0.00066 -0.00028
Cs12 -0.00011 0.00168 -0.00029

F23 moved by -0.01500 0.00000 0.00000; energy -141795.231234
F1 -0.00014 0.00011 -0.00037
F2 0.00046 -0.00078 -0.00181
F3 0.00020 0.00015 -0.00008
F4 0.00345 -0.00122 0.01445
F5 -0.00014 0.00012 0.00069
F6 0.00100 0.00028 0.00036
F7 -0.00468 0.00603 -0.00596
F8 0.00049 0.00027 -0.00009
F9 -0.00040 0.00053 -0.00027
F10 0.00103 0.00035 -0.00067
F11 0.00031 0.00092 -0.00035
F12 -0.00228 0.00627 -0.00788
F13 0.00001 -0.00039 -0.00044
F14 -0.00008 -0.00023 0.00019
F15 -0.00029 -0.00025 0.00054
F16 -0.00013 -0.00088 0.00057
F17 -0.00052 0.00013 -0.00095
F18 -0.01318 -0.00267 -0.00095
F19 -0.01423 -0.00707 -0.00271
F20 -0.00224 -0.00045 0.00059
F21 -0.00138 0.00012 -0.00006
F22 0.00064 -0.00016 0.00196
F23 0.09443 -0.02514 -0.01079
F24 -0.00020 -0.00021 0.00019
F25 -0.00027 0.00003 -0.00018
F26 -0.00554 0.00431 0.00203
F27 0.00029 -0.00008 0.00021
F28 -0.00036 0.00086 0.00081
F29 0.00020 0.00002 0.00025
F30 -0.00062 -0.00026 0.00101
F31 0.00010 0.00033 -0.00037
F32 -0.00040 -0.00020 0.00042
F33 0.01085 0.00009 0.00025
F34 -0.00136 0.00063 -0.00094
F35 -0.00154 0.00008 0.00028
F36 0.00021 0.00026 -0.00056
Zn1 0.00059 -0.00321 0.00187
Zn2 0.00002 0.00050 -0.00072
Zn3 -0.00007 -0.00006 0.00099
Zn4 0.00072 -0.00019 -0.00116
Mg1 -0.01845 -0.00010 -0.00372
Mg2 0.00956 -0.00036 -0.00025
Mg3 0.00123 0.00048 -0.00123
Mg4 -0.00053 -0.00020 0.00031
Ni1 0.00000 -0.00069 -0.00012
Ni2 -0.00059 0.00000 -0.00075
Ni3 0.00058 -0.00049 0.00081
Ni4 -0.04967 0.02497 0.01648
Cs1 -0.00009 -0.00072 -0.00089
Cs2 -0.00052 -0.00003 -0.00067
Cs3 -0.00340 0.00020 -0.00200
Cs4 -0.00304 -0.00146 0.00132
Cs5 0.00036 -0.00061 0.00031
Cs6 -0.00013 0.00000 -0.00011
Cs7 -0.00232 0.00005 -0.00012
Cs8 -0.00048 0.00048 0.00028
Cs9 0.00226 0.00054 -0.00026
Cs10 -0.00004 -0.00004 -0.00043
Cs11 0.00031 0.00046 0.00053
Cs12 -0.00001 -0.00144 0.00018

F23 moved by 0.00323 0.01465 0.00000; energy -141795.231383
F1 0.00024 -0.00072 0.00055
F2 0.00059 -0.00036 0.00184
F3 0.00000 0.00065 0.00004
F4 0.00044 -0.00685 0.00072
F5 0.00013 -0.00037 0.00029
F6 -0.00016 0.00311 0.00151
F7 -0.00426 0.00162 -0.00279
F8 -0.00056 -0.00074 -0.00056
F9 -0.00006 0.00110 -0.00029
F10 0.00007 0.00098 -0.00119
F11 -0.00066 0.00149 -0.00014
F12 -0.00339 0.00016 -0.00474
F13 -0.00008 0.00236 0.00027
F14 0.00045 0.00187 -0.00095
F15 0.00012 -0.00083 -0.00054
F16 0.00009 0.00036 0.00083
F17 -0.00017 0.00011 -0.00088
F18 0.00063 -0.00501 -0.00140
F19 0.00798 0.00028 0.00124
F20 0.00039 -0.00142 -0.00032
F21 -0.00004 0.00155 -0.00027
F22 -0.00014 -0.00133 0.00058
F23 0.00334 -0.07666 -0.02970
F24 0.00040 0.00009 -0.00107
F25 -0.00012 -0.00019 -0.00006
F26 -0.00295 -0.00096 0.00082
F27 -0.00040 0.00185 -0.00008
F28 -0.00036 0.00076 0.00044
F29 0.00012 0.00031 -0.00003
F30 0.00052 -0.00022 0.00077
F31 0.00026 0.00073 -0.00080
F32 0.00011 0.00204 0.00040
F33 -0.00200 0.02331 0.01504
F34 0.00066 0.00072 -0.00108
F35 0.00020 0.00140 0.00134
F36 -0.00029 -0.00058 0.00045
Zn1 0.00086 -0.00213 0.00184
Zn2 -0.00015 -0.00328 -0.00163
Zn3 -0.00004 0.00036 -0.00067
Zn4 -0.00017 -0.00134 -0.00113
Mg1 0.00771 0.01855 0.01096
Mg2 -0.00032 0.00152 0.00106
Mg3 -0.00047 0.00167 -0.00034
Mg4 -0.00017 -0.00136 0.00136
Ni1 0.00067 -0.00332 -0.00042
Ni2 0.00028 0.00106 0.00005
Ni3 -0.00071 -0.00122 0.00158
Ni4 -0.01230 0.03060 0.00991
Cs1 0.00050 -0.00047 -0.00126
Cs2 0.00027 0.00208 -0.00006
Cs3 0.00055 0.00241 0.00021
Cs4 0.00124 0.00355 -0.00055
Cs5 -0.00006 -0.00052 0.00047
Cs6 -0.00006 -0.00066 0.00053
Cs7 0.00133 0.00471 -0.00127
Cs8 -0.00002 0.00069 0.00020
Cs9 0.00001 0.00146 0.00001
Cs10 0.00027 -0.00022 -0.00047
Cs11 -0.00070 -0.00206 -0.00059
Cs12 0.00036 -0.00268 -0.00001

F23 moved by -0.00323 -0.01465 0.00000; energy -141795.231387
F1 -0.00008 0.00064 -0.00069
F2 -0.00055 0.00048 -0.00195
F3 0.00004 -0.00037 -0.00011
F4 -0.00039 0.00689 -0.00116
F5 -0.00001 0.00065 -0.00009
F6 -0.00017 -0.00301 -0.00127
F7 0.00408 -0.00160 0.00332
F8 0.00034 0.00066 0.00046
F9 -0.00014 -0.00109 -0.00018
F10 0.00047 -0.00083 0.00039
F11 0.00042 -0.00173 -0.00040
F12 0.00363 -0.00023 0.00451
F13 -0.00048 -0.00231 -0.00006
F14 -0.00025 -0.00203 0.00046
F15 -0.00014 0.00042 0.00053
F16 -0.00018 -0.00085 0.00012
F17 0.00023 -0.00021 0.00009
F18 -0.00074 0.00493 0.00140
F19 -0.00758 -0.00025 -0.00147
F20 -0.00055 0.00159 0.00105
F21 -0.00019 -0.00180 0.00029
F22 0.00041 0.00140 -0.00049
F23 -0.00280 0.07585 0.02885
F24 -0.00035 -0.00017 0.00075
F25 -0.00007 0.00022 -0.00066
F26 0.00288 0.00109 -0.00078
F27 0.00022 -0.00155 0.00044
F28 -0.00017 -0.00096 0.00022
F29 0.00018 -0.00049 0.00016
F30 0.00002 -0.00004 -0.00040
F31 0.00019 -0.00048 -0.00010
F32 -0.00053 -0.00181 0.00009
F33 0.00192 -0.02261 -0.01461
F34 -0.00066 -0.00047 0.00031
F35 -0.00041 -0.00142 -0.00075
F36 0.00005 0.00073 -0.00071
Zn1 -0.00092 0.00210 -0.00078
Zn2 0.00095 0.00320 0.00022
Zn3 -0.00001 -0.00048 0.00126
Zn4 0.00001 0.00151 0.00007
Mg1 -0.00732 -0.01869 -0.01001
Mg2 0.00020 -0.00140 -0.00160
Mg3 0.00048 -0.00142 0.00004
Mg4 -0.00016 0.00105 -0.00022
Ni1 0.00004 0.00344 0.00020
Ni2 -0.00023 -0.00127 0.00023
Ni3 0.00025 0.00102 -0.00011
Ni4 0.01134 -0.03040 -0.00993
Cs1 -0.00034 0.00045 0.00152
Cs2 -0.00013 -0.00182 0.00004
Cs3 -0.00065 -0.00236 -0.00070
Cs4 -0.00137 -0.00384 0.00103
Cs5 -0.00004 0.00027 -0.00059
Cs6 -0.00016 0.00074 -0.00034
Cs7 -0.00115 -0.00447 0.00070
Cs8 0.00006 -0.00043 -0.00009
Cs9 0.00009 -0.00143 0.00036
Cs10 0.00007 0.00019 0.00038
Cs11 0.00078 0.00188 0.00084
Cs12 -0.00045 0.00293 -0.00009

F23 moved by 0.00458 0.00127 0.01423; energy -141795.231182
F1 0.00031 -0.00052 0.00192
F2 0.00130 0.00184 0.00394
F3 0.00015 0.00022 0.00077
F4 -0.01415 0.00350 0.02023
F5 -0.00043 0.00041 0.00176
F6 -0.00061 0.00226 -0.00024
F7 0.00310 -0.00312 -0.00204
F8 -0.00013 -0.00058 0.00167
F9 -0.00003 -0.00003 -0.00012
F10 -0.00024 -0.00045 0.00024
F11 -0.00032 -0.00069 -0.00191
F12 0.00632 -0.00950 0.00727
F13 -0.00026 0.00001 -0.00118
F14 0.00006 0.00022 -0.00015
F15 -0.00027 -0.00045 0.00105
F16 0.00030 0.00074 0.00136
F17 0.00068 -0.00052 0.00080
F18 0.00221 -0.00134 -0.00310
F19 0.00880 0.00360 -0.00243
F20 0.00039 -0.00038 -0.00039
F21 -0.00016 0.00001 -0.00105
F22 -0.00135 -0.00011 0.00253
F23 -0.01831 -0.03110 -0.09872
F24 -0.00005 -0.00041 0.00027
F25 -0.00002 -0.00004 0.00093
F26 -0.00059 -0.00001 -0.00330
F27 0.00026 -0.00009 0.00026
F28 -0.00026 0.00000 0.00003
F29 0.00018 -0.00004 0.00103
F30 0.00105 0.00069 0.00084
F31 0.00028 0.00020 0.00035
F32 -0.00061 -0.00027 0.00042
F33 -0.00342 0.01609 0.00300
F34 0.00070 -0.00025 -0.00090
F35 0.00035 0.00095 -0.00037
F36 -0.00007 -0.00004 0.00193
Zn1 -0.00103 0.00393 0.00030
Zn2 0.00006 -0.00105 -0.00027
Zn3 -0.00069 -0.00029 -0.00350
Zn4 -0.00076 -0.00068 -0.00113
Mg1 0.01674 0.00969 0.03769
Mg2 -0.00292 0.00024 0.00362
Mg3 0.00014 0.00036 -0.00202
Mg4 -0.00007 -0.00003 -0.00056
Ni1 0.00112 -0.00050 0.00148
Ni2 0.00043 0.00030 -0.00278
Ni3 -0.00047 0.00018 0.00023
Ni4 -0.00104 0.00822 0.02414
Cs1 0.00069 -0.00114 -0.00151
Cs2 0.00033 0.00039 0.00305
Cs3 0.00191 0.00060 0.00321
Cs4 0.00049 0.00020 0.00325
Cs5 -0.00022 0.00039 -0.00068
Cs6 -0.00006 0.00022 -0.00100
Cs7 0.00024 -0.00070 0.00316
Cs8 -0.00017 0.00056 -0.00280
Cs9 0.00001 0.00018 -0.00064
Cs10 0.00052 -0.00056 -0.00135
Cs11 -0.00057 -0.00115 0.00017
Cs12 0.00012 -0.00015 0.00122

F23 moved by -0.00458 -0.00127 -0.01423; energy -141795.231203
F1 -0.00016 0.00046 -0.00207
F2 -0.00124 -0.00169 -0.00402
F3 -0.00012 0.00008 -0.00085
F4 0.01366 -0.00335 -0.01994
F5 0.00055 -0.00013 -0.00156
F6 0.00028 -0.00214 0.00052
F7 -0.00327 0.00318 0.00263
F8 -0.00008 0.00052 -0.00177
F9 -0.00017 0.00003 -0.00035
F10 0.00076 0.00060 -0.00106
F11 0.00007 0.00045 0.00137
F12 -0.00597 0.00919 -0.00735
F13 -0.00031 0.00005 0.00141
F14 0.00016 -0.00036 -0.00038
F15 0.00025 0.00006 -0.00106
F16 -0.00038 -0.00126 -0.00040
F17 -0.00060 0.00041 -0.00159
F18 -0.00230 0.00125 0.00314
F19 -0.00841 -0.00352 0.00213
F20 -0.00056 0.00056 0.00113
F21 -0.00006 -0.00026 0.00107
F22 0.00165 0.00019 -0.00247
F23 0.01628 0.02946 0.09462
F24 0.00010 0.00032 -0.00062
F25 -0.00017 0.00008 -0.00166
F26 0.00055 0.00018 0.00331
F27 -0.00044 0.00038 0.00011
F28 -0.00028 -0.00020 0.00064
F29 0.00012 -0.00015 -0.00090
F30 -0.00053 -0.00097 -0.00046
F31 0.00017 0.00005 -0.00126
F32 0.00018 0.00049 0.00008
F33 0.00336 -0.01593 -0.00315
F34 -0.00065 0.00049 0.00011
F35 -0.00056 -0.00098 0.00099
F36 -0.00016 0.00020 -0.00220
Zn1 0.00097 -0.00391 0.00078
Zn2 0.00072 0.00098 -0.00118
Zn3 0.00064 0.00013 0.00409
Zn4 0.00061 0.00088 0.00005
Mg1 -0.01420 -0.00820 -0.03294
Mg2 0.00279 -0.00014 -0.00418
Mg3 -0.00012 -0.00013 0.00172
Mg4 -0.00025 -0.00028 0.00173
Ni1 -0.00039 0.00061 -0.00172
Ni2 -0.00039 -0.00053 0.00308
Ni3 -0.00002 -0.00037 0.00127
Ni4 0.00101 -0.00840 -0.02467
Cs1 -0.00053 0.00109 0.00179
Cs2 -0.00024 -0.00008 -0.00306
Cs3 -0.00228 -0.00065 -0.00410
Cs4 -0.00039 -0.00009 -0.00295
Cs5 0.00012 -0.00065 0.00055
Cs6 -0.00016 -0.00014 0.00118
Cs7 -0.00016 0.00066 -0.00352
Cs8 0.00021 -0.00027 0.00290
Cs9 0.00007 -0.00013 0.00102
Cs10 -0.00018 0.00055 0.00126
Cs11 0.00066 0.00095 0.00010
Cs12 -0.00022 0.00039 -0.00133

F24 moved by 0.01500 0.00000 0.00000; energy -141795.231246
F1 -0.00002 0.00095 0.00027
F2 0.00082 0.00068 -0.00071
F3 -0.00036 -0.00146 0.00012
F4 -0.00058 0.00156 -0.00121
F5 -0.00116 0.00064 0.00008
F6 0.00045 -0.00002 -0.00070
F7 -0.00019 0.00022 0.00037
F8 0.00015 0.00005 -0.00004
F9 0.00530 0.00366 0.00202
F10 0.01594 -0.00593 -0.00556
F11 0.00095 -0.00016 -0.00023
F12 0.00214 -0.00047 -0.00062
F13 -0.00021 -0.00028 0.00000
F14 -0.01049 0.00054 -0.00025
F15 -0.00004 0.00009 -0.00012
F16 0.00130 -0.00056 0.00111
F17 0.01327 -0.00221 -0.00159
F18 -0.00067 0.00010 0.00037
F19 0.00056 -0.00015 0.00018
F20 -0.00018 0.00017 0.00062
F21 -0.00001 -0.00016 0.00012
F22 0.00003 -0.00027 0.00009
F23 0.00026 0.00032 -0.00004
F24 -0.09192 -0.01953 -0.01413
F25 0.00037 -0.00018 -0.00094
F26 -0.00042 0.00005 0.00056
F27 0.00037 -0.00041 0.00080
F28 -0.00101 -0.00017 0.00092
F29 0.00259 -0.00286 0.00984
F30 -0.00038 0.00040 0.00113
F31 -0.00287 0.01136 -0.00979
F32 0.00005 0.00014 -0.00013
F33 0.00000 0.00044 -0.00010
F34 0.00484 -0.00144 0.00794
F35 -0.00045 -0.00015 0.00045
F36 0.00144 0.00026 -0.00016
Zn1 -0.01034 -0.00033 0.00050
Zn2 -0.00030 0.00031 -0.00076
Zn3 -0.00107 -0.00040 0.00045
Zn4 -0.00042 -0.00052 -0.00389
Mg1 -0.00110 -0.00067 0.00087
Mg2 -0.00004 0.00005 -0.00081
Mg3 0.00086 -0.00062 -0.00068
Mg4 0.01831 -0.00455 0.00342
Ni1 0.00026 0.00017 -0.00007
Ni2 -0.00004 -0.00021 0.00037
Ni3 0.04562 0.02499 0.01043
Ni4 0.00074 -0.00077 0.00016
Cs1 0.00065 -0.00153 0.00027
Cs2 -0.00021 0.00033 -0.00062
Cs3 -0.00033 -0.00015 -0.00036
Cs4 0.00227 0.00019 0.00018
Cs5 0.00057 0.00001 -0.00005
Cs6 -0.00233 0.00002 0.00079
Cs7 -0.00004 -0.00006 -0.00018
Cs8 0.00092 -0.00034 0.00055
Cs9 0.00325 -0.00139 0.00131
Cs10 0.00314 0.00008 -0.00179
Cs11 -0.00051 0.00062 0.00045
Cs12 0.00027 -0.00046 -0.00124

F24 moved by -0.01500 0.00000 0.00000; energy -141795.231231
F1 0.00017 -0.00101 -0.00040
F2 -0.00076 -0.00054 0.00060
F3 0.00038 0.00176 -0.00020
F4 0.00051 -0.00151 0.00103
F5 0.00128 -0.00038 0.00011
F6 -0.00079 0.00017 0.00097
F7 0.00001 -0.00016 0.00013
F8 -0.00036 -0.00012 -0.00006
F9 -0.00547 -0.00374 -0.00252
F10 -0.01509 0.00587 0.00465
F11 -0.00121 -0.00009 -0.00034
F12 -0.00191 0.00033 0.00039
F13 -0.00035 0.00035 0.00021
F14 0.01077 -0.00041 -0.00013
F15 0.00001 -0.00049 0.00012
F16 -0.00137 0.00006 -0.00014
F17 -0.01343 0.00211 0.00083
F18 0.00051 -0.00024 -0.00038
F19 -0.00022 0.00021 -0.00044
F20 0.00002 0.00001 0.00009
F21 -0.00022 -0.00008 -0.00010
F22 0.00024 0.00033 -0.00001
F23 -0.00019 -0.00035 0.00033
F24 0.09472 0.02320 0.01468
F25 -0.00056 0.00021 0.00023
F26 0.00034 0.00014 -0.00053
F27 -0.00055 0.00070 -0.00043
F28 0.00047 -0.00004 -0.00026
F29 -0.00232 0.00264 -0.00964
F30 0.00091 -0.00066 -0.00075
F31 0.00350 -0.01106 0.00891
F32 -0.00048 0.00008 0.00063
F33 0.00004 -0.00042 0.00002
F34 -0.00482 0.00170 -0.00882
F35 0.00025 0.00013 0.00015
F36 -0.00166 -0.00010 -0.00008
Zn1 0.01027 0.00031 0.00063
Zn2 0.00107 -0.00039 -0.00068
Zn3 0.00102 0.00024 0.00012
Zn4 0.00026 0.00070 0.00282
Mg1 0.00117 0.00051 -0.00058
Mg2 -0.00006 0.00004 0.00029
Mg3 -0.00083 0.00086 0.00038
Mg4 -0.01824 0.00328 -0.00196
Ni1 0.00048 -0.00008 -0.00014
Ni2 0.00008 -0.00001 -0.00010
Ni3 -0.04967 -0.02834 -0.01030
Ni4 -0.00091 0.00074 -0.00048
Cs1 -0.00049 0.00147 -0.00001
Cs2 0.00032 -0.00003 0.00063
Cs3 0.00023 0.00022 -0.00011
Cs4 -0.00216 -0.00008 0.00011
Cs5 -0.00066 -0.00027 -0.00007
Cs6 0.00209 0.00007 -0.00063
Cs7 0.00010 -0.00003 -0.00013
Cs8 -0.00061 0.00075 -0.00037
Cs9 -0.00325 0.00160 -0.00101
Cs10 -0.00284 -0.00007 0.00181
Cs11 0.00061 -0.00081 -0.00019
Cs12 -0.00038 0.00070 0.00113

F24 moved by 0.00323 0.01465 0.00000; energy -141795.230951
F1 0.00025 0.00148 0.00010
F2 -0.00042 0.00203 0.00010
F3 -0.00161 0.00367 -0.00103
F4 0.00106 0.00256 -0.00234
F5 -0.00040 0.00309 0.00204
F6 -0.00003 -0.00062 0.00034
F7 -0.00018 0.00081 -0.00022
F8 -0.00049 0.00100 0.00001
F9 0.00524 0.00026 0.00192
F10 -0.00261 -0.00250 0.00030
F11 0.00047 -0.00046 0.00069
F12 0.00074 -0.00207 -0.00066
F13 -0.00042 -0.00045 0.00055
F14 -0.00235 0.02265 0.01403
F15 0.00040 0.00137 -0.00004
F16 -0.00022 -0.00132 0.00113
F17 0.00524 -0.00599 -0.00245
F18 -0.00006 0.00024 -0.00089
F19 -0.00015 0.00084 -0.00098
F20 -0.00007 0.00056 0.00032
F21 0.00000 0.00030 0.00003
F22 0.00007 0.00033 0.00060
F23 0.00024 0.00014 -0.00033
F24 -0.03980 -0.12506 -0.00515
F25 -0.00023 0.00176 -0.00031
F26 0.00008 0.00162 -0.00029
F27 -0.00034 -0.00027 0.00007
F28 -0.00018 -0.00067 0.00059
F29 -0.00198 -0.00313 -0.00298
F30 0.00034 -0.00068 0.00125
F31 0.00959 0.02016 -0.01585
F32 -0.00011 -0.00048 -0.00004
F33 0.00030 0.00161 0.00000
F34 0.00212 -0.00464 0.00483
F35 -0.00032 -0.00056 0.00042
F36 0.00026 0.00145 0.00076
Zn1 -0.00299 0.00376 -0.00102
Zn2 0.00058 0.00116 -0.00098
Zn3 0.00056 -0.00391 0.00023
Zn4 0.00014 0.00214 -0.00061
Mg1 -0.00037 -0.00131 0.00150
Mg2 -0.00002 -0.00122 0.00047
Mg3 -0.00030 -0.00151 -0.00155
Mg4 -0.00510 0.03478 -0.00416
Ni1 0.00012 0.00064 -0.00064
Ni2 0.00058 -0.00253 -0.00082
Ni3 0.03254 0.04743 0.00990
Ni4 -0.00021 -0.00188 0.00137
Cs1 -0.00069 -0.00437 0.00018
Cs2 -0.00003 0.00077 -0.00021
Cs3 -0.00003 -0.00020 -0.00050
Cs4 0.00055 0.00318 0.00047
Cs5 0.00031 -0.00099 0.00129
Cs6 -0.00132 -0.00019 0.00137
Cs7 0.00003 -0.00063 -0.00008
Cs8 0.00019 0.00237 0.00001
Cs9 -0.00029 0.00282 0.00007
Cs10 0.00085 0.00306 -0.00045
Cs11 0.00086 -0.00184 -0.00052
Cs12 -0.00042 -0.00057 -0.00184

F24 moved by -0.00323 -0.01465 0.00000; energy -141795.230921
F1 -0.00009 -0.00155 -0.00022
F2 0.00047 -0.00189 -0.00019
F3 0.00164 -0.00336 0.00096
F4 -0.00109 -0.00248 0.00212
F5 0.00051 -0.00277 -0.00179
F6 -0.00030 0.00077 -0.00008
F7 0.00000 -0.00075 0.00071
F8 0.00027 -0.00107 -0.00010
F9 -0.00548 -0.00019 -0.00241
F10 0.00303 0.00270 -0.00107
F11 -0.00073 0.00023 -0.00123
F12 -0.00051 0.00188 0.00044
F13 -0.00015 0.00052 -0.00034
F14 0.00261 -0.02342 -0.01499
F15 -0.00043 -0.00176 0.00005
F16 0.00014 0.00082 -0.00016
F17 -0.00512 0.00590 0.00168
F18 -0.00011 -0.00038 0.00086
F19 0.00050 -0.00077 0.00071
F20 -0.00010 -0.00039 0.00039
F21 -0.00023 -0.00053 -0.00002
F22 0.00019 -0.00028 -0.00051
F23 -0.00017 -0.00018 0.00061
F24 0.04218 0.13075 0.00524
F25 0.00004 -0.00172 -0.00039
F26 -0.00016 -0.00141 0.00031
F27 0.00015 0.00057 0.00029
F28 -0.00036 0.00048 0.00006
F29 0.00222 0.00298 0.00299
F30 0.00019 0.00040 -0.00087
F31 -0.00946 -0.02045 0.01538
F32 -0.00032 0.00071 0.00054
F33 -0.00026 -0.00158 -0.00009
F34 -0.00203 0.00490 -0.00558
F35 0.00012 0.00053 0.00018
F36 -0.00049 -0.00130 -0.00099
Zn1 0.00294 -0.00375 0.00206
Zn2 0.00020 -0.00125 -0.00045
Zn3 -0.00060 0.00376 0.00033
Zn4 -0.00029 -0.00194 -0.00043
Mg1 0.00043 0.00117 -0.00120
Mg2 -0.00008 0.00131 -0.00097
Mg3 0.00031 0.00176 0.00123
Mg4 0.00642 -0.03773 0.00622
Ni1 0.00062 -0.00055 0.00041
Ni2 -0.00051 0.00230 0.00108
Ni3 -0.03669 -0.05016 -0.00966
Ni4 0.00004 0.00184 -0.00166
Cs1 0.00085 0.00431 0.00008
Cs2 0.00014 -0.00045 0.00021
Cs3 -0.00006 0.00028 0.00003
Cs4 -0.00047 -0.00306 -0.00014
Cs5 -0.00041 0.00072 -0.00141
Cs6 0.00111 0.00025 -0.00119
Cs7 0.00003 0.00054 -0.00023
Cs8 0.00000 -0.00198 0.00012
Cs9 0.00028 -0.00259 0.00023
Cs10 -0.00050 -0.00306 0.00033
Cs11 -0.00078 0.00162 0.00078
Cs12 0.00033 0.00078 0.00174

F24 moved by 0.00458 0.00127 0.01423; energy -141795.231392
F1 0.00022 0.00065 -0.00005
F2 0.00046 0.00043 -0.00141
F3 -0.00003 -0.00102 -0.00113
F4 -0.00071 -0.00050 -0.00105
F5 -0.00056 0.00210 -0.00014
F6 -0.00078 0.00029 0.00286
F7 -0.00001 -0.00002 0.00111
F8 -0.00005 0.00006 0.00006
F9 0.00394 0.00260 -0.00165
F10 0.00293 -0.00103 -0.00480
F11 0.00017 0.00056 0.00092
F12 0.00065 -0.00102 -0.00094
F13 -0.00059 0.00041 0.00154
F14 -0.00343 0.01646 0.00297
F15 -0.00005 0.00009 0.00003
F16 0.00017 -0.00052 0.00183
F17 0.00494 -0.00277 -0.00436
F18 0.00010 -0.00089 0.00080
F19 0.00029 -0.00011 0.00026
F20 -0.00006 0.00014 0.00129
F21 -0.00004 -0.00014 0.00071
F22 0.00013 0.00080 0.00080
F23 -0.00022 -0.00071 0.00069
F24 -0.04327 -0.01840 -0.06098
F25 0.00012 0.00002 -0.00154
F26 -0.00016 0.00005 0.00026
F27 0.00067 -0.00049 0.00167
F28 -0.00086 -0.00048 0.00240
F29 0.00749 -0.00473 0.01231
F30 0.00058 0.00094 0.00160
F31 -0.00814 -0.00781 -0.00499
F32 -0.00046 -0.00029 0.00147
F33 -0.00008 0.00024 0.00004
F34 0.00739 -0.00010 0.00598
F35 0.00034 0.00041 0.00250
F36 0.00026 0.00123 -0.00063
Zn1 -0.00492 0.00020 0.00204
Zn2 0.00032 0.00000 -0.00373
Zn3 -0.00049 -0.00064 0.00141
Zn4 -0.00169 -0.00093 -0.00641
Mg1 0.00012 0.00034 0.00091
Mg2 -0.00031 0.00037 -0.00152
Mg3 -0.00009 -0.00124 -0.00122
Mg4 0.00733 -0.00184 0.01648
Ni1 0.00086 -0.00005 -0.00263
Ni2 0.00053 -0.00130 0.00056
Ni3 0.02542 0.01902 0.02496
Ni4 0.00013 0.00058 -0.00063
Cs1 0.00013 -0.00105 0.00156
Cs2 -0.00017 0.00034 -0.00183
Cs3 0.00004 -0.00026 -0.00172
Cs4 -0.00004 0.00069 0.00452
Cs5 0.00013 0.00092 -0.00103
Cs6 -0.00087 0.00063 0.00120
Cs7 0.00012 -0.00003 -0.00099
Cs8 0.00028 -0.00020 0.00270
Cs9 0.00168 -0.00074 0.00311
Cs10 0.00021 0.00032 0.00336
Cs11 0.00028 -0.00065 0.00040
Cs12 -0.00041 -0.00091 -0.00194

F24 moved by -0.00458 -0.00127 -0.01423; energy -141795.231393
F1 -0.00007 -0.00072 -0.00009
F2 -0.00040 -0.00029 0.00131
F3 0.00005 0.00133 0.00105
F4 0.00064 0.00054 0.00089
F5 0.00068 -0.00181 0.00034
F6 0.00045 -0.00016 -0.00259
F7 -0.00017 0.00007 -0.00061
F8 -0.00017 -0.00013 -0.00017
F9 -0.00414 -0.00261 0.00124
F10 -0.00251 0.00121 0.00400
F11 -0.00042 -0.00081 -0.00144
F12 -0.00042 0.00086 0.00073
F13 0.00003 -0.00036 -0.00132
F14 0.00371 -0.01676 -0.00341
F15 0.00003 -0.00048 -0.00004
F16 -0.00025 0.00003 -0.00087
F17 -0.00482 0.00266 0.00359
F18 -0.00027 0.00076 -0.00081
F19 0.00005 0.00017 -0.00052
F20 -0.00010 0.00004 -0.00057
F21 -0.00020 -0.00010 -0.00069
F22 0.00013 -0.00072 -0.00072
F23 0.00029 0.00069 -0.00039
F24 0.04461 0.02002 0.06084
F25 -0.00031 0.00002 0.00082
F26 0.00008 0.00015 -0.00022
F27 -0.00084 0.00078 -0.00130
F28 0.00031 0.00027 -0.00173
F29 -0.00698 0.00438 -0.01191
F30 -0.00004 -0.00119 -0.00123
F31 0.00862 0.00816 0.00394
F32 0.00003 0.00050 -0.00097
F33 0.00012 -0.00021 -0.00011
F34 -0.00751 0.00030 -0.00684
F35 -0.00055 -0.00043 -0.00190
F36 -0.00049 -0.00107 0.00037
Zn1 0.00490 -0.00019 -0.00103
Zn2 0.00046 -0.00007 0.00230
Zn3 0.00044 0.00048 -0.00083
Zn4 0.00151 0.00111 0.00530
Mg1 -0.00006 -0.00049 -0.00065
Mg2 0.00021 -0.00028 0.00099
Mg3 0.00010 0.00147 0.00093
Mg4 -0.00746 0.00114 -0.01528
Ni1 -0.00013 0.00016 0.00239
Ni2 -0.00048 0.00107 -0.00028
Ni3 -0.02757 -0.02051 -0.02373
Ni4 -0.00030 -0.00062 0.00030
Cs1 0.00003 0.00098 -0.00130
Cs2 0.00028 -0.00004 0.00183
Cs3 -0.00013 0.00032 0.00126
Cs4 0.00027 -0.00057 -0.00462
Cs5 -0.00022 -0.00116 0.00092
Cs6 0.00064 -0.00054 -0.00100
Cs7 -0.00006 -0.00006 0.00068
Cs8 -0.00012 0.00055 -0.00256
Cs9 -0.00162 0.00086 -0.00275
Cs10 0.00000 -0.00029 -0.00321
Cs11 -0.00019 0.00044 -0.00015
Cs12 0.00031 0.00115 0.00182

F25 moved by 0.01500 0.00000 0.00000; energy -141795.231356
F1 0.00358 0.00052 -0.00116
F2 0.01077 0.00818 0.01231
F3 0.01073 -0.01453 0.00035
F4 0.00143 -0.00043 -0.00034
F5 0.00483 -0.00547 0.00285
F6 -0.00027 0.00003 0.00019
F7 0.00001 0.00004 -0.00033
F8 -0.00698 0.00015 -0.01656
F9 -0.00061 0.00161 -0.00099
F10 -0.00038 -0.00059 -0.00012
F11 -0.00050 -0.00049 -0.00022
F12 -0.00015 0.00070 0.00016
F13 -0.00002 -0.00021 0.00059
F14 0.00147 0.00030 0.00000
F15 0.00469 0.00082 0.00616
F16 -0.00010 0.00025 0.00056
F17 -0.00026 0.00021 -0.00026
F18 -0.00001 -0.00022 -0.00033
F19 -0.00042 0.00035 0.00061
F20 0.00049 0.00014 0.00087
F21 -0.00038 0.00000 0.00024
F22 -0.00159 -0.00187 0.00376
F23 0.00021 -0.00008 0.00017
F24 0.00049 -0.00028 -0.00007
F25 -0.07697 -0.00215 0.00371
F26 -0.00041 -0.00016 -0.00166
F27 -0.00025 0.00008 0.00023
F28 -0.00030 -0.00023 0.00027
F29 0.00004 -0.00069 -0.00048
F30 0.00090 -0.00065 0.00045
F31 0.00168 0.00052 -0.00019
F32 -0.00010 0.00022 0.00058
F33 0.00134 -0.00047 -0.00022
F34 -0.00005 -0.00003 -0.00062
F35 0.00004 0.00004 0.00024
F36 -0.00702 0.01350 -0.00971
Zn1 0.00116 -0.00050 0.00076
Zn2 0.00042 -0.00011 -0.00097
Zn3 0.03110 0.00224 -0.00417
Zn4 -0.00006 0.00041 -0.00032
Mg1 -0.00165 -0.00148 -0.00334
Mg2 0.00054 -0.00016 0.00003
Mg3 -0.00399 0.00126 -0.00238
Mg4 -0.00202 0.00351 -0.00031
Ni1 0.00042 0.00028 -0.00051
Ni2 0.02169 -0.00361 0.00678
Ni3 -0.00087 -0.00074 0.00068
Ni4 -0.00077 0.00045 0.00072
Cs1 0.00296 0.00019 -0.00028
Cs2 0.00008 0.00024 -0.00021
Cs3 0.00000 -0.00042 0.00069
Cs4 -0.00020 0.00023 0.00021
Cs5 -0.00156 0.00019 0.00073
Cs6 0.00218 -0.00004 -0.00003
Cs7 0.00057 -0.00029 -0.00065
Cs8 -0.00147 -0.00068 0.00026
Cs9 0.00227 0.00011 0.00017
Cs10 0.00070 0.00036 -0.00018
Cs11 0.00267 -0.00043 0.00078
Cs12 -0.00013 -0.00009 0.00052

F25 moved by -0.01500 0.00000 0.00000; energy -141795.231340
F1 -0.00336 -0.00058 0.00101
F2 -0.01091 -0.00828 -0.01270
F3 -0.01089 0.01519 -0.00041
F4 -0.00151 0.00045 0.00015
F5 -0.00473 0.00570 -0.00257
F6 -0.00007 0.00011 0.00007
F7 -0.00019 0.00002 0.00082
F8 0.00700 -0.00021 0.01659
F9 0.00039 -0.00160 0.00052
F10 0.00092 0.00074 -0.00069
F11 0.00025 0.00025 -0.00032
F12 0.00039 -0.00086 -0.00038
F13 -0.00054 0.00027 -0.00038
F14 -0.00126 -0.00041 -0.00053
F15 -0.00473 -0.00125 -0.00608
F16 0.00003 -0.00075 0.00040
F17 0.00033 -0.00031 -0.00052
F18 -0.00017 0.00008 0.00032
F19 0.00078 -0.00028 -0.00088
F20 -0.00066 0.00003 -0.00016
F21 0.00014 -0.00024 -0.00023
F22 0.00181 0.00194 -0.00368
F23 -0.00014 0.00004 0.00012
F24 -0.00044 0.00020 -0.00026
F25 0.08059 0.00307 -0.00610
F26 0.00031 0.00035 0.00170
F27 0.00008 0.00022 0.00013
F28 -0.00024 0.00004 0.00039
F29 0.00027 0.00052 0.00062
F30 -0.00037 0.00040 -0.00008
F31 -0.00125 -0.00024 -0.00071
F32 -0.00034 0.00000 -0.00009
F33 -0.00129 0.00049 0.00011
F34 0.00008 0.00027 -0.00016
F35 -0.00024 -0.00006 0.00035
F36 0.00702 -0.01346 0.00951
Zn1 -0.00122 0.00050 0.00030
Zn2 0.00036 0.00002 -0.00045
Zn3 -0.03546 -0.00321 0.00636
Zn4 -0.00011 -0.00024 -0.00076
Mg1 0.00170 0.00137 0.00367
Mg2 -0.00063 0.00025 -0.00054
Mg3 0.00403 -0.00101 0.00207
Mg4 0.00169 -0.00388 0.00148
Ni1 0.00032 -0.00018 0.00030
Ni2 -0.02168 0.00326 -0.00625
Ni3 0.00041 0.00052 0.00081
Ni4 0.00063 -0.00048 -0.00101
Cs1 -0.00223 -0.00018 0.00041
Cs2 0.00003 0.00007 0.00021
Cs3 -0.00010 0.00048 -0.00114
Cs4 0.00029 -0.00013 0.00011
Cs5 0.00146 -0.00045 -0.00087
Cs6 -0.00240 0.00012 0.00020
Cs7 -0.00052 0.00021 0.00036
Cs8 0.00150 0.00097 -0.00018
Cs9 -0.00218 -0.00005 0.00018
Cs10 -0.00035 -0.00040 0.00008
Cs11 -0.00263 0.00027 -0.00058
Cs12 0.00003 0.00032 -0.00061

F25 moved by 0.00323 0.01465 0.00000; energy -141795.231422
F1 0.00109 -0.00107 -0.00032
F2 0.00665 0.00133 0.00604
F3 -0.00376 -0.00145 0.00113
F4 -0.00010 -0.00053 0.00042
F5 -0.00473 0.00196 -0.00105
F6 -0.00007 0.00085 -0.00003
F7 -0.00004 -0.00051 0.00018
F8 -0.00070 -0.00652 -0.00086
F9 0.00112 0.00281 -0.00170
F10 -0.00010 0.00159 -0.00095
F11 -0.00007 0.00052 -0.00072
F12 0.00044 0.00119 0.00017
F13 -0.00047 0.00044 -0.00039
F14 -0.00009 0.00071 -0.00046
F15 -0.00054 -0.00441 0.00197
F16 -0.00020 0.00180 0.00097
F17 0.00045 0.00220 -0.00063
F18 -0.00037 -0.00052 0.00046
F19 0.00021 -0.00090 0.00047
F20 -0.00011 -0.00048 0.00017
F21 0.00007 -0.00050 -0.00038
F22 -0.00192 -0.00129 -0.00272
F23 0.00006 -0.00023 0.00011
F24 -0.00006 0.00169 -0.00024
F25 -0.01944 -0.06615 0.03348
F26 0.00010 -0.00133 -0.00044
F27 -0.00052 0.00054 0.00098
F28 -0.00025 0.00031 0.00014
F29 -0.00052 0.00104 0.00045
F30 -0.00004 0.00084 -0.00027
F31 0.00103 0.00112 -0.00052
F32 0.00043 0.00057 0.00118
F33 0.00002 -0.00107 -0.00019
F34 0.00048 0.00197 -0.00062
F35 -0.00023 0.00062 0.00038
F36 0.00773 0.01840 -0.01365
Zn1 -0.00028 -0.00318 0.00147
Zn2 0.00034 -0.00132 -0.00137
Zn3 0.01417 0.01384 -0.00458
Zn4 0.00053 -0.00152 -0.00078
Mg1 -0.00085 0.00022 -0.00196
Mg2 -0.00007 0.00138 -0.00019
Mg3 0.00108 0.00148 0.00106
Mg4 0.00082 -0.00226 0.00067
Ni1 0.00010 -0.00060 0.00017
Ni2 -0.00118 0.02844 -0.02208
Ni3 -0.00131 -0.00293 0.00119
Ni4 0.00009 0.00123 -0.00025
Cs1 0.00061 0.00258 -0.00027
Cs2 0.00001 -0.00035 0.00009
Cs3 -0.00057 -0.00020 0.00112
Cs4 0.00032 -0.00088 0.00010
Cs5 -0.00014 0.00053 -0.00048
Cs6 0.00063 0.00459 0.00131
Cs7 0.00015 0.00100 -0.00015
Cs8 -0.00071 -0.00167 -0.00006
Cs9 0.00020 0.00488 0.00122
Cs10 0.00026 -0.00251 0.00046
Cs11 0.00039 0.00172 0.00027
Cs12 -0.00018 0.00001 0.00048

F25 moved by -0.00323 -0.01465 0.00000; energy -141795.231420
F1 -0.00092 0.00101 0.00017
F2 -0.00663 -0.00116 -0.00612
F3 0.00379 0.00161 -0.00118
F4 0.00005 0.00058 -0.00059
F5 0.00483 -0.00165 0.00128
F6 -0.00026 -0.00070 0.00030
F7 -0.00014 0.00056 0.00031
F8 0.00055 0.00640 0.00053
F9 -0.00130 -0.00277 0.00119
F10 0.00062 -0.00144 0.00013
F11 -0.00019 -0.00076 0.00017
F12 -0.00022 -0.00133 -0.00039
F13 -0.00010 -0.00038 0.00060
F14 0.00032 -0.00086 -0.00005
F15 0.00047 0.00396 -0.00201
F16 0.00011 -0.00226 0.00001
F17 -0.00038 -0.00229 -0.00016
F18 0.00020 0.00039 -0.00048
F19 0.00013 0.00096 -0.00073
F20 -0.00005 0.00065 0.00054
F21 -0.00030 0.00026 0.00040
F22 0.00219 0.00142 0.00279
F23 0.00001 0.00021 0.00018
F24 0.00012 -0.00177 -0.00008
F25 0.01958 0.06665 -0.03545
F26 -0.00018 0.00152 0.00048
F27 0.00033 -0.00025 -0.00060
F28 -0.00028 -0.00051 0.00052
F29 0.00081 -0.00122 -0.00031
F30 0.00057 -0.00108 0.00064
F31 -0.00056 -0.00088 -0.00039
F32 -0.00085 -0.00035 -0.00066
F33 0.00002 0.00109 0.00011
F34 -0.00045 -0.00173 -0.00016
F35 0.00003 -0.00064 0.00021
F36 -0.00825 -0.01877 0.01389
Zn1 0.00024 0.00316 -0.00038
Zn2 0.00045 0.00122 -0.00009
Zn3 -0.01475 -0.01383 0.00535
Zn4 -0.00068 0.00169 -0.00029
Mg1 0.00091 -0.00038 0.00222
Mg2 -0.00002 -0.00129 -0.00032
Mg3 -0.00104 -0.00126 -0.00133
Mg4 -0.00114 0.00198 0.00048
Ni1 0.00063 0.00070 -0.00040
Ni2 0.00156 -0.02879 0.02320
Ni3 0.00080 0.00274 0.00030
Ni4 -0.00026 -0.00127 -0.00007
Cs1 -0.00043 -0.00261 0.00051
Cs2 0.00010 0.00065 -0.00008
Cs3 0.00048 0.00024 -0.00157
Cs4 -0.00023 0.00099 0.00022
Cs5 0.00004 -0.00076 0.00036
Cs6 -0.00078 -0.00407 -0.00093
Cs7 -0.00009 -0.00107 -0.00015
Cs8 0.00076 0.00192 0.00016
Cs9 -0.00003 -0.00519 -0.00108
Cs10 0.00007 0.00247 -0.00057
Cs11 -0.00031 -0.00190 -0.00004
Cs12 0.00008 0.00022 -0.00058

F25 moved by 0.00458 0.00127 0.01423; energy -141795.231143
F1 0.00069 0.00000 -0.00161
F2 0.00806 0.00504 0.00248
F3 0.00189 -0.00246 -0.00357
F4 0.00002 0.00038 0.00008
F5 0.00683 -0.00558 -0.00293
F6 -0.00005 -0.00044 0.00095
F7 -0.00043 0.00006 0.00214
F8 -0.01417 0.00308 0.01634
F9 -0.00109 -0.00142 -0.00092
F10 0.00018 -0.00088 -0.00148
F11 -0.00047 -0.00093 0.00091
F12 0.00042 0.00069 0.00010
F13 0.00026 -0.00055 0.00231
F14 0.00100 -0.00069 -0.00079
F15 0.00921 0.00305 0.00553
F16 -0.00031 -0.00008 0.00094
F17 0.00038 0.00027 -0.00192
F18 -0.00019 0.00033 0.00139
F19 0.00037 0.00083 0.00197
F20 0.00062 0.00030 0.00235
F21 -0.00026 -0.00010 0.00190
F22 0.00266 -0.00409 0.00501
F23 -0.00007 0.00028 0.00147
F24 -0.00040 0.00020 -0.00116
F25 -0.02037 0.02743 -0.10831
F26 -0.00192 0.00084 0.00249
F27 -0.00012 0.00071 0.00096
F28 -0.00055 -0.00021 0.00114
F29 -0.00008 -0.00020 -0.00076
F30 0.00085 -0.00124 0.00056
F31 0.00080 0.00022 -0.00184
F32 -0.00009 0.00057 0.00140
F33 0.00096 0.00026 0.00104
F34 0.00014 0.00066 -0.00002
F35 -0.00008 -0.00024 0.00120
F36 -0.00897 -0.00641 -0.00462
Zn1 0.00008 0.00073 0.00109
Zn2 0.00014 0.00006 -0.00257
Zn3 -0.00290 -0.00189 0.01678
Zn4 0.00020 0.00048 -0.00111
Mg1 -0.00161 -0.00193 -0.00275
Mg2 0.00012 -0.00077 -0.00401
Mg3 -0.00466 0.00215 -0.00204
Mg4 -0.00064 0.00111 0.00259
Ni1 0.00037 0.00059 -0.00260
Ni2 0.01819 -0.02366 0.06425
Ni3 -0.00012 -0.00003 0.00233
Ni4 0.00082 -0.00081 -0.00225
Cs1 0.00094 -0.00013 0.00308
Cs2 -0.00014 0.00040 -0.00163
Cs3 0.00100 0.00097 -0.00203
Cs4 0.00011 0.00023 -0.00057
Cs5 0.00003 -0.00112 -0.00039
Cs6 0.00081 0.00242 0.00444
Cs7 -0.00022 -0.00113 -0.00347
Cs8 -0.00035 0.00009 0.00179
Cs9 0.00063 0.00073 0.00331
Cs10 0.00010 0.00142 0.00047
Cs11 0.00111 0.00001 0.00178
Cs12 0.00025 0.00041 -0.00123

F25 moved by -0.00458 -0.00127 -0.01423; energy -141795.231178
F1 -0.00051 -0.00008 0.00145
F2 -0.00814 -0.00495 -0.00250
F3 -0.00177 0.00263 0.00353
F4 -0.00007 -0.00033 -0.00024
F5 -0.00666 0.00583 0.00306
F6 -0.00029 0.00059 -0.00069
F7 0.00025 -0.00001 -0.00165
F8 0.01356 -0.00311 -0.01610
F9 0.00090 0.00142 0.00047
F10 0.00035 0.00103 0.00069
F11 0.00023 0.00070 -0.00146
F12 -0.00019 -0.00084 -0.00032
F13 -0.00083 0.00063 -0.00212
F14 -0.00080 0.00054 0.00029
F15 -0.00907 -0.00339 -0.00544
F16 0.00023 -0.00041 0.00001
F17 -0.00032 -0.00038 0.00115
F18 0.00002 -0.00047 -0.00140
F19 -0.00002 -0.00078 -0.00223
F20 -0.00078 -0.00013 -0.00164
F21 0.00004 -0.00013 -0.00190
F22 -0.00238 0.00409 -0.00491
F23 0.00014 -0.00031 -0.00117
F24 0.00045 -0.00029 0.00083
F25 0.01886 -0.02454 0.10250
F26 0.00187 -0.00065 -0.00248
F27 -0.00006 -0.00042 -0.00061
F28 0.00002 0.00001 -0.00049
F29 0.00038 0.00001 0.00088
F30 -0.00031 0.00098 -0.00020
F31 -0.00035 0.00002 0.00093
F32 -0.00034 -0.00035 -0.00091
F33 -0.00093 -0.00024 -0.00112
F34 -0.00011 -0.00043 -0.00075
F35 -0.00012 0.00022 -0.00061
F36 0.00868 0.00674 0.00417
Zn1 -0.00014 -0.00075 -0.00004
Zn2 0.00065 -0.00016 0.00116
Zn3 0.00298 0.00176 -0.01634
Zn4 -0.00037 -0.00030 0.00006
Mg1 0.00169 0.00180 0.00301
Mg2 -0.00022 0.00087 0.00351
Mg3 0.00464 -0.00189 0.00176
Mg4 0.00031 -0.00139 -0.00145
Ni1 0.00036 -0.00051 0.00240
Ni2 -0.01657 0.02032 -0.05868
Ni3 -0.00036 -0.00016 -0.00086
Ni4 -0.00100 0.00079 0.00192
Cs1 -0.00080 0.00007 -0.00285
Cs2 0.00024 -0.00009 0.00163
Cs3 -0.00109 -0.00090 0.00159
Cs4 -0.00002 -0.00013 0.00088
Cs5 -0.00013 0.00087 0.00028
Cs6 -0.00101 -0.00216 -0.00420
Cs7 0.00029 0.00104 0.00317
Cs8 0.00038 0.00017 -0.00170
Cs9 -0.00050 -0.00077 -0.00301
Cs10 0.00026 -0.00145 -0.00056
Cs11 -0.00117 -0.00006 -0.00181
Cs12 -0.00035 -0.00019 0.00112

F26 moved by 0.01500 0.00000 0.00000; energy -141795.231228
F1 0.00042 -0.00011 0.00012
F2 0.00212 0.00061 -0.00028
F3 0.00087 0.00035 -0.00093
F4 0.00461 -0.00600 0.00614
F5 -0.00052 -0.00016 0.00017
F6 0.00018 -0.00063 0.00020
F7 -0.00354 0.00129 -0.01433
F8 0.00004 -0.00002 -0.00066
F9 -0.00131 -0.00017 -0.00046
F10 0.00028 -0.00097 -0.00086
F11 -0.00062 -0.00114 -0.00018
F12 0.00137 -0.00034 -0.00004
F13 0.00104 -0.00045 0.00067
F14 0.00153 -0.00018 -0.00025
F15 -0.00035 -0.00034 0.00041
F16 0.00009 -0.00044 0.00038
F17 0.00022 0.00026 -0.00052
F18 -0.01099 -0.00016 -0.00035
F19 0.01452 0.00708 0.00247
F20 -0.00056 0.00088 0.00200
F21 0.00230 -0.00646 0.00775
F22 0.00029 0.00002 -0.00011
F23 0.00553 -0.00422 -0.00187
F24 -0.00036 0.00016 -0.00019
F25 -0.00045 0.00024 -0.00226
F26 -0.09524 0.02733 0.01355
F27 0.00013 0.00033 -0.00016
F28 -0.00102 -0.00032 0.00057
F29 0.00013 -0.00020 -0.00010
F30 0.00009 -0.00016 0.00024
F31 0.00027 0.00072 -0.00051
F32 0.00027 -0.00004 0.00080
F33 0.01313 0.00263 0.00089
F34 -0.00028 0.00055 0.00012
F35 0.00006 0.00012 -0.00017
F36 0.00014 0.00012 -0.00064
Zn1 0.00039 0.00087 0.00053
Zn2 -0.00048 0.00036 -0.00079
Zn3 -0.00126 -0.00048 0.00142
Zn4 0.00031 0.00015 -0.00027
Mg1 -0.00962 0.00033 0.00012
Mg2 0.01766 -0.00046 0.00214
Mg3 0.00006 0.00012 -0.00076
Mg4 -0.00095 0.00017 0.00122
Ni1 -0.00026 0.00302 -0.00127
Ni2 0.00062 -0.00022 0.00100
Ni3 0.00011 -0.00058 0.00075
Ni4 0.05103 -0.02607 -0.01744
Cs1 0.00319 -0.00032 0.00151
Cs2 -0.00018 -0.00042 -0.00039
Cs3 0.00013 0.00073 0.00082
Cs4 0.00003 0.00162 -0.00008
Cs5 0.00046 -0.00045 -0.00028
Cs6 0.00012 0.00007 0.00046
Cs7 -0.00222 -0.00056 0.00028
Cs8 -0.00040 0.00060 -0.00032
Cs9 0.00237 -0.00009 0.00012
Cs10 0.00021 0.00002 0.00014
Cs11 0.00115 -0.00025 0.00068
Cs12 0.00311 0.00166 -0.00122

F26 moved by -0.01500 0.00000 0.00000; energy -141795.231243
F1 -0.00027 0.00003 -0.00025
F2 -0.00206 -0.00049 0.00021
F3 -0.00084 -0.00005 0.00087
F4 -0.00465 0.00597 -0.00624
F5 0.00064 0.00044 0.00003
F6 -0.00052 0.00077 0.00007
F7 0.00317 -0.00119 0.01486
F8 -0.00025 -0.00005 0.00056
F9 0.00112 0.00016 -0.00002
F10 0.00025 0.00114 0.00006
F11 0.00038 0.00090 -0.00037
F12 -0.00114 0.00018 -0.00017
F13 -0.00161 0.00052 -0.00047
F14 -0.00134 0.00005 -0.00027
F15 0.00033 -0.00006 -0.00040
F16 -0.00018 -0.00005 0.00058
F17 -0.00015 -0.00036 -0.00026
F18 0.01075 0.00029 0.00047
F19 -0.01449 -0.00721 -0.00285
F20 0.00041 -0.00071 -0.00129
F21 -0.00250 0.00626 -0.00781
F22 -0.00002 0.00005 0.00020
F23 -0.00548 0.00412 0.00212
F24 0.00041 -0.00025 -0.00014
F25 0.00028 -0.00021 0.00154
F26 0.09237 -0.02421 -0.01091
F27 -0.00032 -0.00004 0.00053
F28 0.00048 0.00012 0.00009
F29 0.00018 0.00002 0.00023
F30 0.00044 -0.00010 0.00013
F31 0.00017 -0.00047 -0.00039
F32 -0.00070 0.00026 -0.00030
F33 -0.01287 -0.00259 -0.00098
F34 0.00032 -0.00031 -0.00090
F35 -0.00026 -0.00014 0.00077
F36 -0.00038 0.00002 0.00039
Zn1 -0.00047 -0.00087 0.00053
Zn2 0.00127 -0.00045 -0.00064
Zn3 0.00121 0.00035 -0.00087
Zn4 -0.00048 0.00003 -0.00080
Mg1 0.00970 -0.00043 0.00012
Mg2 -0.01818 0.00025 -0.00359
Mg3 -0.00004 0.00013 0.00046
Mg4 0.00063 -0.00049 -0.00007
Ni1 0.00100 -0.00292 0.00105
Ni2 -0.00057 0.00000 -0.00072
Ni3 -0.00058 0.00038 0.00073
Ni4 -0.04754 0.02304 0.01525
Cs1 -0.00293 0.00031 -0.00110
Cs2 0.00028 0.00073 0.00039
Cs3 -0.00021 -0.00067 -0.00129
Cs4 0.00008 -0.00153 0.00040
Cs5 -0.00057 0.00020 0.00015
Cs6 -0.00034 0.00001 -0.00029
Cs7 0.00229 0.00046 -0.00057
Cs8 0.00044 -0.00032 0.00041
Cs9 -0.00228 0.00013 0.00026
Cs10 0.00014 -0.00005 -0.00024
Cs11 -0.00135 0.00021 -0.00035
Cs12 -0.00317 -0.00131 0.00107

F26 moved by 0.00323 0.01465 0.00000; energy -141795.231390
F1 0.00031 -0.00066 0.00048
F2 0.00044 -0.00144 -0.00082
F3 0.00029 -0.00010 0.00059
F4 -0.00421 0.00164 -0.00314
F5 -0.00035 -0.00056 -0.00036
F6 -0.00015 0.00121 0.00007
F7 0.00028 -0.00682 0.00127
F8 -0.00003 -0.00051 0.00017
F9 -0.00007 0.00299 0.00119
F10 0.00013 0.00099 -0.00026
F11 -0.00070 0.00150 -0.00016
F12 0.00021 0.00155 -0.00038
F13 0.00034 0.00061 -0.00058
F14 0.00028 0.00129 0.00063
F15 -0.00024 -0.00075 0.00054
F16 0.00005 0.00034 0.00016
F17 0.00033 0.00186 -0.00024
F18 -0.00206 0.02274 0.01468
F19 0.00794 0.00031 0.00121
F20 0.00047 -0.00042 0.00214
F21 -0.00368 0.00006 -0.00466
F22 0.00012 -0.00018 0.00037
F23 -0.00289 -0.00101 0.00095
F24 -0.00009 0.00153 -0.00034
F25 -0.00042 -0.00130 0.00020
F26 0.00466 -0.07592 -0.02746
F27 0.00021 0.00034 -0.00075
F28 -0.00036 0.00079 -0.00051
F29 0.00011 0.00028 -0.00006
F30 0.00023 0.00048 0.00026
F31 0.00032 0.00072 -0.00014
F32 -0.00039 0.00026 -0.00022
F33 0.00065 -0.00498 -0.00146
F34 0.00023 0.00245 -0.00020
F35 0.00025 0.00194 -0.00039
F36 0.00008 -0.00063 -0.00060
Zn1 0.00033 -0.00358 0.00019
Zn2 -0.00012 -0.00126 0.00021
Zn3 -0.00048 0.00157 0.00010
Zn4 -0.00013 -0.00117 0.00029
Mg1 -0.00018 0.00141 0.00151
Mg2 0.00656 0.01816 0.00857
Mg3 -0.00002 0.00052 -0.00104
Mg4 -0.00023 -0.00145 0.00002
Ni1 0.00113 -0.00189 0.00108
Ni2 0.00026 0.00105 0.00005
Ni3 -0.00077 -0.00304 -0.00012
Ni4 -0.01212 0.03076 0.00987
Cs1 0.00057 0.00233 0.00039
Cs2 -0.00069 -0.00188 -0.00071
Cs3 0.00038 -0.00042 -0.00166
Cs4 0.00042 -0.00280 0.00022
Cs5 -0.00009 0.00043 0.00010
Cs6 0.00000 -0.00017 -0.00035
Cs7 -0.00001 0.00141 -0.00034
Cs8 0.00002 -0.00022 0.00060
Cs9 0.00117 0.00432 -0.00069
Cs10 0.00022 -0.00070 0.00038
Cs11 0.00000 0.00202 0.00016
Cs12 0.00154 0.00402 -0.00099

F26 moved by -0.00323 -0.01465 0.00000; energy -141795.231384
F1 -0.00015 0.00058 -0.00061
F2 -0.00039 0.00157 0.00071
F3 -0.00025 0.00039 -0.00067
F4 0.00415 -0.00157 0.00293
F5 0.00048 0.00084 0.00057
F6 -0.00018 -0.00107 0.00019
F7 -0.00056 0.00688 -0.00051
F8 -0.00019 0.00044 -0.00026
F9 -0.00013 -0.00295 -0.00163
F10 0.00040 -0.00085 -0.00054
F11 0.00043 -0.00174 -0.00038
F12 0.00001 -0.00169 0.00016
F13 -0.00088 -0.00055 0.00079
F14 -0.00005 -0.00143 -0.00113
F15 0.00022 0.00036 -0.00054
F16 -0.00013 -0.00083 0.00079
F17 -0.00027 -0.00197 -0.00053
F18 0.00202 -0.02355 -0.01521
F19 -0.00764 -0.00021 -0.00150
F20 -0.00062 0.00061 -0.00141
F21 0.00344 -0.00038 0.00468
F22 0.00015 0.00025 -0.00028
F23 0.00295 0.00104 -0.00066
F24 0.00016 -0.00161 0.00001
F25 0.00023 0.00134 -0.00092
F26 -0.00524 0.07689 0.02861
F27 -0.00039 -0.00005 0.00110
F28 -0.00018 -0.00099 0.00116
F29 0.00019 -0.00046 0.00019
F30 0.00031 -0.00073 0.00010
F31 0.00013 -0.00048 -0.00076
F32 -0.00003 -0.00005 0.00072
F33 -0.00067 0.00495 0.00138
F34 -0.00020 -0.00220 -0.00057
F35 -0.00044 -0.00194 0.00096
F36 -0.00032 0.00079 0.00036
Zn1 -0.00036 0.00356 0.00088
Zn2 0.00088 0.00117 -0.00162
Zn3 0.00044 -0.00171 0.00048
Zn4 -0.00003 0.00135 -0.00134
Mg1 0.00027 -0.00158 -0.00121
Mg2 -0.00697 -0.01808 -0.00974
Mg3 0.00003 -0.00028 0.00073
Mg4 -0.00010 0.00114 0.00113
Ni1 -0.00039 0.00201 -0.00129
Ni2 -0.00021 -0.00127 0.00023
Ni3 0.00027 0.00284 0.00158
Ni4 0.01275 -0.03101 -0.01050
Cs1 -0.00040 -0.00236 -0.00010
Cs2 0.00081 0.00217 0.00072
Cs3 -0.00047 0.00046 0.00119
Cs4 -0.00034 0.00289 0.00009
Cs5 0.00000 -0.00067 -0.00024
Cs6 -0.00022 0.00026 0.00052
Cs7 0.00007 -0.00148 0.00002
Cs8 0.00003 0.00049 -0.00050
Cs9 -0.00119 -0.00458 0.00130
Cs10 0.00012 0.00067 -0.00049
Cs11 0.00005 -0.00218 0.00012
Cs12 -0.00142 -0.00340 0.00072

F26 moved by 0.00458 0.00127 0.01423; energy -141795.231237
F1 0.00040 -0.00046 0.00183
F2 0.00048 -0.00038 -0.00079
F3 0.00080 0.00088 0.00061
F4 0.00317 -0.00313 -0.00248
F5 -0.00008 -0.00045 0.00169
F6 0.00002 -0.00014 0.00031
F7 -0.01383 0.00334 0.01995
F8 -0.00045 0.00028 0.00178
F9 -0.00058 0.00219 -0.00061
F10 0.00021 0.00018 -0.00068
F11 -0.00034 -0.00058 -0.00189
F12 0.00009 -0.00001 -0.00118
F13 0.00031 -0.00028 -0.00043
F14 0.00054 0.00087 -0.00095
F15 -0.00001 -0.00019 0.00205
F16 -0.00003 -0.00018 0.00130
F17 -0.00035 -0.00042 -0.00016
F18 -0.00352 0.01608 0.00313
F19 0.00882 0.00357 -0.00239
F20 0.00112 0.00165 0.00396
F21 0.00603 -0.00944 0.00722
F22 0.00025 -0.00004 0.00141
F23 -0.00055 -0.00010 -0.00315
F24 0.00042 -0.00025 -0.00008
F25 -0.00184 -0.00013 0.00217
F26 -0.01394 -0.02817 -0.09090
F27 -0.00015 -0.00025 0.00064
F28 -0.00079 -0.00055 0.00095
F29 0.00019 -0.00003 0.00103
F30 0.00042 -0.00007 0.00102
F31 0.00050 0.00112 0.00041
F32 0.00035 -0.00034 0.00134
F33 0.00222 -0.00132 -0.00318
F34 0.00005 0.00010 -0.00170
F35 -0.00014 0.00031 0.00045
F36 -0.00034 -0.00023 0.00093
Zn1 0.00076 -0.00057 0.00222
Zn2 0.00013 0.00020 -0.00130
Zn3 0.00019 0.00020 -0.00169
Zn4 0.00003 0.00023 -0.00175
Mg1 -0.00284 0.00013 0.00407
Mg2 0.01253 0.00706 0.02992
Mg3 -0.00062 -0.00003 -0.00361
Mg4 -0.00082 -0.00088 0.00000
Ni1 -0.00054 0.00368 -0.00025
Ni2 0.00045 0.00027 -0.00276
Ni3 -0.00056 -0.00098 0.00118
Ni4 -0.00141 0.00853 0.02444
Cs1 0.00191 0.00041 0.00337
Cs2 -0.00056 -0.00095 0.00005
Cs3 0.00059 -0.00107 -0.00194
Cs4 0.00020 -0.00025 0.00147
Cs5 -0.00020 0.00031 -0.00291
Cs6 0.00026 -0.00052 -0.00120
Cs7 -0.00005 0.00014 -0.00100
Cs8 -0.00015 0.00069 -0.00059
Cs9 0.00026 -0.00062 0.00351
Cs10 0.00021 0.00018 -0.00116
Cs11 0.00033 0.00015 0.00324
Cs12 0.00041 0.00026 0.00308

F26 moved by -0.00458 -0.00127 -0.01423; energy -141795.231213
F1 -0.00023 0.00037 -0.00195
F2 -0.00042 0.00050 0.00067
F3 -0.00074 -0.00058 -0.00068
F4 -0.00324 0.00317 0.00221
F5 0.00020 0.00071 -0.00148
F6 -0.00035 0.00029 -0.00003
F7 0.01408 -0.00338 -0.01992
F8 0.00023 -0.00036 -0.00186
F9 0.00037 -0.00217 0.00013
F10 0.00032 -0.00003 -0.00014
F11 0.00008 0.00034 0.00135
F12 0.00014 -0.00014 0.00096
F13 -0.00089 0.00034 0.00065
F14 -0.00031 -0.00100 0.00041
F15 -0.00002 -0.00021 -0.00203
F16 -0.00005 -0.00031 -0.00034
F17 0.00042 0.00032 -0.00063
F18 0.00346 -0.01636 -0.00308
F19 -0.00852 -0.00353 0.00216
F20 -0.00129 -0.00150 -0.00326
F21 -0.00638 0.00936 -0.00734
F22 0.00002 0.00010 -0.00131
F23 0.00058 0.00010 0.00347
F24 -0.00037 0.00017 -0.00026
F25 0.00162 0.00016 -0.00285
F26 0.01584 0.02988 0.09515
F27 -0.00003 0.00055 -0.00026
F28 0.00025 0.00035 -0.00029
F29 0.00012 -0.00014 -0.00089
F30 0.00012 -0.00020 -0.00065
F31 -0.00006 -0.00084 -0.00131
F32 -0.00079 0.00056 -0.00084
F33 -0.00226 0.00130 0.00306
F34 -0.00002 0.00014 0.00092
F35 -0.00006 -0.00034 0.00016
F36 0.00010 0.00037 -0.00118
Zn1 -0.00081 0.00056 -0.00113
Zn2 0.00067 -0.00029 -0.00015
Zn3 -0.00024 -0.00032 0.00226
Zn4 -0.00020 -0.00005 0.00067
Mg1 0.00293 -0.00028 -0.00376
Mg2 -0.01496 -0.00850 -0.03471
Mg3 0.00063 0.00029 0.00330
Mg4 0.00048 0.00055 0.00117
Ni1 0.00128 -0.00361 0.00001
Ni2 -0.00039 -0.00048 0.00302
Ni3 0.00007 0.00076 0.00033
Ni4 0.00109 -0.00842 -0.02455
Cs1 -0.00149 -0.00036 -0.00273
Cs2 0.00067 0.00125 -0.00006
Cs3 -0.00068 0.00114 0.00145
Cs4 -0.00011 0.00034 -0.00115
Cs5 0.00010 -0.00057 0.00278
Cs6 -0.00047 0.00059 0.00138
Cs7 0.00012 -0.00022 0.00067
Cs8 0.00019 -0.00041 0.00068
Cs9 -0.00019 0.00062 -0.00310
Cs10 0.00013 -0.00020 0.00106
Cs11 -0.00022 -0.00036 -0.00297
Cs12 -0.00052 -0.00004 -0.00317

F27 moved by 0.01500 0.00000 0.00000; energy -141795.231316
F1 -0.00016 0.00079 0.00039
F2 -0.00006 0.00009 0.00028
F3 -0.00066 0.00078 0.00089
F4 -0.00012 0.00014 0.00006
F5 0.00033 0.00011 0.00011
F6 0.00173 0.00100 0.00050
F7 -0.00069 0.00135 -0.00078
F8 -0.00131 0.00025 -0.00016
F9 0.00054 0.00000 -0.00112
F10 -0.00035 0.00018 0.00012
F11 0.00086 0.00006 -0.00022
F12 0.00020 -0.00011 -0.00003
F13 0.00648 -0.00094 0.01023
F14 -0.00021 -0.00014 -0.00008
F15 0.00156 -0.00017 -0.00009
F16 -0.00724 0.01200 -0.00957
F17 0.00030 0.00007 -0.00075
F18 -0.00013 0.00022 -0.00009
F19 0.00059 -0.00027 0.00023
F20 0.00077 0.00054 -0.00035
F21 0.00183 -0.00046 -0.00044
F22 0.00049 -0.00039 -0.00048
F23 -0.00035 -0.00025 0.00066
F24 0.00048 -0.00039 0.00051
F25 -0.00025 -0.00037 -0.00029
F26 0.00019 0.00035 -0.00014
F27 -0.08322 -0.02367 -0.01311
F28 0.01648 -0.00361 -0.00662
F29 0.00282 -0.00120 0.01129
F30 -0.00022 -0.00100 0.00021
F31 0.00154 -0.00006 0.00021
F32 0.01651 -0.00250 -0.00121
F33 -0.00059 0.00007 0.00039
F34 0.00012 -0.00013 -0.00052
F35 -0.01281 0.00252 -0.00155
F36 -0.00018 0.00027 -0.00023
Zn1 -0.00016 -0.00003 0.00062
Zn2 0.04190 0.02222 0.01121
Zn3 0.00094 -0.00070 -0.00025
Zn4 0.01548 -0.00198 0.00224
Mg1 0.00005 0.00009 -0.00044
Mg2 -0.00121 -0.00033 0.00043
Mg3 -0.00101 0.00004 -0.00002
Mg4 -0.00050 -0.00094 -0.00262
Ni1 -0.00945 -0.00190 -0.00028
Ni2 -0.00001 0.00003 0.00039
Ni3 -0.00090 0.00005 0.00070
Ni4 0.00074 -0.00056 0.00011
Cs1 -0.00019 -0.00015 0.00000
Cs2 -0.00042 0.00108 0.00051
Cs3 0.00048 -0.00100 -0.00014
Cs4 0.00032 -0.00056 -0.00075
Cs5 0.00213 0.00037 0.00105
Cs6 0.00278 -0.00001 -0.00151
Cs7 0.00330 -0.00147 0.00101
Cs8 0.00069 0.00040 -0.00015
Cs9 -0.00003 0.00007 0.00013
Cs10 -0.00204 -0.00010 0.00039
Cs11 -0.00026 0.00010 -0.00054
Cs12 0.00211 0.00015 -0.00034

F27 moved by -0.01500 0.00000 0.00000; energy -141795.231330
F1 0.00030 -0.00089 -0.00052
F2 0.00011 0.00003 -0.00039
F3 0.00070 -0.00047 -0.00097
F4 0.00006 -0.00009 -0.00023
F5 -0.00021 0.00017 0.00009
F6 -0.00214 -0.00087 -0.00024
F7 0.00052 -0.00131 0.00128
F8 0.00111 -0.00032 0.00008
F9 -0.00072 0.00000 0.00066
F10 0.00087 -0.00003 -0.00092
F11 -0.00110 -0.00029 -0.00031
F12 0.00003 -0.00002 -0.00019
F13 -0.00699 0.00099 -0.00984
F14 0.00042 0.00001 -0.00045
F15 -0.00162 -0.00024 0.00008
F16 0.00697 -0.01246 0.01046
F17 -0.00023 -0.00018 -0.00002
F18 -0.00003 -0.00037 0.00009
F19 -0.00024 0.00033 -0.00049
F20 -0.00094 -0.00038 0.00107
F21 -0.00206 0.00020 0.00047
F22 -0.00023 0.00045 0.00056
F23 0.00041 0.00022 -0.00036
F24 -0.00043 0.00031 -0.00085
F25 0.00008 0.00042 -0.00041
F26 -0.00026 -0.00016 0.00018
F27 0.08082 0.02066 0.01270
F28 -0.01734 0.00359 0.00738
F29 -0.00249 0.00104 -0.01125
F30 0.00078 0.00071 0.00017
F31 -0.00110 0.00033 -0.00113
F32 -0.01661 0.00268 0.00168
F33 0.00062 -0.00004 -0.00048
F34 -0.00008 0.00036 -0.00026
F35 0.01256 -0.00271 0.00206
F36 -0.00005 -0.00013 -0.00002
Zn1 0.00011 0.00002 0.00043
Zn2 -0.03824 -0.01944 -0.01141
Zn3 -0.00099 0.00057 0.00082
Zn4 -0.01593 0.00301 -0.00355
Mg1 0.00003 -0.00024 0.00072
Mg2 0.00109 0.00044 -0.00097
Mg3 0.00105 0.00022 -0.00027
Mg4 0.00019 0.00062 0.00380
Ni1 0.01021 0.00197 -0.00003
Ni2 0.00007 -0.00024 -0.00011
Ni3 0.00042 -0.00025 0.00079
Ni4 -0.00090 0.00052 -0.00043
Cs1 0.00037 0.00010 0.00027
Cs2 0.00052 -0.00077 -0.00052
Cs3 -0.00059 0.00108 -0.00033
Cs4 -0.00021 0.00066 0.00108
Cs5 -0.00256 -0.00080 -0.00129
Cs6 -0.00298 0.00007 0.00158
Cs7 -0.00313 0.00124 -0.00126
Cs8 -0.00065 -0.00012 0.00023
Cs9 0.00011 -0.00001 0.00022
Cs10 0.00240 0.00005 -0.00047
Cs11 0.00033 -0.00031 0.00080
Cs12 -0.00222 0.00007 0.00025

F27 moved by 0.00323 0.01465 0.00000; energy -141795.231019
F1 0.00023 0.00168 0.00012
F2 0.00007 0.00064 -0.00007
F3 0.00006 -0.00032 0.00103
F4 -0.00014 0.00089 -0.00065
F5 -0.00044 0.00139 0.00014
F6 0.00139 -0.00008 0.00091
F7 0.00106 0.00272 -0.00207
F8 -0.00036 0.00323 0.00233
F9 0.00003 -0.00081 -0.00003
F10 0.00050 -0.00061 -0.00029
F11 0.00039 -0.00047 0.00060
F12 0.00023 0.00042 -0.00014
F13 0.00270 -0.00418 0.00558
F14 -0.00012 -0.00071 -0.00023
F15 0.00051 0.00119 0.00103
F16 0.01134 0.01987 -0.01700
F17 0.00016 -0.00076 -0.00079
F18 0.00023 0.00167 0.00005
F19 -0.00020 0.00094 -0.00107
F20 -0.00061 0.00222 0.00035
F21 0.00049 -0.00221 -0.00058
F22 -0.00006 0.00199 0.00013
F23 0.00017 0.00159 -0.00020
F24 -0.00042 -0.00042 -0.00047
F25 -0.00018 0.00035 0.00022
F26 0.00019 0.00031 -0.00050
F27 -0.04049 -0.11774 -0.00591
F28 -0.00677 -0.00377 0.00361
F29 -0.00279 -0.00468 -0.00657
F30 -0.00123 0.00282 -0.00062
F31 -0.00001 -0.00109 0.00018
F32 0.00598 -0.00540 -0.00139
F33 0.00006 0.00040 -0.00102
F34 -0.00012 -0.00044 0.00010
F35 -0.00284 0.02319 0.01750
F36 0.00023 0.00197 -0.00025
Zn1 -0.00037 0.00074 0.00007
Zn2 0.04119 0.04118 0.01249
Zn3 -0.00043 -0.00201 -0.00135
Zn4 -0.00974 0.03653 -0.00765
Mg1 0.00008 -0.00150 0.00098
Mg2 -0.00044 -0.00132 0.00120
Mg3 0.00066 -0.00386 -0.00024
Mg4 0.00016 0.00218 0.00092
Ni1 -0.00129 0.00332 -0.00176
Ni2 0.00055 -0.00275 -0.00092
Ni3 -0.00001 0.00116 0.00055
Ni4 -0.00027 -0.00204 0.00147
Cs1 0.00011 -0.00030 -0.00014
Cs2 0.00122 -0.00174 -0.00084
Cs3 -0.00111 -0.00445 -0.00033
Cs4 -0.00045 -0.00056 -0.00150
Cs5 0.00041 0.00249 -0.00001
Cs6 0.00079 0.00312 -0.00102
Cs7 -0.00002 0.00207 -0.00006
Cs8 0.00032 -0.00100 0.00173
Cs9 0.00005 -0.00064 0.00029
Cs10 -0.00072 -0.00025 0.00112
Cs11 -0.00003 0.00053 -0.00003
Cs12 0.00012 0.00331 0.00095

F27 moved by -0.00323 -0.01465 0.00000; energy -141795.231042
F1 -0.00009 -0.00177 -0.00025
F2 -0.00002 -0.00052 -0.00004
F3 -0.00003 0.00065 -0.00111
F4 0.00007 -0.00084 0.00048
F5 0.00056 -0.00111 0.00006
F6 -0.00176 0.00015 -0.00065
F7 -0.00126 -0.00271 0.00261
F8 0.00016 -0.00335 -0.00247
F9 -0.00022 0.00079 -0.00043
F10 0.00002 0.00075 -0.00051
F11 -0.00064 0.00021 -0.00116
F12 0.00001 -0.00056 -0.00008
F13 -0.00328 0.00424 -0.00538
F14 0.00033 0.00057 -0.00030
F15 -0.00055 -0.00158 -0.00105
F16 -0.01109 -0.01982 0.01746
F17 -0.00008 0.00064 0.00002
F18 -0.00039 -0.00182 -0.00005
F19 0.00054 -0.00088 0.00082
F20 0.00045 -0.00206 0.00036
F21 -0.00073 0.00201 0.00060
F22 0.00032 -0.00193 -0.00005
F23 -0.00010 -0.00162 0.00050
F24 0.00047 0.00033 0.00013
F25 0.00002 -0.00030 -0.00094
F26 -0.00027 -0.00010 0.00054
F27 0.03815 0.11292 0.00585
F28 0.00627 0.00352 -0.00297
F29 0.00312 0.00446 0.00674
F30 0.00176 -0.00312 0.00099
F31 0.00045 0.00136 -0.00109
F32 -0.00646 0.00563 0.00190
F33 -0.00003 -0.00035 0.00094
F34 0.00016 0.00066 -0.00086
F35 0.00257 -0.02259 -0.01641
F36 -0.00045 -0.00184 -0.00001
Zn1 0.00031 -0.00073 0.00099
Zn2 -0.03687 -0.03909 -0.01267
Zn3 0.00039 0.00187 0.00195
Zn4 0.00803 -0.03401 0.00575
Mg1 0.00000 0.00136 -0.00071
Mg2 0.00034 0.00140 -0.00175
Mg3 -0.00062 0.00413 -0.00005
Mg4 -0.00048 -0.00252 0.00023
Ni1 0.00206 -0.00325 0.00155
Ni2 -0.00052 0.00255 0.00121
Ni3 -0.00047 -0.00135 0.00093
Ni4 0.00010 0.00201 -0.00182
Cs1 0.00007 0.00023 0.00041
Cs2 -0.00110 0.00207 0.00083
Cs3 0.00099 0.00452 -0.00015
Cs4 0.00054 0.00068 0.00182
Cs5 -0.00066 -0.00286 -0.00018
Cs6 -0.00103 -0.00305 0.00122
Cs7 0.00021 -0.00234 -0.00019
Cs8 -0.00027 0.00129 -0.00163
Cs9 0.00003 0.00070 0.00006
Cs10 0.00107 0.00024 -0.00121
Cs11 0.00011 -0.00075 0.00030
Cs12 -0.00021 -0.00310 -0.00108

F27 moved by 0.00458 0.00127 0.01423; energy -141795.231467
F1 0.00014 0.00055 0.00000
F2 0.00007 0.00012 0.00103
F3 0.00029 0.00133 0.00138
F4 0.00006 -0.00006 0.00078
F5 0.00014 0.00017 0.00023
F6 0.00083 0.00095 -0.00075
F7 -0.00081 -0.00060 -0.00067
F8 -0.00067 0.00179 -0.00025
F9 -0.00069 0.00029 0.00251
F10 -0.00012 -0.00016 0.00164
F11 0.00010 0.00063 0.00071
F12 0.00018 -0.00007 0.00059
F13 0.00887 -0.00077 0.00862
F14 0.00035 0.00032 0.00167
F15 0.00046 0.00078 -0.00051
F16 -0.00925 -0.00596 -0.00417
F17 -0.00025 -0.00039 0.00083
F18 -0.00020 0.00007 0.00004
F19 0.00030 -0.00020 0.00029
F20 0.00043 0.00041 -0.00093
F21 0.00043 -0.00095 -0.00083
F22 0.00023 -0.00014 -0.00111
F23 -0.00009 -0.00019 0.00036
F24 0.00070 -0.00040 0.00131
F25 -0.00009 0.00069 0.00041
F26 -0.00028 -0.00064 0.00055
F27 -0.03976 -0.01993 -0.05202
F28 0.00444 -0.00020 -0.00528
F29 0.00660 -0.00302 0.01210
F30 0.00012 -0.00080 -0.00094
F31 0.00044 -0.00011 0.00099
F32 0.00627 -0.00187 -0.00382
F33 0.00017 -0.00088 0.00081
F34 -0.00025 0.00053 0.00103
F35 -0.00697 0.01652 0.00132
F36 -0.00018 0.00027 -0.00009
Zn1 0.00043 -0.00022 -0.00206
Zn2 0.02563 0.01574 0.01704
Zn3 -0.00009 -0.00141 -0.00087
Zn4 0.00656 -0.00049 0.01317
Mg1 -0.00023 0.00034 -0.00116
Mg2 0.00000 0.00056 0.00051
Mg3 -0.00046 -0.00025 0.00087
Mg4 -0.00164 -0.00113 -0.00465
Ni1 -0.00490 -0.00088 0.00183
Ni2 0.00048 -0.00114 0.00055
Ni3 -0.00023 -0.00018 -0.00200
Ni4 0.00014 0.00070 -0.00064
Cs1 0.00019 -0.00025 -0.00137
Cs2 0.00035 -0.00017 0.00045
Cs3 -0.00003 -0.00064 0.00118
Cs4 -0.00033 -0.00106 -0.00152
Cs5 0.00126 0.00021 0.00290
Cs6 -0.00033 0.00040 0.00355
Cs7 0.00170 -0.00078 0.00281
Cs8 0.00020 0.00120 -0.00103
Cs9 0.00014 0.00007 -0.00067
Cs10 -0.00058 0.00056 0.00079
Cs11 -0.00024 0.00016 -0.00175
Cs12 0.00001 0.00056 0.00425

F27 moved by -0.00458 -0.00127 -0.01423; energy -141795.231465
F1 0.00000 -0.00064 -0.00012
F2 -0.00002 0.00000 -0.00114
F3 -0.00026 -0.00103 -0.00146
F4 -0.00012 0.00010 -0.00096
F5 -0.00002 0.00011 -0.00002
F6 -0.00119 -0.00082 0.00099
F7 0.00064 0.00065 0.00116
F8 0.00046 -0.00189 0.00017
F9 0.00050 -0.00028 -0.00297
F10 0.00064 0.00031 -0.00245
F11 -0.00034 -0.00087 -0.00127
F12 0.00005 -0.00006 -0.00081
F13 -0.00925 0.00084 -0.00825
F14 -0.00013 -0.00046 -0.00219
F15 -0.00049 -0.00119 0.00052
F16 0.00915 0.00538 0.00527
F17 0.00033 0.00029 -0.00159
F18 0.00004 -0.00022 -0.00005
F19 0.00004 0.00026 -0.00056
F20 -0.00059 -0.00024 0.00165
F21 -0.00066 0.00071 0.00084
F22 0.00002 0.00019 0.00120
F23 0.00016 0.00016 -0.00008
F24 -0.00065 0.00034 -0.00166
F25 -0.00008 -0.00066 -0.00112
F26 0.00021 0.00082 -0.00052
F27 0.03849 0.01874 0.05229
F28 -0.00487 -0.00001 0.00590
F29 -0.00647 0.00299 -0.01221
F30 0.00043 0.00053 0.00132
F31 0.00001 0.00037 -0.00190
F32 -0.00674 0.00211 0.00431
F33 -0.00013 0.00091 -0.00089
F34 0.00029 -0.00029 -0.00180
F35 0.00666 -0.01637 -0.00080
F36 -0.00004 -0.00014 -0.00016
Zn1 -0.00048 0.00020 0.00312
Zn2 -0.02345 -0.01464 -0.01844
Zn3 0.00005 0.00129 0.00144
Zn4 -0.00686 0.00097 -0.01422
Mg1 0.00030 -0.00049 0.00145
Mg2 -0.00011 -0.00046 -0.00103
Mg3 0.00049 0.00051 -0.00117
Mg4 0.00135 0.00082 0.00584
Ni1 0.00562 0.00094 -0.00200
Ni2 -0.00044 0.00094 -0.00029
Ni3 -0.00026 -0.00004 0.00349
Ni4 -0.00031 -0.00073 0.00033
Cs1 -0.00001 0.00021 0.00163
Cs2 -0.00024 0.00050 -0.00045
Cs3 -0.00008 0.00073 -0.00165
Cs4 0.00043 0.00115 0.00185
Cs5 -0.00149 -0.00055 -0.00307
Cs6 0.00023 -0.00037 -0.00362
Cs7 -0.00158 0.00063 -0.00311
Cs8 -0.00017 -0.00093 0.00111
Cs9 -0.00006 -0.00001 0.00103
Cs10 0.00095 -0.00059 -0.00090
Cs11 0.00032 -0.00036 0.00202
Cs12 -0.00024 -0.00034 -0.00400

F28 moved by 0.01500 0.00000 0.00000; energy -141795.231015
F1 0.00046 0.00059 -0.00041
F2 0.00022 0.00025 -0.00048
F3 0.00007 -0.00041 -0.00044
F4 -0.00008 0.00003 -0.00035
F5 -0.00072 0.00021 -0.00027
F6 0.01402 -0.00833 0.00012
F7 -0.00068 -0.00008 0.00047
F8 -0.00003 -0.00019 -0.00011
F9 -0.00087 0.00044 -0.00064
F10 0.00118 -0.00002 -0.00196
F11 -0.00189 -0.00382 -0.01011
F12 0.00024 -0.00079 -0.00041
F13 0.00784 0.00141 -0.00257
F14 0.00041 0.00000 -0.00026
F15 -0.00016 0.00005 0.00017
F16 0.00372 0.00012 -0.00021
F17 0.00033 0.00003 -0.00036
F18 -0.00024 0.00020 0.00020
F19 0.00046 0.00058 -0.00036
F20 -0.00022 0.00104 0.00132
F21 -0.00176 0.00941 -0.00248
F22 -0.00045 -0.00010 0.00024
F23 0.00013 -0.00013 0.00014
F24 -0.00071 0.00021 -0.00057
F25 -0.00013 0.00004 -0.00065
F26 -0.00079 0.00017 -0.00030
F27 0.01698 -0.01040 0.00055
F28 -0.12283 -0.02415 0.04628
F29 -0.00068 -0.00368 -0.01146
F30 -0.00056 0.01120 -0.00324
F31 -0.00043 0.00021 -0.00033
F32 0.01382 0.00475 0.00712
F33 0.00049 -0.00020 -0.00007
F34 -0.00083 0.00015 -0.00015
F35 0.01660 0.00563 0.00912
F36 0.00034 -0.00025 -0.00015
Zn1 0.00096 0.00126 0.00358
Zn2 -0.01624 0.00121 -0.00318
Zn3 -0.00040 -0.00003 0.00072
Zn4 0.03058 0.01032 -0.01954
Mg1 -0.00031 -0.00006 0.00048
Mg2 0.00121 -0.00267 -0.00013
Mg3 0.00139 -0.00276 0.00004
Mg4 0.00089 0.00102 0.00344
Ni1 0.03446 0.00751 -0.01372
Ni2 0.00004 0.00001 0.00014
Ni3 0.00016 -0.00024 0.00073
Ni4 -0.00010 0.00006 -0.00022
Cs1 0.00015 -0.00003 0.00020
Cs2 0.00293 0.00068 -0.00107
Cs3 -0.00162 -0.00050 -0.00055
Cs4 -0.00149 0.00061 0.00046
Cs5 0.00283 0.00016 -0.00125
Cs6 -0.00168 0.00046 0.00054
Cs7 -0.00158 -0.00058 -0.00065
Cs8 -0.00048 -0.00046 0.00155
Cs9 0.00014 0.00006 0.00024
Cs10 0.00258 0.00032 -0.00065
Cs11 -0.00031 -0.00076 0.00171
Cs12 0.00268 0.00024 -0.00029

F28 moved by -0.01500 0.00000 0.00000; energy -141795.231021
F1 -0.00031 -0.00065 0.00028
F2 -0.00016 -0.00012 0.00038
F3 -0.00004 0.00070 0.00037
F4 0.00002 0.00001 0.00018
F5 0.00085 0.00007 0.00048
F6 -0.01462 0.00868 0.00018
F7 0.00049 0.00014 0.00002
F8 -0.00019 0.00011 0.00001
F9 0.00068 -0.00043 0.00017
F10 -0.00064 0.00017 0.00115
F11 0.00170 0.00361 0.00961
F12 0.00000 0.00064 0.00019
F13 -0.00848 -0.00140 0.00287
F14 -0.00020 -0.00014 -0.00025
F15 0.00015 -0.00045 -0.00017
F16 -0.00386 -0.00060 0.00114
F17 -0.00026 -0.00014 -0.00043
F18 0.00006 -0.00033 -0.00022
F19 -0.00011 -0.00053 0.00009
F20 0.00006 -0.00087 -0.00061
F21 0.00160 -0.00971 0.00250
F22 0.00073 0.00017 -0.00014
F23 -0.00005 0.00010 0.00015
F24 0.00076 -0.00030 0.00024
F25 -0.00006 -0.00001 -0.00006
F26 0.00071 0.00002 0.00033
F27 -0.01684 0.01042 -0.00023
F28 0.12276 0.02400 -0.04571
F29 0.00094 0.00348 0.01151
F30 0.00106 -0.01139 0.00359
F31 0.00088 0.00004 -0.00057
F32 -0.01450 -0.00468 -0.00677
F33 -0.00045 0.00022 -0.00001
F34 0.00086 0.00009 -0.00063
F35 -0.01649 -0.00547 -0.00832
F36 -0.00057 0.00040 -0.00010
Zn1 -0.00102 -0.00127 -0.00251
Zn2 0.01702 -0.00131 0.00178
Zn3 0.00036 -0.00011 -0.00015
Zn4 -0.02743 -0.00876 0.01589
Mg1 0.00036 -0.00008 -0.00020
Mg2 -0.00129 0.00277 -0.00039
Mg3 -0.00138 0.00301 -0.00035
Mg4 -0.00121 -0.00133 -0.00230
Ni1 -0.03758 -0.00880 0.01607
Ni2 0.00001 -0.00023 0.00014
Ni3 -0.00064 0.00004 0.00076
Ni4 -0.00007 -0.00010 -0.00010
Cs1 0.00001 -0.00002 0.00005
Cs2 -0.00282 -0.00040 0.00106
Cs3 0.00154 0.00055 0.00009
Cs4 0.00158 -0.00052 -0.00017
Cs5 -0.00292 -0.00038 0.00114
Cs6 0.00146 -0.00037 -0.00034
Cs7 0.00163 0.00052 0.00033
Cs8 0.00052 0.00074 -0.00146
Cs9 -0.00004 -0.00001 0.00013
Cs10 -0.00229 -0.00031 0.00048
Cs11 0.00039 0.00057 -0.00146
Cs12 -0.00272 -0.00005 0.00026

F28 moved by 0.00323 0.01465 0.00000; energy -141795.231458
F1 0.00049 0.00244 0.00011
F2 0.00005 0.00068 -0.00003
F3 -0.00036 -0.00001 0.00066
F4 -0.00016 0.00048 -0.00025
F5 -0.00040 0.00112 -0.00053
F6 -0.00089 -0.00501 0.00181
F7 -0.00084 0.00163 -0.00060
F8 -0.00098 0.00100 0.00032
F9 -0.00026 -0.00050 -0.00062
F10 0.00050 -0.00049 -0.00084
F11 -0.00136 -0.00400 -0.00449
F12 -0.00020 -0.00053 0.00072
F13 0.00352 -0.00197 -0.00103
F14 0.00008 -0.00067 -0.00069
F15 0.00087 0.00113 0.00030
F16 0.00147 -0.00139 0.00032
F17 -0.00002 -0.00064 -0.00084
F18 0.00083 0.00126 0.00032
F19 0.00052 0.00247 0.00011
F20 0.00061 0.00305 0.00028
F21 0.00178 0.00835 -0.00409
F22 -0.00071 0.00164 -0.00079
F23 -0.00090 0.00103 0.00046
F24 -0.00019 -0.00055 -0.00057
F25 -0.00023 0.00046 -0.00053
F26 -0.00041 0.00106 -0.00053
F27 -0.00001 -0.00493 0.00155
F28 -0.05019 -0.05433 0.01727
F29 -0.00032 -0.00408 -0.00471
F30 0.00209 0.01101 -0.00474
F31 0.00034 -0.00086 0.00027
F32 0.00925 0.00057 0.00412
F33 -0.00003 0.00082 -0.00020
F34 -0.00002 -0.00088 0.00039
F35 0.01111 0.00057 0.00548
F36 -0.00025 0.00092 -0.00033
Zn1 0.00047 0.00199 0.00131
Zn2 -0.00577 0.00567 -0.00097
Zn3 0.00044 -0.00157 -0.00018
Zn4 0.01364 0.01369 -0.01043
Mg1 0.00053 -0.00150 -0.00037
Mg2 -0.00010 -0.00509 0.00086
Mg3 0.00014 -0.00543 0.00107
Mg4 0.00036 0.00165 0.00122
Ni1 0.01436 0.01794 -0.00723
Ni2 0.00041 -0.00184 0.00049
Ni3 -0.00033 0.00119 0.00073
Ni4 0.00023 -0.00177 0.00015
Cs1 -0.00005 -0.00052 0.00012
Cs2 0.00119 0.00704 0.00205
Cs3 -0.00074 -0.00158 -0.00016
Cs4 -0.00041 0.00082 -0.00026
Cs5 0.00097 0.00619 0.00185
Cs6 -0.00056 0.00072 -0.00032
Cs7 -0.00058 -0.00171 -0.00015
Cs8 -0.00037 -0.00017 0.00119
Cs9 -0.00006 -0.00044 0.00015
Cs10 0.00099 0.00213 -0.00028
Cs11 -0.00023 -0.00044 0.00129
Cs12 0.00069 0.00221 -0.00022

F28 moved by -0.00323 -0.01465 0.00000; energy -141795.231463
F1 -0.00033 -0.00253 -0.00026
F2 0.00000 -0.00054 -0.00007
F3 0.00040 0.00031 -0.00075
F4 0.00010 -0.00044 0.00008
F5 0.00051 -0.00085 0.00073
F6 0.00063 0.00511 -0.00156
F7 0.00067 -0.00157 0.00111
F8 0.00077 -0.00108 -0.00042
F9 0.00006 0.00051 0.00014
F10 0.00003 0.00064 0.00003
F11 0.00112 0.00374 0.00388
F12 0.00043 0.00037 -0.00092
F13 -0.00408 0.00208 0.00124
F14 0.00014 0.00053 0.00017
F15 -0.00091 -0.00153 -0.00031
F16 -0.00157 0.00088 0.00065
F17 0.00009 0.00053 0.00006
F18 -0.00099 -0.00139 -0.00033
F19 -0.00018 -0.00238 -0.00035
F20 -0.00077 -0.00287 0.00044
F21 -0.00208 -0.00868 0.00419
F22 0.00097 -0.00157 0.00087
F23 0.00096 -0.00106 -0.00016
F24 0.00025 0.00046 0.00024
F25 0.00004 -0.00042 -0.00019
F26 0.00034 -0.00085 0.00056
F27 -0.00026 0.00529 -0.00119
F28 0.04968 0.05416 -0.01658
F29 0.00062 0.00391 0.00491
F30 -0.00149 -0.01113 0.00501
F31 0.00011 0.00112 -0.00118
F32 -0.00978 -0.00033 -0.00364
F33 0.00007 -0.00079 0.00012
F34 0.00005 0.00110 -0.00116
F35 -0.01120 -0.00062 -0.00484
F36 0.00002 -0.00078 0.00008
Zn1 -0.00052 -0.00196 -0.00023
Zn2 0.00656 -0.00575 -0.00046
Zn3 -0.00050 0.00144 0.00077
Zn4 -0.01285 -0.01349 0.00869
Mg1 -0.00046 0.00135 0.00063
Mg2 -0.00001 0.00518 -0.00139
Mg3 -0.00011 0.00567 -0.00135
Mg4 -0.00069 -0.00199 -0.00008
Ni1 -0.01459 -0.01798 0.00764
Ni2 -0.00035 0.00163 -0.00020
Ni3 -0.00015 -0.00138 0.00075
Ni4 -0.00040 0.00173 -0.00048
Cs1 0.00021 0.00046 0.00014
Cs2 -0.00108 -0.00624 -0.00179
Cs3 0.00064 0.00166 -0.00030
Cs4 0.00049 -0.00071 0.00058
Cs5 -0.00106 -0.00693 -0.00225
Cs6 0.00034 -0.00065 0.00050
Cs7 0.00065 0.00161 -0.00016
Cs8 0.00041 0.00046 -0.00110
Cs9 0.00016 0.00050 0.00020
Cs10 -0.00065 -0.00214 0.00015
Cs11 0.00032 0.00023 -0.00103
Cs12 -0.00078 -0.00200 0.00015

F28 moved by 0.00458 0.00127 0.01423; energy -141795.231646
F1 -0.00008 0.00043 0.00052
F2 0.00004 0.00004 0.00109
F3 -0.00019 0.00074 0.00109
F4 -0.00003 -0.00010 0.00068
F5 0.00009 -0.00061 0.00061
F6 -0.00118 0.00128 -0.00315
F7 -0.00016 -0.00046 -0.00091
F8 -0.00061 0.00022 -0.00020
F9 0.00020 0.00011 0.00140
F10 -0.00066 0.00009 0.00160
F11 -0.00277 0.00151 0.00710
F12 -0.00009 0.00049 0.00097
F13 -0.00133 -0.00025 -0.00238
F14 0.00041 0.00042 0.00150
F15 0.00039 -0.00002 -0.00003
F16 -0.00011 -0.00024 -0.00095
F17 0.00047 0.00047 0.00150
F18 0.00031 0.00014 -0.00004
F19 0.00009 0.00056 0.00040
F20 0.00037 0.00051 -0.00144
F21 -0.00102 -0.00430 -0.00038
F22 0.00012 -0.00046 -0.00109
F23 -0.00048 0.00025 0.00000
F24 0.00036 0.00012 0.00155
F25 -0.00017 -0.00011 0.00039
F26 -0.00006 -0.00066 0.00050
F27 -0.00191 0.00141 -0.00345
F28 0.00375 -0.00486 -0.04223
F29 -0.00224 0.00215 0.00891
F30 -0.00077 -0.00549 -0.00013
F31 0.00087 0.00051 0.00147
F32 0.00476 0.00141 -0.00342
F33 0.00039 -0.00090 0.00032
F34 0.00051 0.00049 0.00143
F35 0.00467 0.00145 -0.00273
F36 0.00028 -0.00086 0.00024
Zn1 -0.00022 -0.00124 -0.00392
Zn2 -0.00018 0.00100 0.00369
Zn3 0.00031 -0.00018 -0.00099
Zn4 -0.00338 -0.00178 0.01262
Mg1 0.00030 -0.00020 -0.00109
Mg2 -0.00046 0.00091 0.00075
Mg3 -0.00050 0.00116 0.00080
Mg4 -0.00045 -0.00138 -0.00384
Ni1 -0.00032 -0.00046 0.01639
Ni2 -0.00004 0.00040 0.00005
Ni3 -0.00102 -0.00061 -0.00235
Ni4 -0.00013 0.00053 -0.00024
Cs1 -0.00001 0.00013 -0.00123
Cs2 0.00006 0.00302 0.00369
Cs3 -0.00005 0.00002 0.00111
Cs4 0.00015 -0.00053 -0.00058
Cs5 -0.00012 0.00282 0.00379
Cs6 0.00010 -0.00050 -0.00063
Cs7 0.00000 0.00001 0.00120
Cs8 0.00046 0.00066 -0.00132
Cs9 -0.00004 0.00014 -0.00115
Cs10 0.00033 0.00013 0.00169
Cs11 0.00041 0.00043 -0.00124
Cs12 0.00058 0.00007 0.00205

F28 moved by -0.00458 -0.00127 -0.01423; energy -141795.231639
F1 0.00024 -0.00051 -0.00065
F2 0.00001 0.00010 -0.00118
F3 0.00022 -0.00045 -0.00116
F4 -0.00003 0.00014 -0.00085
F5 0.00004 0.00089 -0.00040
F6 0.00093 -0.00119 0.00341
F7 -0.00002 0.00052 0.00140
F8 0.00039 -0.00029 0.00011
F9 -0.00040 -0.00011 -0.00186
F10 0.00119 0.00006 -0.00241
F11 0.00242 -0.00176 -0.00757
F12 0.00033 -0.00063 -0.00120
F13 0.00080 0.00033 0.00254
F14 -0.00019 -0.00056 -0.00201
F15 -0.00041 -0.00038 0.00003
F16 0.00001 -0.00027 0.00194
F17 -0.00041 -0.00058 -0.00229
F18 -0.00048 -0.00027 0.00002
F19 0.00025 -0.00049 -0.00066
F20 -0.00053 -0.00033 0.00215
F21 0.00077 0.00411 0.00037
F22 0.00015 0.00053 0.00118
F23 0.00055 -0.00028 0.00029
F24 -0.00030 -0.00020 -0.00189
F25 -0.00002 0.00015 -0.00110
F26 -0.00002 0.00085 -0.00047
F27 0.00164 -0.00105 0.00382
F28 -0.00437 0.00465 0.04285
F29 0.00262 -0.00234 -0.00886
F30 0.00131 0.00519 0.00053
F31 -0.00042 -0.00027 -0.00238
F32 -0.00523 -0.00120 0.00398
F33 -0.00034 0.00091 -0.00040
F34 -0.00048 -0.00025 -0.00221
F35 -0.00484 -0.00146 0.00325
F36 -0.00052 0.00102 -0.00049
Zn1 0.00017 0.00122 0.00498
Zn2 0.00097 -0.00109 -0.00513
Zn3 -0.00035 0.00004 0.00156
Zn4 0.00330 0.00199 -0.01355
Mg1 -0.00025 0.00006 0.00136
Mg2 0.00037 -0.00083 -0.00126
Mg3 0.00051 -0.00090 -0.00111
Mg4 0.00012 0.00108 0.00500
Ni1 0.00107 0.00056 -0.01666
Ni2 0.00009 -0.00062 0.00022
Ni3 0.00054 0.00041 0.00384
Ni4 -0.00004 -0.00055 -0.00007
Cs1 0.00017 -0.00017 0.00148
Cs2 0.00004 -0.00255 -0.00364
Cs3 -0.00004 0.00006 -0.00158
Cs4 -0.00007 0.00064 0.00091
Cs5 0.00004 -0.00324 -0.00397
Cs6 -0.00031 0.00058 0.00080
Cs7 0.00005 -0.00011 -0.00151
Cs8 -0.00042 -0.00039 0.00141
Cs9 0.00014 -0.00009 0.00152
Cs10 -0.00010 -0.00005 -0.00200
Cs11 -0.00032 -0.00063 0.00151
Cs12 -0.00054 0.00004 -0.00193

F29 moved by 0.01500 0.00000 0.00000; energy -141795.231564
F1 -0.00001 0.00076 0.00030
F2 0.00032 0.00061 -0.00022
F3 -0.00202 0.00086 0.00004
F4 -0.00041 0.00017 -0.00036
F5 -0.00038 -0.00039 0.00011
F6 0.00089 0.00035 0.00005
F7 -0.00048 0.00019 -0.00008
F8 -0.00058 -0.00054 -0.00005
F9 0.00114 0.00035 -0.00031
F10 0.00015 -0.00013 -0.00439
F11 -0.00001 -0.00021 -0.00062
F12 0.00038 -0.00005 -0.00046
F13 0.00027 -0.00002 0.00055
F14 -0.00030 0.00061 0.00118
F15 0.00077 -0.00081 0.00026
F16 0.01118 0.00427 0.00530
F17 0.00210 -0.00010 -0.00052
F18 -0.00015 -0.00002 0.00008
F19 0.00032 0.00001 -0.00014
F20 0.00021 0.00069 0.00011
F21 0.00014 -0.00019 -0.00038
F22 0.00003 -0.00061 -0.00016
F23 -0.00001 -0.00003 0.00020
F24 0.00249 -0.00272 0.00688
F25 -0.00020 -0.00064 -0.00050
F26 -0.00006 0.00006 0.00006
F27 0.00254 -0.00347 0.00656
F28 -0.00105 -0.00039 -0.00196
F29 -0.05010 -0.01682 -0.03198
F30 -0.00174 0.00171 0.00028
F31 0.01102 0.00506 0.00568
F32 0.00182 0.00001 0.00010
F33 -0.00007 0.00006 0.00004
F34 0.00061 -0.00006 0.00026
F35 -0.00066 0.00067 0.00157
F36 0.00069 -0.00060 0.00014
Zn1 -0.00159 -0.00015 0.00136
Zn2 -0.00291 0.00005 -0.00401
Zn3 0.00030 -0.00040 0.00014
Zn4 0.01031 0.00440 0.00877
Mg1 0.00000 -0.00025 0.00047
Mg2 -0.00013 -0.00014 0.00012
Mg3 0.00035 -0.00033 -0.00019
Mg4 0.01445 0.00339 0.00889
Ni1 -0.00076 0.00003 0.00051
Ni2 -0.00029 0.00096 0.00002
Ni3 -0.00355 0.00007 -0.00245
Ni4 0.00011 -0.00012 -0.00012
Cs1 -0.00024 -0.00070 -0.00005
Cs2 0.00026 0.00018 0.00005
Cs3 -0.00041 -0.00064 -0.00039
Cs4 0.00038 0.00007 -0.00041
Cs5 0.00216 0.00127 -0.00032
Cs6 0.00025 0.00013 0.00066
Cs7 -0.00032 0.00048 -0.00045
Cs8 0.00238 0.00189 -0.00058
Cs9 -0.00034 0.00058 -0.00015
Cs10 0.00037 0.00039 0.00084
Cs11 0.00020 0.00002 0.00028
Cs12 0.00023 0.00016 -0.00062

F29 moved by -0.01500 0.00000 0.00000; energy -141795.231559
F1 0.00015 -0.00084 -0.00043
F2 -0.00026 -0.00048 0.00012
F3 0.00205 -0.00048 -0.00010
F4 0.00035 -0.00012 0.00018
F5 0.00051 0.00068 0.00009
F6 -0.00121 -0.00021 0.00023
F7 0.00031 -0.00014 0.00058
F8 0.00036 0.00046 -0.00003
F9 -0.00133 -0.00036 -0.00017
F10 0.00032 0.00027 0.00361
F11 -0.00023 -0.00004 0.00007
F12 -0.00015 -0.00009 0.00025
F13 -0.00083 0.00008 -0.00031
F14 0.00053 -0.00075 -0.00170
F15 -0.00079 0.00040 -0.00025
F16 -0.01111 -0.00465 -0.00420
F17 -0.00203 0.00000 -0.00027
F18 -0.00001 -0.00013 -0.00009
F19 0.00002 0.00006 -0.00012
F20 -0.00038 -0.00052 0.00059
F21 -0.00037 -0.00005 0.00039
F22 0.00024 0.00068 0.00025
F23 0.00008 0.00001 0.00010
F24 -0.00241 0.00267 -0.00729
F25 0.00002 0.00067 -0.00021
F26 -0.00001 0.00013 -0.00003
F27 -0.00276 0.00375 -0.00615
F28 0.00057 0.00021 0.00258
F29 0.05049 0.01668 0.03224
F30 0.00228 -0.00203 0.00007
F31 -0.01078 -0.00494 -0.00675
F32 -0.00224 0.00021 0.00043
F33 0.00011 -0.00002 -0.00012
F34 -0.00057 0.00029 -0.00104
F35 0.00044 -0.00069 -0.00096
F36 -0.00093 0.00075 -0.00040
Zn1 0.00156 0.00014 -0.00029
Zn2 0.00371 -0.00012 0.00254
Zn3 -0.00033 0.00024 0.00044
Zn4 -0.01065 -0.00419 -0.00974
Mg1 0.00007 0.00011 -0.00019
Mg2 0.00002 0.00023 -0.00064
Mg3 -0.00034 0.00059 -0.00011
Mg4 -0.01466 -0.00380 -0.00794
Ni1 0.00148 0.00006 -0.00075
Ni2 0.00034 -0.00118 0.00026
Ni3 0.00305 -0.00029 0.00397
Ni4 -0.00027 0.00008 -0.00020
Cs1 0.00041 0.00065 0.00032
Cs2 -0.00015 0.00014 -0.00005
Cs3 0.00031 0.00069 -0.00009
Cs4 -0.00028 0.00003 0.00072
Cs5 -0.00226 -0.00158 0.00022
Cs6 -0.00024 -0.00015 -0.00050
Cs7 0.00040 -0.00056 0.00014
Cs8 -0.00232 -0.00155 0.00065
Cs9 0.00042 -0.00053 0.00051
Cs10 -0.00025 -0.00030 -0.00090
Cs11 -0.00012 -0.00023 -0.00002
Cs12 -0.00033 0.00008 0.00051

F29 moved by 0.00323 0.01465 0.00000; energy -141795.231453
F1 0.00084 0.00299 -0.00012
F2 0.00066 0.00253 0.00006
F3 -0.00083 0.01081 0.00440
F4 -0.00050 0.00083 -0.00098
F5 -0.00109 0.00192 -0.00020
F6 0.00020 -0.00032 0.00082
F7 -0.00062 0.00083 -0.00074
F8 -0.00122 0.00170 -0.00035
F9 0.00021 -0.00045 0.00050
F10 -0.00153 -0.00272 0.00142
F11 -0.00014 -0.00045 0.00039
F12 0.00047 -0.00062 -0.00080
F13 -0.00018 -0.00052 0.00049
F14 0.00083 -0.00053 0.00167
F15 0.00074 0.00149 0.00006
F16 0.01063 0.00012 0.00422
F17 0.00092 -0.00166 -0.00101
F18 -0.00001 0.00042 0.00005
F19 0.00028 0.00059 -0.00022
F20 0.00052 0.00257 0.00008
F21 0.00028 -0.00082 -0.00077
F22 -0.00045 0.00123 -0.00015
F23 -0.00009 0.00041 0.00021
F24 -0.00210 -0.00311 -0.00221
F25 -0.00069 0.00114 -0.00042
F26 -0.00015 0.00048 0.00008
F27 -0.00064 -0.00493 -0.00083
F28 -0.00392 -0.00339 0.00353
F29 -0.02705 -0.06030 -0.03871
F30 -0.00123 0.01165 0.00335
F31 0.00908 0.00044 0.00480
F32 0.00078 -0.00159 -0.00053
F33 0.00009 0.00046 0.00003
F34 0.00024 -0.00051 0.00018
F35 0.00023 -0.00048 0.00180
F36 0.00050 0.00186 -0.00012
Zn1 0.00010 0.00186 0.00006
Zn2 -0.00124 0.00330 -0.00328
Zn3 0.00063 -0.00637 0.00036
Zn4 0.00507 0.01690 0.01515
Mg1 -0.00014 -0.00121 0.00083
Mg2 -0.00024 -0.00107 0.00059
Mg3 0.00062 -0.00571 0.00004
Mg4 0.00559 0.01750 0.01129
Ni1 0.00086 0.00194 -0.00054
Ni2 0.00062 -0.00272 0.00030
Ni3 -0.00139 0.00312 -0.00169
Ni4 0.00018 -0.00098 0.00028
Cs1 -0.00039 -0.00176 -0.00055
Cs2 0.00040 -0.00031 -0.00111
Cs3 -0.00060 -0.00179 -0.00081
Cs4 0.00013 0.00053 -0.00023
Cs5 0.00174 0.00452 -0.00034
Cs6 0.00046 0.00218 0.00080
Cs7 -0.00004 -0.00038 0.00031
Cs8 0.00238 0.00591 -0.00136
Cs9 0.00000 -0.00038 0.00054
Cs10 -0.00016 0.00259 0.00084
Cs11 0.00033 -0.00044 -0.00092
Cs12 0.00003 0.00069 -0.00054

F29 moved by -0.00323 -0.01465 0.00000; energy -141795.231454
F1 -0.00070 -0.00308 0.00000
F2 -0.00060 -0.00239 -0.00018
F3 0.00087 -0.01067 -0.00460
F4 0.00043 -0.00078 0.00079
F5 0.00120 -0.00164 0.00040
F6 -0.00053 0.00045 -0.00055
F7 0.00045 -0.00079 0.00125
F8 0.00103 -0.00178 0.00027
F9 -0.00039 0.00045 -0.00096
F10 0.00200 0.00287 -0.00214
F11 -0.00010 0.00020 -0.00094
F12 -0.00023 0.00046 0.00057
F13 -0.00038 0.00059 -0.00026
F14 -0.00062 0.00040 -0.00219
F15 -0.00079 -0.00188 -0.00006
F16 -0.01061 -0.00063 -0.00323
F17 -0.00084 0.00155 0.00024
F18 -0.00015 -0.00057 -0.00006
F19 0.00006 -0.00053 -0.00005
F20 -0.00069 -0.00242 0.00064
F21 -0.00052 0.00059 0.00080
F22 0.00070 -0.00118 0.00023
F23 0.00015 -0.00043 0.00008
F24 0.00221 0.00298 0.00195
F25 0.00053 -0.00109 -0.00029
F26 0.00007 -0.00029 -0.00005
F27 0.00040 0.00528 0.00114
F28 0.00342 0.00319 -0.00293
F29 0.02736 0.06017 0.03877
F30 0.00175 -0.01174 -0.00290
F31 -0.00873 -0.00016 -0.00577
F32 -0.00123 0.00183 0.00104
F33 -0.00005 -0.00043 -0.00012
F34 -0.00019 0.00073 -0.00094
F35 -0.00045 0.00044 -0.00121
F36 -0.00071 -0.00173 -0.00013
Zn1 -0.00014 -0.00185 0.00098
Zn2 0.00204 -0.00337 0.00185
Zn3 -0.00070 0.00626 0.00021
Zn4 -0.00500 -0.01659 -0.01507
Mg1 0.00021 0.00106 -0.00053
Mg2 0.00013 0.00117 -0.00114
Mg3 -0.00056 0.00594 -0.00033
Mg4 -0.00616 -0.01807 -0.01116
Ni1 -0.00013 -0.00187 0.00031
Ni2 -0.00057 0.00251 -0.00002
Ni3 0.00088 -0.00334 0.00317
Ni4 -0.00035 0.00095 -0.00060
Cs1 0.00059 0.00170 0.00082
Cs2 -0.00029 0.00064 0.00110
Cs3 0.00048 0.00187 0.00033
Cs4 -0.00003 -0.00043 0.00054
Cs5 -0.00201 -0.00516 0.00043
Cs6 -0.00067 -0.00212 -0.00062
Cs7 0.00012 0.00028 -0.00061
Cs8 -0.00213 -0.00520 0.00121
Cs9 0.00007 0.00045 -0.00019
Cs10 0.00048 -0.00259 -0.00092
Cs11 -0.00025 0.00022 0.00119
Cs12 -0.00013 -0.00047 0.00043

F29 moved by 0.00458 0.00127 0.01423; energy -141795.230839
F1 0.00101 0.00041 -0.00227
F2 -0.00010 0.00020 0.00062
F3 -0.00107 0.01024 0.00057
F4 0.00001 -0.00037 0.00100
F5 -0.00002 0.00010 -0.00147
F6 0.00008 0.00097 0.00093
F7 -0.00013 -0.00032 0.00114
F8 -0.00036 -0.00005 -0.00176
F9 0.00032 0.00099 0.00075
F10 -0.00717 -0.00057 0.00999
F11 -0.00022 0.00080 0.00360
F12 -0.00004 -0.00103 0.00119
F13 0.00024 -0.00039 0.00239
F14 0.00161 0.00152 0.00359
F15 -0.00034 0.00005 -0.00111
F16 0.01610 0.00444 0.00047
F17 0.00050 -0.00090 -0.00119
F18 0.00020 -0.00006 0.00100
F19 0.00004 0.00021 0.00108
F20 -0.00013 0.00056 0.00083
F21 -0.00016 -0.00126 0.00106
F22 -0.00056 0.00051 -0.00095
F23 -0.00017 -0.00003 0.00120
F24 0.00967 -0.00593 0.01112
F25 -0.00069 0.00041 -0.00109
F26 -0.00021 0.00004 0.00105
F27 0.01145 -0.01029 0.01155
F28 -0.01184 -0.00277 0.01265
F29 -0.04704 -0.04120 -0.13598
F30 -0.00180 0.01425 -0.00011
F31 0.01158 0.00444 0.00187
F32 0.00062 -0.00087 -0.00083
F33 0.00026 -0.00005 0.00097
F34 0.00080 -0.00031 0.00199
F35 0.00063 0.00146 0.00332
F36 -0.00050 0.00020 -0.00122
Zn1 0.00272 0.00106 -0.00375
Zn2 -0.00566 -0.00046 -0.00510
Zn3 0.00094 -0.00318 0.00281
Zn4 0.01021 0.01859 0.04433
Mg1 0.00002 0.00021 -0.00178
Mg2 -0.00013 0.00029 -0.00197
Mg3 0.00104 -0.00317 0.00256
Mg4 0.01012 0.01126 0.03604
Ni1 0.00351 0.00138 -0.00381
Ni2 0.00037 -0.00045 0.00200
Ni3 -0.00540 -0.00058 -0.00322
Ni4 -0.00030 0.00025 -0.00198
Cs1 -0.00060 -0.00130 -0.00013
Cs2 0.00073 -0.00107 -0.00236
Cs3 -0.00093 -0.00148 -0.00037
Cs4 0.00004 0.00030 -0.00322
Cs5 -0.00008 -0.00102 0.00513
Cs6 0.00074 0.00023 0.00442
Cs7 -0.00034 0.00102 -0.00054
Cs8 0.00084 0.00107 0.00420
Cs9 -0.00032 0.00106 -0.00039
Cs10 -0.00056 0.00117 0.00472
Cs11 0.00056 -0.00108 -0.00204
Cs12 -0.00006 0.00049 -0.00348

F29 moved by -0.00458 -0.00127 -0.01423; energy -141795.230837
F1 -0.00087 -0.00049 0.00214
F2 0.00014 -0.00009 -0.00072
F3 0.00111 -0.00997 -0.00061
F4 -0.00006 0.00042 -0.00116
F5 0.00015 0.00018 0.00167
F6 -0.00041 -0.00082 -0.00067
F7 -0.00005 0.00037 -0.00066
F8 0.00015 -0.00003 0.00167
F9 -0.00050 -0.00101 -0.00120
F10 0.00780 0.00072 -0.01092
F11 -0.00003 -0.00104 -0.00415
F12 0.00026 0.00091 -0.00140
F13 -0.00079 0.00045 -0.00216
F14 -0.00142 -0.00168 -0.00414
F15 0.00031 -0.00043 0.00111
F16 -0.01590 -0.00484 0.00041
F17 -0.00043 0.00080 0.00045
F18 -0.00036 -0.00009 -0.00101
F19 0.00031 -0.00015 -0.00134
F20 -0.00003 -0.00038 -0.00013
F21 -0.00008 0.00100 -0.00105
F22 0.00081 -0.00044 0.00102
F23 0.00023 0.00001 -0.00090
F24 -0.00983 0.00600 -0.01172
F25 0.00052 -0.00037 0.00039
F26 0.00014 0.00016 -0.00102
F27 -0.01136 0.01030 -0.01092
F28 0.01106 0.00251 -0.01179
F29 0.04746 0.04079 0.13589
F30 0.00230 -0.01431 0.00045
F31 -0.01127 -0.00425 -0.00275
F32 -0.00104 0.00108 0.00132
F33 -0.00022 0.00008 -0.00105
F34 -0.00077 0.00054 -0.00276
F35 -0.00088 -0.00147 -0.00277
F36 0.00028 -0.00007 0.00097
Zn1 -0.00279 -0.00108 0.00480
Zn2 0.00638 0.00035 0.00365
Zn3 -0.00098 0.00305 -0.00225
Zn4 -0.00893 -0.01564 -0.03989
Mg1 0.00005 -0.00036 0.00205
Mg2 0.00002 -0.00020 0.00146
Mg3 -0.00101 0.00339 -0.00284
Mg4 -0.01197 -0.01406 -0.04012
Ni1 -0.00273 -0.00127 0.00358
Ni2 -0.00032 0.00023 -0.00172
Ni3 0.00496 0.00040 0.00470
Ni4 0.00014 -0.00028 0.00165
Cs1 0.00079 0.00125 0.00039
Cs2 -0.00062 0.00137 0.00236
Cs3 0.00082 0.00153 -0.00010
Cs4 0.00006 -0.00021 0.00355
Cs5 -0.00003 0.00074 -0.00525
Cs6 -0.00096 -0.00015 -0.00424
Cs7 0.00041 -0.00110 0.00024
Cs8 -0.00080 -0.00080 -0.00411
Cs9 0.00041 -0.00101 0.00074
Cs10 0.00092 -0.00119 -0.00481
Cs11 -0.00048 0.00089 0.00231
Cs12 -0.00004 -0.00025 0.00336

F30 moved by 0.01500 0.00000 0.00000; energy -141795.231566
F1 -0.00008 0.00329 -0.00216
F2 0.00029 0.00031 -0.00034
F3 0.00000 0.00026 -0.00016
F4 -0.00031 0.00029 -0.00020
F5 0.00253 -0.00408 0.00631
F6 0.00188 0.00024 0.00011
F7 -0.00030 0.00045 0.00062
F8 0.00112 -0.00022 -0.00043
F9 0.00001 0.00010 -0.00020
F10 0.00039 -0.00026 -0.00066
F11 0.00011 0.00019 -0.00051
F12 0.00088 -0.00021 -0.00126
F13 0.00032 -0.00033 0.00036
F14 -0.00007 -0.00005 -0.00007
F15 -0.00037 -0.00177 0.00023
F16 0.01107 -0.00676 -0.00053
F17 0.00090 0.00005 0.00019
F18 -0.00075 0.00008 0.00051
F19 0.00022 -0.00038 -0.00033
F20 -0.00217 -0.00037 -0.00007
F21 -0.00018 -0.00008 -0.00004
F22 0.01094 -0.00775 -0.00048
F23 0.00092 0.00005 0.00070
F24 -0.00061 0.00018 0.00034
F25 0.00055 -0.00043 0.00009
F26 -0.00021 0.00010 0.00023
F27 -0.00060 -0.00128 0.00031
F28 -0.00105 0.00192 -0.00070
F29 -0.00185 -0.00115 -0.00133
F30 -0.04987 0.03503 -0.00421
F31 -0.00003 0.00058 -0.00014
F32 0.00082 -0.00002 -0.00005
F33 0.00013 0.00009 -0.00001
F34 -0.00028 0.00042 -0.00054
F35 0.00254 -0.00322 0.00689
F36 0.00194 0.00019 -0.00020
Zn1 -0.00060 -0.00008 0.00101
Zn2 -0.00295 0.00264 -0.00261
Zn3 -0.00154 -0.00057 0.00093
Zn4 0.01029 -0.00978 0.00119
Mg1 -0.00050 -0.00004 0.00061
Mg2 0.00075 0.00014 -0.00027
Mg3 0.01450 -0.00829 0.00153
Mg4 0.00065 -0.00015 0.00076
Ni1 -0.00073 -0.00036 0.00026
Ni2 -0.00332 0.00242 -0.00176
Ni3 -0.00027 -0.00040 0.00029
Ni4 -0.00012 -0.00027 -0.00067
Cs1 0.00048 0.00017 -0.00020
Cs2 0.00225 -0.00047 -0.00143
Cs3 0.00049 -0.00040 0.00013
Cs4 -0.00017 0.00007 -0.00040
Cs5 0.00049 -0.00039 -0.00004
Cs6 -0.00071 0.00071 0.00047
Cs7 -0.00056 0.00064 0.00023
Cs8 0.00233 -0.00039 -0.00173
Cs9 -0.00017 0.00006 -0.00040
Cs10 0.00031 -0.00098 0.00014
Cs11 -0.00004 -0.00002 0.00013
Cs12 0.00030 0.00029 -0.00043

F30 moved by -0.01500 0.00000 0.00000; energy -141795.231558
F1 0.00018 -0.00339 0.00205
F2 -0.00024 -0.00018 0.00023
F3 0.00002 0.00005 0.00008
F4 0.00025 -0.00024 0.00003
F5 -0.00238 0.00440 -0.00617
F6 -0.00221 -0.00011 0.00018
F7 0.00011 -0.00040 -0.00012
F8 -0.00134 0.00015 0.00034
F9 -0.00019 -0.00010 -0.00026
F10 0.00012 0.00040 -0.00013
F11 -0.00036 -0.00043 -0.00005
F12 -0.00065 0.00007 0.00104
F13 -0.00088 0.00039 -0.00013
F14 0.00028 -0.00009 -0.00046
F15 0.00036 0.00138 -0.00022
F16 -0.01100 0.00609 0.00147
F17 -0.00083 -0.00016 -0.00097
F18 0.00058 -0.00023 -0.00052
F19 0.00013 0.00045 0.00007
F20 0.00201 0.00049 0.00073
F21 -0.00006 -0.00017 0.00005
F22 -0.01088 0.00803 0.00058
F23 -0.00085 -0.00007 -0.00039
F24 0.00067 -0.00026 -0.00068
F25 -0.00072 0.00047 -0.00081
F26 0.00014 0.00010 -0.00020
F27 0.00040 0.00157 0.00006
F28 0.00058 -0.00210 0.00132
F29 0.00216 0.00102 0.00151
F30 0.05049 -0.03543 0.00461
F31 0.00049 -0.00033 -0.00077
F32 -0.00125 0.00023 0.00058
F33 -0.00010 -0.00005 -0.00008
F34 0.00032 -0.00019 -0.00023
F35 -0.00279 0.00317 -0.00625
F36 -0.00217 -0.00004 -0.00006
Zn1 0.00055 0.00007 0.00005
Zn2 0.00374 -0.00271 0.00114
Zn3 0.00152 0.00043 -0.00036
Zn4 -0.01062 0.00987 -0.00222
Mg1 0.00057 -0.00011 -0.00033
Mg2 -0.00085 -0.00004 -0.00024
Mg3 -0.01439 0.00876 -0.00187
Mg4 -0.00097 -0.00018 0.00039
Ni1 0.00146 0.00046 -0.00050
Ni2 0.00336 -0.00266 0.00207
Ni3 -0.00022 0.00021 0.00121
Ni4 -0.00004 0.00023 0.00033
Cs1 -0.00030 -0.00022 0.00047
Cs2 -0.00215 0.00079 0.00149
Cs3 -0.00035 0.00055 -0.00052
Cs4 0.00027 0.00003 0.00072
Cs5 -0.00059 0.00013 -0.00009
Cs6 0.00049 -0.00061 -0.00028
Cs7 0.00063 -0.00074 -0.00054
Cs8 -0.00227 0.00065 0.00176
Cs9 0.00025 0.00000 0.00076
Cs10 -0.00018 0.00086 -0.00030
Cs11 0.00012 -0.00019 0.00014
Cs12 -0.00040 -0.00006 0.00032

F30 moved by 0.00323 0.01465 0.00000; energy -141795.231070
F1 0.00717 0.00900 -0.00820
F2 0.00008 -0.00032 -0.00117
F3 0.00006 0.00327 -0.00021
F4 0.00004 -0.00037 -0.00009
F5 -0.00570 0.00088 -0.00653
F6 -0.00022 -0.00184 -0.00049
F7 0.00044 0.00124 0.00088
F8 -0.00002 0.00158 0.00005
F9 -0.00014 0.00052 -0.00029
F10 -0.00018 -0.00013 0.00034
F11 -0.00020 -0.00078 -0.00148
F12 0.00016 -0.00096 0.00000
F13 -0.00042 0.00099 -0.00088
F14 0.00006 0.00045 -0.00021
F15 -0.00175 0.00336 -0.00107
F16 -0.01227 0.00017 0.00216
F17 0.00043 -0.00029 0.00047
F18 0.00033 -0.00050 0.00120
F19 -0.00017 0.00004 0.00057
F20 -0.00016 0.01036 0.00891
F21 -0.00008 0.00284 -0.00019
F22 -0.00762 0.00149 0.00016
F23 0.00035 -0.00012 0.00109
F24 0.00040 -0.00064 0.00092
F25 -0.00046 0.00100 -0.00133
F26 -0.00010 0.00070 0.00009
F27 -0.00104 0.00302 -0.00050
F28 0.01048 0.00888 -0.00960
F29 0.00153 0.01086 0.01272
F30 0.02384 -0.12374 0.02011
F31 0.00087 0.00117 0.00020
F32 -0.00017 0.00159 0.00038
F33 0.00001 0.00059 -0.00007
F34 0.00016 -0.00037 -0.00034
F35 -0.00799 -0.00081 -0.01017
F36 0.00024 -0.00157 -0.00078
Zn1 0.00005 0.00076 0.00047
Zn2 0.00436 -0.00208 0.00166
Zn3 -0.00326 -0.00233 0.00346
Zn4 -0.00352 0.03886 -0.00470
Mg1 0.00009 0.00037 0.00006
Mg2 -0.00086 -0.00269 -0.00406
Mg3 -0.00403 0.03762 -0.00442
Mg4 -0.00112 -0.00270 -0.00356
Ni1 -0.00308 -0.00169 0.00292
Ni2 0.00303 -0.00184 0.00218
Ni3 -0.00050 -0.00035 0.00008
Ni4 -0.00031 -0.00050 -0.00090
Cs1 0.00016 -0.00146 0.00143
Cs2 0.00043 0.00440 -0.00155
Cs3 -0.00081 0.00355 -0.00114
Cs4 0.00029 0.00116 0.00050
Cs5 -0.00108 -0.00510 -0.00024
Cs6 0.00067 -0.00237 -0.00069
Cs7 0.00073 -0.00250 -0.00084
Cs8 -0.00048 0.00452 0.00072
Cs9 0.00021 0.00101 0.00048
Cs10 0.00105 0.00418 -0.00038
Cs11 0.00001 -0.00101 0.00050
Cs12 -0.00001 -0.00136 0.00140

F30 moved by -0.00323 -0.01465 0.00000; energy -141795.231070
F1 -0.00692 -0.00892 0.00791
F2 -0.00002 0.00043 0.00105
F3 -0.00003 -0.00297 0.00012
F4 -0.00010 0.00041 -0.00008
F5 0.00583 -0.00068 0.00676
F6 -0.00012 0.00200 0.00076
F7 -0.00061 -0.00119 -0.00037
F8 -0.00017 -0.00167 -0.00013
F9 -0.00005 -0.00052 -0.00017
F10 0.00071 0.00029 -0.00116
F11 -0.00005 0.00055 0.00094
F12 0.00007 0.00083 -0.00022
F13 -0.00015 -0.00092 0.00111
F14 0.00014 -0.00058 -0.00032
F15 0.00168 -0.00374 0.00106
F16 0.01230 -0.00058 -0.00125
F17 -0.00036 0.00020 -0.00124
F18 -0.00050 0.00034 -0.00120
F19 0.00051 0.00001 -0.00082
F20 -0.00003 -0.01001 -0.00804
F21 -0.00016 -0.00309 0.00022
F22 0.00790 -0.00151 -0.00008
F23 -0.00028 0.00009 -0.00079
F24 -0.00036 0.00058 -0.00127
F25 0.00029 -0.00096 0.00062
F26 0.00003 -0.00051 -0.00005
F27 0.00084 -0.00267 0.00084
F28 -0.01125 -0.00926 0.01047
F29 -0.00125 -0.01126 -0.01288
F30 -0.02340 0.12393 -0.01982
F31 -0.00044 -0.00091 -0.00112
F32 -0.00028 -0.00136 0.00013
F33 0.00002 -0.00056 -0.00001
F34 -0.00012 0.00060 -0.00044
F35 0.00784 0.00087 0.01086
F36 -0.00046 0.00170 0.00053
Zn1 -0.00011 -0.00080 0.00059
Zn2 -0.00359 0.00198 -0.00309
Zn3 0.00317 0.00221 -0.00286
Zn4 0.00496 -0.04375 0.00469
Mg1 -0.00002 -0.00050 0.00022
Mg2 0.00074 0.00279 0.00349
Mg3 0.00261 -0.03279 0.00319
Mg4 0.00083 0.00237 0.00477
Ni1 0.00387 0.00177 -0.00318
Ni2 -0.00299 0.00166 -0.00191
Ni3 0.00002 0.00014 0.00141
Ni4 0.00014 0.00048 0.00057
Cs1 0.00003 0.00141 -0.00115
Cs2 -0.00030 -0.00408 0.00152
Cs3 0.00077 -0.00343 0.00069
Cs4 -0.00019 -0.00107 -0.00019
Cs5 0.00098 0.00484 0.00011
Cs6 -0.00092 0.00245 0.00087
Cs7 -0.00065 0.00242 0.00052
Cs8 0.00052 -0.00423 -0.00059
Cs9 -0.00013 -0.00095 -0.00013
Cs10 -0.00080 -0.00428 0.00025
Cs11 0.00007 0.00081 -0.00023
Cs12 -0.00009 0.00159 -0.00153

F30 moved by 0.00458 0.00127 0.01423; energy -141795.231576
F1 -0.00202 -0.00296 -0.00065
F2 -0.00028 -0.00060 0.00107
F3 -0.00004 0.00011 0.00008
F4 0.00026 -0.00033 0.00179
F5 0.00764 -0.00719 0.00677
F6 0.00003 -0.00050 -0.00062
F7 0.00012 0.00050 0.00054
F8 0.00022 -0.00024 -0.00134
F9 0.00005 0.00004 0.00044
F10 -0.00005 0.00080 0.00075
F11 -0.00036 -0.00068 0.00096
F12 -0.00074 0.00022 0.00317
F13 0.00010 -0.00053 0.00056
F14 0.00008 0.00003 0.00058
F15 -0.00012 -0.00133 -0.00110
F16 0.00217 -0.00091 -0.00353
F17 -0.00036 0.00076 0.00082
F18 0.00070 0.00072 0.00134
F19 -0.00005 0.00079 0.00104
F20 -0.00067 0.00527 0.00097
F21 -0.00016 -0.00004 0.00016
F22 0.00174 -0.00100 -0.00391
F23 -0.00048 0.00074 0.00122
F24 0.00076 0.00080 0.00113
F25 0.00031 -0.00052 0.00004
F26 -0.00004 0.00022 0.00090
F27 -0.00030 -0.00080 -0.00091
F28 -0.00279 -0.00275 0.00021
F29 -0.00019 0.00356 0.00021
F30 -0.01623 0.01950 -0.04771
F31 0.00037 0.00058 -0.00020
F32 -0.00007 0.00007 -0.00093
F33 0.00014 0.00009 0.00067
F34 0.00018 -0.00025 0.00144
F35 0.00703 -0.00614 0.00678
F36 0.00003 -0.00051 -0.00085
Zn1 0.00047 -0.00027 -0.00245
Zn2 -0.00222 0.00227 0.00152
Zn3 0.00074 0.00100 0.00039
Zn4 0.00373 -0.00552 0.00989
Mg1 0.00051 -0.00031 -0.00266
Mg2 -0.00045 -0.00147 -0.00190
Mg3 0.00524 -0.00444 0.01385
Mg4 -0.00044 -0.00153 -0.00077
Ni1 0.00108 0.00087 -0.00002
Ni2 -0.00264 0.00211 0.00229
Ni3 -0.00065 -0.00061 -0.00099
Ni4 -0.00050 -0.00053 -0.00196
Cs1 0.00013 0.00080 -0.00086
Cs2 -0.00101 0.00053 0.00522
Cs3 0.00009 -0.00013 0.00245
Cs4 -0.00026 0.00003 -0.00173
Cs5 -0.00003 -0.00031 0.00128
Cs6 -0.00013 -0.00016 0.00063
Cs7 0.00009 -0.00031 0.00041
Cs8 -0.00065 0.00012 0.00458
Cs9 -0.00029 -0.00001 -0.00175
Cs10 0.00009 -0.00053 0.00246
Cs11 0.00012 -0.00002 -0.00077
Cs12 -0.00001 0.00087 -0.00101

F30 moved by -0.00458 -0.00127 -0.01423; energy -141795.231568
F1 0.00214 0.00285 0.00057
F2 0.00033 0.00074 -0.00117
F3 0.00007 0.00020 -0.00015
F4 -0.00033 0.00039 -0.00197
F5 -0.00767 0.00766 -0.00672
F6 -0.00036 0.00064 0.00088
F7 -0.00030 -0.00044 -0.00005
F8 -0.00043 0.00016 0.00126
F9 -0.00024 -0.00005 -0.00089
F10 0.00056 -0.00067 -0.00154
F11 0.00012 0.00042 -0.00152
F12 0.00097 -0.00036 -0.00339
F13 -0.00066 0.00059 -0.00033
F14 0.00013 -0.00018 -0.00110
F15 0.00010 0.00092 0.00111
F16 -0.00236 0.00046 0.00448
F17 0.00045 -0.00088 -0.00158
F18 -0.00086 -0.00086 -0.00135
F19 0.00040 -0.00072 -0.00130
F20 0.00050 -0.00507 -0.00029
F21 -0.00007 -0.00020 -0.00015
F22 -0.00139 0.00102 0.00401
F23 0.00054 -0.00076 -0.00093
F24 -0.00072 -0.00089 -0.00147
F25 -0.00048 0.00056 -0.00075
F26 -0.00003 -0.00002 -0.00087
F27 0.00011 0.00110 0.00127
F28 0.00228 0.00258 0.00038
F29 0.00052 -0.00375 -0.00002
F30 0.01680 -0.01987 0.04811
F31 0.00008 -0.00033 -0.00070
F32 -0.00036 0.00015 0.00144
F33 -0.00011 -0.00005 -0.00076
F34 -0.00014 0.00047 -0.00221
F35 -0.00712 0.00596 -0.00608
F36 -0.00025 0.00065 0.00061
Zn1 -0.00052 0.00028 0.00350
Zn2 0.00300 -0.00235 -0.00291
Zn3 -0.00077 -0.00114 0.00016
Zn4 -0.00396 0.00583 -0.01111
Mg1 -0.00043 0.00014 0.00295
Mg2 0.00034 0.00155 0.00139
Mg3 -0.00517 0.00466 -0.01404
Mg4 0.00013 0.00122 0.00191
Ni1 -0.00035 -0.00078 -0.00020
Ni2 0.00269 -0.00233 -0.00205
Ni3 0.00016 0.00042 0.00246
Ni4 0.00034 0.00048 0.00165
Cs1 0.00005 -0.00086 0.00113
Cs2 0.00095 -0.00020 -0.00486
Cs3 -0.00009 0.00024 -0.00288
Cs4 0.00036 0.00008 0.00205
Cs5 -0.00007 0.00005 -0.00141
Cs6 -0.00010 0.00024 -0.00046
Cs7 -0.00002 0.00022 -0.00071
Cs8 0.00085 0.00012 -0.00484
Cs9 0.00037 0.00006 0.00211
Cs10 0.00016 0.00046 -0.00260
Cs11 -0.00004 -0.00019 0.00104
Cs12 -0.00009 -0.00063 0.00090

F31 moved by 0.01500 0.00000 0.00000; energy -141795.231267
F1 -0.00045 -0.00074 0.00010
F2 -0.00007 -0.00051 -0.00070
F3 0.01107 -0.01031 -0.00098
F4 -0.00007 0.00035 0.00001
F5 -0.00019 0.00032 0.00015
F6 -0.00011 -0.00003 -0.00004
F7 0.00024 -0.00026 0.00090
F8 0.00125 0.00037 0.00024
F9 0.00470 0.00093 0.00562
F10 0.00452 0.00101 -0.00220
F11 0.00037 0.00005 0.00046
F12 0.00066 -0.00071 0.00016
F13 -0.00019 0.00005 -0.00024
F14 -0.00317 0.00115 -0.01375
F15 -0.00056 0.00101 -0.00065
F16 0.00145 -0.00065 0.00010
F17 0.00479 -0.00533 0.00217
F18 -0.00018 -0.00015 0.00012
F19 0.00014 -0.00010 -0.00011
F20 -0.00047 -0.00033 0.00054
F21 -0.00042 0.00012 0.00040
F22 0.00010 -0.00008 -0.00014
F23 0.00016 -0.00001 0.00016
F24 -0.00324 0.01039 -0.00890
F25 0.00138 0.00050 -0.00027
F26 0.00001 0.00019 0.00029
F27 0.00123 -0.00037 0.00005
F28 -0.00093 0.00017 0.00120
F29 0.01115 0.00672 0.00809
F30 0.00000 0.00060 0.00036
F31 -0.09054 -0.00383 0.00719
F32 -0.00072 -0.00010 -0.00124
F33 -0.00009 -0.00003 0.00001
F34 -0.00163 -0.00163 0.00304
F35 0.00003 -0.00003 0.00044
F36 0.00027 -0.00018 -0.00011
Zn1 -0.00402 0.00112 -0.00167
Zn2 -0.00026 0.00037 0.00000
Zn3 -0.00195 0.00365 -0.00038
Zn4 -0.00180 -0.00142 -0.00401
Mg1 0.00002 0.00028 0.00028
Mg2 0.00006 0.00031 -0.00084
Mg3 0.00103 -0.00010 0.00006
Mg4 0.03558 0.00399 -0.00747
Ni1 0.00099 -0.00020 -0.00010
Ni2 -0.00059 -0.00066 0.00014
Ni3 0.02258 -0.00575 0.01150
Ni4 -0.00009 0.00000 -0.00049
Cs1 0.00242 0.00055 0.00048
Cs2 0.00009 0.00025 -0.00035
Cs3 -0.00028 0.00023 -0.00026
Cs4 0.00009 -0.00025 0.00071
Cs5 0.00207 -0.00004 -0.00035
Cs6 0.00269 0.00010 -0.00008
Cs7 -0.00006 -0.00022 0.00027
Cs8 -0.00120 -0.00029 0.00038
Cs9 0.00050 0.00049 0.00011
Cs10 0.00247 -0.00071 -0.00034
Cs11 -0.00124 -0.00004 0.00068
Cs12 0.00038 -0.00020 -0.00070

F31 moved by -0.01500 0.00000 0.00000; energy -141795.231281
F1 0.00060 0.00065 -0.00023
F2 0.00012 0.00064 0.00060
F3 -0.01084 0.01036 0.00085
F4 0.00001 -0.00030 -0.00018
F5 0.00032 -0.00004 0.00005
F6 -0.00022 0.00018 0.00031
F7 -0.00042 0.00031 -0.00040
F8 -0.00147 -0.00047 -0.00033
F9 -0.00488 -0.00090 -0.00618
F10 -0.00397 -0.00084 0.00134
F11 -0.00062 -0.00029 -0.00100
F12 -0.00042 0.00056 -0.00038
F13 -0.00037 0.00002 0.00046
F14 0.00322 -0.00127 0.01326
F15 0.00055 -0.00142 0.00065
F16 -0.00152 0.00017 0.00087
F17 -0.00471 0.00528 -0.00302
F18 0.00001 0.00001 -0.00013
F19 0.00021 0.00016 -0.00015
F20 0.00031 0.00049 0.00017
F21 0.00019 -0.00035 -0.00038
F22 0.00017 0.00014 0.00023
F23 -0.00009 -0.00002 0.00013
F24 0.00313 -0.01050 0.00856
F25 -0.00155 -0.00049 -0.00045
F26 -0.00009 0.00001 -0.00025
F27 -0.00141 0.00068 0.00035
F28 0.00038 -0.00036 -0.00053
F29 -0.01065 -0.00671 -0.00779
F30 0.00053 -0.00085 0.00001
F31 0.08671 0.00305 -0.00609
F32 0.00031 0.00032 0.00174
F33 0.00013 0.00005 -0.00008
F34 0.00173 0.00186 -0.00380
F35 -0.00023 0.00001 0.00017
F36 -0.00051 0.00031 -0.00014
Zn1 0.00393 -0.00114 0.00276
Zn2 0.00103 -0.00047 -0.00145
Zn3 0.00191 -0.00372 0.00095
Zn4 0.00164 0.00157 0.00289
Mg1 0.00005 -0.00042 -0.00001
Mg2 -0.00015 -0.00022 0.00031
Mg3 -0.00101 0.00034 -0.00035
Mg4 -0.03135 -0.00338 0.00683
Ni1 -0.00026 0.00030 -0.00012
Ni2 0.00063 0.00047 0.00014
Ni3 -0.02304 0.00572 -0.01032
Ni4 -0.00008 -0.00003 0.00015
Cs1 -0.00226 -0.00060 -0.00021
Cs2 0.00002 0.00006 0.00034
Cs3 0.00019 -0.00017 -0.00021
Cs4 0.00000 0.00035 -0.00041
Cs5 -0.00213 -0.00023 0.00027
Cs6 -0.00345 -0.00009 0.00038
Cs7 0.00011 0.00014 -0.00059
Cs8 0.00124 0.00055 -0.00027
Cs9 -0.00041 -0.00042 0.00025
Cs10 -0.00212 0.00067 0.00025
Cs11 0.00133 -0.00016 -0.00040
Cs12 -0.00049 0.00042 0.00057

F31 moved by 0.00323 0.01465 0.00000; energy -141795.231389
F1 -0.00031 0.00150 -0.00059
F2 -0.00060 0.00129 0.00042
F3 -0.00544 0.00125 0.00093
F4 -0.00015 0.00204 0.00036
F5 0.00042 0.00247 -0.00022
F6 -0.00040 -0.00049 0.00067
F7 -0.00029 0.00045 -0.00022
F8 -0.00039 0.00075 -0.00038
F9 -0.00037 -0.00441 0.00188
F10 0.00152 -0.00104 -0.00076
F11 -0.00019 -0.00072 -0.00054
F12 -0.00018 0.00086 -0.00053
F13 -0.00028 -0.00049 0.00009
F14 0.00057 -0.00689 0.00067
F15 0.00136 0.00225 -0.00134
F16 -0.00015 -0.00082 0.00095
F17 -0.00502 0.00180 -0.00175
F18 0.00009 0.00066 -0.00014
F19 0.00012 0.00050 -0.00026
F20 0.00000 0.00081 -0.00010
F21 0.00013 -0.00063 -0.00031
F22 0.00044 0.00199 -0.00019
F23 -0.00014 0.00064 0.00023
F24 0.01045 0.02039 -0.01567
F25 0.00058 0.00105 -0.00043
F26 0.00054 0.00059 0.00085
F27 0.00000 -0.00115 0.00007
F28 -0.00033 -0.00105 0.00098
F29 0.00741 0.00056 0.00475
F30 0.00066 0.00096 0.00047
F31 -0.02245 -0.07032 0.03535
F32 -0.00015 -0.00129 -0.00025
F33 -0.00029 0.00038 0.00080
F34 -0.00224 -0.00124 -0.00321
F35 -0.00009 -0.00023 0.00030
F36 -0.00039 0.00203 -0.00031
Zn1 0.00115 0.00155 0.00186
Zn2 0.00058 0.00133 -0.00086
Zn3 0.00115 -0.00295 0.00056
Zn4 -0.00103 0.00044 -0.00280
Mg1 0.00061 -0.00163 -0.00016
Mg2 -0.00030 -0.00061 0.00005
Mg3 -0.00029 -0.00286 0.00075
Mg4 0.01369 0.01705 -0.00535
Ni1 0.00042 0.00144 -0.00008
Ni2 -0.00087 -0.00301 0.00064
Ni3 -0.00041 0.02779 -0.01960
Ni4 -0.00017 -0.00121 -0.00074
Cs1 0.00050 0.00330 0.00072
Cs2 0.00002 -0.00031 0.00005
Cs3 0.00022 -0.00093 -0.00027
Cs4 -0.00048 -0.00012 0.00149
Cs5 0.00023 0.00184 0.00021
Cs6 0.00059 0.00272 -0.00026
Cs7 -0.00007 -0.00015 0.00036
Cs8 -0.00077 -0.00168 -0.00007
Cs9 0.00020 -0.00254 0.00071
Cs10 0.00052 0.00446 0.00081
Cs11 0.00010 0.00049 -0.00048
Cs12 0.00002 0.00116 -0.00011

F31 moved by -0.00323 -0.01465 0.00000; energy -141795.231388
F1 0.00048 -0.00158 0.00046
F2 0.00067 -0.00116 -0.00051
F3 0.00548 -0.00087 -0.00101
F4 0.00010 -0.00203 -0.00056
F5 -0.00030 -0.00220 0.00043
F6 0.00006 0.00062 -0.00039
F7 0.00011 -0.00039 0.00071
F8 0.00017 -0.00081 0.00028
F9 0.00023 0.00447 -0.00233
F10 -0.00100 0.00117 -0.00005
F11 -0.00006 0.00048 0.00001
F12 0.00042 -0.00103 0.00031
F13 -0.00029 0.00055 0.00013
F14 -0.00046 0.00680 -0.00093
F15 -0.00140 -0.00268 0.00136
F16 0.00006 0.00033 0.00001
F17 0.00511 -0.00194 0.00095
F18 -0.00026 -0.00080 0.00013
F19 0.00022 -0.00043 0.00000
F20 -0.00016 -0.00064 0.00082
F21 -0.00036 0.00040 0.00032
F22 -0.00017 -0.00191 0.00029
F23 0.00021 -0.00067 0.00006
F24 -0.01010 -0.01990 0.01480
F25 -0.00079 -0.00101 -0.00028
F26 -0.00063 -0.00039 -0.00083
F27 -0.00018 0.00145 0.00029
F28 -0.00021 0.00085 -0.00032
F29 -0.00705 -0.00078 -0.00461
F30 -0.00012 -0.00123 -0.00009
F31 0.02243 0.07000 -0.03499
F32 -0.00027 0.00151 0.00074
F33 0.00034 -0.00036 -0.00089
F34 0.00228 0.00142 0.00245
F35 -0.00011 0.00020 0.00030
F36 0.00015 -0.00188 0.00006
Zn1 -0.00123 -0.00153 -0.00081
Zn2 0.00020 -0.00141 -0.00058
Zn3 -0.00120 0.00278 0.00001
Zn4 0.00087 -0.00024 0.00174
Mg1 -0.00057 0.00149 0.00044
Mg2 0.00021 0.00070 -0.00057
Mg3 0.00030 0.00312 -0.00106
Mg4 -0.01334 -0.01745 0.00627
Ni1 0.00031 -0.00134 -0.00015
Ni2 0.00095 0.00280 -0.00037
Ni3 -0.00043 -0.02784 0.02028
Ni4 0.00001 0.00118 0.00044
Cs1 -0.00040 -0.00376 -0.00065
Cs2 0.00009 0.00062 -0.00006
Cs3 -0.00030 0.00100 -0.00020
Cs4 0.00057 0.00025 -0.00118
Cs5 -0.00032 -0.00212 -0.00029
Cs6 -0.00083 -0.00265 0.00046
Cs7 0.00013 0.00006 -0.00068
Cs8 0.00080 0.00197 0.00016
Cs9 -0.00008 0.00261 -0.00034
Cs10 -0.00023 -0.00413 -0.00070
Cs11 -0.00001 -0.00071 0.00074
Cs12 -0.00012 -0.00094 -0.00001

F31 moved by 0.00458 0.00127 0.01423; energy -141795.231142
F1 0.00009 -0.00102 -0.00124
F2 -0.00024 -0.00013 -0.00110
F3 0.00211 -0.00240 -0.00405
F4 -0.00023 0.00010 0.00043
F5 0.00050 0.00048 -0.00140
F6 -0.00027 0.00045 0.00153
F7 0.00060 -0.00063 0.00261
F8 0.00073 -0.00069 -0.00069
F9 0.00934 0.00307 0.00516
F10 0.00091 0.00023 -0.00225
F11 0.00067 0.00050 0.00238
F12 0.00065 -0.00128 0.00029
F13 -0.00076 0.00004 0.00210
F14 -0.01430 0.00352 0.01952
F15 -0.00114 -0.00155 -0.00075
F16 0.00011 0.00019 0.00054
F17 0.00660 -0.00562 -0.00357
F18 0.00002 -0.00050 0.00088
F19 0.00006 -0.00004 0.00069
F20 -0.00049 -0.00089 0.00145
F21 -0.00034 0.00001 0.00192
F22 0.00022 0.00060 0.00041
F23 -0.00002 -0.00028 0.00102
F24 -0.00886 -0.00859 -0.00431
F25 0.00063 0.00014 -0.00179
F26 -0.00003 0.00048 0.00102
F27 0.00094 0.00036 0.00132
F28 -0.00035 0.00058 0.00246
F29 0.00988 0.00576 0.00281
F30 0.00053 0.00075 0.00036
F31 -0.02013 0.02446 -0.10652
F32 -0.00188 0.00094 0.00308
F33 0.00001 0.00054 0.00077
F34 0.00293 -0.00390 0.00450
F35 -0.00002 0.00030 0.00186
F36 -0.00057 0.00032 -0.00113
Zn1 -0.00487 0.00208 -0.00153
Zn2 0.00117 -0.00089 -0.00312
Zn3 -0.00056 0.00132 0.00253
Zn4 -0.00187 -0.00209 -0.00402
Mg1 0.00025 0.00031 -0.00041
Mg2 -0.00003 0.00065 -0.00287
Mg3 0.00015 0.00090 0.00043
Mg4 -0.00119 -0.00180 0.02020
Ni1 0.00060 -0.00085 -0.00408
Ni2 0.00018 0.00001 0.00178
Ni3 0.01453 -0.01950 0.05805
Ni4 -0.00032 0.00013 -0.00198
Cs1 0.00083 0.00160 0.00426
Cs2 -0.00013 0.00037 -0.00176
Cs3 -0.00001 0.00021 -0.00099
Cs4 0.00109 0.00111 -0.00186
Cs5 0.00094 0.00011 0.00126
Cs6 0.00074 -0.00006 0.00321
Cs7 0.00032 0.00025 -0.00138
Cs8 -0.00030 0.00015 0.00191
Cs9 -0.00008 0.00151 0.00073
Cs10 0.00086 0.00039 0.00305
Cs11 0.00025 -0.00121 -0.00028
Cs12 -0.00043 -0.00098 -0.00345

F31 moved by -0.00458 -0.00127 -0.01423; energy -141795.231127
F1 0.00006 0.00094 0.00108
F2 0.00029 0.00027 0.00101
F3 -0.00217 0.00278 0.00395
F4 0.00018 -0.00005 -0.00060
F5 -0.00038 -0.00020 0.00160
F6 -0.00007 -0.00030 -0.00126
F7 -0.00077 0.00067 -0.00209
F8 -0.00094 0.00062 0.00057
F9 -0.00971 -0.00312 -0.00573
F10 -0.00042 -0.00009 0.00147
F11 -0.00093 -0.00074 -0.00292
F12 -0.00042 0.00113 -0.00050
F13 0.00020 0.00002 -0.00188
F14 0.01491 -0.00372 -0.02046
F15 0.00111 0.00116 0.00073
F16 -0.00019 -0.00068 0.00040
F17 -0.00657 0.00554 0.00287
F18 -0.00018 0.00036 -0.00089
F19 0.00029 0.00011 -0.00095
F20 0.00032 0.00105 -0.00074
F21 0.00010 -0.00025 -0.00189
F22 0.00004 -0.00053 -0.00033
F23 0.00009 0.00025 -0.00072
F24 0.00893 0.00835 0.00419
F25 -0.00082 -0.00009 0.00108
F26 -0.00004 -0.00029 -0.00098
F27 -0.00110 -0.00006 -0.00097
F28 -0.00019 -0.00077 -0.00180
F29 -0.00941 -0.00587 -0.00270
F30 0.00001 -0.00100 0.00000
F31 0.02197 -0.02704 0.11068
F32 0.00142 -0.00070 -0.00256
F33 0.00003 -0.00052 -0.00084
F34 -0.00292 0.00421 -0.00528
F35 -0.00018 -0.00032 -0.00126
F36 0.00033 -0.00016 0.00088
Zn1 0.00486 -0.00210 0.00257
Zn2 -0.00038 0.00079 0.00169
Zn3 0.00053 -0.00150 -0.00194
Zn4 0.00169 0.00226 0.00296
Mg1 -0.00019 -0.00046 0.00067
Mg2 -0.00006 -0.00054 0.00233
Mg3 -0.00013 -0.00065 -0.00071
Mg4 0.00084 0.00148 -0.01891
Ni1 0.00015 0.00094 0.00384
Ni2 -0.00013 -0.00024 -0.00149
Ni3 -0.01671 0.02240 -0.06182
Ni4 0.00015 -0.00016 0.00164
Cs1 -0.00069 -0.00183 -0.00406
Cs2 0.00024 -0.00007 0.00175
Cs3 -0.00008 -0.00014 0.00053
Cs4 -0.00101 -0.00102 0.00216
Cs5 -0.00090 -0.00051 -0.00109
Cs6 -0.00095 0.00015 -0.00301
Cs7 -0.00026 -0.00033 0.00107
Cs8 0.00035 0.00013 -0.00180
Cs9 0.00017 -0.00146 -0.00038
Cs10 -0.00054 -0.00031 -0.00308
Cs11 -0.00016 0.00101 0.00052
Cs12 0.00033 0.00121 0.00334

F32 moved by 0.01500 0.00000 0.00000; energy -141795.231325
F1 0.00019 -0.00095 -0.00056
F2 -0.00002 -0.00004 -0.00014
F3 0.00088 0.00029 -0.00074
F4 0.00009 -0.00012 -0.00012
F5 0.00021 0.00044 0.00001
F6 -0.01209 -0.00091 -0.00339
F7 0.00122 -0.00051 0.00075
F8 0.00130 -0.00004 0.00000
F9 -0.00030 -0.00028 0.00045
F10 0.00034 -0.00011 0.00022
F11 -0.00088 0.00136 0.00341
F12 -0.00006 0.00016 0.00003
F13 -0.00689 0.00090 -0.01612
F14 0.00028 -0.00007 -0.00068
F15 -0.00120 -0.00022 -0.00019
F16 0.00616 -0.00786 0.00701
F17 -0.00050 -0.00032 -0.00010
F18 0.00018 -0.00040 0.00003
F19 -0.00043 -0.00017 0.00000
F20 -0.00055 -0.00088 0.00045
F21 0.00199 -0.00696 0.00627
F22 -0.00013 0.00051 0.00046
F23 0.00022 0.00028 -0.00036
F24 0.00029 0.00001 -0.00052
F25 0.00003 0.00065 -0.00032
F26 0.00045 -0.00020 0.00049
F27 0.01631 0.00283 0.00146
F28 0.01401 0.00660 0.00051
F29 0.00218 0.00050 0.00023
F30 0.00130 -0.00030 0.00002
F31 -0.00030 0.00030 -0.00204
F32 -0.08130 0.01519 -0.00058
F33 0.00025 0.00013 -0.00042
F34 0.00029 0.00014 -0.00035
F35 0.00193 -0.00105 -0.00048
F36 -0.00046 0.00023 -0.00012
Zn1 -0.00021 -0.00028 -0.00097
Zn2 0.03456 -0.01644 -0.00791
Zn3 -0.00085 0.00019 0.00079
Zn4 -0.00986 0.00124 0.00069
Mg1 0.00038 -0.00015 0.00039
Mg2 -0.00052 0.00274 -0.00134
Mg3 0.00044 0.00082 -0.00006
Mg4 -0.00127 -0.00051 0.00128
Ni1 0.02377 0.00231 0.01079
Ni2 0.00032 -0.00064 0.00010
Ni3 0.00028 -0.00017 0.00124
Ni4 -0.00089 0.00030 -0.00018
Cs1 0.00030 0.00000 0.00036
Cs2 -0.00015 -0.00068 -0.00023
Cs3 -0.00019 0.00128 -0.00026
Cs4 0.00022 0.00049 0.00084
Cs5 0.00218 -0.00142 0.00001
Cs6 0.00309 -0.00015 0.00168
Cs7 0.00301 0.00133 -0.00108
Cs8 -0.00038 0.00062 -0.00044
Cs9 0.00007 0.00002 0.00026
Cs10 0.00236 0.00028 -0.00040
Cs11 0.00061 -0.00020 -0.00039
Cs12 -0.00228 -0.00006 0.00028

F32 moved by -0.01500 0.00000 0.00000; energy -141795.231321
F1 -0.00004 0.00086 0.00042
F2 0.00007 0.00017 0.00004
F3 -0.00085 0.00000 0.00064
F4 -0.00015 0.00016 -0.00006
F5 -0.00009 -0.00017 0.00020
F6 0.01181 0.00088 0.00356
F7 -0.00140 0.00056 -0.00024
F8 -0.00150 -0.00005 -0.00010
F9 0.00010 0.00029 -0.00093
F10 0.00019 0.00027 -0.00104
F11 0.00056 -0.00162 -0.00398
F12 0.00030 -0.00031 -0.00025
F13 0.00649 -0.00089 0.01639
F14 -0.00006 -0.00007 0.00016
F15 0.00118 -0.00016 0.00019
F16 -0.00629 0.00750 -0.00616
F17 0.00057 0.00021 -0.00068
F18 -0.00035 0.00026 -0.00004
F19 0.00078 0.00024 -0.00026
F20 0.00038 0.00105 0.00027
F21 -0.00225 0.00671 -0.00620
F22 0.00039 -0.00044 -0.00037
F23 -0.00015 -0.00031 0.00065
F24 -0.00024 -0.00009 0.00018
F25 -0.00021 -0.00062 -0.00040
F26 -0.00053 0.00039 -0.00046
F27 -0.01682 -0.00260 -0.00111
F28 -0.01430 -0.00664 0.00027
F29 -0.00188 -0.00067 -0.00012
F30 -0.00077 0.00005 0.00035
F31 0.00073 -0.00004 0.00114
F32 0.08283 -0.01729 -0.00128
F33 -0.00021 -0.00010 0.00033
F34 -0.00026 0.00010 -0.00042
F35 -0.00205 0.00100 0.00108
F36 0.00022 -0.00008 -0.00013
Zn1 0.00016 0.00028 0.00206
Zn2 -0.03643 0.01872 0.00793
Zn3 0.00080 -0.00031 -0.00020
Zn4 0.00969 -0.00113 -0.00174
Mg1 -0.00032 0.00001 -0.00011
Mg2 0.00044 -0.00266 0.00082
Mg3 -0.00041 -0.00057 -0.00024
Mg4 0.00095 0.00019 -0.00009
Ni1 -0.02259 -0.00185 -0.00988
Ni2 -0.00029 0.00043 0.00018
Ni3 -0.00076 -0.00003 0.00025
Ni4 0.00072 -0.00033 -0.00015
Cs1 -0.00014 -0.00005 -0.00010
Cs2 0.00028 0.00099 0.00023
Cs3 0.00009 -0.00120 -0.00022
Cs4 -0.00014 -0.00038 -0.00051
Cs5 -0.00195 0.00098 -0.00021
Cs6 -0.00340 0.00019 -0.00165
Cs7 -0.00300 -0.00152 0.00081
Cs8 0.00042 -0.00034 0.00054
Cs9 0.00003 0.00004 0.00010
Cs10 -0.00201 -0.00028 0.00027
Cs11 -0.00052 0.00000 0.00067
Cs12 0.00217 0.00029 -0.00040

F32 moved by 0.00323 0.01465 0.00000; energy -141795.231420
F1 -0.00006 0.00091 0.00009
F2 0.00000 0.00045 -0.00004
F3 0.00027 0.00006 0.00063
F4 0.00000 0.00061 -0.00041
F5 0.00022 0.00207 0.00021
F6 0.00078 0.02101 0.01426
F7 0.00061 0.00059 -0.00052
F8 0.00018 0.00134 0.00098
F9 -0.00014 -0.00070 0.00052
F10 0.00034 -0.00059 0.00036
F11 0.00107 -0.00110 0.00363
F12 0.00009 0.00051 -0.00002
F13 -0.00168 -0.00618 0.00119
F14 0.00014 -0.00054 0.00000
F15 0.00023 0.00272 0.00159
F16 -0.00531 0.00187 -0.00341
F17 -0.00035 -0.00072 -0.00074
F18 0.00006 0.00083 -0.00006
F19 -0.00013 0.00084 -0.00090
F20 -0.00071 0.00169 0.00019
F21 -0.00268 -0.00254 -0.00421
F22 0.00023 0.00237 0.00021
F23 0.00038 0.00189 -0.00060
F24 0.00012 -0.00064 -0.00061
F25 0.00004 0.00059 0.00005
F26 -0.00008 0.00023 -0.00032
F27 0.00099 -0.00419 -0.00032
F28 0.00740 0.00075 0.00030
F29 0.00050 -0.00165 -0.00071
F30 0.00037 0.00132 0.00002
F31 -0.00009 -0.00119 0.00024
F32 -0.00190 -0.07049 -0.03373
F33 0.00036 0.00011 -0.00095
F34 0.00013 -0.00004 -0.00006
F35 -0.00057 -0.00024 0.00059
F36 -0.00029 0.00168 -0.00030
Zn1 -0.00020 0.00014 -0.00086
Zn2 -0.01419 0.02123 0.00649
Zn3 -0.00014 -0.00145 -0.00043
Zn4 -0.00053 0.00174 0.00047
Mg1 0.00008 -0.00123 0.00090
Mg2 0.00068 -0.00130 0.00097
Mg3 0.00042 -0.00322 -0.00042
Mg4 -0.00053 0.00136 0.00024
Ni1 0.01182 0.02375 0.01817
Ni2 -0.00056 -0.00303 -0.00078
Ni3 -0.00005 0.00102 0.00046
Ni4 -0.00066 -0.00106 0.00070
Cs1 0.00019 -0.00024 -0.00040
Cs2 -0.00079 -0.00175 -0.00059
Cs3 0.00029 -0.00261 -0.00019
Cs4 0.00057 -0.00044 -0.00108
Cs5 -0.00012 0.00188 0.00017
Cs6 0.00037 0.00226 0.00023
Cs7 0.00155 0.00354 -0.00072
Cs8 0.00000 -0.00025 0.00053
Cs9 0.00010 -0.00063 0.00051
Cs10 0.00144 0.00467 -0.00138
Cs11 0.00009 0.00056 -0.00002
Cs12 -0.00032 0.00143 -0.00011

F32 moved by -0.00323 -0.01465 0.00000; energy -141795.231421
F1 0.00022 -0.00098 -0.00023
F2 0.00006 -0.00032 -0.00005
F3 -0.00024 0.00023 -0.00070
F4 -0.00006 -0.00057 0.00024
F5 -0.00009 -0.00179 -0.00001
F6 -0.00115 -0.02028 -0.01352
F7 -0.00081 -0.00052 0.00103
F8 -0.00041 -0.00141 -0.00109
F9 -0.00006 0.00070 -0.00100
F10 0.00020 0.00074 -0.00118
F11 -0.00134 0.00081 -0.00418
F12 0.00015 -0.00067 -0.00020
F13 0.00120 0.00625 -0.00120
F14 0.00008 0.00040 -0.00052
F15 -0.00025 -0.00316 -0.00162
F16 0.00522 -0.00239 0.00439
F17 0.00041 0.00061 -0.00005
F18 -0.00023 -0.00097 0.00004
F19 0.00049 -0.00078 0.00065
F20 0.00056 -0.00153 0.00052
F21 0.00245 0.00240 0.00423
F22 0.00004 -0.00231 -0.00013
F23 -0.00032 -0.00194 0.00092
F24 -0.00006 0.00055 0.00027
F25 -0.00023 -0.00055 -0.00077
F26 0.00000 -0.00002 0.00035
F27 -0.00109 0.00456 0.00071
F28 -0.00791 -0.00097 0.00041
F29 -0.00019 0.00147 0.00086
F30 0.00017 -0.00161 0.00036
F31 0.00054 0.00144 -0.00114
F32 0.00180 0.07014 0.03303
F33 -0.00032 -0.00008 0.00089
F34 -0.00010 0.00028 -0.00072
F35 0.00039 0.00018 0.00000
F36 0.00004 -0.00153 0.00005
Zn1 0.00015 -0.00013 0.00195
Zn2 0.01427 -0.02123 -0.00765
Zn3 0.00010 0.00130 0.00102
Zn4 0.00034 -0.00153 -0.00157
Mg1 -0.00003 0.00109 -0.00064
Mg2 -0.00078 0.00136 -0.00151
Mg3 -0.00043 0.00349 0.00013
Mg4 0.00020 -0.00167 0.00092
Ni1 -0.01077 -0.02367 -0.01768
Ni2 0.00063 0.00282 0.00107
Ni3 -0.00043 -0.00121 0.00103
Ni4 0.00051 0.00102 -0.00104
Cs1 -0.00003 0.00019 0.00066
Cs2 0.00089 0.00207 0.00059
Cs3 -0.00035 0.00269 -0.00027
Cs4 -0.00049 0.00057 0.00140
Cs5 0.00004 -0.00216 -0.00031
Cs6 -0.00060 -0.00220 -0.00007
Cs7 -0.00170 -0.00401 0.00057
Cs8 0.00004 0.00053 -0.00044
Cs9 0.00001 0.00069 -0.00014
Cs10 -0.00098 -0.00439 0.00103
Cs11 0.00000 -0.00077 0.00030
Cs12 0.00022 -0.00122 0.00002

F32 moved by 0.00458 0.00127 0.01423; energy -141795.231103
F1 0.00002 0.00017 -0.00033
F2 0.00004 0.00012 0.00109
F3 0.00080 0.00093 0.00083
F4 0.00001 0.00015 0.00076
F5 -0.00033 -0.00014 0.00045
F6 -0.00469 0.01606 0.00036
F7 0.00059 -0.00041 -0.00041
F8 0.00035 0.00103 -0.00063
F9 0.00020 -0.00034 0.00228
F10 0.00027 -0.00047 0.00202
F11 0.00313 0.00342 0.00750
F12 0.00020 0.00043 0.00082
F13 -0.01430 0.00149 0.01680
F14 -0.00043 0.00019 0.00157
F15 -0.00032 0.00219 -0.00020
F16 0.00386 -0.00425 -0.00037
F17 0.00007 -0.00057 0.00165
F18 0.00004 -0.00003 0.00006
F19 -0.00025 -0.00049 0.00041
F20 -0.00021 -0.00020 -0.00114
F21 0.00535 -0.01203 0.00577
F22 0.00011 0.00015 -0.00138
F23 -0.00004 0.00043 0.00014
F24 -0.00025 -0.00028 0.00105
F25 0.00026 0.00106 0.00068
F26 0.00062 -0.00055 0.00110
F27 0.00344 -0.00073 -0.00298
F28 0.01109 0.00420 -0.00572
F29 0.00061 -0.00078 -0.00090
F30 0.00028 0.00013 -0.00098
F31 -0.00135 -0.00010 0.00243
F32 -0.02497 -0.03489 -0.10770
F33 -0.00008 -0.00043 0.00034
F34 0.00047 0.00015 0.00110
F35 -0.00009 0.00007 -0.00135
F36 0.00030 -0.00012 0.00003
Zn1 -0.00107 -0.00077 -0.00473
Zn2 -0.00663 0.00926 0.01620
Zn3 -0.00074 -0.00089 -0.00058
Zn4 -0.00453 0.00036 0.00427
Mg1 0.00020 -0.00010 -0.00100
Mg2 -0.00106 0.00367 -0.00027
Mg3 0.00079 -0.00068 0.00148
Mg4 0.00013 0.00019 -0.00166
Ni1 0.02562 0.01587 0.05928
Ni2 -0.00045 -0.00122 0.00042
Ni3 0.00000 0.00037 -0.00265
Ni4 -0.00032 0.00022 -0.00056
Cs1 0.00046 -0.00056 -0.00139
Cs2 -0.00083 -0.00143 0.00023
Cs3 0.00010 -0.00026 0.00120
Cs4 0.00092 -0.00125 -0.00152
Cs5 0.00083 -0.00021 0.00295
Cs6 0.00169 0.00045 0.00294
Cs7 0.00003 -0.00075 0.00347
Cs8 -0.00017 0.00062 -0.00076
Cs9 0.00007 0.00013 -0.00104
Cs10 0.00079 0.00028 0.00256
Cs11 0.00004 0.00070 -0.00319
Cs12 -0.00067 0.00047 -0.00079

F32 moved by -0.00458 -0.00127 -0.01423; energy -141795.231130
F1 0.00014 -0.00025 0.00021
F2 0.00002 0.00001 -0.00118
F3 -0.00079 -0.00066 -0.00090
F4 -0.00006 -0.00011 -0.00094
F5 0.00045 0.00042 -0.00024
F6 0.00419 -0.01582 -0.00024
F7 -0.00075 0.00047 0.00090
F8 -0.00058 -0.00112 0.00056
F9 -0.00039 0.00035 -0.00277
F10 0.00025 0.00064 -0.00285
F11 -0.00335 -0.00361 -0.00799
F12 0.00003 -0.00056 -0.00104
F13 0.01334 -0.00136 -0.01630
F14 0.00064 -0.00033 -0.00210
F15 0.00031 -0.00261 0.00021
F16 -0.00393 0.00374 0.00143
F17 0.00000 0.00048 -0.00244
F18 -0.00021 -0.00010 -0.00009
F19 0.00059 0.00055 -0.00068
F20 0.00004 0.00037 0.00185
F21 -0.00549 0.01158 -0.00567
F22 0.00016 -0.00008 0.00148
F23 0.00012 -0.00045 0.00014
F24 0.00031 0.00020 -0.00138
F25 -0.00046 -0.00105 -0.00139
F26 -0.00069 0.00074 -0.00107
F27 -0.00350 0.00106 0.00339
F28 -0.01154 -0.00438 0.00627
F29 -0.00031 0.00061 0.00106
F30 0.00026 -0.00039 0.00136
F31 0.00183 0.00036 -0.00336
F32 0.02183 0.03303 0.10243
F33 0.00012 0.00045 -0.00043
F34 -0.00043 0.00009 -0.00189
F35 -0.00009 -0.00010 0.00194
F36 -0.00054 0.00026 -0.00027
Zn1 0.00101 0.00074 0.00580
Zn2 0.00744 -0.00941 -0.01784
Zn3 0.00071 0.00078 0.00114
Zn4 0.00432 -0.00015 -0.00537
Mg1 -0.00013 -0.00005 0.00129
Mg2 0.00096 -0.00356 -0.00023
Mg3 -0.00078 0.00092 -0.00179
Mg4 -0.00045 -0.00051 0.00281
Ni1 -0.02168 -0.01362 -0.05333
Ni2 0.00050 0.00102 -0.00017
Ni3 -0.00051 -0.00058 0.00416
Ni4 0.00014 -0.00026 0.00025
Cs1 -0.00031 0.00052 0.00165
Cs2 0.00094 0.00173 -0.00021
Cs3 -0.00019 0.00034 -0.00167
Cs4 -0.00083 0.00135 0.00185
Cs5 -0.00094 -0.00004 -0.00309
Cs6 -0.00218 -0.00048 -0.00318
Cs7 0.00003 0.00065 -0.00380
Cs8 0.00021 -0.00035 0.00084
Cs9 0.00003 -0.00008 0.00141
Cs10 -0.00042 -0.00026 -0.00271
Cs11 0.00006 -0.00088 0.00346
Cs12 0.00055 -0.00024 0.00070

F33 moved by 0.01500 0.00000 0.00000; energy -141795.231254
F1 -0.00065 -0.00009 0.00052
F2 0.00238 -0.00263 0.00970
F3 -0.00063 0.00069 0.00090
F4 -0.00335 0.01128 -0.00950
F5 0.00035 0.00019 -0.00029
F6 -0.00022 0.00056 0.00008
F7 0.00446 -0.00153 0.00861
F8 -0.00044 -0.00020 0.00007
F9 0.00145 0.00017 -0.00028
F10 0.00017 0.00106 -0.00007
F11 0.00064 0.00048 -0.00092
F12 -0.00028 -0.00178 0.00010
F13 -0.00068 0.00161 -0.00107
F14 -0.00111 0.00042 -0.00027
F15 0.00061 -0.00027 -0.00085
F16 -0.00013 -0.00007 0.00064
F17 0.00029 0.00003 -0.00037
F18 0.00533 0.00391 0.00218
F19 0.01465 -0.00632 -0.00459
F20 0.00118 0.00003 0.00037
F21 0.00195 -0.00025 -0.00055
F22 0.00018 -0.00031 -0.00005
F23 -0.01074 0.00052 0.00009
F24 0.00000 0.00025 -0.00029
F25 0.00123 -0.00028 0.00025
F26 0.01285 -0.00212 -0.00161
F27 -0.00069 0.00033 0.00052
F28 0.00020 -0.00026 0.00058
F29 0.00007 0.00000 0.00034
F30 0.00039 -0.00016 0.00028
F31 0.00012 -0.00017 -0.00040
F32 0.00001 0.00041 0.00005
F33 -0.09092 -0.01967 -0.01332
F34 0.00049 -0.00008 -0.00095
F35 -0.00044 0.00001 0.00086
F36 0.00034 -0.00047 0.00049
Zn1 -0.00108 -0.00027 0.00067
Zn2 0.00121 -0.00087 -0.00039
Zn3 -0.00037 -0.00068 -0.00308
Zn4 -0.00012 0.00006 -0.00107
Mg1 0.01910 -0.00455 0.00280
Mg2 -0.00960 -0.00012 -0.00043
Mg3 -0.00018 0.00023 -0.00007
Mg4 0.00070 -0.00092 0.00004
Ni1 -0.00070 -0.00058 0.00062
Ni2 -0.00063 0.00021 0.00012
Ni3 -0.00031 -0.00018 0.00097
Ni4 0.04574 0.02470 0.00941
Cs1 0.00300 0.00007 -0.00153
Cs2 -0.00051 0.00092 0.00033
Cs3 0.00034 -0.00058 -0.00148
Cs4 0.00062 -0.00148 0.00030
Cs5 -0.00033 0.00009 -0.00070
Cs6 -0.00040 -0.00014 -0.00003
Cs7 0.00236 0.00010 -0.00014
Cs8 0.00065 0.00029 0.00005
Cs9 -0.00220 -0.00001 0.00089
Cs10 0.00011 -0.00003 -0.00006
Cs11 0.00077 -0.00073 0.00062
Cs12 0.00277 -0.00080 0.00091

F33 moved by -0.01500 0.00000 0.00000; energy -141795.231239
F1 0.00080 0.00001 -0.00066
F2 -0.00236 0.00272 -0.00973
F3 0.00066 -0.00040 -0.00097
F4 0.00349 -0.01118 0.00934
F5 -0.00022 0.00009 0.00049
F6 -0.00012 -0.00042 0.00019
F7 -0.00466 0.00161 -0.00822
F8 0.00023 0.00013 -0.00016
F9 -0.00162 -0.00016 -0.00018
F10 0.00036 -0.00090 -0.00073
F11 -0.00089 -0.00071 0.00036
F12 0.00050 0.00164 -0.00033
F13 0.00011 -0.00155 0.00128
F14 0.00132 -0.00058 -0.00025
F15 -0.00063 -0.00012 0.00085
F16 0.00005 -0.00042 0.00031
F17 -0.00022 -0.00014 -0.00041
F18 -0.00548 -0.00413 -0.00223
F19 -0.01401 0.00618 0.00424
F20 -0.00135 0.00014 0.00033
F21 -0.00219 0.00002 0.00055
F22 0.00008 0.00038 0.00014
F23 0.01087 -0.00028 0.00033
F24 0.00005 -0.00033 -0.00004
F25 -0.00140 0.00031 -0.00095
F26 -0.01314 0.00232 0.00166
F27 0.00052 -0.00003 -0.00015
F28 -0.00073 0.00006 0.00008
F29 0.00024 -0.00018 -0.00021
F30 0.00015 -0.00010 0.00009
F31 0.00033 0.00042 -0.00050
F32 -0.00045 -0.00019 0.00045
F33 0.09367 0.02351 0.01409
F34 -0.00045 0.00031 0.00018
F35 0.00024 -0.00003 -0.00026
F36 -0.00058 0.00062 -0.00073
Zn1 0.00102 0.00024 0.00039
Zn2 -0.00042 0.00078 -0.00104
Zn3 0.00033 0.00055 0.00365
Zn4 -0.00005 0.00012 0.00001
Mg1 -0.01860 0.00340 -0.00222
Mg2 0.00949 0.00021 -0.00003
Mg3 0.00021 0.00001 -0.00022
Mg4 -0.00101 0.00060 0.00112
Ni1 0.00145 0.00067 -0.00084
Ni2 0.00067 -0.00043 0.00015
Ni3 -0.00019 -0.00001 0.00051
Ni4 -0.04945 -0.02790 -0.01107
Cs1 -0.00288 -0.00009 0.00191
Cs2 0.00063 -0.00060 -0.00033
Cs3 -0.00044 0.00065 0.00101
Cs4 -0.00054 0.00157 0.00001
Cs5 0.00023 -0.00034 0.00058
Cs6 0.00017 0.00023 0.00020
Cs7 -0.00229 -0.00018 -0.00020
Cs8 -0.00060 -0.00002 0.00005
Cs9 0.00229 0.00008 -0.00055
Cs10 0.00024 0.00000 -0.00004
Cs11 -0.00043 0.00065 -0.00027
Cs12 -0.00296 0.00118 -0.00107

F33 moved by 0.00323 0.01465 0.00000; energy -141795.230952
F1 0.00022 -0.00062 0.00019
F2 -0.00201 -0.00295 -0.00298
F3 0.00009 -0.00039 0.00102
F4 0.00935 0.02026 -0.01570
F5 0.00016 -0.00048 -0.00020
F6 0.00000 0.00183 0.00013
F7 0.00201 -0.00474 0.00554
F8 -0.00032 -0.00057 0.00006
F9 0.00028 0.00138 0.00062
F10 0.00044 0.00159 -0.00026
F11 -0.00056 0.00179 -0.00010
F12 -0.00149 0.00341 -0.00112
F13 0.00109 0.00267 -0.00225
F14 -0.00035 0.00291 0.00166
F15 0.00004 -0.00079 0.00015
F16 -0.00004 0.00050 0.00011
F17 -0.00034 0.00098 -0.00035
F18 0.00499 0.00032 0.00203
F19 -0.00251 -0.00261 0.00055
F20 0.00056 -0.00043 0.00118
F21 0.00046 -0.00160 -0.00059
F22 0.00002 -0.00048 0.00052
F23 -0.00246 0.02274 0.01440
F24 0.00044 0.00153 -0.00022
F25 -0.00028 -0.00102 0.00027
F26 0.00532 -0.00587 -0.00200
F27 -0.00017 0.00055 -0.00072
F28 -0.00038 0.00072 -0.00057
F29 0.00017 0.00036 0.00001
F30 0.00036 0.00042 0.00020
F31 0.00016 0.00043 0.00009
F32 -0.00005 0.00023 -0.00029
F33 -0.03981 -0.12485 -0.00483
F34 -0.00010 0.00182 -0.00039
F35 -0.00002 0.00149 0.00007
F36 -0.00037 -0.00034 -0.00024
Zn1 0.00052 -0.00382 0.00050
Zn2 0.00027 -0.00209 0.00089
Zn3 0.00017 0.00195 0.00021
Zn4 -0.00015 -0.00128 0.00019
Mg1 -0.00532 0.03491 -0.00454
Mg2 -0.00305 0.00354 -0.00168
Mg3 -0.00028 0.00073 -0.00065
Mg4 -0.00048 -0.00181 -0.00081
Ni1 -0.00025 -0.00122 0.00123
Ni2 0.00021 0.00099 -0.00010
Ni3 0.00031 -0.00252 -0.00017
Ni4 0.03268 0.04769 0.00892
Cs1 0.00078 0.00304 -0.00029
Cs2 0.00083 -0.00166 -0.00066
Cs3 -0.00038 -0.00064 -0.00210
Cs4 -0.00071 -0.00429 0.00023
Cs5 -0.00016 0.00047 -0.00023
Cs6 -0.00009 -0.00020 -0.00017
Cs7 0.00058 0.00308 0.00015
Cs8 0.00038 -0.00072 0.00142
Cs9 -0.00115 -0.00017 0.00150
Cs10 0.00018 -0.00060 0.00005
Cs11 0.00008 0.00204 0.00008
Cs12 0.00006 0.00242 0.00005

F33 moved by -0.00323 -0.01465 0.00000; energy -141795.230921
F1 -0.00006 0.00055 -0.00033
F2 0.00201 0.00312 0.00277
F3 -0.00006 0.00067 -0.00109
F4 -0.00972 -0.02078 0.01597
F5 -0.00004 0.00077 0.00040
F6 -0.00034 -0.00168 0.00013
F7 -0.00213 0.00482 -0.00502
F8 0.00010 0.00050 -0.00015
F9 -0.00047 -0.00137 -0.00108
F10 0.00010 -0.00144 -0.00054
F11 0.00031 -0.00202 -0.00044
F12 0.00173 -0.00355 0.00091
F13 -0.00162 -0.00257 0.00242
F14 0.00056 -0.00301 -0.00214
F15 -0.00007 0.00040 -0.00016
F16 -0.00004 -0.00099 0.00084
F17 0.00041 -0.00108 -0.00043
F18 -0.00521 -0.00038 -0.00206
F19 0.00274 0.00273 -0.00078
F20 -0.00072 0.00061 -0.00046
F21 -0.00069 0.00133 0.00060
F22 0.00025 0.00056 -0.00043
F23 0.00257 -0.02340 -0.01455
F24 -0.00039 -0.00160 -0.00010
F25 0.00009 0.00105 -0.00097
F26 -0.00535 0.00609 0.00205
F27 -0.00001 -0.00026 0.00107
F28 -0.00016 -0.00091 0.00121
F29 0.00013 -0.00055 0.00012
F30 0.00017 -0.00068 0.00016
F31 0.00028 -0.00019 -0.00098
F32 -0.00038 -0.00003 0.00078
F33 0.04217 0.13064 0.00516
F34 0.00013 -0.00158 -0.00038
F35 -0.00019 -0.00151 0.00052
F36 0.00013 0.00049 -0.00002
Zn1 -0.00058 0.00380 0.00056
Zn2 0.00051 0.00200 -0.00230
Zn3 -0.00020 -0.00207 0.00039
Zn4 -0.00002 0.00146 -0.00125
Mg1 0.00703 -0.03763 0.00569
Mg2 0.00296 -0.00344 0.00114
Mg3 0.00030 -0.00050 0.00036
Mg4 0.00015 0.00150 0.00194
Ni1 0.00098 0.00133 -0.00143
Ni2 -0.00017 -0.00122 0.00037
Ni3 -0.00078 0.00231 0.00164
Ni4 -0.03652 -0.05028 -0.01048
Cs1 -0.00062 -0.00307 0.00054
Cs2 -0.00073 0.00195 0.00066
Cs3 0.00029 0.00070 0.00164
Cs4 0.00080 0.00438 0.00008
Cs5 0.00006 -0.00072 0.00011
Cs6 -0.00013 0.00029 0.00035
Cs7 -0.00053 -0.00315 -0.00044
Cs8 -0.00035 0.00099 -0.00133
Cs9 0.00126 0.00021 -0.00114
Cs10 0.00017 0.00057 -0.00014
Cs11 0.00014 -0.00212 0.00022
Cs12 -0.00026 -0.00203 -0.00020

F33 moved by 0.00458 0.00127 0.01423; energy -141795.231398
F1 -0.00033 -0.00034 0.00199
F2 0.00718 -0.00446 0.01200
F3 0.00033 0.00124 0.00138
F4 -0.00854 -0.00814 -0.00457
F5 -0.00035 -0.00030 0.00122
F6 -0.00025 0.00035 0.00021
F7 0.00671 -0.00019 0.00647
F8 0.00036 0.00038 0.00214
F9 0.00025 0.00118 -0.00073
F10 0.00041 0.00076 -0.00039
F11 0.00028 0.00019 -0.00172
F12 0.00007 -0.00129 -0.00119
F13 -0.00099 -0.00048 -0.00086
F14 -0.00050 0.00191 -0.00047
F15 -0.00065 0.00009 0.00279
F16 -0.00001 -0.00029 0.00134
F17 0.00009 0.00004 -0.00027
F18 0.00399 0.00265 -0.00147
F19 0.00252 -0.00122 -0.00437
F20 0.00017 0.00063 0.00129
F21 0.00042 -0.00100 -0.00086
F22 -0.00004 0.00044 0.00157
F23 -0.00358 0.01648 0.00329
F24 0.00000 0.00024 -0.00013
F25 0.00011 -0.00027 0.00101
F26 0.00505 -0.00262 -0.00388
F27 0.00014 -0.00080 0.00101
F28 -0.00017 -0.00022 0.00071
F29 0.00021 0.00004 0.00112
F30 0.00034 -0.00013 0.00092
F31 0.00023 0.00088 0.00032
F32 -0.00049 -0.00060 0.00072
F33 -0.04233 -0.01835 -0.06063
F34 0.00021 0.00013 -0.00156
F35 -0.00021 -0.00001 0.00056
F36 0.00065 -0.00055 0.00134
Zn1 -0.00047 -0.00053 0.00167
Zn2 0.00062 0.00059 -0.00121
Zn3 -0.00167 -0.00109 -0.00557
Zn4 -0.00036 0.00043 -0.00188
Mg1 0.00774 -0.00171 0.01599
Mg2 -0.00450 0.00031 0.00117
Mg3 0.00044 0.00000 -0.00266
Mg4 -0.00027 -0.00157 -0.00054
Ni1 0.00055 0.00049 0.00068
Ni2 -0.00005 -0.00009 -0.00269
Ni3 0.00026 -0.00129 0.00114
Ni4 0.02535 0.01887 0.02415
Cs1 0.00019 0.00032 0.00342
Cs2 0.00028 -0.00039 0.00031
Cs3 -0.00037 -0.00106 -0.00218
Cs4 0.00009 -0.00098 0.00160
Cs5 -0.00029 0.00010 -0.00190
Cs6 -0.00001 -0.00025 -0.00140
Cs7 -0.00013 0.00054 0.00456
Cs8 0.00019 0.00123 -0.00094
Cs9 -0.00071 0.00063 0.00127
Cs10 0.00025 0.00000 -0.00089
Cs11 0.00021 -0.00055 0.00280
Cs12 0.00134 -0.00033 0.00277

F33 moved by -0.00458 -0.00127 -0.01423; energy -141795.231395
F1 0.00048 0.00025 -0.00211
F2 -0.00693 0.00443 -0.01183
F3 -0.00030 -0.00093 -0.00146
F4 0.00852 0.00829 0.00424
F5 0.00047 0.00057 -0.00102
F6 -0.00009 -0.00020 0.00006
F7 -0.00703 0.00021 -0.00605
F8 -0.00058 -0.00046 -0.00223
F9 -0.00045 -0.00116 0.00025
F10 0.00012 -0.00061 -0.00043
F11 -0.00053 -0.00043 0.00118
F12 0.00015 0.00116 0.00096
F13 0.00041 0.00053 0.00109
F14 0.00071 -0.00204 -0.00005
F15 0.00064 -0.00050 -0.00279
F16 -0.00007 -0.00020 -0.00038
F17 -0.00003 -0.00014 -0.00052
F18 -0.00417 -0.00280 0.00152
F19 -0.00228 0.00131 0.00413
F20 -0.00033 -0.00047 -0.00056
F21 -0.00065 0.00075 0.00089
F22 0.00031 -0.00038 -0.00148
F23 0.00370 -0.01666 -0.00292
F24 0.00005 -0.00032 -0.00021
F25 -0.00030 0.00030 -0.00172
F26 -0.00508 0.00281 0.00392
F27 -0.00033 0.00111 -0.00064
F28 -0.00036 0.00002 -0.00005
F29 0.00010 -0.00021 -0.00099
F30 0.00020 -0.00013 -0.00055
F31 0.00021 -0.00062 -0.00123
F32 0.00006 0.00083 -0.00021
F33 0.04363 0.02008 0.06075
F34 -0.00017 0.00011 0.00078
F35 0.00000 -0.00001 0.00004
F36 -0.00088 0.00069 -0.00158
Zn1 0.00042 0.00050 -0.00060
Zn2 0.00017 -0.00069 -0.00023
Zn3 0.00161 0.00094 0.00610
Zn4 0.00019 -0.00025 0.00080
Mg1 -0.00748 0.00118 -0.01567
Mg2 0.00443 -0.00020 -0.00175
Mg3 -0.00043 0.00026 0.00236
Mg4 -0.00005 0.00124 0.00171
Ni1 0.00019 -0.00039 -0.00091
Ni2 0.00010 -0.00012 0.00296
Ni3 -0.00075 0.00108 0.00036
Ni4 -0.02716 -0.02019 -0.02472
Cs1 -0.00017 -0.00031 -0.00291
Cs2 -0.00017 0.00069 -0.00032
Cs3 0.00028 0.00113 0.00171
Cs4 0.00000 0.00107 -0.00129
Cs5 0.00019 -0.00036 0.00177
Cs6 -0.00020 0.00032 0.00158
Cs7 0.00033 -0.00061 -0.00530
Cs8 -0.00014 -0.00094 0.00104
Cs9 0.00080 -0.00057 -0.00089
Cs10 0.00009 -0.00002 0.00079
Cs11 -0.00001 0.00042 -0.00249
Cs12 -0.00148 0.00062 -0.00288

F34 moved by 0.01500 0.00000 0.00000; energy -141795.231355
F1 0.00006 -0.00017 -0.00011
F2 -0.00008 -0.00054 -0.00061
F3 0.00065 -0.00039 0.00025
F4 0.00145 0.00043 0.00017
F5 0.00017 0.00024 0.00042
F6 0.00118 -0.00066 -0.00008
F7 -0.00013 -0.00006 -0.00001
F8 0.00002 0.00003 -0.00008
F9 -0.00698 0.01320 -0.00963
F10 0.00366 0.00060 -0.00134
F11 0.01058 0.00840 0.01259
F12 0.01088 -0.01480 0.00035
F13 0.00137 -0.00041 -0.00034
F14 0.00494 -0.00575 0.00248
F15 -0.00012 -0.00021 0.00008
F16 0.00015 -0.00025 -0.00008
F17 -0.00692 0.00017 -0.01667
F18 -0.00052 0.00143 -0.00076
F19 -0.00038 -0.00060 0.00007
F20 -0.00046 -0.00025 0.00044
F21 -0.00047 0.00071 0.00015
F22 0.00042 -0.00021 0.00054
F23 0.00141 0.00037 0.00038
F24 0.00484 0.00100 0.00608
F25 -0.00016 0.00051 -0.00025
F26 -0.00034 0.00039 0.00013
F27 0.00001 -0.00002 -0.00012
F28 -0.00111 0.00006 0.00111
F29 0.00074 -0.00001 0.00069
F30 -0.00003 0.00008 0.00043
F31 -0.00149 -0.00181 0.00335
F32 0.00006 0.00016 0.00062
F33 0.00049 -0.00020 0.00003
F34 -0.07728 -0.00164 0.00314
F35 -0.00052 -0.00035 -0.00159
F36 -0.00028 0.00001 -0.00006
Zn1 0.03164 0.00221 -0.00461
Zn2 -0.00050 0.00054 0.00022
Zn3 0.00000 0.00025 0.00048
Zn4 0.00058 -0.00009 -0.00027
Mg1 -0.00183 0.00356 -0.00074
Mg2 0.00106 -0.00042 -0.00001
Mg3 0.00008 0.00035 -0.00058
Mg4 -0.00419 0.00102 -0.00174
Ni1 -0.00132 -0.00139 -0.00395
Ni2 0.00006 -0.00017 -0.00014
Ni3 0.02137 -0.00375 0.00760
Ni4 -0.00077 -0.00072 -0.00020
Cs1 0.00060 0.00035 -0.00002
Cs2 0.00278 -0.00033 0.00091
Cs3 -0.00016 -0.00015 0.00034
Cs4 0.00277 0.00021 -0.00020
Cs5 0.00001 -0.00007 -0.00032
Cs6 -0.00006 -0.00042 0.00094
Cs7 -0.00025 0.00008 -0.00010
Cs8 -0.00150 0.00045 0.00082
Cs9 0.00232 -0.00013 0.00001
Cs10 0.00073 -0.00024 -0.00062
Cs11 -0.00140 -0.00086 0.00037
Cs12 0.00217 0.00027 0.00001

F34 moved by -0.01500 0.00000 0.00000; energy -141795.231335
F1 0.00010 0.00009 -0.00002
F2 0.00014 0.00068 0.00052
F3 -0.00062 0.00068 -0.00032
F4 -0.00153 -0.00037 -0.00034
F5 -0.00005 0.00004 -0.00022
F6 -0.00152 0.00080 0.00031
F7 -0.00005 0.00013 0.00051
F8 -0.00024 -0.00010 -0.00002
F9 0.00701 -0.01330 0.00921
F10 -0.00305 -0.00044 0.00050
F11 -0.01103 -0.00888 -0.01344
F12 -0.01085 0.01502 -0.00055
F13 -0.00195 0.00045 0.00054
F14 -0.00474 0.00556 -0.00292
F15 0.00010 -0.00019 -0.00009
F16 -0.00024 -0.00024 0.00104
F17 0.00723 -0.00026 0.01600
F18 0.00033 -0.00155 0.00074
F19 0.00074 0.00066 -0.00034
F20 0.00030 0.00042 0.00027
F21 0.00024 -0.00097 -0.00013
F22 -0.00015 0.00028 -0.00046
F23 -0.00135 -0.00037 -0.00010
F24 -0.00481 -0.00112 -0.00633
F25 -0.00003 -0.00047 -0.00047
F26 0.00026 -0.00018 -0.00009
F27 -0.00019 0.00031 0.00048
F28 0.00059 -0.00025 -0.00046
F29 -0.00044 -0.00018 -0.00056
F30 0.00057 -0.00034 -0.00006
F31 0.00188 0.00207 -0.00427
F32 -0.00049 0.00006 -0.00014
F33 -0.00045 0.00024 -0.00011
F34 0.08114 0.00275 -0.00564
F35 0.00030 0.00032 0.00218
F36 0.00005 0.00014 -0.00019
Zn1 -0.03602 -0.00305 0.00734
Zn2 0.00130 -0.00062 -0.00163
Zn3 -0.00005 -0.00039 0.00008
Zn4 -0.00075 0.00028 -0.00080
Mg1 0.00188 -0.00376 0.00102
Mg2 -0.00116 0.00051 -0.00052
Mg3 -0.00006 -0.00011 0.00029
Mg4 0.00390 -0.00133 0.00289
Ni1 0.00205 0.00152 0.00378
Ni2 -0.00001 -0.00004 0.00042
Ni3 -0.02191 0.00342 -0.00586
Ni4 0.00063 0.00065 -0.00011
Cs1 -0.00043 -0.00041 0.00027
Cs2 -0.00272 0.00068 -0.00098
Cs3 0.00007 0.00021 -0.00079
Cs4 -0.00212 -0.00005 0.00039
Cs5 -0.00010 -0.00018 0.00020
Cs6 -0.00016 0.00050 -0.00075
Cs7 0.00031 -0.00017 -0.00020
Cs8 0.00154 -0.00017 -0.00074
Cs9 -0.00223 0.00019 0.00034
Cs10 -0.00038 0.00022 0.00054
Cs11 0.00148 0.00068 -0.00012
Cs12 -0.00227 -0.00003 -0.00013

F34 moved by 0.00323 0.01465 0.00000; energy -141795.231426
F1 0.00004 0.00037 -0.00021
F2 -0.00064 0.00120 0.00036
F3 -0.00029 0.00110 -0.00048
F4 0.00076 0.00103 -0.00014
F5 0.00067 0.00061 0.00099
F6 -0.00008 -0.00121 0.00000
F7 0.00023 0.00192 -0.00001
F8 -0.00025 0.00058 0.00005
F9 0.00769 0.01811 -0.01361
F10 0.00124 -0.00098 -0.00059
F11 0.00650 0.00145 0.00602
F12 -0.00379 -0.00157 0.00109
F13 -0.00031 -0.00052 0.00053
F14 -0.00472 0.00178 -0.00139
F15 0.00015 0.00052 -0.00013
F16 0.00001 -0.00077 0.00039
F17 -0.00055 -0.00650 -0.00112
F18 0.00135 0.00252 -0.00141
F19 -0.00029 0.00158 -0.00063
F20 -0.00002 0.00081 -0.00012
F21 0.00024 0.00094 0.00025
F22 -0.00007 0.00045 -0.00042
F23 -0.00017 0.00077 -0.00009
F24 -0.00050 -0.00428 0.00185
F25 -0.00026 0.00202 0.00012
F26 0.00032 0.00240 -0.00032
F27 -0.00031 -0.00038 0.00066
F28 -0.00042 -0.00106 0.00096
F29 0.00011 -0.00066 -0.00014
F30 0.00050 -0.00064 -0.00018
F31 -0.00185 -0.00122 -0.00320
F32 -0.00013 -0.00004 0.00037
F33 -0.00006 0.00170 -0.00011
F34 -0.01902 -0.06579 0.03428
F35 0.00000 -0.00145 -0.00028
F36 -0.00053 0.00047 0.00066
Zn1 0.01437 0.01382 -0.00463
Zn2 0.00048 0.00133 -0.00079
Zn3 0.00061 -0.00166 0.00001
Zn4 -0.00004 0.00154 -0.00044
Mg1 0.00104 -0.00222 0.00023
Mg2 -0.00026 -0.00295 0.00066
Mg3 -0.00025 -0.00052 0.00018
Mg4 0.00095 0.00122 0.00176
Ni1 -0.00042 0.00027 -0.00234
Ni2 -0.00002 -0.00128 -0.00046
Ni3 -0.00174 0.02877 -0.02208
Ni4 -0.00118 -0.00290 0.00030
Cs1 0.00016 -0.00253 0.00063
Cs2 0.00040 0.00211 0.00007
Cs3 -0.00017 -0.00007 0.00032
Cs4 0.00053 0.00264 -0.00024
Cs5 -0.00006 -0.00060 -0.00001
Cs6 -0.00066 -0.00021 0.00142
Cs7 0.00028 -0.00099 -0.00019
Cs8 -0.00007 0.00078 -0.00041
Cs9 0.00076 0.00418 0.00114
Cs10 0.00030 0.00105 -0.00008
Cs11 -0.00068 -0.00187 0.00003
Cs12 0.00011 0.00483 0.00095

F34 moved by -0.00323 -0.01465 0.00000; energy -141795.231420
F1 0.00012 -0.00045 0.00008
F2 0.00068 -0.00107 -0.00045
F3 0.00032 -0.00079 0.00040
F4 -0.00079 -0.00099 -0.00003
F5 -0.00053 -0.00034 -0.00076
F6 -0.00026 0.00135 0.00027
F7 -0.00041 -0.00187 0.00049
F8 0.00003 -0.00065 -0.00014
F9 -0.00816 -0.01861 0.01362
F10 -0.00069 0.00114 -0.00023
F11 -0.00680 -0.00166 -0.00655
F12 0.00401 0.00129 -0.00128
F13 -0.00025 0.00058 -0.00032
F14 0.00492 -0.00188 0.00090
F15 -0.00017 -0.00092 0.00013
F16 -0.00009 0.00027 0.00056
F17 0.00069 0.00635 0.00010
F18 -0.00150 -0.00262 0.00137
F19 0.00062 -0.00152 0.00036
F20 -0.00015 -0.00064 0.00083
F21 -0.00047 -0.00116 -0.00024
F22 0.00034 -0.00038 0.00051
F23 0.00025 -0.00081 0.00038
F24 0.00050 0.00414 -0.00221
F25 0.00006 -0.00196 -0.00081
F26 -0.00040 -0.00219 0.00035
F27 0.00013 0.00068 -0.00030
F28 -0.00012 0.00086 -0.00030
F29 0.00019 0.00048 0.00026
F30 0.00004 0.00037 0.00055
F31 0.00230 0.00153 0.00228
F32 -0.00029 0.00027 0.00013
F33 0.00011 -0.00168 0.00003
F34 0.01938 0.06650 -0.03631
F35 -0.00021 0.00143 0.00088
F36 0.00028 -0.00032 -0.00090
Zn1 -0.01495 -0.01367 0.00590
Zn2 0.00030 -0.00142 -0.00064
Zn3 -0.00064 0.00151 0.00055
Zn4 -0.00013 -0.00136 -0.00062
Mg1 -0.00098 0.00210 0.00004
Mg2 0.00018 0.00302 -0.00116
Mg3 0.00026 0.00077 -0.00048
Mg4 -0.00125 -0.00156 -0.00058
Ni1 0.00115 -0.00019 0.00210
Ni2 0.00007 0.00106 0.00072
Ni3 0.00159 -0.02910 0.02443
Ni4 0.00098 0.00287 -0.00062
Cs1 -0.00001 0.00246 -0.00038
Cs2 -0.00029 -0.00178 -0.00010
Cs3 0.00008 0.00015 -0.00077
Cs4 -0.00042 -0.00253 0.00054
Cs5 -0.00003 0.00034 -0.00010
Cs6 0.00043 0.00027 -0.00123
Cs7 -0.00022 0.00090 -0.00011
Cs8 0.00010 -0.00048 0.00051
Cs9 -0.00059 -0.00371 -0.00059
Cs10 0.00005 -0.00105 -0.00001
Cs11 0.00078 0.00165 0.00024
Cs12 -0.00015 -0.00497 -0.00128

F34 moved by 0.00458 0.00127 0.01423; energy -141795.231134
F1 -0.00009 -0.00012 0.00075
F2 -0.00019 -0.00004 -0.00087
F3 0.00061 -0.00093 0.00036
F4 0.00054 0.00011 -0.00148
F5 0.00008 0.00052 0.00110
F6 0.00075 0.00028 0.00113
F7 0.00000 0.00056 0.00060
F8 -0.00011 -0.00024 0.00085
F9 -0.00891 -0.00658 -0.00461
F10 0.00083 0.00011 -0.00187
F11 0.00776 0.00498 0.00258
F12 0.00197 -0.00259 -0.00367
F13 -0.00021 0.00041 0.00009
F14 0.00687 -0.00577 -0.00332
F15 0.00008 -0.00059 0.00085
F16 -0.00052 -0.00024 0.00243
F17 -0.01388 0.00309 0.01602
F18 -0.00120 -0.00141 -0.00075
F19 0.00012 -0.00097 -0.00126
F20 -0.00048 -0.00087 0.00141
F21 0.00012 0.00062 0.00012
F22 0.00078 -0.00059 0.00228
F23 0.00094 -0.00063 -0.00040
F24 0.00940 0.00324 0.00539
F25 -0.00034 0.00016 0.00016
F26 0.00039 0.00045 -0.00145
F27 -0.00020 0.00054 0.00155
F28 -0.00030 0.00056 0.00229
F29 0.00094 0.00029 0.00236
F30 0.00006 -0.00003 0.00208
F31 0.00281 -0.00403 0.00456
F32 -0.00010 0.00042 0.00183
F33 -0.00039 0.00021 -0.00103
F34 -0.02085 0.02862 -0.10953
F35 -0.00179 0.00079 0.00301
F36 -0.00016 0.00061 0.00063
Zn1 -0.00309 -0.00189 0.01686
Zn2 0.00118 -0.00085 -0.00298
Zn3 0.00022 0.00030 -0.00030
Zn4 0.00013 -0.00081 -0.00454
Mg1 -0.00045 0.00120 0.00216
Mg2 0.00010 0.00083 0.00031
Mg3 0.00003 0.00072 -0.00268
Mg4 -0.00490 0.00185 -0.00140
Ni1 -0.00107 -0.00169 -0.00307
Ni2 -0.00019 0.00001 -0.00161
Ni3 0.01833 -0.02431 0.06580
Ni4 0.00007 0.00009 0.00148
Cs1 0.00000 0.00139 0.00065
Cs2 0.00124 -0.00007 0.00210
Cs3 0.00024 0.00032 -0.00141
Cs4 0.00091 -0.00009 0.00315
Cs5 -0.00024 0.00007 -0.00173
Cs6 0.00095 0.00098 -0.00173
Cs7 0.00006 0.00011 -0.00088
Cs8 0.00010 -0.00082 -0.00030
Cs9 0.00096 0.00220 0.00439
Cs10 -0.00011 -0.00110 -0.00338
Cs11 -0.00032 -0.00013 0.00187
Cs12 0.00049 0.00077 0.00302

F34 moved by -0.00458 -0.00127 -0.01423; energy -141795.231169
F1 0.00024 0.00005 -0.00089
F2 0.00025 0.00017 0.00077
F3 -0.00057 0.00122 -0.00044
F4 -0.00060 -0.00008 0.00131
F5 0.00004 -0.00024 -0.00091
F6 -0.00110 -0.00014 -0.00086
F7 -0.00018 -0.00051 -0.00010
F8 -0.00011 0.00017 -0.00095
F9 0.00866 0.00676 0.00393
F10 -0.00028 0.00004 0.00104
F11 -0.00815 -0.00526 -0.00305
F12 -0.00165 0.00232 0.00349
F13 -0.00036 -0.00035 0.00014
F14 -0.00661 0.00560 0.00273
F15 -0.00010 0.00019 -0.00086
F16 0.00044 -0.00025 -0.00149
F17 0.01356 -0.00315 -0.01647
F18 0.00104 0.00128 0.00075
F19 0.00022 0.00104 0.00101
F20 0.00032 0.00105 -0.00070
F21 -0.00036 -0.00086 -0.00010
F22 -0.00053 0.00067 -0.00222
F23 -0.00088 0.00061 0.00072
F24 -0.00918 -0.00327 -0.00562
F25 0.00016 -0.00012 -0.00089
F26 -0.00047 -0.00025 0.00149
F27 0.00002 -0.00025 -0.00119
F28 -0.00025 -0.00077 -0.00164
F29 -0.00062 -0.00048 -0.00224
F30 0.00048 -0.00023 -0.00173
F31 -0.00235 0.00421 -0.00546
F32 -0.00034 -0.00020 -0.00133
F33 0.00043 -0.00019 0.00096
F34 0.01955 -0.02547 0.10364
F35 0.00161 -0.00082 -0.00244
F36 -0.00008 -0.00046 -0.00089
Zn1 0.00316 0.00188 -0.01593
Zn2 -0.00041 0.00077 0.00155
Zn3 -0.00027 -0.00044 0.00089
Zn4 -0.00030 0.00100 0.00349
Mg1 0.00051 -0.00130 -0.00191
Mg2 -0.00020 -0.00074 -0.00085
Mg3 -0.00002 -0.00049 0.00241
Mg4 0.00454 -0.00215 0.00258
Ni1 0.00182 0.00180 0.00283
Ni2 0.00024 -0.00023 0.00191
Ni3 -0.01722 0.02094 -0.05898
Ni4 -0.00024 -0.00011 -0.00182
Cs1 0.00017 -0.00144 -0.00038
Cs2 -0.00129 0.00054 -0.00241
Cs3 -0.00034 -0.00026 0.00095
Cs4 -0.00084 0.00019 -0.00286
Cs5 0.00014 -0.00032 0.00161
Cs6 -0.00116 -0.00090 0.00193
Cs7 0.00000 -0.00021 0.00057
Cs8 -0.00007 0.00110 0.00041
Cs9 -0.00084 -0.00197 -0.00397
Cs10 0.00046 0.00107 0.00329
Cs11 0.00040 -0.00008 -0.00162
Cs12 -0.00057 -0.00064 -0.00319

F35 moved by 0.01500 0.00000 0.00000; energy -141795.231324
F1 -0.00063 -0.00031 0.00017
F2 0.00000 -0.00004 -0.00014
F3 -0.00014 0.00018 0.00010
F4 0.00004 0.00068 -0.00007
F5 0.00060 -0.00018 0.00066
F6 0.01655 0.00261 0.00139
F7 -0.00035 0.00052 0.00066
F8 0.00006 0.00022 -0.00055
F9 0.00016 0.00001 -0.00061
F10 0.00061 -0.00004 -0.00002
F11 0.00176 0.00042 -0.00025
F12 0.00097 0.00017 -0.00091
F13 0.00643 -0.00775 0.00658
F14 -0.00049 -0.00038 -0.00004
F15 0.00025 -0.00056 0.00007
F16 -0.00725 0.00103 -0.01519
F17 0.00018 -0.00004 -0.00082
F18 -0.00132 -0.00011 -0.00022
F19 0.00023 -0.00095 -0.00061
F20 -0.00056 -0.00095 0.00043
F21 0.00088 -0.00045 -0.00011
F22 0.00151 -0.00052 0.00054
F23 0.00147 -0.00001 0.00016
F24 -0.00032 -0.00019 0.00043
F25 0.00006 -0.00014 -0.00036
F26 0.00012 0.00042 -0.00010
F27 -0.01280 0.00026 -0.00288
F28 0.01612 0.00758 -0.00072
F29 -0.00039 0.00038 0.00101
F30 0.00295 -0.00880 0.00753
F31 0.00035 0.00011 -0.00041
F32 0.00173 -0.00081 -0.00030
F33 -0.00032 0.00018 -0.00006
F34 -0.00038 0.00031 -0.00206
F35 -0.08220 0.02436 0.01239
F36 0.00012 0.00022 -0.00048
Zn1 -0.00125 -0.00041 0.00136
Zn2 0.04124 -0.02211 -0.01201
Zn3 0.00036 -0.00008 0.00048
Zn4 0.01553 -0.00102 0.00265
Mg1 -0.00077 0.00020 0.00069
Mg2 0.00038 0.00079 -0.00015
Mg3 -0.00056 0.00315 -0.00130
Mg4 -0.00013 -0.00016 -0.00033
Ni1 -0.00936 0.00139 0.00136
Ni2 -0.00080 0.00023 0.00008
Ni3 0.00036 -0.00016 0.00131
Ni4 0.00025 -0.00060 -0.00016
Cs1 0.00013 -0.00001 0.00023
Cs2 0.00217 -0.00103 0.00020
Cs3 0.00291 0.00134 -0.00114
Cs4 0.00325 -0.00015 0.00175
Cs5 -0.00021 -0.00093 -0.00043
Cs6 -0.00001 0.00055 0.00073
Cs7 -0.00009 0.00119 -0.00017
Cs8 0.00056 -0.00010 -0.00046
Cs9 0.00028 0.00003 0.00042
Cs10 -0.00201 -0.00028 0.00026
Cs11 -0.00040 0.00039 -0.00031
Cs12 0.00215 0.00037 -0.00027

F35 moved by -0.01500 0.00000 0.00000; energy -141795.231338
F1 0.00077 0.00023 -0.00030
F2 0.00005 0.00016 0.00003
F3 0.00017 0.00014 -0.00018
F4 -0.00010 -0.00062 -0.00010
F5 -0.00048 0.00047 -0.00046
F6 -0.01655 -0.00241 -0.00111
F7 0.00018 -0.00047 -0.00017
F8 -0.00027 -0.00030 0.00046
F9 -0.00035 -0.00002 0.00015
F10 -0.00010 0.00018 -0.00077
F11 -0.00200 -0.00067 -0.00027
F12 -0.00075 -0.00030 0.00071
F13 -0.00695 0.00768 -0.00625
F14 0.00069 0.00024 -0.00048
F15 -0.00028 0.00017 -0.00007
F16 0.00698 -0.00148 0.01607
F17 -0.00010 -0.00006 0.00006
F18 0.00116 -0.00005 0.00020
F19 0.00012 0.00103 0.00036
F20 0.00040 0.00113 0.00027
F21 -0.00111 0.00019 0.00013
F22 -0.00126 0.00060 -0.00047
F23 -0.00143 0.00000 0.00014
F24 0.00037 0.00011 -0.00076
F25 -0.00023 0.00018 -0.00034
F26 -0.00019 -0.00022 0.00014
F27 0.01257 0.00021 0.00334
F28 -0.01696 -0.00797 0.00129
F29 0.00071 -0.00056 -0.00086
F30 -0.00238 0.00860 -0.00723
F31 0.00010 0.00015 -0.00050
F32 -0.00225 0.00105 0.00081
F33 0.00035 -0.00014 -0.00003
F34 0.00044 -0.00008 0.00129
F35 0.07982 -0.02189 -0.00953
F36 -0.00034 -0.00008 0.00023
Zn1 0.00119 0.00040 -0.00032
Zn2 -0.03762 0.01941 0.00894
Zn3 -0.00041 -0.00006 0.00009
Zn4 -0.01599 0.00092 -0.00456
Mg1 0.00086 -0.00036 -0.00042
Mg2 -0.00051 -0.00069 -0.00038
Mg3 0.00058 -0.00291 0.00102
Mg4 -0.00018 -0.00015 0.00148
Ni1 0.01012 -0.00123 -0.00162
Ni2 0.00085 -0.00046 0.00020
Ni3 -0.00085 -0.00003 0.00017
Ni4 -0.00041 0.00055 -0.00016
Cs1 0.00005 -0.00004 0.00004
Cs2 -0.00239 0.00154 -0.00013
Cs3 -0.00298 -0.00117 0.00063
Cs4 -0.00306 0.00029 -0.00129
Cs5 0.00010 0.00067 0.00031
Cs6 -0.00022 -0.00047 -0.00057
Cs7 0.00018 -0.00129 -0.00013
Cs8 -0.00052 0.00038 0.00054
Cs9 -0.00020 0.00003 -0.00007
Cs10 0.00238 0.00025 -0.00033
Cs11 0.00048 -0.00059 0.00057
Cs12 -0.00226 -0.00016 0.00018

F35 moved by 0.00323 0.01465 0.00000; energy -141795.231456
F1 -0.00016 0.00082 -0.00088
F2 -0.00001 0.00043 -0.00011
F3 -0.00002 0.00076 0.00007
F4 0.00010 0.00064 0.00032
F5 -0.00001 0.00030 -0.00024
F6 0.00072 -0.00435 -0.00041
F7 0.00003 0.00245 0.00040
F8 0.00024 0.00191 -0.00076
F9 0.00006 -0.00071 -0.00066
F10 0.00051 -0.00055 0.00022
F11 0.00019 -0.00174 -0.00122
F12 0.00040 -0.00031 0.00060
F13 -0.00545 0.00223 -0.00388
F14 -0.00028 -0.00078 -0.00063
F15 0.00012 0.00074 -0.00003
F16 -0.00196 -0.00698 0.00267
F17 0.00008 -0.00050 -0.00009
F18 0.00015 0.00295 0.00164
F19 0.00001 0.00104 0.00002
F20 -0.00075 0.00179 0.00022
F21 0.00001 0.00126 -0.00016
F22 0.00084 0.00063 -0.00074
F23 0.00026 0.00141 0.00105
F24 -0.00019 -0.00058 0.00048
F25 -0.00001 0.00061 -0.00066
F26 0.00012 0.00208 0.00012
F27 -0.00024 0.02218 0.01341
F28 0.00868 0.00098 -0.00010
F29 0.00070 -0.00058 0.00162
F30 -0.00228 -0.00221 -0.00344
F31 0.00023 -0.00009 -0.00009
F32 -0.00080 -0.00006 0.00055
F33 -0.00003 0.00155 -0.00018
F34 -0.00040 -0.00121 0.00030
F35 0.00474 -0.06680 -0.02646
F36 0.00018 0.00023 -0.00105
Zn1 -0.00042 0.00167 0.00026
Zn2 -0.01594 0.02359 0.00786
Zn3 -0.00002 -0.00130 0.00107
Zn4 0.00771 0.01594 0.01075
Mg1 -0.00008 -0.00140 -0.00051
Mg2 0.00039 -0.00339 -0.00053
Mg3 0.00080 -0.00142 0.00116
Mg4 -0.00024 0.00020 -0.00046
Ni1 -0.00002 0.00166 0.00103
Ni2 -0.00053 -0.00120 0.00100
Ni3 0.00001 0.00105 0.00051
Ni4 -0.00070 -0.00309 -0.00110
Cs1 0.00014 -0.00068 0.00048
Cs2 0.00005 0.00228 0.00014
Cs3 0.00143 0.00371 -0.00086
Cs4 0.00051 0.00236 0.00027
Cs5 -0.00092 -0.00211 -0.00077
Cs6 0.00040 -0.00046 -0.00129
Cs7 0.00042 -0.00288 -0.00009
Cs8 0.00000 0.00074 -0.00005
Cs9 0.00017 -0.00021 -0.00036
Cs10 0.00002 0.00135 -0.00016
Cs11 0.00002 -0.00046 0.00070
Cs12 0.00103 0.00450 -0.00099

F35 moved by -0.00323 -0.01465 0.00000; energy -141795.231455
F1 0.00029 -0.00090 0.00074
F2 0.00006 -0.00031 0.00000
F3 0.00005 -0.00044 -0.00014
F4 -0.00015 -0.00060 -0.00049
F5 0.00013 -0.00002 0.00044
F6 -0.00113 0.00442 0.00065
F7 -0.00020 -0.00239 0.00010
F8 -0.00044 -0.00197 0.00065
F9 -0.00025 0.00071 0.00021
F10 0.00001 0.00070 -0.00102
F11 -0.00044 0.00149 0.00066
F12 -0.00017 0.00017 -0.00082
F13 0.00490 -0.00214 0.00409
F14 0.00049 0.00064 0.00011
F15 -0.00015 -0.00113 0.00003
F16 0.00179 0.00648 -0.00148
F17 0.00000 0.00039 -0.00068
F18 -0.00031 -0.00306 -0.00162
F19 0.00033 -0.00098 -0.00028
F20 0.00057 -0.00161 0.00049
F21 -0.00025 -0.00148 0.00017
F22 -0.00056 -0.00058 0.00082
F23 -0.00018 -0.00144 -0.00075
F24 0.00024 0.00051 -0.00082
F25 -0.00016 -0.00056 -0.00005
F26 -0.00020 -0.00188 -0.00007
F27 0.00012 -0.02248 -0.01350
F28 -0.00927 -0.00116 0.00072
F29 -0.00039 0.00042 -0.00148
F30 0.00281 0.00184 0.00380
F31 0.00021 0.00035 -0.00081
F32 0.00035 0.00032 -0.00003
F33 0.00008 -0.00151 0.00010
F34 0.00044 0.00144 -0.00108
F35 -0.00544 0.06735 0.02806
F36 -0.00040 -0.00010 0.00078
Zn1 0.00037 -0.00168 0.00080
Zn2 0.01750 -0.02376 -0.00962
Zn3 -0.00002 0.00116 -0.00048
Zn4 -0.00809 -0.01569 -0.01233
Mg1 0.00015 0.00126 0.00078
Mg2 -0.00048 0.00346 0.00000
Mg3 -0.00076 0.00169 -0.00144
Mg4 -0.00007 -0.00053 0.00161
Ni1 0.00079 -0.00159 -0.00125
Ni2 0.00056 0.00099 -0.00071
Ni3 -0.00050 -0.00126 0.00096
Ni4 0.00052 0.00304 0.00075
Cs1 0.00004 0.00063 -0.00022
Cs2 0.00005 -0.00193 -0.00013
Cs3 -0.00134 -0.00327 0.00023
Cs4 -0.00040 -0.00225 0.00007
Cs5 0.00084 0.00183 0.00064
Cs6 -0.00064 0.00052 0.00147
Cs7 -0.00037 0.00278 -0.00022
Cs8 0.00004 -0.00045 0.00013
Cs9 -0.00008 0.00027 0.00070
Cs10 0.00034 -0.00136 0.00006
Cs11 0.00006 0.00025 -0.00043
Cs12 -0.00125 -0.00458 0.00111

F35 moved by 0.00458 0.00127 0.01423; energy -141795.231306
F1 -0.00048 -0.00065 0.00061
F2 0.00005 0.00011 0.00106
F3 0.00017 0.00028 0.00093
F4 0.00031 0.00113 0.00095
F5 0.00076 -0.00054 0.00132
F6 0.00310 -0.00088 -0.00308
F7 -0.00009 0.00016 -0.00125
F8 -0.00013 0.00040 0.00005
F9 -0.00035 -0.00034 0.00096
F10 0.00062 -0.00039 0.00176
F11 0.00022 -0.00086 -0.00134
F12 0.00094 0.00069 0.00072
F13 0.00386 -0.00393 -0.00102
F14 -0.00007 -0.00072 0.00154
F15 0.00010 -0.00020 0.00012
F16 -0.01674 0.00098 0.01910
F17 -0.00035 0.00031 0.00172
F18 -0.00043 0.00237 -0.00024
F19 0.00008 0.00025 -0.00041
F20 -0.00023 -0.00024 -0.00119
F21 -0.00018 0.00009 -0.00113
F22 0.00086 -0.00044 -0.00059
F23 0.00049 0.00112 -0.00056
F24 0.00004 -0.00005 0.00221
F25 -0.00009 0.00012 0.00054
F26 -0.00043 -0.00019 0.00033
F27 -0.00536 0.01881 0.00063
F28 0.01342 0.00537 -0.00588
F29 0.00125 0.00121 0.00305
F30 0.00696 -0.01422 0.00737
F31 0.00038 0.00007 0.00112
F32 -0.00044 0.00028 -0.00132
F33 0.00045 -0.00014 0.00006
F34 -0.00194 -0.00011 0.00252
F35 -0.01162 -0.02730 -0.08227
F36 -0.00018 -0.00042 0.00031
Zn1 0.00025 0.00036 -0.00174
Zn2 -0.00829 0.01090 0.01784
Zn3 0.00014 0.00006 -0.00105
Zn4 0.01552 0.00685 0.03213
Mg1 -0.00067 -0.00091 -0.00061
Mg2 0.00076 -0.00076 0.00144
Mg3 -0.00105 0.00410 -0.00021
Mg4 -0.00088 -0.00038 -0.00341
Ni1 -0.00404 0.00031 0.00483
Ni2 -0.00023 0.00016 -0.00035
Ni3 0.00023 0.00034 -0.00256
Ni4 -0.00054 -0.00118 0.00023
Cs1 0.00014 0.00016 -0.00111
Cs2 0.00113 -0.00006 0.00301
Cs3 -0.00005 -0.00058 0.00351
Cs4 0.00195 0.00047 0.00328
Cs5 -0.00090 -0.00158 -0.00001
Cs6 0.00067 -0.00126 -0.00181
Cs7 0.00024 -0.00045 0.00135
Cs8 -0.00010 0.00072 -0.00332
Cs9 0.00045 -0.00057 -0.00136
Cs10 -0.00011 0.00024 -0.00095
Cs11 -0.00017 0.00049 -0.00059
Cs12 0.00059 0.00042 0.00276

F35 moved by -0.00458 -0.00127 -0.01423; energy -141795.231277
F1 0.00063 0.00057 -0.00073
F2 0.00001 0.00002 -0.00116
F3 -0.00014 0.00002 -0.00100
F4 -0.00038 -0.00106 -0.00113
F5 -0.00065 0.00083 -0.00112
F6 -0.00356 0.00099 0.00330
F7 -0.00008 -0.00011 0.00173
F8 -0.00008 -0.00049 -0.00012
F9 0.00016 0.00032 -0.00142
F10 -0.00010 0.00052 -0.00254
F11 -0.00046 0.00060 0.00076
F12 -0.00069 -0.00080 -0.00094
F13 -0.00445 0.00401 0.00114
F14 0.00028 0.00057 -0.00205
F15 -0.00013 -0.00020 -0.00011
F16 0.01720 -0.00153 -0.01854
F17 0.00043 -0.00042 -0.00248
F18 0.00025 -0.00250 0.00021
F19 0.00027 -0.00019 0.00014
F20 0.00007 0.00041 0.00190
F21 -0.00006 -0.00033 0.00114
F22 -0.00062 0.00050 0.00068
F23 -0.00041 -0.00114 0.00083
F24 0.00000 -0.00004 -0.00253
F25 -0.00008 -0.00008 -0.00124
F26 0.00035 0.00039 -0.00030
F27 0.00538 -0.01874 -0.00014
F28 -0.01415 -0.00565 0.00665
F29 -0.00093 -0.00136 -0.00285
F30 -0.00658 0.01429 -0.00716
F31 0.00006 0.00018 -0.00201
F32 -0.00001 -0.00005 0.00184
F33 -0.00041 0.00018 -0.00015
F34 0.00195 0.00034 -0.00327
F35 0.01322 0.02864 0.08672
F36 -0.00005 0.00056 -0.00056
Zn1 -0.00031 -0.00036 0.00280
Zn2 0.00903 -0.01093 -0.01907
Zn3 -0.00018 -0.00019 0.00161
Zn4 -0.01801 -0.00812 -0.03737
Mg1 0.00073 0.00074 0.00091
Mg2 -0.00087 0.00085 -0.00195
Mg3 0.00109 -0.00390 -0.00010
Mg4 0.00057 0.00008 0.00456
Ni1 0.00484 -0.00024 -0.00505
Ni2 0.00029 -0.00038 0.00061
Ni3 -0.00071 -0.00052 0.00403
Ni4 0.00038 0.00113 -0.00053
Cs1 0.00005 -0.00022 0.00137
Cs2 -0.00100 0.00038 -0.00299
Cs3 -0.00006 0.00065 -0.00397
Cs4 -0.00158 -0.00026 -0.00255
Cs5 0.00080 0.00133 -0.00013
Cs6 -0.00091 0.00135 0.00198
Cs7 -0.00016 0.00035 -0.00165
Cs8 0.00014 -0.00045 0.00342
Cs9 -0.00036 0.00062 0.00171
Cs10 0.00049 -0.00026 0.00084
Cs11 0.00024 -0.00068 0.00087
Cs12 -0.00071 -0.00023 -0.00283

F36 moved by 0.01500 0.00000 0.00000; energy -141795.231270
F1 0.01558 -0.00392 -0.00629
F2 0.00256 -0.00087 0.01111
F3 -0.00037 -0.00092 0.00002
F4 0.00128 -0.00018 0.00059
F5 0.01352 -0.00180 -0.00147
F6 -0.00074 0.00014 0.00054
F7 -0.00003 -0.00024 0.00013
F8 -0.01239 -0.00016 -0.00325
F9 -0.00019 0.00016 -0.00035
F10 0.00004 0.00087 0.00002
F11 -0.00019 -0.00007 0.00010
F12 -0.00055 0.00057 0.00080
F13 -0.00036 0.00013 0.00032
F14 0.00040 -0.00011 -0.00026
F15 0.00532 0.00408 0.00217
F16 -0.00055 0.00115 -0.00059
F17 -0.00117 0.00023 -0.00053
F18 0.00053 -0.00007 -0.00086
F19 -0.00040 0.00014 0.00041
F20 0.00116 0.00011 0.00033
F21 -0.00001 -0.00017 0.00012
F22 0.00481 -0.00132 0.00860
F23 -0.00029 -0.00012 0.00031
F24 0.00156 -0.00001 -0.00028
F25 -0.00721 0.00972 -0.00828
F26 0.00022 0.00025 -0.00031
F27 -0.00015 0.00051 0.00010
F28 0.00018 -0.00034 0.00063
F29 0.00096 0.00034 -0.00064
F30 0.00233 -0.00023 -0.00031
F31 0.00061 -0.00024 -0.00102
F32 -0.00056 0.00001 0.00081
F33 0.00049 -0.00035 0.00065
F34 -0.00015 -0.00025 -0.00034
F35 0.00013 0.00023 0.00014
F36 -0.08953 -0.02635 -0.01429
Zn1 0.00094 -0.00064 0.00002
Zn2 0.00121 -0.00067 -0.00047
Zn3 0.01640 -0.00355 0.00345
Zn4 -0.00126 -0.00038 0.00018
Mg1 -0.00032 -0.00086 -0.00306
Mg2 -0.00022 0.00003 -0.00019
Mg3 -0.00964 -0.00039 -0.00035
Mg4 -0.00121 -0.00013 0.00073
Ni1 0.00033 0.00014 -0.00072
Ni2 0.04925 0.02664 0.01164
Ni3 -0.00027 0.00003 0.00105
Ni4 -0.00073 0.00015 -0.00021
Cs1 -0.00217 -0.00008 0.00078
Cs2 -0.00023 0.00036 -0.00065
Cs3 0.00234 0.00009 -0.00084
Cs4 -0.00024 -0.00008 0.00003
Cs5 -0.00074 0.00078 0.00041
Cs6 0.00061 -0.00111 0.00031
Cs7 0.00045 -0.00069 -0.00130
Cs8 0.00194 0.00033 0.00098
Cs9 0.00290 -0.00008 -0.00139
Cs10 0.00322 -0.00118 0.00106
Cs11 0.00066 0.00021 -0.00016
Cs12 -0.00011 0.00015 -0.00010

F36 moved by -0.01500 0.00000 0.00000; energy -141795.231287
F1 -0.01571 0.00401 0.00625
F2 -0.00248 0.00103 -0.01128
F3 0.00042 0.00118 -0.00009
F4 -0.00135 0.00023 -0.00078
F5 -0.01317 0.00207 0.00166
F6 0.00040 0.00001 -0.00028
F7 -0.00015 0.00029 0.00037
F8 0.01211 -0.00014 0.00304
F9 -0.00001 -0.00016 -0.00012
F10 0.00050 -0.00074 -0.00083
F11 -0.00006 -0.00017 -0.00064
F12 0.00079 -0.00071 -0.00102
F13 -0.00020 -0.00007 -0.00010
F14 -0.00019 -0.00003 -0.00026
F15 -0.00536 -0.00440 -0.00214
F16 0.00048 -0.00163 0.00155
F17 0.00124 -0.00033 -0.00024
F18 -0.00070 -0.00007 0.00084
F19 0.00075 -0.00008 -0.00067
F20 -0.00132 0.00007 0.00040
F21 -0.00022 -0.00007 -0.00010
F22 -0.00453 0.00137 -0.00841
F23 0.00036 0.00009 -0.00002
F24 -0.00154 -0.00009 -0.00006
F25 0.00683 -0.00972 0.00754
F26 -0.00030 -0.00005 0.00035
F27 -0.00003 -0.00022 0.00027
F28 -0.00072 0.00014 0.00003
F29 -0.00066 -0.00054 0.00078
F30 -0.00179 -0.00004 0.00070
F31 -0.00017 0.00049 0.00012
F32 0.00012 0.00021 -0.00031
F33 -0.00044 0.00037 -0.00073
F34 0.00018 0.00049 -0.00043
F35 -0.00033 -0.00025 0.00046
F36 0.08662 0.02281 0.01317
Zn1 -0.00100 0.00064 0.00105
Zn2 -0.00042 0.00058 -0.00096
Zn3 -0.01676 0.00433 -0.00316
Zn4 0.00108 0.00057 -0.00126
Mg1 0.00038 0.00070 0.00334
Mg2 0.00012 0.00006 -0.00033
Mg3 0.00966 0.00064 -0.00001
Mg4 0.00089 -0.00016 0.00043
Ni1 0.00041 -0.00004 0.00049
Ni2 -0.04578 -0.02368 -0.01006
Ni3 -0.00020 -0.00022 0.00044
Ni4 0.00057 -0.00018 -0.00011
Cs1 0.00235 0.00001 -0.00050
Cs2 0.00033 -0.00005 0.00064
Cs3 -0.00245 -0.00003 0.00041
Cs4 0.00033 0.00018 0.00030
Cs5 0.00062 -0.00103 -0.00054
Cs6 -0.00082 0.00120 -0.00013
Cs7 -0.00038 0.00061 0.00100
Cs8 -0.00221 -0.00021 -0.00100
Cs9 -0.00276 0.00011 0.00163
Cs10 -0.00277 0.00100 -0.00110
Cs11 -0.00058 -0.00040 0.00042
Cs12 0.00001 0.00009 -0.00001

F36 moved by 0.00323 0.01465 0.00000; energy -141795.230967
F1 -0.00595 -0.00357 0.00305
F2 -0.00279 -0.00438 -0.00670
F3 -0.00129 0.00287 -0.00082
F4 -0.00027 -0.00118 0.00051
F5 0.00506 -0.00600 -0.00188
F6 -0.00025 0.00056 -0.00082
F7 -0.00020 -0.00054 0.00070
F8 -0.00027 0.02073 0.01557
F9 0.00020 0.00183 -0.00038
F10 0.00042 0.00172 -0.00025
F11 -0.00008 0.00040 -0.00027
F12 0.00017 -0.00055 0.00092
F13 -0.00027 0.00081 -0.00030
F14 -0.00034 0.00113 -0.00024
F15 0.00475 0.00009 0.00207
F16 0.00143 0.00257 -0.00196
F17 -0.00022 0.00314 0.00190
F18 -0.00003 -0.00074 0.00015
F19 0.00043 -0.00064 0.00000
F20 0.00052 -0.00049 0.00127
F21 -0.00003 0.00048 0.00001
F22 0.00197 -0.00485 0.00513
F23 -0.00021 -0.00066 0.00017
F24 0.00053 0.00130 0.00081
F25 0.01174 0.01803 -0.01466
F26 0.00006 -0.00059 -0.00032
F27 0.00009 0.00209 0.00016
F28 -0.00049 0.00076 -0.00054
F29 -0.00033 0.00193 0.00009
F30 0.00083 -0.00179 -0.00041
F31 0.00007 0.00205 -0.00043
F32 -0.00014 0.00166 -0.00001
F33 -0.00041 -0.00037 -0.00033
F34 -0.00008 0.00045 0.00015
F35 0.00010 0.00018 -0.00029
F36 -0.04439 -0.12392 -0.00714
Zn1 -0.00043 -0.00188 -0.00105
Zn2 0.00025 -0.00222 0.00097
Zn3 -0.01111 0.03544 -0.00706
Zn4 -0.00065 -0.00136 0.00098
Mg1 0.00032 0.00220 0.00051
Mg2 -0.00041 0.00071 -0.00074
Mg3 -0.00226 0.00399 -0.00188
Mg4 0.00040 -0.00396 0.00053
Ni1 0.00032 -0.00137 0.00061
Ni2 0.04208 0.05305 0.01263
Ni3 0.00029 -0.00268 -0.00021
Ni4 0.00021 0.00122 -0.00032
Cs1 -0.00079 -0.00027 0.00152
Cs2 -0.00004 0.00076 -0.00013
Cs3 0.00030 0.00316 0.00061
Cs4 0.00008 -0.00021 -0.00011
Cs5 0.00079 -0.00208 -0.00092
Cs6 -0.00092 -0.00441 0.00012
Cs7 -0.00030 -0.00068 -0.00198
Cs8 0.00024 0.00259 -0.00004
Cs9 0.00091 0.00304 -0.00071
Cs10 0.00017 0.00218 0.00001
Cs11 0.00026 -0.00116 0.00169
Cs12 -0.00003 -0.00054 0.00007

F36 moved by -0.00323 -0.01465 0.00000; energy -141795.230995
F1 0.00616 0.00345 -0.00320
F2 0.00288 0.00449 0.00666
F3 0.00132 -0.00265 0.00075
F4 0.00021 0.00123 -0.00069
F5 -0.00499 0.00626 0.00207
F6 -0.00008 -0.00041 0.00110
F7 0.00002 0.00059 -0.00021
F8 0.00006 -0.02024 -0.01521
F9 -0.00040 -0.00183 -0.00010
F10 0.00010 -0.00158 -0.00056
F11 -0.00017 -0.00064 -0.00028
F12 0.00007 0.00042 -0.00115
F13 -0.00029 -0.00075 0.00052
F14 0.00056 -0.00128 -0.00028
F15 -0.00473 -0.00057 -0.00205
F16 -0.00154 -0.00309 0.00296
F17 0.00030 -0.00329 -0.00273
F18 -0.00014 0.00060 -0.00017
F19 -0.00009 0.00070 -0.00026
F20 -0.00068 0.00066 -0.00057
F21 -0.00020 -0.00073 0.00001
F22 -0.00176 0.00489 -0.00507
F23 0.00028 0.00063 0.00012
F24 -0.00049 -0.00139 -0.00116
F25 -0.01158 -0.01750 0.01355
F26 -0.00014 0.00078 0.00035
F27 -0.00027 -0.00180 0.00022
F28 -0.00005 -0.00097 0.00122
F29 0.00064 -0.00213 0.00004
F30 -0.00029 0.00157 0.00078
F31 0.00038 -0.00181 -0.00048
F32 -0.00029 -0.00144 0.00052
F33 0.00045 0.00038 0.00025
F34 0.00012 -0.00020 -0.00094
F35 -0.00030 -0.00019 0.00090
F36 0.04160 0.11860 0.00634
Zn1 0.00038 0.00188 0.00214
Zn2 0.00054 0.00214 -0.00243
Zn3 0.00948 -0.03329 0.00678
Zn4 0.00049 0.00153 -0.00207
Mg1 -0.00027 -0.00237 -0.00026
Mg2 0.00032 -0.00061 0.00022
Mg3 0.00228 -0.00376 0.00160
Mg4 -0.00073 0.00368 0.00064
Ni1 0.00041 0.00147 -0.00085
Ni2 -0.03820 -0.05052 -0.01105
Ni3 -0.00079 0.00249 0.00172
Ni4 -0.00037 -0.00125 0.00000
Cs1 0.00095 0.00024 -0.00127
Cs2 0.00015 -0.00046 0.00013
Cs3 -0.00039 -0.00312 -0.00109
Cs4 0.00002 0.00031 0.00043
Cs5 -0.00088 0.00185 0.00080
Cs6 0.00070 0.00451 0.00006
Cs7 0.00035 0.00061 0.00167
Cs8 -0.00034 -0.00243 0.00008
Cs9 -0.00082 -0.00301 0.00109
Cs10 0.00029 -0.00238 -0.00006
Cs11 -0.00017 0.00098 -0.00143
Cs12 -0.00007 0.00077 -0.00018

F36 moved by 0.00458 0.00127 0.01423; energy -141795.231424
F1 0.00440 -0.00044 -0.00534
F2 0.00624 -0.00267 0.01182
F3 -0.00007 -0.00066 -0.00107
F4 0.00019 -0.00022 0.00136
F5 0.00540 -0.00239 -0.00375
F6 0.00005 -0.00090 0.00096
F7 -0.00027 0.00049 0.00166
F8 -0.00533 0.01419 0.00028
F9 -0.00017 0.00020 -0.00021
F10 0.00033 0.00065 -0.00034
F11 -0.00005 0.00002 0.00088
F12 0.00039 0.00111 0.00128
F13 -0.00023 -0.00004 0.00094
F14 0.00020 -0.00005 -0.00014
F15 0.00412 0.00271 -0.00151
F16 -0.00081 -0.00087 -0.00042
F17 -0.00052 0.00175 -0.00058
F18 -0.00071 0.00025 0.00271
F19 -0.00004 -0.00013 0.00183
F20 0.00022 0.00067 0.00116
F21 -0.00003 -0.00015 0.00071
F22 0.00724 0.00003 0.00654
F23 0.00033 0.00037 0.00209
F24 0.00047 0.00094 -0.00067
F25 -0.01025 -0.00706 -0.00424
F26 -0.00044 -0.00027 0.00114
F27 -0.00019 0.00032 0.00023
F28 -0.00018 -0.00029 0.00072
F29 0.00060 0.00016 -0.00130
F30 0.00084 -0.00092 -0.00067
F31 0.00034 0.00000 -0.00160
F32 -0.00030 0.00005 0.00055
F33 0.00070 -0.00035 0.00142
F34 0.00002 0.00078 0.00035
F35 -0.00036 -0.00074 0.00081
F36 -0.04272 -0.02196 -0.05661
Zn1 -0.00010 -0.00136 -0.00062
Zn2 0.00061 0.00071 -0.00124
Zn3 0.00729 -0.00163 0.01373
Zn4 0.00004 0.00063 0.00026
Mg1 -0.00147 -0.00104 -0.00501
Mg2 0.00034 -0.00016 -0.00264
Mg3 -0.00488 0.00007 0.00140
Mg4 -0.00064 -0.00044 0.00159
Ni1 0.00008 0.00044 -0.00139
Ni2 0.02744 0.01932 0.02438
Ni3 0.00021 -0.00113 0.00116
Ni4 -0.00005 -0.00011 -0.00293
Cs1 -0.00074 0.00056 0.00109
Cs2 -0.00020 0.00041 -0.00178
Cs3 -0.00018 0.00039 0.00460
Cs4 0.00014 -0.00017 -0.00131
Cs5 0.00003 -0.00043 0.00039
Cs6 0.00005 -0.00071 0.00150
Cs7 -0.00024 -0.00116 -0.00194
Cs8 0.00113 0.00025 0.00288
Cs9 -0.00026 0.00046 0.00393
Cs10 0.00170 -0.00059 0.00277
Cs11 0.00022 0.00098 -0.00096
Cs12 0.00004 0.00015 -0.00088

F36 moved by -0.00458 -0.00127 -0.01423; energy -141795.231432
F1 -0.00414 0.00035 0.00518
F2 -0.00634 0.00295 -0.01212
F3 0.00012 0.00092 0.00101
F4 -0.00024 0.00026 -0.00153
F5 -0.00533 0.00267 0.00394
F6 -0.00038 0.00103 -0.00070
F7 0.00009 -0.00042 -0.00117
F8 0.00504 -0.01411 -0.00047
F9 -0.00003 -0.00020 -0.00026
F10 0.00020 -0.00051 -0.00046
F11 -0.00020 -0.00027 -0.00143
F12 -0.00016 -0.00128 -0.00149
F13 -0.00033 0.00010 -0.00073
F14 0.00002 -0.00010 -0.00037
F15 -0.00413 -0.00308 0.00144
F16 0.00073 0.00038 0.00137
F17 0.00059 -0.00186 -0.00019
F18 0.00053 -0.00037 -0.00273
F19 0.00039 0.00020 -0.00209
F20 -0.00039 -0.00049 -0.00046
F21 -0.00020 -0.00009 -0.00070
F22 -0.00683 0.00008 -0.00637
F23 -0.00026 -0.00040 -0.00179
F24 -0.00043 -0.00103 0.00034
F25 0.01001 0.00700 0.00365
F26 0.00036 0.00048 -0.00110
F27 0.00001 -0.00003 0.00013
F28 -0.00036 0.00009 -0.00007
F29 -0.00030 -0.00035 0.00144
F30 -0.00030 0.00066 0.00103
F31 0.00011 0.00024 0.00071
F32 -0.00013 0.00017 -0.00006
F33 -0.00066 0.00039 -0.00151
F34 0.00001 -0.00055 -0.00112
F35 0.00015 0.00071 -0.00022
F36 0.04121 0.02045 0.05617
Zn1 0.00005 0.00138 0.00168
Zn2 0.00017 -0.00079 -0.00018
Zn3 -0.00748 0.00183 -0.01315
Zn4 -0.00021 -0.00045 -0.00132
Mg1 0.00153 0.00090 0.00531
Mg2 -0.00043 0.00023 0.00213
Mg3 0.00487 0.00016 -0.00164
Mg4 0.00031 0.00015 -0.00044
Ni1 0.00065 -0.00033 0.00118
Ni2 -0.02581 -0.01824 -0.02388
Ni3 -0.00069 0.00095 0.00031
Ni4 -0.00012 0.00006 0.00261
Cs1 0.00091 -0.00061 -0.00086
Cs2 0.00031 -0.00009 0.00178
Cs3 -0.00005 -0.00034 -0.00466
Cs4 -0.00005 0.00028 0.00163
Cs5 -0.00014 0.00019 -0.00049
Cs6 -0.00027 0.00081 -0.00132
Cs7 0.00030 0.00106 0.00164
Cs8 -0.00122 -0.00006 -0.00283
Cs9 0.00051 -0.00047 -0.00383
Cs10 -0.00132 0.00050 -0.00286
Cs11 -0.00014 -0.00118 0.00120
Cs12 -0.00014 0.00008 0.00077

Zn1 moved by 0.01500 0.00000 0.00000; energy -141795.230683
F1 -0.00026 0.00056 0.00030
F2 0.00035 0.00068 0.00080
F3 -0.00152 -0.00275 0.00150
F4 -0.00197 0.00164 -0.00019
F5 -0.00076 0.00022 -0.00039
F6 -0.00053 0.00059 -0.00136
F7 -0.00010 0.00062 0.00048
F8 0.00029 -0.00012 -0.00001
F9 0.01637 -0.01431 0.00343
F10 0.03038 0.00703 -0.01360
F11 0.00938 0.00213 0.00479
F12 0.01063 -0.00603 0.00108
F13 -0.00206 -0.00048 -0.00095
F14 -0.01017 0.00189 -0.00064
F15 -0.00001 -0.00022 -0.00030
F16 0.00064 -0.00039 0.00053
F17 0.01727 0.00558 0.01506
F18 -0.00126 -0.00034 0.00054
F19 0.00129 -0.00025 -0.00088
F20 -0.00013 -0.00011 0.00040
F21 0.00075 -0.00130 -0.00043
F22 0.00023 -0.00028 0.00005
F23 -0.00059 0.00103 -0.00081
F24 -0.01028 -0.00081 -0.00199
F25 0.00111 -0.00051 -0.00057
F26 0.00039 0.00035 0.00068
F27 -0.00023 -0.00017 0.00073
F28 0.00073 0.00019 -0.00023
F29 -0.00143 0.00037 0.00342
F30 -0.00030 0.00009 0.00087
F31 -0.00375 0.00224 -0.00451
F32 -0.00040 -0.00003 -0.00078
F33 -0.00103 0.00082 -0.00024
F34 0.03603 0.00814 -0.01617
F35 -0.00132 -0.00014 0.00102
F36 0.00086 -0.00055 -0.00046
Zn1 -0.16785 0.00648 -0.01390
Zn2 0.00175 -0.00002 0.00015
Zn3 -0.00125 0.00095 -0.00058
Zn4 -0.00055 -0.00021 -0.00226
Mg1 0.00104 -0.00499 0.00140
Mg2 -0.00118 0.00078 -0.00049
Mg3 0.00081 -0.00010 -0.00029
Mg4 0.01855 0.00345 -0.00626
Ni1 0.00154 0.00210 0.00528
Ni2 -0.00021 0.00024 0.00058
Ni3 0.04497 -0.01458 0.02790
Ni4 0.00166 -0.00122 0.00010
Cs1 0.00163 -0.00225 0.00074
Cs2 -0.00350 0.00163 -0.00276
Cs3 0.00000 -0.00011 -0.00007
Cs4 0.01381 -0.00219 0.00440
Cs5 0.00019 -0.00011 -0.00004
Cs6 -0.00414 -0.00002 0.00047
Cs7 0.00035 0.00001 0.00013
Cs8 -0.00021 -0.00480 -0.00518
Cs9 0.00165 0.00665 0.00110
Cs10 0.00126 0.00056 0.00230
Cs11 -0.00051 0.00688 0.00110
Cs12 0.00159 -0.00449 -0.00497

Zn1 moved by -0.01500 0.00000 0.00000; energy -141795.230698
F1 0.00040 -0.00064 -0.00043
F2 -0.00030 -0.00054 -0.00089
F3 0.00155 0.00308 -0.00159
F4 0.00188 -0.00160 0.00001
F5 0.00088 0.00006 0.00058
F6 0.00017 -0.00043 0.00163
F7 -0.00008 -0.00058 0.00002
F8 -0.00050 0.00004 -0.00007
F9 -0.01625 0.01330 -0.00358
F10 -0.03310 -0.00822 0.01531
F11 -0.00943 -0.00242 -0.00544
F12 -0.01021 0.00597 -0.00133
F13 0.00147 0.00055 0.00119
F14 0.01037 -0.00197 0.00011
F15 -0.00002 -0.00018 0.00031
F16 -0.00072 -0.00010 0.00042
F17 -0.01686 -0.00534 -0.01476
F18 0.00111 0.00018 -0.00054
F19 -0.00093 0.00033 0.00061
F20 -0.00003 0.00028 0.00031
F21 -0.00098 0.00103 0.00044
F22 0.00003 0.00034 0.00003
F23 0.00063 -0.00106 0.00109
F24 0.01032 0.00071 0.00160
F25 -0.00128 0.00054 -0.00014
F26 -0.00046 -0.00017 -0.00065
F27 0.00004 0.00046 -0.00036
F28 -0.00126 -0.00039 0.00086
F29 0.00172 -0.00056 -0.00333
F30 0.00084 -0.00033 -0.00051
F31 0.00420 -0.00196 0.00356
F32 -0.00004 0.00025 0.00128
F33 0.00106 -0.00078 0.00016
F34 -0.03164 -0.00699 0.01357
F35 0.00113 0.00013 -0.00038
F36 -0.00108 0.00070 0.00021
Zn1 0.16504 -0.00513 0.01240
Zn2 -0.00096 -0.00007 -0.00160
Zn3 0.00121 -0.00110 0.00114
Zn4 0.00038 0.00039 0.00121
Mg1 -0.00092 0.00475 -0.00110
Mg2 0.00105 -0.00067 -0.00004
Mg3 -0.00078 0.00034 0.00001
Mg4 -0.01889 -0.00382 0.00753
Ni1 -0.00075 -0.00196 -0.00542
Ni2 0.00025 -0.00046 -0.00030
Ni3 -0.04473 0.01403 -0.02575
Ni4 -0.00181 0.00119 -0.00042
Cs1 -0.00146 0.00219 -0.00047
Cs2 0.00357 -0.00133 0.00280
Cs3 -0.00011 0.00018 -0.00041
Cs4 -0.01377 0.00233 -0.00418
Cs5 -0.00029 -0.00015 -0.00008
Cs6 0.00391 0.00013 -0.00033
Cs7 -0.00027 -0.00009 -0.00044
Cs8 0.00031 0.00509 0.00527
Cs9 -0.00160 -0.00655 -0.00074
Cs10 -0.00092 -0.00058 -0.00239
Cs11 0.00064 -0.00709 -0.00084
Cs12 -0.00172 0.00469 0.00483

Zn1 moved by 0.00323 0.01465 0.00000; energy -141795.230898
F1 0.00009 -0.00149 -0.00004
F2 -0.00018 -0.00610 -0.00251
F3 -0.00080 -0.00267 0.00172
F4 0.00321 -0.00329 0.00053
F5 0.00020 -0.00131 -0.00080
F6 -0.00100 0.00281 -0.00117
F7 0.00026 -0.00159 0.00077
F8 0.00001 -0.00128 0.00015
F9 0.00038 0.03096 -0.00271
F10 0.01627 0.01424 -0.00919
F11 0.00568 0.01483 0.01394
F12 -0.00773 0.04366 -0.00747
F13 -0.00218 0.00057 -0.00160
F14 -0.00176 0.00182 -0.00044
F15 -0.00003 -0.00160 0.00038
F16 -0.00011 0.00126 -0.00052
F17 0.00377 0.01634 0.01019
F18 -0.00098 -0.00134 0.00090
F19 -0.00165 -0.00551 0.00189
F20 -0.00027 -0.00117 0.00085
F21 0.00012 -0.00299 -0.00125
F22 0.00042 -0.00080 0.00064
F23 0.00304 -0.00259 0.00323
F24 -0.00251 0.00363 -0.00059
F25 -0.00032 -0.00316 0.00078
F26 0.00090 -0.00360 -0.00036
F27 -0.00014 0.00081 0.00003
F28 0.00118 0.00166 -0.00161
F29 -0.00033 0.00189 0.00177
F30 0.00007 0.00073 0.00000
F31 0.00047 0.00186 0.00037
F32 -0.00053 0.00029 -0.00068
F33 -0.00045 -0.00356 -0.00020
F34 0.01011 0.01485 -0.00759
F35 -0.00076 0.00173 0.00079
F36 -0.00053 -0.00180 -0.00126
Zn1 -0.02983 -0.13582 0.00042
Zn2 0.00151 -0.00237 0.00058
Zn3 0.00040 0.00480 0.00065
Zn4 -0.00051 -0.00300 -0.00030
Mg1 -0.00483 0.01960 -0.00361
Mg2 0.00055 0.00452 -0.00091
Mg3 -0.00003 0.00187 -0.00035
Mg4 0.00746 -0.00093 -0.00435
Ni1 0.00280 0.00206 0.00903
Ni2 0.00004 0.00261 0.00000
Ni3 -0.00401 -0.02452 0.00071
Ni4 -0.00164 0.00433 -0.00127
Cs1 -0.00136 0.00433 -0.00067
Cs2 0.00078 -0.00151 -0.00824
Cs3 -0.00002 0.00012 -0.00055
Cs4 0.00051 -0.00593 -0.00032
Cs5 -0.00006 0.00061 -0.00017
Cs6 -0.00083 -0.00029 -0.00547
Cs7 0.00018 0.00185 -0.00044
Cs8 -0.00486 0.00025 0.00681
Cs9 0.00639 0.00729 0.00241
Cs10 0.00084 -0.00122 0.00164
Cs11 0.00659 0.01259 0.00187
Cs12 -0.00398 0.00070 0.00359

Zn1 moved by -0.00323 -0.01465 0.00000; energy -141795.230910
F1 0.00005 0.00141 -0.00009
F2 0.00025 0.00621 0.00238
F3 0.00084 0.00295 -0.00180
F4 -0.00327 0.00334 -0.00070
F5 -0.00009 0.00160 0.00099
F6 0.00066 -0.00266 0.00143
F7 -0.00044 0.00163 -0.00027
F8 -0.00021 0.00120 -0.00024
F9 0.00086 -0.03310 0.00301
F10 -0.01667 -0.01407 0.00906
F11 -0.00612 -0.01523 -0.01565
F12 0.00640 -0.03891 0.00613
F13 0.00161 -0.00053 0.00184
F14 0.00198 -0.00199 -0.00009
F15 0.00000 0.00119 -0.00038
F16 0.00003 -0.00174 0.00147
F17 -0.00342 -0.01656 -0.01047
F18 0.00081 0.00120 -0.00090
F19 0.00199 0.00557 -0.00213
F20 0.00011 0.00135 -0.00013
F21 -0.00036 0.00271 0.00128
F22 -0.00016 0.00087 -0.00056
F23 -0.00296 0.00257 -0.00292
F24 0.00256 -0.00368 0.00025
F25 0.00015 0.00320 -0.00151
F26 -0.00098 0.00380 0.00040
F27 -0.00004 -0.00054 0.00034
F28 -0.00172 -0.00187 0.00225
F29 0.00063 -0.00208 -0.00164
F30 0.00046 -0.00096 0.00037
F31 -0.00002 -0.00163 -0.00126
F32 0.00010 -0.00007 0.00118
F33 0.00050 0.00360 0.00012
F34 -0.00957 -0.01478 0.00668
F35 0.00056 -0.00174 -0.00019
F36 0.00030 0.00195 0.00099
Zn1 0.03044 0.13338 0.00120
Zn2 -0.00073 0.00230 -0.00202
Zn3 -0.00045 -0.00493 -0.00004
Zn4 0.00034 0.00316 -0.00076
Mg1 0.00485 -0.01966 0.00386
Mg2 -0.00064 -0.00442 0.00035
Mg3 0.00006 -0.00164 0.00006
Mg4 -0.00773 0.00066 0.00549
Ni1 -0.00202 -0.00192 -0.00921
Ni2 0.00001 -0.00283 0.00030
Ni3 0.00328 0.02448 0.00066
Ni4 0.00147 -0.00437 0.00093
Cs1 0.00155 -0.00438 0.00095
Cs2 -0.00067 0.00176 0.00822
Cs3 -0.00009 -0.00006 0.00008
Cs4 -0.00037 0.00599 0.00066
Cs5 -0.00003 -0.00085 0.00004
Cs6 0.00059 0.00042 0.00566
Cs7 -0.00011 -0.00193 0.00013
Cs8 0.00489 -0.00003 -0.00669
Cs9 -0.00624 -0.00721 -0.00203
Cs10 -0.00048 0.00118 -0.00174
Cs11 -0.00662 -0.01291 -0.00163
Cs12 0.00389 -0.00042 -0.00372

Zn1 moved by 0.00458 0.00127 0.01423; energy -141795.230791
F1 0.00021 -0.00062 -0.00133
F2 -0.00005 -0.00019 0.00257
F3 0.00010 0.00191 0.00017
F4 -0.00097 0.00062 0.00236
F5 0.00047 -0.00067 -0.00088
F6 -0.00344 0.00170 -0.00480
F7 0.00010 -0.00027 -0.00021
F8 0.00023 0.00050 -0.00148
F9 0.00746 -0.00832 0.01325
F10 -0.00643 -0.00203 0.01430
F11 0.01032 0.01212 0.03436
F12 0.00431 -0.00407 0.01042
F13 -0.00434 -0.00145 -0.00177
F14 -0.00285 0.00204 0.00362
F15 -0.00057 0.00046 -0.00134
F16 0.00040 -0.00011 -0.00389
F17 0.01224 0.01453 0.04126
F18 0.00028 0.00095 0.00074
F19 0.00053 0.00076 0.00077
F20 0.00031 0.00072 -0.00151
F21 0.00038 -0.00479 -0.00105
F22 -0.00037 0.00029 -0.00251
F23 -0.00116 0.00161 0.00016
F24 -0.00323 -0.00142 0.00097
F25 0.00046 0.00044 0.00011
F26 0.00017 -0.00048 0.00188
F27 -0.00004 -0.00035 -0.00226
F28 0.00301 0.00024 -0.00538
F29 0.00044 -0.00040 -0.00328
F30 0.00054 -0.00015 -0.00274
F31 -0.00301 0.00265 -0.00306
F32 -0.00174 -0.00096 -0.00482
F33 -0.00019 -0.00012 0.00098
F34 0.00484 -0.00033 0.01337
F35 0.00029 -0.00034 -0.00194
F36 -0.00036 -0.00172 -0.00118
Zn1 -0.06361 -0.00677 -0.14066
Zn2 0.00311 0.00022 0.00544
Zn3 -0.00053 0.00010 -0.00014
Zn4 -0.00201 0.00021 0.00569
Mg1 0.00111 -0.00361 -0.00245
Mg2 -0.00113 0.00099 -0.00067
Mg3 0.00010 0.00003 0.00343
Mg4 -0.00080 -0.00259 0.00163
Ni1 0.00620 0.00819 0.01963
Ni2 0.00048 -0.00005 0.00212
Ni3 0.03707 -0.01217 -0.00502
Ni4 0.00053 -0.00066 -0.00171
Cs1 0.00094 -0.00170 -0.00097
Cs2 -0.00368 -0.00660 0.00787
Cs3 -0.00005 -0.00033 0.00205
Cs4 0.00849 -0.00234 -0.00216
Cs5 -0.00034 0.00000 0.00264
Cs6 -0.00148 -0.00557 0.00784
Cs7 0.00050 0.00029 0.00165
Cs8 -0.00521 0.00623 0.00256
Cs9 0.00215 0.00462 -0.00375
Cs10 0.00225 0.00116 0.00595
Cs11 0.00156 0.00438 -0.00564
Cs12 -0.00398 0.00324 -0.00118

Zn1 moved by -0.00458 -0.00127 -0.01423; energy -141795.230774
F1 -0.00007 0.00054 0.00121
F2 0.00010 0.00033 -0.00265
F3 -0.00008 -0.00162 -0.00023
F4 0.00088 -0.00055 -0.00253
F5 -0.00035 0.00095 0.00109
F6 0.00313 -0.00156 0.00509
F7 -0.00028 0.00032 0.00069
F8 -0.00044 -0.00058 0.00140
F9 -0.00746 0.00795 -0.01375
F10 0.00682 0.00213 -0.01523
F11 -0.01192 -0.01504 -0.04006
F12 -0.00399 0.00385 -0.01045
F13 0.00380 0.00153 0.00200
F14 0.00304 -0.00218 -0.00415
F15 0.00054 -0.00085 0.00135
F16 -0.00047 -0.00038 0.00482
F17 -0.00975 -0.01304 -0.03766
F18 -0.00044 -0.00110 -0.00076
F19 -0.00017 -0.00068 -0.00106
F20 -0.00047 -0.00056 0.00222
F21 -0.00062 0.00457 0.00105
F22 0.00063 -0.00023 0.00260
F23 0.00122 -0.00164 0.00011
F24 0.00324 0.00135 -0.00130
F25 -0.00063 -0.00041 -0.00080
F26 -0.00024 0.00068 -0.00185
F27 -0.00014 0.00064 0.00262
F28 -0.00358 -0.00044 0.00605
F29 -0.00014 0.00022 0.00343
F30 -0.00001 -0.00010 0.00311
F31 0.00343 -0.00237 0.00217
F32 0.00131 0.00119 0.00533
F33 0.00022 0.00016 -0.00107
F34 -0.00494 0.00051 -0.01401
F35 -0.00049 0.00032 0.00254
F36 0.00014 0.00185 0.00093
Zn1 0.06210 0.00857 0.14264
Zn2 -0.00236 -0.00031 -0.00687
Zn3 0.00048 -0.00022 0.00069
Zn4 0.00185 -0.00003 -0.00676
Mg1 -0.00101 0.00335 0.00277
Mg2 0.00102 -0.00091 0.00017
Mg3 -0.00006 0.00021 -0.00373
Mg4 0.00059 0.00229 -0.00055
Ni1 -0.00548 -0.00817 -0.01998
Ni2 -0.00043 -0.00016 -0.00186
Ni3 -0.03714 0.01176 0.00623
Ni4 -0.00069 0.00062 0.00141
Cs1 -0.00077 0.00166 0.00122
Cs2 0.00384 0.00700 -0.00790
Cs3 -0.00006 0.00040 -0.00252
Cs4 -0.00845 0.00247 0.00254
Cs5 0.00025 -0.00026 -0.00278
Cs6 0.00122 0.00560 -0.00763
Cs7 -0.00043 -0.00038 -0.00195
Cs8 0.00520 -0.00594 -0.00251
Cs9 -0.00208 -0.00457 0.00406
Cs10 -0.00187 -0.00118 -0.00603
Cs11 -0.00146 -0.00455 0.00597
Cs12 0.00389 -0.00301 0.00112

Zn2 moved by 0.01500 0.00000 0.00000; energy -141795.230085
F1 0.00013 0.00042 -0.00023
F2 0.00024 0.00031 -0.00043
F3 -0.00001 -0.00015 -0.00050
F4 -0.00003 -0.00005 -0.00034
F5 -0.00078 -0.00019 0.00012
F6 0.03849 0.02911 0.01000
F7 -0.00074 -0.00080 0.00065
F8 0.00022 -0.00072 -0.00056
F9 -0.00087 0.00052 -0.00015
F10 0.00075 -0.00014 -0.00155
F11 -0.00365 -0.00170 -0.00644
F12 0.00014 -0.00053 -0.00051
F13 0.01388 -0.00750 0.01442
F14 0.00068 0.00007 0.00001
F15 -0.00005 0.00037 0.00048
F16 0.01488 -0.00766 0.01457
F17 0.00064 0.00006 -0.00015
F18 -0.00014 0.00052 0.00051
F19 0.00021 0.00052 -0.00026
F20 -0.00045 0.00089 0.00080
F21 -0.00360 0.00536 -0.00216
F22 -0.00046 -0.00083 0.00043
F23 0.00040 -0.00066 -0.00027
F24 -0.00066 0.00030 -0.00005
F25 -0.00006 -0.00005 -0.00063
F26 -0.00091 -0.00022 0.00004
F27 0.03854 0.02973 0.00980
F28 -0.01691 -0.00274 0.00531
F29 -0.00316 -0.00104 -0.00512
F30 -0.00308 0.00467 -0.00191
F31 -0.00042 0.00047 0.00055
F32 0.03660 -0.02354 -0.01739
F33 0.00083 -0.00028 -0.00004
F34 -0.00089 0.00040 0.00072
F35 0.03792 -0.02450 -0.01833
F36 0.00071 -0.00026 -0.00013
Zn1 0.00133 0.00085 0.00291
Zn2 -0.24758 0.02436 -0.04972
Zn3 -0.00025 0.00001 0.00090
Zn4 0.04534 -0.01393 0.02607
Mg1 -0.00020 0.00000 0.00067
Mg2 0.00170 -0.00224 0.00001
Mg3 0.00173 -0.00201 0.00012
Mg4 0.00105 0.00048 0.00257
Ni1 0.04760 -0.01475 0.02755
Ni2 -0.00083 0.00046 -0.00021
Ni3 -0.00062 -0.00028 -0.00036
Ni4 -0.00091 0.00054 -0.00054
Cs1 0.00008 0.00000 -0.00013
Cs2 0.00632 0.00023 -0.00031
Cs3 -0.00472 -0.00118 -0.00053
Cs4 -0.00456 0.00103 0.00107
Cs5 0.00619 -0.00006 -0.00036
Cs6 -0.00475 0.00100 0.00108
Cs7 -0.00472 -0.00113 -0.00051
Cs8 0.00026 -0.00071 0.00193
Cs9 0.00004 0.00010 -0.00009
Cs10 0.00445 0.00399 -0.00773
Cs11 0.00027 -0.00098 0.00204
Cs12 0.00441 0.00406 -0.00770

Zn2 moved by -0.01500 0.00000 0.00000; energy -141795.230073
F1 0.00000 -0.00050 0.00011
F2 -0.00019 -0.00018 0.00033
F3 0.00003 0.00046 0.00043
F4 -0.00004 0.00011 0.00016
F5 0.00090 0.00047 0.00009
F6 -0.03603 -0.02617 -0.00857
F7 0.00056 0.00086 -0.00016
F8 -0.00043 0.00063 0.00047
F9 0.00069 -0.00053 -0.00031
F10 -0.00023 0.00029 0.00074
F11 0.00341 0.00144 0.00583
F12 0.00010 0.00039 0.00029
F13 -0.01457 0.00741 -0.01390
F14 -0.00048 -0.00021 -0.00052
F15 0.00003 -0.00077 -0.00048
F16 -0.01477 0.00731 -0.01387
F17 -0.00055 -0.00017 -0.00062
F18 -0.00003 -0.00066 -0.00051
F19 0.00013 -0.00045 0.00000
F20 0.00028 -0.00071 -0.00009
F21 0.00337 -0.00555 0.00215
F22 0.00072 0.00088 -0.00034
F23 -0.00033 0.00063 0.00056
F24 0.00071 -0.00038 -0.00028
F25 -0.00011 0.00008 -0.00008
F26 0.00084 0.00042 -0.00001
F27 -0.04160 -0.03252 -0.01065
F28 0.01636 0.00254 -0.00465
F29 0.00345 0.00086 0.00528
F30 0.00361 -0.00495 0.00229
F31 0.00087 -0.00020 -0.00145
F32 -0.03438 0.02132 0.01632
F33 -0.00080 0.00032 -0.00004
F34 0.00092 -0.00018 -0.00149
F35 -0.04095 0.02721 0.02075
F36 -0.00092 0.00040 -0.00013
Zn1 -0.00138 -0.00085 -0.00183
Zn2 0.24843 -0.02438 0.04804
Zn3 0.00021 -0.00015 -0.00033
Zn4 -0.04614 0.01444 -0.02776
Mg1 0.00027 -0.00015 -0.00038
Mg2 -0.00181 0.00231 -0.00053
Mg3 -0.00170 0.00226 -0.00042
Mg4 -0.00135 -0.00080 -0.00142
Ni1 -0.04606 0.01447 -0.02710
Ni2 0.00087 -0.00066 0.00048
Ni3 0.00013 0.00009 0.00184
Ni4 0.00075 -0.00058 0.00022
Cs1 0.00010 -0.00006 0.00040
Cs2 -0.00620 0.00011 0.00032
Cs3 0.00462 0.00117 0.00005
Cs4 0.00465 -0.00097 -0.00081
Cs5 -0.00628 -0.00022 0.00021
Cs6 0.00452 -0.00088 -0.00084
Cs7 0.00478 0.00111 0.00020
Cs8 -0.00020 0.00098 -0.00182
Cs9 0.00004 -0.00004 0.00044
Cs10 -0.00411 -0.00399 0.00758
Cs11 -0.00021 0.00078 -0.00178
Cs12 -0.00449 -0.00386 0.00764

Zn2 moved by 0.00323 0.01465 0.00000; energy -141795.230917
F1 0.00027 -0.00197 0.00065
F2 -0.00003 -0.00090 0.00028
F3 -0.00025 -0.00036 -0.00055
F4 -0.00004 -0.00129 0.00011
F5 0.00030 -0.00126 0.00039
F6 0.02639 0.03818 0.00754
F7 -0.00082 -0.00320 0.00090
F8 -0.00064 -0.00330 -0.00092
F9 -0.00001 0.00136 -0.00043
F10 0.00006 0.00147 -0.00121
F11 -0.00057 0.00287 -0.00131
F12 -0.00021 -0.00028 -0.00065
F13 0.00084 0.01780 -0.01533
F14 0.00013 0.00124 0.00015
F15 -0.00013 -0.00270 -0.00096
F16 0.00086 0.01907 -0.01784
F17 0.00009 0.00123 0.00010
F18 -0.00018 -0.00256 -0.00098
F19 0.00052 -0.00187 0.00049
F20 0.00106 -0.00285 0.00015
F21 0.00119 -0.00044 0.00099
F22 -0.00059 -0.00319 0.00071
F23 -0.00042 -0.00327 -0.00056
F24 0.00022 0.00117 -0.00032
F25 -0.00014 -0.00125 -0.00016
F26 0.00017 -0.00128 0.00026
F27 0.02727 0.04149 0.00774
F28 -0.00264 0.00477 0.00160
F29 -0.00048 0.00301 -0.00181
F30 0.00215 -0.00166 0.00150
F31 0.00049 0.00148 -0.00135
F32 -0.00938 0.02026 0.00943
F33 -0.00061 -0.00191 0.00104
F34 0.00040 0.00143 -0.00127
F35 -0.01222 0.02259 0.01147
F36 -0.00055 -0.00204 0.00103
Zn1 0.00029 -0.00217 0.00151
Zn2 -0.02907 -0.13301 -0.00207
Zn3 0.00030 0.00282 0.00010
Zn4 -0.00496 -0.02656 -0.00081
Mg1 0.00031 0.00261 -0.00006
Mg2 -0.00095 0.00399 -0.00089
Mg3 -0.00089 0.00430 -0.00083
Mg4 0.00022 -0.00213 0.00166
Ni1 -0.00488 -0.02589 -0.00065
Ni2 0.00046 0.00353 -0.00002
Ni3 -0.00054 -0.00247 0.00108
Ni4 0.00040 0.00366 -0.00028
Cs1 0.00001 0.00084 0.00007
Cs2 0.00114 0.00222 0.00157
Cs3 -0.00090 0.01358 -0.00185
Cs4 -0.00047 -0.00038 0.00728
Cs5 0.00114 0.00211 0.00143
Cs6 -0.00074 -0.00032 0.00731
Cs7 -0.00096 0.01341 -0.00183
Cs8 -0.00055 0.00046 -0.00152
Cs9 -0.00007 0.00089 0.00012
Cs10 0.00453 -0.00183 -0.00541
Cs11 -0.00056 0.00019 -0.00140
Cs12 0.00426 -0.00169 -0.00537

Zn2 moved by -0.00323 -0.01465 0.00000; energy -141795.230914
F1 -0.00012 0.00189 -0.00076
F2 0.00008 0.00102 -0.00039
F3 0.00029 0.00066 0.00048
F4 -0.00003 0.00134 -0.00029
F5 -0.00019 0.00155 -0.00018
F6 -0.02384 -0.03635 -0.00626
F7 0.00067 0.00323 -0.00043
F8 0.00044 0.00322 0.00086
F9 -0.00017 -0.00137 -0.00002
F10 0.00045 -0.00132 0.00040
F11 0.00034 -0.00309 0.00078
F12 0.00044 0.00016 0.00042
F13 -0.00107 -0.01771 0.01615
F14 0.00008 -0.00138 -0.00067
F15 0.00008 0.00231 0.00098
F16 -0.00128 -0.01960 0.01812
F17 0.00000 -0.00133 -0.00087
F18 0.00002 0.00241 0.00096
F19 -0.00018 0.00193 -0.00076
F20 -0.00123 0.00302 0.00056
F21 -0.00141 0.00014 -0.00097
F22 0.00083 0.00326 -0.00061
F23 0.00048 0.00325 0.00082
F24 -0.00017 -0.00124 -0.00002
F25 -0.00003 0.00129 -0.00054
F26 -0.00024 0.00146 -0.00023
F27 -0.03069 -0.04321 -0.00853
F28 0.00208 -0.00498 -0.00094
F29 0.00077 -0.00322 0.00191
F30 -0.00163 0.00147 -0.00114
F31 -0.00005 -0.00122 0.00044
F32 0.00960 -0.02007 -0.00911
F33 0.00065 0.00194 -0.00114
F34 -0.00035 -0.00120 0.00050
F35 0.01128 -0.02256 -0.01062
F36 0.00032 0.00219 -0.00127
Zn1 -0.00034 0.00215 -0.00046
Zn2 0.03032 0.13322 0.00081
Zn3 -0.00035 -0.00295 0.00045
Zn4 0.00507 0.02676 -0.00013
Mg1 -0.00023 -0.00277 0.00036
Mg2 0.00084 -0.00388 0.00038
Mg3 0.00093 -0.00408 0.00052
Mg4 -0.00052 0.00182 -0.00049
Ni1 0.00534 0.02598 0.00029
Ni2 -0.00041 -0.00375 0.00027
Ni3 0.00005 0.00228 0.00040
Ni4 -0.00058 -0.00369 -0.00001
Cs1 0.00018 -0.00089 0.00020
Cs2 -0.00100 -0.00192 -0.00158
Cs3 0.00075 -0.01338 0.00135
Cs4 0.00056 0.00043 -0.00695
Cs5 -0.00126 -0.00235 -0.00157
Cs6 0.00051 0.00046 -0.00714
Cs7 0.00108 -0.01364 0.00155
Cs8 0.00059 -0.00020 0.00163
Cs9 0.00014 -0.00084 0.00024
Cs10 -0.00417 0.00175 0.00530
Cs11 0.00064 -0.00038 0.00165
Cs12 -0.00436 0.00197 0.00526

Zn2 moved by 0.00458 0.00127 0.01423; energy -141795.230517
F1 0.00012 0.00033 -0.00018
F2 0.00013 0.00049 -0.00214
F3 -0.00051 -0.00063 -0.00191
F4 -0.00036 -0.00066 -0.00193
F5 -0.00023 0.00082 -0.00049
F6 0.02325 0.02042 0.01621
F7 -0.00034 0.00005 0.00213
F8 -0.00009 -0.00143 0.00024
F9 -0.00036 0.00013 -0.00315
F10 0.00012 0.00003 -0.00422
F11 -0.00380 -0.00197 -0.00511
F12 -0.00037 -0.00085 -0.00193
F13 0.00823 -0.01997 0.04895
F14 0.00116 -0.00021 -0.00355
F15 0.00020 -0.00130 0.00051
F16 0.00755 -0.01972 0.04958
F17 0.00084 -0.00030 -0.00399
F18 0.00013 -0.00116 0.00049
F19 0.00019 0.00041 -0.00026
F20 -0.00027 0.00014 0.00230
F21 -0.00268 0.00428 0.00162
F22 -0.00009 0.00005 0.00190
F23 0.00010 -0.00138 0.00051
F24 -0.00018 -0.00009 -0.00314
F25 -0.00033 -0.00067 -0.00215
F26 -0.00034 0.00079 -0.00058
F27 0.02390 0.02194 0.01721
F28 -0.00760 -0.00017 0.00701
F29 -0.00394 -0.00190 -0.00481
F30 -0.00230 0.00381 0.00223
F31 0.00075 0.00006 -0.00285
F32 0.00157 0.00403 0.01502
F33 0.00051 0.00125 -0.00067
F34 0.00067 0.00004 -0.00266
F35 0.00034 0.00513 0.01621
F36 0.00031 0.00139 -0.00077
Zn1 0.00122 0.00114 0.00708
Zn2 -0.11963 0.00432 -0.16108
Zn3 0.00039 -0.00011 0.00241
Zn4 0.03973 -0.01215 -0.00777
Mg1 0.00042 -0.00011 0.00216
Mg2 0.00065 -0.00140 -0.00172
Mg3 0.00069 -0.00121 -0.00162
Mg4 0.00107 0.00086 0.00671
Ni1 0.04098 -0.01249 -0.00675
Ni2 -0.00049 0.00032 -0.00017
Ni3 -0.00153 0.00021 0.00521
Ni4 -0.00062 0.00038 -0.00048
Cs1 -0.00029 0.00001 0.00215
Cs2 0.00205 0.00191 -0.00116
Cs3 -0.00173 -0.00110 -0.00550
Cs4 -0.00117 0.00739 0.01003
Cs5 0.00202 0.00159 -0.00136
Cs6 -0.00151 0.00738 0.01001
Cs7 -0.00173 -0.00111 -0.00548
Cs8 0.00143 -0.00196 0.00481
Cs9 -0.00035 0.00012 0.00218
Cs10 -0.00462 -0.00257 -0.00009
Cs11 0.00149 -0.00219 0.00491
Cs12 -0.00473 -0.00241 -0.00011

Zn2 moved by -0.00458 -0.00127 -0.01423; energy -141795.230532
F1 0.00003 -0.00041 0.00004
F2 -0.00007 -0.00037 0.00203
F3 0.00055 0.00095 0.00182
F4 0.00030 0.00070 0.00176
F5 0.00035 -0.00054 0.00068
F6 -0.02222 -0.01916 -0.01588
F7 0.00016 -0.00001 -0.00163
F8 -0.00012 0.00135 -0.00034
F9 0.00016 -0.00013 0.00270
F10 0.00039 0.00011 0.00342
F11 0.00353 0.00171 0.00457
F12 0.00059 0.00071 0.00172
F13 -0.00758 0.01749 -0.04473
F14 -0.00095 0.00008 0.00302
F15 -0.00024 0.00091 -0.00052
F16 -0.00881 0.02199 -0.05297
F17 -0.00076 0.00019 0.00323
F18 -0.00028 0.00101 -0.00048
F19 0.00015 -0.00034 0.00001
F20 0.00010 0.00003 -0.00159
F21 0.00243 -0.00451 -0.00159
F22 0.00035 0.00001 -0.00183
F23 -0.00004 0.00135 -0.00020
F24 0.00024 0.00001 0.00278
F25 0.00016 0.00072 0.00144
F26 0.00027 -0.00060 0.00062
F27 -0.02551 -0.02291 -0.01688
F28 0.00703 -0.00004 -0.00635
F29 0.00428 0.00172 0.00492
F30 0.00284 -0.00407 -0.00189
F31 -0.00030 0.00021 0.00193
F32 -0.00215 -0.00364 -0.01425
F33 -0.00047 -0.00121 0.00059
F34 -0.00063 0.00018 0.00191
F35 -0.00040 -0.00532 -0.01590
F36 -0.00054 -0.00125 0.00051
Zn1 -0.00126 -0.00114 -0.00603
Zn2 0.12041 -0.00448 0.15996
Zn3 -0.00044 -0.00003 -0.00182
Zn4 -0.04031 0.01244 0.00699
Mg1 -0.00034 -0.00004 -0.00189
Mg2 -0.00076 0.00149 0.00117
Mg3 -0.00065 0.00146 0.00135
Mg4 -0.00138 -0.00119 -0.00554
Ni1 -0.03977 0.01244 0.00625
Ni2 0.00054 -0.00054 0.00047
Ni3 0.00104 -0.00041 -0.00373
Ni4 0.00045 -0.00041 0.00014
Cs1 0.00047 -0.00007 -0.00188
Cs2 -0.00192 -0.00161 0.00113
Cs3 0.00162 0.00110 0.00505
Cs4 0.00125 -0.00720 -0.00963
Cs5 -0.00213 -0.00183 0.00125
Cs6 0.00130 -0.00739 -0.00991
Cs7 0.00180 0.00109 0.00515
Cs8 -0.00139 0.00225 -0.00472
Cs9 0.00042 -0.00006 -0.00183
Cs10 0.00498 0.00253 0.00006
Cs11 -0.00140 0.00197 -0.00463
Cs12 0.00463 0.00265 -0.00007

Zn3 moved by 0.01500 0.00000 0.00000; energy -141795.230704
F1 0.02820 0.00611 -0.01200
F2 0.01054 0.00225 0.00489
F3 0.01058 -0.00569 0.00110
F4 -0.00179 -0.00057 -0.00139
F5 -0.01021 0.00206 -0.00032
F6 -0.00016 0.00011 -0.00015
F7 0.00055 -0.00012 0.00035
F8 0.01673 0.00529 0.01446
F9 -0.00124 -0.00030 0.00031
F10 0.00147 -0.00015 -0.00122
F11 -0.00017 -0.00031 -0.00029
F12 0.00094 -0.00122 -0.00070
F13 -0.00022 -0.00029 0.00017
F14 -0.00053 0.00101 -0.00124
F15 -0.01023 -0.00095 -0.00185
F16 0.00117 -0.00077 0.00027
F17 0.00051 0.00028 0.00037
F18 -0.00027 -0.00033 0.00056
F19 0.00098 0.00019 -0.00070
F20 -0.00174 0.00041 0.00350
F21 -0.00068 0.00006 0.00070
F22 -0.00380 0.00210 -0.00396
F23 0.00008 -0.00004 -0.00057
F24 -0.00103 0.00079 -0.00040
F25 0.03537 0.00797 -0.01573
F26 -0.00127 -0.00010 0.00067
F27 0.00088 -0.00049 -0.00015
F28 -0.00066 0.00046 0.00074
F29 0.00047 0.00053 0.00092
F30 -0.00127 -0.00306 0.00173
F31 -0.00172 0.00175 -0.00055
F32 -0.00104 0.00017 -0.00025
F33 -0.00035 0.00029 -0.00169
F34 0.00004 0.00075 -0.00019
F35 0.00028 -0.00010 0.00035
F36 0.01663 -0.01464 0.00375
Zn1 -0.00126 0.00070 0.00033
Zn2 0.00016 0.00034 -0.00024
Zn3 -0.16508 0.00780 -0.01445
Zn4 -0.00127 0.00113 -0.00143
Mg1 0.00047 0.00188 0.00531
Mg2 -0.00036 -0.00015 -0.00190
Mg3 0.01854 0.00367 -0.00702
Mg4 0.00087 -0.00521 0.00186
Ni1 0.00118 -0.00016 -0.00023
Ni2 0.04460 -0.01420 0.02729
Ni3 0.00144 -0.00132 0.00101
Ni4 0.00114 0.00007 0.00068
Cs1 0.01388 -0.00226 0.00439
Cs2 0.00034 0.00015 -0.00003
Cs3 -0.00407 -0.00004 0.00007
Cs4 0.00033 0.00005 0.00044
Cs5 -0.00028 -0.00500 -0.00524
Cs6 0.00149 0.00670 0.00099
Cs7 0.00109 0.00054 0.00216
Cs8 -0.00049 0.00727 0.00101
Cs9 0.00191 -0.00456 -0.00465
Cs10 0.00173 -0.00223 0.00056
Cs11 -0.00342 0.00138 -0.00250
Cs12 0.00003 -0.00001 0.00010

Zn3 moved by -0.01500 0.00000 0.00000; energy -141795.230719
F1 -0.03113 -0.00743 0.01430
F2 -0.01031 -0.00214 -0.00507
F3 -0.01036 0.00608 -0.00120
F4 0.00170 0.00062 0.00123
F5 0.01032 -0.00172 0.00051
F6 -0.00017 0.00002 0.00043
F7 -0.00073 0.00017 0.00015
F8 -0.01662 -0.00505 -0.01351
F9 0.00107 0.00027 -0.00076
F10 -0.00094 0.00031 0.00041
F11 -0.00007 0.00006 -0.00027
F12 -0.00071 0.00107 0.00047
F13 -0.00034 0.00035 0.00006
F14 0.00071 -0.00115 0.00071
F15 0.01019 0.00053 0.00181
F16 -0.00124 0.00028 0.00068
F17 -0.00042 -0.00039 -0.00114
F18 0.00010 0.00018 -0.00056
F19 -0.00062 -0.00013 0.00041
F20 0.00157 -0.00024 -0.00282
F21 0.00045 -0.00031 -0.00069
F22 0.00406 -0.00201 0.00400
F23 -0.00002 0.00001 0.00086
F24 0.00107 -0.00086 0.00005
F25 -0.03120 -0.00700 0.01324
F26 0.00120 0.00030 -0.00061
F27 -0.00106 0.00078 0.00051
F28 0.00011 -0.00067 -0.00009
F29 -0.00016 -0.00070 -0.00079
F30 0.00179 0.00284 -0.00137
F31 0.00214 -0.00150 -0.00036
F32 0.00061 0.00005 0.00076
F33 0.00035 -0.00025 0.00159
F34 0.00000 -0.00052 -0.00058
F35 -0.00049 0.00008 0.00025
F36 -0.01653 0.01375 -0.00368
Zn1 0.00119 -0.00070 0.00073
Zn2 0.00061 -0.00042 -0.00119
Zn3 0.16218 -0.00667 0.01252
Zn4 0.00111 -0.00097 0.00036
Mg1 -0.00035 -0.00200 -0.00495
Mg2 0.00024 0.00025 0.00138
Mg3 -0.01855 -0.00348 0.00682
Mg4 -0.00113 0.00480 -0.00067
Ni1 -0.00044 0.00025 -0.00001
Ni2 -0.04384 0.01365 -0.02636
Ni3 -0.00192 0.00113 0.00048
Ni4 -0.00130 -0.00011 -0.00101
Cs1 -0.01375 0.00225 -0.00421
Cs2 -0.00022 0.00016 0.00004
Cs3 0.00397 0.00012 -0.00058
Cs4 -0.00023 0.00005 -0.00012
Cs5 0.00024 0.00476 0.00510
Cs6 -0.00176 -0.00657 -0.00080
Cs7 -0.00103 -0.00063 -0.00246
Cs8 0.00059 -0.00699 -0.00093
Cs9 -0.00186 0.00458 0.00498
Cs10 -0.00138 0.00220 -0.00065
Cs11 0.00345 -0.00160 0.00282
Cs12 -0.00012 0.00025 -0.00023

Zn3 moved by 0.00323 0.01465 0.00000; energy -141795.230904
F1 0.01460 0.01377 -0.00794
F2 0.00592 0.01579 0.01377
F3 -0.00786 0.04369 -0.00706
F4 -0.00188 0.00054 -0.00220
F5 -0.00182 0.00202 -0.00006
F6 -0.00001 -0.00142 0.00062
F7 -0.00024 0.00153 -0.00072
F8 0.00333 0.01628 0.00998
F9 -0.00081 -0.00140 0.00071
F10 -0.00189 -0.00546 0.00175
F11 -0.00033 -0.00128 0.00008
F12 0.00038 -0.00336 -0.00158
F13 -0.00006 -0.00075 0.00066
F14 0.00308 -0.00268 0.00277
F15 -0.00252 0.00344 -0.00041
F16 -0.00026 -0.00350 0.00170
F17 0.00085 -0.00371 -0.00099
F18 -0.00004 0.00048 -0.00012
F19 0.00108 0.00158 -0.00203
F20 -0.00060 0.00202 0.00198
F21 -0.00020 0.00030 -0.00008
F22 0.00037 0.00174 0.00092
F23 0.00003 0.00040 -0.00026
F24 -0.00050 -0.00363 -0.00035
F25 0.00998 0.01480 -0.00745
F26 -0.00071 0.00179 0.00040
F27 -0.00051 -0.00179 -0.00092
F28 -0.00032 -0.00149 0.00042
F29 -0.00009 -0.00621 -0.00233
F30 -0.00055 -0.00293 0.00197
F31 0.00341 -0.00318 0.00015
F32 -0.00016 -0.00130 -0.00067
F33 -0.00066 0.00222 -0.00145
F34 0.00034 -0.00141 0.00009
F35 -0.00002 -0.00126 0.00055
F36 0.00033 0.03116 -0.00263
Zn1 0.00072 0.00479 -0.00010
Zn2 0.00041 0.00291 -0.00093
Zn3 -0.02787 -0.13544 0.00066
Zn4 0.00037 0.00495 -0.00028
Mg1 0.00212 0.00135 0.00894
Mg2 -0.00027 -0.00269 -0.00006
Mg3 0.00754 -0.00068 -0.00511
Mg4 -0.00495 0.01948 -0.00306
Ni1 0.00035 0.00182 -0.00031
Ni2 -0.00366 -0.02440 0.00008
Ni3 -0.00179 0.00420 -0.00031
Ni4 0.00075 -0.00206 0.00108
Cs1 0.00059 -0.00601 -0.00036
Cs2 0.00013 0.00090 -0.00019
Cs3 -0.00081 -0.00044 -0.00577
Cs4 0.00016 0.00188 -0.00007
Cs5 -0.00479 -0.00005 0.00648
Cs6 0.00626 0.00731 0.00225
Cs7 0.00070 -0.00122 0.00146
Cs8 0.00670 0.01299 0.00175
Cs9 -0.00387 0.00056 0.00378
Cs10 -0.00127 0.00431 -0.00089
Cs11 0.00084 -0.00147 -0.00794
Cs12 -0.00001 0.00022 -0.00035

Zn3 moved by -0.00323 -0.01465 0.00000; energy -141795.230917
F1 -0.01530 -0.01382 0.00846
F2 -0.00604 -0.01579 -0.01493
F3 0.00632 -0.03852 0.00591
F4 0.00180 -0.00052 0.00204
F5 0.00195 -0.00177 0.00025
F6 -0.00032 0.00155 -0.00035
F7 0.00006 -0.00148 0.00122
F8 -0.00327 -0.01647 -0.00958
F9 0.00062 0.00141 -0.00116
F10 0.00240 0.00560 -0.00252
F11 0.00009 0.00104 -0.00063
F12 -0.00015 0.00320 0.00138
F13 -0.00050 0.00082 -0.00043
F14 -0.00286 0.00255 -0.00327
F15 0.00249 -0.00381 0.00042
F16 0.00018 0.00302 -0.00077
F17 -0.00078 0.00361 0.00024
F18 -0.00012 -0.00063 0.00011
F19 -0.00072 -0.00151 0.00175
F20 0.00044 -0.00184 -0.00125
F21 -0.00004 -0.00054 0.00009
F22 -0.00011 -0.00170 -0.00082
F23 0.00003 -0.00043 0.00055
F24 0.00057 0.00355 0.00002
F25 -0.00964 -0.01492 0.00660
F26 0.00063 -0.00159 -0.00037
F27 0.00033 0.00208 0.00127
F28 -0.00023 0.00128 0.00023
F29 0.00040 0.00602 0.00241
F30 0.00109 0.00266 -0.00161
F31 -0.00295 0.00344 -0.00105
F32 -0.00028 0.00153 0.00117
F33 0.00069 -0.00218 0.00134
F34 -0.00030 0.00164 -0.00085
F35 -0.00018 0.00124 0.00005
F36 0.00089 -0.03315 0.00315
Zn1 -0.00076 -0.00480 0.00113
Zn2 0.00036 -0.00299 -0.00049
Zn3 0.02839 0.13283 0.00036
Zn4 -0.00054 -0.00477 -0.00075
Mg1 -0.00203 -0.00145 -0.00860
Mg2 0.00016 0.00278 -0.00046
Mg3 -0.00747 0.00097 0.00479
Mg4 0.00459 -0.01971 0.00420
Ni1 0.00040 -0.00173 0.00007
Ni2 0.00348 0.02433 0.00009
Ni3 0.00130 -0.00440 0.00178
Ni4 -0.00091 0.00204 -0.00140
Cs1 -0.00036 0.00592 0.00066
Cs2 -0.00001 -0.00058 0.00018
Cs3 0.00070 0.00054 0.00530
Cs4 -0.00006 -0.00177 0.00038
Cs5 0.00468 -0.00027 -0.00660
Cs6 -0.00643 -0.00719 -0.00204
Cs7 -0.00063 0.00112 -0.00178
Cs8 -0.00677 -0.01284 -0.00168
Cs9 0.00395 -0.00046 -0.00343
Cs10 0.00164 -0.00433 0.00081
Cs11 -0.00077 0.00120 0.00819
Cs12 -0.00009 0.00000 0.00023

Zn3 moved by 0.00458 0.00127 0.01423; energy -141795.230800
F1 -0.00677 -0.00213 0.01525
F2 0.01088 0.01238 0.03626
F3 0.00409 -0.00316 0.01045
F4 -0.00394 -0.00159 -0.00295
F5 -0.00286 0.00226 0.00404
F6 -0.00070 0.00093 -0.00110
F7 0.00011 0.00011 -0.00401
F8 0.01116 0.01404 0.04004
F9 0.00017 0.00113 0.00045
F10 0.00066 0.00081 0.00043
F11 0.00015 0.00034 -0.00255
F12 0.00038 -0.00491 -0.00178
F13 -0.00068 0.00028 -0.00240
F14 -0.00108 0.00160 -0.00028
F15 -0.00319 -0.00159 0.00118
F16 0.00053 0.00014 0.00107
F17 0.00034 -0.00055 0.00158
F18 -0.00006 -0.00063 -0.00247
F19 0.00231 -0.00032 -0.00600
F20 0.00034 0.00005 -0.00245
F21 0.00014 -0.00025 -0.00288
F22 -0.00303 0.00253 -0.00244
F23 -0.00062 -0.00077 -0.00360
F24 -0.00017 -0.00019 0.00082
F25 0.00524 -0.00030 0.01345
F26 0.00064 -0.00024 -0.00206
F27 -0.00036 -0.00171 -0.00086
F28 0.00002 -0.00062 -0.00090
F29 0.00008 -0.00033 0.00267
F30 0.00037 0.00172 0.00045
F31 -0.00070 0.00072 0.00197
F32 0.00002 -0.00081 -0.00090
F33 -0.00332 0.00090 -0.00549
F34 0.00024 -0.00014 -0.00092
F35 0.00020 0.00058 -0.00111
F36 0.00785 -0.00881 0.01377
Zn1 -0.00113 0.00112 0.00023
Zn2 0.00091 0.00003 0.00134
Zn3 -0.06290 -0.00580 -0.13948
Zn4 -0.00063 0.00019 -0.00103
Mg1 0.00539 0.00804 0.01896
Mg2 -0.00163 0.00026 0.00544
Mg3 -0.00075 -0.00235 0.00077
Mg4 0.00092 -0.00374 -0.00201
Ni1 0.00049 -0.00001 0.00342
Ni2 0.03701 -0.01195 -0.00548
Ni3 0.00035 -0.00074 -0.00074
Ni4 0.00201 0.00051 0.00565
Cs1 0.00873 -0.00253 -0.00217
Cs2 -0.00011 0.00014 0.00256
Cs3 -0.00142 -0.00546 0.00740
Cs4 0.00040 0.00023 0.00198
Cs5 -0.00516 0.00594 0.00240
Cs6 0.00200 0.00462 -0.00390
Cs7 0.00209 0.00122 0.00577
Cs8 0.00161 0.00473 -0.00583
Cs9 -0.00388 0.00314 -0.00098
Cs10 0.00102 -0.00172 -0.00117
Cs11 -0.00369 -0.00710 0.00793
Cs12 -0.00005 -0.00022 0.00224

Zn3 moved by -0.00458 -0.00127 -0.01423; energy -141795.230789
F1 0.00675 0.00201 -0.01548
F2 -0.01215 -0.01483 -0.04152
F3 -0.00397 0.00337 -0.01035
F4 0.00391 0.00165 0.00278
F5 0.00296 -0.00198 -0.00384
F6 0.00037 -0.00078 0.00138
F7 -0.00027 -0.00006 0.00450
F8 -0.00904 -0.01257 -0.03588
F9 -0.00036 -0.00114 -0.00092
F10 -0.00013 -0.00065 -0.00126
F11 -0.00040 -0.00059 0.00200
F12 -0.00015 0.00481 0.00156
F13 0.00012 -0.00022 0.00264
F14 0.00129 -0.00175 -0.00027
F15 0.00311 0.00120 -0.00116
F16 -0.00061 -0.00063 -0.00011
F17 -0.00026 0.00045 -0.00236
F18 -0.00010 0.00049 0.00246
F19 -0.00198 0.00039 0.00576
F20 -0.00051 0.00013 0.00320
F21 -0.00038 0.00000 0.00290
F22 0.00326 -0.00245 0.00254
F23 0.00069 0.00075 0.00390
F24 0.00021 0.00012 -0.00118
F25 -0.00555 0.00030 -0.01403
F26 -0.00071 0.00043 0.00208
F27 0.00018 0.00197 0.00123
F28 -0.00058 0.00041 0.00157
F29 0.00022 0.00016 -0.00254
F30 0.00016 -0.00198 -0.00006
F31 0.00112 -0.00045 -0.00288
F32 -0.00045 0.00102 0.00142
F33 0.00338 -0.00087 0.00543
F34 -0.00021 0.00037 0.00014
F35 -0.00040 -0.00059 0.00173
F36 -0.00787 0.00857 -0.01405
Zn1 0.00108 -0.00114 0.00085
Zn2 -0.00014 -0.00011 -0.00280
Zn3 0.06148 0.00746 0.14107
Zn4 0.00046 0.00000 -0.00005
Mg1 -0.00536 -0.00827 -0.01881
Mg2 0.00152 -0.00017 -0.00598
Mg3 0.00088 0.00260 -0.00114
Mg4 -0.00119 0.00331 0.00322
Ni1 0.00026 0.00011 -0.00367
Ni2 -0.03654 0.01152 0.00549
Ni3 -0.00083 0.00054 0.00225
Ni4 -0.00220 -0.00055 -0.00598
Cs1 -0.00860 0.00250 0.00250
Cs2 0.00023 0.00018 -0.00257
Cs3 0.00129 0.00546 -0.00784
Cs4 -0.00031 -0.00014 -0.00166
Cs5 0.00502 -0.00617 -0.00258
Cs6 -0.00225 -0.00454 0.00403
Cs7 -0.00199 -0.00129 -0.00607
Cs8 -0.00154 -0.00442 0.00599
Cs9 0.00397 -0.00308 0.00139
Cs10 -0.00067 0.00170 0.00106
Cs11 0.00382 0.00697 -0.00767
Cs12 -0.00005 0.00047 -0.00235

Zn4 moved by 0.01500 0.00000 0.00000; energy -141795.230689
F1 0.00127 -0.00028 -0.00087
F2 -0.00005 -0.00014 -0.00002
F3 0.00082 -0.00100 -0.00057
F4 0.00007 -0.00027 -0.00004
F5 -0.00054 0.00121 -0.00087
F6 -0.01001 0.00053 -0.00221
F7 0.00099 -0.00057 0.00007
F8 0.00032 0.00029 0.00070
F9 -0.00022 -0.00034 0.00038
F10 0.00102 0.00024 -0.00088
F11 -0.00100 0.00060 0.00307
F12 -0.00043 0.00016 0.00060
F13 -0.00528 0.00143 -0.00251
F14 0.00012 -0.00009 -0.00091
F15 -0.00104 0.00060 -0.00024
F16 0.03607 0.00840 -0.01614
F17 -0.00117 -0.00019 0.00036
F18 0.00082 -0.00063 -0.00038
F19 -0.00011 0.00058 0.00020
F20 0.00023 0.00063 0.00109
F21 -0.00107 -0.00293 0.00132
F22 -0.00178 0.00161 -0.00006
F23 -0.00077 0.00007 -0.00033
F24 -0.00033 0.00026 -0.00178
F25 -0.00006 0.00064 -0.00012
F26 0.00036 -0.00004 0.00002
F27 0.01576 -0.01290 0.00347
F28 0.02716 0.00641 -0.01193
F29 0.01073 0.00273 0.00646
F30 0.01081 -0.00671 0.00145
F31 -0.00151 -0.00046 -0.00172
F32 -0.01000 0.00185 -0.00142
F33 -0.00002 -0.00004 -0.00032
F34 0.00068 0.00001 -0.00036
F35 0.01581 0.00476 0.01296
F36 -0.00128 -0.00027 0.00042
Zn1 -0.00050 -0.00034 -0.00133
Zn2 0.04646 -0.01545 0.02845
Zn3 -0.00122 0.00066 0.00003
Zn4 -0.16700 0.00665 -0.01383
Mg1 0.00083 -0.00028 -0.00003
Mg2 -0.00117 0.00101 -0.00102
Mg3 0.00099 -0.00476 0.00108
Mg4 0.00028 0.00180 0.00564
Ni1 0.01976 0.00359 -0.00699
Ni2 0.00172 -0.00129 0.00040
Ni3 0.00096 -0.00005 0.00153
Ni4 -0.00024 0.00035 0.00030
Cs1 0.00036 0.00000 0.00038
Cs2 -0.00022 -0.00455 -0.00522
Cs3 0.00158 0.00655 0.00074
Cs4 0.00117 0.00044 0.00229
Cs5 -0.00064 0.00678 0.00081
Cs6 0.00176 -0.00451 -0.00467
Cs7 0.00166 -0.00202 0.00054
Cs8 -0.00351 0.00167 -0.00276
Cs9 0.00010 -0.00011 0.00035
Cs10 0.01400 -0.00233 0.00430
Cs11 0.00027 -0.00002 -0.00009
Cs12 -0.00376 0.00008 0.00019

Zn4 moved by -0.01500 0.00000 0.00000; energy -141795.230706
F1 -0.00112 0.00021 0.00074
F2 0.00010 0.00027 -0.00009
F3 -0.00079 0.00128 0.00049
F4 -0.00013 0.00032 -0.00013
F5 0.00063 -0.00092 0.00106
F6 0.00966 -0.00040 0.00243
F7 -0.00117 0.00061 0.00043
F8 -0.00053 -0.00038 -0.00079
F9 0.00003 0.00033 -0.00083
F10 -0.00049 -0.00010 0.00005
F11 0.00075 -0.00085 -0.00364
F12 0.00067 -0.00029 -0.00083
F13 0.00473 -0.00136 0.00271
F14 0.00009 -0.00005 0.00039
F15 0.00101 -0.00099 0.00024
F16 -0.03171 -0.00790 0.01520
F17 0.00126 0.00009 -0.00110
F18 -0.00098 0.00049 0.00037
F19 0.00046 -0.00052 -0.00046
F20 -0.00040 -0.00044 -0.00037
F21 0.00083 0.00271 -0.00132
F22 0.00201 -0.00156 0.00014
F23 0.00084 -0.00010 0.00062
F24 0.00035 -0.00033 0.00143
F25 -0.00011 -0.00060 -0.00059
F26 -0.00043 0.00024 0.00001
F27 -0.01565 0.01221 -0.00281
F28 -0.03085 -0.00795 0.01510
F29 -0.01023 -0.00295 -0.00643
F30 -0.01009 0.00655 -0.00111
F31 0.00193 0.00073 0.00082
F32 0.00955 -0.00157 0.00192
F33 0.00005 0.00008 0.00023
F34 -0.00064 0.00022 -0.00040
F35 -0.01572 -0.00446 -0.01137
F36 0.00106 0.00038 -0.00066
Zn1 0.00043 0.00033 0.00239
Zn2 -0.04502 0.01500 -0.02920
Zn3 0.00116 -0.00079 0.00054
Zn4 0.16400 -0.00517 0.01035
Mg1 -0.00075 0.00013 0.00032
Mg2 0.00106 -0.00092 0.00049
Mg3 -0.00091 0.00491 -0.00135
Mg4 -0.00054 -0.00208 -0.00439
Ni1 -0.01903 -0.00354 0.00683
Ni2 -0.00166 0.00108 -0.00013
Ni3 -0.00144 -0.00015 -0.00005
Ni4 0.00007 -0.00039 -0.00062
Cs1 -0.00018 -0.00006 -0.00011
Cs2 0.00039 0.00488 0.00521
Cs3 -0.00172 -0.00644 -0.00120
Cs4 -0.00108 -0.00034 -0.00197
Cs5 0.00060 -0.00704 -0.00095
Cs6 -0.00203 0.00456 0.00482
Cs7 -0.00160 0.00193 -0.00085
Cs8 0.00350 -0.00142 0.00290
Cs9 -0.00002 0.00017 -0.00001
Cs10 -0.01371 0.00236 -0.00448
Cs11 -0.00020 -0.00018 0.00037
Cs12 0.00367 0.00017 -0.00034

Zn4 moved by 0.00323 0.01465 0.00000; energy -141795.230896
F1 -0.00210 -0.00559 0.00217
F2 -0.00018 -0.00115 0.00039
F3 0.00027 -0.00314 -0.00148
F4 0.00026 -0.00081 0.00055
F5 0.00309 -0.00249 0.00319
F6 -0.00388 0.00389 -0.00098
F7 -0.00009 -0.00322 0.00134
F8 0.00068 -0.00370 -0.00065
F9 -0.00008 0.00062 -0.00036
F10 0.00129 0.00165 -0.00234
F11 -0.00025 0.00207 0.00174
F12 -0.00008 0.00078 -0.00029
F13 -0.00028 0.00152 0.00177
F14 0.00008 0.00035 -0.00066
F15 -0.00050 -0.00381 -0.00016
F16 0.01045 0.01546 -0.00736
F17 -0.00057 0.00161 0.00012
F18 -0.00066 -0.00180 -0.00122
F19 0.00025 -0.00148 -0.00011
F20 -0.00018 -0.00603 -0.00171
F21 -0.00079 -0.00248 0.00156
F22 0.00336 -0.00328 0.00065
F23 0.00014 -0.00148 -0.00072
F24 -0.00065 0.00220 -0.00158
F25 0.00024 -0.00153 0.00015
F26 0.00010 -0.00121 0.00025
F27 0.00155 0.03216 -0.00192
F28 0.01480 0.01298 -0.00818
F29 0.00651 0.01627 0.01570
F30 -0.00790 0.04435 -0.00669
F31 -0.00161 0.00065 -0.00255
F32 -0.00117 0.00184 -0.00034
F33 -0.00002 -0.00136 0.00038
F34 -0.00002 0.00158 -0.00139
F35 0.00248 0.01696 0.00972
F36 -0.00083 -0.00134 0.00082
Zn1 -0.00042 -0.00310 0.00061
Zn2 -0.00373 -0.02684 -0.00066
Zn3 0.00076 0.00472 -0.00043
Zn4 -0.02954 -0.13624 -0.00021
Mg1 -0.00001 0.00169 -0.00007
Mg2 0.00026 0.00458 -0.00007
Mg3 -0.00486 0.01986 -0.00378
Mg4 0.00196 0.00131 0.00942
Ni1 0.00839 -0.00051 -0.00522
Ni2 -0.00156 0.00421 -0.00094
Ni3 0.00057 -0.00214 0.00196
Ni4 -0.00004 0.00274 -0.00034
Cs1 0.00020 0.00180 -0.00013
Cs2 -0.00484 -0.00002 0.00670
Cs3 0.00627 0.00733 0.00199
Cs4 0.00071 -0.00119 0.00172
Cs5 0.00661 0.01263 0.00157
Cs6 -0.00398 0.00062 0.00371
Cs7 -0.00137 0.00440 -0.00095
Cs8 0.00083 -0.00122 -0.00823
Cs9 0.00006 0.00012 -0.00014
Cs10 0.00062 -0.00609 -0.00064
Cs11 0.00009 0.00062 -0.00019
Cs12 -0.00067 -0.00031 -0.00547

Zn4 moved by -0.00323 -0.01465 0.00000; energy -141795.230906
F1 0.00223 0.00550 -0.00226
F2 0.00023 0.00128 -0.00049
F3 -0.00024 0.00342 0.00142
F4 -0.00033 0.00087 -0.00072
F5 -0.00296 0.00278 -0.00297
F6 0.00356 -0.00372 0.00126
F7 -0.00009 0.00327 -0.00087
F8 -0.00090 0.00363 0.00058
F9 -0.00010 -0.00064 -0.00010
F10 -0.00076 -0.00151 0.00152
F11 0.00001 -0.00231 -0.00227
F12 0.00031 -0.00090 0.00007
F13 -0.00028 -0.00148 -0.00152
F14 0.00013 -0.00050 0.00013
F15 0.00049 0.00342 0.00018
F16 -0.01001 -0.01611 0.00816
F17 0.00065 -0.00172 -0.00090
F18 0.00049 0.00167 0.00120
F19 0.00009 0.00154 -0.00016
F20 0.00003 0.00619 0.00240
F21 0.00056 0.00220 -0.00155
F22 -0.00309 0.00335 -0.00056
F23 -0.00008 0.00146 0.00100
F24 0.00069 -0.00227 0.00122
F25 -0.00041 0.00156 -0.00085
F26 -0.00017 0.00140 -0.00022
F27 -0.00033 -0.03405 0.00306
F28 -0.01630 -0.01317 0.00956
F29 -0.00640 -0.01659 -0.01671
F30 0.00682 -0.03964 0.00602
F31 0.00205 -0.00041 0.00165
F32 0.00074 -0.00166 0.00084
F33 0.00005 0.00139 -0.00046
F34 0.00006 -0.00135 0.00062
F35 -0.00243 -0.01708 -0.00865
F36 0.00060 0.00149 -0.00106
Zn1 0.00037 0.00308 0.00044
Zn2 0.00427 0.02693 -0.00089
Zn3 -0.00079 -0.00485 0.00097
Zn4 0.03011 0.13392 -0.00040
Mg1 0.00009 -0.00185 0.00036
Mg2 -0.00038 -0.00448 -0.00043
Mg3 0.00484 -0.01954 0.00345
Mg4 -0.00225 -0.00158 -0.00820
Ni1 -0.00758 0.00065 0.00494
Ni2 0.00160 -0.00444 0.00120
Ni3 -0.00106 0.00196 -0.00047
Ni4 -0.00012 -0.00278 0.00004
Cs1 -0.00001 -0.00185 0.00039
Cs2 0.00494 0.00028 -0.00669
Cs3 -0.00630 -0.00723 -0.00243
Cs4 -0.00061 0.00128 -0.00141
Cs5 -0.00681 -0.01301 -0.00173
Cs6 0.00375 -0.00049 -0.00354
Cs7 0.00145 -0.00448 0.00066
Cs8 -0.00080 0.00144 0.00831
Cs9 0.00002 -0.00007 0.00049
Cs10 -0.00021 0.00602 0.00057
Cs11 -0.00001 -0.00081 0.00045
Cs12 0.00057 0.00058 0.00536

Zn4 moved by 0.00458 0.00127 0.01423; energy -141795.230786
F1 0.00044 0.00068 0.00082
F2 0.00038 0.00070 -0.00207
F3 0.00029 -0.00458 -0.00172
F4 -0.00056 0.00027 -0.00266
F5 -0.00111 0.00181 0.00011
F6 -0.00350 -0.00098 0.00154
F7 0.00041 0.00041 0.00079
F8 0.00019 -0.00053 0.00194
F9 -0.00012 -0.00055 -0.00261
F10 0.00292 -0.00007 -0.00646
F11 0.00009 -0.00056 -0.00352
F12 0.00039 -0.00020 -0.00303
F13 -0.00382 0.00278 -0.00261
F14 -0.00049 -0.00081 -0.00395
F15 -0.00021 -0.00034 0.00100
F16 0.00488 -0.00079 0.01524
F17 0.00044 -0.00044 -0.00261
F18 -0.00043 -0.00173 -0.00110
F19 0.00029 -0.00054 -0.00135
F20 -0.00019 -0.00029 0.00282
F21 -0.00011 0.00170 0.00030
F22 -0.00078 0.00062 0.00247
F23 0.00042 -0.00083 -0.00078
F24 -0.00330 0.00085 -0.00563
F25 0.00016 -0.00022 -0.00088
F26 0.00034 0.00069 -0.00131
F27 0.00733 -0.00788 0.01429
F28 -0.00749 -0.00253 0.01462
F29 0.01180 0.01357 0.03880
F30 0.00429 -0.00337 0.01051
F31 -0.00368 -0.00147 -0.00331
F32 -0.00196 0.00148 0.00412
F33 -0.00051 0.00070 -0.00133
F34 0.00046 0.00024 -0.00457
F35 0.00917 0.01403 0.03940
F36 0.00017 0.00118 0.00056
Zn1 -0.00184 0.00022 0.00670
Zn2 0.03890 -0.01282 -0.00767
Zn3 -0.00114 0.00096 -0.00009
Zn4 -0.06222 -0.00635 -0.14077
Mg1 0.00013 -0.00012 0.00371
Mg2 -0.00047 0.00026 -0.00069
Mg3 0.00105 -0.00325 -0.00277
Mg4 0.00515 0.00800 0.01943
Ni1 -0.00026 -0.00233 0.00108
Ni2 0.00061 -0.00076 -0.00137
Ni3 0.00190 0.00041 0.00644
Ni4 0.00041 0.00006 0.00179
Cs1 0.00045 0.00014 0.00196
Cs2 -0.00532 0.00619 0.00262
Cs3 0.00208 0.00455 -0.00414
Cs4 0.00205 0.00127 0.00593
Cs5 0.00145 0.00432 -0.00591
Cs6 -0.00397 0.00315 -0.00092
Cs7 0.00088 -0.00169 -0.00131
Cs8 -0.00375 -0.00687 0.00784
Cs9 0.00004 -0.00033 0.00249
Cs10 0.00892 -0.00265 -0.00223
Cs11 -0.00014 -0.00017 0.00276
Cs12 -0.00150 -0.00521 0.00731

Zn4 moved by -0.00458 -0.00127 -0.01423; energy -141795.230796
F1 -0.00028 -0.00075 -0.00097
F2 -0.00034 -0.00058 0.00197
F3 -0.00027 0.00493 0.00164
F4 0.00050 -0.00023 0.00249
F5 0.00122 -0.00153 0.00006
F6 0.00312 0.00114 -0.00125
F7 -0.00059 -0.00036 -0.00027
F8 -0.00040 0.00044 -0.00204
F9 -0.00006 0.00055 0.00215
F10 -0.00242 0.00022 0.00569
F11 -0.00033 0.00033 0.00301
F12 -0.00017 0.00006 0.00282
F13 0.00322 -0.00270 0.00285
F14 0.00070 0.00068 0.00343
F15 0.00018 -0.00005 -0.00101
F16 -0.00511 0.00025 -0.01414
F17 -0.00036 0.00033 0.00183
F18 0.00026 0.00157 0.00110
F19 0.00005 0.00060 0.00110
F20 0.00003 0.00047 -0.00208
F21 -0.00012 -0.00196 -0.00027
F22 0.00101 -0.00054 -0.00238
F23 -0.00035 0.00080 0.00108
F24 0.00338 -0.00093 0.00531
F25 -0.00033 0.00026 0.00016
F26 -0.00041 -0.00049 0.00135
F27 -0.00732 0.00780 -0.01396
F28 0.00677 0.00227 -0.01407
F29 -0.01291 -0.01646 -0.04400
F30 -0.00366 0.00299 -0.00996
F31 0.00416 0.00174 0.00240
F32 0.00153 -0.00127 -0.00361
F33 0.00054 -0.00066 0.00125
F34 -0.00041 -0.00001 0.00379
F35 -0.00718 -0.01251 -0.03460
F36 -0.00040 -0.00104 -0.00082
Zn1 0.00179 -0.00023 -0.00566
Zn2 -0.03768 0.01249 0.00592
Zn3 0.00110 -0.00111 0.00069
Zn4 0.06089 0.00850 0.14097
Mg1 -0.00005 -0.00003 -0.00344
Mg2 0.00035 -0.00015 0.00013
Mg3 -0.00098 0.00338 0.00252
Mg4 -0.00549 -0.00840 -0.01839
Ni1 0.00112 0.00244 -0.00142
Ni2 -0.00056 0.00054 0.00166
Ni3 -0.00241 -0.00061 -0.00496
Ni4 -0.00057 -0.00009 -0.00212
Cs1 -0.00027 -0.00020 -0.00168
Cs2 0.00539 -0.00585 -0.00267
Cs3 -0.00220 -0.00449 0.00362
Cs4 -0.00193 -0.00116 -0.00560
Cs5 -0.00152 -0.00454 0.00584
Cs6 0.00374 -0.00305 0.00115
Cs7 -0.00081 0.00161 0.00099
Cs8 0.00383 0.00722 -0.00776
Cs9 0.00004 0.00039 -0.00213
Cs10 -0.00862 0.00265 0.00220
Cs11 0.00022 -0.00004 -0.00250
Cs12 0.00138 0.00539 -0.00740

Mg1 moved by 0.01500 0.00000 0.00000; energy -141795.230596
F1 0.00114 0.00025 -0.00076
F2 0.01445 0.00244 0.00552
F3 0.00084 -0.00101 -0.00053
F4 0.02762 0.00535 -0.01031
F5 -0.00112 -0.00007 0.00060
F6 0.00076 -0.00056 -0.00016
F7 -0.00379 0.00203 -0.00367
F8 -0.00011 -0.00008 -0.00079
F9 -0.00115 0.00082 -0.00045
F10 0.00157 -0.00017 -0.00126
F11 0.00019 0.00048 0.00074
F12 0.01450 -0.00631 0.00127
F13 0.00082 -0.00042 -0.00009
F14 0.00048 0.00023 0.00038
F15 -0.00021 -0.00046 0.00048
F16 0.00005 -0.00055 0.00050
F17 -0.00054 0.00085 -0.00135
F18 -0.00966 -0.00105 -0.00162
F19 0.03639 0.00692 -0.01364
F20 -0.00162 0.00029 0.00311
F21 -0.00155 -0.00260 0.00143
F22 0.00071 -0.00011 0.00007
F23 0.01856 0.00345 0.00971
F24 -0.00112 -0.00019 0.00030
F25 -0.00174 -0.00052 -0.00151
F26 -0.00969 0.00197 -0.00007
F27 -0.00008 0.00018 -0.00011
F28 -0.00061 0.00047 0.00067
F29 0.00011 -0.00027 0.00007
F30 -0.00027 0.00005 0.00083
F31 0.00021 0.00074 -0.00027
F32 0.00014 0.00009 0.00032
F33 0.01869 -0.01008 0.00272
F34 -0.00182 0.00157 -0.00042
F35 -0.00092 0.00006 -0.00017
F36 -0.00045 0.00044 -0.00163
Zn1 0.00093 -0.00514 0.00178
Zn2 0.00015 0.00028 -0.00027
Zn3 0.00037 0.00195 0.00560
Zn4 0.00071 -0.00014 -0.00067
Mg1 -0.17863 0.00713 -0.01297
Mg2 0.01662 0.00324 -0.00646
Mg3 -0.00026 -0.00002 -0.00156
Mg4 -0.00122 0.00046 0.00041
Ni1 -0.00077 0.00088 -0.00092
Ni2 0.00121 -0.00002 0.00102
Ni3 0.00143 -0.00130 0.00103
Ni4 0.04493 -0.01340 0.02582
Cs1 0.00222 -0.00460 -0.00470
Cs2 0.00009 -0.00486 -0.00526
Cs3 0.00091 0.00061 0.00198
Cs4 0.00190 0.00660 0.00102
Cs5 0.00020 -0.00015 -0.00001
Cs6 0.00017 0.00005 0.00040
Cs7 -0.00372 -0.00015 0.00025
Cs8 -0.00327 0.00160 -0.00260
Cs9 0.01366 -0.00227 0.00454
Cs10 0.00025 -0.00015 0.00016
Cs11 -0.00011 0.00713 0.00101
Cs12 0.00144 -0.00201 0.00047

Mg1 moved by -0.01500 0.00000 0.00000; energy -141795.230583
F1 -0.00102 -0.00034 0.00065
F2 -0.01450 -0.00225 -0.00550
F3 -0.00081 0.00134 0.00046
F4 -0.03198 -0.00615 0.01176
F5 0.00123 0.00035 -0.00043
F6 -0.00109 0.00070 0.00043
F7 0.00362 -0.00200 0.00421
F8 -0.00009 0.00000 0.00070
F9 0.00097 -0.00083 0.00000
F10 -0.00107 0.00030 0.00047
F11 -0.00044 -0.00074 -0.00131
F12 -0.01438 0.00604 -0.00147
F13 -0.00138 0.00049 0.00032
F14 -0.00027 -0.00037 -0.00090
F15 0.00018 0.00006 -0.00048
F16 -0.00012 0.00006 0.00045
F17 0.00065 -0.00095 0.00060
F18 0.00952 0.00092 0.00165
F19 -0.03253 -0.00562 0.01094
F20 0.00146 -0.00012 -0.00239
F21 0.00132 0.00235 -0.00141
F22 -0.00045 0.00017 0.00001
F23 -0.01884 -0.00369 -0.01017
F24 0.00115 0.00013 -0.00065
F25 0.00160 0.00055 0.00079
F26 0.00963 -0.00182 0.00012
F27 -0.00010 0.00010 0.00047
F28 0.00006 -0.00068 -0.00002
F29 0.00018 0.00008 0.00005
F30 0.00080 -0.00030 -0.00046
F31 0.00024 -0.00048 -0.00064
F32 -0.00057 0.00013 0.00020
F33 -0.01901 0.01086 -0.00306
F34 0.00189 -0.00132 -0.00035
F35 0.00071 -0.00007 0.00079
F36 0.00025 -0.00032 0.00138
Zn1 -0.00103 0.00521 -0.00074
Zn2 0.00062 -0.00037 -0.00117
Zn3 -0.00045 -0.00212 -0.00511
Zn4 -0.00087 0.00031 -0.00040
Mg1 0.18109 -0.00842 0.01550
Mg2 -0.01673 -0.00311 0.00586
Mg3 0.00031 0.00026 0.00127
Mg4 0.00093 -0.00078 0.00076
Ni1 0.00152 -0.00078 0.00068
Ni2 -0.00118 -0.00019 -0.00073
Ni3 -0.00193 0.00110 0.00046
Ni4 -0.04589 0.01367 -0.02675
Cs1 -0.00201 0.00458 0.00499
Cs2 -0.00003 0.00516 0.00525
Cs3 -0.00101 -0.00055 -0.00246
Cs4 -0.00178 -0.00655 -0.00072
Cs5 -0.00029 -0.00011 -0.00013
Cs6 -0.00041 0.00004 -0.00022
Cs7 0.00379 0.00004 -0.00051
Cs8 0.00335 -0.00130 0.00265
Cs9 -0.01350 0.00228 -0.00410
Cs10 0.00011 0.00012 -0.00024
Cs11 0.00014 -0.00732 -0.00074
Cs12 -0.00153 0.00225 -0.00059

Mg1 moved by 0.00323 0.01465 0.00000; energy -141795.230812
F1 0.00132 0.00157 -0.00194
F2 0.00639 0.01732 0.01079
F3 0.00022 -0.00261 -0.00138
F4 0.00912 0.01765 -0.00646
F5 -0.00058 0.00173 0.00046
F6 -0.00053 -0.00174 -0.00084
F7 0.00018 0.00165 0.00100
F8 -0.00015 0.00033 -0.00044
F9 -0.00038 -0.00363 -0.00028
F10 -0.00201 -0.00495 0.00167
F11 -0.00060 -0.00575 -0.00305
F12 -0.00422 0.03322 -0.00503
F13 -0.00048 -0.00296 0.00130
F14 0.00104 -0.00357 -0.00064
F15 0.00001 0.00032 -0.00009
F16 0.00018 -0.00100 0.00099
F17 0.00289 -0.00198 0.00273
F18 -0.00231 0.00326 -0.00038
F19 0.01502 0.01757 -0.00712
F20 -0.00056 0.00189 0.00171
F21 -0.00091 -0.00262 0.00171
F22 -0.00003 0.00146 -0.00089
F23 0.00412 0.01932 0.00952
F24 -0.00079 -0.00119 0.00064
F25 -0.00183 0.00052 -0.00213
F26 -0.00176 0.00193 -0.00003
F27 0.00007 -0.00131 0.00063
F28 -0.00034 -0.00141 0.00040
F29 -0.00003 -0.00123 0.00051
F30 0.00018 0.00034 0.00004
F31 0.00056 -0.00137 0.00001
F32 -0.00022 -0.00103 0.00038
F33 -0.00058 0.03618 -0.00339
F34 0.00320 -0.00253 0.00000
F35 0.00000 -0.00138 -0.00061
F36 -0.00094 0.00260 -0.00141
Zn1 -0.00454 0.01954 -0.00308
Zn2 0.00040 0.00271 -0.00093
Zn3 0.00195 0.00132 0.00911
Zn4 -0.00011 0.00186 -0.00070
Mg1 -0.03125 -0.14656 0.00049
Mg2 0.00660 -0.00106 -0.00467
Mg3 -0.00021 -0.00246 0.00013
Mg4 0.00041 0.00405 0.00007
Ni1 0.00089 0.00424 0.00016
Ni2 0.00092 -0.00205 0.00131
Ni3 -0.00188 0.00389 -0.00030
Ni4 -0.00306 -0.02317 0.00002
Cs1 -0.00379 0.00061 0.00376
Cs2 -0.00467 0.00095 0.00638
Cs3 0.00054 -0.00109 0.00133
Cs4 0.00615 0.00741 0.00216
Cs5 -0.00002 0.00058 -0.00016
Cs6 0.00001 0.00182 -0.00018
Cs7 -0.00067 -0.00032 -0.00589
Cs8 0.00069 -0.00079 -0.00782
Cs9 0.00055 -0.00537 -0.00029
Cs10 0.00023 0.00004 -0.00032
Cs11 0.00712 0.01314 0.00191
Cs12 -0.00147 0.00412 -0.00081

Mg1 moved by -0.00323 -0.01465 0.00000; energy -141795.230805
F1 -0.00119 -0.00165 0.00183
F2 -0.00614 -0.01700 -0.00999
F3 -0.00019 0.00295 0.00129
F4 -0.00965 -0.01760 0.00645
F5 0.00070 -0.00144 -0.00025
F6 0.00020 0.00188 0.00113
F7 -0.00037 -0.00158 -0.00052
F8 -0.00006 -0.00040 0.00035
F9 0.00018 0.00363 -0.00019
F10 0.00251 0.00508 -0.00249
F11 0.00034 0.00549 0.00251
F12 0.00585 -0.03791 0.00583
F13 -0.00007 0.00302 -0.00104
F14 -0.00081 0.00343 0.00011
F15 -0.00004 -0.00070 0.00009
F16 -0.00026 0.00051 -0.00004
F17 -0.00281 0.00186 -0.00350
F18 0.00215 -0.00343 0.00037
F19 -0.01389 -0.01744 0.00633
F20 0.00039 -0.00172 -0.00101
F21 0.00066 0.00240 -0.00168
F22 0.00029 -0.00140 0.00097
F23 -0.00431 -0.01939 -0.00971
F24 0.00085 0.00110 -0.00099
F25 0.00168 -0.00046 0.00141
F26 0.00167 -0.00170 0.00008
F27 -0.00025 0.00160 -0.00026
F28 -0.00021 0.00120 0.00026
F29 0.00033 0.00104 -0.00040
F30 0.00035 -0.00059 0.00032
F31 -0.00012 0.00163 -0.00093
F32 -0.00021 0.00126 0.00014
F33 -0.00092 -0.03357 0.00248
F34 -0.00315 0.00275 -0.00078
F35 -0.00019 0.00136 0.00123
F36 0.00073 -0.00247 0.00117
Zn1 0.00453 -0.01958 0.00416
Zn2 0.00036 -0.00279 -0.00053
Zn3 -0.00201 -0.00152 -0.00859
Zn4 -0.00005 -0.00168 -0.00036
Mg1 0.03095 0.14824 -0.00055
Mg2 -0.00672 0.00111 0.00416
Mg3 0.00025 0.00270 -0.00042
Mg4 -0.00073 -0.00437 0.00113
Ni1 -0.00013 -0.00415 -0.00042
Ni2 -0.00088 0.00182 -0.00104
Ni3 0.00139 -0.00407 0.00180
Ni4 0.00320 0.02303 -0.00021
Cs1 0.00396 -0.00070 -0.00348
Cs2 0.00481 -0.00058 -0.00641
Cs3 -0.00064 0.00116 -0.00179
Cs4 -0.00614 -0.00737 -0.00187
Cs5 -0.00007 -0.00085 0.00004
Cs6 -0.00025 -0.00174 0.00036
Cs7 0.00074 0.00019 0.00558
Cs8 -0.00064 0.00111 0.00794
Cs9 -0.00051 0.00545 0.00062
Cs10 0.00013 -0.00006 0.00023
Cs11 -0.00693 -0.01320 -0.00161
Cs12 0.00137 -0.00390 0.00069

Mg1 moved by 0.00458 0.00127 0.01423; energy -141795.230691
F1 0.00274 -0.00001 -0.00561
F2 0.01272 0.01177 0.03819
F3 0.00042 -0.00461 -0.00129
F4 0.00396 -0.00066 0.01784
F5 0.00066 -0.00015 -0.00184
F6 -0.00044 -0.00156 -0.00085
F7 -0.00314 0.00238 -0.00223
F8 -0.00101 -0.00081 -0.00389
F9 -0.00025 -0.00021 0.00068
F10 0.00058 0.00068 0.00040
F11 -0.00009 -0.00021 0.00255
F12 0.00555 -0.00372 0.01378
F13 0.00030 0.00044 0.00062
F14 0.00028 -0.00062 0.00146
F15 0.00001 -0.00075 -0.00236
F16 -0.00040 0.00005 -0.00198
F17 -0.00094 0.00147 -0.00027
F18 -0.00316 -0.00143 0.00110
F19 -0.00225 -0.00052 0.01748
F20 0.00039 0.00004 -0.00235
F21 0.00001 0.00153 0.00027
F22 0.00027 0.00011 -0.00403
F23 0.00866 0.01118 0.03473
F24 0.00032 0.00098 0.00050
F25 -0.00404 -0.00139 -0.00254
F26 -0.00295 0.00212 0.00378
F27 -0.00062 0.00097 -0.00107
F28 -0.00006 -0.00061 -0.00085
F29 0.00044 0.00036 -0.00197
F30 0.00056 -0.00021 -0.00258
F31 0.00039 -0.00015 -0.00091
F32 0.00012 0.00070 -0.00100
F33 0.00776 -0.00537 0.01610
F34 -0.00106 0.00058 0.00192
F35 0.00020 -0.00085 -0.00078
F36 -0.00332 0.00144 -0.00495
Zn1 0.00104 -0.00364 -0.00209
Zn2 0.00082 -0.00002 0.00129
Zn3 0.00514 0.00811 0.01927
Zn4 -0.00003 0.00000 0.00307
Mg1 -0.06712 -0.00782 -0.15334
Mg2 -0.00069 -0.00225 0.00033
Mg3 -0.00157 0.00029 0.00528
Mg4 -0.00113 0.00079 0.00028
Ni1 -0.00020 0.00010 -0.00057
Ni2 0.00224 0.00028 0.00560
Ni3 0.00033 -0.00073 -0.00065
Ni4 0.03673 -0.01123 -0.00467
Cs1 -0.00363 0.00305 -0.00075
Cs2 -0.00507 0.00631 0.00257
Cs3 0.00184 0.00117 0.00535
Cs4 0.00225 0.00458 -0.00350
Cs5 -0.00026 -0.00008 0.00246
Cs6 0.00027 0.00030 0.00180
Cs7 -0.00117 -0.00567 0.00796
Cs8 -0.00350 -0.00671 0.00816
Cs9 0.00851 -0.00240 -0.00170
Cs10 0.00020 -0.00036 0.00212
Cs11 0.00163 0.00446 -0.00520
Cs12 0.00079 -0.00149 -0.00111

Mg1 moved by -0.00458 -0.00127 -0.01423; energy -141795.230689
F1 -0.00260 -0.00009 0.00548
F2 -0.01121 -0.00924 -0.03310
F3 -0.00039 0.00491 0.00122
F4 -0.00374 0.00079 -0.01817
F5 -0.00053 0.00043 0.00204
F6 0.00011 0.00171 0.00112
F7 0.00299 -0.00234 0.00272
F8 0.00081 0.00073 0.00380
F9 0.00007 0.00020 -0.00113
F10 -0.00009 -0.00055 -0.00118
F11 -0.00016 -0.00005 -0.00313
F12 -0.00539 0.00367 -0.01410
F13 -0.00086 -0.00038 -0.00041
F14 -0.00007 0.00048 -0.00198
F15 -0.00004 0.00035 0.00237
F16 0.00032 -0.00053 0.00292
F17 0.00103 -0.00157 -0.00047
F18 0.00303 0.00128 -0.00112
F19 0.00256 0.00059 -0.01763
F20 -0.00055 0.00012 0.00304
F21 -0.00025 -0.00176 -0.00027
F22 -0.00002 -0.00005 0.00413
F23 -0.01110 -0.01281 -0.03897
F24 -0.00027 -0.00105 -0.00083
F25 0.00387 0.00142 0.00183
F26 0.00289 -0.00192 -0.00374
F27 0.00045 -0.00069 0.00143
F28 -0.00049 0.00041 0.00150
F29 -0.00014 -0.00053 0.00208
F30 -0.00002 -0.00003 0.00293
F31 0.00006 0.00040 0.00001
F32 -0.00056 -0.00048 0.00151
F33 -0.00784 0.00557 -0.01616
F34 0.00113 -0.00035 -0.00269
F35 -0.00041 0.00084 0.00138
F36 0.00309 -0.00131 0.00469
Zn1 -0.00112 0.00372 0.00311
Zn2 -0.00005 -0.00006 -0.00271
Zn3 -0.00517 -0.00819 -0.01864
Zn4 -0.00014 0.00017 -0.00411
Mg1 0.06851 0.00638 0.15290
Mg2 0.00052 0.00233 -0.00080
Mg3 0.00160 -0.00005 -0.00557
Mg4 0.00082 -0.00111 0.00087
Ni1 0.00095 -0.00001 0.00036
Ni2 -0.00218 -0.00049 -0.00533
Ni3 -0.00083 0.00053 0.00211
Ni4 -0.03727 0.01136 0.00455
Cs1 0.00380 -0.00310 0.00097
Cs2 0.00522 -0.00601 -0.00254
Cs3 -0.00196 -0.00112 -0.00583
Cs4 -0.00214 -0.00447 0.00385
Cs5 0.00017 -0.00018 -0.00259
Cs6 -0.00051 -0.00021 -0.00163
Cs7 0.00126 0.00564 -0.00832
Cs8 0.00350 0.00690 -0.00802
Cs9 -0.00836 0.00243 0.00200
Cs10 0.00016 0.00033 -0.00221
Cs11 -0.00157 -0.00469 0.00543
Cs12 -0.00089 0.00172 0.00101

Mg2 moved by 0.01500 0.00000 0.00000; energy -141795.230590
F1 0.00077 0.00007 -0.00051
F2 -0.00141 0.00039 0.00287
F3 -0.00052 0.00029 0.00061
F4 -0.00371 0.00203 -0.00396
F5 0.00013 0.00009 -0.00061
F6 -0.00133 0.00113 -0.00015
F7 0.03239 0.00634 -0.01158
F8 -0.00128 -0.00026 0.00047
F9 0.00081 -0.00056 -0.00053
F10 -0.00005 0.00065 -0.00006
F11 0.00026 0.00035 0.00066
F12 -0.00132 -0.00253 0.00135
F13 -0.00207 0.00142 0.00014
F14 -0.00065 0.00001 -0.00068
F15 -0.00029 0.00002 -0.00159
F16 -0.00003 0.00039 0.00066
F17 0.00039 -0.00009 -0.00036
F18 0.01868 -0.01039 0.00297
F19 0.03164 0.00545 -0.01053
F20 0.01569 0.00269 0.00635
F21 0.01439 -0.00625 0.00132
F22 -0.00151 -0.00057 -0.00127
F23 -0.00960 0.00187 0.00006
F24 0.00003 -0.00001 -0.00045
F25 0.00050 -0.00013 -0.00035
F26 0.01806 0.00317 0.00880
F27 -0.00124 -0.00001 0.00063
F28 0.00099 -0.00042 -0.00049
F29 0.00008 -0.00026 0.00002
F30 0.00107 -0.00113 -0.00041
F31 0.00033 -0.00015 -0.00044
F32 -0.00071 0.00097 -0.00073
F33 -0.00954 -0.00096 -0.00161
F34 0.00113 -0.00036 -0.00054
F35 0.00035 0.00033 0.00099
F36 -0.00028 -0.00026 0.00037
Zn1 -0.00114 0.00084 -0.00033
Zn2 0.00215 -0.00134 -0.00042
Zn3 -0.00032 -0.00022 -0.00127
Zn4 -0.00121 0.00067 -0.00066
Mg1 0.01671 0.00304 -0.00610
Mg2 -0.18017 0.00839 -0.01439
Mg3 0.00010 0.00193 0.00468
Mg4 0.00060 -0.00039 0.00044
Ni1 0.00166 -0.00463 0.00103
Ni2 0.00114 0.00003 0.00103
Ni3 -0.00047 0.00019 0.00112
Ni4 0.04514 -0.01357 0.02643
Cs1 0.00101 0.00057 0.00225
Cs2 -0.00018 0.00736 0.00083
Cs3 0.00210 -0.00457 -0.00513
Cs4 0.00149 -0.00210 0.00068
Cs5 -0.00340 0.00138 -0.00273
Cs6 -0.00007 -0.00010 0.00031
Cs7 0.01401 -0.00241 0.00429
Cs8 0.00028 0.00008 0.00007
Cs9 -0.00359 -0.00008 0.00054
Cs10 0.00043 -0.00002 0.00029
Cs11 0.00001 -0.00501 -0.00520
Cs12 0.00158 0.00665 0.00085

Mg2 moved by -0.01500 0.00000 0.00000; energy -141795.230604
F1 -0.00062 -0.00015 0.00036
F2 0.00146 -0.00026 -0.00299
F3 0.00056 0.00001 -0.00069
F4 0.00365 -0.00196 0.00374
F5 -0.00002 0.00020 0.00081
F6 0.00099 -0.00098 0.00042
F7 -0.02820 -0.00543 0.01047
F8 0.00108 0.00018 -0.00053
F9 -0.00100 0.00055 0.00007
F10 0.00057 -0.00051 -0.00074
F11 -0.00050 -0.00058 -0.00119
F12 0.00154 0.00241 -0.00158
F13 0.00149 -0.00137 0.00010
F14 0.00086 -0.00015 0.00015
F15 0.00023 -0.00040 0.00160
F16 -0.00004 -0.00087 0.00029
F17 -0.00031 -0.00002 -0.00041
F18 -0.01849 0.00951 -0.00272
F19 -0.03473 -0.00661 0.01266
F20 -0.01575 -0.00258 -0.00575
F21 -0.01452 0.00614 -0.00132
F22 0.00174 0.00064 0.00137
F23 0.00964 -0.00185 0.00022
F24 0.00002 -0.00007 0.00011
F25 -0.00067 0.00017 -0.00035
F26 -0.01779 -0.00278 -0.00806
F27 0.00106 0.00027 -0.00025
F28 -0.00152 0.00023 0.00113
F29 0.00023 0.00008 0.00009
F30 -0.00053 0.00087 0.00077
F31 0.00012 0.00041 -0.00047
F32 0.00025 -0.00075 0.00124
F33 0.00956 0.00098 0.00148
F34 -0.00109 0.00059 -0.00023
F35 -0.00055 -0.00036 -0.00038
F36 0.00006 0.00041 -0.00062
Zn1 0.00109 -0.00086 0.00138
Zn2 -0.00137 0.00127 -0.00102
Zn3 0.00027 0.00009 0.00184
Zn4 0.00103 -0.00048 -0.00040
Mg1 -0.01664 -0.00323 0.00646
Mg2 0.17756 -0.00718 0.01170
Mg3 -0.00003 -0.00167 -0.00491
Mg4 -0.00090 0.00007 0.00074
Ni1 -0.00086 0.00464 -0.00125
Ni2 -0.00109 -0.00025 -0.00076
Ni3 -0.00002 -0.00038 0.00036
Ni4 -0.04454 0.01323 -0.02615
Cs1 -0.00084 -0.00062 -0.00198
Cs2 0.00034 -0.00706 -0.00084
Cs3 -0.00224 0.00460 0.00463
Cs4 -0.00140 0.00219 -0.00037
Cs5 0.00326 -0.00166 0.00265
Cs6 -0.00017 0.00019 -0.00014
Cs7 -0.01402 0.00237 -0.00469
Cs8 -0.00024 0.00020 0.00003
Cs9 0.00367 0.00016 -0.00023
Cs10 -0.00007 -0.00001 -0.00038
Cs11 0.00012 0.00481 0.00547
Cs12 -0.00171 -0.00638 -0.00095

Mg2 moved by 0.00323 0.01465 0.00000; energy -141795.230812
F1 0.00096 0.00140 -0.00179
F2 -0.00040 0.00187 0.00148
F3 -0.00015 0.00091 -0.00021
F4 0.00025 0.00160 0.00074
F5 0.00009 0.00054 -0.00024
F6 -0.00003 -0.00433 0.00032
F7 0.00985 0.01767 -0.00626
F8 -0.00069 0.00147 0.00034
F9 -0.00049 -0.00169 -0.00124
F10 0.00028 -0.00126 -0.00038
F11 -0.00062 -0.00534 -0.00284
F12 -0.00069 -0.00261 0.00162
F13 0.00260 -0.00237 0.00045
F14 0.00026 -0.00140 -0.00103
F15 -0.00053 0.00182 -0.00124
F16 0.00028 -0.00167 0.00082
F17 0.00013 -0.00118 -0.00017
F18 0.00143 0.03249 -0.00223
F19 0.01361 0.01739 -0.00618
F20 0.00645 0.01883 0.01120
F21 -0.00572 0.03884 -0.00571
F22 -0.00150 0.00054 -0.00197
F23 -0.00166 0.00174 0.00008
F24 0.00003 -0.00130 0.00021
F25 -0.00016 0.00137 -0.00126
F26 0.00359 0.01897 0.00853
F27 -0.00072 -0.00116 0.00104
F28 -0.00266 -0.00472 0.00232
F29 -0.00004 -0.00121 0.00046
F30 0.00052 -0.00311 -0.00127
F31 0.00050 -0.00064 0.00014
F32 0.00232 -0.00161 0.00309
F33 -0.00220 0.00334 -0.00037
F34 -0.00019 -0.00287 0.00078
F35 0.00071 -0.00352 -0.00028
F36 -0.00016 0.00066 -0.00027
Zn1 0.00044 0.00450 0.00072
Zn2 -0.00146 0.00410 -0.00183
Zn3 -0.00028 -0.00280 0.00047
Zn4 0.00063 0.00453 -0.00105
Mg1 0.00674 -0.00114 -0.00442
Mg2 -0.03073 -0.14742 0.00072
Mg3 0.00176 0.00107 0.00782
Mg4 -0.00021 0.00145 0.00038
Ni1 -0.00381 0.01762 -0.00336
Ni2 0.00074 -0.00199 0.00129
Ni3 -0.00026 0.00240 0.00052
Ni4 -0.00344 -0.02294 -0.00016
Cs1 0.00066 -0.00110 0.00156
Cs2 0.00697 0.01347 0.00175
Cs3 -0.00402 0.00070 0.00345
Cs4 -0.00136 0.00407 -0.00062
Cs5 0.00076 -0.00090 -0.00807
Cs6 -0.00009 0.00012 -0.00018
Cs7 0.00063 -0.00555 -0.00053
Cs8 0.00007 0.00075 -0.00013
Cs9 -0.00064 -0.00026 -0.00537
Cs10 0.00030 0.00168 -0.00032
Cs11 -0.00469 0.00056 0.00661
Cs12 0.00606 0.00761 0.00208

Mg2 moved by -0.00323 -0.01465 0.00000; energy -141795.230820
F1 -0.00082 -0.00148 0.00165
F2 0.00045 -0.00174 -0.00157
F3 0.00018 -0.00059 0.00013
F4 -0.00031 -0.00157 -0.00089
F5 0.00003 -0.00026 0.00044
F6 -0.00029 0.00447 -0.00004
F7 -0.00955 -0.01763 0.00660
F8 0.00048 -0.00155 -0.00043
F9 0.00031 0.00169 0.00077
F10 0.00024 0.00140 -0.00043
F11 0.00039 0.00510 0.00228
F12 0.00093 0.00245 -0.00185
F13 -0.00317 0.00243 -0.00021
F14 -0.00005 0.00126 0.00050
F15 0.00049 -0.00221 0.00123
F16 -0.00035 0.00118 0.00014
F17 -0.00005 0.00107 -0.00061
F18 -0.00009 -0.03515 0.00305
F19 -0.01404 -0.01740 0.00645
F20 -0.00682 -0.01886 -0.01138
F21 0.00409 -0.03444 0.00475
F22 0.00176 -0.00049 0.00206
F23 0.00174 -0.00181 0.00021
F24 0.00002 0.00122 -0.00056
F25 -0.00001 -0.00132 0.00055
F26 -0.00343 -0.01872 -0.00806
F27 0.00053 0.00146 -0.00067
F28 0.00211 0.00452 -0.00164
F29 0.00034 0.00102 -0.00034
F30 0.00001 0.00285 0.00165
F31 -0.00006 0.00090 -0.00105
F32 -0.00274 0.00184 -0.00257
F33 0.00223 -0.00328 0.00029
F34 0.00023 0.00310 -0.00157
F35 -0.00093 0.00351 0.00090
F36 -0.00006 -0.00053 0.00002
Zn1 -0.00050 -0.00450 0.00036
Zn2 0.00223 -0.00419 0.00038
Zn3 0.00024 0.00266 0.00010
Zn4 -0.00077 -0.00436 -0.00004
Mg1 -0.00665 0.00104 0.00468
Mg2 0.03102 0.14558 -0.00091
Mg3 -0.00171 -0.00078 -0.00809
Mg4 -0.00009 -0.00177 0.00079
Ni1 0.00453 -0.01752 0.00310
Ni2 -0.00069 0.00178 -0.00101
Ni3 -0.00023 -0.00260 0.00098
Ni4 0.00296 0.02301 -0.00029
Cs1 -0.00048 0.00103 -0.00130
Cs2 -0.00697 -0.01330 -0.00178
Cs3 0.00392 -0.00060 -0.00392
Cs4 0.00146 -0.00396 0.00094
Cs5 -0.00086 0.00059 0.00792
Cs6 -0.00014 -0.00004 0.00036
Cs7 -0.00051 0.00543 0.00025
Cs8 -0.00002 -0.00046 0.00023
Cs9 0.00073 0.00036 0.00572
Cs10 0.00006 -0.00170 0.00022
Cs11 0.00474 -0.00081 -0.00632
Cs12 -0.00607 -0.00732 -0.00216

Mg2 moved by 0.00458 0.00127 0.01423; energy -141795.230707
F1 0.00236 -0.00026 -0.00550
F2 0.00034 -0.00020 -0.00303
F3 0.00029 0.00003 -0.00277
F4 -0.00312 0.00235 -0.00247
F5 -0.00048 -0.00057 -0.00333
F6 -0.00045 0.00002 0.00090
F7 0.00408 -0.00062 0.01825
F8 0.00030 -0.00045 -0.00221
F9 -0.00031 -0.00163 -0.00116
F10 0.00035 -0.00047 -0.00151
F11 -0.00006 -0.00031 0.00248
F12 0.00021 0.00158 0.00018
F13 -0.00126 0.00046 0.00246
F14 0.00050 -0.00082 -0.00112
F15 -0.00298 0.00047 -0.00495
F16 0.00015 -0.00041 -0.00011
F17 0.00036 0.00052 -0.00166
F18 0.00786 -0.00561 0.01631
F19 -0.00221 -0.00053 0.01754
F20 0.01174 0.01050 0.03652
F21 0.00525 -0.00332 0.01398
F22 -0.00329 -0.00142 -0.00267
F23 -0.00287 0.00196 0.00389
F24 -0.00049 0.00068 -0.00138
F25 0.00035 0.00009 -0.00428
F26 0.00933 0.01165 0.03602
F27 0.00019 0.00127 0.00082
F28 0.00001 0.00047 0.00112
F29 0.00047 0.00051 -0.00182
F30 0.00050 -0.00432 -0.00143
F31 -0.00027 0.00040 -0.00285
F32 -0.00116 0.00164 0.00039
F33 -0.00312 -0.00130 0.00113
F34 0.00056 0.00055 0.00010
F35 0.00020 -0.00050 0.00213
F36 -0.00010 -0.00046 -0.00237
Zn1 -0.00052 0.00007 -0.00001
Zn2 0.00099 -0.00073 -0.00219
Zn3 -0.00169 0.00019 0.00602
Zn4 -0.00106 0.00097 -0.00080
Mg1 -0.00041 -0.00226 0.00063
Mg2 -0.06701 -0.00620 -0.15066
Mg3 0.00459 0.00731 0.01658
Mg4 -0.00008 -0.00024 0.00395
Ni1 0.00149 -0.00320 -0.00222
Ni2 0.00191 0.00042 0.00547
Ni3 0.00015 -0.00012 0.00252
Ni4 0.03699 -0.01133 -0.00474
Cs1 0.00193 0.00118 0.00544
Cs2 0.00161 0.00484 -0.00524
Cs3 -0.00395 0.00314 -0.00094
Cs4 0.00087 -0.00155 -0.00093
Cs5 -0.00373 -0.00709 0.00801
Cs6 -0.00013 -0.00028 0.00227
Cs7 0.00882 -0.00255 -0.00199
Cs8 -0.00011 0.00007 0.00244
Cs9 -0.00121 -0.00545 0.00798
Cs10 0.00051 0.00012 0.00170
Cs11 -0.00521 0.00607 0.00280
Cs12 0.00204 0.00465 -0.00370

Mg2 moved by -0.00458 -0.00127 -0.01423; energy -141795.230711
F1 -0.00223 0.00019 0.00538
F2 -0.00029 0.00033 0.00294
F3 -0.00027 0.00028 0.00271
F4 0.00303 -0.00229 0.00230
F5 0.00060 0.00086 0.00352
F6 0.00012 0.00013 -0.00064
F7 -0.00454 0.00059 -0.01760
F8 -0.00051 0.00037 0.00212
F9 0.00012 0.00161 0.00071
F10 0.00016 0.00061 0.00072
F11 -0.00018 0.00008 -0.00301
F12 0.00001 -0.00173 -0.00039
F13 0.00068 -0.00039 -0.00223
F14 -0.00028 0.00068 0.00061
F15 0.00297 -0.00086 0.00497
F16 -0.00022 -0.00008 0.00105
F17 -0.00027 -0.00062 0.00090
F18 -0.00790 0.00528 -0.01634
F19 0.00258 0.00059 -0.01791
F20 -0.01336 -0.01276 -0.04103
F21 -0.00541 0.00297 -0.01387
F22 0.00356 0.00150 0.00275
F23 0.00292 -0.00199 -0.00360
F24 0.00054 -0.00075 0.00104
F25 -0.00051 -0.00006 0.00357
F26 -0.00705 -0.00995 -0.03167
F27 -0.00037 -0.00100 -0.00046
F28 -0.00054 -0.00067 -0.00049
F29 -0.00018 -0.00071 0.00193
F30 0.00003 0.00409 0.00179
F31 0.00072 -0.00015 0.00196
F32 0.00072 -0.00143 0.00010
F33 0.00312 0.00134 -0.00120
F34 -0.00052 -0.00032 -0.00086
F35 -0.00041 0.00048 -0.00153
F36 -0.00012 0.00060 0.00211
Zn1 0.00046 -0.00007 0.00105
Zn2 -0.00021 0.00065 0.00077
Zn3 0.00165 -0.00033 -0.00545
Zn4 0.00090 -0.00079 -0.00023
Mg1 0.00055 0.00213 -0.00041
Mg2 0.06574 0.00775 0.15107
Mg3 -0.00458 -0.00714 -0.01696
Mg4 -0.00022 -0.00007 -0.00279
Ni1 -0.00071 0.00321 0.00202
Ni2 -0.00187 -0.00065 -0.00519
Ni3 -0.00064 -0.00007 -0.00105
Ni4 -0.03678 0.01113 0.00422
Cs1 -0.00174 -0.00123 -0.00516
Cs2 -0.00148 -0.00449 0.00528
Cs3 0.00384 -0.00308 0.00051
Cs4 -0.00077 0.00165 0.00123
Cs5 0.00368 0.00691 -0.00817
Cs6 -0.00011 0.00038 -0.00209
Cs7 -0.00880 0.00248 0.00174
Cs8 0.00015 0.00020 -0.00235
Cs9 0.00127 0.00545 -0.00758
Cs10 -0.00015 -0.00015 -0.00179
Cs11 0.00525 -0.00625 -0.00257
Cs12 -0.00215 -0.00443 0.00355

Mg3 moved by 0.01500 0.00000 0.00000; energy -141795.230590
F1 0.03180 0.00567 -0.01112
F2 -0.00113 0.00061 0.00313
F3 -0.00113 -0.00268 0.00138
F4 0.00054 -0.00011 -0.00002
F5 0.01744 0.00296 0.00807
F6 -0.00125 -0.00019 0.00060
F7 -0.00169 -0.00056 -0.00106
F8 -0.00983 0.00172 -0.00100
F9 -0.00011 0.00002 -0.00051
F10 -0.00008 0.00057 -0.00002
F11 -0.00018 -0.00027 -0.00024
F12 -0.00040 0.00012 0.00055
F13 -0.00023 0.00065 0.00030
F14 0.00046 -0.00016 -0.00025
F15 0.01834 -0.01031 0.00293
F16 -0.00190 0.00120 0.00046
F17 -0.00074 0.00002 -0.00085
F18 -0.00035 0.00014 -0.00155
F19 0.00091 0.00016 -0.00053
F20 0.01568 0.00299 0.00727
F21 0.00067 -0.00109 -0.00055
F22 0.03091 0.00611 -0.01123
F23 -0.00119 -0.00023 0.00068
F24 0.00087 -0.00054 -0.00050
F25 -0.00410 0.00198 -0.00412
F26 0.00002 0.00006 -0.00066
F27 -0.00112 0.00102 -0.00007
F28 0.00110 -0.00028 -0.00063
F29 0.00049 0.00043 0.00097
F30 0.01466 -0.00677 0.00162
F31 0.00124 -0.00039 -0.00059
F32 0.00021 0.00046 0.00092
F33 -0.00018 -0.00024 0.00050
F34 0.00009 -0.00016 -0.00036
F35 -0.00066 0.00092 -0.00071
F36 -0.00975 -0.00013 -0.00211
Zn1 0.00077 -0.00023 0.00038
Zn2 0.00209 -0.00136 -0.00045
Zn3 0.01851 0.00354 -0.00689
Zn4 0.00085 -0.00505 0.00069
Mg1 -0.00024 -0.00024 -0.00142
Mg2 -0.00001 0.00180 0.00437
Mg3 -0.17938 0.00800 -0.01286
Mg4 -0.00120 0.00071 -0.00021
Ni1 -0.00075 0.00057 -0.00030
Ni2 0.04492 -0.01368 0.02695
Ni3 -0.00039 0.00020 0.00115
Ni4 0.00108 0.00009 0.00069
Cs1 -0.00340 -0.00016 0.00055
Cs2 -0.00323 0.00164 -0.00257
Cs3 0.01386 -0.00223 0.00407
Cs4 0.00012 -0.00008 0.00038
Cs5 -0.00023 0.00703 0.00081
Cs6 0.00139 -0.00201 0.00068
Cs7 0.00225 -0.00472 -0.00504
Cs8 0.00008 -0.00458 -0.00517
Cs9 0.00103 0.00055 0.00225
Cs10 0.00197 0.00651 0.00095
Cs11 0.00030 -0.00009 0.00003
Cs12 0.00020 0.00011 0.00025

Mg3 moved by -0.01500 0.00000 0.00000; energy -141795.230576
F1 -0.02826 -0.00455 0.00862
F2 0.00119 -0.00049 -0.00324
F3 0.00117 0.00299 -0.00145
F4 -0.00060 0.00016 -0.00016
F5 -0.01764 -0.00286 -0.00853
F6 0.00091 0.00035 -0.00034
F7 0.00153 0.00060 0.00154
F8 0.00965 -0.00184 0.00094
F9 -0.00008 -0.00003 0.00005
F10 0.00060 -0.00043 -0.00078
F11 -0.00007 0.00002 -0.00030
F12 0.00063 -0.00025 -0.00077
F13 -0.00033 -0.00059 -0.00007
F14 -0.00025 0.00002 -0.00027
F15 -0.01870 0.01064 -0.00319
F16 0.00186 -0.00168 0.00049
F17 0.00082 -0.00012 0.00008
F18 0.00021 -0.00029 0.00155
F19 -0.00058 -0.00010 0.00029
F20 -0.01595 -0.00276 -0.00644
F21 -0.00091 0.00086 0.00056
F22 -0.03524 -0.00697 0.01299
F23 0.00125 0.00020 -0.00041
F24 -0.00082 0.00046 0.00015
F25 0.00393 -0.00196 0.00345
F26 -0.00008 0.00013 0.00069
F27 0.00094 -0.00075 0.00043
F28 -0.00167 0.00006 0.00130
F29 -0.00019 -0.00063 -0.00088
F30 -0.01423 0.00637 -0.00123
F31 -0.00079 0.00066 -0.00032
F32 -0.00065 -0.00023 -0.00041
F33 0.00021 0.00027 -0.00059
F34 -0.00005 0.00039 -0.00041
F35 0.00048 -0.00093 0.00134
F36 0.00955 0.00027 0.00191
Zn1 -0.00082 0.00022 0.00067
Zn2 -0.00133 0.00126 -0.00099
Zn3 -0.01858 -0.00364 0.00740
Zn4 -0.00105 0.00531 -0.00176
Mg1 0.00033 0.00010 0.00170
Mg2 -0.00014 -0.00173 -0.00495
Mg3 0.18211 -0.00878 0.01460
Mg4 0.00089 -0.00102 0.00139
Ni1 0.00152 -0.00049 0.00006
Ni2 -0.04564 0.01378 -0.02729
Ni3 -0.00010 -0.00039 0.00033
Ni4 -0.00126 -0.00012 -0.00100
Cs1 0.00358 0.00009 -0.00024
Cs2 0.00338 -0.00130 0.00251
Cs3 -0.01388 0.00225 -0.00446
Cs4 -0.00002 0.00018 -0.00005
Cs5 0.00008 -0.00727 -0.00093
Cs6 -0.00162 0.00211 -0.00050
Cs7 -0.00215 0.00466 0.00476
Cs8 -0.00008 0.00484 0.00526
Cs9 -0.00094 -0.00049 -0.00190
Cs10 -0.00159 -0.00657 -0.00105
Cs11 -0.00022 -0.00011 0.00023
Cs12 -0.00031 0.00012 -0.00037

Mg3 moved by 0.00323 0.01465 0.00000; energy -141795.230811
F1 0.01301 0.01575 -0.00582
F2 -0.00023 0.00205 0.00178
F3 -0.00075 -0.00215 0.00154
F4 -0.00016 0.00142 -0.00097
F5 0.00332 0.01903 0.00828
F6 -0.00071 -0.00133 0.00102
F7 -0.00170 0.00058 -0.00176
F8 -0.00168 0.00171 -0.00027
F9 0.00002 -0.00140 0.00022
F10 0.00028 -0.00130 -0.00036
F11 -0.00032 -0.00120 0.00007
F12 0.00002 0.00039 -0.00018
F13 -0.00009 -0.00138 0.00047
F14 0.00022 -0.00128 -0.00002
F15 -0.00093 0.03653 -0.00361
F16 0.00322 -0.00294 0.00082
F17 0.00010 -0.00137 -0.00126
F18 -0.00059 0.00195 -0.00121
F19 0.00092 0.00149 -0.00177
F20 0.00679 0.01922 0.01281
F21 0.00015 -0.00306 -0.00143
F22 0.01080 0.01799 -0.00679
F23 -0.00058 0.00157 0.00049
F24 -0.00052 -0.00163 -0.00127
F25 0.00015 0.00158 0.00044
F26 -0.00003 0.00049 -0.00033
F27 -0.00041 -0.00364 0.00012
F28 -0.00280 -0.00508 0.00252
F29 -0.00024 -0.00571 -0.00246
F30 -0.00425 0.03322 -0.00436
F31 0.00023 -0.00293 0.00066
F32 0.00056 -0.00332 -0.00034
F33 0.00009 0.00055 -0.00015
F34 0.00026 -0.00064 0.00023
F35 0.00273 -0.00202 0.00344
F36 -0.00269 0.00400 -0.00080
Zn1 -0.00007 0.00175 0.00031
Zn2 -0.00133 0.00433 -0.00177
Zn3 0.00745 -0.00092 -0.00477
Zn4 -0.00457 0.01970 -0.00399
Mg1 -0.00016 -0.00266 0.00025
Mg2 0.00171 0.00094 0.00755
Mg3 -0.03085 -0.14693 0.00051
Mg4 0.00024 0.00408 0.00071
Ni1 0.00112 0.00419 -0.00061
Ni2 -0.00295 -0.02321 0.00036
Ni3 -0.00025 0.00242 0.00049
Ni4 0.00061 -0.00196 0.00098
Cs1 -0.00054 -0.00037 -0.00529
Cs2 0.00081 -0.00049 -0.00795
Cs3 0.00048 -0.00540 -0.00068
Cs4 0.00008 0.00014 -0.00012
Cs5 0.00709 0.01316 0.00181
Cs6 -0.00153 0.00414 -0.00074
Cs7 -0.00399 0.00064 0.00360
Cs8 -0.00466 0.00058 0.00628
Cs9 0.00068 -0.00109 0.00160
Cs10 0.00630 0.00738 0.00214
Cs11 0.00013 0.00059 -0.00012
Cs12 0.00004 0.00184 -0.00030

Mg3 moved by -0.00323 -0.01465 0.00000; energy -141795.230799
F1 -0.01211 -0.01577 0.00517
F2 0.00028 -0.00193 -0.00191
F3 0.00077 0.00250 -0.00161
F4 0.00010 -0.00138 0.00079
F5 -0.00342 -0.01879 -0.00852
F6 0.00039 0.00146 -0.00075
F7 0.00153 -0.00051 0.00225
F8 0.00146 -0.00175 0.00020
F9 -0.00020 0.00140 -0.00068
F10 0.00023 0.00144 -0.00044
F11 0.00008 0.00095 -0.00063
F12 0.00021 -0.00053 -0.00004
F13 -0.00046 0.00145 -0.00025
F14 -0.00002 0.00114 -0.00050
F15 -0.00065 -0.03431 0.00273
F16 -0.00329 0.00245 0.00012
F17 -0.00001 0.00126 0.00050
F18 0.00044 -0.00210 0.00121
F19 -0.00059 -0.00142 0.00152
F20 -0.00676 -0.01886 -0.01120
F21 -0.00038 0.00283 0.00142
F22 -0.01105 -0.01791 0.00705
F23 0.00065 -0.00159 -0.00019
F24 0.00057 0.00154 0.00094
F25 -0.00033 -0.00152 -0.00117
F26 -0.00004 -0.00029 0.00036
F27 0.00021 0.00393 0.00024
F28 0.00224 0.00486 -0.00188
F29 0.00052 0.00551 0.00258
F30 0.00621 -0.03804 0.00565
F31 0.00022 0.00318 -0.00154
F32 -0.00098 0.00354 0.00084
F33 -0.00005 -0.00051 0.00007
F34 -0.00022 0.00087 -0.00100
F35 -0.00294 0.00200 -0.00284
F36 0.00247 -0.00389 0.00054
Zn1 0.00002 -0.00176 0.00074
Zn2 0.00210 -0.00441 0.00035
Zn3 -0.00752 0.00073 0.00537
Zn4 0.00446 -0.01955 0.00296
Mg1 0.00024 0.00252 0.00004
Mg2 -0.00183 -0.00089 -0.00810
Mg3 0.03053 0.14898 -0.00108
Mg4 -0.00054 -0.00440 0.00043
Ni1 -0.00038 -0.00410 0.00040
Ni2 0.00330 0.02288 0.00006
Ni3 -0.00025 -0.00262 0.00098
Ni4 -0.00078 0.00191 -0.00130
Cs1 0.00071 0.00028 0.00555
Cs2 -0.00069 0.00085 0.00796
Cs3 -0.00063 0.00549 0.00018
Cs4 0.00002 -0.00003 0.00043
Cs5 -0.00707 -0.01326 -0.00190
Cs6 0.00129 -0.00406 0.00091
Cs7 0.00405 -0.00077 -0.00390
Cs8 0.00472 -0.00026 -0.00620
Cs9 -0.00059 0.00116 -0.00124
Cs10 -0.00603 -0.00748 -0.00226
Cs11 -0.00005 -0.00080 0.00039
Cs12 -0.00013 -0.00161 0.00020

Mg3 moved by 0.00458 0.00127 0.01423; energy -141795.230695
F1 -0.00238 -0.00059 0.01637
F2 0.00036 -0.00010 -0.00279
F3 0.00004 0.00201 0.00021
F4 0.00011 0.00007 -0.00404
F5 0.00724 0.01038 0.03233
F6 0.00016 0.00107 0.00082
F7 -0.00354 -0.00145 -0.00242
F8 -0.00272 0.00204 0.00405
F9 -0.00067 0.00079 -0.00142
F10 0.00047 -0.00040 -0.00155
F11 0.00016 0.00041 -0.00234
F12 0.00040 -0.00023 -0.00288
F13 -0.00013 -0.00013 -0.00046
F14 0.00046 0.00052 -0.00149
F15 0.00818 -0.00624 0.01656
F16 -0.00111 0.00020 0.00285
F17 0.00028 -0.00085 -0.00139
F18 -0.00311 0.00061 -0.00498
F19 0.00208 -0.00039 -0.00548
F20 0.01370 0.01339 0.04325
F21 0.00009 -0.00431 -0.00159
F22 0.00462 -0.00053 0.01783
F23 0.00067 -0.00036 -0.00183
F24 -0.00028 -0.00155 -0.00117
F25 -0.00331 0.00233 -0.00274
F26 -0.00060 -0.00061 -0.00341
F27 -0.00029 -0.00005 0.00111
F28 0.00008 0.00055 0.00105
F29 0.00018 -0.00025 0.00278
F30 0.00553 -0.00290 0.01389
F31 0.00071 0.00055 0.00003
F32 0.00006 -0.00037 0.00203
F33 0.00003 -0.00052 -0.00238
F34 -0.00035 0.00039 -0.00278
F35 -0.00111 0.00159 0.00046
F36 -0.00324 -0.00131 0.00096
Zn1 0.00005 -0.00009 0.00412
Zn2 0.00098 -0.00075 -0.00225
Zn3 -0.00066 -0.00248 0.00120
Zn4 0.00094 -0.00342 -0.00318
Mg1 -0.00141 0.00022 0.00552
Mg2 0.00467 0.00739 0.01650
Mg3 -0.06699 -0.00744 -0.15266
Mg4 -0.00061 -0.00009 0.00013
Ni1 -0.00057 0.00092 -0.00043
Ni2 0.03713 -0.01146 -0.00368
Ni3 0.00025 -0.00009 0.00255
Ni4 0.00181 0.00053 0.00524
Cs1 -0.00117 -0.00538 0.00775
Cs2 -0.00352 -0.00701 0.00807
Cs3 0.00869 -0.00241 -0.00222
Cs4 0.00004 -0.00029 0.00234
Cs5 0.00162 0.00457 -0.00538
Cs6 0.00069 -0.00162 -0.00094
Cs7 -0.00396 0.00319 -0.00097
Cs8 -0.00514 0.00608 0.00264
Cs9 0.00189 0.00124 0.00557
Cs10 0.00238 0.00458 -0.00362
Cs11 -0.00012 -0.00017 0.00258
Cs12 0.00028 0.00026 0.00166

Mg3 moved by -0.00458 -0.00127 -0.01423; energy -141795.230702
F1 0.00251 0.00051 -0.01640
F2 -0.00031 0.00022 0.00265
F3 -0.00001 -0.00168 -0.00030
F4 -0.00018 -0.00002 0.00387
F5 -0.00945 -0.01161 -0.03652
F6 -0.00049 -0.00092 -0.00054
F7 0.00335 0.00149 0.00291
F8 0.00253 -0.00212 -0.00413
F9 0.00049 -0.00080 0.00096
F10 0.00005 0.00055 0.00074
F11 -0.00040 -0.00064 0.00178
F12 -0.00017 0.00010 0.00265
F13 -0.00043 0.00020 0.00070
F14 -0.00026 -0.00067 0.00096
F15 -0.00832 0.00604 -0.01654
F16 0.00106 -0.00070 -0.00191
F17 -0.00020 0.00075 0.00062
F18 0.00293 -0.00076 0.00496
F19 -0.00173 0.00045 0.00520
F20 -0.01235 -0.01076 -0.03721
F21 -0.00032 0.00405 0.00160
F22 -0.00405 0.00068 -0.01792
F23 -0.00060 0.00033 0.00213
F24 0.00033 0.00148 0.00082
F25 0.00316 -0.00231 0.00203
F26 0.00053 0.00080 0.00344
F27 0.00011 0.00033 -0.00073
F28 -0.00065 -0.00076 -0.00037
F29 0.00012 0.00005 -0.00269
F30 -0.00507 0.00278 -0.01364
F31 -0.00026 -0.00029 -0.00095
F32 -0.00049 0.00060 -0.00151
F33 0.00000 0.00055 0.00230
F34 0.00039 -0.00015 0.00200
F35 0.00092 -0.00160 0.00018
F36 0.00305 0.00144 -0.00122
Zn1 -0.00011 0.00007 -0.00305
Zn2 -0.00022 0.00067 0.00079
Zn3 0.00053 0.00232 -0.00056
Zn4 -0.00113 0.00369 0.00209
Mg1 0.00148 -0.00036 -0.00522
Mg2 -0.00476 -0.00723 -0.01694
Mg3 0.06811 0.00617 0.15139
Mg4 0.00031 -0.00023 0.00106
Ni1 0.00132 -0.00082 0.00017
Ni2 -0.03748 0.01141 0.00414
Ni3 -0.00074 -0.00011 -0.00105
Ni4 -0.00196 -0.00056 -0.00556
Cs1 0.00137 0.00539 -0.00753
Cs2 0.00359 0.00725 -0.00804
Cs3 -0.00874 0.00245 0.00170
Cs4 0.00006 0.00038 -0.00202
Cs5 -0.00174 -0.00486 0.00521
Cs6 -0.00093 0.00170 0.00113
Cs7 0.00403 -0.00328 0.00062
Cs8 0.00522 -0.00583 -0.00251
Cs9 -0.00182 -0.00119 -0.00522
Cs10 -0.00201 -0.00460 0.00357
Cs11 0.00019 -0.00004 -0.00231
Cs12 -0.00038 -0.00002 -0.00179

Mg4 moved by 0.01500 0.00000 0.00000; energy -141795.230566
F1 0.00138 -0.00027 -0.00093
F2 0.00036 0.00060 0.00085
F3 0.01453 -0.00698 0.00153
F4 0.00099 -0.00050 -0.00024
F5 0.00042 0.00044 0.00073
F6 -0.00029 -0.00026 0.00063
F7 0.00001 -0.00025 0.00026
F8 -0.00069 0.00086 -0.00100
F9 -0.00981 -0.00025 -0.00219
F10 0.03400 0.00657 -0.01269
F11 -0.00121 0.00055 0.00303
F12 -0.00104 -0.00286 0.00128
F13 0.00035 -0.00012 0.00013
F14 0.01832 0.00328 0.00926
F15 -0.00116 -0.00037 0.00047
F16 -0.00172 -0.00079 -0.00068
F17 -0.00967 0.00175 -0.00132
F18 -0.00010 -0.00007 -0.00029
F19 -0.00010 0.00057 0.00020
F20 -0.00013 -0.00010 0.00038
F21 -0.00065 0.00005 0.00066
F22 0.00012 0.00063 0.00024
F23 0.00040 -0.00010 0.00013
F24 0.01814 -0.00961 0.00251
F25 -0.00192 0.00144 -0.00038
F26 -0.00083 0.00020 -0.00042
F27 -0.00042 0.00054 -0.00132
F28 0.00076 0.00020 -0.00033
F29 0.01465 0.00274 0.00682
F30 0.00107 -0.00129 -0.00028
F31 0.03140 0.00616 -0.01201
F32 -0.00133 -0.00001 0.00092
F33 0.00087 -0.00049 -0.00039
F34 -0.00402 0.00212 -0.00421
F35 -0.00008 -0.00010 -0.00046
F36 -0.00116 0.00088 -0.00036
Zn1 0.01868 0.00365 -0.00659
Zn2 0.00158 0.00008 0.00019
Zn3 0.00095 -0.00514 0.00152
Zn4 0.00031 0.00214 0.00473
Mg1 -0.00104 0.00075 -0.00061
Mg2 0.00070 -0.00018 -0.00041
Mg3 -0.00102 0.00074 -0.00034
Mg4 -0.18242 0.00653 -0.01247
Ni1 -0.00017 -0.00020 -0.00164
Ni2 0.00170 -0.00128 0.00042
Ni3 0.04545 -0.01415 0.02748
Ni4 -0.00024 0.00028 0.00028
Cs1 0.00194 0.00652 0.00108
Cs2 0.00030 0.00019 -0.00005
Cs3 0.00022 0.00005 0.00007
Cs4 -0.00352 -0.00010 0.00062
Cs5 -0.00334 0.00131 -0.00274
Cs6 0.01359 -0.00227 0.00431
Cs7 0.00009 -0.00020 0.00005
Cs8 -0.00018 0.00708 0.00087
Cs9 0.00154 -0.00204 0.00074
Cs10 0.00225 -0.00467 -0.00490
Cs11 0.00016 -0.00487 -0.00517
Cs12 0.00101 0.00060 0.00203

Mg4 moved by -0.01500 0.00000 0.00000; energy -141795.230558
F1 -0.00126 0.00017 0.00082
F2 -0.00031 -0.00049 -0.00098
F3 -0.01461 0.00713 -0.00159
F4 -0.00105 0.00055 0.00007
F5 -0.00031 -0.00015 -0.00053
F6 -0.00004 0.00039 -0.00036
F7 -0.00018 0.00030 0.00024
F8 0.00050 -0.00094 0.00093
F9 0.00965 0.00025 0.00178
F10 -0.02994 -0.00513 0.00946
F11 0.00098 -0.00080 -0.00358
F12 0.00128 0.00273 -0.00150
F13 -0.00091 0.00018 0.00010
F14 -0.01844 -0.00362 -0.01050
F15 0.00111 0.00000 -0.00048
F16 0.00167 0.00029 0.00161
F17 0.00979 -0.00190 0.00057
F18 -0.00006 -0.00007 0.00029
F19 0.00044 -0.00051 -0.00046
F20 -0.00003 0.00027 0.00034
F21 0.00041 -0.00030 -0.00064
F22 0.00014 -0.00057 -0.00016
F23 -0.00033 0.00008 0.00016
F24 -0.01841 0.01023 -0.00310
F25 0.00178 -0.00139 -0.00033
F26 0.00075 -0.00001 0.00046
F27 0.00027 -0.00027 0.00169
F28 -0.00134 -0.00041 0.00101
F29 -0.01446 -0.00286 -0.00656
F30 -0.00054 0.00107 0.00064
F31 -0.03554 -0.00680 0.01284
F32 0.00089 0.00023 -0.00043
F33 -0.00084 0.00053 0.00030
F34 0.00407 -0.00191 0.00349
F35 -0.00013 0.00008 0.00107
F36 0.00094 -0.00074 0.00011
Zn1 -0.01876 -0.00363 0.00758
Zn2 -0.00082 -0.00016 -0.00161
Zn3 -0.00104 0.00509 -0.00097
Zn4 -0.00052 -0.00200 -0.00586
Mg1 0.00111 -0.00089 0.00090
Mg2 -0.00080 0.00027 -0.00012
Mg3 0.00107 -0.00051 0.00006
Mg4 0.18471 -0.00796 0.01572
Ni1 0.00093 0.00029 0.00140
Ni2 -0.00166 0.00106 -0.00014
Ni3 -0.04674 0.01428 -0.02662
Ni4 0.00008 -0.00032 -0.00060
Cs1 -0.00174 -0.00661 -0.00082
Cs2 -0.00019 0.00013 0.00004
Cs3 -0.00034 0.00001 -0.00054
Cs4 0.00362 0.00017 -0.00026
Cs5 0.00328 -0.00154 0.00256
Cs6 -0.01374 0.00231 -0.00404
Cs7 -0.00002 0.00010 -0.00035
Cs8 0.00018 -0.00678 -0.00076
Cs9 -0.00145 0.00210 -0.00039
Cs10 -0.00187 0.00467 0.00483
Cs11 -0.00013 0.00465 0.00543
Cs12 -0.00110 -0.00037 -0.00215

Mg4 moved by 0.00323 0.01465 0.00000; energy -141795.230800
F1 -0.00220 -0.00505 0.00209
F2 -0.00032 -0.00558 -0.00264
F3 -0.00471 0.03446 -0.00499
F4 -0.00004 -0.00304 0.00097
F5 0.00096 -0.00336 -0.00029
F6 -0.00022 0.00072 -0.00002
F7 0.00020 -0.00075 0.00085
F8 0.00278 -0.00198 0.00310
F9 -0.00268 0.00396 -0.00091
F10 0.01453 0.01619 -0.00700
F11 -0.00033 0.00191 0.00164
F12 -0.00065 -0.00239 0.00143
F13 -0.00028 0.00137 -0.00078
F14 0.00402 0.01919 0.00907
F15 -0.00084 -0.00136 0.00082
F16 -0.00181 0.00027 -0.00130
F17 -0.00152 0.00168 -0.00064
F18 -0.00009 -0.00137 0.00037
F19 0.00024 -0.00138 -0.00016
F20 -0.00028 -0.00110 0.00083
F21 -0.00032 0.00067 -0.00018
F22 0.00047 -0.00149 0.00053
F23 0.00015 -0.00124 0.00037
F24 -0.00064 0.03624 -0.00361
F25 0.00313 -0.00259 0.00002
F26 0.00012 -0.00125 -0.00079
F27 -0.00092 0.00274 -0.00112
F28 0.00109 0.00153 -0.00158
F29 0.00691 0.01763 0.01233
F30 0.00046 -0.00290 -0.00113
F31 0.01077 0.01800 -0.00735
F32 -0.00080 0.00168 0.00074
F33 -0.00054 -0.00159 -0.00118
F34 0.00029 0.00169 0.00037
F35 -0.00010 0.00034 -0.00013
F36 -0.00033 -0.00358 -0.00015
Zn1 0.00754 -0.00082 -0.00450
Zn2 0.00127 -0.00213 0.00052
Zn3 -0.00467 0.01949 -0.00333
Zn4 0.00190 0.00153 0.00833
Mg1 0.00042 0.00417 0.00039
Mg2 -0.00012 0.00166 -0.00046
Mg3 0.00063 0.00431 -0.00074
Mg4 -0.03281 -0.14768 0.00045
Ni1 -0.00007 -0.00264 -0.00001
Ni2 -0.00164 0.00388 -0.00092
Ni3 -0.00343 -0.02330 0.00090
Ni4 -0.00007 0.00256 -0.00034
Cs1 0.00627 0.00737 0.00226
Cs2 0.00009 0.00083 -0.00018
Cs3 0.00008 0.00180 -0.00055
Cs4 -0.00057 -0.00022 -0.00541
Cs5 0.00063 -0.00109 -0.00803
Cs6 0.00032 -0.00535 -0.00038
Cs7 0.00006 0.00002 -0.00045
Cs8 0.00699 0.01311 0.00184
Cs9 -0.00138 0.00417 -0.00056
Cs10 -0.00375 0.00073 0.00364
Cs11 -0.00475 0.00035 0.00654
Cs12 0.00059 -0.00104 0.00141

Mg4 moved by -0.00323 -0.01465 0.00000; energy -141795.230798
F1 0.00234 0.00495 -0.00223
F2 0.00036 0.00569 0.00254
F3 0.00619 -0.03877 0.00591
F4 -0.00002 0.00309 -0.00112
F5 -0.00083 0.00364 0.00048
F6 -0.00011 -0.00058 0.00029
F7 -0.00037 0.00079 -0.00035
F8 -0.00299 0.00189 -0.00319
F9 0.00249 -0.00400 0.00044
F10 -0.01320 -0.01597 0.00565
F11 0.00008 -0.00216 -0.00222
F12 0.00087 0.00229 -0.00164
F13 -0.00028 -0.00131 0.00101
F14 -0.00404 -0.01936 -0.01004
F15 0.00082 0.00095 -0.00083
F16 0.00175 -0.00074 0.00223
F17 0.00159 -0.00175 -0.00011
F18 -0.00007 0.00123 -0.00037
F19 0.00010 0.00144 -0.00009
F20 0.00011 0.00127 -0.00013
F21 0.00009 -0.00092 0.00020
F22 -0.00021 0.00155 -0.00046
F23 -0.00009 0.00122 -0.00007
F24 -0.00084 -0.03369 0.00241
F25 -0.00329 0.00263 -0.00074
F26 -0.00018 0.00144 0.00083
F27 0.00075 -0.00247 0.00150
F28 -0.00166 -0.00174 0.00225
F29 -0.00639 -0.01761 -0.01127
F30 0.00008 0.00269 0.00147
F31 -0.01080 -0.01771 0.00661
F32 0.00037 -0.00145 -0.00022
F33 0.00057 0.00162 0.00111
F34 -0.00026 -0.00145 -0.00115
F35 -0.00010 -0.00035 0.00073
F36 0.00009 0.00372 -0.00011
Zn1 -0.00763 0.00076 0.00559
Zn2 -0.00050 0.00204 -0.00196
Zn3 0.00467 -0.01966 0.00392
Zn4 -0.00208 -0.00141 -0.00943
Mg1 -0.00033 -0.00433 -0.00013
Mg2 0.00001 -0.00156 -0.00007
Mg3 -0.00061 -0.00407 0.00047
Mg4 0.03201 0.14914 0.00035
Ni1 0.00083 0.00274 -0.00023
Ni2 0.00168 -0.00409 0.00121
Ni3 0.00325 0.02299 0.00071
Ni4 -0.00011 -0.00259 0.00000
Cs1 -0.00618 -0.00749 -0.00203
Cs2 0.00002 -0.00053 0.00018
Cs3 -0.00018 -0.00174 0.00008
Cs4 0.00066 0.00028 0.00572
Cs5 -0.00072 0.00089 0.00792
Cs6 -0.00060 0.00547 0.00054
Cs7 0.00001 -0.00010 0.00014
Cs8 -0.00684 -0.01269 -0.00171
Cs9 0.00145 -0.00413 0.00091
Cs10 0.00410 -0.00080 -0.00373
Cs11 0.00485 -0.00050 -0.00629
Cs12 -0.00069 0.00129 -0.00152

Mg4 moved by 0.00458 0.00127 0.01423; energy -141795.230681
F1 0.00037 0.00058 0.00077
F2 0.00005 -0.00008 0.00269
F3 0.00549 -0.00356 0.01377
F4 0.00046 0.00045 0.00037
F5 0.00024 -0.00039 0.00184
F6 -0.00013 -0.00038 -0.00208
F7 -0.00058 0.00032 -0.00220
F8 -0.00109 0.00148 0.00010
F9 -0.00332 -0.00136 0.00083
F10 -0.00220 -0.00054 0.01563
F11 0.00005 -0.00056 -0.00345
F12 0.00014 0.00171 0.00009
F13 0.00021 0.00011 -0.00383
F14 0.00898 0.01119 0.03503
F15 0.00032 0.00080 0.00068
F16 -0.00401 -0.00175 -0.00162
F17 -0.00259 0.00203 0.00366
F18 -0.00060 0.00058 -0.00125
F19 0.00026 -0.00051 -0.00129
F20 0.00030 0.00071 -0.00141
F21 0.00015 -0.00020 -0.00270
F22 0.00031 -0.00023 -0.00040
F23 0.00040 0.00057 -0.00113
F24 0.00777 -0.00537 0.01595
F25 -0.00118 0.00048 0.00194
F26 0.00036 -0.00066 -0.00090
F27 -0.00331 0.00149 -0.00472
F28 0.00287 0.00015 -0.00533
F29 0.01367 0.01267 0.04035
F30 0.00069 -0.00479 -0.00109
F31 0.00413 -0.00058 0.01740
F32 0.00007 -0.00026 -0.00191
F33 -0.00030 -0.00149 -0.00109
F34 -0.00330 0.00244 -0.00285
F35 -0.00095 -0.00082 -0.00359
F36 -0.00028 -0.00010 0.00079
Zn1 -0.00059 -0.00237 0.00159
Zn2 0.00270 0.00044 0.00510
Zn3 0.00104 -0.00358 -0.00235
Zn4 0.00497 0.00834 0.01849
Mg1 -0.00040 0.00005 -0.00024
Mg2 0.00001 -0.00005 0.00311
Mg3 -0.00099 0.00097 -0.00051
Mg4 -0.06839 -0.00870 -0.15464
Ni1 -0.00139 0.00023 0.00529
Ni2 0.00059 -0.00074 -0.00127
Ni3 0.03710 -0.01172 -0.00339
Ni4 0.00036 -0.00001 0.00174
Cs1 0.00232 0.00457 -0.00347
Cs2 -0.00018 0.00020 0.00254
Cs3 0.00035 0.00026 0.00148
Cs4 -0.00126 -0.00548 0.00798
Cs5 -0.00360 -0.00689 0.00812
Cs6 0.00838 -0.00237 -0.00187
Cs7 0.00005 -0.00040 0.00201
Cs8 0.00157 0.00460 -0.00519
Cs9 0.00086 -0.00161 -0.00088
Cs10 -0.00361 0.00311 -0.00089
Cs11 -0.00521 0.00582 0.00286
Cs12 0.00185 0.00121 0.00537

Mg4 moved by -0.00458 -0.00127 -0.01423; energy -141795.230668
F1 -0.00025 -0.00067 -0.00087
F2 0.00000 0.00019 -0.00282
F3 -0.00554 0.00397 -0.01396
F4 -0.00052 -0.00040 -0.00056
F5 -0.00012 0.00068 -0.00164
F6 -0.00021 0.00051 0.00236
F7 0.00040 -0.00027 0.00269
F8 0.00089 -0.00155 -0.00016
F9 0.00317 0.00135 -0.00129
F10 0.00266 0.00068 -0.01631
F11 -0.00030 0.00030 0.00287
F12 0.00009 -0.00182 -0.00033
F13 -0.00078 -0.00005 0.00407
F14 -0.01127 -0.01292 -0.04018
F15 -0.00035 -0.00118 -0.00067
F16 0.00394 0.00126 0.00256
F17 0.00269 -0.00213 -0.00443
F18 0.00044 -0.00073 0.00124
F19 0.00008 0.00058 0.00102
F20 -0.00045 -0.00053 0.00212
F21 -0.00038 -0.00004 0.00270
F22 -0.00005 0.00029 0.00049
F23 -0.00034 -0.00060 0.00142
F24 -0.00782 0.00546 -0.01626
F25 0.00103 -0.00044 -0.00265
F26 -0.00044 0.00086 0.00093
F27 0.00312 -0.00122 0.00507
F28 -0.00342 -0.00037 0.00598
F29 -0.01183 -0.01034 -0.03493
F30 -0.00016 0.00454 0.00146
F31 -0.00337 0.00092 -0.01849
F32 -0.00050 0.00048 0.00243
F33 0.00033 0.00153 0.00100
F34 0.00336 -0.00223 0.00208
F35 0.00075 0.00080 0.00420
F36 0.00007 0.00024 -0.00104
Zn1 0.00045 0.00235 -0.00046
Zn2 -0.00193 -0.00052 -0.00654
Zn3 -0.00111 0.00354 0.00289
Zn4 -0.00512 -0.00811 -0.01949
Mg1 0.00048 -0.00020 0.00055
Mg2 -0.00012 0.00014 -0.00363
Mg3 0.00102 -0.00073 0.00020
Mg4 0.06932 0.00695 0.15508
Ni1 0.00214 -0.00013 -0.00552
Ni2 -0.00055 0.00052 0.00153
Ni3 -0.03798 0.01169 0.00507
Ni4 -0.00053 -0.00003 -0.00204
Cs1 -0.00213 -0.00462 0.00377
Cs2 0.00029 0.00012 -0.00254
Cs3 -0.00046 -0.00019 -0.00196
Cs4 0.00138 0.00564 -0.00772
Cs5 0.00346 0.00656 -0.00820
Cs6 -0.00856 0.00244 0.00200
Cs7 0.00002 0.00030 -0.00232
Cs8 -0.00155 -0.00435 0.00525
Cs9 -0.00077 0.00166 0.00125
Cs10 0.00397 -0.00314 0.00076
Cs11 0.00533 -0.00605 -0.00256
Cs12 -0.00196 -0.00099 -0.00549

Ni1 moved by 0.01500 0.00000 0.00000; energy -141795.230313
F1 -0.00026 0.00043 0.00030
F2 0.00001 -0.00012 0.00002
F3 -0.00048 0.00040 0.00060
F4 -0.00001 0.00055 0.00019
F5 0.00045 -0.00001 0.00011
F6 0.02189 -0.01487 0.00360
F7 -0.00182 0.00141 0.00012
F8 -0.00091 0.00003 -0.00057
F9 -0.00060 0.00048 -0.00164
F10 0.00151 0.00044 -0.00127
F11 0.01583 0.00349 0.00805
F12 0.00089 -0.00147 -0.00052
F13 0.04797 0.01012 -0.01981
F14 -0.00101 -0.00017 0.00051
F15 0.00083 -0.00076 -0.00036
F16 -0.00387 0.00125 -0.00239
F17 -0.00006 -0.00006 -0.00107
F18 -0.00110 0.00066 -0.00023
F19 0.00130 -0.00013 -0.00086
F20 0.00022 0.00062 0.00107
F21 0.01722 -0.00976 0.00193
F22 0.00117 -0.00051 -0.00019
F23 0.00041 0.00023 0.00080
F24 -0.00008 -0.00028 0.00041
F25 -0.00005 -0.00027 -0.00034
F26 -0.00066 0.00102 -0.00082
F27 -0.00991 0.00060 -0.00222
F28 0.03767 0.00753 -0.01400
F29 -0.00097 0.00066 0.00365
F30 -0.00082 -0.00345 0.00159
F31 0.00085 0.00004 -0.00041
F32 0.02276 0.00637 0.01652
F33 -0.00106 -0.00037 0.00053
F34 -0.00165 -0.00031 -0.00134
F35 -0.00984 0.00171 -0.00140
F36 -0.00016 0.00004 -0.00041
Zn1 0.00111 0.00220 0.00609
Zn2 0.04685 -0.01544 0.02786
Zn3 0.00079 -0.00027 0.00016
Zn4 0.01933 0.00401 -0.00789
Mg1 -0.00111 0.00070 -0.00017
Mg2 0.00121 -0.00449 0.00089
Mg3 -0.00113 0.00114 -0.00087
Mg4 -0.00071 -0.00050 -0.00108
Ni1 -0.21646 0.00634 -0.01487
Ni2 -0.00008 0.00023 0.00062
Ni3 0.00100 -0.00012 0.00144
Ni4 0.00158 -0.00105 0.00005
Cs1 0.00015 -0.00014 0.00025
Cs2 -0.00028 0.00667 0.00088
Cs3 0.00149 -0.00183 0.00041
Cs4 0.00164 -0.00424 -0.00435
Cs5 -0.00005 -0.00476 -0.00503
Cs6 0.00100 0.00042 0.00219
Cs7 0.00147 0.00620 0.00078
Cs8 0.00025 0.00027 -0.00009
Cs9 0.00036 0.00006 0.00042
Cs10 -0.00336 -0.00007 0.00027
Cs11 -0.00341 0.00114 -0.00214
Cs12 0.01269 -0.00200 0.00399

Ni1 moved by -0.01500 0.00000 0.00000; energy -141795.230282
F1 0.00042 -0.00050 -0.00044
F2 0.00005 0.00025 -0.00011
F3 0.00051 -0.00011 -0.00067
F4 -0.00005 -0.00051 -0.00037
F5 -0.00033 0.00029 0.00009
F6 -0.02261 0.01615 -0.00366
F7 0.00166 -0.00134 0.00038
F8 0.00069 -0.00010 0.00047
F9 0.00043 -0.00050 0.00117
F10 -0.00099 -0.00029 0.00047
F11 -0.01625 -0.00359 -0.00829
F12 -0.00066 0.00134 0.00031
F13 -0.05477 -0.01134 0.02261
F14 0.00122 0.00002 -0.00104
F15 -0.00085 0.00036 0.00036
F16 0.00377 -0.00176 0.00337
F17 0.00013 -0.00004 0.00029
F18 0.00093 -0.00079 0.00021
F19 -0.00096 0.00018 0.00060
F20 -0.00038 -0.00046 -0.00037
F21 -0.01762 0.00923 -0.00186
F22 -0.00090 0.00058 0.00028
F23 -0.00034 -0.00025 -0.00051
F24 0.00014 0.00019 -0.00075
F25 -0.00014 0.00030 -0.00037
F26 0.00060 -0.00082 0.00086
F27 0.00975 -0.00030 0.00262
F28 -0.03437 -0.00626 0.01193
F29 0.00127 -0.00084 -0.00351
F30 0.00136 0.00318 -0.00122
F31 -0.00040 0.00021 -0.00050
F32 -0.02358 -0.00655 -0.01722
F33 0.00109 0.00041 -0.00062
F34 0.00172 0.00055 0.00055
F35 0.00966 -0.00176 0.00201
F36 -0.00008 0.00011 0.00016
Zn1 -0.00120 -0.00223 -0.00509
Zn2 -0.04680 0.01569 -0.02992
Zn3 -0.00083 0.00013 0.00040
Zn4 -0.01946 -0.00379 0.00675
Mg1 0.00117 -0.00085 0.00045
Mg2 -0.00133 0.00462 -0.00142
Mg3 0.00114 -0.00089 0.00058
Mg4 0.00039 0.00018 0.00223
Ni1 0.22127 -0.00730 0.01654
Ni2 0.00013 -0.00045 -0.00034
Ni3 -0.00150 -0.00007 0.00005
Ni4 -0.00175 0.00101 -0.00037
Cs1 0.00001 0.00008 0.00001
Cs2 0.00036 -0.00633 -0.00086
Cs3 -0.00157 0.00189 -0.00087
Cs4 -0.00153 0.00436 0.00468
Cs5 -0.00008 0.00448 0.00489
Cs6 -0.00121 -0.00034 -0.00202
Cs7 -0.00139 -0.00632 -0.00110
Cs8 -0.00021 0.00001 0.00018
Cs9 -0.00026 -0.00001 -0.00005
Cs10 0.00370 0.00003 -0.00035
Cs11 0.00352 -0.00133 0.00238
Cs12 -0.01269 0.00219 -0.00401

Ni1 moved by 0.00323 0.01465 0.00000; energy -141795.230578
F1 0.00011 -0.00144 -0.00002
F2 -0.00015 -0.00108 0.00042
F3 -0.00009 0.00062 -0.00015
F4 0.00029 -0.00150 0.00041
F5 0.00020 -0.00110 0.00030
F6 -0.00431 0.05213 -0.00611
F7 0.00288 -0.00306 0.00077
F8 -0.00009 -0.00141 -0.00099
F9 -0.00114 0.00266 -0.00167
F10 0.00165 0.00171 -0.00240
F11 0.00731 0.01957 0.01373
F12 0.00028 -0.00279 -0.00128
F13 0.01688 0.02245 -0.01002
F14 -0.00052 0.00154 0.00019
F15 -0.00054 -0.00183 -0.00116
F16 0.00053 0.00142 0.00193
F17 -0.00005 0.00031 -0.00079
F18 -0.00051 -0.00342 -0.00016
F19 -0.00147 -0.00500 0.00172
F20 -0.00014 -0.00547 -0.00152
F21 -0.00528 0.04214 -0.00578
F22 0.00010 -0.00302 0.00102
F23 0.00084 -0.00350 -0.00020
F24 0.00012 0.00048 -0.00024
F25 0.00014 -0.00075 0.00020
F26 0.00272 -0.00229 0.00288
F27 -0.00411 0.00394 -0.00100
F28 0.01594 0.01770 -0.00736
F29 -0.00010 0.00198 0.00203
F30 -0.00037 -0.00246 0.00161
F31 0.00011 0.00155 -0.00142
F32 0.00663 0.02475 0.01591
F33 -0.00082 -0.00122 0.00083
F34 -0.00175 0.00058 -0.00198
F35 -0.00092 0.00172 -0.00031
F36 -0.00004 -0.00137 0.00031
Zn1 0.00218 0.00203 0.00936
Zn2 -0.00367 -0.02628 -0.00065
Zn3 -0.00005 0.00171 0.00010
Zn4 0.00756 -0.00042 -0.00556
Mg1 0.00059 0.00411 -0.00048
Mg2 -0.00427 0.01762 -0.00349
Mg3 0.00028 0.00437 0.00005
Mg4 -0.00052 -0.00286 0.00072
Ni1 -0.03999 -0.17692 -0.00070
Ni2 0.00006 0.00245 -0.00001
Ni3 0.00069 -0.00202 0.00187
Ni4 -0.00149 0.00405 -0.00117
Cs1 0.00013 0.00005 -0.00016
Cs2 0.00639 0.01156 0.00169
Cs3 -0.00136 0.00418 -0.00098
Cs4 -0.00356 0.00048 0.00360
Cs5 -0.00468 -0.00007 0.00604
Cs6 0.00056 -0.00112 0.00170
Cs7 0.00601 0.00702 0.00194
Cs8 0.00007 0.00090 -0.00016
Cs9 0.00016 0.00177 -0.00008
Cs10 -0.00037 -0.00045 -0.00518
Cs11 0.00058 -0.00141 -0.00755
Cs12 0.00036 -0.00528 -0.00063

Ni1 moved by -0.00323 -0.01465 0.00000; energy -141795.230568
F1 0.00005 0.00136 -0.00011
F2 0.00021 0.00121 -0.00052
F3 0.00012 -0.00034 0.00007
F4 -0.00035 0.00154 -0.00060
F5 -0.00008 0.00138 -0.00009
F6 0.00189 -0.04850 0.00522
F7 -0.00307 0.00312 -0.00028
F8 -0.00012 0.00133 0.00090
F9 0.00095 -0.00267 0.00120
F10 -0.00113 -0.00156 0.00160
F11 -0.00729 -0.01950 -0.01304
F12 -0.00005 0.00268 0.00105
F13 -0.01822 -0.02226 0.01048
F14 0.00073 -0.00169 -0.00070
F15 0.00052 0.00143 0.00117
F16 -0.00062 -0.00190 -0.00099
F17 0.00012 -0.00041 0.00001
F18 0.00033 0.00329 0.00014
F19 0.00181 0.00507 -0.00200
F20 -0.00004 0.00564 0.00225
F21 0.00669 -0.04774 0.00693
F22 0.00017 0.00309 -0.00091
F23 -0.00076 0.00347 0.00049
F24 -0.00007 -0.00056 -0.00009
F25 -0.00033 0.00078 -0.00092
F26 -0.00281 0.00249 -0.00285
F27 0.00392 -0.00367 0.00136
F28 -0.01541 -0.01776 0.00728
F29 0.00041 -0.00217 -0.00192
F30 0.00090 0.00224 -0.00124
F31 0.00033 -0.00131 0.00051
F32 -0.00743 -0.02448 -0.01614
F33 0.00087 0.00123 -0.00092
F34 0.00181 -0.00032 0.00120
F35 0.00072 -0.00171 0.00093
F36 -0.00020 0.00152 -0.00056
Zn1 -0.00226 -0.00206 -0.00834
Zn2 0.00470 0.02606 -0.00067
Zn3 0.00000 -0.00185 0.00047
Zn4 -0.00777 0.00058 0.00452
Mg1 -0.00054 -0.00426 0.00078
Mg2 0.00420 -0.01759 0.00299
Mg3 -0.00026 -0.00413 -0.00037
Mg4 0.00019 0.00256 0.00044
Ni1 0.04078 0.17832 0.00040
Ni2 -0.00001 -0.00267 0.00027
Ni3 -0.00118 0.00183 -0.00038
Ni4 0.00133 -0.00409 0.00086
Cs1 0.00002 -0.00010 0.00041
Cs2 -0.00619 -0.01115 -0.00167
Cs3 0.00127 -0.00413 0.00051
Cs4 0.00364 -0.00041 -0.00329
Cs5 0.00460 -0.00015 -0.00619
Cs6 -0.00077 0.00121 -0.00152
Cs7 -0.00602 -0.00714 -0.00227
Cs8 -0.00003 -0.00063 0.00025
Cs9 -0.00005 -0.00172 0.00045
Cs10 0.00071 0.00040 0.00507
Cs11 -0.00050 0.00125 0.00785
Cs12 -0.00045 0.00554 0.00051

Ni1 moved by 0.00458 0.00127 0.01423; energy -141795.230421
F1 0.00031 -0.00052 -0.00124
F2 0.00033 0.00049 -0.00207
F3 0.00026 0.00007 -0.00274
F4 0.00015 -0.00030 -0.00050
F5 0.00044 0.00067 -0.00117
F6 0.00912 -0.00892 0.01973
F7 -0.00101 0.00056 0.00246
F8 0.00009 -0.00084 -0.00108
F9 -0.00346 0.00167 -0.00516
F10 0.00320 0.00024 -0.00619
F11 0.01466 0.01454 0.04463
F12 0.00057 -0.00519 -0.00129
F13 0.00285 -0.00051 0.02090
F14 0.00069 -0.00028 -0.00207
F15 -0.00031 -0.00181 -0.00104
F16 -0.00369 0.00248 -0.00214
F17 -0.00088 -0.00080 -0.00423
F18 -0.00030 -0.00022 0.00093
F19 0.00052 0.00064 0.00073
F20 -0.00015 -0.00012 0.00270
F21 0.00641 -0.00538 0.01637
F22 0.00060 0.00041 0.00048
F23 0.00022 -0.00055 0.00193
F24 0.00004 -0.00059 -0.00248
F25 -0.00045 0.00023 -0.00272
F26 -0.00108 0.00155 0.00013
F27 -0.00335 -0.00099 0.00148
F28 -0.00261 -0.00067 0.01744
F29 0.00040 -0.00024 -0.00259
F30 0.00026 0.00161 0.00042
F31 0.00040 0.00026 -0.00449
F32 0.01525 0.01825 0.05500
F33 0.00033 0.00093 0.00068
F34 -0.00429 -0.00132 -0.00244
F35 -0.00154 0.00144 0.00418
F36 -0.00070 0.00077 -0.00135
Zn1 0.00556 0.00859 0.02045
Zn2 0.03917 -0.01285 -0.00665
Zn3 0.00010 -0.00013 0.00383
Zn4 -0.00046 -0.00234 0.00065
Mg1 -0.00101 0.00096 -0.00028
Mg2 0.00102 -0.00309 -0.00238
Mg3 -0.00047 0.00032 -0.00053
Mg4 -0.00179 -0.00006 0.00595
Ni1 -0.07992 -0.01128 -0.18648
Ni2 0.00055 0.00000 0.00199
Ni3 0.00206 0.00019 0.00617
Ni4 0.00051 -0.00058 -0.00159
Cs1 0.00008 -0.00038 0.00225
Cs2 0.00152 0.00434 -0.00528
Cs3 0.00077 -0.00151 -0.00124
Cs4 -0.00347 0.00298 -0.00088
Cs5 -0.00493 0.00529 0.00194
Cs6 0.00183 0.00112 0.00574
Cs7 0.00199 0.00430 -0.00390
Cs8 -0.00021 0.00022 0.00262
Cs9 0.00046 0.00033 0.00188
Cs10 -0.00122 -0.00510 0.00694
Cs11 -0.00325 -0.00665 0.00764
Cs12 0.00782 -0.00222 -0.00201

Ni1 moved by -0.00458 -0.00127 -0.01423; energy -141795.230415
F1 -0.00015 0.00045 0.00110
F2 -0.00027 -0.00035 0.00198
F3 -0.00022 0.00022 0.00266
F4 -0.00021 0.00034 0.00033
F5 -0.00032 -0.00040 0.00137
F6 -0.00964 0.00945 -0.01949
F7 0.00085 -0.00051 -0.00196
F8 -0.00031 0.00078 0.00098
F9 0.00325 -0.00167 0.00468
F10 -0.00266 -0.00010 0.00537
F11 -0.01324 -0.01195 -0.03935
F12 -0.00033 0.00502 0.00107
F13 -0.00316 0.00062 -0.02092
F14 -0.00047 0.00014 0.00155
F15 0.00029 0.00142 0.00103
F16 0.00362 -0.00299 0.00310
F17 0.00095 0.00069 0.00344
F18 0.00013 0.00008 -0.00093
F19 -0.00019 -0.00059 -0.00097
F20 -0.00002 0.00028 -0.00200
F21 -0.00671 0.00510 -0.01651
F22 -0.00033 -0.00034 -0.00040
F23 -0.00015 0.00052 -0.00163
F24 0.00001 0.00050 0.00215
F25 0.00025 -0.00020 0.00200
F26 0.00100 -0.00134 -0.00008
F27 0.00320 0.00127 -0.00112
F28 0.00218 0.00053 -0.01679
F29 -0.00010 0.00005 0.00269
F30 0.00028 -0.00185 -0.00006
F31 0.00004 -0.00001 0.00359
F32 -0.01902 -0.02026 -0.06091
F33 -0.00029 -0.00091 -0.00074
F34 0.00432 0.00155 0.00166
F35 0.00134 -0.00145 -0.00358
F36 0.00046 -0.00063 0.00109
Zn1 -0.00560 -0.00853 -0.01928
Zn2 -0.03880 0.01296 0.00543
Zn3 -0.00015 -0.00001 -0.00325
Zn4 0.00020 0.00250 -0.00165
Mg1 0.00106 -0.00110 0.00053
Mg2 -0.00112 0.00323 0.00183
Mg3 0.00048 -0.00009 0.00025
Mg4 0.00146 -0.00025 -0.00478
Ni1 0.08258 0.01017 0.18698
Ni2 -0.00050 -0.00022 -0.00170
Ni3 -0.00254 -0.00038 -0.00468
Ni4 -0.00068 0.00055 0.00125
Cs1 0.00008 0.00032 -0.00199
Cs2 -0.00142 -0.00403 0.00524
Cs3 -0.00085 0.00157 0.00079
Cs4 0.00354 -0.00287 0.00116
Cs5 0.00487 -0.00556 -0.00204
Cs6 -0.00205 -0.00105 -0.00556
Cs7 -0.00193 -0.00438 0.00361
Cs8 0.00025 0.00006 -0.00252
Cs9 -0.00035 -0.00027 -0.00152
Cs10 0.00157 0.00512 -0.00706
Cs11 0.00330 0.00638 -0.00733
Cs12 -0.00784 0.00242 0.00188

Ni2 moved by 0.01500 0.00000 0.00000; energy -141795.229684
F1 -0.01447 -0.00165 0.00318
F2 -0.00304 -0.00086 -0.00503
F3 -0.00312 0.00478 -0.00208
F4 -0.00065 0.00033 0.00091
F5 0.05031 -0.02463 -0.01539
F6 0.00059 -0.00023 0.00010
F7 -0.00060 0.00038 0.00125
F8 0.04600 -0.02453 -0.01841
F9 0.00072 -0.00027 -0.00021
F10 0.00032 0.00052 -0.00053
F11 0.00005 0.00010 -0.00066
F12 0.00010 -0.00038 -0.00053
F13 -0.00026 -0.00001 -0.00020
F14 -0.00072 -0.00036 -0.00022
F15 0.04895 0.02600 0.01108
F16 -0.00068 -0.00118 0.00091
F17 0.00037 -0.00069 -0.00083
F18 -0.00069 0.00022 0.00021
F19 0.00041 -0.00025 -0.00107
F20 -0.00332 -0.00012 -0.00365
F21 -0.00017 -0.00035 -0.00041
F22 0.02289 -0.00481 0.00937
F23 0.00065 0.00011 0.00037
F24 -0.00003 0.00053 0.00033
F25 0.02164 -0.00609 0.01139
F26 0.00057 0.00020 0.00026
F27 -0.00014 0.00070 0.00063
F28 -0.00026 0.00028 0.00022
F29 -0.00017 0.00059 0.00046
F30 -0.00307 0.00371 -0.00190
F31 -0.00038 -0.00067 -0.00002
F32 0.00009 -0.00056 -0.00028
F33 -0.00063 0.00035 0.00006
F34 0.00005 0.00006 -0.00062
F35 -0.00092 -0.00038 0.00033
F36 0.04566 0.02901 0.00930
Zn1 -0.00025 0.00006 0.00108
Zn2 -0.00046 0.00059 -0.00105
Zn3 0.04386 -0.01333 0.02575
Zn4 0.00161 -0.00191 -0.00028
Mg1 0.00123 0.00057 0.00202
Mg2 0.00106 0.00054 0.00133
Mg3 0.04567 -0.01322 0.02608
Mg4 0.00153 -0.00222 0.00083
Ni1 0.00027 0.00011 0.00047
Ni2 -0.30076 0.02289 -0.04245
Ni3 -0.00108 0.00041 0.00034
Ni4 -0.00062 -0.00017 -0.00132
Cs1 0.00412 0.00385 -0.00738
Cs2 0.00045 -0.00061 0.00160
Cs3 0.00354 0.00389 -0.00777
Cs4 0.00003 0.00009 -0.00011
Cs5 0.00569 -0.00027 -0.00029
Cs6 -0.00474 -0.00112 -0.00031
Cs7 -0.00446 0.00099 0.00093
Cs8 0.00583 0.00025 -0.00005
Cs9 -0.00446 0.00104 0.00099
Cs10 -0.00430 -0.00147 -0.00032
Cs11 0.00031 -0.00096 0.00193
Cs12 -0.00009 0.00014 -0.00031

Ni2 moved by -0.01500 0.00000 0.00000; energy -141795.229685
F1 0.01462 0.00157 -0.00332
F2 0.00310 0.00100 0.00497
F3 0.00315 -0.00452 0.00201
F4 0.00059 -0.00028 -0.00108
F5 -0.04653 0.02192 0.01374
F6 -0.00093 0.00037 0.00018
F7 0.00043 -0.00033 -0.00076
F8 -0.04971 0.02748 0.02033
F9 -0.00090 0.00026 -0.00024
F10 0.00019 -0.00037 -0.00027
F11 -0.00029 -0.00035 0.00011
F12 0.00012 0.00025 0.00031
F13 -0.00030 0.00008 0.00043
F14 0.00093 0.00022 -0.00030
F15 -0.04543 -0.02323 -0.00971
F16 0.00060 0.00070 0.00004
F17 -0.00029 0.00058 0.00006
F18 0.00053 -0.00036 -0.00022
F19 -0.00007 0.00032 0.00081
F20 0.00316 0.00029 0.00433
F21 -0.00006 0.00011 0.00043
F22 -0.02267 0.00472 -0.00900
F23 -0.00059 -0.00013 -0.00007
F24 0.00008 -0.00061 -0.00067
F25 -0.02169 0.00630 -0.01241
F26 -0.00063 -0.00001 -0.00022
F27 -0.00005 -0.00041 -0.00027
F28 -0.00029 -0.00049 0.00044
F29 0.00047 -0.00078 -0.00035
F30 0.00361 -0.00393 0.00225
F31 0.00084 0.00092 -0.00089
F32 -0.00052 0.00079 0.00080
F33 0.00067 -0.00032 -0.00014
F34 -0.00001 0.00017 -0.00015
F35 0.00072 0.00037 0.00028
F36 -0.04936 -0.03224 -0.01088
Zn1 0.00020 -0.00007 -0.00002
Zn2 0.00124 -0.00068 -0.00039
Zn3 -0.04458 0.01348 -0.02573
Zn4 -0.00177 0.00207 -0.00078
Mg1 -0.00115 -0.00073 -0.00175
Mg2 -0.00117 -0.00044 -0.00185
Mg3 -0.04489 0.01316 -0.02578
Mg4 -0.00183 0.00192 0.00034
Ni1 0.00048 -0.00001 -0.00071
Ni2 0.30040 -0.02295 0.04253
Ni3 0.00058 -0.00060 0.00115
Ni4 0.00045 0.00013 0.00099
Cs1 -0.00393 -0.00388 0.00759
Cs2 -0.00035 0.00093 -0.00161
Cs3 -0.00366 -0.00386 0.00736
Cs4 0.00007 0.00000 0.00043
Cs5 -0.00579 0.00003 0.00017
Cs6 0.00451 0.00117 0.00049
Cs7 0.00453 -0.00110 -0.00126
Cs8 -0.00578 0.00001 0.00014
Cs9 0.00455 -0.00096 -0.00061
Cs10 0.00466 0.00148 0.00024
Cs11 -0.00022 0.00075 -0.00166
Cs12 -0.00001 0.00009 0.00019

Ni2 moved by 0.00323 0.01465 0.00000; energy -141795.230427
F1 -0.00253 0.00501 0.00153
F2 -0.00049 0.00292 -0.00174
F3 0.00163 -0.00119 0.00115
F4 0.00022 0.00126 -0.00090
F5 -0.01272 0.03083 0.00968
F6 -0.00050 -0.00185 0.00116
F7 0.00014 0.00128 -0.00057
F8 -0.01312 0.03124 0.01213
F9 -0.00048 -0.00190 0.00085
F10 0.00046 -0.00169 0.00025
F11 -0.00020 -0.00098 -0.00007
F12 -0.00013 -0.00055 -0.00057
F13 -0.00036 -0.00110 0.00023
F14 0.00031 -0.00133 0.00001
F15 0.03778 0.04933 0.01106
F16 -0.00080 -0.00322 0.00110
F17 -0.00045 -0.00301 -0.00114
F18 0.00007 0.00103 -0.00015
F19 -0.00007 0.00133 -0.00087
F20 -0.00059 0.00330 -0.00137
F21 -0.00034 -0.00064 -0.00046
F22 -0.00014 0.02773 -0.01934
F23 0.00006 0.00120 0.00055
F24 -0.00009 -0.00231 -0.00104
F25 0.00102 0.02808 -0.02238
F26 -0.00001 0.00130 0.00038
F27 0.00003 -0.00241 -0.00060
F28 -0.00016 -0.00178 0.00095
F29 0.00112 -0.00279 -0.00029
F30 0.00203 -0.00161 0.00143
F31 -0.00047 -0.00282 0.00020
F32 -0.00068 -0.00284 -0.00060
F33 0.00019 0.00113 -0.00020
F34 -0.00004 -0.00105 -0.00018
F35 0.00006 -0.00126 0.00058
F36 0.03270 0.05163 0.00868
Zn1 0.00027 0.00265 0.00035
Zn2 0.00075 0.00361 -0.00083
Zn3 -0.00400 -0.02431 0.00006
Zn4 -0.00088 0.00425 -0.00117
Mg1 0.00038 -0.00189 0.00109
Mg2 0.00032 -0.00177 0.00075
Mg3 -0.00373 -0.02282 -0.00027
Mg4 -0.00093 0.00362 -0.00003
Ni1 0.00069 0.00254 -0.00020
Ni2 -0.04236 -0.19686 -0.00017
Ni3 0.00017 0.00322 0.00054
Ni4 -0.00038 -0.00223 0.00015
Cs1 0.00406 -0.00175 -0.00493
Cs2 -0.00044 0.00053 -0.00143
Cs3 0.00404 -0.00163 -0.00530
Cs4 -0.00004 0.00085 0.00010
Cs5 0.00109 0.00201 0.00138
Cs6 -0.00111 0.01277 -0.00158
Cs7 -0.00059 -0.00047 0.00659
Cs8 0.00094 0.00217 0.00145
Cs9 -0.00048 -0.00026 0.00682
Cs10 -0.00070 0.01241 -0.00148
Cs11 -0.00044 0.00018 -0.00124
Cs12 -0.00014 0.00091 -0.00013

Ni2 moved by -0.00323 -0.01465 0.00000; energy -141795.230429
F1 0.00266 -0.00509 -0.00165
F2 0.00054 -0.00281 0.00161
F3 -0.00161 0.00153 -0.00124
F4 -0.00028 -0.00121 0.00073
F5 0.01371 -0.03075 -0.00979
F6 0.00017 0.00199 -0.00090
F7 -0.00031 -0.00123 0.00107
F8 0.01200 -0.03108 -0.01188
F9 0.00030 0.00190 -0.00130
F10 0.00006 0.00183 -0.00105
F11 -0.00005 0.00073 -0.00049
F12 0.00036 0.00041 0.00035
F13 -0.00020 0.00117 -0.00001
F14 -0.00011 0.00120 -0.00053
F15 -0.03393 -0.04719 -0.00969
F16 0.00074 0.00273 -0.00016
F17 0.00054 0.00290 0.00039
F18 -0.00024 -0.00118 0.00014
F19 0.00041 -0.00127 0.00061
F20 0.00043 -0.00312 0.00208
F21 0.00010 0.00040 0.00048
F22 0.00079 -0.02778 0.02029
F23 0.00000 -0.00123 -0.00025
F24 0.00013 0.00223 0.00070
F25 -0.00160 -0.02792 0.02076
F26 -0.00006 -0.00111 -0.00035
F27 -0.00021 0.00270 0.00096
F28 -0.00040 0.00158 -0.00030
F29 -0.00082 0.00260 0.00040
F30 -0.00149 0.00134 -0.00106
F31 0.00090 0.00309 -0.00110
F32 0.00024 0.00307 0.00110
F33 -0.00016 -0.00109 0.00011
F34 0.00008 0.00128 -0.00058
F35 -0.00026 0.00124 0.00002
F36 -0.03694 -0.05423 -0.01032
Zn1 -0.00032 -0.00266 0.00069
Zn2 0.00002 -0.00370 -0.00059
Zn3 0.00415 0.02419 0.00059
Zn4 0.00071 -0.00406 0.00013
Mg1 -0.00030 0.00174 -0.00081
Mg2 -0.00043 0.00186 -0.00128
Mg3 0.00358 0.02304 -0.00010
Mg4 0.00063 -0.00395 0.00119
Ni1 0.00006 -0.00245 -0.00002
Ni2 0.04257 0.19679 0.00048
Ni3 -0.00066 -0.00342 0.00092
Ni4 0.00022 0.00220 -0.00047
Cs1 -0.00387 0.00167 0.00518
Cs2 0.00055 -0.00020 0.00142
Cs3 -0.00416 0.00172 0.00484
Cs4 0.00015 -0.00075 0.00021
Cs5 -0.00118 -0.00228 -0.00150
Cs6 0.00084 -0.01254 0.00174
Cs7 0.00065 0.00036 -0.00688
Cs8 -0.00091 -0.00188 -0.00135
Cs9 0.00057 0.00034 -0.00649
Cs10 0.00109 -0.01257 0.00141
Cs11 0.00052 -0.00039 0.00152
Cs12 0.00004 -0.00068 0.00001

Ni2 moved by 0.00458 0.00127 0.01423; energy -141795.230068
F1 -0.00535 0.00088 0.00533
F2 -0.00368 -0.00164 -0.00467
F3 -0.00241 0.00401 0.00176
F4 0.00043 -0.00006 -0.00227
F5 -0.00252 0.00924 0.02476
F6 0.00027 0.00133 -0.00045
F7 0.00044 -0.00005 -0.00187
F8 -0.00126 0.00880 0.02468
F9 0.00030 0.00125 -0.00082
F10 0.00032 0.00041 -0.00053
F11 -0.00008 0.00017 -0.00236
F12 -0.00036 -0.00085 -0.00187
F13 -0.00057 -0.00058 -0.00162
F14 -0.00018 0.00058 -0.00079
F15 0.02733 0.01905 0.02467
F16 -0.00033 -0.00035 0.00232
F17 0.00008 -0.00135 -0.00013
F18 -0.00026 -0.00013 -0.00271
F19 -0.00020 -0.00011 -0.00368
F20 -0.00408 -0.00113 -0.00332
F21 -0.00064 -0.00081 -0.00172
F22 0.01754 -0.02170 0.06138
F23 0.00106 -0.00015 -0.00294
F24 0.00022 -0.00104 0.00033
F25 0.01164 -0.02111 0.06000
F26 0.00095 -0.00004 -0.00301
F27 0.00015 -0.00101 0.00069
F28 -0.00026 0.00020 0.00024
F29 0.00003 0.00005 0.00203
F30 -0.00235 0.00324 0.00224
F31 -0.00001 0.00014 0.00132
F32 -0.00021 -0.00123 0.00042
F33 -0.00016 -0.00002 -0.00283
F34 -0.00024 -0.00051 -0.00206
F35 -0.00038 0.00062 -0.00020
F36 0.02597 0.02193 0.02346
Zn1 0.00035 0.00000 0.00255
Zn2 -0.00015 0.00039 -0.00104
Zn3 0.03755 -0.01157 -0.00545
Zn4 0.00059 -0.00122 -0.00202
Mg1 0.00123 0.00091 0.00588
Mg2 0.00115 0.00097 0.00525
Mg3 0.03862 -0.01124 -0.00449
Mg4 0.00053 -0.00152 -0.00078
Ni1 0.00083 0.00005 0.00175
Ni2 -0.13020 -0.00191 -0.22103
Ni3 -0.00074 0.00029 0.00042
Ni4 -0.00145 0.00031 0.00398
Cs1 -0.00429 -0.00241 0.00006
Cs2 0.00143 -0.00186 0.00432
Cs3 -0.00494 -0.00230 -0.00040
Cs4 -0.00032 0.00010 0.00200
Cs5 0.00196 0.00133 -0.00115
Cs6 -0.00189 -0.00110 -0.00482
Cs7 -0.00142 0.00704 0.00936
Cs8 0.00192 0.00189 -0.00090
Cs9 -0.00134 0.00695 0.00935
Cs10 -0.00149 -0.00125 -0.00496
Cs11 0.00130 -0.00207 0.00453
Cs12 -0.00040 0.00017 0.00176

Ni2 moved by -0.00458 -0.00127 -0.01423; energy -141795.230064
F1 0.00550 -0.00095 -0.00546
F2 0.00376 0.00178 0.00457
F3 0.00244 -0.00371 -0.00185
F4 -0.00050 0.00011 0.00209
F5 0.00252 -0.00884 -0.02431
F6 -0.00060 -0.00119 0.00072
F7 -0.00061 0.00010 0.00237
F8 0.00109 -0.00894 -0.02498
F9 -0.00048 -0.00126 0.00036
F10 0.00020 -0.00027 -0.00028
F11 -0.00017 -0.00042 0.00181
F12 0.00059 0.00072 0.00164
F13 0.00001 0.00063 0.00185
F14 0.00039 -0.00072 0.00027
F15 -0.02567 -0.01811 -0.02439
F16 0.00026 -0.00014 -0.00136
F17 0.00001 0.00124 -0.00065
F18 0.00010 -0.00001 0.00271
F19 0.00054 0.00017 0.00342
F20 0.00389 0.00130 0.00403
F21 0.00040 0.00056 0.00174
F22 -0.01552 0.01863 -0.05601
F23 -0.00099 0.00013 0.00322
F24 -0.00018 0.00097 -0.00068
F25 -0.01342 0.02440 -0.06617
F26 -0.00103 0.00023 0.00305
F27 -0.00032 0.00129 -0.00031
F28 -0.00029 -0.00040 0.00042
F29 0.00027 -0.00024 -0.00191
F30 0.00288 -0.00347 -0.00186
F31 0.00046 0.00012 -0.00223
F32 -0.00023 0.00145 0.00011
F33 0.00021 0.00005 0.00274
F34 0.00028 0.00075 0.00129
F35 0.00018 -0.00064 0.00081
F36 -0.02784 -0.02319 -0.02393
Zn1 -0.00041 -0.00002 -0.00148
Zn2 0.00092 -0.00047 -0.00042
Zn3 -0.03799 0.01155 0.00620
Zn4 -0.00075 0.00139 0.00095
Mg1 -0.00117 -0.00107 -0.00559
Mg2 -0.00125 -0.00086 -0.00578
Mg3 -0.03815 0.01135 0.00406
Mg4 -0.00083 0.00120 0.00196
Ni1 -0.00008 0.00005 -0.00200
Ni2 0.13008 0.00160 0.22133
Ni3 0.00025 -0.00049 0.00108
Ni4 0.00128 -0.00035 -0.00430
Cs1 0.00448 0.00235 0.00024
Cs2 -0.00132 0.00216 -0.00432
Cs3 0.00481 0.00236 -0.00011
Cs4 0.00042 -0.00001 -0.00168
Cs5 -0.00205 -0.00159 0.00100
Cs6 0.00166 0.00115 0.00501
Cs7 0.00149 -0.00705 -0.00957
Cs8 -0.00188 -0.00161 0.00101
Cs9 0.00143 -0.00698 -0.00909
Cs10 0.00185 0.00126 0.00486
Cs11 -0.00122 0.00188 -0.00426
Cs12 0.00030 0.00007 -0.00188

Ni3 moved by 0.01500 0.00000 0.00000; energy -141795.229669
F1 0.00006 0.00034 -0.00017
F2 -0.00028 0.00074 0.00035
F3 -0.00332 0.00395 -0.00214
F4 -0.00065 -0.00079 0.00033
F5 0.00040 -0.00051 -0.00038
F6 -0.00084 0.00052 0.00026
F7 -0.00008 -0.00005 0.00002
F8 -0.00088 -0.00046 -0.00005
F9 0.04655 0.02976 0.00932
F10 -0.01424 -0.00156 0.00269
F11 -0.00326 -0.00129 -0.00554
F12 -0.00300 0.00451 -0.00217
F13 -0.00107 0.00034 0.00121
F14 0.04952 -0.02453 -0.01587
F15 0.00078 -0.00049 -0.00004
F16 -0.00075 0.00010 0.00155
F17 0.04534 -0.02416 -0.01882
F18 0.00073 -0.00032 0.00001
F19 0.00019 0.00047 -0.00024
F20 0.00012 0.00033 0.00003
F21 -0.00009 -0.00044 -0.00034
F22 0.00012 -0.00006 -0.00023
F23 -0.00080 -0.00033 0.00020
F24 0.04947 0.02650 0.01090
F25 -0.00073 -0.00092 0.00006
F26 0.00031 -0.00052 -0.00037
F27 -0.00075 0.00052 0.00037
F28 0.00012 -0.00028 -0.00061
F29 -0.00315 -0.00053 -0.00432
F30 0.00024 -0.00038 -0.00022
F31 0.02302 -0.00497 0.00925
F32 0.00030 0.00019 0.00035
F33 -0.00004 0.00059 0.00046
F34 0.02171 -0.00629 0.01180
F35 0.00051 0.00012 0.00060
F36 -0.00015 0.00063 0.00031
Zn1 0.04448 -0.01348 0.02615
Zn2 0.00001 -0.00026 -0.00193
Zn3 0.00166 -0.00203 0.00054
Zn4 0.00112 0.00066 0.00131
Mg1 0.00171 -0.00211 0.00039
Mg2 -0.00028 0.00008 0.00022
Mg3 -0.00013 0.00015 0.00042
Mg4 0.04633 -0.01390 0.02684
Ni1 0.00163 0.00073 0.00183
Ni2 -0.00081 0.00050 -0.00017
Ni3 -0.30239 0.02199 -0.04292
Ni4 -0.00092 0.00052 -0.00057
Cs1 -0.00437 -0.00139 -0.00011
Cs2 0.00036 -0.00064 0.00180
Cs3 -0.00008 0.00007 -0.00050
Cs4 0.00413 0.00401 -0.00741
Cs5 0.00036 -0.00084 0.00157
Cs6 0.00346 0.00400 -0.00740
Cs7 0.00004 0.00002 -0.00044
Cs8 0.00574 -0.00003 -0.00015
Cs9 -0.00454 -0.00105 -0.00022
Cs10 -0.00424 0.00106 0.00115
Cs11 0.00577 0.00001 0.00006
Cs12 -0.00443 0.00122 0.00097

Ni3 moved by -0.01500 0.00000 0.00000; energy -141795.229679
F1 0.00009 -0.00042 0.00004
F2 0.00034 -0.00061 -0.00046
F3 0.00336 -0.00361 0.00205
F4 0.00059 0.00083 -0.00050
F5 -0.00028 0.00080 0.00058
F6 0.00051 -0.00038 0.00002
F7 -0.00009 0.00010 0.00048
F8 0.00067 0.00038 -0.00004
F9 -0.05026 -0.03320 -0.01110
F10 0.01477 0.00171 -0.00350
F11 0.00301 0.00106 0.00504
F12 0.00323 -0.00469 0.00197
F13 0.00052 -0.00027 -0.00098
F14 -0.04572 0.02143 0.01350
F15 -0.00082 0.00010 0.00004
F16 0.00067 -0.00059 -0.00060
F17 -0.04868 0.02705 0.02006
F18 -0.00089 0.00017 -0.00002
F19 0.00015 -0.00041 -0.00002
F20 -0.00029 -0.00016 0.00068
F21 -0.00014 0.00021 0.00036
F22 0.00013 0.00012 0.00032
F23 0.00086 0.00029 0.00009
F24 -0.04583 -0.02338 -0.00988
F25 0.00055 0.00096 -0.00077
F26 -0.00038 0.00071 0.00040
F27 0.00057 -0.00024 -0.00001
F28 -0.00068 0.00008 0.00127
F29 0.00346 0.00034 0.00440
F30 0.00029 0.00014 0.00058
F31 -0.02262 0.00508 -0.00986
F32 -0.00074 0.00003 0.00017
F33 0.00008 -0.00056 -0.00055
F34 -0.02154 0.00669 -0.01290
F35 -0.00071 -0.00014 0.00001
F36 -0.00007 -0.00049 -0.00056
Zn1 -0.04522 0.01377 -0.02565
Zn2 0.00076 0.00018 0.00049
Zn3 -0.00170 0.00188 0.00003
Zn4 -0.00128 -0.00048 -0.00235
Mg1 -0.00164 0.00198 -0.00011
Mg2 0.00017 0.00001 -0.00074
Mg3 0.00016 0.00009 -0.00071
Mg4 -0.04586 0.01327 -0.02508
Ni1 -0.00088 -0.00064 -0.00209
Ni2 0.00086 -0.00072 0.00045
Ni3 0.30150 -0.02199 0.04421
Ni4 0.00075 -0.00055 0.00025
Cs1 0.00455 0.00137 0.00038
Cs2 -0.00024 0.00096 -0.00181
Cs3 -0.00003 0.00000 0.00002
Cs4 -0.00403 -0.00388 0.00767
Cs5 -0.00046 0.00059 -0.00171
Cs6 -0.00371 -0.00395 0.00764
Cs7 0.00004 -0.00011 0.00013
Cs8 -0.00570 0.00032 0.00025
Cs9 0.00462 0.00107 0.00057
Cs10 0.00460 -0.00111 -0.00127
Cs11 -0.00569 -0.00023 0.00021
Cs12 0.00433 -0.00096 -0.00106

Ni3 moved by 0.00323 0.01465 0.00000; energy -141795.230417
F1 0.00029 -0.00175 0.00049
F2 0.00100 -0.00264 -0.00041
F3 0.00179 -0.00134 0.00121
F4 -0.00071 -0.00293 0.00056
F5 -0.00031 -0.00284 -0.00059
F6 -0.00015 0.00136 -0.00006
F7 -0.00008 -0.00118 0.00046
F8 0.00011 -0.00127 0.00022
F9 0.03363 0.05224 0.00875
F10 -0.00237 0.00512 0.00114
F11 -0.00067 0.00262 -0.00195
F12 0.00175 -0.00144 0.00109
F13 0.00003 0.00122 -0.00068
F14 -0.01244 0.03065 0.00946
F15 -0.00056 -0.00195 0.00095
F16 0.00027 0.00099 -0.00034
F17 -0.01267 0.03114 0.01188
F18 -0.00063 -0.00180 0.00100
F19 0.00047 -0.00174 0.00045
F20 -0.00013 -0.00083 0.00069
F21 -0.00043 -0.00033 -0.00048
F22 0.00015 -0.00116 0.00022
F23 0.00024 -0.00128 0.00043
F24 0.03828 0.04968 0.01089
F25 -0.00083 -0.00289 0.00024
F26 -0.00043 -0.00287 -0.00055
F27 -0.00008 0.00145 0.00000
F28 -0.00033 0.00117 -0.00047
F29 -0.00038 0.00300 -0.00172
F30 -0.00003 -0.00036 -0.00032
F31 -0.00024 0.02806 -0.02027
F32 -0.00017 0.00126 0.00069
F33 -0.00008 -0.00226 -0.00091
F34 0.00097 0.02846 -0.02295
F35 -0.00003 0.00119 0.00073
F36 0.00001 -0.00242 -0.00091
Zn1 -0.00423 -0.02436 0.00023
Zn2 0.00012 -0.00242 -0.00040
Zn3 -0.00086 0.00408 -0.00034
Zn4 0.00023 -0.00185 0.00056
Mg1 -0.00077 0.00372 -0.00045
Mg2 0.00017 0.00249 -0.00050
Mg3 0.00028 0.00258 -0.00032
Mg4 -0.00420 -0.02317 0.00034
Ni1 0.00062 -0.00172 0.00078
Ni2 0.00034 0.00323 0.00003
Ni3 -0.04381 -0.19784 0.00140
Ni4 0.00035 0.00335 -0.00035
Cs1 -0.00073 0.01239 -0.00131
Cs2 -0.00046 0.00035 -0.00139
Cs3 -0.00013 0.00083 -0.00033
Cs4 0.00408 -0.00167 -0.00496
Cs5 -0.00057 0.00015 -0.00151
Cs6 0.00403 -0.00152 -0.00501
Cs7 -0.00004 0.00076 -0.00023
Cs8 0.00115 0.00227 0.00147
Cs9 -0.00091 0.01271 -0.00135
Cs10 -0.00039 -0.00038 0.00665
Cs11 0.00096 0.00191 0.00156
Cs12 -0.00044 -0.00019 0.00651

Ni3 moved by -0.00323 -0.01465 0.00000; energy -141795.230421
F1 -0.00016 0.00168 -0.00063
F2 -0.00095 0.00277 0.00031
F3 -0.00175 0.00162 -0.00128
F4 0.00063 0.00299 -0.00072
F5 0.00042 0.00313 0.00077
F6 -0.00019 -0.00122 0.00033
F7 -0.00009 0.00122 0.00005
F8 -0.00031 0.00118 -0.00031
F9 -0.03789 -0.05501 -0.01059
F10 0.00287 -0.00498 -0.00194
F11 0.00042 -0.00288 0.00139
F12 -0.00153 0.00134 -0.00131
F13 -0.00059 -0.00115 0.00091
F14 0.01353 -0.03100 -0.01030
F15 0.00053 0.00155 -0.00096
F16 -0.00034 -0.00148 0.00129
F17 0.01185 -0.03100 -0.01230
F18 0.00047 0.00165 -0.00100
F19 -0.00012 0.00180 -0.00071
F20 -0.00003 0.00101 0.00002
F21 0.00019 0.00008 0.00049
F22 0.00011 0.00123 -0.00014
F23 -0.00018 0.00126 -0.00013
F24 -0.03433 -0.04723 -0.00988
F25 0.00068 0.00292 -0.00096
F26 0.00036 0.00306 0.00060
F27 -0.00010 -0.00117 0.00037
F28 -0.00023 -0.00138 0.00113
F29 0.00069 -0.00318 0.00184
F30 0.00056 0.00012 0.00068
F31 0.00109 -0.02791 0.02023
F32 -0.00026 -0.00103 -0.00017
F33 0.00011 0.00229 0.00084
F34 -0.00134 -0.02811 0.02126
F35 -0.00017 -0.00120 -0.00012
F36 -0.00022 0.00256 0.00065
Zn1 0.00438 0.02436 0.00091
Zn2 0.00065 0.00234 -0.00104
Zn3 0.00081 -0.00421 0.00092
Zn4 -0.00039 0.00202 -0.00162
Mg1 0.00085 -0.00388 0.00073
Mg2 -0.00029 -0.00239 -0.00004
Mg3 -0.00024 -0.00235 0.00004
Mg4 0.00371 0.02285 0.00075
Ni1 0.00013 0.00182 -0.00101
Ni2 -0.00030 -0.00345 0.00026
Ni3 0.04352 0.19783 0.00014
Ni4 -0.00051 -0.00339 0.00001
Cs1 0.00094 -0.01257 0.00160
Cs2 0.00058 -0.00004 0.00139
Cs3 0.00002 -0.00077 -0.00015
Cs4 -0.00398 0.00174 0.00526
Cs5 0.00048 -0.00039 0.00137
Cs6 -0.00427 0.00164 0.00521
Cs7 0.00012 -0.00085 -0.00007
Cs8 -0.00110 -0.00201 -0.00137
Cs9 0.00097 -0.01252 0.00168
Cs10 0.00074 0.00032 -0.00672
Cs11 -0.00089 -0.00210 -0.00130
Cs12 0.00035 0.00045 -0.00664

Ni3 moved by 0.00458 0.00127 0.01423; energy -141795.230063
F1 0.00001 0.00027 -0.00015
F2 -0.00009 0.00020 0.00192
F3 -0.00262 0.00346 0.00199
F4 -0.00027 0.00004 0.00167
F5 0.00012 -0.00113 0.00039
F6 -0.00041 0.00020 -0.00250
F7 -0.00037 -0.00057 -0.00145
F8 -0.00033 0.00054 -0.00057
F9 0.02641 0.02228 0.02333
F10 -0.00506 0.00097 0.00480
F11 -0.00392 -0.00219 -0.00540
F12 -0.00231 0.00372 0.00166
F13 0.00029 -0.00006 -0.00186
F14 -0.00263 0.00922 0.02460
F15 0.00049 0.00094 -0.00061
F16 0.00061 -0.00033 -0.00158
F17 -0.00118 0.00890 0.02444
F18 0.00042 0.00107 -0.00058
F19 0.00016 0.00038 -0.00024
F20 0.00006 0.00062 -0.00136
F21 -0.00056 -0.00078 -0.00162
F22 -0.00014 -0.00060 -0.00165
F23 -0.00025 0.00063 -0.00039
F24 0.02746 0.01928 0.02438
F25 -0.00040 -0.00005 0.00140
F26 0.00004 -0.00116 0.00034
F27 -0.00033 0.00019 -0.00249
F28 -0.00018 -0.00005 -0.00310
F29 -0.00390 -0.00164 -0.00418
F30 -0.00021 -0.00077 -0.00151
F31 0.01794 -0.02217 0.06175
F32 0.00041 -0.00014 -0.00320
F33 0.00020 -0.00094 0.00043
F34 0.01191 -0.02169 0.06095
F35 0.00061 -0.00021 -0.00301
F36 0.00018 -0.00099 0.00036
Zn1 0.03770 -0.01155 -0.00531
Zn2 -0.00079 0.00025 0.00372
Zn3 0.00064 -0.00134 -0.00118
Zn4 0.00104 0.00110 0.00546
Mg1 0.00072 -0.00141 -0.00120
Mg2 0.00026 -0.00003 0.00155
Mg3 0.00039 0.00002 0.00170
Mg4 0.03859 -0.01167 -0.00406
Ni1 0.00141 0.00103 0.00564
Ni2 -0.00057 0.00026 -0.00016
Ni3 -0.13198 -0.00111 -0.22173
Ni4 -0.00063 0.00034 -0.00049
Cs1 -0.00154 -0.00117 -0.00474
Cs2 0.00137 -0.00169 0.00439
Cs3 -0.00040 0.00009 0.00158
Cs4 -0.00437 -0.00233 0.00004
Cs5 0.00134 -0.00199 0.00434
Cs6 -0.00497 -0.00230 -0.00009
Cs7 -0.00030 0.00003 0.00168
Cs8 0.00198 0.00155 -0.00102
Cs9 -0.00171 -0.00101 -0.00471
Cs10 -0.00111 0.00705 0.00935
Cs11 0.00189 0.00160 -0.00077
Cs12 -0.00111 0.00691 0.00905

Ni3 moved by -0.00458 -0.00127 -0.01423; energy -141795.230045
F1 0.00013 -0.00035 0.00004
F2 0.00014 -0.00007 -0.00202
F3 0.00264 -0.00314 -0.00206
F4 0.00021 0.00001 -0.00185
F5 -0.00001 0.00141 -0.00018
F6 0.00009 -0.00006 0.00276
F7 0.00020 0.00063 0.00194
F8 0.00013 -0.00062 0.00049
F9 -0.02824 -0.02368 -0.02399
F10 0.00558 -0.00083 -0.00560
F11 0.00370 0.00195 0.00486
F12 0.00255 -0.00387 -0.00189
F13 -0.00086 0.00012 0.00208
F14 0.00275 -0.00925 -0.02486
F15 -0.00052 -0.00133 0.00062
F16 -0.00068 -0.00015 0.00253
F17 0.00129 -0.00906 -0.02542
F18 -0.00058 -0.00121 0.00057
F19 0.00019 -0.00032 -0.00003
F20 -0.00022 -0.00044 0.00207
F21 0.00033 0.00055 0.00162
F22 0.00040 0.00065 0.00173
F23 0.00032 -0.00065 0.00068
F24 -0.02574 -0.01803 -0.02446
F25 0.00023 0.00009 -0.00210
F26 -0.00011 0.00136 -0.00032
F27 0.00014 0.00009 0.00286
F28 -0.00037 -0.00016 0.00376
F29 0.00417 0.00145 0.00429
F30 0.00073 0.00052 0.00188
F31 -0.01570 0.01926 -0.05732
F32 -0.00083 0.00037 0.00371
F33 -0.00018 0.00098 -0.00052
F34 -0.01351 0.02522 -0.06723
F35 -0.00082 0.00019 0.00362
F36 -0.00039 0.00112 -0.00060
Zn1 -0.03815 0.01165 0.00654
Zn2 0.00156 -0.00033 -0.00516
Zn3 -0.00068 0.00120 0.00174
Zn4 -0.00119 -0.00092 -0.00652
Mg1 -0.00064 0.00127 0.00150
Mg2 -0.00037 0.00013 -0.00207
Mg3 -0.00035 0.00022 -0.00200
Mg4 -0.03846 0.01123 0.00508
Ni1 -0.00067 -0.00095 -0.00588
Ni2 0.00062 -0.00047 0.00042
Ni3 0.13133 0.00082 0.22323
Ni4 0.00047 -0.00038 0.00018
Cs1 0.00172 0.00116 0.00500
Cs2 -0.00126 0.00202 -0.00439
Cs3 0.00029 -0.00002 -0.00205
Cs4 0.00448 0.00243 0.00031
Cs5 -0.00144 0.00173 -0.00447
Cs6 0.00472 0.00239 0.00024
Cs7 0.00037 -0.00012 -0.00198
Cs8 -0.00194 -0.00128 0.00110
Cs9 0.00179 0.00103 0.00507
Cs10 0.00146 -0.00700 -0.00936
Cs11 -0.00182 -0.00180 0.00105
Cs12 0.00102 -0.00676 -0.00925

Ni4 moved by 0.01500 0.00000 0.00000; energy -141795.229643
F1 0.00036 -0.00027 -0.00095
F2 -0.00324 -0.00038 -0.00448
F3 0.00000 -0.00014 -0.00040
F4 0.02321 -0.00538 0.01033
F5 0.00067 0.00030 0.00040
F6 -0.00030 0.00073 0.00054
F7 0.02326 -0.00527 0.01045
F8 0.00055 0.00009 0.00027
F9 -0.00015 0.00055 0.00023
F10 0.00025 0.00045 -0.00048
F11 -0.00039 0.00043 0.00009
F12 -0.00320 0.00382 -0.00226
F13 -0.00096 -0.00096 0.00059
F14 0.00045 -0.00073 -0.00072
F15 -0.00063 0.00012 0.00024
F16 -0.00002 -0.00029 0.00018
F17 -0.00076 -0.00047 -0.00036
F18 0.04618 0.02349 0.00969
F19 -0.01317 -0.00077 0.00154
F20 -0.00334 -0.00013 -0.00373
F21 -0.00345 0.00373 -0.00213
F22 -0.00041 0.00041 0.00113
F23 0.04963 -0.02416 -0.01524
F24 0.00084 -0.00035 -0.00018
F25 -0.00078 0.00035 0.00080
F26 0.04741 -0.02205 -0.01414
F27 0.00073 -0.00022 0.00018
F28 -0.00029 0.00022 0.00026
F29 0.00034 0.00013 -0.00026
F30 0.00023 -0.00034 -0.00023
F31 0.00022 0.00004 -0.00070
F32 -0.00102 -0.00031 0.00031
F33 0.04939 0.02655 0.01080
F34 -0.00068 -0.00083 0.00009
F35 0.00023 -0.00071 -0.00022
F36 -0.00076 0.00051 0.00008
Zn1 0.00171 -0.00199 0.00079
Zn2 -0.00045 0.00065 -0.00108
Zn3 0.00120 0.00052 0.00206
Zn4 -0.00023 0.00016 0.00003
Mg1 0.04583 -0.01344 0.02600
Mg2 0.04441 -0.01298 0.02508
Mg3 0.00119 0.00057 0.00142
Mg4 -0.00031 -0.00010 0.00110
Ni1 0.00204 -0.00176 0.00014
Ni2 -0.00051 -0.00030 -0.00111
Ni3 -0.00108 0.00052 0.00038
Ni4 -0.30593 0.02417 -0.04523
Cs1 -0.00441 0.00103 0.00120
Cs2 0.00581 0.00012 -0.00004
Cs3 -0.00465 0.00106 0.00080
Cs4 -0.00455 -0.00129 -0.00014
Cs5 0.00036 -0.00092 0.00159
Cs6 -0.00015 0.00011 -0.00021
Cs7 0.00379 0.00396 -0.00799
Cs8 0.00044 -0.00063 0.00168
Cs9 0.00365 0.00400 -0.00754
Cs10 0.00015 0.00002 -0.00035
Cs11 0.00584 -0.00027 0.00004
Cs12 -0.00457 -0.00137 -0.00034

Ni4 moved by -0.01500 0.00000 0.00000; energy -141795.229646
F1 -0.00022 0.00019 0.00083
F2 0.00330 0.00050 0.00435
F3 0.00003 0.00045 0.00032
F4 -0.02332 0.00526 -0.01018
F5 -0.00056 -0.00001 -0.00020
F6 -0.00003 -0.00059 -0.00027
F7 -0.02337 0.00547 -0.01026
F8 -0.00075 -0.00017 -0.00035
F9 -0.00004 -0.00055 -0.00069
F10 0.00026 -0.00031 -0.00032
F11 0.00014 -0.00068 -0.00064
F12 0.00343 -0.00393 0.00203
F13 0.00041 0.00102 -0.00036
F14 -0.00024 0.00059 0.00020
F15 0.00059 -0.00051 -0.00023
F16 -0.00005 -0.00019 0.00077
F17 0.00084 0.00038 -0.00041
F18 -0.04991 -0.02684 -0.01105
F19 0.01351 0.00084 -0.00180
F20 0.00317 0.00031 0.00447
F21 0.00321 -0.00400 0.00215
F22 0.00067 -0.00034 -0.00104
F23 -0.04598 0.02120 0.01369
F24 -0.00080 0.00027 -0.00016
F25 0.00061 -0.00032 -0.00151
F26 -0.05116 0.02525 0.01607
F27 -0.00091 0.00051 0.00018
F28 -0.00026 -0.00043 0.00040
F29 -0.00004 -0.00032 0.00037
F30 0.00030 0.00010 0.00059
F31 0.00023 0.00022 -0.00021
F32 0.00059 0.00053 0.00020
F33 -0.04579 -0.02332 -0.00955
F34 0.00072 0.00107 -0.00086
F35 -0.00043 0.00069 0.00083
F36 0.00054 -0.00037 -0.00034
Zn1 -0.00176 0.00197 0.00027
Zn2 0.00122 -0.00073 -0.00036
Zn3 -0.00124 -0.00065 -0.00148
Zn4 0.00007 0.00002 -0.00109
Mg1 -0.04499 0.01300 -0.02515
Mg2 -0.04528 0.01336 -0.02618
Mg3 -0.00115 -0.00034 -0.00172
Mg4 0.00000 -0.00021 0.00007
Ni1 -0.00129 0.00186 -0.00038
Ni2 0.00056 0.00008 0.00139
Ni3 0.00059 -0.00072 0.00111
Ni4 0.30582 -0.02425 0.04485
Cs1 0.00459 -0.00110 -0.00096
Cs2 -0.00570 0.00018 0.00002
Cs3 0.00454 -0.00098 -0.00125
Cs4 0.00465 0.00142 0.00046
Cs5 -0.00045 0.00066 -0.00171
Cs6 -0.00009 -0.00002 0.00039
Cs7 -0.00370 -0.00401 0.00762
Cs8 -0.00041 0.00091 -0.00159
Cs9 -0.00358 -0.00397 0.00795
Cs10 0.00021 -0.00005 0.00026
Cs11 -0.00577 0.00008 0.00023
Cs12 0.00447 0.00157 0.00022

Ni4 moved by 0.00323 0.01465 0.00000; energy -141795.230435
F1 -0.00008 0.00127 -0.00085
F2 -0.00051 0.00317 -0.00183
F3 -0.00029 -0.00010 -0.00055
F4 -0.00062 0.02808 -0.01997
F5 0.00009 0.00137 0.00049
F6 -0.00003 -0.00253 -0.00061
F7 -0.00109 0.02833 -0.02075
F8 -0.00005 0.00115 0.00039
F9 0.00001 -0.00254 -0.00102
F10 0.00051 -0.00166 0.00018
F11 0.00081 -0.00281 -0.00076
F12 0.00187 -0.00153 0.00116
F13 -0.00107 -0.00289 0.00078
F14 -0.00028 -0.00311 -0.00091
F15 0.00014 0.00092 -0.00012
F16 -0.00010 -0.00144 0.00061
F17 0.00025 -0.00127 -0.00011
F18 0.03429 0.04758 0.00967
F19 -0.00236 0.00554 0.00137
F20 -0.00062 0.00332 -0.00140
F21 0.00166 -0.00159 0.00127
F22 0.00037 0.00130 -0.00080
F23 -0.01218 0.03056 0.00965
F24 -0.00054 -0.00180 0.00082
F25 0.00022 0.00124 -0.00118
F26 -0.01380 0.03127 0.01015
F27 -0.00044 -0.00184 0.00127
F28 -0.00020 -0.00181 0.00100
F29 0.00010 -0.00099 0.00038
F30 0.00002 -0.00061 -0.00031
F31 0.00024 -0.00109 -0.00025
F32 -0.00008 -0.00108 0.00052
F33 0.03792 0.04999 0.01081
F34 -0.00079 -0.00283 0.00027
F35 -0.00059 -0.00310 -0.00055
F36 -0.00009 0.00137 -0.00033
Zn1 -0.00083 0.00418 -0.00010
Zn2 0.00076 0.00366 -0.00089
Zn3 0.00033 -0.00201 0.00137
Zn4 0.00024 0.00278 -0.00069
Mg1 -0.00349 -0.02312 0.00004
Mg2 -0.00339 -0.02287 -0.00027
Mg3 0.00037 -0.00174 0.00090
Mg4 0.00011 0.00236 0.00039
Ni1 -0.00027 0.00394 -0.00071
Ni2 -0.00024 -0.00233 0.00045
Ni3 0.00010 0.00329 0.00058
Ni4 -0.04241 -0.19592 0.00049
Cs1 -0.00052 -0.00039 0.00686
Cs2 0.00115 0.00248 0.00143
Cs3 -0.00066 -0.00038 0.00656
Cs4 -0.00088 0.01265 -0.00144
Cs5 -0.00056 0.00021 -0.00152
Cs6 -0.00021 0.00087 0.00001
Cs7 0.00416 -0.00180 -0.00541
Cs8 -0.00051 0.00040 -0.00141
Cs9 0.00409 -0.00170 -0.00501
Cs10 0.00010 0.00079 -0.00014
Cs11 0.00109 0.00211 0.00157
Cs12 -0.00118 0.01271 -0.00156

Ni4 moved by -0.00323 -0.01465 0.00000; energy -141795.230435
F1 0.00022 -0.00136 0.00072
F2 0.00057 -0.00303 0.00173
F3 0.00032 0.00041 0.00047
F4 0.00096 -0.02812 0.02065
F5 0.00003 -0.00109 -0.00029
F6 -0.00031 0.00266 0.00089
F7 0.00052 -0.02819 0.02038
F8 -0.00016 -0.00123 -0.00048
F9 -0.00019 0.00253 0.00055
F10 0.00000 0.00181 -0.00099
F11 -0.00106 0.00256 0.00021
F12 -0.00163 0.00137 -0.00138
F13 0.00049 0.00296 -0.00054
F14 0.00048 0.00297 0.00037
F15 -0.00018 -0.00132 0.00012
F16 0.00002 0.00095 0.00035
F17 -0.00016 0.00116 -0.00067
F18 -0.03839 -0.05032 -0.01103
F19 0.00271 -0.00548 -0.00164
F20 0.00046 -0.00315 0.00211
F21 -0.00190 0.00137 -0.00127
F22 -0.00012 -0.00124 0.00088
F23 0.01311 -0.03079 -0.00968
F24 0.00059 0.00172 -0.00118
F25 -0.00039 -0.00120 0.00047
F26 0.01285 -0.03089 -0.00979
F27 0.00026 0.00213 -0.00089
F28 -0.00035 0.00160 -0.00034
F29 0.00020 0.00080 -0.00026
F30 0.00052 0.00036 0.00067
F31 0.00021 0.00135 -0.00066
F32 -0.00035 0.00131 0.00000
F33 -0.03396 -0.04739 -0.00957
F34 0.00085 0.00305 -0.00106
F35 0.00039 0.00308 0.00118
F36 -0.00013 -0.00123 0.00008
Zn1 0.00077 -0.00418 0.00117
Zn2 0.00002 -0.00374 -0.00056
Zn3 -0.00037 0.00187 -0.00080
Zn4 -0.00041 -0.00260 -0.00038
Mg1 0.00338 0.02295 0.00017
Mg2 0.00346 0.02298 -0.00018
Mg3 -0.00034 0.00198 -0.00118
Mg4 -0.00041 -0.00268 0.00079
Ni1 0.00103 -0.00386 0.00046
Ni2 0.00028 0.00212 -0.00017
Ni3 -0.00059 -0.00348 0.00092
Ni4 0.04228 0.19593 -0.00077
Cs1 0.00069 0.00031 -0.00657
Cs2 -0.00104 -0.00215 -0.00144
Cs3 0.00056 0.00046 -0.00706
Cs4 0.00100 -0.01269 0.00178
Cs5 0.00047 -0.00047 0.00140
Cs6 -0.00003 -0.00078 0.00017
Cs7 -0.00408 0.00169 0.00509
Cs8 0.00055 -0.00011 0.00150
Cs9 -0.00402 0.00178 0.00538
Cs10 0.00026 -0.00081 0.00004
Cs11 -0.00100 -0.00233 -0.00130
Cs12 0.00106 -0.01234 0.00142

Ni4 moved by 0.00458 0.00127 0.01423; energy -141795.230038
F1 -0.00012 -0.00010 -0.00361
F2 -0.00398 -0.00148 -0.00434
F3 -0.00047 -0.00056 -0.00175
F4 0.01838 -0.02257 0.06322
F5 0.00107 0.00002 -0.00295
F6 0.00000 -0.00099 0.00057
F7 0.01657 -0.01967 0.05863
F8 0.00067 -0.00026 -0.00338
F9 0.00021 -0.00112 0.00028
F10 0.00020 0.00037 -0.00048
F11 -0.00018 0.00004 0.00183
F12 -0.00252 0.00336 0.00190
F13 -0.00056 -0.00008 0.00194
F14 0.00017 -0.00138 0.00003
F15 -0.00020 -0.00026 -0.00272
F16 -0.00030 -0.00084 -0.00133
F17 -0.00019 0.00055 -0.00091
F18 0.02592 0.01808 0.02450
F19 -0.00453 0.00146 0.00473
F20 -0.00403 -0.00115 -0.00339
F21 -0.00271 0.00324 0.00202
F22 0.00066 -0.00002 -0.00214
F23 -0.00231 0.00912 0.02501
F24 0.00051 0.00113 -0.00077
F25 0.00056 -0.00005 -0.00242
F26 -0.00249 0.00927 0.02472
F27 0.00037 0.00140 -0.00043
F28 -0.00033 0.00016 0.00026
F29 0.00024 0.00031 -0.00187
F30 -0.00024 -0.00083 -0.00158
F31 -0.00008 -0.00052 -0.00218
F32 -0.00045 0.00074 -0.00019
F33 0.02728 0.01929 0.02454
F34 -0.00029 0.00004 0.00143
F35 -0.00004 -0.00137 0.00053
F36 -0.00035 0.00016 -0.00282
Zn1 0.00065 -0.00134 -0.00100
Zn2 -0.00018 0.00042 -0.00102
Zn3 0.00116 0.00097 0.00635
Zn4 0.00034 0.00006 0.00147
Mg1 0.03790 -0.01130 -0.00476
Mg2 0.03723 -0.01109 -0.00488
Mg3 0.00118 0.00101 0.00545
Mg4 0.00024 -0.00018 0.00249
Ni1 0.00100 -0.00117 -0.00149
Ni2 -0.00125 0.00019 0.00425
Ni3 -0.00085 0.00029 0.00042
Ni4 -0.13415 0.00014 -0.22385
Cs1 -0.00128 0.00708 0.00952
Cs2 0.00196 0.00183 -0.00094
Cs3 -0.00150 0.00705 0.00930
Cs4 -0.00166 -0.00115 -0.00481
Cs5 0.00135 -0.00214 0.00438
Cs6 -0.00050 0.00013 0.00192
Cs7 -0.00473 -0.00246 -0.00030
Cs8 0.00146 -0.00185 0.00450
Cs9 -0.00479 -0.00238 0.00007
Cs10 -0.00017 0.00003 0.00181
Cs11 0.00191 0.00148 -0.00083
Cs12 -0.00174 -0.00112 -0.00496

Ni4 moved by -0.00458 -0.00127 -0.01423; energy -141795.230043
F1 0.00026 0.00002 0.00349
F2 0.00401 0.00160 0.00423
F3 0.00049 0.00086 0.00167
F4 -0.01658 0.01941 -0.05798
F5 -0.00095 0.00027 0.00315
F6 -0.00034 0.00113 -0.00031
F7 -0.01859 0.02295 -0.06359
F8 -0.00088 0.00017 0.00330
F9 -0.00039 0.00111 -0.00073
F10 0.00031 -0.00022 -0.00031
F11 -0.00006 -0.00029 -0.00238
F12 0.00274 -0.00349 -0.00211
F13 0.00000 0.00015 -0.00172
F14 0.00003 0.00124 -0.00054
F15 0.00017 -0.00013 0.00271
F16 0.00023 0.00036 0.00227
F17 0.00027 -0.00066 0.00014
F18 -0.02774 -0.01955 -0.02476
F19 0.00487 -0.00140 -0.00499
F20 0.00390 0.00132 0.00411
F21 0.00248 -0.00350 -0.00202
F22 -0.00041 0.00008 0.00222
F23 0.00228 -0.00905 -0.02448
F24 -0.00047 -0.00120 0.00043
F25 -0.00073 0.00009 0.00172
F26 0.00253 -0.00918 -0.02494
F27 -0.00056 -0.00112 0.00079
F28 -0.00022 -0.00037 0.00038
F29 0.00006 -0.00050 0.00198
F30 0.00078 0.00060 0.00194
F31 0.00053 0.00076 0.00127
F32 0.00002 -0.00051 0.00069
F33 -0.02560 -0.01795 -0.02438
F34 0.00033 0.00018 -0.00219
F35 -0.00015 0.00136 0.00006
F36 0.00012 -0.00002 0.00258
Zn1 -0.00070 0.00133 0.00204
Zn2 0.00096 -0.00051 -0.00041
Zn3 -0.00120 -0.00109 -0.00578
Zn4 -0.00050 0.00011 -0.00251
Mg1 -0.03740 0.01104 0.00490
Mg2 -0.03777 0.01130 0.00449
Mg3 -0.00115 -0.00078 -0.00574
Mg4 -0.00054 -0.00013 -0.00133
Ni1 -0.00025 0.00126 0.00126
Ni2 0.00130 -0.00041 -0.00398
Ni3 0.00035 -0.00048 0.00105
Ni4 0.13398 -0.00016 0.22360
Cs1 0.00145 -0.00705 -0.00916
Cs2 -0.00185 -0.00151 0.00095
Cs3 0.00141 -0.00707 -0.00987
Cs4 0.00176 0.00129 0.00511
Cs5 -0.00144 0.00189 -0.00451
Cs6 0.00026 -0.00004 -0.00174
Cs7 0.00481 0.00237 0.00003
Cs8 -0.00142 0.00212 -0.00441
Cs9 0.00486 0.00244 0.00025
Cs10 0.00054 -0.00007 -0.00190
Cs11 -0.00183 -0.00169 0.00109
Cs12 0.00164 0.00132 0.00486

Cs1 moved by 0.01500 0.00000 0.00000; energy -141795.231630
F1 0.00209 0.00019 -0.00052
F2 0.00023 -0.00027 -0.00088
F3 0.00020 0.00099 -0.00025
F4 0.00227 -0.00010 -0.00010
F5 0.00226 0.00081 -0.00039
F6 -0.00024 0.00008 0.00024
F7 0.00036 0.00001 -0.00024
F8 -0.00233 0.00030 0.00026
F9 0.00296 -0.00083 0.00047
F10 -0.00115 -0.00022 -0.00007
F11 -0.00048 -0.00018 -0.00060
F12 -0.00045 0.00076 0.00003
F13 -0.00039 -0.00008 0.00047
F14 0.00315 0.00056 -0.00086
F15 0.00212 -0.00018 -0.00064
F16 -0.00029 0.00009 0.00057
F17 0.00004 0.00027 -0.00024
F18 0.00029 -0.00049 -0.00043
F19 -0.00111 0.00013 0.00032
F20 0.00025 0.00011 0.00022
F21 -0.00033 0.00010 -0.00028
F22 0.00016 -0.00050 0.00115
F23 0.00020 0.00038 0.00070
F24 0.00060 -0.00095 -0.00022
F25 0.00221 -0.00005 -0.00020
F26 0.00297 -0.00010 0.00076
F27 -0.00037 0.00022 0.00036
F28 -0.00021 -0.00025 0.00022
F29 -0.00018 -0.00053 -0.00053
F30 0.00066 -0.00014 0.00010
F31 0.00257 0.00008 -0.00041
F32 0.00000 0.00018 0.00059
F33 0.00299 0.00007 -0.00086
F34 0.00053 0.00009 -0.00064
F35 -0.00006 0.00004 0.00033
F36 -0.00237 -0.00031 -0.00024
Zn1 0.00153 -0.00183 0.00110
Zn2 0.00038 -0.00013 -0.00111
Zn3 0.01384 -0.00266 0.00527
Zn4 0.00019 0.00014 -0.00024
Mg1 0.00213 -0.00453 -0.00409
Mg2 0.00087 0.00042 0.00134
Mg3 -0.00348 0.00026 -0.00040
Mg4 0.00167 0.00584 0.00181
Ni1 0.00044 0.00009 -0.00015
Ni2 0.00407 0.00303 -0.00601
Ni3 -0.00470 0.00000 0.00046
Ni4 -0.00457 0.00037 -0.00016
Cs1 -0.04115 -0.00177 0.00440
Cs2 0.00016 0.00014 -0.00004
Cs3 0.00024 -0.00006 -0.00011
Cs4 -0.00007 0.00031 -0.00013
Cs5 -0.00031 0.00041 0.00169
Cs6 0.00247 -0.00314 -0.00254
Cs7 0.00024 -0.00013 -0.00110
Cs8 -0.00006 -0.00164 0.00066
Cs9 0.00249 0.00403 0.00128
Cs10 0.00006 0.00050 -0.00019
Cs11 0.00607 0.00019 -0.00046
Cs12 -0.00166 -0.00014 0.00053

Cs1 moved by -0.01500 0.00000 0.00000; energy -141795.231627
F1 -0.00186 -0.00031 0.00047
F2 0.00011 0.00025 0.00073
F3 0.00011 -0.00057 0.00026
F4 -0.00233 0.00016 -0.00009
F5 -0.00218 -0.00056 0.00063
F6 -0.00009 0.00005 0.00003
F7 -0.00054 0.00004 0.00073
F8 0.00212 -0.00038 -0.00037
F9 -0.00326 0.00099 -0.00099
F10 0.00167 0.00035 -0.00073
F11 0.00023 -0.00008 0.00005
F12 0.00069 -0.00089 -0.00025
F13 -0.00016 0.00014 -0.00024
F14 -0.00289 -0.00060 0.00030
F15 -0.00219 -0.00023 0.00069
F16 0.00022 -0.00058 0.00038
F17 0.00004 -0.00037 -0.00053
F18 -0.00046 0.00034 0.00042
F19 0.00145 -0.00006 -0.00057
F20 -0.00041 0.00006 0.00049
F21 0.00009 -0.00034 0.00030
F22 0.00008 0.00056 -0.00106
F23 -0.00013 -0.00041 -0.00041
F24 -0.00054 0.00088 -0.00012
F25 -0.00299 0.00003 -0.00038
F26 -0.00315 0.00026 -0.00088
F27 0.00019 0.00006 0.00000
F28 -0.00035 0.00005 0.00044
F29 0.00048 0.00033 0.00064
F30 -0.00013 -0.00011 0.00026
F31 -0.00212 0.00019 -0.00051
F32 -0.00044 0.00005 -0.00007
F33 -0.00290 -0.00006 0.00067
F34 -0.00049 0.00015 -0.00013
F35 -0.00014 -0.00005 0.00027
F36 0.00215 0.00047 -0.00003
Zn1 -0.00157 0.00183 -0.00004
Zn2 0.00039 0.00004 -0.00033
Zn3 -0.01379 0.00245 -0.00456
Zn4 -0.00035 0.00004 -0.00082
Mg1 -0.00209 0.00434 0.00432
Mg2 -0.00097 -0.00033 -0.00187
Mg3 0.00351 0.00000 0.00006
Mg4 -0.00201 -0.00609 -0.00063
Ni1 0.00031 0.00001 -0.00010
Ni2 -0.00399 -0.00331 0.00640
Ni3 0.00422 -0.00026 0.00105
Ni4 0.00442 -0.00039 -0.00011
Cs1 0.04140 0.00178 -0.00429
Cs2 -0.00004 0.00017 0.00003
Cs3 -0.00036 0.00012 -0.00035
Cs4 0.00017 -0.00021 0.00045
Cs5 0.00019 -0.00067 -0.00182
Cs6 -0.00270 0.00329 0.00277
Cs7 -0.00017 0.00004 0.00080
Cs8 0.00008 0.00191 -0.00056
Cs9 -0.00240 -0.00404 -0.00094
Cs10 0.00030 -0.00053 0.00009
Cs11 -0.00598 -0.00036 0.00066
Cs12 0.00157 0.00035 -0.00061

Cs1 moved by 0.00323 0.01465 0.00000; energy -141795.231551
F1 0.00129 0.00213 -0.00012
F2 0.00046 0.00244 0.00059
F3 -0.00090 0.00474 -0.00074
F4 -0.00020 0.00435 0.00003
F5 0.00032 0.00432 -0.00066
F6 -0.00014 -0.00055 0.00025
F7 -0.00030 0.00113 -0.00103
F8 -0.00101 0.00153 0.00032
F9 -0.00070 0.00260 -0.00064
F10 -0.00027 -0.00149 -0.00029
F11 0.00033 -0.00052 0.00064
F12 0.00069 -0.00246 -0.00033
F13 -0.00049 -0.00005 0.00055
F14 0.00225 0.00355 -0.00110
F15 0.00059 0.00287 0.00018
F16 0.00009 -0.00116 0.00072
F17 0.00144 -0.00307 -0.00095
F18 -0.00062 -0.00073 -0.00098
F19 0.00007 0.00055 -0.00072
F20 -0.00002 0.00057 0.00055
F21 -0.00013 0.00085 -0.00017
F22 -0.00015 -0.00021 0.00148
F23 0.00075 -0.00054 -0.00105
F24 -0.00133 -0.00426 -0.00040
F25 0.00061 0.00257 -0.00070
F26 0.00030 0.00246 0.00043
F27 -0.00027 -0.00008 0.00005
F28 -0.00027 -0.00062 0.00050
F29 -0.00059 -0.00177 -0.00104
F30 0.00054 -0.00161 0.00109
F31 0.00133 0.00375 0.00094
F32 -0.00014 -0.00009 -0.00022
F33 0.00072 0.00306 -0.00019
F34 0.00051 -0.00247 0.00114
F35 -0.00008 -0.00066 0.00056
F36 -0.00064 -0.00027 0.00049
Zn1 -0.00187 0.00443 -0.00082
Zn2 0.00041 0.00080 -0.00084
Zn3 0.00073 -0.00610 -0.00006
Zn4 0.00001 0.00192 -0.00045
Mg1 -0.00398 0.00064 0.00370
Mg2 0.00073 -0.00106 0.00124
Mg3 -0.00085 -0.00013 -0.00566
Mg4 0.00672 0.00719 0.00300
Ni1 0.00028 0.00015 -0.00046
Ni2 0.00466 -0.00194 -0.00463
Ni3 -0.00258 0.01282 -0.00125
Ni4 -0.00001 -0.00048 0.00681
Cs1 -0.01059 -0.05072 0.00027
Cs2 0.00002 0.00109 -0.00016
Cs3 -0.00004 0.00042 -0.00045
Cs4 0.00053 0.00256 -0.00026
Cs5 0.00048 -0.00124 0.00215
Cs6 -0.00283 0.00036 0.00264
Cs7 -0.00002 -0.00103 -0.00003
Cs8 -0.00175 0.00434 -0.00099
Cs9 0.00455 0.00538 0.00167
Cs10 0.00041 0.00253 0.00020
Cs11 0.00164 -0.00248 -0.00094
Cs12 -0.00069 -0.00031 -0.00385

Cs1 moved by -0.00323 -0.01465 0.00000; energy -141795.231554
F1 -0.00113 -0.00224 0.00004
F2 -0.00037 -0.00236 -0.00072
F3 0.00101 -0.00433 0.00069
F4 0.00021 -0.00470 -0.00043
F5 -0.00033 -0.00439 0.00113
F6 -0.00019 0.00069 0.00002
F7 0.00013 -0.00108 0.00151
F8 0.00080 -0.00161 -0.00040
F9 0.00038 -0.00236 0.00011
F10 0.00077 0.00164 -0.00050
F11 -0.00057 0.00028 -0.00119
F12 -0.00046 0.00232 0.00011
F13 -0.00007 0.00012 -0.00032
F14 -0.00181 -0.00325 0.00042
F15 -0.00063 -0.00328 -0.00017
F16 -0.00016 0.00068 0.00022
F17 -0.00133 0.00296 0.00018
F18 0.00045 0.00057 0.00098
F19 0.00027 -0.00050 0.00046
F20 -0.00014 -0.00041 0.00017
F21 -0.00011 -0.00108 0.00018
F22 0.00041 0.00026 -0.00140
F23 -0.00068 0.00051 0.00134
F24 0.00136 0.00416 0.00006
F25 -0.00086 -0.00253 0.00003
F26 -0.00041 -0.00229 -0.00047
F27 0.00009 0.00037 0.00032
F28 -0.00029 0.00042 0.00015
F29 0.00088 0.00158 0.00113
F30 -0.00001 0.00136 -0.00073
F31 -0.00080 -0.00304 -0.00165
F32 -0.00029 0.00032 0.00073
F33 -0.00069 -0.00305 0.00009
F34 -0.00045 0.00269 -0.00188
F35 -0.00012 0.00064 0.00005
F36 0.00042 0.00039 -0.00074
Zn1 0.00180 -0.00444 0.00186
Zn2 0.00035 -0.00089 -0.00059
Zn3 -0.00082 0.00596 0.00060
Zn4 -0.00017 -0.00174 -0.00059
Mg1 0.00407 -0.00073 -0.00342
Mg2 -0.00083 0.00116 -0.00176
Mg3 0.00090 0.00042 0.00538
Mg4 -0.00689 -0.00742 -0.00179
Ni1 0.00047 -0.00007 0.00022
Ni2 -0.00463 0.00179 0.00492
Ni3 0.00203 -0.01279 0.00269
Ni4 -0.00015 0.00051 -0.00716
Cs1 0.01068 0.05001 0.00003
Cs2 0.00010 -0.00077 0.00015
Cs3 -0.00007 -0.00035 -0.00003
Cs4 -0.00043 -0.00245 0.00056
Cs5 -0.00058 0.00096 -0.00227
Cs6 0.00257 -0.00031 -0.00245
Cs7 0.00009 0.00094 -0.00027
Cs8 0.00182 -0.00408 0.00111
Cs9 -0.00457 -0.00538 -0.00136
Cs10 -0.00006 -0.00255 -0.00028
Cs11 -0.00155 0.00224 0.00121
Cs12 0.00058 0.00051 0.00372

Cs1 moved by 0.00458 0.00127 0.01423; energy -141795.231597
F1 -0.00068 0.00024 0.00180
F2 0.00096 0.00081 0.00425
F3 0.00023 0.00038 0.00239
F4 0.00032 0.00114 0.00300
F5 0.00065 -0.00008 0.00315
F6 -0.00023 0.00017 -0.00064
F7 -0.00056 0.00021 -0.00324
F8 -0.00047 -0.00009 -0.00097
F9 0.00174 -0.00025 0.00244
F10 -0.00038 0.00001 0.00114
F11 -0.00050 0.00024 -0.00078
F12 0.00037 -0.00073 0.00041
F13 0.00021 0.00038 -0.00113
F14 0.00008 -0.00009 0.00303
F15 0.00083 0.00036 0.00392
F16 -0.00004 -0.00031 -0.00019
F17 0.00005 -0.00010 0.00106
F18 -0.00115 -0.00177 -0.00157
F19 -0.00001 -0.00054 -0.00081
F20 -0.00044 0.00009 -0.00251
F21 -0.00072 0.00041 -0.00184
F22 0.00068 0.00104 -0.00179
F23 0.00111 -0.00150 -0.00162
F24 0.00021 -0.00064 0.00118
F25 0.00039 -0.00008 0.00275
F26 0.00197 0.00015 0.00272
F27 -0.00032 -0.00009 -0.00121
F28 -0.00019 -0.00022 -0.00106
F29 -0.00018 -0.00099 -0.00035
F30 0.00009 0.00107 -0.00077
F31 0.00132 0.00108 0.00371
F32 0.00008 -0.00046 -0.00123
F33 -0.00064 0.00022 0.00327
F34 0.00007 0.00040 0.00018
F35 0.00000 0.00027 -0.00096
F36 -0.00020 0.00115 0.00057
Zn1 0.00084 -0.00107 -0.00061
Zn2 0.00013 0.00000 0.00125
Zn3 0.00813 -0.00272 -0.00189
Zn4 0.00024 -0.00005 0.00133
Mg1 -0.00429 0.00324 -0.00051
Mg2 0.00227 0.00100 0.00489
Mg3 -0.00070 -0.00526 0.00734
Mg4 0.00186 0.00406 -0.00296
Ni1 0.00050 -0.00023 0.00196
Ni2 -0.00554 -0.00271 0.00041
Ni3 -0.00195 -0.00035 -0.00419
Ni4 -0.00032 0.00628 0.00883
Cs1 -0.00854 -0.00549 -0.04489
Cs2 0.00010 0.00019 0.00118
Cs3 0.00009 -0.00019 0.00171
Cs4 -0.00007 0.00062 0.00027
Cs5 0.00166 0.00173 0.00452
Cs6 -0.00214 0.00224 -0.00023
Cs7 -0.00082 0.00017 0.00281
Cs8 0.00036 -0.00123 -0.00170
Cs9 0.00226 0.00284 -0.00208
Cs10 -0.00011 -0.00001 0.00017
Cs11 0.00131 -0.00115 -0.00116
Cs12 0.00007 -0.00377 0.00529

Cs1 moved by -0.00458 -0.00127 -0.01423; energy -141795.231591
F1 0.00093 -0.00044 -0.00168
F2 -0.00090 -0.00069 -0.00435
F3 -0.00007 0.00000 -0.00240
F4 -0.00037 -0.00121 -0.00327
F5 -0.00056 0.00032 -0.00289
F6 -0.00010 -0.00003 0.00091
F7 0.00038 -0.00016 0.00375
F8 0.00025 0.00002 0.00090
F9 -0.00199 0.00034 -0.00292
F10 0.00089 0.00014 -0.00194
F11 0.00026 -0.00049 0.00021
F12 -0.00014 0.00059 -0.00064
F13 -0.00077 -0.00033 0.00135
F14 0.00013 -0.00003 -0.00355
F15 -0.00097 -0.00078 -0.00352
F16 -0.00004 -0.00018 0.00115
F17 0.00003 0.00001 -0.00183
F18 0.00100 0.00164 0.00157
F19 0.00036 0.00060 0.00054
F20 0.00028 0.00009 0.00321
F21 0.00050 -0.00067 0.00185
F22 -0.00042 -0.00097 0.00188
F23 -0.00105 0.00149 0.00191
F24 -0.00015 0.00057 -0.00152
F25 -0.00057 0.00011 -0.00343
F26 -0.00234 -0.00008 -0.00313
F27 0.00013 0.00037 0.00158
F28 -0.00037 0.00001 0.00172
F29 0.00048 0.00080 0.00048
F30 0.00045 -0.00131 0.00114
F31 -0.00085 -0.00066 -0.00454
F32 -0.00050 0.00067 0.00175
F33 0.00082 -0.00026 -0.00366
F34 -0.00003 -0.00017 -0.00096
F35 -0.00021 -0.00028 0.00157
F36 -0.00003 -0.00101 -0.00081
Zn1 -0.00088 0.00104 0.00169
Zn2 0.00064 -0.00008 -0.00269
Zn3 -0.00808 0.00258 0.00240
Zn4 -0.00040 0.00022 -0.00240
Mg1 0.00438 -0.00339 0.00085
Mg2 -0.00241 -0.00091 -0.00544
Mg3 0.00070 0.00541 -0.00756
Mg4 -0.00218 -0.00439 0.00409
Ni1 0.00025 0.00033 -0.00219
Ni2 0.00555 0.00248 -0.00020
Ni3 0.00147 0.00008 0.00567
Ni4 0.00019 -0.00644 -0.00927
Cs1 0.00871 0.00582 0.04533
Cs2 0.00001 0.00013 -0.00118
Cs3 -0.00020 0.00024 -0.00219
Cs4 0.00017 -0.00053 0.00006
Cs5 -0.00173 -0.00195 -0.00461
Cs6 0.00190 -0.00215 0.00037
Cs7 0.00089 -0.00026 -0.00311
Cs8 -0.00033 0.00151 0.00178
Cs9 -0.00219 -0.00280 0.00246
Cs10 0.00047 -0.00002 -0.00027
Cs11 -0.00126 0.00096 0.00146
Cs12 -0.00017 0.00409 -0.00548

Cs2 moved by 0.01500 0.00000 0.00000; energy -141795.231662
F1 -0.00028 -0.00029 0.00052
F2 0.00017 0.00030 0.00042
F3 -0.00007 0.00018 0.00009
F4 -0.00131 0.00035 0.00049
F5 0.00056 -0.00001 -0.00022
F6 0.00198 0.00018 0.00080
F7 -0.00131 -0.00052 0.00035
F8 -0.00052 0.00002 -0.00011
F9 0.00054 0.00012 -0.00025
F10 -0.00020 -0.00018 0.00023
F11 0.00220 0.00205 -0.00090
F12 0.00241 -0.00110 -0.00162
F13 -0.00175 -0.00039 0.00030
F14 -0.00030 -0.00001 -0.00031
F15 0.00059 0.00000 -0.00004
F16 -0.00169 -0.00001 0.00116
F17 0.00054 -0.00016 -0.00063
F18 0.00098 0.00004 0.00007
F19 0.00300 0.00029 -0.00086
F20 0.00216 0.00124 0.00004
F21 0.00046 -0.00145 0.00003
F22 0.00214 -0.00007 0.00019
F23 0.00058 0.00013 0.00025
F24 -0.00023 -0.00006 -0.00033
F25 -0.00006 -0.00003 -0.00056
F26 -0.00026 -0.00062 -0.00050
F27 -0.00056 0.00144 0.00053
F28 0.00260 0.00043 -0.00063
F29 0.00035 0.00021 0.00067
F30 0.00248 -0.00024 -0.00159
F31 0.00026 0.00008 -0.00065
F32 -0.00044 -0.00070 -0.00053
F33 -0.00056 0.00094 0.00029
F34 0.00280 -0.00017 0.00014
F35 0.00237 -0.00062 0.00069
F36 -0.00039 0.00004 -0.00030
Zn1 -0.00355 0.00153 -0.00245
Zn2 0.00665 -0.00035 -0.00063
Zn3 0.00026 -0.00006 0.00001
Zn4 -0.00043 -0.00486 -0.00566
Mg1 0.00014 -0.00493 -0.00486
Mg2 -0.00035 0.00725 0.00080
Mg3 -0.00331 0.00160 -0.00293
Mg4 0.00009 -0.00018 0.00027
Ni1 0.00009 0.00653 0.00095
Ni2 0.00043 -0.00071 0.00152
Ni3 0.00004 -0.00069 0.00209
Ni4 0.00567 -0.00015 0.00002
Cs1 0.00019 -0.00009 0.00016
Cs2 -0.03688 -0.00535 0.01120
Cs3 0.00595 0.00038 -0.00087
Cs4 0.00618 0.00033 -0.00047
Cs5 -0.00022 0.00022 -0.00025
Cs6 0.00003 -0.00005 0.00007
Cs7 0.00003 -0.00169 0.00039
Cs8 0.00025 0.00011 -0.00086
Cs9 -0.00020 0.00059 0.00200
Cs10 -0.00007 0.00054 0.00184
Cs11 -0.00004 0.00030 -0.00014
Cs12 -0.00020 -0.00169 0.00053

Cs2 moved by -0.01500 0.00000 0.00000; energy -141795.231661
F1 0.00043 0.00021 -0.00065
F2 -0.00012 -0.00017 -0.00052
F3 0.00010 0.00013 -0.00016
F4 0.00124 -0.00031 -0.00068
F5 -0.00044 0.00030 0.00042
F6 -0.00269 -0.00025 -0.00066
F7 0.00114 0.00055 0.00014
F8 0.00030 -0.00011 0.00003
F9 -0.00072 -0.00013 -0.00020
F10 0.00071 0.00032 -0.00103
F11 -0.00247 -0.00239 0.00038
F12 -0.00221 0.00098 0.00149
F13 0.00119 0.00047 -0.00007
F14 0.00052 -0.00013 -0.00022
F15 -0.00062 -0.00039 0.00003
F16 0.00162 -0.00047 -0.00020
F17 -0.00045 0.00006 -0.00014
F18 -0.00081 0.00000 0.00003
F19 -0.00266 -0.00023 0.00060
F20 -0.00229 -0.00099 0.00063
F21 -0.00069 0.00122 -0.00002
F22 -0.00194 0.00018 -0.00020
F23 -0.00083 0.00004 0.00012
F24 0.00029 -0.00001 -0.00002
F25 -0.00011 0.00007 -0.00015
F26 0.00020 0.00081 0.00052
F27 0.00038 -0.00114 -0.00016
F28 -0.00315 -0.00063 0.00129
F29 -0.00005 -0.00040 -0.00057
F30 -0.00192 -0.00002 0.00186
F31 0.00019 0.00017 -0.00025
F32 0.00000 0.00093 0.00105
F33 0.00058 -0.00091 -0.00038
F34 -0.00270 0.00034 -0.00081
F35 -0.00220 0.00038 -0.00017
F36 0.00017 0.00010 0.00005
Zn1 0.00352 -0.00151 0.00345
Zn2 -0.00588 0.00022 -0.00083
Zn3 -0.00030 -0.00008 0.00055
Zn4 0.00019 0.00502 0.00457
Mg1 0.00002 0.00480 0.00517
Mg2 0.00016 -0.00713 -0.00134
Mg3 0.00331 -0.00140 0.00270
Mg4 -0.00040 -0.00014 0.00091
Ni1 0.00073 -0.00648 -0.00119
Ni2 -0.00037 0.00049 -0.00123
Ni3 -0.00055 0.00050 -0.00061
Ni4 -0.00584 0.00015 -0.00032
Cs1 -0.00001 0.00004 0.00011
Cs2 0.03698 0.00575 -0.01119
Cs3 -0.00605 -0.00029 0.00034
Cs4 -0.00610 -0.00026 0.00085
Cs5 0.00012 -0.00047 0.00012
Cs6 -0.00026 0.00014 0.00010
Cs7 0.00006 0.00160 -0.00070
Cs8 -0.00020 0.00017 0.00096
Cs9 0.00026 -0.00053 -0.00165
Cs10 0.00045 -0.00057 -0.00194
Cs11 0.00012 -0.00050 0.00041
Cs12 0.00008 0.00192 -0.00065

Cs2 moved by 0.00323 0.01465 0.00000; energy -141795.231469
F1 -0.00041 -0.00018 0.00081
F2 0.00020 -0.00031 -0.00108
F3 0.00009 -0.00077 0.00011
F4 -0.00020 0.00064 -0.00123
F5 -0.00017 0.00072 0.00054
F6 0.00098 0.00270 0.00029
F7 -0.00086 -0.00188 0.00057
F8 0.00028 -0.00051 0.00041
F9 0.00032 -0.00102 0.00085
F10 -0.00037 -0.00010 0.00043
F11 0.00240 0.00605 -0.00164
F12 0.00013 0.00420 -0.00075
F13 -0.00148 -0.00172 0.00066
F14 0.00045 -0.00050 0.00015
F15 0.00027 -0.00113 0.00115
F16 -0.00015 0.00045 -0.00065
F17 -0.00004 0.00056 0.00007
F18 -0.00045 0.00227 -0.00045
F19 0.00113 0.00451 0.00074
F20 0.00153 0.00449 -0.00019
F21 -0.00022 -0.00522 0.00038
F22 0.00082 0.00184 0.00048
F23 0.00026 0.00195 0.00021
F24 0.00014 0.00053 -0.00011
F25 0.00000 -0.00051 -0.00013
F26 -0.00066 -0.00195 -0.00088
F27 0.00071 -0.00169 -0.00019
F28 0.00086 0.00626 0.00210
F29 0.00021 -0.00051 -0.00103
F30 0.00013 0.00422 0.00000
F31 0.00033 -0.00037 -0.00026
F32 -0.00107 -0.00180 -0.00112
F33 0.00064 -0.00175 -0.00059
F34 0.00013 0.00209 -0.00059
F35 -0.00083 0.00224 0.00034
F36 0.00003 0.00063 -0.00002
Zn1 0.00067 -0.00159 -0.00738
Zn2 0.00178 0.00197 0.00091
Zn3 0.00004 0.00067 0.00014
Zn4 -0.00473 -0.00007 0.00596
Mg1 -0.00487 0.00069 0.00684
Mg2 0.00701 0.01352 0.00148
Mg3 0.00073 -0.00058 -0.00850
Mg4 -0.00007 0.00051 0.00049
Ni1 0.00658 0.01133 0.00147
Ni2 -0.00064 0.00028 -0.00143
Ni3 -0.00097 0.00015 -0.00066
Ni4 0.00114 0.00226 0.00140
Cs1 0.00010 0.00089 0.00009
Cs2 -0.01332 -0.06128 -0.00022
Cs3 0.00151 -0.00228 -0.00143
Cs4 0.00163 -0.00241 -0.00088
Cs5 0.00025 0.00248 -0.00010
Cs6 -0.00011 0.00098 0.00005
Cs7 -0.00162 0.00423 -0.00125
Cs8 0.00004 -0.00086 0.00024
Cs9 0.00051 -0.00107 0.00248
Cs10 0.00061 -0.00122 0.00214
Cs11 0.00039 0.00249 -0.00003
Cs12 -0.00181 0.00443 -0.00120

Cs2 moved by -0.00323 -0.01465 0.00000; energy -141795.231464
F1 0.00055 0.00011 -0.00093
F2 -0.00014 0.00044 0.00096
F3 -0.00006 0.00108 -0.00019
F4 0.00013 -0.00058 0.00106
F5 0.00029 -0.00043 -0.00035
F6 -0.00151 -0.00271 -0.00009
F7 0.00067 0.00193 -0.00008
F8 -0.00049 0.00043 -0.00049
F9 -0.00052 0.00101 -0.00132
F10 0.00088 0.00024 -0.00124
F11 -0.00289 -0.00680 0.00135
F12 0.00010 -0.00435 0.00053
F13 0.00094 0.00177 -0.00043
F14 -0.00024 0.00035 -0.00067
F15 -0.00029 0.00074 -0.00114
F16 0.00008 -0.00094 0.00160
F17 0.00012 -0.00067 -0.00083
F18 0.00046 -0.00228 0.00051
F19 -0.00077 -0.00396 -0.00076
F20 -0.00149 -0.00387 0.00067
F21 -0.00002 0.00498 -0.00037
F22 -0.00059 -0.00173 -0.00046
F23 -0.00026 -0.00192 0.00010
F24 -0.00009 -0.00061 -0.00023
F25 -0.00018 0.00055 -0.00058
F26 0.00057 0.00215 0.00090
F27 -0.00090 0.00196 0.00056
F28 -0.00143 -0.00702 -0.00173
F29 0.00009 0.00031 0.00115
F30 0.00041 -0.00447 0.00037
F31 0.00012 0.00062 -0.00065
F32 0.00066 0.00202 0.00165
F33 -0.00060 0.00179 0.00050
F34 -0.00007 -0.00190 -0.00012
F35 0.00068 -0.00230 0.00023
F36 -0.00026 -0.00049 -0.00023
Zn1 -0.00070 0.00166 0.00848
Zn2 -0.00104 -0.00202 -0.00235
Zn3 -0.00007 -0.00082 0.00043
Zn4 0.00462 0.00033 -0.00705
Mg1 0.00489 -0.00091 -0.00652
Mg2 -0.00697 -0.01324 -0.00196
Mg3 -0.00072 0.00075 0.00816
Mg4 -0.00024 -0.00082 0.00068
Ni1 -0.00598 -0.01140 -0.00175
Ni2 0.00069 -0.00052 0.00172
Ni3 0.00047 -0.00032 0.00213
Ni4 -0.00128 -0.00232 -0.00172
Cs1 0.00008 -0.00095 0.00018
Cs2 0.01348 0.06167 0.00023
Cs3 -0.00161 0.00232 0.00097
Cs4 -0.00154 0.00253 0.00119
Cs5 -0.00034 -0.00274 -0.00005
Cs6 -0.00013 -0.00089 0.00013
Cs7 0.00167 -0.00430 0.00092
Cs8 0.00000 0.00113 -0.00015
Cs9 -0.00044 0.00111 -0.00212
Cs10 -0.00025 0.00121 -0.00224
Cs11 -0.00032 -0.00269 0.00032
Cs12 0.00174 -0.00422 0.00111

Cs2 moved by 0.00458 0.00127 0.01423; energy -141795.231554
F1 0.00089 0.00055 -0.00153
F2 0.00022 -0.00095 -0.00207
F3 -0.00002 0.00033 -0.00091
F4 0.00011 -0.00053 -0.00046
F5 -0.00002 0.00035 -0.00271
F6 0.00165 0.00014 0.00282
F7 -0.00022 -0.00046 0.00205
F8 -0.00057 0.00050 -0.00064
F9 -0.00010 0.00150 -0.00123
F10 0.00130 0.00073 -0.00197
F11 0.00013 -0.00014 0.00462
F12 -0.00111 0.00113 0.00508
F13 -0.00069 -0.00046 0.00192
F14 -0.00033 0.00054 -0.00077
F15 0.00015 0.00109 -0.00101
F16 0.00024 -0.00070 -0.00005
F17 -0.00037 -0.00001 -0.00351
F18 0.00068 0.00007 0.00249
F19 0.00034 0.00152 0.00327
F20 0.00038 0.00034 0.00459
F21 0.00010 -0.00118 0.00134
F22 0.00028 0.00059 0.00104
F23 0.00086 -0.00001 0.00305
F24 -0.00064 -0.00007 -0.00184
F25 -0.00027 0.00009 -0.00197
F26 -0.00053 -0.00090 0.00003
F27 0.00033 -0.00057 0.00062
F28 -0.00036 0.00261 0.00398
F29 0.00026 -0.00112 -0.00214
F30 -0.00041 -0.00097 0.00505
F31 -0.00009 0.00021 -0.00216
F32 -0.00057 -0.00081 0.00024
F33 0.00022 -0.00058 0.00029
F34 0.00181 0.00000 0.00189
F35 0.00065 0.00014 0.00336
F36 -0.00079 0.00011 -0.00175
Zn1 -0.00366 -0.00718 0.00841
Zn2 0.00200 0.00165 -0.00173
Zn3 0.00003 -0.00017 0.00279
Zn4 -0.00549 0.00622 0.00215
Mg1 -0.00538 0.00594 0.00277
Mg2 0.00125 0.00479 -0.00548
Mg3 -0.00324 -0.00665 0.00777
Mg4 -0.00012 -0.00027 0.00305
Ni1 0.00166 0.00435 -0.00531
Ni2 0.00160 -0.00195 0.00437
Ni3 0.00150 -0.00199 0.00500
Ni4 0.00165 0.00153 -0.00105
Cs1 0.00009 -0.00011 0.00133
Cs2 -0.00105 -0.00928 -0.05286
Cs3 0.00126 -0.00108 -0.00151
Cs4 0.00140 -0.00103 -0.00119
Cs5 -0.00024 0.00023 0.00019
Cs6 -0.00018 -0.00003 0.00141
Cs7 0.00046 -0.00122 -0.00188
Cs8 -0.00077 0.00041 0.00297
Cs9 0.00170 0.00196 0.00471
Cs10 0.00187 0.00187 0.00467
Cs11 -0.00020 0.00012 0.00026
Cs12 0.00035 -0.00121 -0.00190

Cs2 moved by -0.00458 -0.00127 -0.01423; energy -141795.231554
F1 -0.00075 -0.00063 0.00140
F2 -0.00016 0.00106 0.00197
F3 0.00005 -0.00002 0.00083
F4 -0.00018 0.00057 0.00031
F5 0.00014 -0.00008 0.00291
F6 -0.00216 -0.00011 -0.00259
F7 0.00004 0.00051 -0.00156
F8 0.00036 -0.00058 0.00055
F9 -0.00008 -0.00150 0.00078
F10 -0.00078 -0.00058 0.00118
F11 -0.00040 -0.00014 -0.00514
F12 0.00115 -0.00122 -0.00487
F13 0.00014 0.00052 -0.00169
F14 0.00053 -0.00067 0.00026
F15 -0.00019 -0.00149 0.00100
F16 -0.00031 0.00022 0.00098
F17 0.00046 -0.00009 0.00273
F18 -0.00069 -0.00012 -0.00245
F19 0.00000 -0.00130 -0.00345
F20 -0.00053 -0.00014 -0.00392
F21 -0.00033 0.00094 -0.00133
F22 -0.00017 -0.00035 -0.00128
F23 -0.00081 -0.00001 -0.00274
F24 0.00068 0.00000 0.00150
F25 0.00010 -0.00005 0.00126
F26 0.00045 0.00109 0.00002
F27 -0.00051 0.00085 -0.00027
F28 -0.00018 -0.00301 -0.00341
F29 0.00004 0.00094 0.00225
F30 0.00113 0.00072 -0.00511
F31 0.00053 0.00006 0.00125
F32 0.00014 0.00103 0.00026
F33 -0.00019 0.00062 -0.00037
F34 -0.00158 0.00003 -0.00229
F35 -0.00085 -0.00017 -0.00278
F36 0.00057 0.00002 0.00149
Zn1 0.00353 0.00706 -0.00731
Zn2 -0.00125 -0.00172 0.00032
Zn3 -0.00007 0.00004 -0.00222
Zn4 0.00538 -0.00609 -0.00316
Mg1 0.00540 -0.00604 -0.00253
Mg2 -0.00139 -0.00473 0.00491
Mg3 0.00335 0.00699 -0.00811
Mg4 -0.00018 -0.00005 -0.00189
Ni1 -0.00089 -0.00424 0.00511
Ni2 -0.00156 0.00176 -0.00411
Ni3 -0.00197 0.00177 -0.00351
Ni4 -0.00180 -0.00158 0.00070
Cs1 0.00009 0.00006 -0.00107
Cs2 0.00117 0.00964 0.05282
Cs3 -0.00140 0.00114 0.00106
Cs4 -0.00127 0.00113 0.00147
Cs5 0.00015 -0.00049 -0.00030
Cs6 -0.00006 0.00012 -0.00122
Cs7 -0.00038 0.00112 0.00159
Cs8 0.00081 -0.00013 -0.00287
Cs9 -0.00159 -0.00187 -0.00432
Cs10 -0.00154 -0.00194 -0.00481
Cs11 0.00028 -0.00032 0.00000
Cs12 -0.00046 0.00145 0.00176

Cs3 moved by 0.01500 0.00000 0.00000; energy -141795.231627
F1 0.00280 0.00057 -0.00131
F2 0.00033 0.00009 -0.00019
F3 0.00039 0.00010 -0.00014
F4 0.00042 0.00002 -0.00057
F5 -0.00216 0.00061 0.00074
F6 0.00284 -0.00047 0.00079
F7 0.00229 -0.00022 0.00022
F8 0.00234 0.00078 -0.00039
F9 -0.00015 0.00001 -0.00011
F10 0.00035 -0.00008 -0.00053
F11 -0.00045 -0.00017 -0.00054
F12 -0.00009 0.00017 -0.00042
F13 0.00019 -0.00003 -0.00015
F14 0.00013 -0.00003 -0.00023
F15 -0.00226 -0.00094 -0.00004
F16 0.00230 -0.00007 0.00060
F17 0.00028 0.00001 -0.00007
F18 0.00290 -0.00002 -0.00068
F19 -0.00116 0.00012 0.00033
F20 -0.00068 0.00065 0.00047
F21 -0.00074 0.00081 0.00014
F22 0.00370 0.00014 -0.00018
F23 0.00339 -0.00011 0.00139
F24 -0.00026 0.00004 0.00001
F25 -0.00002 -0.00053 0.00078
F26 0.00013 0.00050 0.00060
F27 0.00044 -0.00105 0.00014
F28 -0.00186 -0.00045 0.00086
F29 -0.00021 -0.00056 -0.00070
F30 0.00054 -0.00106 0.00018
F31 -0.00002 0.00045 -0.00037
F32 -0.00035 0.00047 0.00042
F33 0.00041 -0.00041 -0.00047
F34 -0.00010 0.00002 -0.00004
F35 0.00281 0.00070 -0.00069
F36 0.00230 -0.00010 -0.00098
Zn1 0.00003 0.00002 0.00052
Zn2 -0.00429 0.00017 -0.00101
Zn3 -0.00404 0.00003 0.00017
Zn4 0.00159 0.00613 0.00065
Mg1 0.00099 0.00032 0.00181
Mg2 0.00213 -0.00447 -0.00464
Mg3 0.01384 -0.00234 0.00473
Mg4 0.00013 -0.00009 0.00091
Ni1 0.00190 -0.00164 0.00039
Ni2 0.00360 0.00332 -0.00652
Ni3 -0.00027 -0.00017 0.00039
Ni4 -0.00468 0.00036 -0.00028
Cs1 0.00039 -0.00008 0.00019
Cs2 0.00605 0.00042 -0.00053
Cs3 -0.04144 -0.00225 0.00397
Cs4 -0.00157 -0.00017 0.00062
Cs5 -0.00006 -0.00183 0.00056
Cs6 -0.00028 0.00060 -0.00002
Cs7 0.00253 0.00421 0.00107
Cs8 -0.00021 0.00064 0.00188
Cs9 0.00022 -0.00007 -0.00078
Cs10 0.00271 -0.00330 -0.00265
Cs11 0.00014 -0.00011 0.00009
Cs12 -0.00016 0.00036 -0.00039

Cs3 moved by -0.01500 0.00000 0.00000; energy -141795.231629
F1 -0.00275 -0.00060 0.00110
F2 -0.00028 0.00003 0.00007
F3 -0.00036 0.00021 0.00006
F4 -0.00048 0.00003 0.00040
F5 0.00227 -0.00033 -0.00051
F6 -0.00306 0.00046 -0.00045
F7 -0.00247 0.00026 0.00028
F8 -0.00252 -0.00083 0.00026
F9 -0.00003 -0.00001 -0.00034
F10 0.00017 0.00022 -0.00027
F11 0.00021 -0.00007 -0.00001
F12 0.00033 -0.00031 0.00019
F13 -0.00074 0.00009 0.00038
F14 0.00008 -0.00011 -0.00029
F15 0.00223 0.00053 0.00005
F16 -0.00239 -0.00042 0.00036
F17 -0.00020 -0.00011 -0.00070
F18 -0.00312 -0.00010 0.00078
F19 0.00150 -0.00006 -0.00061
F20 0.00024 -0.00035 0.00027
F21 0.00050 -0.00106 -0.00013
F22 -0.00283 -0.00001 0.00014
F23 -0.00322 0.00012 -0.00093
F24 0.00030 -0.00012 -0.00034
F25 -0.00013 0.00057 -0.00148
F26 -0.00021 -0.00030 -0.00056
F27 -0.00063 0.00133 0.00022
F28 0.00131 0.00026 -0.00021
F29 0.00051 0.00038 0.00082
F30 -0.00031 0.00074 0.00009
F31 0.00046 -0.00019 -0.00054
F32 -0.00008 -0.00025 0.00009
F33 -0.00037 0.00045 0.00039
F34 0.00013 0.00022 -0.00074
F35 -0.00307 -0.00083 0.00134
F36 -0.00249 0.00025 0.00067
Zn1 -0.00008 -0.00004 0.00055
Zn2 0.00505 -0.00020 -0.00045
Zn3 0.00400 -0.00019 0.00045
Zn4 -0.00171 -0.00602 -0.00171
Mg1 -0.00093 -0.00046 -0.00151
Mg2 -0.00221 0.00462 0.00416
Mg3 -0.01390 0.00265 -0.00516
Mg4 -0.00043 -0.00023 0.00025
Ni1 -0.00116 0.00173 -0.00063
Ni2 -0.00359 -0.00348 0.00668
Ni3 -0.00022 -0.00003 0.00110
Ni4 0.00450 -0.00041 -0.00010
Cs1 -0.00021 0.00003 0.00007
Cs2 -0.00594 -0.00013 0.00058
Cs3 0.04131 0.00221 -0.00428
Cs4 0.00166 0.00028 -0.00033
Cs5 -0.00001 0.00157 -0.00069
Cs6 0.00004 -0.00051 0.00021
Cs7 -0.00245 -0.00423 -0.00136
Cs8 0.00027 -0.00036 -0.00178
Cs9 -0.00014 0.00013 0.00113
Cs10 -0.00235 0.00322 0.00251
Cs11 -0.00007 -0.00010 0.00018
Cs12 0.00006 -0.00014 0.00027

Cs3 moved by 0.00323 0.01465 0.00000; energy -141795.231550
F1 0.00071 0.00222 -0.00016
F2 0.00012 0.00065 0.00026
F3 0.00028 -0.00141 0.00080
F4 -0.00024 0.00115 -0.00135
F5 -0.00093 0.00179 0.00041
F6 -0.00041 0.00177 -0.00003
F7 -0.00042 0.00507 0.00079
F8 0.00099 0.00517 -0.00079
F9 -0.00007 -0.00066 -0.00011
F10 0.00033 -0.00047 -0.00029
F11 0.00027 -0.00051 0.00059
F12 0.00009 0.00094 -0.00029
F13 0.00011 -0.00241 0.00137
F14 0.00014 -0.00076 -0.00003
F15 -0.00052 -0.00052 0.00064
F16 0.00032 0.00319 0.00224
F17 0.00011 -0.00028 -0.00090
F18 0.00064 0.00303 -0.00011
F19 0.00005 0.00059 -0.00072
F20 0.00032 0.00250 0.00067
F21 0.00046 -0.00259 -0.00019
F22 0.00105 0.00271 -0.00038
F23 0.00058 0.00240 0.00092
F24 -0.00022 -0.00023 -0.00035
F25 -0.00051 -0.00022 0.00101
F26 0.00069 -0.00040 -0.00116
F27 -0.00098 -0.00437 0.00017
F28 -0.00112 -0.00169 0.00071
F29 -0.00057 -0.00188 -0.00129
F30 -0.00015 0.00323 -0.00018
F31 0.00037 -0.00081 -0.00023
F32 0.00096 -0.00272 -0.00015
F33 -0.00050 -0.00061 -0.00102
F34 -0.00018 0.00002 0.00005
F35 0.00165 0.00316 -0.00114
F36 0.00047 0.00317 -0.00023
Zn1 -0.00016 0.00013 0.00019
Zn2 -0.00173 0.01362 -0.00274
Zn3 -0.00098 -0.00054 -0.00530
Zn4 0.00656 0.00724 0.00179
Mg1 0.00081 -0.00125 0.00160
Mg2 -0.00408 0.00068 0.00329
Mg3 0.00085 -0.00538 -0.00042
Mg4 -0.00007 0.00162 0.00072
Ni1 -0.00110 0.00424 -0.00141
Ni2 0.00459 -0.00192 -0.00469
Ni3 -0.00022 0.00069 0.00064
Ni4 -0.00008 -0.00061 0.00684
Cs1 0.00007 0.00037 -0.00008
Cs2 0.00167 -0.00214 -0.00116
Cs3 -0.01111 -0.05047 -0.00055
Cs4 -0.00052 -0.00031 -0.00354
Cs5 -0.00174 0.00418 -0.00105
Cs6 0.00008 0.00253 0.00030
Cs7 0.00471 0.00540 0.00144
Cs8 0.00050 -0.00102 0.00237
Cs9 0.00000 -0.00098 0.00029
Cs10 -0.00230 0.00035 0.00242
Cs11 0.00002 0.00083 -0.00006
Cs12 0.00035 0.00255 -0.00044

Cs3 moved by -0.00323 -0.01465 0.00000; energy -141795.231547
F1 -0.00058 -0.00228 -0.00001
F2 -0.00007 -0.00052 -0.00038
F3 -0.00025 0.00173 -0.00088
F4 0.00017 -0.00110 0.00118
F5 0.00105 -0.00151 -0.00022
F6 0.00021 -0.00185 0.00037
F7 0.00016 -0.00461 -0.00006
F8 -0.00106 -0.00488 0.00043
F9 -0.00012 0.00066 -0.00035
F10 0.00019 0.00062 -0.00051
F11 -0.00052 0.00026 -0.00115
F12 0.00014 -0.00108 0.00008
F13 -0.00069 0.00248 -0.00116
F14 0.00006 0.00062 -0.00049
F15 0.00049 0.00015 -0.00064
F16 -0.00047 -0.00414 -0.00151
F17 -0.00002 0.00016 0.00013
F18 -0.00080 -0.00316 0.00011
F19 0.00029 -0.00051 0.00046
F20 -0.00052 -0.00229 0.00005
F21 -0.00070 0.00236 0.00020
F22 -0.00071 -0.00264 0.00043
F23 -0.00048 -0.00240 -0.00055
F24 0.00027 0.00014 0.00001
F25 0.00034 0.00027 -0.00172
F26 -0.00076 0.00061 0.00120
F27 0.00081 0.00467 0.00019
F28 0.00058 0.00148 -0.00007
F29 0.00088 0.00170 0.00142
F30 0.00060 -0.00357 0.00052
F31 0.00008 0.00107 -0.00067
F32 -0.00141 0.00295 0.00066
F33 0.00054 0.00066 0.00093
F34 0.00022 0.00020 -0.00082
F35 -0.00208 -0.00361 0.00192
F36 -0.00069 -0.00301 -0.00003
Zn1 0.00010 -0.00013 0.00087
Zn2 0.00257 -0.01393 0.00135
Zn3 0.00092 0.00035 0.00586
Zn4 -0.00684 -0.00714 -0.00290
Mg1 -0.00074 0.00109 -0.00133
Mg2 0.00395 -0.00064 -0.00381
Mg3 -0.00076 0.00561 0.00017
Mg4 -0.00023 -0.00194 0.00044
Ni1 0.00187 -0.00414 0.00119
Ni2 -0.00453 0.00163 0.00496
Ni3 -0.00027 -0.00088 0.00084
Ni4 -0.00009 0.00051 -0.00714
Cs1 0.00012 -0.00043 0.00035
Cs2 -0.00157 0.00249 0.00115
Cs3 0.01109 0.05112 0.00005
Cs4 0.00062 0.00044 0.00388
Cs5 0.00161 -0.00442 0.00090
Cs6 -0.00031 -0.00245 -0.00014
Cs7 -0.00453 -0.00543 -0.00171
Cs8 -0.00046 0.00132 -0.00228
Cs9 0.00008 0.00104 0.00006
Cs10 0.00268 -0.00034 -0.00253
Cs11 0.00005 -0.00104 0.00034
Cs12 -0.00046 -0.00232 0.00034

Cs3 moved by 0.00458 0.00127 0.01423; energy -141795.231579
F1 0.00070 0.00068 0.00097
F2 -0.00043 -0.00026 -0.00337
F3 -0.00021 0.00156 -0.00100
F4 -0.00054 0.00020 -0.00365
F5 -0.00028 0.00015 -0.00060
F6 0.00163 0.00003 0.00281
F7 0.00021 0.00132 0.00348
F8 0.00034 -0.00063 0.00298
F9 -0.00015 0.00008 -0.00100
F10 0.00026 -0.00004 -0.00180
F11 -0.00044 0.00028 -0.00070
F12 -0.00050 0.00047 -0.00202
F13 -0.00034 0.00040 0.00052
F14 0.00030 0.00026 -0.00142
F15 -0.00005 0.00067 0.00083
F16 0.00052 0.00084 0.00490
F17 0.00034 -0.00060 -0.00185
F18 -0.00085 0.00023 0.00348
F19 0.00000 -0.00055 -0.00087
F20 0.00055 0.00079 0.00449
F21 0.00011 -0.00076 0.00049
F22 0.00087 -0.00001 0.00317
F23 0.00279 0.00032 0.00392
F24 -0.00019 -0.00026 -0.00157
F25 0.00076 0.00095 -0.00211
F26 0.00109 -0.00144 -0.00179
F27 0.00007 -0.00070 0.00156
F28 -0.00111 -0.00021 0.00194
F29 -0.00016 -0.00091 -0.00033
F30 0.00059 -0.00107 0.00279
F31 0.00014 0.00011 -0.00117
F32 -0.00017 0.00001 0.00171
F33 -0.00110 -0.00173 -0.00168
F34 0.00051 0.00049 -0.00163
F35 0.00006 0.00015 0.00392
F36 0.00010 0.00125 0.00415
Zn1 0.00014 -0.00034 0.00275
Zn2 -0.00142 -0.00025 -0.00603
Zn3 -0.00093 -0.00548 0.00774
Zn4 0.00191 0.00439 -0.00432
Mg1 0.00250 0.00099 0.00557
Mg2 -0.00441 0.00341 -0.00089
Mg3 0.00807 -0.00237 -0.00186
Mg4 0.00022 -0.00035 0.00236
Ni1 0.00129 -0.00092 -0.00123
Ni2 -0.00571 -0.00262 0.00033
Ni3 -0.00050 -0.00008 0.00253
Ni4 -0.00045 0.00651 0.00918
Cs1 0.00029 -0.00023 0.00207
Cs2 0.00136 -0.00101 -0.00129
Cs3 -0.00895 -0.00636 -0.04691
Cs4 0.00001 -0.00392 0.00554
Cs5 0.00034 -0.00140 -0.00187
Cs6 -0.00047 0.00003 0.00030
Cs7 0.00231 0.00296 -0.00242
Cs8 0.00175 0.00200 0.00466
Cs9 -0.00084 0.00026 0.00309
Cs10 -0.00178 0.00207 -0.00030
Cs11 0.00006 -0.00010 0.00142
Cs12 -0.00018 0.00074 0.00002

Cs3 moved by -0.00458 -0.00127 -0.01423; energy -141795.231587
F1 -0.00071 -0.00064 -0.00134
F2 0.00048 0.00038 0.00327
F3 0.00024 -0.00127 0.00092
F4 0.00048 -0.00015 0.00347
F5 0.00041 0.00013 0.00078
F6 -0.00191 0.00001 -0.00251
F7 -0.00040 -0.00115 -0.00288
F8 -0.00052 0.00060 -0.00313
F9 -0.00004 -0.00009 0.00055
F10 0.00025 0.00020 0.00099
F11 0.00020 -0.00052 0.00016
F12 0.00072 -0.00060 0.00180
F13 -0.00022 -0.00034 -0.00027
F14 -0.00009 -0.00040 0.00089
F15 0.00002 -0.00107 -0.00084
F16 -0.00062 -0.00151 -0.00404
F17 -0.00027 0.00050 0.00107
F18 0.00054 -0.00030 -0.00319
F19 0.00034 0.00061 0.00062
F20 -0.00073 -0.00060 -0.00378
F21 -0.00035 0.00051 -0.00047
F22 -0.00061 0.00008 -0.00312
F23 -0.00240 -0.00021 -0.00314
F24 0.00025 0.00019 0.00122
F25 -0.00094 -0.00092 0.00139
F26 -0.00114 0.00162 0.00183
F27 -0.00026 0.00098 -0.00120
F28 0.00055 0.00000 -0.00129
F29 0.00046 0.00072 0.00043
F30 -0.00020 0.00077 -0.00249
F31 0.00030 0.00014 0.00025
F32 -0.00026 0.00021 -0.00120
F33 0.00113 0.00174 0.00159
F34 -0.00046 -0.00026 0.00087
F35 -0.00027 -0.00019 -0.00331
F36 -0.00019 -0.00110 -0.00484
Zn1 -0.00019 0.00031 -0.00170
Zn2 0.00218 0.00025 0.00459
Zn3 0.00092 0.00543 -0.00722
Zn4 -0.00205 -0.00421 0.00331
Mg1 -0.00240 -0.00113 -0.00526
Mg2 0.00429 -0.00331 0.00031
Mg3 -0.00812 0.00262 0.00164
Mg4 -0.00053 0.00003 -0.00118
Ni1 -0.00055 0.00103 0.00097
Ni2 0.00579 0.00242 0.00002
Ni3 0.00001 -0.00012 -0.00105
Ni4 0.00024 -0.00642 -0.00938
Cs1 -0.00011 0.00019 -0.00179
Cs2 -0.00121 0.00132 0.00125
Cs3 0.00884 0.00602 0.04626
Cs4 0.00009 0.00394 -0.00515
Cs5 -0.00043 0.00114 0.00176
Cs6 0.00023 0.00006 -0.00011
Cs7 -0.00223 -0.00303 0.00208
Cs8 -0.00174 -0.00176 -0.00460
Cs9 0.00092 -0.00021 -0.00274
Cs10 0.00214 -0.00209 0.00025
Cs11 0.00002 -0.00010 -0.00116
Cs12 0.00009 -0.00050 -0.00015

Cs4 moved by 0.01500 0.00000 0.00000; energy -141795.231634
F1 0.00014 -0.00019 -0.00016
F2 -0.00030 -0.00037 -0.00066
F3 0.00041 0.00012 -0.00011
F4 0.00233 0.00000 -0.00002
F5 0.00028 0.00021 0.00042
F6 0.00268 0.00031 -0.00127
F7 0.00037 0.00008 -0.00003
F8 -0.00007 0.00001 0.00000
F9 -0.00233 -0.00042 -0.00031
F10 0.00231 0.00024 -0.00072
F11 0.00058 -0.00040 -0.00047
F12 0.00023 0.00082 -0.00033
F13 0.00186 -0.00030 -0.00004
F14 0.00233 0.00063 -0.00077
F15 -0.00008 -0.00017 0.00013
F16 0.00053 -0.00022 -0.00007
F17 -0.00219 0.00029 -0.00007
F18 0.00298 -0.00075 0.00065
F19 -0.00114 -0.00018 0.00009
F20 -0.00046 0.00014 0.00010
F21 -0.00073 0.00084 0.00003
F22 0.00006 -0.00006 0.00040
F23 0.00312 0.00070 -0.00045
F24 0.00222 -0.00001 -0.00103
F25 -0.00033 0.00035 -0.00024
F26 -0.00006 0.00049 0.00015
F27 0.00017 -0.00042 -0.00026
F28 -0.00181 -0.00022 0.00095
F29 0.00048 -0.00008 -0.00006
F30 0.00004 0.00017 -0.00009
F31 0.00026 -0.00042 0.00068
F32 -0.00003 0.00061 0.00108
F33 0.00060 -0.00088 -0.00010
F34 0.00216 0.00003 -0.00018
F35 0.00300 -0.00026 0.00108
F36 -0.00040 0.00016 0.00005
Zn1 0.01380 -0.00263 0.00532
Zn2 -0.00422 0.00046 -0.00053
Zn3 0.00026 -0.00002 0.00057
Zn4 0.00106 0.00051 0.00116
Mg1 0.00186 0.00584 0.00134
Mg2 0.00139 -0.00171 0.00030
Mg3 0.00008 0.00013 -0.00018
Mg4 -0.00372 0.00001 0.00031
Ni1 0.00194 -0.00400 -0.00399
Ni2 0.00000 -0.00020 -0.00024
Ni3 0.00385 0.00310 -0.00547
Ni4 -0.00467 0.00000 -0.00048
Cs1 -0.00003 0.00049 0.00000
Cs2 0.00620 0.00045 -0.00063
Cs3 -0.00167 -0.00020 0.00028
Cs4 -0.04056 -0.00251 0.00412
Cs5 0.00010 -0.00016 -0.00015
Cs6 0.00017 -0.00004 0.00019
Cs7 -0.00013 0.00021 -0.00045
Cs8 -0.00023 0.00067 0.00185
Cs9 0.00260 -0.00317 -0.00246
Cs10 0.00038 -0.00008 -0.00099
Cs11 -0.00004 -0.00183 0.00075
Cs12 0.00237 0.00380 0.00103

Cs4 moved by -0.01500 0.00000 0.00000; energy -141795.231633
F1 0.00000 0.00010 0.00004
F2 0.00036 0.00049 0.00054
F3 -0.00038 0.00018 0.00003
F4 -0.00239 0.00005 -0.00016
F5 -0.00016 0.00008 -0.00022
F6 -0.00296 -0.00020 0.00143
F7 -0.00055 -0.00002 0.00053
F8 -0.00013 -0.00009 -0.00009
F9 0.00214 0.00044 -0.00016
F10 -0.00170 -0.00014 0.00000
F11 -0.00054 0.00002 -0.00011
F12 0.00027 -0.00085 0.00020
F13 -0.00241 0.00037 0.00025
F14 -0.00216 -0.00081 0.00029
F15 0.00004 -0.00023 -0.00012
F16 -0.00061 -0.00027 0.00102
F17 0.00227 -0.00040 -0.00073
F18 -0.00325 0.00076 -0.00072
F19 0.00148 0.00022 -0.00035
F20 0.00029 0.00003 0.00061
F21 0.00050 -0.00108 -0.00002
F22 0.00020 0.00012 -0.00031
F23 -0.00300 -0.00062 0.00071
F24 -0.00221 -0.00008 0.00073
F25 0.00016 -0.00032 -0.00047
F26 -0.00002 -0.00029 -0.00011
F27 -0.00036 0.00070 0.00062
F28 0.00125 0.00002 -0.00029
F29 -0.00018 -0.00011 0.00018
F30 0.00048 -0.00041 0.00046
F31 0.00017 0.00068 -0.00159
F32 -0.00039 -0.00039 -0.00057
F33 -0.00056 0.00092 0.00002
F34 -0.00273 0.00014 -0.00046
F35 -0.00331 0.00020 -0.00064
F36 0.00018 -0.00002 -0.00031
Zn1 -0.01377 0.00255 -0.00412
Zn2 0.00500 -0.00052 -0.00085
Zn3 -0.00030 -0.00011 0.00000
Zn4 -0.00120 -0.00034 -0.00223
Mg1 -0.00182 -0.00593 -0.00105
Mg2 -0.00149 0.00182 -0.00082
Mg3 -0.00005 0.00011 -0.00012
Mg4 0.00342 -0.00030 0.00081
Ni1 -0.00123 0.00406 0.00371
Ni2 0.00004 -0.00001 0.00051
Ni3 -0.00430 -0.00335 0.00707
Ni4 0.00452 -0.00010 0.00018
Cs1 0.00021 -0.00055 0.00027
Cs2 -0.00608 -0.00010 0.00056
Cs3 0.00156 0.00025 -0.00072
Cs4 0.04072 0.00268 -0.00397
Cs5 -0.00020 -0.00010 0.00002
Cs6 -0.00041 0.00013 0.00000
Cs7 0.00020 -0.00029 0.00015
Cs8 0.00025 -0.00040 -0.00175
Cs9 -0.00251 0.00329 0.00286
Cs10 -0.00002 0.00005 0.00090
Cs11 0.00009 0.00163 -0.00048
Cs12 -0.00247 -0.00364 -0.00117

Cs4 moved by 0.00323 0.01465 0.00000; energy -141795.231554
F1 0.00012 -0.00057 0.00009
F2 -0.00071 -0.00162 -0.00117
F3 0.00030 -0.00135 0.00087
F4 0.00114 0.00398 0.00143
F5 0.00013 -0.00006 -0.00039
F6 0.00039 0.00306 0.00013
F7 0.00049 -0.00263 0.00184
F8 -0.00006 -0.00069 0.00021
F9 -0.00063 -0.00036 0.00037
F10 0.00148 0.00229 -0.00053
F11 -0.00002 0.00214 0.00021
F12 -0.00083 0.00453 -0.00085
F13 0.00033 0.00453 -0.00003
F14 0.00040 0.00421 -0.00106
F15 -0.00006 -0.00078 0.00009
F16 -0.00006 0.00076 -0.00057
F17 -0.00087 0.00153 -0.00002
F18 -0.00059 0.00252 -0.00036
F19 -0.00035 -0.00160 0.00001
F20 0.00037 -0.00047 0.00117
F21 0.00035 -0.00231 -0.00017
F22 -0.00008 -0.00004 0.00050
F23 0.00223 0.00373 -0.00067
F24 0.00063 0.00305 -0.00003
F25 0.00004 -0.00088 -0.00012
F26 0.00151 -0.00301 -0.00047
F27 -0.00063 -0.00048 -0.00081
F28 -0.00006 0.00051 -0.00037
F29 0.00024 0.00038 0.00025
F30 0.00024 0.00106 -0.00001
F31 -0.00006 -0.00012 0.00099
F32 0.00025 -0.00039 -0.00099
F33 -0.00136 -0.00419 -0.00028
F34 0.00063 0.00266 -0.00074
F35 0.00034 0.00228 0.00068
F36 -0.00030 -0.00014 -0.00026
Zn1 0.00071 -0.00604 0.00025
Zn2 0.00037 -0.00052 0.00656
Zn3 0.00004 0.00177 0.00039
Zn4 0.00055 -0.00113 0.00109
Mg1 0.00692 0.00721 0.00248
Mg2 -0.00185 0.00415 -0.00152
Mg3 -0.00009 0.00023 -0.00046
Mg4 -0.00105 -0.00032 -0.00512
Ni1 -0.00347 0.00058 0.00328
Ni2 0.00006 0.00066 0.00003
Ni3 0.00448 -0.00192 -0.00407
Ni4 -0.00243 0.01307 -0.00224
Cs1 0.00032 0.00254 0.00040
Cs2 0.00167 -0.00234 -0.00111
Cs3 -0.00063 -0.00036 -0.00409
Cs4 -0.01130 -0.05022 0.00044
Cs5 -0.00013 0.00082 -0.00017
Cs6 -0.00010 0.00045 -0.00014
Cs7 0.00056 0.00241 -0.00061
Cs8 0.00056 -0.00100 0.00235
Cs9 -0.00266 0.00036 0.00277
Cs10 0.00017 -0.00102 0.00008
Cs11 -0.00169 0.00408 -0.00088
Cs12 0.00407 0.00503 0.00138

Cs4 moved by -0.00323 -0.01465 0.00000; energy -141795.231555
F1 0.00002 0.00049 -0.00022
F2 0.00076 0.00174 0.00105
F3 -0.00027 0.00165 -0.00095
F4 -0.00111 -0.00345 -0.00140
F5 -0.00001 0.00035 0.00059
F6 -0.00072 -0.00294 0.00014
F7 -0.00065 0.00266 -0.00132
F8 -0.00014 0.00061 -0.00030
F9 0.00045 0.00033 -0.00083
F10 -0.00095 -0.00217 -0.00023
F11 -0.00018 -0.00242 -0.00078
F12 0.00114 -0.00456 0.00066
F13 -0.00083 -0.00486 0.00004
F14 -0.00032 -0.00471 0.00081
F15 0.00003 0.00038 -0.00009
F16 -0.00001 -0.00125 0.00150
F17 0.00096 -0.00163 -0.00074
F18 0.00030 -0.00244 0.00029
F19 0.00068 0.00167 -0.00026
F20 -0.00053 0.00065 -0.00045
F21 -0.00058 0.00206 0.00019
F22 0.00034 0.00012 -0.00041
F23 -0.00193 -0.00332 0.00080
F24 -0.00059 -0.00314 -0.00031
F25 -0.00021 0.00092 -0.00059
F26 -0.00156 0.00319 0.00050
F27 0.00045 0.00074 0.00118
F28 -0.00050 -0.00073 0.00103
F29 0.00006 -0.00057 -0.00013
F30 0.00029 -0.00129 0.00037
F31 0.00051 0.00036 -0.00190
F32 -0.00068 0.00060 0.00150
F33 0.00138 0.00420 0.00019
F34 -0.00067 -0.00243 0.00001
F35 -0.00059 -0.00232 -0.00016
F36 0.00007 0.00029 0.00001
Zn1 -0.00081 0.00603 0.00077
Zn2 0.00041 0.00050 -0.00802
Zn3 -0.00008 -0.00191 0.00020
Zn4 -0.00070 0.00132 -0.00213
Mg1 -0.00671 -0.00728 -0.00215
Mg2 0.00172 -0.00405 0.00098
Mg3 0.00013 0.00000 0.00017
Mg4 0.00076 0.00006 0.00631
Ni1 0.00424 -0.00043 -0.00353
Ni2 -0.00002 -0.00089 0.00025
Ni3 -0.00498 0.00179 0.00556
Ni4 0.00219 -0.01288 0.00187
Cs1 -0.00014 -0.00258 -0.00012
Cs2 -0.00154 0.00262 0.00110
Cs3 0.00051 0.00039 0.00359
Cs4 0.01130 0.04965 -0.00012
Cs5 0.00003 -0.00107 0.00003
Cs6 -0.00014 -0.00035 0.00032
Cs7 -0.00048 -0.00249 0.00029
Cs8 -0.00052 0.00125 -0.00224
Cs9 0.00272 -0.00034 -0.00241
Cs10 0.00019 0.00099 -0.00017
Cs11 0.00180 -0.00429 0.00117
Cs12 -0.00426 -0.00484 -0.00153

Cs4 moved by 0.00458 0.00127 0.01423; energy -141795.231584
F1 0.00006 -0.00018 -0.00147
F2 -0.00030 -0.00084 -0.00045
F3 -0.00016 0.00130 -0.00099
F4 0.00111 0.00121 0.00420
F5 0.00048 -0.00037 -0.00124
F6 -0.00074 -0.00038 0.00382
F7 0.00003 0.00038 0.00080
F8 0.00002 0.00022 -0.00129
F9 -0.00014 0.00105 0.00049
F10 -0.00043 0.00024 0.00166
F11 0.00069 0.00084 0.00409
F12 0.00031 0.00019 0.00232
F13 0.00050 0.00122 0.00285
F14 0.00067 -0.00033 0.00280
F15 -0.00007 -0.00016 -0.00080
F16 -0.00033 -0.00009 -0.00294
F17 -0.00031 -0.00010 -0.00128
F18 0.00174 -0.00017 0.00273
F19 -0.00036 0.00004 0.00137
F20 -0.00044 0.00054 -0.00008
F21 0.00013 -0.00099 0.00056
F22 0.00049 0.00039 -0.00123
F23 0.00001 -0.00004 0.00341
F24 0.00068 0.00052 0.00433
F25 -0.00010 -0.00003 -0.00103
F26 -0.00014 0.00006 0.00139
F27 -0.00092 -0.00148 -0.00131
F28 -0.00039 -0.00056 -0.00036
F29 -0.00028 -0.00030 -0.00316
F30 -0.00033 0.00051 -0.00167
F31 0.00074 0.00114 -0.00229
F32 0.00051 -0.00112 -0.00139
F33 0.00021 -0.00056 0.00132
F34 0.00049 0.00000 0.00276
F35 0.00212 -0.00016 0.00282
F36 -0.00034 -0.00016 -0.00149
Zn1 0.00811 -0.00265 -0.00171
Zn2 -0.00002 0.00670 0.00884
Zn3 0.00033 -0.00017 0.00213
Zn4 0.00230 0.00117 0.00511
Mg1 0.00197 0.00401 -0.00344
Mg2 0.00071 -0.00098 -0.00136
Mg3 0.00023 -0.00017 0.00197
Mg4 -0.00085 -0.00568 0.00826
Ni1 -0.00378 0.00322 -0.00093
Ni2 -0.00023 -0.00006 0.00194
Ni3 -0.00584 -0.00273 0.00096
Ni4 -0.00188 -0.00042 -0.00517
Cs1 -0.00020 0.00001 0.00034
Cs2 0.00131 -0.00084 -0.00131
Cs3 -0.00012 -0.00373 0.00507
Cs4 -0.00872 -0.00539 -0.04663
Cs5 0.00000 -0.00005 0.00115
Cs6 0.00000 -0.00020 0.00196
Cs7 -0.00007 0.00045 -0.00002
Cs8 0.00177 0.00196 0.00470
Cs9 -0.00199 0.00222 -0.00014
Cs10 -0.00060 0.00021 0.00284
Cs11 0.00039 -0.00141 -0.00164
Cs12 0.00197 0.00269 -0.00218

Cs4 moved by -0.00458 -0.00127 -0.01423; energy -141795.231578
F1 0.00008 0.00009 0.00134
F2 0.00035 0.00096 0.00035
F3 0.00020 -0.00098 0.00092
F4 -0.00115 -0.00099 -0.00429
F5 -0.00036 0.00064 0.00144
F6 0.00056 0.00045 -0.00385
F7 -0.00020 -0.00032 -0.00033
F8 -0.00023 -0.00030 0.00120
F9 -0.00005 -0.00105 -0.00093
F10 0.00107 -0.00022 -0.00221
F11 -0.00092 -0.00110 -0.00465
F12 0.00006 -0.00026 -0.00248
F13 -0.00104 -0.00128 -0.00271
F14 -0.00049 0.00014 -0.00326
F15 0.00004 -0.00023 0.00080
F16 0.00025 -0.00039 0.00390
F17 0.00038 -0.00001 0.00053
F18 -0.00196 0.00012 -0.00277
F19 0.00071 0.00002 -0.00163
F20 0.00028 -0.00037 0.00077
F21 -0.00037 0.00075 -0.00055
F22 -0.00024 -0.00033 0.00131
F23 0.00006 0.00003 -0.00312
F24 -0.00076 -0.00062 -0.00425
F25 -0.00008 0.00007 0.00033
F26 0.00006 0.00015 -0.00135
F27 0.00075 0.00179 0.00167
F28 -0.00015 0.00036 0.00100
F29 0.00058 0.00012 0.00326
F30 0.00087 -0.00076 0.00203
F31 -0.00029 -0.00087 0.00139
F32 -0.00095 0.00136 0.00190
F33 -0.00017 0.00060 -0.00140
F34 -0.00046 0.00022 -0.00351
F35 -0.00265 0.00002 -0.00268
F36 0.00011 0.00029 0.00124
Zn1 -0.00807 0.00263 0.00270
Zn2 0.00083 -0.00692 -0.01040
Zn3 -0.00037 0.00004 -0.00157
Zn4 -0.00249 -0.00101 -0.00619
Mg1 -0.00192 -0.00417 0.00368
Mg2 -0.00081 0.00106 0.00086
Mg3 -0.00020 0.00042 -0.00225
Mg4 0.00052 0.00526 -0.00702
Ni1 0.00455 -0.00313 0.00074
Ni2 0.00028 -0.00015 -0.00167
Ni3 0.00532 0.00252 0.00046
Ni4 0.00172 0.00031 0.00485
Cs1 0.00038 -0.00006 -0.00008
Cs2 -0.00123 0.00117 0.00133
Cs3 0.00002 0.00387 -0.00561
Cs4 0.00884 0.00588 0.04712
Cs5 -0.00009 -0.00021 -0.00128
Cs6 -0.00024 0.00028 -0.00179
Cs7 0.00015 -0.00055 -0.00027
Cs8 -0.00170 -0.00165 -0.00456
Cs9 0.00207 -0.00216 0.00046
Cs10 0.00096 -0.00023 -0.00293
Cs11 -0.00032 0.00122 0.00189
Cs12 -0.00208 -0.00247 0.00210

Cs5 moved by 0.01500 0.00000 0.00000; energy -141795.231661
F1 0.00294 0.00023 -0.00101
F2 0.00020 0.00035 0.00055
F3 0.00214 -0.00001 -0.00168
F4 0.00000 -0.00001 -0.00028
F5 -0.00019 -0.00056 -0.00042
F6 -0.00068 0.00135 0.00041
F7 0.00216 -0.00030 0.00081
F8 0.00188 -0.00038 0.00046
F9 -0.00035 -0.00006 -0.00038
F10 -0.00011 -0.00016 0.00021
F11 0.00014 0.00027 0.00057
F12 0.00002 0.00001 0.00002
F13 -0.00183 0.00024 0.00070
F14 0.00059 -0.00023 -0.00059
F15 0.00067 -0.00030 -0.00007
F16 -0.00161 -0.00075 0.00068
F17 -0.00038 0.00003 -0.00043
F18 0.00055 0.00014 -0.00003
F19 -0.00015 -0.00020 0.00045
F20 0.00217 0.00119 0.00003
F21 0.00205 -0.00028 -0.00173
F22 -0.00112 -0.00048 0.00012
F23 -0.00038 0.00007 0.00009
F24 0.00064 0.00020 -0.00021
F25 -0.00160 0.00027 0.00020
F26 0.00048 -0.00006 -0.00029
F27 0.00244 0.00027 0.00094
F28 0.00260 0.00030 -0.00072
F29 0.00238 0.00138 -0.00082
F30 0.00081 -0.00130 0.00013
F31 0.00230 -0.00002 -0.00020
F32 0.00166 -0.00032 0.00062
F33 -0.00026 -0.00003 -0.00021
F34 0.00008 0.00009 -0.00060
F35 -0.00025 -0.00088 -0.00047
F36 -0.00079 0.00108 0.00009
Zn1 0.00021 -0.00007 0.00014
Zn2 0.00662 -0.00016 -0.00051
Zn3 -0.00032 -0.00487 -0.00459
Zn4 -0.00074 0.00711 0.00061
Mg1 0.00028 -0.00010 -0.00016
Mg2 -0.00337 0.00162 -0.00326
Mg3 -0.00010 0.00739 0.00103
Mg4 -0.00348 0.00125 -0.00216
Ni1 0.00042 -0.00470 -0.00486
Ni2 0.00576 -0.00023 0.00040
Ni3 0.00018 -0.00073 0.00214
Ni4 0.00031 -0.00063 0.00123
Cs1 -0.00015 0.00057 0.00195
Cs2 -0.00011 0.00050 -0.00019
Cs3 -0.00009 -0.00167 0.00033
Cs4 0.00020 -0.00007 0.00017
Cs5 -0.03696 -0.00610 0.01053
Cs6 0.00594 0.00033 -0.00058
Cs7 0.00613 0.00021 -0.00067
Cs8 -0.00009 0.00046 -0.00023
Cs9 0.00016 -0.00008 0.00017
Cs10 0.00011 -0.00178 0.00052
Cs11 0.00027 -0.00008 -0.00082
Cs12 -0.00037 0.00071 0.00183

Cs5 moved by -0.01500 0.00000 0.00000; energy -141795.231662
F1 -0.00279 -0.00030 0.00088
F2 -0.00015 -0.00022 -0.00067
F3 -0.00208 0.00030 0.00152
F4 -0.00006 0.00006 0.00011
F5 0.00030 0.00085 0.00062
F6 0.00034 -0.00122 -0.00014
F7 -0.00228 0.00029 -0.00022
F8 -0.00174 0.00009 -0.00063
F9 0.00016 0.00005 -0.00007
F10 0.00063 0.00030 -0.00101
F11 -0.00039 -0.00051 -0.00112
F12 0.00021 -0.00015 -0.00024
F13 0.00127 -0.00018 -0.00048
F14 -0.00038 0.00009 0.00006
F15 -0.00103 -0.00027 -0.00004
F16 0.00154 0.00025 0.00027
F17 0.00046 -0.00014 -0.00033
F18 -0.00071 -0.00029 0.00003
F19 0.00048 0.00026 -0.00071
F20 -0.00237 -0.00110 0.00072
F21 -0.00232 0.00005 0.00183
F22 0.00138 0.00056 -0.00004
F23 0.00045 -0.00009 0.00019
F24 -0.00059 -0.00027 -0.00014
F25 0.00143 -0.00022 -0.00090
F26 -0.00055 0.00026 0.00033
F27 -0.00225 0.00021 -0.00044
F28 -0.00315 -0.00051 0.00137
F29 -0.00204 -0.00148 0.00090
F30 -0.00028 0.00105 0.00023
F31 -0.00191 0.00033 -0.00081
F32 -0.00246 0.00076 -0.00001
F33 0.00030 0.00007 0.00011
F34 -0.00004 0.00014 -0.00017
F35 0.00006 0.00085 0.00107
F36 0.00057 -0.00093 -0.00034
Zn1 -0.00027 0.00007 0.00091
Zn2 -0.00585 0.00012 -0.00090
Zn3 0.00020 0.00472 0.00513
Zn4 0.00050 -0.00690 -0.00167
Mg1 -0.00021 -0.00005 0.00045
Mg2 0.00329 -0.00150 0.00267
Mg3 0.00021 -0.00718 -0.00131
Mg4 0.00315 -0.00159 0.00339
Ni1 0.00040 0.00481 0.00465
Ni2 -0.00572 -0.00003 -0.00014
Ni3 -0.00065 0.00053 -0.00064
Ni4 -0.00049 0.00060 -0.00156
Cs1 0.00035 -0.00062 -0.00168
Cs2 0.00023 -0.00018 0.00018
Cs3 -0.00004 0.00174 -0.00080
Cs4 -0.00010 0.00017 0.00015
Cs5 0.03685 0.00579 -0.01070
Cs6 -0.00617 -0.00021 0.00069
Cs7 -0.00607 -0.00033 0.00043
Cs8 0.00013 -0.00018 0.00032
Cs9 -0.00008 0.00013 0.00018
Cs10 0.00027 0.00175 -0.00061
Cs11 -0.00019 -0.00012 0.00109
Cs12 0.00025 -0.00048 -0.00195

Cs5 moved by 0.00323 0.01465 0.00000; energy -141795.231458
F1 0.00189 0.00535 0.00058
F2 0.00010 -0.00042 -0.00122
F3 -0.00007 0.00440 -0.00035
F4 0.00007 -0.00051 0.00013
F5 -0.00049 -0.00187 -0.00074
F6 0.00053 -0.00167 -0.00023
F7 0.00050 0.00193 0.00043
F8 -0.00041 0.00194 -0.00007
F9 0.00002 0.00059 -0.00019
F10 -0.00017 0.00000 0.00036
F11 -0.00012 -0.00062 -0.00148
F12 0.00019 -0.00100 0.00002
F13 -0.00015 0.00072 -0.00108
F14 -0.00012 0.00053 0.00010
F15 -0.00048 0.00203 -0.00047
F16 -0.00115 -0.00207 0.00096
F17 0.00041 -0.00046 0.00005
F18 0.00019 -0.00100 0.00112
F19 -0.00026 -0.00010 0.00068
F20 0.00139 0.00413 -0.00012
F21 -0.00029 0.00408 -0.00015
F22 -0.00059 -0.00183 0.00035
F23 0.00041 -0.00050 0.00056
F24 0.00030 -0.00087 0.00093
F25 -0.00009 0.00064 -0.00142
F26 -0.00024 0.00068 0.00046
F27 0.00109 0.00277 0.00035
F28 0.00061 0.00676 0.00271
F29 0.00213 0.00497 -0.00202
F30 0.00013 -0.00529 0.00050
F31 0.00076 0.00207 -0.00030
F32 -0.00097 0.00230 0.00043
F33 0.00017 0.00055 0.00004
F34 0.00008 -0.00037 -0.00021
F35 -0.00093 -0.00199 -0.00095
F36 0.00062 -0.00188 -0.00049
Zn1 0.00005 0.00070 0.00051
Zn2 0.00183 0.00212 0.00086
Zn3 -0.00482 0.00010 0.00689
Zn4 0.00661 0.01302 0.00112
Mg1 0.00007 0.00064 0.00007
Mg2 0.00072 -0.00065 -0.00847
Mg3 0.00689 0.01327 0.00165
Mg4 0.00051 -0.00118 -0.00729
Ni1 -0.00415 0.00002 0.00582
Ni2 0.00110 0.00207 0.00155
Ni3 -0.00085 0.00018 -0.00068
Ni4 -0.00077 0.00037 -0.00174
Cs1 0.00057 -0.00111 0.00235
Cs2 0.00035 0.00277 0.00000
Cs3 -0.00171 0.00432 -0.00129
Cs4 0.00005 0.00097 0.00017
Cs5 -0.01383 -0.06245 -0.00005
Cs6 0.00143 -0.00241 -0.00101
Cs7 0.00159 -0.00242 -0.00128
Cs8 0.00038 0.00269 -0.00013
Cs9 0.00003 0.00097 0.00016
Cs10 -0.00155 0.00418 -0.00117
Cs11 0.00002 -0.00110 0.00044
Cs12 0.00041 -0.00107 0.00226

Cs5 moved by -0.00323 -0.01465 0.00000; energy -141795.231462
F1 -0.00178 -0.00596 -0.00096
F2 -0.00005 0.00053 0.00112
F3 0.00010 -0.00410 0.00028
F4 -0.00013 0.00056 -0.00030
F5 0.00062 0.00215 0.00095
F6 -0.00086 0.00182 0.00050
F7 -0.00066 -0.00192 0.00013
F8 0.00026 -0.00207 -0.00004
F9 -0.00020 -0.00059 -0.00027
F10 0.00068 0.00016 -0.00116
F11 -0.00013 0.00038 0.00092
F12 0.00004 0.00086 -0.00024
F13 -0.00041 -0.00064 0.00131
F14 0.00033 -0.00066 -0.00063
F15 0.00027 -0.00256 0.00042
F16 0.00106 0.00159 -0.00002
F17 -0.00033 0.00037 -0.00082
F18 -0.00036 0.00085 -0.00114
F19 0.00061 0.00016 -0.00094
F20 -0.00176 -0.00441 0.00106
F21 0.00005 -0.00432 0.00016
F22 0.00086 0.00189 -0.00026
F23 -0.00035 0.00046 -0.00027
F24 -0.00024 0.00080 -0.00127
F25 -0.00007 -0.00061 0.00071
F26 0.00017 -0.00049 -0.00041
F27 -0.00106 -0.00234 0.00009
F28 -0.00115 -0.00641 -0.00176
F29 -0.00162 -0.00470 0.00187
F30 0.00040 0.00505 -0.00014
F31 -0.00033 -0.00177 -0.00067
F32 0.00048 -0.00203 0.00012
F33 -0.00013 -0.00052 -0.00013
F34 -0.00004 0.00061 -0.00056
F35 0.00071 0.00198 0.00155
F36 -0.00085 0.00201 0.00024
Zn1 -0.00010 -0.00072 0.00055
Zn2 -0.00102 -0.00224 -0.00230
Zn3 0.00483 -0.00016 -0.00635
Zn4 -0.00663 -0.01267 -0.00214
Mg1 0.00000 -0.00078 0.00021
Mg2 -0.00082 0.00082 0.00799
Mg3 -0.00701 -0.01322 -0.00199
Mg4 -0.00084 0.00080 0.00842
Ni1 0.00486 0.00000 -0.00603
Ni2 -0.00108 -0.00225 -0.00128
Ni3 0.00037 -0.00040 0.00218
Ni4 0.00060 -0.00038 0.00140
Cs1 -0.00038 0.00108 -0.00209
Cs2 -0.00025 -0.00245 0.00001
Cs3 0.00163 -0.00428 0.00084
Cs4 0.00005 -0.00087 0.00016
Cs5 0.01371 0.06216 -0.00010
Cs6 -0.00166 0.00248 0.00119
Cs7 -0.00153 0.00235 0.00097
Cs8 -0.00033 -0.00242 0.00021
Cs9 0.00005 -0.00090 0.00019
Cs10 0.00188 -0.00419 0.00106
Cs11 0.00006 0.00090 -0.00017
Cs12 -0.00051 0.00128 -0.00237

Cs5 moved by 0.00458 0.00127 0.01423; energy -141795.231554
F1 0.00059 0.00217 0.00314
F2 0.00013 -0.00096 -0.00225
F3 -0.00050 -0.00060 0.00458
F4 -0.00032 0.00008 -0.00178
F5 -0.00040 -0.00089 0.00007
F6 0.00032 -0.00081 0.00066
F7 0.00051 0.00006 0.00229
F8 0.00075 0.00008 0.00299
F9 -0.00080 0.00007 -0.00190
F10 0.00109 0.00068 -0.00187
F11 -0.00007 -0.00118 -0.00253
F12 0.00007 0.00003 -0.00098
F13 0.00007 -0.00037 -0.00041
F14 0.00003 0.00015 -0.00309
F15 0.00055 -0.00017 0.00244
F16 -0.00033 -0.00075 0.00234
F17 -0.00045 0.00049 -0.00099
F18 0.00011 0.00125 -0.00102
F19 0.00088 0.00060 -0.00156
F20 0.00036 0.00030 0.00473
F21 -0.00101 -0.00081 0.00533
F22 0.00000 -0.00048 0.00189
F23 -0.00040 0.00056 -0.00039
F24 0.00023 0.00126 -0.00118
F25 0.00024 -0.00043 -0.00083
F26 -0.00011 0.00032 -0.00283
F27 0.00187 0.00026 0.00306
F28 -0.00052 0.00292 0.00431
F29 0.00069 0.00044 0.00493
F30 0.00043 -0.00108 0.00155
F31 0.00051 0.00064 0.00072
F32 0.00042 0.00036 0.00334
F33 -0.00066 0.00002 -0.00171
F34 -0.00020 0.00016 -0.00203
F35 -0.00057 -0.00104 0.00021
F36 0.00021 -0.00074 0.00028
Zn1 0.00006 -0.00006 0.00313
Zn2 0.00203 0.00162 -0.00189
Zn3 -0.00539 0.00598 0.00289
Zn4 0.00114 0.00461 -0.00635
Mg1 0.00017 -0.00013 0.00256
Mg2 -0.00353 -0.00682 0.00775
Mg3 0.00141 0.00498 -0.00533
Mg4 -0.00352 -0.00698 0.00869
Ni1 -0.00474 0.00568 0.00189
Ni2 0.00154 0.00150 -0.00078
Ni3 0.00137 -0.00198 0.00507
Ni4 0.00154 -0.00194 0.00421
Cs1 0.00171 0.00181 0.00470
Cs2 -0.00014 0.00050 0.00024
Cs3 0.00038 -0.00116 -0.00209
Cs4 0.00001 0.00002 0.00141
Cs5 -0.00175 -0.00942 -0.05259
Cs6 0.00120 -0.00111 -0.00113
Cs7 0.00145 -0.00116 -0.00153
Cs8 -0.00015 0.00054 0.00023
Cs9 -0.00002 0.00001 0.00144
Cs10 0.00059 -0.00128 -0.00181
Cs11 -0.00073 0.00008 0.00308
Cs12 0.00164 0.00211 0.00472

Cs5 moved by -0.00458 -0.00127 -0.01423; energy -141795.231557
F1 -0.00044 -0.00243 -0.00335
F2 -0.00008 0.00109 0.00214
F3 0.00070 0.00089 -0.00507
F4 0.00026 -0.00002 0.00160
F5 0.00052 0.00118 0.00011
F6 -0.00065 0.00095 -0.00037
F7 -0.00053 -0.00021 -0.00143
F8 -0.00095 -0.00017 -0.00310
F9 0.00062 -0.00008 0.00144
F10 -0.00058 -0.00054 0.00106
F11 -0.00017 0.00093 0.00198
F12 0.00016 -0.00017 0.00076
F13 -0.00063 0.00043 0.00066
F14 0.00018 -0.00030 0.00257
F15 -0.00073 -0.00032 -0.00249
F16 0.00026 0.00027 -0.00139
F17 0.00054 -0.00060 0.00021
F18 -0.00026 -0.00139 0.00102
F19 -0.00054 -0.00053 0.00130
F20 -0.00054 -0.00016 -0.00398
F21 0.00059 0.00058 -0.00490
F22 0.00025 0.00054 -0.00180
F23 0.00046 -0.00058 0.00069
F24 -0.00019 -0.00135 0.00083
F25 -0.00041 0.00047 0.00010
F26 0.00004 -0.00011 0.00286
F27 -0.00188 0.00013 -0.00264
F28 -0.00006 -0.00293 -0.00357
F29 -0.00038 -0.00059 -0.00485
F30 0.00010 0.00083 -0.00119
F31 -0.00021 -0.00020 -0.00197
F32 -0.00085 -0.00013 -0.00280
F33 0.00069 0.00002 0.00163
F34 0.00025 0.00006 0.00126
F35 0.00036 0.00102 0.00041
F36 -0.00043 0.00088 -0.00054
Zn1 -0.00012 0.00006 -0.00207
Zn2 -0.00124 -0.00171 0.00042
Zn3 0.00540 -0.00616 -0.00227
Zn4 -0.00132 -0.00447 0.00525
Mg1 -0.00009 -0.00002 -0.00228
Mg2 0.00335 0.00681 -0.00823
Mg3 -0.00135 -0.00472 0.00509
Mg4 0.00329 0.00677 -0.00758
Ni1 0.00544 -0.00555 -0.00218
Ni2 -0.00151 -0.00171 0.00109
Ni3 -0.00187 0.00181 -0.00360
Ni4 -0.00170 0.00187 -0.00452
Cs1 -0.00155 -0.00190 -0.00447
Cs2 0.00025 -0.00018 -0.00026
Cs3 -0.00050 0.00123 0.00159
Cs4 0.00009 0.00008 -0.00110
Cs5 0.00163 0.00915 0.05243
Cs6 -0.00147 0.00120 0.00134
Cs7 -0.00135 0.00108 0.00119
Cs8 0.00020 -0.00027 -0.00012
Cs9 0.00010 0.00004 -0.00109
Cs10 -0.00022 0.00124 0.00174
Cs11 0.00081 -0.00028 -0.00281
Cs12 -0.00171 -0.00184 -0.00479

Cs6 moved by 0.01500 0.00000 0.00000; energy -141795.231627
F1 -0.00148 -0.00028 0.00038
F2 -0.00033 -0.00041 -0.00083
F3 0.00031 -0.00069 -0.00002
F4 -0.00027 0.00036 0.00001
F5 0.00003 0.00052 0.00022
F6 0.00010 -0.00043 -0.00027
F7 -0.00016 -0.00005 0.00059
F8 0.00280 0.00081 -0.00109
F9 0.00234 -0.00018 -0.00130
F10 0.00296 0.00069 -0.00161
F11 0.00014 -0.00015 -0.00050
F12 0.00048 -0.00013 -0.00020
F13 0.00021 0.00006 -0.00034
F14 -0.00210 0.00039 0.00039
F15 0.00326 -0.00120 0.00080
F16 0.00224 -0.00053 0.00039
F17 0.00249 0.00076 -0.00076
F18 -0.00014 -0.00005 0.00013
F19 0.00024 -0.00012 -0.00024
F20 -0.00046 0.00015 0.00011
F21 -0.00030 0.00015 -0.00026
F22 0.00060 0.00007 -0.00023
F23 0.00005 0.00003 0.00019
F24 -0.00219 -0.00080 -0.00019
F25 0.00220 0.00023 -0.00015
F26 0.00019 0.00016 0.00032
F27 0.00276 0.00045 -0.00100
F28 -0.00185 -0.00022 0.00105
F29 0.00025 0.00049 0.00084
F30 -0.00033 0.00082 0.00027
F31 0.00359 0.00021 -0.00062
F32 0.00308 -0.00008 0.00136
F33 -0.00027 0.00010 0.00014
F34 0.00008 -0.00045 0.00076
F35 0.00000 0.00051 0.00106
F36 0.00060 -0.00092 -0.00010
Zn1 -0.00405 0.00014 0.00041
Zn2 -0.00426 0.00033 -0.00077
Zn3 0.00162 0.00604 0.00145
Zn4 0.00183 -0.00427 -0.00479
Mg1 0.00033 -0.00001 0.00045
Mg2 -0.00001 0.00006 -0.00029
Mg3 0.00151 -0.00166 0.00039
Mg4 0.01347 -0.00267 0.00527
Ni1 0.00147 0.00048 0.00153
Ni2 -0.00461 -0.00006 -0.00026
Ni3 0.00332 0.00339 -0.00589
Ni4 -0.00011 -0.00011 -0.00054
Cs1 0.00268 -0.00339 -0.00256
Cs2 0.00020 0.00014 -0.00011
Cs3 -0.00022 0.00026 -0.00057
Cs4 0.00034 0.00000 0.00019
Cs5 0.00600 0.00011 -0.00059
Cs6 -0.04136 -0.00227 0.00418
Cs7 -0.00159 -0.00023 0.00030
Cs8 -0.00001 -0.00150 0.00069
Cs9 -0.00013 0.00058 0.00006
Cs10 0.00252 0.00394 0.00114
Cs11 -0.00020 0.00038 0.00198
Cs12 0.00013 0.00004 -0.00102

Cs6 moved by -0.01500 0.00000 0.00000; energy -141795.231631
F1 0.00162 0.00022 -0.00051
F2 0.00038 0.00054 0.00072
F3 -0.00058 0.00091 -0.00015
F4 0.00021 -0.00031 -0.00018
F5 0.00010 -0.00024 -0.00002
F6 -0.00042 0.00057 0.00055
F7 -0.00002 0.00011 -0.00010
F8 -0.00307 -0.00100 0.00104
F9 -0.00250 0.00020 0.00079
F10 -0.00253 -0.00051 0.00073
F11 -0.00039 -0.00010 -0.00006
F12 -0.00025 0.00001 -0.00003
F13 -0.00077 0.00001 0.00057
F14 0.00231 -0.00053 -0.00088
F15 -0.00318 0.00065 -0.00074
F16 -0.00232 0.00004 0.00057
F17 -0.00237 -0.00084 -0.00005
F18 -0.00003 -0.00009 -0.00013
F19 0.00011 0.00018 -0.00002
F20 0.00030 0.00003 0.00059
F21 0.00007 -0.00040 0.00026
F22 -0.00034 -0.00001 0.00031
F23 0.00001 -0.00006 0.00010
F24 0.00223 0.00071 -0.00014
F25 -0.00238 -0.00020 -0.00055
F26 -0.00026 0.00004 -0.00029
F27 -0.00300 -0.00014 0.00148
F28 0.00130 0.00001 -0.00041
F29 -0.00024 -0.00056 -0.00071
F30 0.00086 -0.00107 0.00009
F31 -0.00255 0.00011 -0.00041
F32 -0.00340 0.00035 -0.00067
F33 0.00030 -0.00007 -0.00022
F34 -0.00002 0.00068 -0.00153
F35 -0.00021 -0.00052 -0.00045
F36 -0.00083 0.00106 -0.00015
Zn1 0.00400 -0.00018 0.00069
Zn2 0.00501 -0.00044 -0.00073
Zn3 -0.00162 -0.00624 -0.00089
Zn4 -0.00195 0.00448 0.00378
Mg1 -0.00025 -0.00015 -0.00017
Mg2 -0.00011 0.00003 -0.00023
Mg3 -0.00149 0.00189 -0.00068
Mg4 -0.01386 0.00242 -0.00424
Ni1 -0.00074 -0.00039 -0.00176
Ni2 0.00464 -0.00010 0.00051
Ni3 -0.00385 -0.00353 0.00726
Ni4 -0.00005 0.00007 0.00022
Cs1 -0.00249 0.00328 0.00278
Cs2 -0.00009 0.00018 0.00010
Cs3 0.00011 -0.00021 0.00010
Cs4 -0.00024 0.00010 0.00012
Cs5 -0.00611 -0.00039 0.00052
Cs6 0.04111 0.00228 -0.00383
Cs7 0.00166 0.00016 -0.00064
Cs8 0.00007 0.00177 -0.00059
Cs9 0.00021 -0.00052 0.00029
Cs10 -0.00216 -0.00390 -0.00121
Cs11 0.00030 -0.00058 -0.00172
Cs12 -0.00023 0.00019 0.00090

Cs6 moved by 0.00323 0.01465 0.00000; energy -141795.231550
F1 -0.00069 -0.00172 0.00035
F2 -0.00070 -0.00173 -0.00145
F3 -0.00034 0.00366 -0.00041
F4 0.00011 -0.00092 0.00012
F5 0.00153 -0.00295 -0.00037
F6 -0.00073 -0.00045 -0.00083
F7 -0.00029 -0.00006 0.00068
F8 0.00171 0.00358 -0.00157
F9 0.00045 0.00308 -0.00031
F10 0.00095 0.00227 -0.00042
F11 -0.00002 0.00041 0.00002
F12 0.00039 -0.00168 0.00073
F13 -0.00031 0.00102 -0.00087
F14 -0.00088 0.00159 0.00006
F15 -0.00065 0.00246 -0.00038
F16 0.00053 0.00463 0.00051
F17 0.00110 0.00501 -0.00103
F18 -0.00012 -0.00067 0.00009
F19 0.00026 -0.00053 -0.00002
F20 0.00036 -0.00049 0.00119
F21 -0.00014 0.00102 -0.00016
F22 0.00066 -0.00262 0.00161
F23 0.00008 -0.00071 0.00039
F24 -0.00048 -0.00041 0.00045
F25 0.00030 0.00416 0.00157
F26 0.00004 -0.00011 -0.00048
F27 0.00050 0.00331 0.00005
F28 -0.00021 0.00047 -0.00026
F29 0.00032 0.00216 0.00019
F30 0.00078 -0.00247 0.00001
F31 0.00102 0.00280 -0.00087
F32 0.00034 0.00234 0.00084
F33 -0.00023 -0.00017 -0.00022
F34 -0.00042 -0.00014 0.00099
F35 0.00042 -0.00049 -0.00099
F36 -0.00108 -0.00434 -0.00017
Zn1 -0.00098 -0.00034 -0.00520
Zn2 0.00030 -0.00059 0.00665
Zn3 0.00675 0.00705 0.00263
Zn4 -0.00411 0.00064 0.00303
Mg1 0.00010 0.00172 0.00030
Mg2 -0.00019 0.00017 -0.00057
Mg3 -0.00166 0.00428 -0.00149
Mg4 0.00058 -0.00563 0.00031
Ni1 0.00098 -0.00111 0.00134
Ni2 -0.00206 0.01269 -0.00187
Ni3 0.00442 -0.00182 -0.00413
Ni4 -0.00003 0.00077 -0.00025
Cs1 -0.00248 0.00030 0.00273
Cs2 0.00000 0.00111 -0.00016
Cs3 0.00045 0.00245 -0.00070
Cs4 0.00003 0.00045 -0.00009
Cs5 0.00151 -0.00256 -0.00124
Cs6 -0.01119 -0.05045 0.00009
Cs7 -0.00049 -0.00041 -0.00397
Cs8 -0.00161 0.00444 -0.00093
Cs9 0.00024 0.00257 0.00047
Cs10 0.00446 0.00518 0.00145
Cs11 0.00049 -0.00131 0.00248
Cs12 -0.00004 -0.00090 0.00006

Cs6 moved by -0.00323 -0.01465 0.00000; energy -141795.231546
F1 0.00085 0.00163 -0.00048
F2 0.00077 0.00186 0.00137
F3 0.00028 -0.00345 0.00030
F4 -0.00018 0.00097 -0.00029
F5 -0.00143 0.00324 0.00058
F6 0.00040 0.00060 0.00110
F7 0.00011 0.00010 -0.00019
F8 -0.00215 -0.00411 0.00166
F9 -0.00063 -0.00306 -0.00015
F10 -0.00045 -0.00210 -0.00043
F11 -0.00023 -0.00066 -0.00058
F12 -0.00016 0.00156 -0.00095
F13 -0.00025 -0.00096 0.00111
F14 0.00109 -0.00173 -0.00059
F15 0.00075 -0.00309 0.00046
F16 -0.00067 -0.00471 0.00065
F17 -0.00088 -0.00474 0.00000
F18 -0.00004 0.00052 -0.00009
F19 0.00008 0.00059 -0.00023
F20 -0.00053 0.00065 -0.00048
F21 -0.00010 -0.00127 0.00018
F22 -0.00042 0.00269 -0.00155
F23 -0.00001 0.00068 -0.00010
F24 0.00052 0.00035 -0.00079
F25 -0.00054 -0.00463 -0.00251
F26 -0.00011 0.00030 0.00051
F27 -0.00067 -0.00300 0.00032
F28 -0.00035 -0.00067 0.00092
F29 -0.00006 -0.00231 -0.00006
F30 -0.00025 0.00224 0.00035
F31 -0.00049 -0.00254 -0.00007
F32 -0.00073 -0.00210 -0.00025
F33 0.00026 0.00020 0.00014
F34 0.00046 0.00039 -0.00176
F35 -0.00062 0.00049 0.00159
F36 0.00087 0.00450 -0.00008
Zn1 0.00091 0.00027 0.00625
Zn2 0.00046 0.00043 -0.00806
Zn3 -0.00692 -0.00725 -0.00210
Zn4 0.00393 -0.00053 -0.00409
Mg1 -0.00003 -0.00187 -0.00003
Mg2 0.00008 -0.00006 0.00004
Mg3 0.00171 -0.00404 0.00122
Mg4 -0.00083 0.00531 0.00090
Ni1 -0.00023 0.00119 -0.00159
Ni2 0.00217 -0.01313 0.00219
Ni3 -0.00489 0.00156 0.00560
Ni4 -0.00014 -0.00080 -0.00008
Cs1 0.00268 -0.00032 -0.00247
Cs2 0.00011 -0.00079 0.00016
Cs3 -0.00057 -0.00239 0.00025
Cs4 0.00007 -0.00036 0.00041
Cs5 -0.00162 0.00234 0.00110
Cs6 0.01104 0.05121 0.00008
Cs7 0.00058 0.00036 0.00369
Cs8 0.00162 -0.00415 0.00102
Cs9 -0.00015 -0.00253 -0.00014
Cs10 -0.00400 -0.00517 -0.00151
Cs11 -0.00041 0.00113 -0.00222
Cs12 -0.00005 0.00114 -0.00018

Cs6 moved by 0.00458 0.00127 0.01423; energy -141795.231575
F1 -0.00067 -0.00006 0.00153
F2 -0.00028 -0.00075 -0.00043
F3 0.00039 -0.00070 0.00258
F4 -0.00010 0.00000 -0.00079
F5 -0.00005 0.00010 0.00145
F6 -0.00106 -0.00142 -0.00132
F7 0.00027 0.00039 -0.00100
F8 0.00010 0.00004 0.00342
F9 -0.00012 0.00121 0.00460
F10 0.00092 0.00079 0.00065
F11 -0.00070 -0.00073 -0.00402
F12 -0.00010 0.00126 -0.00107
F13 -0.00067 0.00016 -0.00315
F14 -0.00021 -0.00004 -0.00093
F15 0.00196 -0.00051 0.00277
F16 0.00069 0.00095 0.00337
F17 0.00045 -0.00062 0.00257
F18 -0.00013 -0.00002 -0.00080
F19 0.00009 -0.00011 -0.00153
F20 -0.00045 0.00057 -0.00006
F21 -0.00066 0.00043 -0.00178
F22 0.00025 0.00038 0.00061
F23 0.00023 0.00032 -0.00100
F24 0.00002 0.00081 0.00065
F25 0.00049 0.00148 0.00410
F26 0.00039 -0.00040 -0.00130
F27 -0.00076 -0.00023 0.00409
F28 -0.00032 -0.00058 -0.00031
F29 0.00078 0.00082 0.00440
F30 0.00050 -0.00089 0.00070
F31 0.00096 0.00008 0.00268
F32 0.00251 0.00011 0.00341
F33 -0.00019 -0.00020 -0.00144
F34 0.00079 0.00103 -0.00213
F35 0.00059 -0.00139 -0.00155
F36 0.00021 -0.00061 0.00122
Zn1 -0.00087 -0.00543 0.00807
Zn2 -0.00007 0.00691 0.00903
Zn3 0.00190 0.00421 -0.00356
Zn4 -0.00439 0.00340 -0.00147
Mg1 0.00042 -0.00023 0.00190
Mg2 0.00017 -0.00025 0.00183
Mg3 0.00085 -0.00095 -0.00125
Mg4 0.00774 -0.00267 -0.00114
Ni1 0.00275 0.00120 0.00539
Ni2 -0.00187 -0.00048 -0.00481
Ni3 -0.00593 -0.00264 0.00090
Ni4 -0.00037 0.00000 0.00165
Cs1 -0.00190 0.00207 -0.00015
Cs2 0.00008 0.00020 0.00127
Cs3 -0.00017 0.00055 -0.00016
Cs4 0.00022 -0.00017 0.00202
Cs5 0.00124 -0.00121 -0.00130
Cs6 -0.00910 -0.00603 -0.04771
Cs7 -0.00004 -0.00390 0.00524
Cs8 0.00040 -0.00108 -0.00171
Cs9 -0.00029 0.00005 0.00036
Cs10 0.00221 0.00273 -0.00216
Cs11 0.00174 0.00168 0.00480
Cs12 -0.00083 0.00035 0.00277

Cs6 moved by -0.00458 -0.00127 -0.01423; energy -141795.231574
F1 0.00081 -0.00002 -0.00165
F2 0.00033 0.00088 0.00031
F3 -0.00051 0.00095 -0.00272
F4 0.00004 0.00005 0.00061
F5 0.00017 0.00018 -0.00125
F6 0.00072 0.00154 0.00159
F7 -0.00044 -0.00034 0.00150
F8 -0.00032 -0.00013 -0.00352
F9 0.00008 -0.00120 -0.00552
F10 -0.00055 -0.00053 -0.00169
F11 0.00045 0.00048 0.00348
F12 0.00033 -0.00140 0.00084
F13 0.00011 -0.00010 0.00337
F14 0.00043 -0.00010 0.00039
F15 -0.00193 0.00002 -0.00275
F16 -0.00078 -0.00131 -0.00233
F17 -0.00035 0.00056 -0.00340
F18 -0.00004 -0.00012 0.00079
F19 0.00025 0.00018 0.00127
F20 0.00029 -0.00040 0.00078
F21 0.00042 -0.00067 0.00180
F22 0.00001 -0.00032 -0.00050
F23 -0.00016 -0.00034 0.00129
F24 0.00003 -0.00088 -0.00101
F25 -0.00068 -0.00163 -0.00488
F26 -0.00047 0.00060 0.00133
F27 0.00043 0.00058 -0.00343
F28 -0.00025 0.00037 0.00098
F29 -0.00049 -0.00100 -0.00427
F30 0.00004 0.00065 -0.00033
F31 -0.00050 0.00019 -0.00361
F32 -0.00260 0.00025 -0.00241
F33 0.00024 0.00024 0.00135
F34 -0.00076 -0.00081 0.00135
F35 -0.00079 0.00136 0.00216
F36 -0.00044 0.00074 -0.00148
Zn1 0.00085 0.00551 -0.00706
Zn2 0.00079 -0.00685 -0.01035
Zn3 -0.00192 -0.00433 0.00418
Zn4 0.00422 -0.00322 0.00035
Mg1 -0.00035 0.00008 -0.00160
Mg2 -0.00027 0.00033 -0.00237
Mg3 -0.00083 0.00120 0.00094
Mg4 -0.00813 0.00237 0.00237
Ni1 -0.00198 -0.00110 -0.00561
Ni2 0.00191 0.00034 0.00508
Ni3 0.00547 0.00246 0.00065
Ni4 0.00020 -0.00004 -0.00196
Cs1 0.00209 -0.00213 0.00046
Cs2 0.00003 0.00012 -0.00129
Cs3 0.00006 -0.00048 -0.00033
Cs4 -0.00013 0.00028 -0.00170
Cs5 -0.00130 0.00094 0.00114
Cs6 0.00884 0.00574 0.04772
Cs7 0.00011 0.00373 -0.00547
Cs8 -0.00036 0.00134 0.00182
Cs9 0.00037 0.00001 0.00001
Cs10 -0.00184 -0.00275 0.00204
Cs11 -0.00170 -0.00192 -0.00457
Cs12 0.00073 -0.00012 -0.00289

Cs7 moved by 0.01500 0.00000 0.00000; energy -141795.231627
F1 -0.00135 0.00000 0.00053
F2 0.00037 0.00007 -0.00022
F3 -0.00019 0.00048 -0.00034
F4 0.00006 -0.00055 0.00107
F5 0.00022 0.00053 0.00068
F6 0.00044 -0.00120 0.00015
F7 0.00242 0.00002 0.00021
F8 0.00313 -0.00016 0.00116
F9 -0.00040 0.00011 -0.00007
F10 0.00035 -0.00008 -0.00053
F11 -0.00054 -0.00061 -0.00117
F12 0.00052 -0.00011 -0.00022
F13 0.00199 0.00034 0.00030
F14 0.00032 0.00000 0.00003
F15 0.00305 -0.00021 -0.00089
F16 0.00051 -0.00023 0.00016
F17 0.00007 -0.00002 -0.00036
F18 -0.00238 -0.00078 -0.00006
F19 0.00240 0.00048 -0.00108
F20 -0.00022 0.00043 0.00048
F21 0.00054 -0.00090 0.00016
F22 0.00251 -0.00016 0.00005
F23 0.00238 0.00072 -0.00045
F24 -0.00004 -0.00003 -0.00006
F25 0.00046 0.00002 -0.00080
F26 -0.00229 0.00055 0.00061
F27 0.00307 -0.00060 0.00092
F28 -0.00189 -0.00038 0.00085
F29 -0.00021 -0.00011 -0.00023
F30 -0.00033 0.00072 0.00036
F31 0.00014 0.00004 -0.00011
F32 0.00282 0.00117 -0.00082
F33 0.00233 0.00007 -0.00101
F34 -0.00026 0.00043 -0.00029
F35 -0.00024 0.00043 0.00052
F36 0.00030 -0.00035 -0.00050
Zn1 0.00028 0.00008 0.00092
Zn2 -0.00436 -0.00007 -0.00104
Zn3 0.00105 0.00037 0.00205
Zn4 0.00156 -0.00171 0.00000
Mg1 -0.00372 0.00005 0.00003
Mg2 0.01400 -0.00250 0.00481
Mg3 0.00220 -0.00451 -0.00469
Mg4 -0.00010 -0.00014 0.00058
Ni1 0.00178 0.00593 0.00097
Ni2 -0.00446 0.00026 0.00005
Ni3 -0.00025 -0.00018 0.00040
Ni4 0.00368 0.00334 -0.00664
Cs1 0.00030 -0.00013 -0.00082
Cs2 0.00003 -0.00152 0.00060
Cs3 0.00244 0.00418 0.00097
Cs4 -0.00011 0.00061 0.00004
Cs5 0.00606 0.00014 -0.00060
Cs6 -0.00174 -0.00015 0.00056
Cs7 -0.04157 -0.00191 0.00348
Cs8 0.00012 0.00015 0.00001
Cs9 0.00037 -0.00003 0.00026
Cs10 0.00005 0.00023 -0.00038
Cs11 -0.00019 0.00043 0.00198
Cs12 0.00253 -0.00305 -0.00255

Cs7 moved by -0.01500 0.00000 0.00000; energy -141795.231626
F1 0.00149 -0.00007 -0.00064
F2 -0.00032 0.00005 0.00012
F3 0.00022 -0.00017 0.00028
F4 -0.00014 0.00060 -0.00125
F5 -0.00009 -0.00025 -0.00049
F6 -0.00076 0.00134 0.00012
F7 -0.00317 -0.00004 0.00041
F8 -0.00345 0.00004 -0.00142
F9 0.00021 -0.00012 -0.00039
F10 0.00017 0.00022 -0.00027
F11 0.00030 0.00035 0.00061
F12 -0.00029 -0.00003 0.00000
F13 -0.00254 -0.00027 -0.00009
F14 -0.00011 -0.00014 -0.00055
F15 -0.00303 -0.00021 0.00078
F16 -0.00059 -0.00025 0.00079
F17 0.00002 -0.00009 -0.00041
F18 0.00222 0.00065 0.00004
F19 -0.00196 -0.00045 0.00090
F20 0.00035 -0.00039 0.00020
F21 -0.00047 0.00075 -0.00004
F22 -0.00224 0.00023 0.00003
F23 -0.00234 -0.00078 0.00078
F24 0.00009 -0.00005 -0.00028
F25 -0.00063 0.00002 0.00009
F26 0.00222 -0.00036 -0.00060
F27 -0.00336 0.00105 -0.00062
F28 0.00133 0.00016 -0.00019
F29 0.00051 -0.00009 0.00034
F30 0.00087 -0.00096 0.00001
F31 0.00031 0.00021 -0.00079
F32 -0.00320 -0.00083 0.00129
F33 -0.00232 -0.00005 0.00098
F34 0.00030 -0.00020 -0.00048
F35 0.00003 -0.00044 0.00009
F36 -0.00053 0.00049 0.00025
Zn1 -0.00034 -0.00008 0.00014
Zn2 0.00514 -0.00007 -0.00038
Zn3 -0.00107 -0.00052 -0.00149
Zn4 -0.00170 0.00189 -0.00106
Mg1 0.00379 -0.00017 0.00020
Mg2 -0.01402 0.00252 -0.00520
Mg3 -0.00221 0.00470 0.00434
Mg4 -0.00020 -0.00017 0.00058
Ni1 -0.00108 -0.00577 -0.00120
Ni2 0.00452 -0.00046 0.00029
Ni3 -0.00024 -0.00001 0.00109
Ni4 -0.00381 -0.00344 0.00643
Cs1 -0.00012 0.00008 0.00109
Cs2 0.00006 0.00184 -0.00060
Cs3 -0.00255 -0.00419 -0.00146
Cs4 0.00021 -0.00052 0.00027
Cs5 -0.00615 -0.00036 0.00041
Cs6 0.00151 0.00023 -0.00036
Cs7 0.04163 0.00191 -0.00392
Cs8 -0.00008 0.00013 0.00009
Cs9 -0.00029 0.00008 0.00009
Cs10 0.00031 -0.00026 0.00029
Cs11 0.00025 -0.00063 -0.00171
Cs12 -0.00263 0.00334 0.00248

Cs7 moved by 0.00323 0.01465 0.00000; energy -141795.231539
F1 -0.00001 0.00048 -0.00065
F2 0.00010 0.00054 0.00015
F3 -0.00003 0.00133 -0.00024
F4 -0.00030 -0.00022 0.00138
F5 0.00078 -0.00038 -0.00109
F6 -0.00104 -0.00428 0.00012
F7 0.00060 0.00272 -0.00013
F8 0.00043 0.00226 0.00072
F9 -0.00032 -0.00019 -0.00039
F10 0.00033 -0.00044 -0.00029
F11 -0.00088 -0.00196 -0.00192
F12 0.00041 -0.00163 0.00080
F13 0.00019 0.00439 0.00238
F14 0.00018 -0.00028 -0.00074
F15 0.00068 0.00286 -0.00013
F16 0.00035 -0.00281 0.00181
F17 0.00007 -0.00070 -0.00017
F18 -0.00060 -0.00044 0.00065
F19 0.00113 0.00230 0.00001
F20 0.00037 0.00244 0.00064
F21 -0.00024 0.00329 -0.00026
F22 -0.00011 0.00458 0.00025
F23 0.00039 0.00457 -0.00093
F24 0.00000 -0.00062 -0.00008
F25 -0.00021 0.00111 -0.00159
F26 -0.00102 0.00175 0.00036
F27 -0.00079 0.00258 -0.00022
F28 -0.00117 -0.00171 0.00081
F29 0.00058 -0.00053 0.00097
F30 0.00082 -0.00255 -0.00003
F31 0.00003 0.00005 -0.00002
F32 0.00195 0.00401 -0.00154
F33 0.00065 0.00311 0.00002
F34 0.00008 -0.00079 -0.00016
F35 0.00109 -0.00301 -0.00018
F36 -0.00066 -0.00054 -0.00110
Zn1 0.00009 0.00189 0.00078
Zn2 -0.00177 0.01384 -0.00282
Zn3 0.00078 -0.00126 0.00190
Zn4 -0.00167 0.00456 -0.00193
Mg1 -0.00085 -0.00026 -0.00564
Mg2 0.00060 -0.00547 -0.00060
Mg3 -0.00408 0.00087 0.00353
Mg4 -0.00029 -0.00007 0.00026
Ni1 0.00686 0.00707 0.00212
Ni2 0.00008 -0.00064 0.00708
Ni3 -0.00019 0.00067 0.00066
Ni4 0.00461 -0.00186 -0.00508
Cs1 0.00005 -0.00102 0.00026
Cs2 -0.00154 0.00441 -0.00096
Cs3 0.00455 0.00541 0.00137
Cs4 0.00025 0.00257 0.00037
Cs5 0.00154 -0.00253 -0.00119
Cs6 -0.00066 -0.00036 -0.00365
Cs7 -0.01084 -0.05228 0.00007
Cs8 -0.00002 0.00106 -0.00010
Cs9 0.00006 0.00044 -0.00005
Cs10 0.00060 0.00244 -0.00044
Cs11 0.00054 -0.00125 0.00246
Cs12 -0.00250 0.00043 0.00239

Cs7 moved by -0.00323 -0.01465 0.00000; energy -141795.231543
F1 0.00016 -0.00057 0.00052
F2 -0.00004 -0.00042 -0.00025
F3 0.00006 -0.00101 0.00015
F4 0.00024 0.00025 -0.00156
F5 -0.00066 0.00065 0.00129
F6 0.00070 0.00440 0.00015
F7 -0.00086 -0.00268 0.00066
F8 -0.00068 -0.00236 -0.00089
F9 0.00013 0.00019 -0.00006
F10 0.00018 0.00059 -0.00052
F11 0.00063 0.00171 0.00134
F12 -0.00018 0.00148 -0.00102
F13 -0.00067 -0.00385 -0.00192
F14 0.00003 0.00014 0.00022
F15 -0.00071 -0.00327 0.00013
F16 -0.00041 0.00232 -0.00084
F17 0.00001 0.00059 -0.00060
F18 0.00045 0.00027 -0.00065
F19 -0.00077 -0.00227 -0.00022
F20 -0.00048 -0.00231 0.00006
F21 0.00010 -0.00343 0.00030
F22 0.00044 -0.00492 -0.00040
F23 -0.00046 -0.00497 0.00151
F24 0.00005 0.00054 -0.00027
F25 0.00004 -0.00107 0.00087
F26 0.00095 -0.00155 -0.00032
F27 0.00047 -0.00206 0.00050
F28 0.00060 0.00150 -0.00015
F29 -0.00028 0.00035 -0.00085
F30 -0.00028 0.00230 0.00041
F31 0.00041 0.00022 -0.00089
F32 -0.00214 -0.00335 0.00188
F33 -0.00063 -0.00309 -0.00011
F34 -0.00004 0.00102 -0.00062
F35 -0.00127 0.00299 0.00079
F36 0.00043 0.00066 0.00085
Zn1 -0.00014 -0.00190 0.00029
Zn2 0.00247 -0.01370 0.00134
Zn3 -0.00081 0.00114 -0.00131
Zn4 0.00149 -0.00439 0.00086
Mg1 0.00095 0.00017 0.00594
Mg2 -0.00077 0.00557 0.00004
Mg3 0.00413 -0.00058 -0.00383
Mg4 -0.00002 -0.00026 0.00091
Ni1 -0.00599 -0.00690 -0.00232
Ni2 -0.00003 0.00049 -0.00683
Ni3 -0.00030 -0.00087 0.00083
Ni4 -0.00479 0.00189 0.00476
Cs1 0.00013 0.00096 0.00001
Cs2 0.00168 -0.00411 0.00097
Cs3 -0.00477 -0.00540 -0.00188
Cs4 -0.00016 -0.00247 -0.00003
Cs5 -0.00161 0.00224 0.00107
Cs6 0.00042 0.00041 0.00381
Cs7 0.01084 0.05155 -0.00036
Cs8 0.00006 -0.00077 0.00019
Cs9 0.00002 -0.00038 0.00040
Cs10 -0.00023 -0.00247 0.00033
Cs11 -0.00046 0.00102 -0.00218
Cs12 0.00238 -0.00023 -0.00249

Cs7 moved by 0.00458 0.00127 0.01423; energy -141795.231567
F1 -0.00013 -0.00062 -0.00064
F2 -0.00041 -0.00016 -0.00338
F3 -0.00059 0.00083 -0.00191
F4 0.00053 0.00104 -0.00196
F5 0.00114 -0.00137 -0.00167
F6 0.00008 -0.00085 0.00148
F7 0.00063 -0.00003 0.00345
F8 0.00240 0.00017 0.00334
F9 -0.00032 -0.00020 -0.00161
F10 0.00025 -0.00006 -0.00180
F11 -0.00039 -0.00092 -0.00070
F12 -0.00006 0.00114 -0.00111
F13 0.00035 0.00155 0.00465
F14 0.00053 -0.00057 -0.00160
F15 -0.00075 0.00005 0.00337
F16 -0.00003 0.00018 0.00087
F17 0.00016 0.00021 -0.00163
F18 -0.00013 0.00084 0.00081
F19 -0.00003 0.00071 0.00114
F20 0.00056 0.00078 0.00454
F21 0.00039 -0.00099 0.00264
F22 0.00044 0.00119 0.00317
F23 0.00069 -0.00036 0.00333
F24 -0.00002 -0.00001 -0.00097
F25 -0.00042 0.00022 -0.00376
F26 -0.00037 0.00011 -0.00072
F27 0.00182 -0.00001 0.00298
F28 -0.00128 -0.00021 0.00201
F29 -0.00019 0.00037 -0.00030
F30 0.00051 -0.00083 0.00072
F31 0.00059 0.00051 -0.00172
F32 -0.00007 0.00029 0.00377
F33 0.00070 0.00057 0.00480
F34 -0.00001 0.00008 -0.00107
F35 -0.00006 -0.00007 0.00183
F36 -0.00113 -0.00162 -0.00162
Zn1 0.00034 -0.00015 0.00240
Zn2 -0.00149 -0.00046 -0.00606
Zn3 0.00253 0.00104 0.00604
Zn4 0.00092 -0.00098 -0.00177
Mg1 -0.00077 -0.00576 0.00818
Mg2 0.00833 -0.00248 -0.00201
Mg3 -0.00435 0.00353 -0.00081
Mg4 0.00004 -0.00047 0.00269
Ni1 0.00222 0.00417 -0.00384
Ni2 -0.00020 0.00619 0.00921
Ni3 -0.00051 -0.00007 0.00255
Ni4 -0.00602 -0.00268 0.00003
Cs1 -0.00076 0.00017 0.00309
Cs2 0.00043 -0.00112 -0.00172
Cs3 0.00221 0.00296 -0.00247
Cs4 -0.00027 0.00006 0.00039
Cs5 0.00130 -0.00124 -0.00140
Cs6 -0.00018 -0.00382 0.00542
Cs7 -0.00929 -0.00544 -0.04850
Cs8 0.00008 0.00021 0.00126
Cs9 0.00019 -0.00017 0.00213
Cs10 0.00005 0.00059 0.00003
Cs11 0.00180 0.00177 0.00478
Cs12 -0.00199 0.00221 -0.00038

Cs7 moved by -0.00458 -0.00127 -0.01423; energy -141795.231570
F1 0.00028 0.00054 0.00051
F2 0.00046 0.00029 0.00326
F3 0.00063 -0.00052 0.00183
F4 -0.00059 -0.00099 0.00180
F5 -0.00103 0.00167 0.00186
F6 -0.00040 0.00100 -0.00121
F7 -0.00082 0.00007 -0.00292
F8 -0.00296 -0.00039 -0.00394
F9 0.00013 0.00019 0.00116
F10 0.00026 0.00019 0.00100
F11 0.00015 0.00067 0.00016
F12 0.00029 -0.00127 0.00090
F13 -0.00088 -0.00131 -0.00434
F14 -0.00031 0.00043 0.00108
F15 0.00086 -0.00052 -0.00366
F16 -0.00005 -0.00066 0.00006
F17 -0.00008 -0.00032 0.00086
F18 -0.00004 -0.00099 -0.00080
F19 0.00050 -0.00076 -0.00116
F20 -0.00071 -0.00062 -0.00383
F21 -0.00048 0.00081 -0.00257
F22 -0.00017 -0.00125 -0.00319
F23 -0.00065 0.00028 -0.00298
F24 0.00007 -0.00007 0.00063
F25 0.00025 -0.00018 0.00306
F26 0.00029 0.00009 0.00077
F27 -0.00207 0.00040 -0.00265
F28 0.00072 0.00001 -0.00136
F29 0.00049 -0.00056 0.00039
F30 0.00003 0.00059 -0.00036
F31 -0.00015 -0.00026 0.00081
F32 -0.00036 -0.00005 -0.00325
F33 -0.00079 -0.00056 -0.00444
F34 0.00005 0.00015 0.00031
F35 -0.00014 0.00006 -0.00122
F36 0.00091 0.00178 0.00137
Zn1 -0.00039 0.00015 -0.00136
Zn2 0.00227 0.00029 0.00462
Zn3 -0.00260 -0.00119 -0.00549
Zn4 -0.00107 0.00114 0.00073
Mg1 0.00082 0.00552 -0.00783
Mg2 -0.00835 0.00256 0.00141
Mg3 0.00440 -0.00329 0.00057
Mg4 -0.00035 0.00017 -0.00151
Ni1 -0.00149 -0.00409 0.00356
Ni2 0.00029 -0.00654 -0.00906
Ni3 0.00002 -0.00012 -0.00107
Ni4 0.00582 0.00263 -0.00043
Cs1 0.00094 -0.00023 -0.00282
Cs2 -0.00032 0.00145 0.00170
Cs3 -0.00233 -0.00292 0.00203
Cs4 0.00036 0.00004 -0.00008
Cs5 -0.00143 0.00099 0.00130
Cs6 -0.00004 0.00399 -0.00531
Cs7 0.00940 0.00577 0.04838
Cs8 -0.00004 0.00006 -0.00116
Cs9 -0.00010 0.00022 -0.00178
Cs10 0.00031 -0.00063 -0.00011
Cs11 -0.00170 -0.00194 -0.00447
Cs12 0.00189 -0.00198 0.00023

Cs8 moved by 0.01500 0.00000 0.00000; energy -141795.231671
F1 0.00298 0.00050 -0.00090
F2 0.00228 0.00166 -0.00100
F3 0.00054 -0.00101 -0.00007
F4 0.00205 -0.00013 0.00019
F5 0.00076 0.00023 0.00017
F6 -0.00043 0.00005 -0.00005
F7 -0.00008 -0.00002 0.00002
F8 -0.00047 -0.00067 -0.00068
F9 -0.00076 0.00101 0.00000
F10 0.00313 0.00032 -0.00133
F11 0.00008 0.00019 0.00036
F12 0.00231 -0.00022 -0.00191
F13 -0.00020 -0.00007 0.00001
F14 -0.00015 -0.00076 -0.00076
F15 -0.00058 0.00077 0.00034
F16 0.00274 -0.00055 0.00100
F17 0.00206 -0.00042 0.00015
F18 -0.00037 -0.00011 -0.00019
F19 -0.00011 -0.00018 0.00041
F20 0.00006 0.00033 0.00078
F21 -0.00020 -0.00010 0.00012
F22 -0.00117 0.00037 0.00063
F23 0.00053 -0.00016 -0.00021
F24 0.00063 -0.00020 -0.00025
F25 -0.00157 -0.00041 -0.00022
F26 -0.00046 0.00018 -0.00003
F27 0.00058 0.00029 0.00015
F28 -0.00078 -0.00039 0.00098
F29 0.00249 0.00166 0.00003
F30 0.00255 -0.00113 -0.00121
F31 -0.00100 -0.00040 -0.00036
F32 -0.00062 0.00018 0.00018
F33 0.00064 0.00025 -0.00009
F34 -0.00150 0.00037 0.00018
F35 0.00044 -0.00015 0.00002
F36 0.00214 0.00000 0.00052
Zn1 -0.00033 -0.00495 -0.00445
Zn2 0.00061 -0.00068 0.00075
Zn3 -0.00060 0.00696 0.00149
Zn4 -0.00357 0.00171 -0.00356
Mg1 -0.00329 0.00132 -0.00258
Mg2 0.00020 0.00004 -0.00049
Mg3 0.00013 -0.00470 -0.00519
Mg4 -0.00029 0.00694 0.00165
Ni1 0.00061 0.00004 -0.00043
Ni2 0.00583 -0.00042 0.00031
Ni3 0.00547 -0.00022 0.00097
Ni4 0.00035 -0.00066 0.00128
Cs1 0.00003 -0.00184 0.00068
Cs2 0.00028 0.00013 -0.00090
Cs3 -0.00030 0.00058 0.00163
Cs4 -0.00018 0.00065 0.00201
Cs5 -0.00015 0.00026 -0.00025
Cs6 -0.00017 -0.00160 0.00065
Cs7 0.00014 -0.00011 -0.00012
Cs8 -0.03572 -0.00561 0.01090
Cs9 0.00617 0.00031 -0.00045
Cs10 0.00623 0.00031 -0.00068
Cs11 -0.00006 0.00023 -0.00014
Cs12 0.00009 0.00003 -0.00008

Cs8 moved by -0.01500 0.00000 0.00000; energy -141795.231670
F1 -0.00283 -0.00059 0.00076
F2 -0.00220 -0.00145 0.00085
F3 -0.00051 0.00132 -0.00001
F4 -0.00217 0.00023 -0.00046
F5 -0.00097 0.00025 0.00011
F6 0.00011 0.00010 0.00032
F7 -0.00010 0.00006 0.00048
F8 0.00027 0.00058 0.00059
F9 0.00059 -0.00101 -0.00045
F10 -0.00261 -0.00017 0.00052
F11 -0.00032 -0.00044 -0.00092
F12 -0.00205 0.00006 0.00160
F13 -0.00035 0.00013 0.00022
F14 0.00035 0.00063 0.00024
F15 0.00054 -0.00118 -0.00034
F16 -0.00277 0.00002 0.00005
F17 -0.00163 0.00010 -0.00100
F18 0.00020 -0.00004 0.00019
F19 0.00046 0.00024 -0.00067
F20 -0.00022 -0.00015 -0.00007
F21 -0.00003 -0.00015 -0.00011
F22 0.00142 -0.00031 -0.00056
F23 -0.00047 0.00014 0.00049
F24 -0.00090 -0.00006 -0.00020
F25 0.00140 0.00043 -0.00048
F26 0.00038 0.00001 0.00007
F27 -0.00076 -0.00002 0.00022
F28 0.00022 0.00019 -0.00032
F29 -0.00222 -0.00193 0.00013
F30 -0.00205 0.00090 0.00166
F31 0.00144 0.00067 -0.00055
F32 0.00019 0.00005 0.00033
F33 -0.00061 -0.00022 0.00000
F34 0.00154 -0.00013 -0.00093
F35 -0.00064 0.00013 0.00060
F36 -0.00201 0.00032 -0.00065
Zn1 0.00019 0.00492 0.00548
Zn2 0.00015 0.00060 -0.00219
Zn3 0.00048 -0.00707 -0.00092
Zn4 0.00344 -0.00151 0.00245
Mg1 0.00333 -0.00150 0.00292
Mg2 -0.00031 0.00006 -0.00005
Mg3 -0.00003 0.00495 0.00493
Mg4 0.00006 -0.00729 -0.00048
Ni1 0.00014 0.00005 0.00020
Ni2 -0.00578 0.00024 -0.00001
Ni3 -0.00596 -0.00001 0.00050
Ni4 -0.00050 0.00062 -0.00160
Cs1 0.00017 0.00178 -0.00041
Cs2 -0.00017 0.00019 0.00089
Cs3 0.00017 -0.00052 -0.00210
Cs4 0.00030 -0.00055 -0.00170
Cs5 0.00006 -0.00052 0.00012
Cs6 -0.00009 0.00169 -0.00047
Cs7 -0.00007 0.00002 -0.00019
Cs8 0.03571 0.00589 -0.01083
Cs9 -0.00608 -0.00022 0.00074
Cs10 -0.00588 -0.00037 0.00065
Cs11 0.00014 -0.00043 0.00041
Cs12 -0.00018 0.00021 -0.00004

Cs8 moved by 0.00323 0.01465 0.00000; energy -141795.231468
F1 0.00024 0.00545 0.00206
F2 0.00205 0.00524 -0.00219
F3 -0.00013 -0.00501 0.00032
F4 0.00054 0.00196 0.00012
F5 0.00009 0.00227 0.00019
F6 -0.00002 0.00059 0.00024
F7 0.00002 -0.00047 0.00044
F8 -0.00097 -0.00194 -0.00133
F9 0.00064 -0.00196 -0.00057
F10 0.00205 0.00539 0.00023
F11 -0.00008 -0.00062 -0.00142
F12 0.00001 0.00421 -0.00036
F13 -0.00024 -0.00045 0.00030
F14 -0.00043 -0.00206 -0.00105
F15 0.00057 -0.00188 -0.00056
F16 0.00012 0.00166 0.00040
F17 -0.00030 0.00195 -0.00042
F18 0.00009 0.00049 0.00010
F19 -0.00024 -0.00003 0.00069
F20 0.00011 -0.00019 -0.00058
F21 -0.00005 -0.00101 0.00015
F22 -0.00008 0.00071 -0.00110
F23 -0.00020 0.00059 0.00055
F24 -0.00043 0.00218 -0.00062
F25 -0.00122 -0.00168 0.00003
F26 0.00032 -0.00033 0.00047
F27 0.00030 -0.00103 0.00129
F28 -0.00097 -0.00036 0.00121
F29 0.00222 0.00524 0.00012
F30 0.00026 0.00414 -0.00037
F31 -0.00044 -0.00172 -0.00013
F32 0.00017 -0.00037 0.00063
F33 0.00030 -0.00081 0.00110
F34 0.00000 0.00073 -0.00140
F35 -0.00022 0.00061 0.00086
F36 0.00070 0.00256 -0.00011
Zn1 -0.00489 0.00018 0.00715
Zn2 -0.00039 0.00035 -0.00236
Zn3 0.00690 0.01292 0.00203
Zn4 0.00069 -0.00119 -0.00874
Mg1 0.00073 -0.00107 -0.00782
Mg2 -0.00006 0.00066 -0.00041
Mg3 -0.00459 0.00048 0.00626
Mg4 0.00650 0.01269 0.00221
Ni1 0.00055 0.00079 -0.00021
Ni2 0.00141 0.00180 0.00176
Ni3 0.00080 0.00207 0.00210
Ni4 -0.00074 0.00026 -0.00169
Cs1 -0.00167 0.00418 -0.00102
Cs2 0.00007 -0.00084 0.00018
Cs3 0.00038 -0.00114 0.00206
Cs4 0.00052 -0.00105 0.00236
Cs5 0.00024 0.00244 0.00000
Cs6 -0.00170 0.00432 -0.00093
Cs7 0.00007 0.00085 -0.00015
Cs8 -0.01331 -0.06143 0.00026
Cs9 0.00162 -0.00243 -0.00096
Cs10 0.00176 -0.00237 -0.00112
Cs11 0.00042 0.00244 -0.00012
Cs12 -0.00007 0.00106 -0.00014

Cs8 moved by -0.00323 -0.01465 0.00000; energy -141795.231464
F1 -0.00010 -0.00502 -0.00191
F2 -0.00177 -0.00466 0.00182
F3 0.00016 0.00531 -0.00040
F4 -0.00062 -0.00188 -0.00035
F5 -0.00003 -0.00194 0.00003
F6 -0.00030 -0.00045 0.00004
F7 -0.00020 0.00053 0.00005
F8 0.00074 0.00186 0.00123
F9 -0.00083 0.00194 0.00012
F10 -0.00157 -0.00577 -0.00128
F11 -0.00017 0.00037 0.00087
F12 0.00023 -0.00436 0.00014
F13 -0.00032 0.00050 -0.00006
F14 0.00065 0.00192 0.00054
F15 -0.00059 0.00149 0.00056
F16 -0.00018 -0.00218 0.00062
F17 0.00044 -0.00211 -0.00038
F18 -0.00025 -0.00063 -0.00011
F19 0.00059 0.00010 -0.00095
F20 -0.00027 0.00037 0.00129
F21 -0.00019 0.00077 -0.00014
F22 0.00033 -0.00064 0.00118
F23 0.00027 -0.00061 -0.00026
F24 0.00031 -0.00239 0.00022
F25 0.00103 0.00173 -0.00074
F26 -0.00040 0.00054 -0.00044
F27 -0.00049 0.00131 -0.00094
F28 0.00042 0.00014 -0.00056
F29 -0.00215 -0.00591 0.00023
F30 0.00028 -0.00439 0.00073
F31 0.00091 0.00197 -0.00077
F32 -0.00060 0.00059 -0.00012
F33 -0.00026 0.00086 -0.00118
F34 0.00005 -0.00051 0.00063
F35 0.00001 -0.00063 -0.00025
F36 -0.00072 -0.00228 -0.00008
Zn1 0.00489 -0.00011 -0.00613
Zn2 0.00116 -0.00041 0.00091
Zn3 -0.00680 -0.01287 -0.00141
Zn4 -0.00083 0.00145 0.00774
Mg1 -0.00068 0.00085 0.00806
Mg2 -0.00005 -0.00057 -0.00012
Mg3 0.00458 -0.00031 -0.00653
Mg4 -0.00696 -0.01319 -0.00109
Ni1 0.00020 -0.00069 -0.00003
Ni2 -0.00133 -0.00205 -0.00148
Ni3 -0.00132 -0.00224 -0.00062
Ni4 0.00058 -0.00031 0.00138
Cs1 0.00182 -0.00422 0.00127
Cs2 0.00004 0.00116 -0.00018
Cs3 -0.00049 0.00118 -0.00253
Cs4 -0.00042 0.00117 -0.00204
Cs5 -0.00034 -0.00270 -0.00011
Cs6 0.00150 -0.00425 0.00112
Cs7 0.00000 -0.00095 -0.00015
Cs8 0.01335 0.06173 -0.00017
Cs9 -0.00153 0.00247 0.00132
Cs10 -0.00141 0.00237 0.00102
Cs11 -0.00034 -0.00265 0.00037
Cs12 -0.00003 -0.00082 0.00002

Cs8 moved by 0.00458 0.00127 0.01423; energy -141795.231556
F1 -0.00044 0.00197 0.00396
F2 0.00053 0.00055 0.00488
F3 0.00018 -0.00077 0.00134
F4 0.00028 0.00045 0.00120
F5 0.00085 0.00018 0.00304
F6 -0.00090 0.00015 -0.00154
F7 -0.00035 0.00010 -0.00145
F8 -0.00065 -0.00096 -0.00014
F9 0.00020 -0.00078 0.00016
F10 0.00078 0.00225 0.00279
F11 -0.00009 -0.00130 -0.00270
F12 -0.00049 -0.00091 0.00472
F13 -0.00041 0.00002 -0.00134
F14 -0.00035 -0.00108 -0.00028
F15 0.00020 -0.00077 0.00033
F16 0.00168 -0.00040 0.00270
F17 0.00086 0.00008 0.00268
F18 -0.00073 -0.00010 -0.00167
F19 0.00085 0.00060 -0.00154
F20 0.00019 -0.00078 -0.00142
F21 -0.00016 0.00007 -0.00084
F22 0.00027 -0.00050 -0.00032
F23 -0.00006 0.00018 -0.00272
F24 0.00057 -0.00006 0.00226
F25 -0.00040 -0.00040 0.00141
F26 -0.00047 0.00069 -0.00054
F27 -0.00004 0.00176 -0.00089
F28 0.00095 0.00059 -0.00130
F29 0.00042 -0.00023 0.00450
F30 -0.00083 0.00097 0.00509
F31 0.00012 -0.00036 0.00137
F32 -0.00077 0.00067 -0.00043
F33 0.00022 0.00134 -0.00107
F34 0.00032 -0.00037 -0.00086
F35 -0.00043 0.00003 -0.00296
F36 0.00157 0.00002 0.00264
Zn1 -0.00545 0.00622 0.00316
Zn2 0.00217 -0.00213 0.00393
Zn3 0.00132 0.00451 -0.00558
Zn4 -0.00375 -0.00706 0.00725
Mg1 -0.00331 -0.00681 0.00816
Mg2 0.00003 -0.00008 0.00207
Mg3 -0.00533 0.00595 0.00246
Mg4 0.00117 0.00457 -0.00455
Ni1 0.00033 -0.00006 0.00240
Ni2 0.00173 0.00134 -0.00074
Ni3 0.00129 0.00149 -0.00019
Ni4 0.00152 -0.00192 0.00423
Cs1 0.00050 -0.00134 -0.00162
Cs2 -0.00074 0.00044 0.00292
Cs3 0.00167 0.00198 0.00442
Cs4 0.00172 0.00196 0.00477
Cs5 -0.00031 0.00010 0.00015
Cs6 0.00034 -0.00113 -0.00171
Cs7 0.00003 -0.00012 0.00109
Cs8 -0.00107 -0.00890 -0.05273
Cs9 0.00141 -0.00110 -0.00112
Cs10 0.00149 -0.00109 -0.00142
Cs11 -0.00014 0.00023 0.00033
Cs12 -0.00008 0.00005 0.00126

Cs8 moved by -0.00458 -0.00127 -0.01423; energy -141795.231554
F1 0.00056 -0.00187 -0.00400
F2 -0.00046 -0.00039 -0.00502
F3 -0.00015 0.00108 -0.00142
F4 -0.00050 -0.00023 -0.00173
F5 -0.00075 0.00011 -0.00282
F6 0.00057 0.00000 0.00182
F7 0.00018 -0.00006 0.00195
F8 0.00044 0.00088 0.00007
F9 -0.00038 0.00077 -0.00063
F10 -0.00025 -0.00228 -0.00367
F11 -0.00016 0.00106 0.00214
F12 0.00090 0.00077 -0.00536
F13 -0.00015 0.00005 0.00157
F14 0.00056 0.00094 -0.00026
F15 -0.00023 0.00038 -0.00032
F16 -0.00157 -0.00029 -0.00139
F17 -0.00077 -0.00019 -0.00347
F18 0.00058 -0.00005 0.00166
F19 -0.00051 -0.00054 0.00128
F20 -0.00034 0.00094 0.00214
F21 -0.00008 -0.00031 0.00085
F22 -0.00001 0.00056 0.00043
F23 0.00012 -0.00021 0.00302
F24 -0.00068 -0.00011 -0.00266
F25 0.00023 0.00044 -0.00212
F26 0.00040 -0.00050 0.00056
F27 -0.00014 -0.00147 0.00126
F28 -0.00150 -0.00079 0.00196
F29 -0.00014 0.00001 -0.00434
F30 0.00118 -0.00118 -0.00431
F31 0.00032 0.00062 -0.00228
F32 0.00033 -0.00044 0.00095
F33 -0.00019 -0.00132 0.00098
F34 -0.00028 0.00060 0.00007
F35 0.00023 -0.00004 0.00356
F36 -0.00162 0.00022 -0.00284
Zn1 0.00545 -0.00627 -0.00205
Zn2 -0.00139 0.00202 -0.00536
Zn3 -0.00139 -0.00467 0.00610
Zn4 0.00351 0.00713 -0.00826
Mg1 0.00345 0.00676 -0.00793
Mg2 -0.00015 0.00018 -0.00259
Mg3 0.00531 -0.00567 -0.00280
Mg4 -0.00144 -0.00486 0.00576
Ni1 0.00042 0.00015 -0.00264
Ni2 -0.00166 -0.00157 0.00099
Ni3 -0.00180 -0.00167 0.00170
Ni4 -0.00170 0.00191 -0.00456
Cs1 -0.00032 0.00127 0.00191
Cs2 0.00086 -0.00012 -0.00292
Cs3 -0.00175 -0.00189 -0.00485
Cs4 -0.00164 -0.00190 -0.00450
Cs5 0.00022 -0.00035 -0.00029
Cs6 -0.00058 0.00123 0.00187
Cs7 0.00004 0.00003 -0.00140
Cs8 0.00108 0.00916 0.05281
Cs9 -0.00136 0.00116 0.00150
Cs10 -0.00110 0.00106 0.00130
Cs11 0.00022 -0.00043 -0.00005
Cs12 -0.00002 0.00018 -0.00137

Cs9 moved by 0.01500 0.00000 0.00000; energy -141795.231634
F1 -0.00146 -0.00013 0.00056
F2 0.00018 0.00059 0.00072
F3 -0.00059 0.00112 0.00005
F4 0.00316 0.00010 -0.00024
F5 0.00330 0.00001 0.00121
F6 -0.00045 0.00019 0.00032
F7 0.00002 -0.00055 0.00143
F8 0.00018 0.00031 0.00062
F9 0.00062 -0.00099 -0.00020
F10 -0.00128 -0.00016 0.00002
F11 -0.00047 -0.00060 -0.00108
F12 0.00034 -0.00099 -0.00010
F13 -0.00055 0.00036 0.00022
F14 0.00007 0.00030 -0.00014
F15 0.00035 -0.00063 -0.00042
F16 -0.00016 -0.00033 0.00082
F17 0.00293 0.00081 -0.00145
F18 0.00219 -0.00001 -0.00075
F19 0.00211 0.00062 -0.00131
F20 0.00025 0.00010 0.00023
F21 0.00028 -0.00014 -0.00008
F22 0.00057 0.00000 -0.00043
F23 -0.00218 0.00044 0.00080
F24 0.00332 -0.00113 0.00064
F25 0.00213 -0.00036 -0.00044
F26 0.00231 0.00080 -0.00058
F27 -0.00016 0.00016 0.00031
F28 -0.00019 -0.00024 0.00021
F29 -0.00023 -0.00004 -0.00021
F30 0.00006 0.00010 -0.00012
F31 0.00068 0.00017 -0.00073
F32 -0.00020 0.00015 0.00027
F33 -0.00223 -0.00073 -0.00004
F34 0.00229 0.00030 -0.00018
F35 0.00014 0.00007 0.00065
F36 0.00269 0.00035 -0.00141
Zn1 0.00162 0.00607 0.00168
Zn2 0.00039 -0.00015 -0.00111
Zn3 0.00189 -0.00447 -0.00404
Zn4 -0.00002 0.00009 -0.00055
Mg1 0.01358 -0.00249 0.00481
Mg2 -0.00368 0.00014 -0.00038
Mg3 0.00099 0.00055 0.00146
Mg4 0.00134 -0.00194 0.00112
Ni1 0.00068 0.00008 0.00021
Ni2 -0.00449 0.00034 0.00006
Ni3 -0.00483 -0.00003 0.00036
Ni4 0.00351 0.00337 -0.00676
Cs1 0.00254 0.00414 0.00133
Cs2 -0.00016 0.00070 0.00176
Cs3 0.00013 -0.00005 -0.00122
Cs4 0.00260 -0.00329 -0.00253
Cs5 0.00007 -0.00016 -0.00016
Cs6 -0.00029 0.00028 -0.00023
Cs7 0.00037 -0.00010 -0.00010
Cs8 0.00614 0.00038 -0.00046
Cs9 -0.04068 -0.00214 0.00450
Cs10 -0.00148 -0.00025 0.00049
Cs11 -0.00001 -0.00177 0.00078
Cs12 -0.00022 0.00068 -0.00018

Cs9 moved by -0.01500 0.00000 0.00000; energy -141795.231632
F1 0.00161 0.00004 -0.00070
F2 -0.00042 -0.00034 -0.00082
F3 0.00061 -0.00081 -0.00013
F4 -0.00264 0.00001 -0.00005
F5 -0.00307 0.00032 -0.00085
F6 0.00012 -0.00005 -0.00004
F7 -0.00019 0.00059 -0.00093
F8 -0.00040 -0.00039 -0.00070
F9 -0.00081 0.00098 -0.00025
F10 0.00180 0.00032 -0.00082
F11 0.00022 0.00036 0.00053
F12 -0.00040 0.00078 -0.00022
F13 -0.00001 -0.00029 0.00001
F14 0.00015 -0.00045 -0.00038
F15 -0.00037 0.00024 0.00042
F16 0.00007 -0.00015 0.00012
F17 -0.00290 -0.00103 0.00072
F18 -0.00232 -0.00012 0.00070
F19 -0.00185 -0.00052 0.00097
F20 -0.00042 0.00007 0.00047
F21 -0.00052 -0.00010 0.00009
F22 -0.00031 0.00006 0.00052
F23 0.00225 -0.00046 -0.00048
F24 -0.00317 0.00088 -0.00092
F25 -0.00232 0.00039 -0.00026
F26 -0.00235 -0.00058 0.00057
F27 -0.00003 0.00012 0.00006
F28 -0.00037 0.00003 0.00044
F29 0.00053 -0.00014 0.00032
F30 0.00048 -0.00034 0.00048
F31 -0.00023 0.00009 -0.00017
F32 -0.00024 0.00007 0.00025
F33 0.00226 0.00075 -0.00003
F34 -0.00226 -0.00008 -0.00058
F35 -0.00034 -0.00008 -0.00004
F36 -0.00297 -0.00018 0.00127
Zn1 -0.00163 -0.00614 -0.00063
Zn2 0.00039 0.00006 -0.00032
Zn3 -0.00188 0.00437 0.00466
Zn4 -0.00014 0.00008 -0.00050
Mg1 -0.01359 0.00241 -0.00467
Mg2 0.00358 -0.00007 -0.00009
Mg3 -0.00097 -0.00031 -0.00174
Mg4 -0.00166 0.00162 0.00005
Ni1 0.00007 0.00001 -0.00045
Ni2 0.00452 -0.00058 0.00016
Ni3 0.00433 -0.00011 0.00110
Ni4 -0.00371 -0.00334 0.00633
Cs1 -0.00236 -0.00412 -0.00104
Cs2 0.00029 -0.00038 -0.00176
Cs3 -0.00024 0.00011 0.00075
Cs4 -0.00251 0.00334 0.00280
Cs5 -0.00017 -0.00009 0.00003
Cs6 0.00005 -0.00019 0.00041
Cs7 -0.00029 0.00001 -0.00021
Cs8 -0.00611 -0.00014 0.00062
Cs9 0.04076 0.00213 -0.00400
Cs10 0.00183 0.00024 -0.00061
Cs11 0.00011 0.00156 -0.00051
Cs12 0.00011 -0.00045 0.00007

Cs9 moved by 0.00323 0.01465 0.00000; energy -141795.231550
F1 0.00008 0.00055 -0.00072
F2 0.00017 0.00236 0.00012
F3 0.00053 -0.00220 -0.00021
F4 0.00073 0.00274 -0.00050
F5 0.00055 0.00255 0.00077
F6 -0.00034 -0.00018 0.00000
F7 -0.00035 -0.00020 0.00170
F8 0.00043 -0.00057 -0.00131
F9 -0.00106 -0.00443 -0.00027
F10 -0.00048 -0.00161 -0.00001
F11 -0.00087 -0.00193 -0.00175
F12 -0.00030 0.00334 -0.00050
F13 -0.00020 -0.00086 0.00035
F14 0.00155 -0.00317 -0.00073
F15 -0.00052 -0.00084 -0.00097
F16 -0.00027 -0.00033 0.00091
F17 0.00181 0.00349 -0.00194
F18 0.00054 0.00305 0.00014
F19 0.00119 0.00225 0.00010
F20 -0.00001 0.00060 0.00053
F21 0.00018 -0.00162 0.00091
F22 -0.00008 0.00115 -0.00121
F23 -0.00095 0.00164 0.00047
F24 -0.00067 0.00265 -0.00059
F25 0.00044 0.00517 0.00004
F26 0.00042 0.00490 -0.00125
F27 -0.00007 -0.00053 0.00030
F28 -0.00022 -0.00061 0.00046
F29 0.00061 -0.00062 0.00094
F30 0.00025 0.00089 -0.00001
F31 0.00075 -0.00253 0.00110
F32 -0.00022 -0.00054 0.00043
F33 -0.00051 -0.00031 0.00060
F34 0.00032 0.00390 0.00139
F35 -0.00005 -0.00023 -0.00021
F36 0.00041 0.00318 -0.00018
Zn1 0.00671 0.00711 0.00289
Zn2 0.00045 0.00079 -0.00081
Zn3 -0.00409 0.00044 0.00386
Zn4 -0.00020 0.00022 -0.00087
Mg1 0.00077 -0.00553 -0.00016
Mg2 -0.00096 -0.00024 -0.00585
Mg3 0.00073 -0.00103 0.00139
Mg4 -0.00184 0.00405 -0.00074
Ni1 0.00047 0.00179 0.00009
Ni2 0.00003 -0.00056 0.00704
Ni3 -0.00224 0.01265 -0.00117
Ni4 0.00459 -0.00193 -0.00508
Cs1 0.00461 0.00540 0.00164
Cs2 0.00055 -0.00092 0.00227
Cs3 -0.00011 -0.00098 -0.00009
Cs4 -0.00254 0.00040 0.00275
Cs5 -0.00012 0.00082 -0.00015
Cs6 0.00038 0.00253 -0.00033
Cs7 0.00006 0.00036 -0.00036
Cs8 0.00159 -0.00230 -0.00109
Cs9 -0.01079 -0.05058 0.00053
Cs10 -0.00038 -0.00042 -0.00390
Cs11 -0.00161 0.00420 -0.00092
Cs12 0.00016 0.00265 0.00018

Cs9 moved by -0.00323 -0.01465 0.00000; energy -141795.231546
F1 0.00006 -0.00062 0.00059
F2 -0.00016 -0.00220 -0.00021
F3 -0.00051 0.00252 0.00013
F4 -0.00071 -0.00268 0.00029
F5 -0.00039 -0.00225 -0.00049
F6 0.00001 0.00032 0.00028
F7 0.00018 0.00026 -0.00120
F8 -0.00064 0.00050 0.00122
F9 0.00089 0.00444 -0.00018
F10 0.00101 0.00175 -0.00080
F11 0.00063 0.00168 0.00122
F12 0.00045 -0.00357 0.00025
F13 -0.00036 0.00092 -0.00011
F14 -0.00136 0.00304 0.00021
F15 0.00049 0.00046 0.00096
F16 0.00019 -0.00016 0.00004
F17 -0.00196 -0.00404 0.00135
F18 -0.00069 -0.00318 -0.00015
F19 -0.00087 -0.00216 -0.00041
F20 -0.00015 -0.00042 0.00017
F21 -0.00041 0.00138 -0.00089
F22 0.00034 -0.00108 0.00130
F23 0.00101 -0.00167 -0.00018
F24 0.00086 -0.00297 0.00032
F25 -0.00067 -0.00471 -0.00052
F26 -0.00037 -0.00435 0.00101
F27 -0.00011 0.00082 0.00007
F28 -0.00033 0.00040 0.00020
F29 -0.00031 0.00043 -0.00083
F30 0.00028 -0.00114 0.00038
F31 -0.00032 0.00280 -0.00203
F32 -0.00021 0.00076 0.00008
F33 0.00054 0.00037 -0.00069
F34 -0.00035 -0.00415 -0.00238
F35 -0.00015 0.00021 0.00083
F36 -0.00063 -0.00302 -0.00007
Zn1 -0.00689 -0.00718 -0.00188
Zn2 0.00032 -0.00087 -0.00063
Zn3 0.00403 -0.00064 -0.00328
Zn4 0.00004 -0.00003 -0.00018
Mg1 -0.00064 0.00537 0.00047
Mg2 0.00084 0.00028 0.00531
Mg3 -0.00070 0.00126 -0.00169
Mg4 0.00155 -0.00437 0.00192
Ni1 0.00027 -0.00170 -0.00034
Ni2 0.00002 0.00028 -0.00674
Ni3 0.00181 -0.01306 0.00270
Ni4 -0.00475 0.00182 0.00475
Cs1 -0.00432 -0.00540 -0.00134
Cs2 -0.00044 0.00126 -0.00229
Cs3 0.00000 0.00104 -0.00039
Cs4 0.00266 -0.00026 -0.00245
Cs5 0.00003 -0.00108 0.00002
Cs6 -0.00062 -0.00244 0.00053
Cs7 0.00002 -0.00046 0.00006
Cs8 -0.00157 0.00261 0.00118
Cs9 0.01095 0.05127 -0.00020
Cs10 0.00075 0.00043 0.00383
Cs11 0.00166 -0.00439 0.00117
Cs12 -0.00026 -0.00243 -0.00031

Cs9 moved by 0.00458 0.00127 0.01423; energy -141795.231587
F1 -0.00009 -0.00055 -0.00081
F2 0.00065 0.00101 0.00439
F3 0.00025 -0.00065 0.00052
F4 0.00071 -0.00001 0.00306
F5 0.00272 0.00044 0.00368
F6 -0.00040 -0.00010 -0.00124
F7 0.00049 0.00103 -0.00161
F8 0.00080 -0.00151 -0.00192
F9 0.00022 -0.00071 0.00111
F10 -0.00046 0.00003 0.00117
F11 -0.00045 -0.00103 -0.00082
F12 0.00039 -0.00103 0.00249
F13 -0.00028 -0.00004 -0.00053
F14 0.00000 -0.00016 0.00107
F15 -0.00106 -0.00192 -0.00158
F16 0.00045 0.00013 -0.00079
F17 0.00024 0.00001 0.00308
F18 0.00088 0.00050 0.00390
F19 -0.00040 0.00099 0.00060
F20 -0.00044 0.00007 -0.00256
F21 -0.00029 0.00107 -0.00095
F22 -0.00030 0.00021 -0.00343
F23 -0.00028 0.00000 -0.00059
F24 0.00202 -0.00045 0.00263
F25 0.00058 0.00152 0.00275
F26 0.00061 -0.00023 0.00313
F27 -0.00015 0.00021 -0.00062
F28 -0.00019 -0.00022 -0.00105
F29 -0.00024 0.00030 -0.00044
F30 -0.00035 0.00045 -0.00171
F31 0.00033 0.00043 0.00014
F32 -0.00013 0.00037 -0.00100
F33 0.00001 0.00091 0.00077
F34 0.00054 0.00130 0.00395
F35 0.00020 -0.00057 -0.00121
F36 -0.00077 -0.00011 0.00403
Zn1 0.00191 0.00433 -0.00327
Zn2 0.00014 -0.00001 0.00124
Zn3 -0.00440 0.00322 -0.00080
Zn4 0.00010 -0.00025 0.00172
Mg1 0.00805 -0.00259 -0.00154
Mg2 -0.00080 -0.00536 0.00733
Mg3 0.00234 0.00110 0.00513
Mg4 0.00066 -0.00113 -0.00055
Ni1 0.00069 -0.00010 0.00166
Ni2 -0.00053 0.00635 0.00920
Ni3 -0.00211 -0.00032 -0.00418
Ni4 -0.00598 -0.00264 0.00015
Cs1 0.00224 0.00287 -0.00213
Cs2 0.00175 0.00205 0.00447
Cs3 -0.00092 0.00024 0.00268
Cs4 -0.00197 0.00220 -0.00012
Cs5 -0.00002 -0.00007 0.00117
Cs6 -0.00023 0.00065 0.00014
Cs7 0.00021 -0.00025 0.00180
Cs8 0.00136 -0.00099 -0.00126
Cs9 -0.00854 -0.00572 -0.04644
Cs10 0.00014 -0.00403 0.00544
Cs11 0.00044 -0.00139 -0.00159
Cs12 -0.00035 0.00012 0.00017

Cs9 moved by -0.00458 -0.00127 -0.01423; energy -141795.231582
F1 0.00021 0.00046 0.00070
F2 -0.00060 -0.00087 -0.00448
F3 -0.00022 0.00096 -0.00059
F4 -0.00076 0.00007 -0.00326
F5 -0.00229 -0.00002 -0.00300
F6 0.00008 0.00025 0.00150
F7 -0.00067 -0.00099 0.00209
F8 -0.00100 0.00142 0.00184
F9 -0.00041 0.00070 -0.00157
F10 0.00098 0.00011 -0.00197
F11 0.00021 0.00078 0.00025
F12 -0.00030 0.00084 -0.00278
F13 -0.00028 0.00010 0.00075
F14 0.00022 0.00000 -0.00160
F15 0.00102 0.00151 0.00158
F16 -0.00052 -0.00061 0.00175
F17 -0.00017 -0.00013 -0.00386
F18 -0.00093 -0.00062 -0.00433
F19 0.00062 -0.00083 -0.00109
F20 0.00028 0.00010 0.00328
F21 0.00006 -0.00133 0.00096
F22 0.00055 -0.00015 0.00350
F23 0.00035 -0.00002 0.00086
F24 -0.00191 0.00028 -0.00295
F25 -0.00077 -0.00136 -0.00337
F26 -0.00066 0.00048 -0.00316
F27 -0.00003 0.00008 0.00098
F28 -0.00036 0.00002 0.00170
F29 0.00053 -0.00049 0.00057
F30 0.00087 -0.00068 0.00207
F31 0.00011 -0.00018 -0.00103
F32 -0.00030 -0.00014 0.00152
F33 0.00003 -0.00087 -0.00086
F34 -0.00052 -0.00125 -0.00480
F35 -0.00041 0.00056 0.00181
F36 0.00039 0.00032 -0.00398
Zn1 -0.00194 -0.00433 0.00437
Zn2 0.00063 -0.00008 -0.00268
Zn3 0.00435 -0.00336 0.00131
Zn4 -0.00026 0.00041 -0.00278
Mg1 -0.00806 0.00245 0.00189
Mg2 0.00072 0.00555 -0.00792
Mg3 -0.00228 -0.00084 -0.00540
Mg4 -0.00098 0.00083 0.00170
Ni1 0.00005 0.00019 -0.00188
Ni2 0.00054 -0.00644 -0.00880
Ni3 0.00161 0.00020 0.00566
Ni4 0.00584 0.00262 -0.00041
Cs1 -0.00205 -0.00291 0.00237
Cs2 -0.00167 -0.00177 -0.00452
Cs3 0.00081 -0.00018 -0.00315
Cs4 0.00207 -0.00210 0.00048
Cs5 -0.00007 -0.00018 -0.00130
Cs6 0.00000 -0.00056 0.00003
Cs7 -0.00014 0.00017 -0.00210
Cs8 -0.00129 0.00125 0.00132
Cs9 0.00861 0.00539 0.04660
Cs10 0.00021 0.00391 -0.00545
Cs11 -0.00035 0.00118 0.00188
Cs12 0.00025 0.00011 -0.00028

Cs10 moved by 0.01500 0.00000 0.00000; energy -141795.231626
F1 -0.00135 -0.00034 0.00029
F2 -0.00034 0.00003 -0.00037
F3 -0.00054 0.00097 0.00011
F4 -0.00010 -0.00008 0.00026
F5 0.00316 0.00086 -0.00049
F6 0.00200 -0.00024 -0.00064
F7 -0.00030 0.00036 0.00034
F8 -0.00010 0.00030 0.00012
F9 0.00031 -0.00044 -0.00061
F10 -0.00114 0.00012 0.00017
F11 0.00014 -0.00006 -0.00034
F12 -0.00011 0.00026 -0.00041
F13 -0.00022 -0.00033 0.00087
F14 0.00028 0.00031 0.00027
F15 0.00056 -0.00110 -0.00004
F16 0.00193 -0.00048 0.00096
F17 0.00313 -0.00023 0.00058
F18 -0.00035 -0.00002 0.00017
F19 0.00023 -0.00013 -0.00024
F20 -0.00040 -0.00033 -0.00018
F21 0.00021 -0.00024 -0.00006
F22 0.00247 0.00000 0.00010
F23 0.00025 0.00004 0.00044
F24 0.00304 -0.00003 -0.00107
F25 0.00044 0.00001 -0.00061
F26 0.00000 0.00014 0.00004
F27 -0.00231 -0.00027 0.00012
F28 0.00220 0.00018 -0.00022
F29 0.00060 -0.00057 -0.00081
F30 0.00066 0.00083 0.00003
F31 0.00252 0.00001 -0.00045
F32 0.00196 0.00085 0.00014
F33 -0.00005 0.00004 0.00006
F34 0.00057 0.00012 -0.00087
F35 -0.00230 0.00031 0.00065
F36 0.00283 -0.00057 0.00053
Zn1 0.00107 0.00043 0.00231
Zn2 0.00469 0.00343 -0.00741
Zn3 0.00154 -0.00190 0.00084
Zn4 0.01382 -0.00258 0.00457
Mg1 0.00011 -0.00004 0.00014
Mg2 0.00019 0.00011 0.00000
Mg3 0.00178 0.00607 0.00107
Mg4 0.00189 -0.00466 -0.00370
Ni1 -0.00316 0.00028 -0.00049
Ni2 -0.00445 -0.00007 -0.00017
Ni3 -0.00466 0.00030 0.00080
Ni4 -0.00012 -0.00009 -0.00052
Cs1 -0.00003 0.00024 -0.00016
Cs2 -0.00022 0.00066 0.00183
Cs3 0.00247 -0.00305 -0.00281
Cs4 0.00025 -0.00001 -0.00072
Cs5 -0.00013 -0.00186 0.00054
Cs6 0.00222 0.00382 0.00112
Cs7 -0.00009 0.00041 -0.00029
Cs8 0.00608 0.00044 -0.00059
Cs9 -0.00161 -0.00020 0.00070
Cs10 -0.04186 -0.00193 0.00387
Cs11 0.00016 -0.00011 0.00011
Cs12 0.00018 0.00002 0.00009

Cs10 moved by -0.01500 0.00000 0.00000; energy -141795.231620
F1 0.00149 0.00024 -0.00041
F2 0.00039 0.00009 0.00027
F3 0.00058 -0.00066 -0.00019
F4 0.00004 0.00013 -0.00043
F5 -0.00299 -0.00047 0.00065
F6 -0.00236 0.00037 0.00096
F7 0.00013 -0.00032 0.00015
F8 -0.00012 -0.00037 -0.00021
F9 -0.00050 0.00043 0.00016
F10 0.00165 0.00003 -0.00095
F11 -0.00038 -0.00018 -0.00020
F12 0.00034 -0.00039 0.00020
F13 -0.00035 0.00039 -0.00064
F14 -0.00006 -0.00045 -0.00080
F15 -0.00058 0.00071 0.00004
F16 -0.00261 -0.00007 0.00010
F17 -0.00316 0.00008 -0.00153
F18 0.00019 -0.00013 -0.00018
F19 0.00011 0.00019 -0.00002
F20 0.00024 0.00050 0.00089
F21 -0.00044 -0.00001 0.00008
F22 -0.00221 0.00007 -0.00003
F23 -0.00019 -0.00007 -0.00015
F24 -0.00294 -0.00008 0.00062
F25 -0.00061 0.00004 -0.00010
F26 -0.00007 0.00005 -0.00001
F27 0.00213 0.00058 0.00023
F28 -0.00267 -0.00043 0.00095
F29 -0.00001 0.00023 0.00088
F30 0.00017 -0.00096 0.00042
F31 -0.00207 0.00025 -0.00047
F32 -0.00242 -0.00066 0.00041
F33 0.00008 0.00000 -0.00015
F34 -0.00054 0.00011 0.00009
F35 0.00210 -0.00033 -0.00007
F36 -0.00316 0.00088 -0.00085
Zn1 -0.00111 -0.00044 -0.00126
Zn2 -0.00388 -0.00358 0.00610
Zn3 -0.00157 0.00177 -0.00027
Zn4 -0.01389 0.00268 -0.00548
Mg1 -0.00003 -0.00010 0.00014
Mg2 -0.00030 -0.00002 -0.00052
Mg3 -0.00178 -0.00577 -0.00135
Mg4 -0.00223 0.00430 0.00482
Ni1 0.00390 -0.00016 0.00021
Ni2 0.00451 -0.00021 0.00047
Ni3 0.00419 -0.00048 0.00074
Ni4 -0.00005 0.00005 0.00020
Cs1 0.00021 -0.00029 0.00043
Cs2 0.00031 -0.00034 -0.00184
Cs3 -0.00258 0.00317 0.00239
Cs4 -0.00015 0.00011 0.00104
Cs5 0.00002 0.00161 -0.00067
Cs6 -0.00246 -0.00381 -0.00096
Cs7 0.00017 -0.00050 -0.00002
Cs8 -0.00603 -0.00014 0.00062
Cs9 0.00170 0.00024 -0.00032
Cs10 0.04224 0.00198 -0.00410
Cs11 -0.00008 -0.00010 0.00015
Cs12 -0.00028 0.00021 -0.00020

Cs10 moved by 0.00323 0.01465 0.00000; energy -141795.231552
F1 -0.00047 -0.00160 0.00006
F2 0.00046 -0.00038 0.00085
F3 0.00060 -0.00225 -0.00024
F4 -0.00023 -0.00005 0.00036
F5 0.00229 0.00391 -0.00071
F6 0.00041 0.00301 0.00008
F7 0.00009 -0.00091 0.00048
F8 0.00131 -0.00304 -0.00059
F9 -0.00063 -0.00065 -0.00116
F10 0.00016 0.00057 -0.00093
F11 0.00004 0.00049 0.00022
F12 0.00007 0.00114 -0.00031
F13 -0.00074 -0.00020 0.00142
F14 0.00082 -0.00060 -0.00144
F15 -0.00136 -0.00440 -0.00022
F16 0.00051 0.00233 0.00028
F17 0.00047 0.00222 0.00020
F18 -0.00029 -0.00025 -0.00016
F19 0.00024 -0.00050 0.00000
F20 -0.00080 -0.00156 -0.00063
F21 0.00009 -0.00155 0.00078
F22 0.00130 0.00392 0.00155
F23 0.00011 -0.00021 -0.00035
F24 0.00074 0.00300 -0.00034
F25 0.00040 -0.00256 0.00119
F26 0.00000 -0.00058 0.00027
F27 -0.00064 -0.00019 0.00081
F28 0.00057 0.00202 0.00003
F29 0.00057 0.00232 0.00075
F30 -0.00054 0.00455 -0.00046
F31 0.00008 0.00435 -0.00038
F32 0.00047 0.00457 0.00014
F33 -0.00001 -0.00056 0.00005
F34 -0.00008 0.00121 -0.00163
F35 -0.00083 0.00147 0.00060
F36 -0.00060 0.00255 -0.00046
Zn1 0.00077 -0.00123 0.00206
Zn2 0.00520 -0.00190 -0.00581
Zn3 -0.00185 0.00433 -0.00110
Zn4 0.00059 -0.00603 -0.00096
Mg1 -0.00008 0.00001 -0.00018
Mg2 -0.00001 0.00175 -0.00021
Mg3 0.00686 0.00746 0.00228
Mg4 -0.00426 0.00068 0.00419
Ni1 -0.00043 -0.00029 -0.00540
Ni2 -0.00241 0.01283 -0.00193
Ni3 -0.00013 -0.00056 0.00768
Ni4 -0.00005 0.00076 -0.00027
Cs1 0.00057 0.00247 -0.00031
Cs2 0.00054 -0.00108 0.00230
Cs3 -0.00270 0.00039 0.00228
Cs4 0.00003 -0.00096 0.00030
Cs5 -0.00177 0.00406 -0.00108
Cs6 0.00416 0.00517 0.00150
Cs7 0.00025 0.00246 0.00017
Cs8 0.00166 -0.00226 -0.00107
Cs9 -0.00056 -0.00041 -0.00370
Cs10 -0.01085 -0.05057 -0.00050
Cs11 0.00001 0.00084 -0.00009
Cs12 -0.00010 0.00051 -0.00026

Cs10 moved by -0.00323 -0.01465 0.00000; energy -141795.231554
F1 0.00060 0.00152 -0.00018
F2 -0.00041 0.00051 -0.00095
F3 -0.00057 0.00255 0.00017
F4 0.00016 0.00010 -0.00054
F5 -0.00193 -0.00318 0.00075
F6 -0.00074 -0.00289 0.00019
F7 -0.00027 0.00096 0.00001
F8 -0.00149 0.00295 0.00051
F9 0.00044 0.00063 0.00071
F10 0.00035 -0.00044 0.00013
F11 -0.00029 -0.00074 -0.00077
F12 0.00016 -0.00127 0.00008
F13 0.00018 0.00025 -0.00119
F14 -0.00061 0.00045 0.00092
F15 0.00132 0.00399 0.00022
F16 -0.00067 -0.00282 0.00070
F17 -0.00043 -0.00234 -0.00105
F18 0.00013 0.00011 0.00015
F19 0.00010 0.00057 -0.00026
F20 0.00063 0.00173 0.00133
F21 -0.00033 0.00130 -0.00077
F22 -0.00096 -0.00339 -0.00126
F23 -0.00004 0.00019 0.00064
F24 -0.00069 -0.00310 -0.00001
F25 -0.00056 0.00259 -0.00187
F26 -0.00007 0.00078 -0.00024
F27 0.00047 0.00045 -0.00044
F28 -0.00110 -0.00225 0.00067
F29 -0.00023 -0.00254 -0.00065
F30 0.00115 -0.00469 0.00085
F31 0.00044 -0.00449 -0.00075
F32 -0.00103 -0.00470 0.00062
F33 0.00005 0.00059 -0.00013
F34 0.00012 -0.00099 0.00085
F35 0.00063 -0.00149 0.00002
F36 0.00024 -0.00217 0.00013
Zn1 -0.00081 0.00123 -0.00099
Zn2 -0.00444 0.00189 0.00438
Zn3 0.00180 -0.00447 0.00165
Zn4 -0.00080 0.00621 -0.00013
Mg1 0.00016 -0.00017 0.00046
Mg2 -0.00010 -0.00166 -0.00030
Mg3 -0.00669 -0.00713 -0.00252
Mg4 0.00398 -0.00093 -0.00303
Ni1 0.00119 0.00044 0.00517
Ni2 0.00239 -0.01282 0.00215
Ni3 -0.00035 0.00043 -0.00622
Ni4 -0.00011 -0.00080 -0.00005
Cs1 -0.00038 -0.00251 0.00056
Cs2 -0.00043 0.00137 -0.00230
Cs3 0.00257 -0.00036 -0.00274
Cs4 0.00007 0.00105 0.00001
Cs5 0.00171 -0.00433 0.00096
Cs6 -0.00450 -0.00513 -0.00135
Cs7 -0.00018 -0.00254 -0.00045
Cs8 -0.00160 0.00250 0.00117
Cs9 0.00063 0.00043 0.00403
Cs10 0.01111 0.04986 0.00044
Cs11 0.00006 -0.00104 0.00035
Cs12 0.00000 -0.00027 0.00014

Cs10 moved by 0.00458 0.00127 0.01423; energy -141795.231584
F1 -0.00060 -0.00010 0.00151
F2 -0.00031 0.00053 -0.00044
F3 0.00027 -0.00049 0.00047
F4 0.00035 0.00039 -0.00136
F5 0.00001 0.00005 0.00344
F6 -0.00007 0.00132 0.00478
F7 -0.00015 -0.00001 -0.00046
F8 -0.00009 -0.00008 0.00142
F9 -0.00114 -0.00166 -0.00173
F10 0.00009 -0.00051 -0.00100
F11 -0.00067 -0.00065 -0.00374
F12 -0.00048 0.00053 -0.00199
F13 0.00057 0.00103 -0.00176
F14 0.00118 -0.00157 -0.00202
F15 0.00017 -0.00081 0.00137
F16 0.00050 -0.00032 0.00367
F17 0.00232 0.00005 0.00261
F18 -0.00031 -0.00030 -0.00141
F19 0.00010 -0.00011 -0.00153
F20 -0.00041 -0.00075 0.00009
F21 -0.00042 0.00130 -0.00092
F22 0.00126 0.00110 0.00426
F23 0.00046 -0.00051 -0.00119
F24 -0.00069 0.00019 0.00325
F25 -0.00002 0.00033 0.00021
F26 0.00016 0.00043 -0.00115
F27 -0.00037 0.00103 0.00085
F28 0.00003 0.00001 0.00228
F29 0.00110 0.00067 0.00431
F30 0.00054 0.00021 0.00259
F31 0.00059 0.00121 0.00260
F32 0.00014 -0.00039 0.00306
F33 -0.00001 0.00007 -0.00085
F34 -0.00038 0.00030 -0.00379
F35 -0.00052 0.00004 -0.00053
F36 0.00170 -0.00007 0.00254
Zn1 0.00256 0.00116 0.00633
Zn2 -0.00525 -0.00281 -0.00054
Zn3 0.00085 -0.00118 -0.00088
Zn4 0.00816 -0.00271 -0.00258
Mg1 0.00023 -0.00036 0.00225
Mg2 0.00034 -0.00011 0.00148
Mg3 0.00205 0.00437 -0.00368
Mg4 -0.00452 0.00322 -0.00005
Ni1 -0.00042 -0.00500 0.00670
Ni2 -0.00173 -0.00037 -0.00483
Ni3 -0.00033 0.00615 0.00972
Ni4 -0.00037 0.00001 0.00167
Cs1 -0.00003 0.00052 0.00026
Cs2 0.00183 0.00194 0.00475
Cs3 -0.00201 0.00211 -0.00053
Cs4 -0.00079 0.00027 0.00306
Cs5 0.00031 -0.00147 -0.00183
Cs6 0.00204 0.00277 -0.00204
Cs7 -0.00030 0.00000 0.00002
Cs8 0.00125 -0.00088 -0.00128
Cs9 0.00004 -0.00389 0.00557
Cs10 -0.00903 -0.00602 -0.04629
Cs11 0.00008 -0.00009 0.00142
Cs12 0.00014 -0.00009 0.00185

Cs10 moved by -0.00458 -0.00127 -0.01423; energy -141795.231583
F1 0.00074 0.00002 -0.00164
F2 0.00036 -0.00041 0.00032
F3 -0.00025 0.00080 -0.00056
F4 -0.00042 -0.00035 0.00118
F5 0.00011 0.00025 -0.00323
F6 -0.00039 -0.00119 -0.00408
F7 -0.00002 0.00006 0.00097
F8 -0.00012 0.00001 -0.00150
F9 0.00097 0.00168 0.00128
F10 0.00043 0.00065 0.00018
F11 0.00042 0.00041 0.00318
F12 0.00072 -0.00068 0.00177
F13 -0.00112 -0.00096 0.00200
F14 -0.00098 0.00144 0.00150
F15 -0.00020 0.00042 -0.00136
F16 -0.00059 -0.00017 -0.00270
F17 -0.00257 -0.00029 -0.00387
F18 0.00014 0.00015 0.00141
F19 0.00025 0.00017 0.00127
F20 0.00024 0.00092 0.00064
F21 0.00019 -0.00153 0.00094
F22 -0.00098 -0.00086 -0.00409
F23 -0.00039 0.00048 0.00148
F24 0.00089 -0.00035 -0.00390
F25 -0.00015 -0.00028 -0.00093
F26 -0.00023 -0.00024 0.00119
F27 0.00018 -0.00075 -0.00047
F28 -0.00045 -0.00035 -0.00138
F29 -0.00079 -0.00087 -0.00420
F30 0.00013 -0.00039 -0.00217
F31 -0.00013 -0.00108 -0.00361
F32 -0.00060 0.00057 -0.00249
F33 0.00005 -0.00003 0.00076
F34 0.00042 -0.00007 0.00303
F35 0.00031 -0.00006 0.00115
F36 -0.00199 0.00031 -0.00282
Zn1 -0.00265 -0.00118 -0.00530
Zn2 0.00599 0.00271 -0.00097
Zn3 -0.00088 0.00102 0.00147
Zn4 -0.00823 0.00287 0.00146
Mg1 -0.00016 0.00023 -0.00196
Mg2 -0.00044 0.00021 -0.00202
Mg3 -0.00204 -0.00414 0.00335
Mg4 0.00423 -0.00354 0.00127
Ni1 0.00115 0.00501 -0.00690
Ni2 0.00178 0.00007 0.00511
Ni3 -0.00012 -0.00647 -0.00836
Ni4 0.00021 -0.00004 -0.00200
Cs1 0.00021 -0.00058 0.00003
Cs2 -0.00169 -0.00159 -0.00471
Cs3 0.00190 -0.00206 0.00002
Cs4 0.00089 -0.00017 -0.00274
Cs5 -0.00041 0.00122 0.00168
Cs6 -0.00228 -0.00270 0.00225
Cs7 0.00037 -0.00009 -0.00034
Cs8 -0.00124 0.00117 0.00141
Cs9 0.00005 0.00404 -0.00529
Cs10 0.00941 0.00637 0.04643
Cs11 0.00000 -0.00012 -0.00115
Cs12 -0.00024 0.00032 -0.00197

Cs11 moved by 0.01500 0.00000 0.00000; energy -141795.231670
F1 -0.00039 -0.00030 0.00055
F2 0.00236 0.00186 -0.00012
F3 0.00230 -0.00082 -0.00148
F4 -0.00127 -0.00049 0.00001
F5 -0.00032 0.00018 0.00003
F6 0.00052 0.00013 0.00012
F7 -0.00137 0.00036 0.00087
F8 0.00039 -0.00015 -0.00027
F9 0.00216 -0.00007 0.00041
F10 0.00314 0.00062 -0.00121
F11 0.00221 0.00221 -0.00117
F12 0.00063 -0.00122 -0.00012
F13 0.00236 -0.00018 0.00049
F14 0.00070 0.00010 -0.00012
F15 -0.00027 -0.00021 -0.00017
F16 0.00005 -0.00034 0.00035
F17 -0.00032 -0.00068 -0.00100
F18 -0.00063 0.00089 0.00035
F19 0.00302 0.00032 -0.00085
F20 0.00007 0.00031 0.00079
F21 0.00219 -0.00109 -0.00166
F22 0.00016 -0.00004 -0.00015
F23 -0.00023 -0.00071 -0.00035
F24 -0.00054 0.00092 0.00017
F25 0.00259 -0.00023 0.00006
F26 0.00139 -0.00032 -0.00012
F27 -0.00039 0.00013 -0.00001
F28 -0.00062 -0.00031 0.00084
F29 0.00030 0.00017 0.00053
F30 0.00018 -0.00013 0.00030
F31 -0.00107 0.00047 0.00014
F32 0.00035 0.00003 0.00007
F33 0.00046 -0.00023 -0.00016
F34 -0.00142 -0.00033 -0.00026
F35 -0.00054 0.00006 0.00023
F36 0.00051 0.00015 -0.00014
Zn1 -0.00064 0.00690 0.00168
Zn2 0.00063 -0.00071 0.00079
Zn3 -0.00344 0.00153 -0.00273
Zn4 0.00015 0.00009 -0.00079
Mg1 -0.00005 0.00713 0.00122
Mg2 -0.00015 -0.00477 -0.00534
Mg3 0.00028 0.00015 -0.00039
Mg4 0.00003 -0.00509 -0.00456
Ni1 -0.00310 0.00135 -0.00255
Ni2 0.00028 -0.00065 0.00142
Ni3 0.00549 -0.00040 0.00089
Ni4 0.00572 -0.00025 -0.00005
Cs1 0.00611 0.00026 -0.00045
Cs2 -0.00002 0.00054 -0.00026
Cs3 0.00005 -0.00001 -0.00025
Cs4 -0.00001 -0.00173 0.00071
Cs5 0.00018 -0.00020 -0.00094
Cs6 -0.00038 0.00056 0.00194
Cs7 -0.00017 0.00052 0.00171
Cs8 -0.00008 0.00054 -0.00015
Cs9 -0.00003 -0.00164 0.00076
Cs10 0.00030 -0.00006 -0.00003
Cs11 -0.03587 -0.00565 0.01130
Cs12 0.00607 0.00053 -0.00090

Cs11 moved by -0.01500 0.00000 0.00000; energy -141795.231669
F1 0.00052 0.00022 -0.00068
F2 -0.00234 -0.00182 0.00006
F3 -0.00230 0.00115 0.00149
F4 0.00120 0.00056 -0.00019
F5 0.00045 0.00011 0.00016
F6 -0.00086 0.00002 0.00015
F7 0.00120 -0.00031 -0.00036
F8 -0.00060 0.00007 0.00019
F9 -0.00199 0.00025 -0.00074
F10 -0.00262 -0.00048 0.00039
F11 -0.00243 -0.00237 0.00058
F12 -0.00040 0.00109 -0.00010
F13 -0.00297 0.00030 -0.00036
F14 -0.00082 -0.00004 -0.00032
F15 0.00025 -0.00018 0.00017
F16 -0.00013 -0.00015 0.00059
F17 0.00041 0.00056 0.00023
F18 0.00048 -0.00102 -0.00035
F19 -0.00267 -0.00025 0.00059
F20 -0.00023 -0.00014 -0.00009
F21 -0.00240 0.00083 0.00158
F22 0.00010 0.00010 0.00023
F23 0.00029 0.00069 0.00065
F24 0.00058 -0.00101 -0.00052
F25 -0.00271 0.00022 -0.00067
F26 -0.00112 0.00030 0.00006
F27 0.00020 0.00015 0.00038
F28 0.00008 0.00010 -0.00019
F29 -0.00001 -0.00036 -0.00041
F30 0.00035 -0.00011 0.00007
F31 0.00151 -0.00022 -0.00106
F32 -0.00078 0.00019 0.00044
F33 -0.00074 0.00010 -0.00003
F34 0.00146 0.00054 -0.00051
F35 0.00033 -0.00008 0.00039
F36 -0.00074 -0.00001 -0.00011
Zn1 0.00051 -0.00688 -0.00063
Zn2 0.00015 0.00063 -0.00222
Zn3 0.00343 -0.00164 0.00325
Zn4 -0.00031 0.00009 -0.00027
Mg1 0.00020 -0.00731 -0.00094
Mg2 -0.00003 0.00486 0.00479
Mg3 -0.00024 0.00008 0.00011
Mg4 -0.00026 0.00479 0.00576
Ni1 0.00383 -0.00129 0.00236
Ni2 -0.00025 0.00044 -0.00116
Ni3 -0.00598 0.00024 0.00062
Ni4 -0.00589 0.00018 -0.00030
Cs1 -0.00594 -0.00035 0.00078
Cs2 0.00013 -0.00022 0.00026
Cs3 -0.00016 0.00007 -0.00023
Cs4 0.00013 0.00182 -0.00040
Cs5 -0.00028 -0.00006 0.00081
Cs6 0.00012 -0.00047 -0.00176
Cs7 0.00026 -0.00061 -0.00202
Cs8 0.00013 -0.00027 0.00024
Cs9 0.00009 0.00169 -0.00041
Cs10 0.00006 0.00004 -0.00005
Cs11 0.03589 0.00543 -0.01103
Cs12 -0.00616 -0.00026 0.00072

Cs11 moved by 0.00323 0.01465 0.00000; energy -141795.231461
F1 -0.00060 -0.00027 0.00086
F2 0.00216 0.00549 0.00001
F3 0.00000 0.00438 -0.00053
F4 -0.00072 -0.00184 0.00023
F5 0.00043 -0.00034 0.00051
F6 0.00018 -0.00095 0.00118
F7 -0.00023 0.00063 -0.00085
F8 -0.00018 0.00055 0.00049
F9 0.00075 0.00247 -0.00019
F10 0.00039 0.00555 0.00174
F11 0.00264 0.00654 -0.00237
F12 -0.00006 -0.00522 0.00029
F13 -0.00014 0.00197 -0.00020
F14 0.00013 0.00203 -0.00019
F15 0.00013 0.00035 0.00011
F16 0.00004 -0.00071 0.00064
F17 -0.00080 -0.00193 -0.00162
F18 0.00055 -0.00184 -0.00053
F19 0.00104 0.00415 0.00061
F20 0.00010 -0.00026 -0.00057
F21 -0.00012 0.00404 -0.00064
F22 0.00025 -0.00051 0.00029
F23 -0.00056 -0.00202 -0.00070
F24 0.00061 -0.00171 -0.00072
F25 0.00015 0.00184 -0.00026
F26 0.00004 0.00216 0.00013
F27 0.00004 0.00074 0.00029
F28 -0.00100 -0.00034 0.00121
F29 0.00031 -0.00039 -0.00086
F30 0.00033 -0.00105 0.00035
F31 0.00000 0.00080 -0.00154
F32 -0.00019 0.00079 0.00100
F33 -0.00061 0.00214 -0.00056
F34 -0.00105 -0.00157 0.00000
F35 0.00028 -0.00045 0.00078
F36 0.00032 -0.00106 0.00098
Zn1 0.00675 0.01281 0.00220
Zn2 -0.00042 0.00028 -0.00230
Zn3 0.00071 -0.00134 -0.00790
Zn4 0.00005 0.00078 -0.00073
Mg1 0.00699 0.01300 0.00176
Mg2 -0.00484 0.00079 0.00636
Mg3 0.00008 0.00083 -0.00033
Mg4 -0.00479 0.00019 0.00696
Ni1 0.00082 -0.00130 -0.00763
Ni2 -0.00076 0.00025 -0.00139
Ni3 0.00112 0.00179 0.00231
Ni4 0.00098 0.00221 0.00135
Cs1 0.00165 -0.00237 -0.00096
Cs2 0.00043 0.00274 -0.00019
Cs3 -0.00004 0.00096 -0.00033
Cs4 -0.00167 0.00423 -0.00094
Cs5 0.00002 -0.00114 0.00001
Cs6 0.00029 -0.00118 0.00231
Cs7 0.00051 -0.00116 0.00210
Cs8 0.00032 0.00270 0.00003
Cs9 -0.00158 0.00431 -0.00090
Cs10 0.00020 0.00091 -0.00011
Cs11 -0.01313 -0.06216 0.00014
Cs12 0.00166 -0.00231 -0.00119

Cs11 moved by -0.00323 -0.01465 0.00000; energy -141795.231464
F1 0.00074 0.00018 -0.00099
F2 -0.00234 -0.00585 0.00012
F3 0.00004 -0.00408 0.00045
F4 0.00067 0.00188 -0.00040
F5 -0.00031 0.00062 -0.00032
F6 -0.00050 0.00110 -0.00090
F7 0.00006 -0.00060 0.00135
F8 -0.00002 -0.00064 -0.00057
F9 -0.00074 -0.00234 -0.00020
F10 0.00012 -0.00490 -0.00227
F11 -0.00263 -0.00627 0.00153
F12 0.00029 0.00508 -0.00051
F13 -0.00044 -0.00188 0.00037
F14 0.00002 -0.00213 -0.00030
F15 -0.00016 -0.00075 -0.00010
F16 -0.00012 0.00022 0.00030
F17 0.00086 0.00183 0.00084
F18 -0.00072 0.00168 0.00053
F19 -0.00071 -0.00458 -0.00112
F20 -0.00026 0.00043 0.00129
F21 -0.00012 -0.00427 0.00065
F22 0.00001 0.00057 -0.00020
F23 0.00064 0.00199 0.00100
F24 -0.00055 0.00164 0.00037
F25 -0.00031 -0.00183 -0.00038
F26 -0.00005 -0.00201 -0.00012
F27 -0.00023 -0.00045 0.00007
F28 0.00045 0.00014 -0.00055
F29 -0.00001 0.00021 0.00097
F30 0.00020 0.00081 0.00001
F31 0.00044 -0.00053 0.00063
F32 -0.00024 -0.00056 -0.00049
F33 0.00048 -0.00224 0.00042
F34 0.00107 0.00181 -0.00077
F35 -0.00049 0.00044 -0.00017
F36 -0.00055 0.00119 -0.00124
Zn1 -0.00666 -0.01264 -0.00110
Zn2 0.00119 -0.00039 0.00088
Zn3 -0.00073 0.00129 0.00852
Zn4 -0.00021 -0.00062 -0.00032
Mg1 -0.00707 -0.01334 -0.00152
Mg2 0.00478 -0.00062 -0.00692
Mg3 -0.00005 -0.00058 0.00004
Mg4 0.00444 -0.00058 -0.00577
Ni1 -0.00010 0.00132 0.00734
Ni2 0.00080 -0.00045 0.00166
Ni3 -0.00158 -0.00202 -0.00082
Ni4 -0.00118 -0.00222 -0.00168
Cs1 -0.00148 0.00234 0.00122
Cs2 -0.00032 -0.00243 0.00016
Cs3 -0.00007 -0.00090 -0.00015
Cs4 0.00174 -0.00412 0.00124
Cs5 -0.00011 0.00089 -0.00014
Cs6 -0.00053 0.00125 -0.00213
Cs7 -0.00043 0.00109 -0.00241
Cs8 -0.00028 -0.00242 0.00008
Cs9 0.00169 -0.00427 0.00127
Cs10 0.00016 -0.00095 0.00003
Cs11 0.01319 0.06193 0.00014
Cs12 -0.00174 0.00252 0.00108

Cs11 moved by 0.00458 0.00127 0.01423; energy -141795.231557
F1 0.00112 0.00060 -0.00168
F2 0.00025 -0.00006 0.00436
F3 -0.00116 0.00118 0.00485
F4 -0.00014 -0.00044 0.00174
F5 -0.00035 0.00075 -0.00043
F6 -0.00022 0.00181 -0.00094
F7 0.00010 -0.00053 -0.00017
F8 -0.00050 0.00000 -0.00317
F9 0.00157 -0.00012 0.00251
F10 -0.00027 0.00198 0.00355
F11 0.00006 -0.00029 0.00479
F12 0.00026 -0.00096 0.00129
F13 0.00119 -0.00006 0.00217
F14 0.00094 -0.00009 0.00264
F15 -0.00066 -0.00025 -0.00166
F16 -0.00018 -0.00023 -0.00105
F17 -0.00049 -0.00096 -0.00050
F18 0.00016 -0.00068 0.00032
F19 0.00029 0.00144 0.00330
F20 0.00019 -0.00081 -0.00149
F21 -0.00119 0.00090 0.00487
F22 -0.00015 0.00013 -0.00166
F23 -0.00048 -0.00099 0.00014
F24 0.00022 -0.00060 0.00013
F25 0.00143 0.00002 0.00152
F26 0.00082 0.00010 0.00295
F27 -0.00079 0.00017 -0.00155
F28 0.00106 0.00061 -0.00138
F29 0.00035 -0.00111 -0.00201
F30 0.00024 0.00015 -0.00071
F31 0.00035 -0.00043 -0.00086
F32 -0.00056 0.00010 -0.00289
F33 0.00049 -0.00005 0.00239
F34 -0.00026 -0.00031 0.00137
F35 -0.00061 0.00061 -0.00033
F36 -0.00017 0.00158 -0.00116
Zn1 0.00130 0.00455 -0.00525
Zn2 0.00218 -0.00207 0.00393
Zn3 -0.00351 -0.00705 0.00800
Zn4 -0.00022 -0.00011 0.00210
Mg1 0.00146 0.00467 -0.00510
Mg2 -0.00552 0.00610 0.00254
Mg3 0.00000 -0.00004 0.00226
Mg4 -0.00556 0.00582 0.00330
Ni1 -0.00269 -0.00664 0.00731
Ni2 0.00174 -0.00196 0.00438
Ni3 0.00146 0.00137 -0.00011
Ni4 0.00157 0.00153 -0.00104
Cs1 0.00144 -0.00107 -0.00121
Cs2 -0.00019 0.00038 0.00013
Cs3 -0.00007 -0.00009 0.00108
Cs4 0.00047 -0.00123 -0.00162
Cs5 -0.00088 0.00026 0.00288
Cs6 0.00161 0.00200 0.00479
Cs7 0.00175 0.00187 0.00445
Cs8 -0.00024 0.00030 0.00028
Cs9 0.00049 -0.00123 -0.00159
Cs10 0.00020 -0.00015 0.00125
Cs11 -0.00078 -0.00940 -0.05259
Cs12 0.00107 -0.00096 -0.00142

Cs11 moved by -0.00458 -0.00127 -0.01423; energy -141795.231553
F1 -0.00097 -0.00067 0.00156
F2 -0.00021 0.00016 -0.00442
F3 0.00100 -0.00083 -0.00452
F4 0.00008 0.00049 -0.00191
F5 0.00046 -0.00046 0.00064
F6 -0.00011 -0.00168 0.00121
F7 -0.00027 0.00058 0.00064
F8 0.00030 -0.00007 0.00307
F9 -0.00159 0.00021 -0.00291
F10 0.00077 -0.00166 -0.00426
F11 -0.00028 0.00007 -0.00538
F12 -0.00003 0.00083 -0.00151
F13 -0.00194 0.00032 -0.00231
F14 -0.00074 -0.00004 -0.00315
F15 0.00062 -0.00014 0.00167
F16 0.00010 -0.00027 0.00199
F17 0.00057 0.00086 -0.00026
F18 -0.00032 0.00053 -0.00034
F19 0.00006 -0.00155 -0.00365
F20 -0.00036 0.00099 0.00220
F21 0.00114 -0.00118 -0.00529
F22 0.00040 -0.00006 0.00174
F23 0.00055 0.00097 0.00014
F24 -0.00017 0.00053 -0.00046
F25 -0.00142 -0.00017 -0.00188
F26 -0.00088 0.00009 -0.00293
F27 0.00062 0.00011 0.00191
F28 -0.00163 -0.00082 0.00203
F29 -0.00005 0.00091 0.00213
F30 0.00029 -0.00039 0.00107
F31 0.00010 0.00068 -0.00002
F32 0.00012 0.00012 0.00341
F33 -0.00061 -0.00001 -0.00253
F34 0.00030 0.00054 -0.00214
F35 0.00041 -0.00064 0.00093
F36 -0.00005 -0.00142 0.00091
Zn1 -0.00138 -0.00459 0.00626
Zn2 -0.00143 0.00201 -0.00538
Zn3 0.00339 0.00681 -0.00739
Zn4 0.00006 0.00029 -0.00316
Mg1 -0.00135 -0.00479 0.00543
Mg2 0.00546 -0.00605 -0.00302
Mg3 0.00003 0.00027 -0.00256
Mg4 0.00520 -0.00609 -0.00218
Ni1 0.00351 0.00684 -0.00760
Ni2 -0.00168 0.00172 -0.00409
Ni3 -0.00193 -0.00158 0.00157
Ni4 -0.00176 -0.00156 0.00074
Cs1 -0.00122 0.00102 0.00145
Cs2 0.00031 -0.00006 -0.00013
Cs3 -0.00004 0.00015 -0.00154
Cs4 -0.00037 0.00132 0.00195
Cs5 0.00078 -0.00052 -0.00301
Cs6 -0.00182 -0.00188 -0.00456
Cs7 -0.00170 -0.00199 -0.00480
Cs8 0.00028 -0.00002 -0.00019
Cs9 -0.00042 0.00129 0.00192
Cs10 0.00016 0.00013 -0.00135
Cs11 0.00086 0.00916 0.05291
Cs12 -0.00120 0.00119 0.00133

Cs12 moved by 0.01500 0.00000 0.00000; energy -141795.231636
F1 0.00014 -0.00017 -0.00019
F2 -0.00037 0.00009 -0.00033
F3 -0.00023 0.00037 -0.00033
F4 0.00041 0.00010 -0.00038
F5 0.00009 0.00021 0.00012
F6 -0.00242 -0.00006 0.00001
F7 0.00228 0.00007 0.00036
F8 0.00013 0.00002 0.00029
F9 0.00275 0.00023 -0.00161
F10 -0.00125 0.00001 0.00021
F11 0.00127 -0.00050 -0.00020
F12 -0.00045 0.00089 -0.00004
F13 0.00146 -0.00026 0.00074
F14 0.00299 -0.00035 0.00038
F15 -0.00028 -0.00014 0.00017
F16 -0.00017 -0.00066 0.00136
F17 0.00035 0.00027 0.00020
F18 0.00052 -0.00093 -0.00004
F19 -0.00113 -0.00018 0.00009
F20 -0.00039 -0.00032 -0.00017
F21 0.00021 0.00047 -0.00015
F22 -0.00009 0.00038 0.00014
F23 -0.00001 0.00041 0.00030
F24 0.00035 -0.00049 -0.00061
F25 -0.00017 -0.00009 0.00000
F26 0.00308 0.00086 -0.00056
F27 0.00209 -0.00016 -0.00038
F28 0.00238 0.00007 -0.00001
F29 0.00043 -0.00008 -0.00005
F30 0.00062 -0.00015 0.00011
F31 0.00066 0.00010 -0.00099
F32 -0.00244 0.00033 0.00032
F33 0.00294 -0.00053 0.00059
F34 0.00223 -0.00024 -0.00050
F35 0.00212 0.00068 0.00020
F36 -0.00017 0.00011 -0.00002
Zn1 0.00166 -0.00438 -0.00374
Zn2 0.00481 0.00342 -0.00745
Zn3 0.00005 -0.00004 0.00026
Zn4 -0.00379 0.00026 -0.00084
Mg1 0.00152 -0.00186 0.00071
Mg2 0.00161 0.00587 0.00089
Mg3 0.00027 0.00015 0.00012
Mg4 0.00089 0.00027 0.00222
Ni1 0.01302 -0.00230 0.00420
Ni2 -0.00002 -0.00019 -0.00021
Ni3 -0.00463 0.00046 0.00095
Ni4 -0.00461 -0.00014 -0.00048
Cs1 -0.00153 -0.00032 0.00079
Cs2 -0.00007 -0.00163 0.00063
Cs3 -0.00017 0.00047 -0.00038
Cs4 0.00247 0.00382 0.00119
Cs5 -0.00035 0.00041 0.00175
Cs6 0.00006 0.00001 -0.00079
Cs7 0.00262 -0.00314 -0.00278
Cs8 0.00016 0.00008 -0.00002
Cs9 -0.00012 0.00028 -0.00011
Cs10 0.00041 -0.00011 0.00009
Cs11 0.00615 0.00028 -0.00064
Cs12 -0.04032 -0.00200 0.00462

Cs12 moved by -0.01500 0.00000 0.00000; energy -141795.231637
F1 0.00000 0.00009 0.00006
F2 0.00043 0.00005 0.00022
F3 0.00026 -0.00006 0.00024
F4 -0.00047 -0.00006 0.00021
F5 0.00002 0.00007 0.00008
F6 0.00209 0.00017 0.00028
F7 -0.00246 -0.00003 0.00015
F8 -0.00033 -0.00010 -0.00037
F9 -0.00299 -0.00020 0.00127
F10 0.00176 0.00013 -0.00102
F11 -0.00185 0.00042 -0.00032
F12 0.00067 -0.00102 -0.00019
F13 -0.00146 0.00038 -0.00061
F14 -0.00267 0.00024 -0.00075
F15 0.00024 -0.00025 -0.00016
F16 0.00011 0.00017 -0.00041
F17 -0.00028 -0.00037 -0.00097
F18 -0.00069 0.00077 0.00003
F19 0.00147 0.00026 -0.00036
F20 0.00022 0.00049 0.00089
F21 -0.00074 -0.00082 0.00007
F22 0.00034 -0.00031 -0.00005
F23 0.00009 -0.00044 -0.00001
F24 -0.00029 0.00042 0.00027
F25 -0.00001 0.00013 -0.00071
F26 -0.00321 -0.00077 0.00063
F27 -0.00224 0.00046 0.00069
F28 -0.00303 -0.00023 0.00058
F29 -0.00013 -0.00011 0.00015
F30 -0.00009 -0.00008 0.00025
F31 -0.00021 0.00016 0.00009
F32 0.00201 -0.00010 0.00022
F33 -0.00279 0.00041 -0.00062
F34 -0.00221 0.00047 -0.00025
F35 -0.00229 -0.00067 0.00036
F36 -0.00006 0.00004 -0.00023
Zn1 -0.00166 0.00441 0.00485
Zn2 -0.00408 -0.00344 0.00590
Zn3 -0.00010 -0.00010 0.00032
Zn4 0.00364 -0.00011 -0.00017
Mg1 -0.00146 0.00171 -0.00042
Mg2 -0.00168 -0.00583 -0.00142
Mg3 -0.00024 0.00009 -0.00041
Mg4 -0.00121 -0.00058 -0.00104
Ni1 -0.01236 0.00246 -0.00457
Ni2 0.00006 -0.00003 0.00049
Ni3 0.00413 -0.00067 0.00048
Ni4 0.00442 0.00016 0.00014
Cs1 0.00170 0.00028 -0.00055
Cs2 0.00021 0.00194 -0.00063
Cs3 0.00006 -0.00041 -0.00009
Cs4 -0.00237 -0.00365 -0.00086
Cs5 0.00028 -0.00067 -0.00188
Cs6 -0.00030 0.00008 0.00097
Cs7 -0.00254 0.00300 0.00243
Cs8 -0.00011 0.00019 0.00012
Cs9 0.00021 -0.00023 0.00046
Cs10 -0.00005 0.00008 -0.00018
Cs11 -0.00608 -0.00051 0.00097
Cs12 0.04030 0.00214 -0.00458

Cs12 moved by 0.00323 0.01465 0.00000; energy -141795.231559
F1 0.00013 -0.00059 0.00006
F2 0.00046 -0.00048 0.00079
F3 0.00000 0.00115 -0.00021
F4 0.00055 -0.00260 0.00147
F5 0.00011 -0.00054 0.00034
F6 -0.00081 -0.00001 0.00066
F7 0.00099 0.00323 0.00143
F8 -0.00004 -0.00026 -0.00056
F9 0.00043 0.00306 -0.00029
F10 0.00028 0.00067 -0.00101
F11 -0.00013 0.00225 0.00027
F12 0.00066 -0.00237 -0.00029
F13 0.00026 0.00250 -0.00012
F14 0.00044 0.00228 0.00021
F15 -0.00024 -0.00039 -0.00017
F16 -0.00051 -0.00044 0.00183
F17 0.00056 -0.00058 -0.00164
F18 -0.00142 -0.00425 -0.00022
F19 -0.00037 -0.00164 0.00002
F20 -0.00080 -0.00160 -0.00061
F21 -0.00099 0.00418 -0.00067
F22 0.00031 -0.00091 0.00027
F23 0.00154 -0.00306 -0.00031
F24 -0.00047 -0.00068 -0.00110
F25 -0.00030 -0.00007 0.00010
F26 0.00198 0.00344 -0.00065
F27 0.00042 0.00328 0.00023
F28 0.00044 0.00202 0.00003
F29 0.00025 0.00048 0.00035
F30 0.00051 -0.00164 0.00102
F31 0.00001 0.00124 -0.00170
F32 -0.00086 0.00152 0.00056
F33 -0.00027 0.00225 -0.00028
F34 0.00062 0.00511 -0.00005
F35 0.00070 0.00480 0.00001
F36 -0.00009 -0.00058 -0.00002
Zn1 -0.00416 0.00056 0.00413
Zn2 0.00521 -0.00202 -0.00577
Zn3 -0.00013 0.00008 -0.00005
Zn4 -0.00094 -0.00034 -0.00601
Mg1 -0.00171 0.00401 -0.00111
Mg2 0.00660 0.00733 0.00205
Mg3 0.00006 0.00186 -0.00010
Mg4 0.00054 -0.00134 0.00202
Ni1 0.00109 -0.00542 -0.00045
Ni2 0.00004 0.00067 0.00003
Ni3 -0.00013 -0.00056 0.00755
Ni4 -0.00245 0.01268 -0.00214
Cs1 -0.00049 -0.00043 -0.00365
Cs2 -0.00175 0.00450 -0.00110
Cs3 0.00017 0.00250 0.00007
Cs4 0.00425 0.00501 0.00152
Cs5 0.00046 -0.00130 0.00228
Cs6 -0.00015 -0.00097 0.00026
Cs7 -0.00252 0.00033 0.00235
Cs8 -0.00004 0.00108 -0.00009
Cs9 0.00055 0.00250 -0.00026
Cs10 0.00014 0.00037 -0.00023
Cs11 0.00174 -0.00250 -0.00105
Cs12 -0.01070 -0.04937 -0.00001

Cs12 moved by -0.00323 -0.01465 0.00000; energy -141795.231553
F1 0.00001 0.00051 -0.00018
F2 -0.00041 0.00059 -0.00091
F3 0.00003 -0.00086 0.00014
F4 -0.00063 0.00266 -0.00167
F5 0.00001 0.00082 -0.00015
F6 0.00047 0.00018 -0.00039
F7 -0.00125 -0.00364 -0.00114
F8 -0.00017 0.00017 0.00048
F9 -0.00061 -0.00305 -0.00016
F10 0.00023 -0.00051 0.00021
F11 -0.00016 -0.00246 -0.00080
F12 -0.00044 0.00225 0.00006
F13 -0.00074 -0.00243 0.00031
F14 -0.00019 -0.00240 -0.00066
F15 0.00020 -0.00001 0.00017
F16 0.00044 -0.00003 -0.00088
F17 -0.00047 0.00049 0.00087
F18 0.00127 0.00413 0.00022
F19 0.00073 0.00170 -0.00029
F20 0.00064 0.00177 0.00134
F21 0.00067 -0.00453 0.00066
F22 -0.00006 0.00097 -0.00018
F23 -0.00149 0.00305 0.00061
F24 0.00052 0.00062 0.00075
F25 0.00013 0.00010 -0.00081
F26 -0.00228 -0.00369 0.00084
F27 -0.00059 -0.00298 0.00013
F28 -0.00101 -0.00220 0.00058
F29 0.00005 -0.00067 -0.00025
F30 0.00002 0.00141 -0.00065
F31 0.00043 -0.00098 0.00080
F32 0.00043 -0.00130 -0.00005
F33 0.00043 -0.00243 0.00025
F34 -0.00063 -0.00447 -0.00050
F35 -0.00077 -0.00446 0.00034
F36 -0.00013 0.00072 -0.00023
Zn1 0.00408 -0.00064 -0.00307
Zn2 -0.00443 0.00187 0.00432
Zn3 0.00009 -0.00020 0.00062
Zn4 0.00076 0.00046 0.00494
Mg1 0.00180 -0.00416 0.00141
Mg2 -0.00684 -0.00732 -0.00262
Mg3 -0.00003 -0.00162 -0.00020
Mg4 -0.00085 0.00101 -0.00087
Ni1 -0.00029 0.00551 0.00024
Ni2 0.00001 -0.00088 0.00024
Ni3 -0.00037 0.00030 -0.00604
Ni4 0.00236 -0.01293 0.00187
Cs1 0.00068 0.00041 0.00394
Cs2 0.00183 -0.00416 0.00107
Cs3 -0.00027 -0.00245 -0.00056
Cs4 -0.00406 -0.00487 -0.00117
Cs5 -0.00056 0.00107 -0.00242
Cs6 -0.00008 0.00106 -0.00008
Cs7 0.00261 -0.00039 -0.00267
Cs8 0.00008 -0.00081 0.00019
Cs9 -0.00048 -0.00245 0.00063
Cs10 0.00022 -0.00041 0.00014
Cs11 -0.00167 0.00233 0.00131
Cs12 0.01073 0.05025 -0.00013

Cs12 moved by 0.00458 0.00127 0.01423; energy -141795.231593
F1 0.00008 -0.00018 -0.00147
F2 -0.00035 0.00045 -0.00057
F3 -0.00059 0.00066 -0.00192
F4 0.00006 0.00035 0.00049
F5 0.00026 0.00047 -0.00106
F6 -0.00048 0.00106 0.00072
F7 0.00104 0.00089 0.00434
F8 0.00021 -0.00058 -0.00150
F9 -0.00075 -0.00023 0.00405
F10 0.00015 -0.00043 -0.00115
F11 0.00096 0.00082 0.00422
F12 0.00036 -0.00082 0.00044
F13 -0.00008 -0.00011 0.00330
F14 0.00226 0.00001 0.00259
F15 -0.00025 -0.00043 -0.00138
F16 0.00074 0.00080 -0.00142
F17 0.00094 -0.00152 -0.00228
F18 0.00012 -0.00067 0.00136
F19 -0.00036 0.00003 0.00137
F20 -0.00040 -0.00075 0.00008
F21 0.00011 0.00002 0.00237
F22 0.00006 0.00001 -0.00067
F23 -0.00007 -0.00007 0.00149
F24 -0.00106 -0.00172 -0.00176
F25 0.00041 0.00038 -0.00160
F26 -0.00005 0.00004 0.00331
F27 0.00035 0.00138 0.00395
F28 0.00023 0.00007 0.00218
F29 -0.00030 -0.00040 -0.00316
F30 0.00004 0.00123 -0.00074
F31 -0.00027 0.00030 -0.00393
F32 -0.00058 0.00016 -0.00055
F33 0.00177 -0.00004 0.00265
F34 0.00077 0.00156 0.00263
F35 0.00039 -0.00036 0.00318
F36 -0.00017 0.00015 -0.00091
Zn1 -0.00456 0.00336 -0.00048
Zn2 -0.00519 -0.00278 -0.00040
Zn3 0.00015 -0.00037 0.00252
Zn4 -0.00095 -0.00517 0.00663
Mg1 0.00081 -0.00107 -0.00096
Mg2 0.00186 0.00423 -0.00378
Mg3 0.00039 -0.00003 0.00160
Mg4 0.00221 0.00085 0.00589
Ni1 0.00782 -0.00250 -0.00191
Ni2 -0.00022 -0.00008 0.00193
Ni3 -0.00054 0.00626 0.00974
Ni4 -0.00186 -0.00030 -0.00513
Cs1 0.00012 -0.00399 0.00558
Cs2 0.00042 -0.00123 -0.00180
Cs3 -0.00038 0.00006 -0.00003
Cs4 0.00215 0.00274 -0.00203
Cs5 0.00169 0.00176 0.00465
Cs6 -0.00098 0.00026 0.00295
Cs7 -0.00183 0.00200 -0.00046
Cs8 0.00003 0.00013 0.00134
Cs9 -0.00008 0.00059 0.00029
Cs10 0.00038 -0.00023 0.00186
Cs11 0.00118 -0.00113 -0.00126
Cs12 -0.00813 -0.00588 -0.04538

Cs12 moved by -0.00458 -0.00127 -0.01423; energy -141795.231596
F1 0.00006 0.00010 0.00134
F2 0.00040 -0.00032 0.00048
F3 0.00061 -0.00034 0.00184
F4 -0.00012 -0.00031 -0.00064
F5 -0.00013 -0.00018 0.00126
F6 0.00015 -0.00091 -0.00045
F7 -0.00124 -0.00101 -0.00392
F8 -0.00042 0.00051 0.00141
F9 0.00042 0.00030 -0.00419
F10 0.00036 0.00057 0.00036
F11 -0.00121 -0.00106 -0.00476
F12 -0.00013 0.00069 -0.00065
F13 -0.00046 0.00018 -0.00310
F14 -0.00177 -0.00003 -0.00268
F15 0.00023 0.00004 0.00138
F16 -0.00082 -0.00129 0.00236
F17 -0.00084 0.00141 0.00152
F18 -0.00029 0.00051 -0.00137
F19 0.00070 0.00003 -0.00163
F20 0.00024 0.00093 0.00062
F21 -0.00049 -0.00032 -0.00242
F22 0.00020 0.00005 0.00075
F23 0.00014 0.00003 -0.00120
F24 0.00110 0.00163 0.00142
F25 -0.00058 -0.00034 0.00089
F26 -0.00003 0.00014 -0.00328
F27 -0.00041 -0.00109 -0.00399
F28 -0.00093 -0.00014 -0.00178
F29 0.00060 0.00020 0.00328
F30 0.00050 -0.00148 0.00110
F31 0.00072 -0.00004 0.00301
F32 0.00016 0.00006 0.00105
F33 -0.00168 -0.00001 -0.00271
F34 -0.00075 -0.00120 -0.00331
F35 -0.00057 0.00039 -0.00264
F36 -0.00005 -0.00001 0.00065
Zn1 0.00449 -0.00337 0.00148
Zn2 0.00598 0.00271 -0.00097
Zn3 -0.00019 0.00022 -0.00195
Zn4 0.00082 0.00543 -0.00773
Mg1 -0.00074 0.00093 0.00123
Mg2 -0.00195 -0.00413 0.00329
Mg3 -0.00036 0.00027 -0.00188
Mg4 -0.00248 -0.00116 -0.00470
Ni1 -0.00716 0.00260 0.00172
Ni2 0.00027 -0.00014 -0.00165
Ni3 0.00002 -0.00633 -0.00814
Ni4 0.00168 0.00035 0.00480
Cs1 0.00006 0.00385 -0.00524
Cs2 -0.00030 0.00154 0.00182
Cs3 0.00027 0.00000 -0.00043
Cs4 -0.00204 -0.00262 0.00231
Cs5 -0.00181 -0.00205 -0.00482
Cs6 0.00074 -0.00017 -0.00277
Cs7 0.00191 -0.00209 0.00019
Cs8 0.00001 0.00015 -0.00125
Cs9 0.00016 -0.00052 0.00005
Cs10 -0.00003 0.00021 -0.00195
Cs11 -0.00107 0.00092 0.00149
Cs12 0.00808 0.00573 0.04510
```

The force constants are Φ(iα, jβ) = −ΔF(jβ)/Δu(iα), with the forces at rest taken off. In the first cell the force on F1 changes by -0.11879 eV/Å along its shift, so its spring that way is 0.11879/0.015 = 7.919 eV/Å² from this one sense. The two senses are averaged, and symmetry supplies the other atoms.

An exact Φ is symmetric, and each row sums to zero over the atoms, since moving the whole crystal costs nothing. The raw one is asymmetric by 0.00047 eV/Å² in root mean square and 0.01 at most, and its sums miss zero by up to 0.00023. Both faults were taken out. That repair, weighted by the masses and applied to a mode's eigenvector, measures the mode's noise, which is taken as no less than the root-mean-square asymmetry divided by the mode's mean mass, weighted by the squared displacements. For the lowest mode its size is 3.7e-05 eV/Å²/amu, which is worth 521.47 × √3.7e-05 = 3.2 cm⁻¹. A mode whose frequency is under its own noise can't be told from zero.

Each site's own block of Φ gives the springs that hold it when all other atoms stand still, and the frequencies at which it would rattle alone:

| Site | Atoms | Principal springs (eV/Å²) | Lone frequencies (cm⁻¹) |
| --- | --- | --- | --- |
| F1 | 1 | 2.44 3.17 9.81 | 187 213 375 |
| F2 | 1 | 2.42 3.17 9.93 | 186 213 377 |
| F3 | 1 | 2.42 3.13 10.14 | 186 212 381 |
| F4 | 1 | 3.58 5.63 9.26 | 226 284 364 |
| F5 | 1 | 3.57 5.66 9.20 | 226 285 363 |
| F6 | 1 | 3.26 5.66 8.66 | 216 285 352 |
| F7 | 1 | 3.58 5.66 9.31 | 226 285 365 |
| F8 | 1 | 3.29 5.34 8.93 | 217 276 358 |
| F9 | 1 | 3.34 5.23 8.96 | 219 274 358 |
| F10 | 1 | 2.44 3.14 10.15 | 187 212 381 |
| F11 | 1 | 2.24 3.10 10.22 | 179 211 383 |
| F12 | 1 | 2.41 3.17 10.07 | 186 213 380 |
| F13 | 1 | 3.24 5.67 8.71 | 215 285 353 |
| F14 | 1 | 3.56 5.77 9.21 | 226 287 363 |
| F15 | 1 | 3.53 5.86 9.18 | 225 290 362 |
| F16 | 1 | 3.05 4.98 8.26 | 209 267 344 |
| F17 | 1 | 3.27 5.38 8.91 | 216 278 357 |
| F18 | 1 | 3.55 5.73 9.20 | 225 286 363 |
| F19 | 1 | 2.75 3.38 10.10 | 198 220 380 |
| F20 | 1 | 2.73 3.38 10.12 | 198 220 381 |
| F21 | 1 | 2.55 3.33 10.38 | 191 218 385 |
| F22 | 1 | 3.59 5.80 9.16 | 227 288 362 |
| F23 | 1 | 3.59 5.80 9.17 | 227 288 362 |
| F24 | 1 | 3.58 5.84 9.18 | 226 289 362 |
| F25 | 1 | 3.31 5.21 8.94 | 218 273 358 |
| F26 | 1 | 3.60 5.60 9.27 | 227 283 364 |
| F27 | 1 | 3.04 4.96 8.38 | 209 266 346 |
| F28 | 1 | 2.25 3.10 10.20 | 180 211 382 |
| F29 | 1 | 2.42 3.14 10.34 | 186 212 385 |
| F30 | 1 | 2.43 3.16 10.13 | 186 213 381 |
| F31 | 1 | 3.54 5.83 9.25 | 225 289 364 |
| F32 | 1 | 3.22 5.73 8.75 | 215 286 354 |
| F33 | 1 | 3.60 5.76 9.16 | 227 287 362 |
| F34 | 1 | 3.27 5.25 9.04 | 216 274 360 |
| F35 | 1 | 3.04 4.91 8.36 | 209 265 346 |
| F36 | 1 | 3.29 5.23 8.91 | 217 274 357 |
| Zn1 | 1 | 9.19 9.27 11.59 | 196 196 220 |
| Zn2 | 1 | 8.88 9.12 18.26 | 192 195 276 |
| Zn3 | 1 | 9.10 9.17 11.49 | 195 195 219 |
| Zn4 | 1 | 9.22 9.29 11.49 | 196 197 219 |
| Mg1 | 1 | 10.02 10.04 12.58 | 335 335 375 |
| Mg2 | 1 | 9.95 9.98 12.45 | 334 334 373 |
| Mg3 | 1 | 10.00 10.07 12.62 | 335 336 376 |
| Mg4 | 1 | 10.13 10.18 12.78 | 337 337 378 |
| Ni1 | 1 | 12.14 12.32 15.16 | 237 239 265 |
| Ni2 | 1 | 13.40 13.50 21.60 | 249 250 316 |
| Ni3 | 1 | 13.45 13.54 21.73 | 250 250 317 |
| Ni4 | 1 | 13.36 13.51 22.07 | 249 250 320 |
| Cs1 | 1 | 2.60 3.39 3.43 | 73 83 84 |
| Cs2 | 1 | 2.07 4.19 4.26 | 65 93 93 |
| Cs3 | 1 | 2.62 3.45 3.49 | 73 84 84 |
| Cs4 | 1 | 2.57 3.41 3.48 | 73 83 84 |
| Cs5 | 1 | 2.08 4.19 4.25 | 65 93 93 |
| Cs6 | 1 | 2.62 3.47 3.53 | 73 84 85 |
| Cs7 | 1 | 2.67 3.54 3.56 | 74 85 85 |
| Cs8 | 1 | 2.01 4.20 4.22 | 64 93 93 |
| Cs9 | 1 | 2.58 3.45 3.48 | 73 84 84 |
| Cs10 | 1 | 2.66 3.41 3.47 | 74 83 84 |
| Cs11 | 1 | 2.01 4.22 4.25 | 64 93 93 |
| Cs12 | 1 | 2.53 3.40 3.41 | 72 83 83 |

#### The modes

Dividing Φ by the square roots of the two masses gives the dynamical matrix, whose eigenvalues are the squared frequencies. Three are the crystal's rigid translations, which leaves 177 optical modes. The matrix was first split by the point group's representations, so that each mode has a label however close two frequencies lie. By symmetry the optical modes are 177A, allowed in both Raman and infrared spectra.

For the highest mode the eigenvalue is 0.8520 eV/Å²/amu, and 521.47 × √0.8520 = 481.3 cm⁻¹. These are transverse frequencies, without the field of a long polar wave. The number of atoms that take part is the inverse of the sum of the squares of their shares of the kinetic energy.

| Mode | cm⁻¹ | THz | Symmetry | Allowed in | Atoms taking part | Kinetic energy and motion |
| --- | --- | --- | --- | --- | --- | --- |
| 1 | 54.3 | 1.63 | A | Raman and infrared | 8.9 | Cs 84% |
| 2 | 55.2 | 1.65 | A | Raman and infrared | 6.8 | Cs 90% |
| 3 | 57.2 | 1.72 | A | Raman and infrared | 6.2 | Cs 99% |
| 4 | 57.4 | 1.72 | A | Raman and infrared | 20.7 | Cs 57%, F 20% |
| 5 | 58.9 | 1.77 | A | Raman and infrared | 14.3 | Cs 74% |
| 6 | 59.9 | 1.79 | A | Raman and infrared | 12.3 | Cs 75% |
| 7 | 60.7 | 1.82 | A | Raman and infrared | 11.1 | Cs 77% |
| 8 | 63.8 | 1.91 | A | Raman and infrared | 10.5 | Cs 93% |
| 9 | 63.9 | 1.92 | A | Raman and infrared | 11.9 | Cs 94% |
| 10 | 65.7 | 1.97 | A | Raman and infrared | 4.1 | Cs 97% |
| 11 | 66.0 | 1.98 | A | Raman and infrared | 4.6 | Cs 97% |
| 12 | 66.9 | 2.01 | A | Raman and infrared | 7.2 | Cs 97% |
| 13 | 68.9 | 2.07 | A | Raman and infrared | 9.3 | Cs 97% |
| 14 | 70.1 | 2.10 | A | Raman and infrared | 6.3 | Cs 93% |
| 15 | 72.1 | 2.16 | A | Raman and infrared | 14.2 | Cs 79% |
| 16 | 72.7 | 2.18 | A | Raman and infrared | 14.1 | Cs 80% |
| 17 | 73.4 | 2.20 | A | Raman and infrared | 14.2 | Cs 82% |
| 18 | 73.9 | 2.21 | A | Raman and infrared | 8.1 | Cs 99% |
| 19 | 74.5 | 2.23 | A | Raman and infrared | 10.1 | Cs 86% |
| 20 | 75.3 | 2.26 | A | Raman and infrared | 8.7 | Cs 87% |
| 21 | 76.1 | 2.28 | A | Raman and infrared | 8.2 | Cs 87% |
| 22 | 77.8 | 2.33 | A | Raman and infrared | 5.9 | Cs 89% |
| 23 | 78.0 | 2.34 | A | Raman and infrared | 11.4 | Cs 85% |
| 24 | 79.5 | 2.38 | A | Raman and infrared | 5.9 | Cs 88% |
| 25 | 80.0 | 2.40 | A | Raman and infrared | 6.6 | Cs 88% |
| 26 | 80.9 | 2.42 | A | Raman and infrared | 8.4 | Cs 97% |
| 27 | 81.0 | 2.43 | A | Raman and infrared | 8.4 | Cs 97% |
| 28 | 84.6 | 2.54 | A | Raman and infrared | 10.7 | Cs 88% |
| 29 | 84.9 | 2.54 | A | Raman and infrared | 9.9 | Cs 92% |
| 30 | 86.2 | 2.58 | A | Raman and infrared | 11.6 | Cs 96% |
| 31 | 88.3 | 2.65 | A | Raman and infrared | 14.6 | Cs 61%, F 17%, Zn 15% |
| 32 | 89.9 | 2.69 | A | Raman and infrared | 15.8 | Cs 65%, F 18% |
| 33 | 90.1 | 2.70 | A | Raman and infrared | 14.3 | Cs 76% |
| 34 | 92.5 | 2.77 | A | Raman and infrared | 23.4 | Cs 46%, F 29% |
| 35 | 97.1 | 2.91 | A | Raman and infrared | 24.9 | Cs 48%, F 24%, Zn 16% |
| 36 | 98.7 | 2.96 | A | Raman and infrared | 10.6 | Cs 96% |
| 37 | 100.0 | 3.00 | A | Raman and infrared | 28.3 | F 36%, Cs 31%, Ni 17% |
| 38 | 109.5 | 3.28 | A | Raman and infrared | 6.7 | Zn 41%, F 35%, Cs 21% |
| 39 | 111.3 | 3.34 | A | Raman and infrared | 8.6 | Zn 38%, F 33%, Cs 23% |
| 40 | 112.4 | 3.37 | A | Raman and infrared | 23.8 | Cs 35%, F 29%, Zn 22% |
| 41 | 114.2 | 3.42 | A | Raman and infrared | 12.6 | F 35%, Cs 31%, Ni 27% |
| 42 | 114.4 | 3.43 | A | Raman and infrared | 14.0 | F 37%, Cs 29%, Ni 27% |
| 43 | 115.6 | 3.47 | A | Raman and infrared | 18.5 | F 35%, Cs 31%, Ni 28% |
| 44 | 116.7 | 3.50 | A | Raman and infrared | 18.7 | F 36%, Ni 29%, Cs 26% |
| 45 | 118.0 | 3.54 | A | Raman and infrared | 18.2 | F 43%, Ni 34% |
| 46 | 118.0 | 3.54 | A | Raman and infrared | 23.7 | F 37%, Cs 29%, Ni 18% |
| 47 | 119.1 | 3.57 | A | Raman and infrared | 18.3 | F 47%, Zn 28% |
| 48 | 120.2 | 3.60 | A | Raman and infrared | 22.5 | F 42%, Zn 25%, Ni 17% |
| 49 | 121.6 | 3.64 | A | Raman and infrared | 12.5 | F 41%, Ni 37% |
| 50 | 123.6 | 3.71 | A | Raman and infrared | 21.7 | F 47%, Zn 25%, Cs 18% |
| 51 | 134.2 | 4.02 | A | Raman and infrared | 16.5 | F 48%, Zn 37% |
| 52 | 139.8 | 4.19 | A | Raman and infrared | 27.1 | F 69% |
| 53 | 141.7 | 4.25 | A | Raman and infrared | 19.5 | F 63%, Zn 24% |
| 54 | 142.0 | 4.26 | A | Raman and infrared | 17.9 | F 88% |
| 55 | 143.3 | 4.30 | A | Raman and infrared | 18.6 | F 90% |
| 56 | 144.6 | 4.33 | A | Raman and infrared | 23.3 | F 91% |
| 57 | 146.3 | 4.39 | A | Raman and infrared | 19.8 | F 84% |
| 58 | 148.9 | 4.47 | A | Raman and infrared | 14.3 | F 97% |
| 59 | 155.9 | 4.68 | A | Raman and infrared | 8.5 | F 82% |
| 60 | 158.1 | 4.74 | A | Raman and infrared | 21.6 | F 70% |
| 61 | 159.8 | 4.79 | A | Raman and infrared | 22.0 | F 74% |
| 62 | 160.9 | 4.82 | A | Raman and infrared | 28.2 | F 76%, Zn 15% |
| 63 | 162.0 | 4.86 | A | Raman and infrared | 23.0 | F 71%, Zn 22% |
| 64 | 162.6 | 4.88 | A | Raman and infrared | 18.4 | F 77% |
| 65 | 163.7 | 4.91 | A | Raman and infrared | 20.2 | F 81% |
| 66 | 165.5 | 4.96 | A | Raman and infrared | 20.0 | F 77% |
| 67 | 167.6 | 5.02 | A | Raman and infrared | 15.5 | F 87% |
| 68 | 170.5 | 5.11 | A | Raman and infrared | 23.8 | F 91% |
| 69 | 171.2 | 5.13 | A | Raman and infrared | 21.5 | F 91% |
| 70 | 173.2 | 5.19 | A | Raman and infrared | 25.1 | F 81% |
| 71 | 175.3 | 5.26 | A | Raman and infrared | 20.7 | F 76% |
| 72 | 176.7 | 5.30 | A | Raman and infrared | 26.2 | F 79% |
| 73 | 179.8 | 5.39 | A | Raman and infrared | 30.6 | F 80% |
| 74 | 181.3 | 5.44 | A | Raman and infrared | 31.6 | F 76% |
| 75 | 183.5 | 5.50 | A | Raman and infrared | 28.9 | F 76% |
| 76 | 187.6 | 5.63 | A | Raman and infrared | 24.8 | F 75% |
| 77 | 191.1 | 5.73 | A | Raman and infrared | 12.9 | F 75% |
| 78 | 191.8 | 5.75 | A | Raman and infrared | 13.3 | F 82% |
| 79 | 194.6 | 5.83 | A | Raman and infrared | 23.4 | F 99% |
| 80 | 200.6 | 6.01 | A | Raman and infrared | 24.4 | F 76% |
| 81 | 203.2 | 6.09 | A | Raman and infrared | 17.7 | F 86% |
| 82 | 204.5 | 6.13 | A | Raman and infrared | 19.6 | F 87% |
| 83 | 206.5 | 6.19 | A | Raman and infrared | 17.9 | F 75%, Zn 16% |
| 84 | 207.5 | 6.22 | A | Raman and infrared | 10.4 | F 91% |
| 85 | 208.7 | 6.26 | A | Raman and infrared | 17.8 | F 72%, Zn 19% |
| 86 | 211.8 | 6.35 | A | Raman and infrared | 19.0 | F 86% |
| 87 | 213.8 | 6.41 | A | Raman and infrared | 24.0 | F 72%, Zn 19% |
| 88 | 214.5 | 6.43 | A | Raman and infrared | 18.1 | F 87% |
| 89 | 215.3 | 6.45 | A | Raman and infrared | 20.9 | F 75%, Zn 18% |
| 90 | 217.6 | 6.52 | A | Raman and infrared | 19.7 | F 81% |
| 91 | 219.8 | 6.59 | A | Raman and infrared | 20.1 | F 84% |
| 92 | 221.2 | 6.63 | A | Raman and infrared | 24.0 | F 83% |
| 93 | 222.3 | 6.66 | A | Raman and infrared | 27.5 | F 72%, Zn 16% |
| 94 | 226.8 | 6.80 | A | Raman and infrared | 17.6 | F 83% |
| 95 | 230.0 | 6.90 | A | Raman and infrared | 23.0 | F 83% |
| 96 | 234.5 | 7.03 | A | Raman and infrared | 19.4 | F 78% |
| 97 | 237.7 | 7.13 | A | Raman and infrared | 22.7 | F 81% |
| 98 | 239.9 | 7.19 | A | Raman and infrared | 8.4 | F 83% |
| 99 | 243.8 | 7.31 | A | Raman and infrared | 11.6 | F 89% |
| 100 | 248.4 | 7.45 | A | Raman and infrared | 17.5 | F 88% |
| 101 | 248.9 | 7.46 | A | Raman and infrared | 19.1 | F 79% |
| 102 | 249.9 | 7.49 | A | Raman and infrared | 24.8 | F 76% |
| 103 | 252.1 | 7.56 | A | Raman and infrared | 19.0 | F 66%, Ni 18% |
| 104 | 253.4 | 7.60 | A | Raman and infrared | 14.9 | F 91% |
| 105 | 255.1 | 7.65 | A | Raman and infrared | 18.8 | F 76% |
| 106 | 256.6 | 7.69 | A | Raman and infrared | 23.4 | F 82% |
| 107 | 258.8 | 7.76 | A | Raman and infrared | 22.1 | F 84% |
| 108 | 262.2 | 7.86 | A | Raman and infrared | 28.2 | F 86% |
| 109 | 262.7 | 7.88 | A | Raman and infrared | 13.4 | F 83% |
| 110 | 266.5 | 7.99 | A | Raman and infrared | 20.7 | F 87% |
| 111 | 268.4 | 8.05 | A | Raman and infrared | 18.0 | F 85% |
| 112 | 270.4 | 8.11 | A | Raman and infrared | 22.1 | F 89% |
| 113 | 271.5 | 8.14 | A | Raman and infrared | 26.0 | F 84% |
| 114 | 273.5 | 8.20 | A | Raman and infrared | 8.3 | F 94% |
| 115 | 274.4 | 8.23 | A | Raman and infrared | 18.5 | F 86% |
| 116 | 275.4 | 8.26 | A | Raman and infrared | 17.2 | F 91% |
| 117 | 277.6 | 8.32 | A | Raman and infrared | 18.5 | F 92% |
| 118 | 280.5 | 8.41 | A | Raman and infrared | 21.5 | F 91% |
| 119 | 282.1 | 8.46 | A | Raman and infrared | 17.1 | F 92% |
| 120 | 286.7 | 8.59 | A | Raman and infrared | 14.7 | F 92% |
| 121 | 287.3 | 8.61 | A | Raman and infrared | 12.1 | F 88% |
| 122 | 291.2 | 8.73 | A | Raman and infrared | 20.2 | F 92% |
| 123 | 293.4 | 8.79 | A | Raman and infrared | 22.4 | F 81% |
| 124 | 299.0 | 8.96 | A | Raman and infrared | 18.4 | F 71%, Mg 24% |
| 125 | 300.6 | 9.01 | A | Raman and infrared | 14.0 | F 70%, Mg 26% |
| 126 | 302.4 | 9.07 | A | Raman and infrared | 24.7 | F 72%, Mg 21% |
| 127 | 304.5 | 9.13 | A | Raman and infrared | 20.4 | F 71%, Mg 21% |
| 128 | 306.7 | 9.19 | A | Raman and infrared | 26.9 | F 71%, Mg 21% |
| 129 | 307.5 | 9.22 | A | Raman and infrared | 15.9 | F 74%, Zn 16% |
| 130 | 312.2 | 9.36 | A | Raman and infrared | 16.0 | F 80%, Mg 17% |
| 131 | 314.0 | 9.41 | A | Raman and infrared | 30.3 | F 77% |
| 132 | 314.5 | 9.43 | A | Raman and infrared | 19.5 | F 79% |
| 133 | 321.9 | 9.65 | A | Raman and infrared | 29.5 | F 77% |
| 134 | 328.3 | 9.84 | A | Raman and infrared | 12.6 | F 83% |
| 135 | 331.3 | 9.93 | A | Raman and infrared | 10.3 | F 81% |
| 136 | 332.3 | 9.96 | A | Raman and infrared | 22.6 | F 78% |
| 137 | 333.9 | 10.01 | A | Raman and infrared | 14.1 | F 75%, Ni 19% |
| 138 | 336.4 | 10.09 | A | Raman and infrared | 27.1 | F 73%, Ni 16% |
| 139 | 340.2 | 10.20 | A | Raman and infrared | 17.6 | F 82% |
| 140 | 341.6 | 10.24 | A | Raman and infrared | 10.8 | F 83% |
| 141 | 349.5 | 10.48 | A | Raman and infrared | 18.4 | F 78% |
| 142 | 351.3 | 10.53 | A | Raman and infrared | 17.9 | F 79% |
| 143 | 356.0 | 10.67 | A | Raman and infrared | 18.8 | F 72%, Mg 20% |
| 144 | 359.6 | 10.78 | A | Raman and infrared | 10.4 | F 77% |
| 145 | 361.4 | 10.84 | A | Raman and infrared | 20.0 | F 69% |
| 146 | 365.8 | 10.97 | A | Raman and infrared | 13.8 | F 67%, Ni 15%; stretches Ni–F |
| 147 | 367.0 | 11.00 | A | Raman and infrared | 10.4 | F 53%, Mg 33%; stretches Mg–F and Ni–F |
| 148 | 374.4 | 11.22 | A | Raman and infrared | 16.7 | F 64%, Mg 25% |
| 149 | 378.7 | 11.35 | A | Raman and infrared | 17.4 | F 76%, Ni 17%; stretches Ni–F |
| 150 | 381.3 | 11.43 | A | Raman and infrared | 24.6 | F 76%, Ni 19%; stretches Ni–F |
| 151 | 383.8 | 11.51 | A | Raman and infrared | 22.1 | F 74%, Ni 17%; stretches Ni–F |
| 152 | 386.1 | 11.58 | A | Raman and infrared | 20.7 | F 74%; stretches Mg–F and Ni–F |
| 153 | 390.2 | 11.70 | A | Raman and infrared | 15.8 | F 75%; stretches Ni–F and Mg–F |
| 154 | 397.1 | 11.91 | A | Raman and infrared | 15.0 | F 54%, Mg 34%; stretches Mg–F and Ni–F |
| 155 | 400.8 | 12.02 | A | Raman and infrared | 16.4 | F 58%, Mg 28%; stretches Mg–F and Ni–F |
| 156 | 401.3 | 12.03 | A | Raman and infrared | 25.3 | F 69%, Ni 15%; stretches Ni–F and Mg–F |
| 157 | 404.8 | 12.13 | A | Raman and infrared | 15.5 | F 57%, Mg 33%; stretches Mg–F |
| 158 | 407.2 | 12.21 | A | Raman and infrared | 16.5 | F 60%, Mg 30%; stretches Mg–F |
| 159 | 414.4 | 12.42 | A | Raman and infrared | 18.1 | F 73%, Mg 16%; stretches Mg–F |
| 160 | 419.9 | 12.59 | A | Raman and infrared | 18.0 | F 61%, Mg 29%; stretches Mg–F |
| 161 | 421.9 | 12.65 | A | Raman and infrared | 18.3 | F 80% |
| 162 | 424.0 | 12.71 | A | Raman and infrared | 21.5 | F 89% |
| 163 | 427.0 | 12.80 | A | Raman and infrared | 9.1 | F 50%, Mg 45%; stretches Mg–F |
| 164 | 428.0 | 12.83 | A | Raman and infrared | 7.1 | F 80% |
| 165 | 428.8 | 12.86 | A | Raman and infrared | 23.4 | F 72%, Mg 19% |
| 166 | 437.3 | 13.11 | A | Raman and infrared | 21.9 | F 79% |
| 167 | 439.0 | 13.16 | A | Raman and infrared | 21.5 | F 84%; stretches Ni–F and Mg–F |
| 168 | 442.4 | 13.26 | A | Raman and infrared | 11.7 | F 86%; stretches Ni–F |
| 169 | 444.7 | 13.33 | A | Raman and infrared | 15.5 | F 89%; stretches Ni–F |
| 170 | 446.9 | 13.40 | A | Raman and infrared | 15.2 | F 76%, Mg 16%; stretches Ni–F and Mg–F |
| 171 | 450.8 | 13.52 | A | Raman and infrared | 23.6 | F 76%, Mg 16%; stretches Ni–F and Mg–F |
| 172 | 452.9 | 13.58 | A | Raman and infrared | 18.4 | F 73%, Mg 18%; stretches Mg–F and Ni–F |
| 173 | 455.9 | 13.67 | A | Raman and infrared | 23.6 | F 67%, Mg 24%; stretches Mg–F and Ni–F |
| 174 | 464.8 | 13.93 | A | Raman and infrared | 19.9 | F 73%, Mg 20%; stretches Mg–F |
| 175 | 467.0 | 14.00 | A | Raman and infrared | 20.3 | F 66%, Mg 22%; stretches Mg–F |
| 176 | 475.6 | 14.26 | A | Raman and infrared | 23.0 | F 67%, Mg 22%; stretches Mg–F |
| 177 | 481.3 | 14.43 | A | Raman and infrared | 24.0 | F 67%, Mg 20%; stretches Mg–F |

The eigenvectors of the lowest and highest modes follow, weighted by mass and of unit length, with one partner of any degenerate set:

| Atom | 54 cm⁻¹ (A) | 55 cm⁻¹ (A) | 57 cm⁻¹ (A) | 476 cm⁻¹ (A) | 481 cm⁻¹ (A) |
| --- | --- | --- | --- | --- | --- |
| F1 | 0.024 0.000 -0.001 | 0.063 0.008 0.012 | 0.009 0.004 0.000 | -0.237 -0.101 0.139 | 0.156 0.034 -0.081 |
| F2 | 0.031 0.021 0.003 | -0.001 -0.007 0.003 | -0.002 0.004 -0.004 | -0.084 -0.136 -0.243 | 0.064 0.060 0.169 |
| F3 | 0.035 0.022 0.000 | 0.015 0.011 0.003 | 0.025 -0.001 0.009 | -0.053 0.197 -0.037 | 0.072 -0.191 0.045 |
| F4 | 0.024 0.009 0.004 | -0.028 -0.018 0.025 | -0.017 -0.004 -0.001 | 0.009 -0.056 0.066 | -0.012 0.025 -0.055 |
| F5 | 0.030 0.003 -0.011 | 0.056 0.017 -0.006 | 0.000 0.006 -0.010 | 0.070 -0.078 -0.042 | -0.033 0.023 0.019 |
| F6 | -0.076 -0.026 0.017 | 0.003 0.002 -0.008 | -0.017 -0.008 -0.003 | -0.017 0.102 -0.015 | -0.034 0.047 -0.018 |
| F7 | -0.019 -0.012 -0.011 | -0.019 -0.011 0.029 | 0.004 -0.010 0.004 | 0.013 -0.060 0.084 | -0.023 0.033 -0.074 |
| F8 | 0.012 0.002 -0.013 | 0.059 0.016 -0.004 | 0.022 0.005 0.003 | 0.093 -0.024 0.057 | -0.072 0.015 -0.028 |
| F9 | 0.043 0.022 0.001 | -0.027 -0.007 -0.002 | 0.012 -0.002 0.010 | -0.019 0.110 -0.016 | -0.092 0.013 -0.035 |
| F10 | 0.052 0.016 0.009 | -0.019 -0.001 -0.006 | 0.002 0.004 0.001 | 0.156 0.079 -0.088 | 0.219 0.065 -0.112 |
| F11 | -0.019 0.000 0.000 | -0.035 -0.013 -0.012 | -0.002 -0.002 0.001 | 0.063 0.111 0.181 | 0.074 0.098 0.221 |
| F12 | 0.023 0.014 0.002 | -0.029 -0.019 -0.001 | -0.024 0.006 -0.009 | 0.018 -0.085 0.008 | 0.076 -0.217 0.055 |
| F13 | -0.048 -0.029 0.032 | -0.023 -0.001 -0.024 | 0.010 -0.009 0.007 | -0.044 0.018 -0.016 | -0.050 0.006 0.000 |
| F14 | 0.045 0.023 -0.009 | -0.024 -0.006 0.002 | 0.008 0.002 0.008 | -0.050 0.078 0.057 | -0.047 0.052 0.046 |
| F15 | 0.018 0.001 -0.006 | 0.055 0.017 -0.003 | 0.018 0.004 0.000 | 0.032 -0.042 0.026 | -0.039 -0.061 -0.013 |
| F16 | -0.028 -0.026 0.038 | 0.034 0.011 -0.004 | -0.008 0.000 0.000 | -0.049 0.018 -0.017 | -0.065 0.010 -0.018 |
| F17 | 0.053 0.022 -0.006 | -0.004 -0.008 0.004 | -0.009 0.004 -0.004 | -0.056 0.024 -0.023 | -0.097 0.034 -0.024 |
| F18 | -0.003 -0.007 -0.005 | -0.042 -0.013 0.014 | -0.020 -0.007 -0.005 | 0.016 -0.060 0.009 | -0.072 -0.084 -0.020 |
| F19 | -0.001 -0.002 -0.006 | -0.050 -0.010 -0.006 | -0.012 -0.002 -0.004 | -0.132 -0.078 0.053 | 0.148 0.024 -0.058 |
| F20 | -0.011 -0.018 -0.012 | 0.013 0.003 0.006 | -0.001 0.000 -0.002 | -0.061 -0.093 -0.124 | 0.062 0.037 0.129 |
| F21 | -0.031 -0.016 -0.004 | -0.024 -0.009 -0.002 | 0.017 -0.008 0.009 | 0.011 -0.049 0.006 | 0.067 -0.174 0.044 |
| F22 | -0.005 -0.004 -0.019 | 0.043 0.017 -0.012 | -0.005 0.005 -0.010 | -0.006 -0.078 0.132 | -0.002 0.020 -0.050 |
| F23 | -0.006 -0.006 -0.001 | -0.046 -0.013 0.017 | -0.019 -0.007 -0.005 | 0.060 -0.086 -0.077 | -0.047 0.036 0.039 |
| F24 | 0.046 0.022 -0.003 | -0.012 -0.005 -0.004 | -0.007 0.004 -0.001 | -0.012 0.076 -0.013 | -0.042 -0.044 -0.013 |
| F25 | 0.043 0.017 -0.008 | 0.020 0.014 -0.016 | 0.019 0.007 -0.003 | 0.094 -0.034 0.048 | -0.067 0.017 -0.039 |
| F26 | 0.006 -0.004 -0.007 | -0.053 -0.012 0.016 | -0.002 -0.009 0.005 | 0.072 -0.083 -0.064 | -0.068 0.045 0.037 |
| F27 | -0.073 -0.025 0.014 | 0.015 0.005 -0.011 | 0.019 -0.007 0.010 | -0.025 0.077 -0.018 | -0.053 0.038 -0.028 |
| F28 | -0.077 -0.006 -0.011 | 0.007 0.001 -0.001 | 0.003 -0.001 0.001 | 0.170 0.081 -0.099 | 0.191 0.062 -0.109 |
| F29 | 0.002 0.008 0.004 | 0.018 0.016 0.005 | 0.006 0.005 0.006 | 0.054 0.095 0.152 | 0.077 0.086 0.197 |
| F30 | -0.016 -0.011 -0.003 | 0.038 0.016 0.003 | -0.013 0.011 -0.009 | 0.011 -0.067 0.017 | 0.066 -0.183 0.039 |
| F31 | 0.032 0.021 -0.015 | 0.009 0.001 0.008 | 0.017 0.003 0.007 | 0.008 0.063 -0.086 | 0.001 0.042 -0.075 |
| F32 | -0.071 -0.024 0.023 | 0.022 -0.002 -0.014 | 0.018 -0.008 0.007 | -0.040 0.016 -0.023 | -0.037 0.002 -0.036 |
| F33 | 0.003 0.000 -0.009 | -0.045 -0.015 0.014 | -0.005 -0.006 0.000 | 0.009 -0.075 0.002 | -0.051 -0.081 -0.011 |
| F34 | 0.015 0.017 -0.019 | -0.036 -0.014 -0.002 | -0.019 0.000 -0.002 | -0.055 0.030 -0.035 | -0.081 0.035 -0.054 |
| F35 | -0.080 -0.022 0.020 | -0.002 0.004 -0.011 | -0.017 -0.002 -0.006 | -0.051 0.024 -0.020 | -0.054 0.011 -0.034 |
| F36 | 0.031 0.007 -0.014 | 0.056 0.016 0.004 | -0.004 0.010 -0.010 | 0.058 -0.112 0.036 | -0.076 -0.006 -0.032 |
| Zn1 | 0.068 0.041 -0.024 | -0.053 -0.039 -0.016 | -0.015 0.018 -0.005 | -0.018 -0.054 -0.008 | -0.039 -0.003 -0.022 |
| Zn2 | -0.148 -0.071 0.085 | 0.022 0.008 -0.036 | 0.001 -0.016 0.006 | 0.036 -0.053 0.017 | 0.065 -0.024 0.029 |
| Zn3 | 0.063 0.040 0.000 | 0.084 0.033 -0.018 | 0.026 -0.002 -0.003 | 0.023 0.040 0.000 | -0.028 0.016 -0.013 |
| Zn4 | -0.101 -0.033 0.034 | 0.037 0.031 0.008 | -0.001 0.024 0.002 | -0.019 -0.049 0.003 | -0.033 -0.007 -0.007 |
| Mg1 | 0.014 0.012 0.008 | -0.044 -0.026 0.016 | -0.017 0.006 -0.004 | 0.112 0.200 0.111 | -0.193 0.091 -0.110 |
| Mg2 | -0.013 -0.019 -0.014 | -0.037 -0.014 0.019 | -0.004 -0.016 0.003 | 0.087 0.157 0.038 | -0.151 0.076 -0.067 |
| Mg3 | 0.009 -0.011 -0.019 | 0.058 0.021 -0.006 | 0.003 0.016 -0.008 | 0.160 0.172 -0.035 | -0.181 0.076 -0.056 |
| Mg4 | 0.047 0.030 -0.009 | -0.004 0.010 0.010 | 0.011 -0.004 0.008 | -0.088 -0.245 -0.012 | -0.248 0.024 -0.091 |
| Ni1 | -0.106 -0.038 0.023 | -0.013 -0.010 -0.027 | 0.010 -0.021 0.007 | -0.032 -0.073 -0.007 | -0.055 -0.011 -0.026 |
| Ni2 | 0.043 0.010 -0.028 | 0.098 0.036 -0.024 | 0.017 0.013 -0.012 | -0.123 0.112 -0.082 | 0.141 -0.016 0.065 |
| Ni3 | 0.080 0.046 -0.028 | -0.032 -0.016 0.004 | 0.001 0.005 0.007 | 0.060 -0.111 0.037 | 0.180 -0.054 0.078 |
| Ni4 | 0.002 -0.007 -0.009 | -0.081 -0.029 0.054 | -0.020 -0.018 0.002 | -0.110 0.135 -0.032 | 0.196 -0.021 0.075 |
| Cs1 | 0.276 0.055 -0.017 | -0.005 -0.010 0.010 | 0.159 0.014 0.049 | 0.004 0.008 0.002 | 0.005 0.001 0.001 |
| Cs2 | -0.400 0.056 -0.146 | -0.204 0.031 -0.069 | -0.449 0.053 -0.186 | 0.001 -0.005 0.000 | -0.007 0.001 -0.004 |
| Cs3 | -0.161 -0.063 -0.024 | 0.158 0.025 0.030 | -0.131 -0.019 -0.076 | 0.000 0.011 -0.006 | 0.009 -0.001 0.003 |
| Cs4 | -0.012 0.007 0.014 | -0.264 -0.024 -0.014 | -0.211 -0.021 -0.057 | -0.003 -0.012 -0.001 | 0.003 -0.002 0.003 |
| Cs5 | -0.274 0.033 -0.104 | 0.353 -0.051 0.122 | 0.453 -0.058 0.186 | -0.001 -0.006 -0.004 | -0.008 0.001 0.000 |
| Cs6 | 0.094 0.027 0.014 | 0.172 0.017 -0.019 | 0.207 0.023 0.067 | -0.001 -0.014 0.000 | 0.009 -0.003 0.005 |
| Cs7 | -0.197 -0.068 -0.018 | 0.006 0.003 0.017 | 0.130 -0.010 0.053 | 0.000 0.011 -0.002 | 0.007 -0.002 0.004 |
| Cs8 | 0.440 -0.047 0.149 | 0.351 -0.050 0.124 | -0.342 0.055 -0.144 | 0.005 0.011 0.001 | -0.007 0.002 -0.002 |
| Cs9 | 0.266 0.049 -0.010 | -0.079 -0.014 0.033 | -0.178 0.005 -0.062 | -0.002 0.016 0.003 | 0.009 0.000 0.004 |
| Cs10 | -0.057 -0.008 0.032 | 0.252 0.031 -0.009 | -0.088 0.003 -0.046 | -0.005 -0.008 0.000 | 0.005 -0.003 0.001 |
| Cs11 | 0.256 -0.020 0.083 | -0.512 0.065 -0.178 | 0.336 -0.035 0.141 | -0.003 -0.007 0.003 | -0.006 0.000 -0.006 |
| Cs12 | -0.186 -0.020 0.013 | -0.262 -0.027 -0.033 | 0.101 -0.013 0.074 | -0.002 -0.012 0.001 | 0.006 -0.003 0.001 |

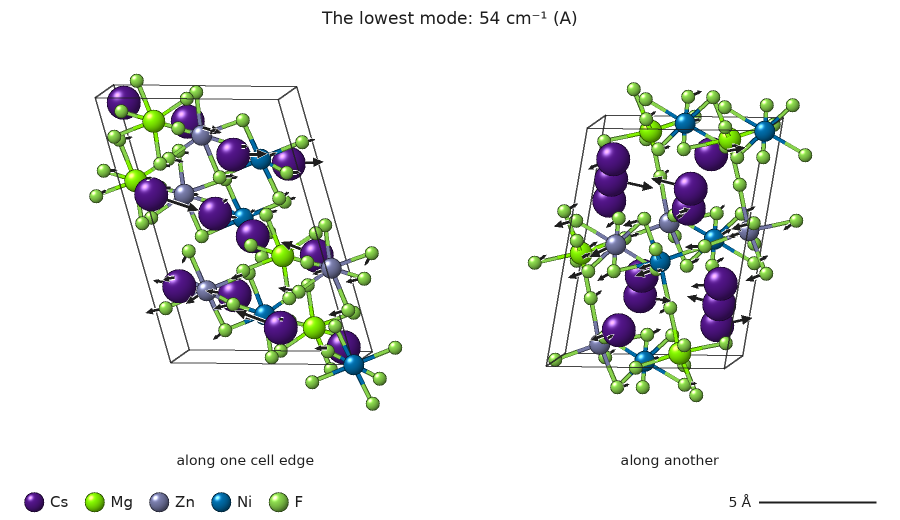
The lowest mode of ordering F1-200 (P1), at 54 cm⁻¹ (A). Its kinetic energy and motion: Cs 84%. The arrows give the atoms' displacements, much enlarged and seen along two edges of the cell. Those under 15% of the largest are left out.

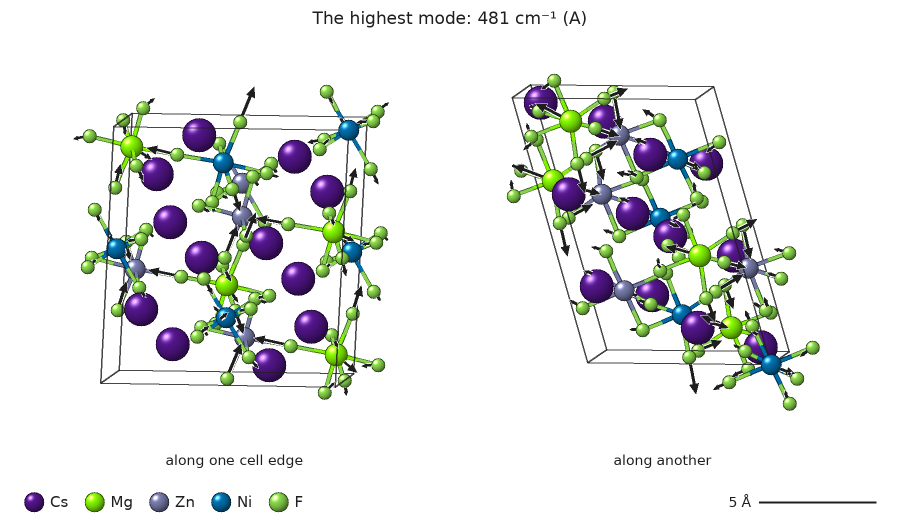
The highest mode of ordering F1-200 (P1), at 481 cm⁻¹ (A). Its kinetic energy and motion: F 67%, Mg 20%; stretches Mg–F. The arrows give the atoms' displacements, much enlarged and seen along two edges of the cell. Those under 15% of the largest are left out.

#### Convergence and error bars

To test the settings, a mode was frozen in, by 0.03 Å for the atom that moves most, in both senses. The table has its normal coordinate Q in Å √amu, and the returned forces projected on it, in eV/(Å √amu). The frequency is 521.47 times the root of (F₋ − F₊)/2Q.

| Mode | k-mesh | Cutoff (eV) | Q | F₊ | F₋ | cm⁻¹ |
| --- | --- | --- | --- | --- | --- | --- |
| 90 cm⁻¹ (A) | 3×3×2 | 500 | 0.91163 | -0.027120 | 0.027119 | 89.94 |
| 90 cm⁻¹ (A) | 5×4×3 | 500 | 0.91163 | -0.027120 | 0.027119 | 89.94 |
| 90 cm⁻¹ (A) | 3×3×2 | 650 | 0.91163 | -0.027173 | 0.027209 | 90.06 |
| 481 cm⁻¹ (A) | 3×3×2 | 500 | 0.51391 | -0.434982 | 0.442874 | 481.93 |
| 481 cm⁻¹ (A) | 5×4×3 | 500 | 0.51391 | -0.434981 | 0.442874 | 481.93 |
| 481 cm⁻¹ (A) | 3×3×2 | 650 | 0.51391 | -0.434840 | 0.442245 | 481.72 |

So the mode at 90 cm⁻¹ (A) moves by 0.00 for the finer mesh, 0.12 for the higher cutoff, 0.05 for freezing the mode in place of single atoms and 0.05 for the noise in the force constants, which add in quadrature to ±0.2 cm⁻¹.

So the mode at 481 cm⁻¹ (A) moves by 0.00 for the finer mesh, 0.21 for the higher cutoff, 0.60 for freezing the mode in place of single atoms and 0.06 for the noise in the force constants, which add in quadrature to ±0.7 cm⁻¹.

The error bars are numerical, and rounded up. They leave out the functional's own error, which is usually the larger, and all effects of temperature.

#### Against the learned potential

The search kept no frequencies for this cell, so they can't be compared.

```
Our DFT code, r²SCAN+rVV10+U with spin, the search for a lower electronic state: 30 atoms (C2/m at rest), 3×3×2 k-points, 500 eV, 6 s on one NVIDIA GB200 GPU
Our DFT code, r²SCAN+rVV10+U with spin, a relaxation of the cell and the atoms: 30 atoms (C2/m at rest), 4×3×3 k-points, 500 eV, 29 s on one NVIDIA GB200 GPU
Our DFT code, r²SCAN+rVV10+U with spin, the forces and stress at rest: 30 atoms (C2/m at rest), 4×3×3 k-points, 500 eV, 7 s on one NVIDIA GB200 GPU
Our DFT code, r²SCAN+rVV10+U with spin, the forces of a displaced cell: 30 atoms (C2/m at rest), 4×3×3 k-points, 500 eV, 7 s (median of 54 runs) on one NVIDIA GB200 GPU
Our DFT code, r²SCAN+rVV10+U with spin, the forces of a frozen mode: 30 atoms (C2/m at rest), 4×3×3 k-points, 500 eV, 7 s (median of 4 runs) on one NVIDIA GB200 GPU
Our DFT code, r²SCAN+rVV10+U with spin, the forces of a frozen mode: 30 atoms (C2/m at rest), 6×5×4 k-points, 500 eV, 14 s (median of 4 runs) on one NVIDIA GB200 GPU
Our DFT code, r²SCAN+rVV10+U with spin, the forces of a frozen mode: 30 atoms (C2/m at rest), 4×3×3 k-points, 650 eV, 9 s (median of 4 runs) on one NVIDIA GB200 GPU
Our DFT code, r²SCAN+rVV10+U with spin, the search for a lower electronic state: 30 atoms (P2_1/m at rest), 3×2×2 k-points, 500 eV, 12 s on one NVIDIA GB200 GPU
Our DFT code, r²SCAN+rVV10+U with spin, a relaxation of the cell and the atoms: 30 atoms (P2_1/m at rest), 4×3×3 k-points, 500 eV, 19 s on one NVIDIA GB200 GPU
Our DFT code, r²SCAN+rVV10+U with spin, the forces and stress at rest: 30 atoms (P2_1/m at rest), 4×3×3 k-points, 500 eV, 6 s on one NVIDIA GB200 GPU
Our DFT code, r²SCAN+rVV10+U with spin, the forces of a displaced cell: 30 atoms (P2_1/m at rest), 4×3×3 k-points, 500 eV, 7 s (median of 54 runs) on one NVIDIA GB200 GPU
Our DFT code, r²SCAN+rVV10+U with spin, the forces of a frozen mode: 30 atoms (P2_1/m at rest), 4×3×3 k-points, 500 eV, 6 s (median of 4 runs) on one NVIDIA GB200 GPU
Our DFT code, r²SCAN+rVV10+U with spin, the forces of a frozen mode: 30 atoms (P2_1/m at rest), 6×5×4 k-points, 500 eV, 12 s (median of 4 runs) on one NVIDIA GB200 GPU
Our DFT code, r²SCAN+rVV10+U with spin, the forces of a frozen mode: 30 atoms (P2_1/m at rest), 4×3×3 k-points, 650 eV, 8 s (median of 4 runs) on one NVIDIA GB200 GPU
Our DFT code, r²SCAN+rVV10+U with spin, the search for a lower electronic state: 60 atoms (P1 at rest), 2×2×2 k-points, 500 eV, 34 s on one NVIDIA GB200 GPU
Our DFT code, r²SCAN+rVV10+U with spin, a relaxation of the cell and the atoms: 60 atoms (P1 at rest), 3×3×2 k-points, 500 eV, 55 s on one NVIDIA GB200 GPU
Our DFT code, r²SCAN+rVV10+U with spin, the forces and stress at rest: 60 atoms (P1 at rest), 3×3×2 k-points, 500 eV, 12 s on one NVIDIA GB200 GPU
Our DFT code, r²SCAN+rVV10+U with spin, the forces of a displaced cell: 60 atoms (P1 at rest), 3×3×2 k-points, 500 eV, 11 s (median of 360 runs) on one NVIDIA GB200 GPU
Our DFT code, r²SCAN+rVV10+U with spin, the forces of a frozen mode: 60 atoms (P1 at rest), 3×3×2 k-points, 500 eV, 13 s (median of 4 runs) on one NVIDIA GB200 GPU
Our DFT code, r²SCAN+rVV10+U with spin, the forces of a frozen mode: 60 atoms (P1 at rest), 5×4×3 k-points, 500 eV, 29 s (median of 4 runs) on one NVIDIA GB200 GPU
Our DFT code, r²SCAN+rVV10+U with spin, the forces of a frozen mode: 60 atoms (P1 at rest), 3×3×2 k-points, 650 eV, 19 s (median of 4 runs) on one NVIDIA GB200 GPU
```

### Limits

Only Γ was calculated, so these modes say nothing of distortions that enlarge the cell. They are harmonic, at 0 K.

## Permittivity and Born charges: polymorph F1 of Cs3MgZnNiF9

Polymorph F1 of Cs3MgZnNiF9 has several orderings, and each that is calculated stands for those nearest to it. At 300 K, ordering F1-8 (C2/m) stands for 67%, ordering S5 (P2_1/m) stands for 17% and ordering F1-200 (P1) stands for 12% of the polymorph. Orderings that stand for the other 4% weren't taken further.

### Ordering F1-8 (C2/m)

#### The electrons' response

A steady field polarises the electrons while the nuclei stay where they are. Density-functional perturbation theory gives that response, local fields included, here in HSE06 in our DFT code, starting from a mesh of 3×2×2 k-points. The cell is the one that was relaxed for the vibrations, in r²SCAN+rVV10 with a Hubbard U of 3.97 eV on Ni, and the axes are its Cartesian ones. The gap in this run is 6.62 eV.

It printed the following, with the sites numbered from 0 in the order F1, F2, F3, F4, F5, F6, F7, F8, F9, F10, F11, F12, F13, F14, F15, F16, F17, F18, Mg1, Mg2, Ni1, Ni2, Zn1, Zn2, Cs1, Cs2, Cs3, Cs4, Cs5, Cs6.

```
  ε∞ (high-frequency dielectric tensor):
        2.337002     0.000407     0.005403
        0.000407     2.322665     0.000152
        0.005404     0.000152     2.328359
  Born effective charges Z* (e; rows j = field, columns β = displacement):
    site 0:
        -1.19025   -0.23824    0.11247
        -0.20545   -1.31108    0.09211
         0.09692    0.08937   -1.10219
    site 1:
        -1.03037   -0.00001   -0.26872
        -0.00003   -1.02250   -0.00004
        -0.17062    0.00000   -1.65993
    site 2:
        -1.19028    0.23824    0.11245
         0.20540   -1.31107   -0.09214
         0.09691   -0.08937   -1.10219
    site 3:
        -1.17382    0.09497   -0.09547
         0.12179   -1.15024    0.11847
        -0.10425    0.11813   -1.09407
    site 4:
        -1.26469   -0.00001    0.03398
         0.00001   -0.96605    0.00001
         0.03410   -0.00001   -1.24376
    site 5:
        -1.17383   -0.09500   -0.09552
        -0.12181   -1.15024   -0.11848
        -0.10425   -0.11814   -1.09408
    site 6:
        -1.22677    0.00618   -0.06532
         0.00999   -1.18351    0.12688
        -0.08073    0.11581   -1.06508
    site 7:
        -1.26469   -0.00001    0.03398
         0.00001   -0.96605    0.00001
         0.03410   -0.00001   -1.24376
    site 8:
        -1.17383   -0.09500   -0.09552
        -0.12181   -1.15024   -0.11848
        -0.10425   -0.11814   -1.09408
    site 9:
        -1.19025   -0.23824    0.11247
        -0.20545   -1.31108    0.09211
         0.09692    0.08937   -1.10219
    site 10:
        -1.07540   -0.00001   -0.06810
        -0.00001   -1.12529   -0.00001
        -0.07501   -0.00000   -1.30401
    site 11:
        -1.19028    0.23824    0.11245
         0.20540   -1.31107   -0.09214
         0.09691   -0.08937   -1.10219
    site 12:
        -1.22677    0.00618   -0.06532
         0.00999   -1.18351    0.12688
        -0.08073    0.11581   -1.06508
    site 13:
        -1.17382    0.09497   -0.09547
         0.12179   -1.15024    0.11847
        -0.10425    0.11813   -1.09407
    site 14:
        -1.28767   -0.00002    0.11876
         0.00001   -1.00688    0.00000
         0.15187   -0.00001   -1.12335
    site 15:
        -1.22677   -0.00620   -0.06536
        -0.00999   -1.18355   -0.12689
        -0.08073   -0.11582   -1.06508
    site 16:
        -1.28767   -0.00002    0.11876
         0.00001   -1.00688    0.00000
         0.15187   -0.00001   -1.12335
    site 17:
        -1.22677   -0.00620   -0.06536
        -0.00999   -1.18355   -0.12689
        -0.08073   -0.11582   -1.06508
    site 18:
         2.28000    0.00001    0.03178
         0.00001    2.07019    0.00001
         0.03129    0.00000    2.03359
    site 19:
         2.28000    0.00001    0.03178
         0.00001    2.07019    0.00001
         0.03129    0.00000    2.03359
    site 20:
         2.19545    0.00002    0.09042
        -0.00003    1.81802   -0.00002
         0.09331   -0.00000    1.83993
    site 21:
         2.19545    0.00002    0.09042
        -0.00003    1.81802   -0.00002
         0.09331   -0.00000    1.83993
    site 22:
         2.38721   -0.00000    0.07466
        -0.00001    2.17453    0.00003
         0.07232   -0.00000    2.24339
    site 23:
         2.38721   -0.00000    0.07466
        -0.00001    2.17453    0.00003
         0.07232   -0.00000    2.24339
    site 24:
         1.40213    0.00003   -0.02413
         0.00004    1.38824    0.00005
        -0.02101    0.00001    1.43594
    site 25:
         1.28792    0.00002   -0.05751
         0.00003    1.42047   -0.00001
        -0.05403    0.00000    1.40684
    site 26:
         1.28792    0.00002   -0.05751
         0.00003    1.42047   -0.00001
        -0.05403    0.00000    1.40684
    site 27:
         1.24941    0.00002   -0.02057
         0.00002    1.44128   -0.00000
        -0.02310    0.00000    1.43736
    site 28:
         1.24941    0.00002   -0.02057
         0.00002    1.44128   -0.00000
        -0.02310    0.00000    1.43736
    site 29:
         1.37181    0.00003    0.01144
         0.00005    1.43578    0.00005
         0.00737    0.00001    1.38535
  Z* charge neutrality: 3.932e-4 e pre-enforcement
```

The electronic permittivity ε∞, averaged over the crystal's symmetry, is:

```
2.3370  0.0000  0.0054
0.0000  2.3227  0.0000
0.0054  0.0000  2.3284
```

The principal values of the electronic permittivity ε∞ are 2.323, 2.326 and 2.340, with a mean of 2.329. Their square roots, 1.524, 1.525 and 1.530, are the refractive indices well below the gap and above the vibrations.

The log of the vibrations tells of the spins and the U.

With spin, this code has no perturbation theory for an electric field in r²SCAN, so that is in the hybrid HSE06, without a U, on the same structure and in the same spin order.

#### Born charges

A Born charge Z*(αβ) is the dipole along α that appears for each Å that the atom moves along β, which is also the force along β in a field along α. The charges have to sum to zero over the cell. Our DFT code's raw ones missed that by 0.00039 e, which it took off itself. The printed tensors come to the following in e, for one atom of each site:

| Site | Atoms | Mean | Principal values of the symmetric part |
| --- | --- | --- | --- |
| F1 | 4 | -1.201 | -1.52 -1.07 -1.01 |
| F2 | 1 | -1.238 | -1.73 -1.02 -0.96 |
| F4 | 4 | -1.139 | -1.36 -1.06 -1.00 |
| F5 | 2 | -1.158 | -1.29 -1.22 -0.97 |
| F7 | 4 | -1.158 | -1.30 -1.20 -0.98 |
| F11 | 1 | -1.168 | -1.32 -1.13 -1.05 |
| F15 | 2 | -1.139 | -1.36 -1.05 -1.01 |
| Mg1 | 2 | 2.128 | 2.03 2.07 2.28 |
| Ni1 | 2 | 1.951 | 1.82 1.82 2.22 |
| Zn1 | 2 | 2.268 | 2.17 2.21 2.42 |
| Cs1 | 1 | 1.409 | 1.39 1.39 1.45 |
| Cs2 | 2 | 1.372 | 1.27 1.42 1.43 |
| Cs4 | 2 | 1.376 | 1.25 1.44 1.44 |
| Cs6 | 1 | 1.398 | 1.37 1.39 1.44 |

The mean Born charges are -1.17 on F (nominally -1), +2.13 on Mg (nominally +2), +1.95 on Ni (nominally +2), +2.27 on Zn (nominally +2) and +1.38 on Cs (nominally +1). A Born charge differs from the ion's own charge because electrons shift along the bonds as their lengths change. The nominal charges are only those assumed for the formula, and needn't be the ions' own.

#### The lattice's part

In a slow field the ions move too, along the modes that were calculated for the vibrations at Γ. A mode with the mass-weighted eigenvector e has the dipole p(α) = Σ Z*(αβ) e(β)/√m, summed over the atoms, and adds 4π(e²/4πε₀) p(α) p(β)/(V ω²) to the permittivity, where e²/4πε₀ = 14.400 eV Å.

For the mode that adds most, at 90 cm⁻¹ (Bu), |p|² is 0.12646 e²/amu, ω² is 0.03003 eV/Å²/amu and V is 476.86 Å³. So it adds 4π × 14.400 × 0.12646/(476.86 × 0.03003) = 1.598 to the trace, or 0.533 to the mean. All the real modes that carry a dipole follow.

| cm⁻¹ | Symmetry | Dipole p (e/√amu) | Δε xx | yy | zz | yz | xz | xy | Mean |
| --- | --- | --- | --- | --- | --- | --- | --- | --- | --- |
| 56.5 | Bu | -0.0007 0.0000 -0.0038 | 0.000 | 0.000 | 0.000 | 0.000 | 0.000 | 0.000 | 0.000 |
| 66.4 | Bu | -0.0001 0.0000 0.0006 | 0.000 | 0.000 | 0.000 | 0.000 | 0.000 | 0.000 | 0.000 |
| 68.5 | Au | 0.0000 -0.0047 0.0000 | 0.000 | 0.000 | 0.000 | 0.000 | 0.000 | 0.000 | 0.000 |
| 69.1 | Bu | 0.1177 0.0000 0.0282 | 0.299 | 0.000 | 0.017 | 0.000 | 0.072 | 0.000 | 0.105 |
| 72.4 | Au | 0.0000 -0.0302 0.0000 | 0.000 | 0.018 | 0.000 | 0.000 | 0.000 | 0.000 | 0.006 |
| 73.1 | Bu | -0.0111 0.0000 0.0372 | 0.002 | 0.000 | 0.027 | 0.000 | -0.008 | 0.000 | 0.010 |
| 78.0 | Au | 0.0000 -0.0298 0.0000 | 0.000 | 0.015 | 0.000 | 0.000 | 0.000 | 0.000 | 0.005 |
| 85.8 | Bu | 0.0244 0.0000 0.0163 | 0.008 | 0.000 | 0.004 | 0.000 | 0.006 | 0.000 | 0.004 |
| 90.4 | Bu | -0.3461 0.0000 -0.0817 | 1.514 | 0.000 | 0.084 | 0.000 | 0.357 | 0.000 | 0.533 |
| 98.0 | Bu | -0.0479 0.0000 0.0064 | 0.025 | 0.000 | 0.000 | 0.000 | -0.003 | 0.000 | 0.008 |
| 113.9 | Au | 0.0000 0.3366 0.0000 | 0.000 | 0.901 | 0.000 | 0.000 | 0.000 | 0.000 | 0.300 |
| 114.2 | Bu | 0.0744 0.0000 -0.3205 | 0.044 | 0.000 | 0.813 | 0.000 | -0.189 | 0.000 | 0.286 |
| 116.7 | Bu | 0.0663 0.0000 -0.2197 | 0.033 | 0.000 | 0.366 | 0.000 | -0.110 | 0.000 | 0.133 |
| 118.1 | Au | 0.0000 -0.2562 0.0000 | 0.000 | 0.486 | 0.000 | 0.000 | 0.000 | 0.000 | 0.162 |
| 143.3 | Au | 0.0000 -0.0321 0.0000 | 0.000 | 0.005 | 0.000 | 0.000 | 0.000 | 0.000 | 0.002 |
| 146.6 | Bu | -0.0081 0.0000 0.3078 | 0.000 | 0.000 | 0.455 | 0.000 | -0.012 | 0.000 | 0.152 |
| 153.8 | Au | 0.0000 0.0011 0.0000 | 0.000 | 0.000 | 0.000 | 0.000 | 0.000 | 0.000 | 0.000 |
| 160.8 | Au | 0.0000 0.1854 0.0000 | 0.000 | 0.137 | 0.000 | 0.000 | 0.000 | 0.000 | 0.046 |
| 164.2 | Bu | 0.0409 0.0000 -0.0725 | 0.006 | 0.000 | 0.020 | 0.000 | -0.011 | 0.000 | 0.009 |
| 177.7 | Au | 0.0000 0.1748 0.0000 | 0.000 | 0.100 | 0.000 | 0.000 | 0.000 | 0.000 | 0.033 |
| 183.0 | Bu | -0.0978 0.0000 0.0213 | 0.029 | 0.000 | 0.001 | 0.000 | -0.006 | 0.000 | 0.010 |
| 192.5 | Au | 0.0000 0.0584 0.0000 | 0.000 | 0.010 | 0.000 | 0.000 | 0.000 | 0.000 | 0.003 |
| 203.6 | Au | 0.0000 -0.3613 0.0000 | 0.000 | 0.325 | 0.000 | 0.000 | 0.000 | 0.000 | 0.108 |
| 205.5 | Bu | -0.4540 0.0000 -0.1282 | 0.504 | 0.000 | 0.040 | 0.000 | 0.142 | 0.000 | 0.181 |
| 215.8 | Bu | -0.3737 0.0000 0.2800 | 0.309 | 0.000 | 0.174 | 0.000 | -0.232 | 0.000 | 0.161 |
| 221.2 | Au | 0.0000 0.3369 0.0000 | 0.000 | 0.239 | 0.000 | 0.000 | 0.000 | 0.000 | 0.080 |
| 222.1 | Bu | -0.0787 0.0000 -0.2374 | 0.013 | 0.000 | 0.118 | 0.000 | 0.039 | 0.000 | 0.044 |
| 245.8 | Bu | 0.2374 0.0000 0.1709 | 0.096 | 0.000 | 0.050 | 0.000 | 0.069 | 0.000 | 0.049 |
| 248.5 | Au | 0.0000 -0.2479 0.0000 | 0.000 | 0.103 | 0.000 | 0.000 | 0.000 | 0.000 | 0.034 |
| 254.9 | Bu | 0.1742 0.0000 -0.4116 | 0.048 | 0.000 | 0.269 | 0.000 | -0.114 | 0.000 | 0.106 |
| 257.4 | Au | 0.0000 -0.4039 0.0000 | 0.000 | 0.254 | 0.000 | 0.000 | 0.000 | 0.000 | 0.085 |
| 272.8 | Bu | -0.1056 0.0000 -0.3894 | 0.015 | 0.000 | 0.210 | 0.000 | 0.057 | 0.000 | 0.075 |
| 277.3 | Au | 0.0000 -0.1291 0.0000 | 0.000 | 0.022 | 0.000 | 0.000 | 0.000 | 0.000 | 0.007 |
| 291.4 | Bu | -0.3560 0.0000 -0.3079 | 0.154 | 0.000 | 0.115 | 0.000 | 0.133 | 0.000 | 0.090 |
| 299.3 | Au | 0.0000 -0.3037 0.0000 | 0.000 | 0.106 | 0.000 | 0.000 | 0.000 | 0.000 | 0.035 |
| 308.3 | Bu | -0.4479 0.0000 0.0612 | 0.218 | 0.000 | 0.004 | 0.000 | -0.030 | 0.000 | 0.074 |
| 331.8 | Bu | -0.7721 0.0000 -0.1983 | 0.559 | 0.000 | 0.037 | 0.000 | 0.143 | 0.000 | 0.199 |
| 343.0 | Bu | 0.1560 0.0000 0.1184 | 0.021 | 0.000 | 0.012 | 0.000 | 0.016 | 0.000 | 0.011 |
| 343.5 | Au | 0.0000 0.1450 0.0000 | 0.000 | 0.018 | 0.000 | 0.000 | 0.000 | 0.000 | 0.006 |
| 375.8 | Bu | -0.1978 0.0000 0.0186 | 0.029 | 0.000 | 0.000 | 0.000 | -0.003 | 0.000 | 0.010 |
| 379.2 | Au | 0.0000 -0.2274 0.0000 | 0.000 | 0.037 | 0.000 | 0.000 | 0.000 | 0.000 | 0.012 |
| 389.3 | Bu | -0.1132 0.0000 0.9064 | 0.009 | 0.000 | 0.559 | 0.000 | -0.070 | 0.000 | 0.189 |
| 393.4 | Bu | 0.7141 0.0000 -0.0304 | 0.340 | 0.000 | 0.001 | 0.000 | -0.014 | 0.000 | 0.114 |
| 406.7 | Au | 0.0000 -1.0408 0.0000 | 0.000 | 0.676 | 0.000 | 0.000 | 0.000 | 0.000 | 0.225 |
| 430.7 | Bu | 0.0305 0.0000 -0.4413 | 0.001 | 0.000 | 0.108 | 0.000 | -0.007 | 0.000 | 0.036 |
| 439.6 | Bu | -0.2487 0.0000 0.0437 | 0.033 | 0.000 | 0.001 | 0.000 | -0.006 | 0.000 | 0.011 |
| 448.8 | Bu | 0.0415 0.0000 -0.2490 | 0.001 | 0.000 | 0.032 | 0.000 | -0.005 | 0.000 | 0.011 |
| 480.8 | Bu | -0.2287 0.0000 -0.0045 | 0.023 | 0.000 | 0.000 | 0.000 | 0.000 | 0.000 | 0.008 |

With ε∞, the static permittivity is:

```
6.671  0.000  0.220
0.000  5.776  0.000
0.220  0.000  5.847
```

Its principal values are 5.78, 5.79 and 6.73, with a mean of 6.10, of which the lattice gives 62%. It is the value at fixed cell shape, harmonic and at 0 K.

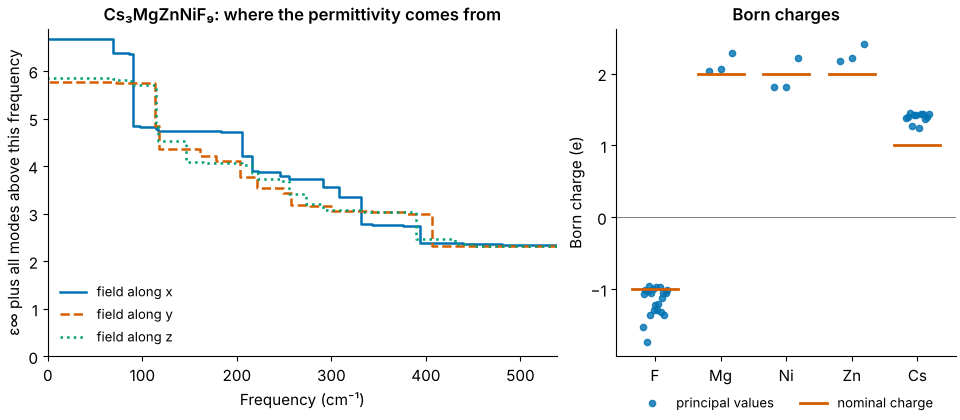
Left: the diagonal entries of the permittivity of ordering F1-8 (C2/m), as ε∞ plus what each real polar mode adds, summed from the highest mode down, so that they reach the static values at zero frequency. Right: the three principal values of the Born charge of each site, by element.

#### Longitudinal modes

A long longitudinal wave of polarisation carries its own field, which stiffens it. For a wave along the unit vector q, the dynamical matrix gains 4π(e²/4πε₀) (q·p)(q·p)′/(V q·ε∞·q) between any two polar modes. The table has the polar modes' frequencies in cm⁻¹, in order, without that field and for waves along each axis. A row needn't be one mode throughout, since the field mixes them.

| No field | q along x | q along y | q along z |
| --- | --- | --- | --- |
| 56.5 | 56.5 | 56.5 | 56.5 |
| 66.4 | 66.4 | 66.4 | 66.4 |
| 68.5 | 68.5 | 68.5 | 68.5 |
| 69.1 | 70.3 | 69.1 | 69.2 |
| 72.4 | 72.4 | 72.5 | 72.4 |
| 73.1 | 73.1 | 73.1 | 73.2 |
| 78.0 | 78.0 | 78.1 | 78.0 |
| 85.8 | 85.8 | 85.8 | 85.8 |
| 90.4 | 97.7 | 90.4 | 90.8 |
| 98.0 | 102.9 | 98.0 | 98.0 |
| 113.9 | 113.9 | 114.2 | 113.9 |
| 114.2 | 114.8 | 116.3 | 115.8 |
| 116.7 | 117.6 | 116.7 | 118.1 |
| 118.1 | 118.1 | 129.8 | 125.6 |
| 143.3 | 143.3 | 143.5 | 143.3 |
| 146.6 | 146.6 | 146.6 | 153.8 |
| 153.8 | 153.8 | 153.8 | 155.5 |
| 160.8 | 160.8 | 163.1 | 160.8 |
| 164.2 | 164.3 | 164.2 | 164.9 |
| 177.7 | 177.7 | 179.5 | 177.7 |
| 183.0 | 183.3 | 183.0 | 183.0 |
| 192.5 | 192.5 | 192.7 | 192.5 |
| 203.6 | 203.6 | 205.5 | 203.6 |
| 205.5 | 210.2 | 209.2 | 206.1 |
| 215.8 | 221.2 | 215.8 | 218.2 |
| 221.2 | 221.7 | 222.1 | 221.2 |
| 222.1 | 227.0 | 228.6 | 226.1 |
| 245.8 | 248.5 | 245.8 | 246.6 |
| 248.5 | 248.6 | 250.4 | 248.5 |
| 254.9 | 256.9 | 254.9 | 257.4 |
| 257.4 | 257.4 | 269.5 | 261.4 |
| 272.8 | 273.3 | 272.8 | 277.3 |
| 277.3 | 277.3 | 279.3 | 281.3 |
| 291.4 | 294.6 | 291.4 | 299.3 |
| 299.3 | 299.3 | 306.1 | 300.5 |
| 308.3 | 313.3 | 308.3 | 308.7 |
| 331.8 | 342.4 | 331.8 | 333.7 |
| 343.0 | 343.5 | 343.0 | 343.5 |
| 343.5 | 359.9 | 344.4 | 343.6 |
| 375.8 | 377.3 | 375.8 | 375.8 |
| 379.2 | 379.2 | 380.2 | 379.2 |
| 389.3 | 389.4 | 389.3 | 393.4 |
| 393.4 | 406.7 | 393.4 | 406.7 |
| 406.7 | 430.3 | 430.7 | 418.2 |
| 430.7 | 432.2 | 439.6 | 439.5 |
| 439.6 | 448.5 | 448.8 | 444.9 |
| 448.8 | 460.7 | 478.5 | 479.1 |
| 480.8 | 491.6 | 480.8 | 480.9 |

The Lyddane–Sachs–Teller relation checks the bookkeeping: the product of the squared frequencies with the field, over that without it, has to equal ε(0)/ε∞ along q. Along x the product is 2.855, and 6.671/2.337 = 2.855. Along y the product is 2.487, and 5.776/2.323 = 2.487. Along z the product is 2.511, and 5.847/2.328 = 2.511.

Over all directions the highest polar vibration reaches 492 cm⁻¹, against 481 without the field.

#### Error bars

The response was calculated again on the same structure on a mesh of 4×3×2, to see how much rests on the k-points. That run printed:

```
  ε∞ (high-frequency dielectric tensor):
        2.338723     0.000021     0.005221
        0.000021     2.323615     0.000009
        0.005222     0.000009     2.328651
  Born effective charges Z* (e; rows j = field, columns β = displacement):
    site 0:
        -1.19028   -0.23824    0.11246
        -0.20540   -1.31107    0.09213
         0.09691    0.08937   -1.10220
    site 1:
        -1.03045   -0.00000   -0.26875
        -0.00000   -1.02253   -0.00000
        -0.17059    0.00000   -1.65991
    site 2:
        -1.19028    0.23824    0.11246
         0.20540   -1.31107   -0.09213
         0.09691   -0.08937   -1.10220
    site 3:
        -1.17386    0.09497   -0.09549
         0.12180   -1.15026    0.11851
        -0.10425    0.11814   -1.09408
    site 4:
        -1.26471   -0.00000    0.03404
        -0.00000   -0.96609    0.00000
         0.03412   -0.00000   -1.24378
    site 5:
        -1.17386   -0.09497   -0.09550
        -0.12180   -1.15026   -0.11851
        -0.10425   -0.11814   -1.09408
    site 6:
        -1.22678    0.00619   -0.06534
         0.00999   -1.18355    0.12691
        -0.08073    0.11583   -1.06509
    site 7:
        -1.26471   -0.00000    0.03404
        -0.00000   -0.96609    0.00000
         0.03412   -0.00000   -1.24378
    site 8:
        -1.17386   -0.09497   -0.09550
        -0.12180   -1.15026   -0.11851
        -0.10425   -0.11814   -1.09408
    site 9:
        -1.19028   -0.23824    0.11246
        -0.20540   -1.31107    0.09213
         0.09691    0.08937   -1.10220
    site 10:
        -1.07542   -0.00000   -0.06809
        -0.00000   -1.12532   -0.00000
        -0.07500    0.00000   -1.30402
    site 11:
        -1.19028    0.23824    0.11246
         0.20540   -1.31107   -0.09213
         0.09691   -0.08937   -1.10220
    site 12:
        -1.22678    0.00619   -0.06534
         0.00999   -1.18355    0.12691
        -0.08073    0.11583   -1.06509
    site 13:
        -1.17386    0.09497   -0.09549
         0.12180   -1.15026    0.11851
        -0.10425    0.11814   -1.09408
    site 14:
        -1.28769   -0.00000    0.11879
         0.00000   -1.00693   -0.00000
         0.15188   -0.00000   -1.12336
    site 15:
        -1.22678   -0.00619   -0.06534
        -0.00999   -1.18355   -0.12691
        -0.08073   -0.11583   -1.06509
    site 16:
        -1.28769   -0.00000    0.11879
         0.00000   -1.00693   -0.00000
         0.15188   -0.00000   -1.12336
    site 17:
        -1.22678   -0.00619   -0.06534
        -0.00999   -1.18355   -0.12691
        -0.08073   -0.11583   -1.06509
    site 18:
         2.28001    0.00000    0.03177
         0.00000    2.07020    0.00000
         0.03129    0.00000    2.03361
    site 19:
         2.28001    0.00000    0.03177
         0.00000    2.07020    0.00000
         0.03129    0.00000    2.03361
    site 20:
         2.19538    0.00000    0.09039
        -0.00000    1.81806    0.00000
         0.09332    0.00000    1.83995
    site 21:
         2.19538    0.00000    0.09039
        -0.00000    1.81806    0.00000
         0.09332    0.00000    1.83995
    site 22:
         2.38721   -0.00000    0.07467
        -0.00000    2.17453    0.00000
         0.07232   -0.00000    2.24341
    site 23:
         2.38721   -0.00000    0.07467
        -0.00000    2.17453    0.00000
         0.07232   -0.00000    2.24341
    site 24:
         1.40227    0.00000   -0.02414
         0.00000    1.38828    0.00000
        -0.02104    0.00000    1.43598
    site 25:
         1.28799    0.00000   -0.05753
         0.00000    1.42052   -0.00000
        -0.05404    0.00000    1.40683
    site 26:
         1.28799    0.00000   -0.05753
         0.00000    1.42052   -0.00000
        -0.05404    0.00000    1.40683
    site 27:
         1.24946    0.00000   -0.02059
         0.00000    1.44132   -0.00000
        -0.02311    0.00000    1.43736
    site 28:
         1.24946    0.00000   -0.02059
         0.00000    1.44132   -0.00000
        -0.02311    0.00000    1.43736
    site 29:
         1.37196    0.00000    0.01142
         0.00000    1.43583    0.00000
         0.00734   -0.00000    1.38539
  Z* charge neutrality: 3.818e-4 e pre-enforcement
```

Its mean ε∞ is 2.3303, and its Born charges differ from the first run's by at most 0.001 e.

The mean of ε∞ is 2.33 ± 0.01. Worked out again, it changes by 0.001 with the field's response from the other k-mesh.

The mean static permittivity is 6.10 ± 0.03. Worked out again, it changes by 0.025 with every frequency raised by 0.28%, as the tests moved the first frozen mode, with its noise added in quadrature; by 0.001 with the field's response from the other k-mesh. In quadrature those give 0.025.

The error bars are numerical, and rounded up. They leave out the functional's own error, which is usually the larger, and all effects of temperature.

### Ordering S5 (P2_1/m)

#### The electrons' response

A steady field polarises the electrons while the nuclei stay where they are. Density-functional perturbation theory gives that response, local fields included, here in HSE06 in our DFT code, starting from a mesh of 3×2×2 k-points. The cell is the one that was relaxed for the vibrations, in r²SCAN+rVV10 with a Hubbard U of 3.97 eV on Ni, and the axes are its Cartesian ones. The gap in this run is 6.57 eV.

It printed the following, with the sites numbered from 0 in the order F1, F2, F3, F4, F5, F6, F7, F8, F9, F10, F11, F12, F13, F14, F15, F16, F17, F18, Mg1, Mg2, Ni1, Ni2, Zn1, Zn2, Cs1, Cs2, Cs3, Cs4, Cs5, Cs6.

```
  ε∞ (high-frequency dielectric tensor):
        2.335742     0.000000    -0.007909
        0.000000     2.328180    -0.000000
       -0.007910    -0.000000     2.329143
  Born effective charges Z* (e; rows j = field, columns β = displacement):
    site 0:
        -1.35924    0.00000   -0.25651
         0.00000   -1.07180   -0.00000
        -0.22529   -0.00000   -1.17320
    site 1:
        -1.01919   -0.19806    0.13504
        -0.14182   -1.43108    0.32342
         0.08466    0.31562   -1.27680
    site 2:
        -1.01919    0.19806    0.13504
         0.14182   -1.43108   -0.32342
         0.08466   -0.31562   -1.27680
    site 3:
        -1.22542    0.00000    0.02338
         0.00000   -0.97973   -0.00000
         0.04633   -0.00000   -1.27665
    site 4:
        -1.25189    0.14483    0.01577
         0.16652   -1.14737    0.01961
        -0.00245    0.02463   -1.01591
    site 5:
        -1.25189   -0.14483    0.01577
        -0.16652   -1.14737   -0.01961
        -0.00245   -0.02463   -1.01591
    site 6:
        -1.22542    0.00000    0.02338
         0.00000   -0.97973   -0.00000
         0.04633   -0.00000   -1.27665
    site 7:
        -1.22097    0.08151    0.07715
         0.08972   -1.18420    0.08604
         0.08007    0.09927   -1.07265
    site 8:
        -1.25189   -0.14483    0.01577
        -0.16652   -1.14737   -0.01961
        -0.00245   -0.02463   -1.01591
    site 9:
        -1.22097    0.08151    0.07715
         0.08972   -1.18420    0.08604
         0.08007    0.09927   -1.07265
    site 10:
        -1.22097   -0.08151    0.07715
        -0.08972   -1.18420   -0.08604
         0.08007   -0.09927   -1.07265
    site 11:
        -1.25189    0.14483    0.01577
         0.16652   -1.14737    0.01961
        -0.00245    0.02463   -1.01591
    site 12:
        -1.22097   -0.08151    0.07715
        -0.08972   -1.18420   -0.08604
         0.08007   -0.09927   -1.07265
    site 13:
        -1.35924    0.00000   -0.25651
         0.00000   -1.07180   -0.00000
        -0.22529   -0.00000   -1.17320
    site 14:
        -1.09327   -0.06591    0.02046
        -0.06238   -1.20306    0.09249
         0.02539    0.10887   -1.20208
    site 15:
        -1.09327    0.06591    0.02046
         0.06238   -1.20306   -0.09249
         0.02539   -0.10887   -1.20208
    site 16:
        -1.08537    0.00000    0.08345
         0.00000   -0.99726   -0.00000
         0.10575   -0.00000   -1.33032
    site 17:
        -1.08537    0.00000    0.08345
         0.00000   -0.99726   -0.00000
         0.10575   -0.00000   -1.33032
    site 18:
         2.25742    0.00000   -0.06421
         0.00000    2.00264    0.00000
        -0.06561    0.00000    2.08598
    site 19:
         2.25742    0.00000   -0.06421
         0.00000    2.00264    0.00000
        -0.06561    0.00000    2.08598
    site 20:
         2.14381    0.00000   -0.15537
         0.00000    1.81697    0.00000
        -0.15824    0.00000    1.89370
    site 21:
         2.14381    0.00000   -0.15537
         0.00000    1.81697    0.00000
        -0.15824    0.00000    1.89370
    site 22:
         2.35449    0.00000   -0.11713
         0.00000    2.25129    0.00000
        -0.11260    0.00000    2.25260
    site 23:
         2.35449    0.00000   -0.11713
         0.00000    2.25129    0.00000
        -0.11260    0.00000    2.25260
    site 24:
         1.39008    0.00000    0.01115
         0.00000    1.41225    0.00000
         0.01174    0.00000    1.40611
    site 25:
         1.30736    0.00000    0.08090
         0.00000    1.43291    0.00000
         0.07316    0.00000    1.36527
    site 26:
         1.30736    0.00000    0.08090
         0.00000    1.43291    0.00000
         0.07316    0.00000    1.36527
    site 27:
         1.39008    0.00000    0.01115
         0.00000    1.41225    0.00000
         0.01174    0.00000    1.40611
    site 28:
         1.27504    0.00000    0.05299
         0.00000    1.43002    0.00000
         0.05947    0.00000    1.43252
    site 29:
         1.27504    0.00000    0.05299
         0.00000    1.43002    0.00000
         0.05947    0.00000    1.43252
  Z* charge neutrality: 4.302e-4 e pre-enforcement
```

The principal values of the electronic permittivity ε∞ are 2.324, 2.328 and 2.341, with a mean of 2.331. Their square roots, 1.524, 1.526 and 1.530, are the refractive indices well below the gap and above the vibrations.

The log of the vibrations tells of the spins and the U.

With spin, this code has no perturbation theory for an electric field in r²SCAN, so that is in the hybrid HSE06, without a U, on the same structure and in the same spin order.

#### Born charges

A Born charge Z*(αβ) is the dipole along α that appears for each Å that the atom moves along β, which is also the force along β in a field along α. The charges have to sum to zero over the cell. Our DFT code's raw ones missed that by 0.00043 e, which it took off itself. The printed tensors come to the following in e, for one atom of each site:

| Site | Atoms | Mean | Principal values of the symmetric part |
| --- | --- | --- | --- |
| F1 | 2 | -1.201 | -1.52 -1.07 -1.01 |
| F2 | 2 | -1.242 | -1.74 -1.03 -0.96 |
| F4 | 2 | -1.161 | -1.29 -1.21 -0.98 |
| F5 | 4 | -1.138 | -1.36 -1.05 -1.00 |
| F8 | 4 | -1.159 | -1.29 -1.22 -0.97 |
| F15 | 2 | -1.166 | -1.32 -1.12 -1.06 |
| F17 | 2 | -1.138 | -1.36 -1.05 -1.00 |
| Mg1 | 2 | 2.115 | 2.00 2.06 2.28 |
| Ni1 | 2 | 1.951 | 1.82 1.82 2.22 |
| Zn1 | 2 | 2.286 | 2.18 2.25 2.43 |
| Cs1 | 2 | 1.403 | 1.38 1.41 1.41 |
| Cs2 | 2 | 1.369 | 1.25 1.42 1.43 |
| Cs5 | 2 | 1.379 | 1.26 1.43 1.45 |

The mean Born charges are -1.17 on F (nominally -1), +2.12 on Mg (nominally +2), +1.95 on Ni (nominally +2), +2.29 on Zn (nominally +2) and +1.38 on Cs (nominally +1). A Born charge differs from the ion's own charge because electrons shift along the bonds as their lengths change. The nominal charges are only those assumed for the formula, and needn't be the ions' own.

#### The lattice's part

In a slow field the ions move too, along the modes that were calculated for the vibrations at Γ. A mode with the mass-weighted eigenvector e has the dipole p(α) = Σ Z*(αβ) e(β)/√m, summed over the atoms, and adds 4π(e²/4πε₀) p(α) p(β)/(V ω²) to the permittivity, where e²/4πε₀ = 14.400 eV Å.

For the mode that adds most, at 92 cm⁻¹ (Bu), |p|² is 0.08013 e²/amu, ω² is 0.03130 eV/Å²/amu and V is 477.07 Å³. So it adds 4π × 14.400 × 0.08013/(477.07 × 0.03130) = 0.971 to the trace, or 0.324 to the mean. All the real modes that carry a dipole follow.

| cm⁻¹ | Symmetry | Dipole p (e/√amu) | Δε xx | yy | zz | yz | xz | xy | Mean |
| --- | --- | --- | --- | --- | --- | --- | --- | --- | --- |
| 64.1 | Bu | 0.0133 0.0000 -0.0117 | 0.004 | 0.000 | 0.003 | 0.000 | -0.004 | 0.000 | 0.003 |
| 66.3 | Au | 0.0000 0.0089 0.0000 | 0.000 | 0.002 | 0.000 | 0.000 | 0.000 | 0.000 | 0.001 |
| 68.9 | Bu | 0.1106 0.0000 -0.0531 | 0.266 | 0.000 | 0.061 | 0.000 | -0.127 | 0.000 | 0.109 |
| 72.7 | Au | 0.0000 -0.0392 0.0000 | 0.000 | 0.030 | 0.000 | 0.000 | 0.000 | 0.000 | 0.010 |
| 72.8 | Bu | -0.0159 0.0000 -0.0316 | 0.005 | 0.000 | 0.019 | 0.000 | 0.010 | 0.000 | 0.008 |
| 87.9 | Bu | -0.1990 0.0000 0.0951 | 0.528 | 0.000 | 0.121 | 0.000 | -0.252 | 0.000 | 0.216 |
| 92.3 | Bu | -0.2570 0.0000 0.1187 | 0.800 | 0.000 | 0.171 | 0.000 | -0.370 | 0.000 | 0.324 |
| 105.1 | Au | 0.0000 0.0727 0.0000 | 0.000 | 0.049 | 0.000 | 0.000 | 0.000 | 0.000 | 0.016 |
| 113.8 | Au | 0.0000 0.3206 0.0000 | 0.000 | 0.819 | 0.000 | 0.000 | 0.000 | 0.000 | 0.273 |
| 113.8 | Bu | 0.1462 0.0000 0.3032 | 0.170 | 0.000 | 0.732 | 0.000 | 0.353 | 0.000 | 0.301 |
| 117.7 | Bu | 0.1043 0.0000 0.2117 | 0.081 | 0.000 | 0.334 | 0.000 | 0.164 | 0.000 | 0.138 |
| 125.3 | Au | 0.0000 0.3035 0.0000 | 0.000 | 0.605 | 0.000 | 0.000 | 0.000 | 0.000 | 0.202 |
| 141.8 | Bu | -0.0396 0.0000 -0.2278 | 0.008 | 0.000 | 0.266 | 0.000 | 0.046 | 0.000 | 0.091 |
| 144.0 | Au | 0.0000 0.1306 0.0000 | 0.000 | 0.085 | 0.000 | 0.000 | 0.000 | 0.000 | 0.028 |
| 149.4 | Au | 0.0000 0.1450 0.0000 | 0.000 | 0.097 | 0.000 | 0.000 | 0.000 | 0.000 | 0.032 |
| 153.7 | Au | 0.0000 0.0048 0.0000 | 0.000 | 0.000 | 0.000 | 0.000 | 0.000 | 0.000 | 0.000 |
| 161.5 | Bu | 0.0749 0.0000 -0.0059 | 0.022 | 0.000 | 0.000 | 0.000 | -0.002 | 0.000 | 0.007 |
| 178.6 | Bu | 0.1305 0.0000 0.1103 | 0.055 | 0.000 | 0.039 | 0.000 | 0.047 | 0.000 | 0.031 |
| 182.5 | Au | 0.0000 0.1190 0.0000 | 0.000 | 0.044 | 0.000 | 0.000 | 0.000 | 0.000 | 0.015 |
| 191.6 | Au | 0.0000 0.0729 0.0000 | 0.000 | 0.015 | 0.000 | 0.000 | 0.000 | 0.000 | 0.005 |
| 201.3 | Au | 0.0000 -0.2727 0.0000 | 0.000 | 0.189 | 0.000 | 0.000 | 0.000 | 0.000 | 0.063 |
| 205.6 | Bu | -0.3616 0.0000 0.3429 | 0.319 | 0.000 | 0.287 | 0.000 | -0.302 | 0.000 | 0.202 |
| 209.9 | Bu | -0.3988 0.0000 -0.2907 | 0.372 | 0.000 | 0.198 | 0.000 | 0.271 | 0.000 | 0.190 |
| 222.4 | Au | 0.0000 0.2391 0.0000 | 0.000 | 0.119 | 0.000 | 0.000 | 0.000 | 0.000 | 0.040 |
| 223.3 | Bu | 0.1499 0.0000 -0.0667 | 0.047 | 0.000 | 0.009 | 0.000 | -0.021 | 0.000 | 0.019 |
| 231.4 | Au | 0.0000 -0.3497 0.0000 | 0.000 | 0.236 | 0.000 | 0.000 | 0.000 | 0.000 | 0.079 |
| 240.8 | Bu | -0.1780 0.0000 0.0264 | 0.056 | 0.000 | 0.001 | 0.000 | -0.008 | 0.000 | 0.019 |
| 245.6 | Au | 0.0000 -0.2386 0.0000 | 0.000 | 0.097 | 0.000 | 0.000 | 0.000 | 0.000 | 0.032 |
| 251.3 | Bu | -0.0493 0.0000 0.1754 | 0.004 | 0.000 | 0.050 | 0.000 | -0.014 | 0.000 | 0.018 |
| 256.0 | Bu | -0.3026 0.0000 -0.3735 | 0.144 | 0.000 | 0.220 | 0.000 | 0.178 | 0.000 | 0.121 |
| 265.2 | Au | 0.0000 -0.0981 0.0000 | 0.000 | 0.014 | 0.000 | 0.000 | 0.000 | 0.000 | 0.005 |
| 279.7 | Bu | -0.2357 0.0000 0.4194 | 0.073 | 0.000 | 0.232 | 0.000 | -0.130 | 0.000 | 0.102 |
| 283.4 | Au | 0.0000 0.5255 0.0000 | 0.000 | 0.355 | 0.000 | 0.000 | 0.000 | 0.000 | 0.118 |
| 298.8 | Bu | -0.3601 0.0000 0.2505 | 0.150 | 0.000 | 0.072 | 0.000 | -0.104 | 0.000 | 0.074 |
| 307.0 | Bu | -0.3580 0.0000 -0.0856 | 0.140 | 0.000 | 0.008 | 0.000 | 0.034 | 0.000 | 0.049 |
| 328.1 | Au | 0.0000 0.0078 0.0000 | 0.000 | 0.000 | 0.000 | 0.000 | 0.000 | 0.000 | 0.000 |
| 334.2 | Bu | 0.7844 0.0000 -0.3957 | 0.568 | 0.000 | 0.145 | 0.000 | -0.287 | 0.000 | 0.238 |
| 362.2 | Au | 0.0000 0.3569 0.0000 | 0.000 | 0.100 | 0.000 | 0.000 | 0.000 | 0.000 | 0.033 |
| 364.7 | Bu | -0.1393 0.0000 -0.2114 | 0.015 | 0.000 | 0.035 | 0.000 | 0.023 | 0.000 | 0.017 |
| 378.6 | Bu | -0.0284 0.0000 -0.1549 | 0.001 | 0.000 | 0.017 | 0.000 | 0.003 | 0.000 | 0.006 |
| 383.4 | Au | 0.0000 0.5995 0.0000 | 0.000 | 0.252 | 0.000 | 0.000 | 0.000 | 0.000 | 0.084 |
| 387.8 | Bu | -0.1899 0.0000 0.7237 | 0.025 | 0.000 | 0.359 | 0.000 | -0.094 | 0.000 | 0.128 |
| 405.1 | Bu | -0.7114 0.0000 -0.4988 | 0.318 | 0.000 | 0.156 | 0.000 | 0.223 | 0.000 | 0.158 |
| 413.5 | Au | 0.0000 0.7982 0.0000 | 0.000 | 0.384 | 0.000 | 0.000 | 0.000 | 0.000 | 0.128 |
| 433.1 | Bu | 0.0261 0.0000 -0.3688 | 0.000 | 0.000 | 0.075 | 0.000 | -0.005 | 0.000 | 0.025 |
| 442.1 | Bu | -0.2252 0.0000 -0.0076 | 0.027 | 0.000 | 0.000 | 0.000 | 0.001 | 0.000 | 0.009 |
| 461.5 | Bu | 0.0476 0.0000 0.2222 | 0.001 | 0.000 | 0.024 | 0.000 | 0.005 | 0.000 | 0.008 |
| 479.5 | Bu | -0.2148 0.0000 0.0172 | 0.021 | 0.000 | 0.000 | 0.000 | -0.002 | 0.000 | 0.007 |

With ε∞, the static permittivity is:

```
 6.556   0.000  -0.373
 0.000   5.822   0.000
-0.373   0.000   5.964
```

Its principal values are 5.78, 5.82 and 6.74, with a mean of 6.11, of which the lattice gives 62%. It is the value at fixed cell shape, harmonic and at 0 K.

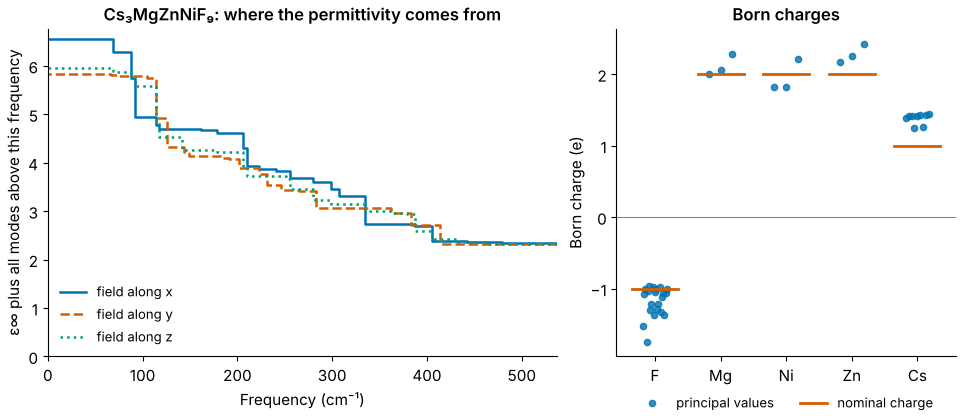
Left: the diagonal entries of the permittivity of ordering S5 (P2_1/m), as ε∞ plus what each real polar mode adds, summed from the highest mode down, so that they reach the static values at zero frequency. Right: the three principal values of the Born charge of each site, by element.

#### Longitudinal modes

A long longitudinal wave of polarisation carries its own field, which stiffens it. For a wave along the unit vector q, the dynamical matrix gains 4π(e²/4πε₀) (q·p)(q·p)′/(V q·ε∞·q) between any two polar modes. The table has the polar modes' frequencies in cm⁻¹, in order, without that field and for waves along each axis. A row needn't be one mode throughout, since the field mixes them.

| No field | q along x | q along y | q along z |
| --- | --- | --- | --- |
| 64.1 | 64.1 | 64.1 | 64.1 |
| 66.3 | 66.3 | 66.3 | 66.3 |
| 68.9 | 70.0 | 68.9 | 69.2 |
| 72.7 | 72.7 | 72.8 | 72.7 |
| 72.8 | 72.8 | 72.9 | 72.9 |
| 87.9 | 89.2 | 87.9 | 88.5 |
| 92.3 | 100.6 | 92.3 | 93.4 |
| 105.1 | 105.1 | 105.3 | 105.1 |
| 113.8 | 113.8 | 113.8 | 113.8 |
| 113.8 | 115.6 | 117.7 | 116.2 |
| 117.7 | 120.1 | 118.2 | 125.3 |
| 125.3 | 125.3 | 134.7 | 125.7 |
| 141.8 | 141.9 | 141.8 | 144.0 |
| 144.0 | 144.0 | 145.6 | 147.3 |
| 149.4 | 149.4 | 152.7 | 149.4 |
| 153.7 | 153.7 | 153.7 | 153.7 |
| 161.5 | 161.8 | 161.5 | 161.5 |
| 178.6 | 179.3 | 178.6 | 179.3 |
| 182.5 | 182.5 | 183.3 | 182.5 |
| 191.6 | 191.6 | 191.8 | 191.6 |
| 201.3 | 201.3 | 205.0 | 201.3 |
| 205.6 | 207.3 | 205.6 | 207.7 |
| 209.9 | 219.3 | 209.9 | 218.1 |
| 222.4 | 222.4 | 223.3 | 222.4 |
| 223.3 | 226.3 | 224.2 | 223.8 |
| 231.4 | 231.4 | 237.7 | 231.4 |
| 240.8 | 242.5 | 240.8 | 240.9 |
| 245.6 | 245.6 | 250.3 | 245.6 |
| 251.3 | 251.4 | 251.3 | 251.9 |
| 256.0 | 260.4 | 256.0 | 262.4 |
| 265.2 | 265.2 | 265.6 | 265.2 |
| 279.7 | 281.6 | 279.7 | 283.4 |
| 283.4 | 283.4 | 298.8 | 288.5 |
| 298.8 | 301.4 | 300.4 | 303.3 |
| 307.0 | 311.7 | 307.0 | 307.8 |
| 328.1 | 328.1 | 328.1 | 328.1 |
| 334.2 | 360.9 | 334.2 | 341.1 |
| 362.2 | 362.2 | 364.7 | 362.2 |
| 364.7 | 368.9 | 365.4 | 365.9 |
| 378.6 | 378.6 | 378.6 | 378.9 |
| 383.4 | 383.4 | 387.8 | 383.4 |
| 387.8 | 389.0 | 393.2 | 398.7 |
| 405.1 | 413.5 | 405.1 | 413.5 |
| 413.5 | 433.0 | 433.1 | 424.8 |
| 433.1 | 437.0 | 442.1 | 442.1 |
| 442.1 | 460.1 | 461.5 | 454.7 |
| 461.5 | 464.4 | 475.0 | 479.1 |
| 479.5 | 490.5 | 479.5 | 482.0 |

The Lyddane–Sachs–Teller relation checks the bookkeeping: the product of the squared frequencies with the field, over that without it, has to equal ε(0)/ε∞ along q. Along x the product is 2.807, and 6.556/2.336 = 2.807. Along y the product is 2.501, and 5.822/2.328 = 2.501. Along z the product is 2.560, and 5.964/2.329 = 2.560.

Over all directions the highest polar vibration reaches 491 cm⁻¹, against 479 without the field.

#### Error bars

The response was calculated again on the same structure on a mesh of 4×3×2, to see how much rests on the k-points. That run printed:

```
  ε∞ (high-frequency dielectric tensor):
        2.336604     0.000000    -0.007901
        0.000000     2.328546    -0.000000
       -0.007903    -0.000000     2.329262
  Born effective charges Z* (e; rows j = field, columns β = displacement):
    site 0:
        -1.35925    0.00000   -0.25651
         0.00000   -1.07180   -0.00000
        -0.22530   -0.00000   -1.17321
    site 1:
        -1.01924   -0.19808    0.13510
        -0.14182   -1.43107    0.32340
         0.08463    0.31558   -1.27676
    site 2:
        -1.01924    0.19808    0.13510
         0.14182   -1.43107   -0.32340
         0.08463   -0.31558   -1.27676
    site 3:
        -1.22542    0.00000    0.02337
         0.00000   -0.97974   -0.00000
         0.04634   -0.00000   -1.27665
    site 4:
        -1.25189    0.14485    0.01577
         0.16652   -1.14738    0.01961
        -0.00244    0.02463   -1.01592
    site 5:
        -1.25189   -0.14485    0.01577
        -0.16652   -1.14738   -0.01961
        -0.00244   -0.02463   -1.01592
    site 6:
        -1.22542    0.00000    0.02337
         0.00000   -0.97974   -0.00000
         0.04634   -0.00000   -1.27665
    site 7:
        -1.22095    0.08153    0.07713
         0.08972   -1.18421    0.08604
         0.08007    0.09928   -1.07266
    site 8:
        -1.25189   -0.14485    0.01577
        -0.16652   -1.14738   -0.01961
        -0.00244   -0.02463   -1.01592
    site 9:
        -1.22095    0.08153    0.07713
         0.08972   -1.18421    0.08604
         0.08007    0.09928   -1.07266
    site 10:
        -1.22095   -0.08153    0.07713
        -0.08972   -1.18421   -0.08604
         0.08007   -0.09928   -1.07266
    site 11:
        -1.25189    0.14485    0.01577
         0.16652   -1.14738    0.01961
        -0.00244    0.02463   -1.01592
    site 12:
        -1.22095   -0.08153    0.07713
        -0.08972   -1.18421   -0.08604
         0.08007   -0.09928   -1.07266
    site 13:
        -1.35925    0.00000   -0.25651
         0.00000   -1.07180   -0.00000
        -0.22530   -0.00000   -1.17321
    site 14:
        -1.09328   -0.06591    0.02046
        -0.06238   -1.20306    0.09249
         0.02538    0.10886   -1.20207
    site 15:
        -1.09328    0.06591    0.02046
         0.06238   -1.20306   -0.09249
         0.02538   -0.10886   -1.20207
    site 16:
        -1.08540    0.00000    0.08343
         0.00000   -0.99727   -0.00000
         0.10575   -0.00000   -1.33034
    site 17:
        -1.08540    0.00000    0.08343
         0.00000   -0.99727   -0.00000
         0.10575   -0.00000   -1.33034
    site 18:
         2.25744    0.00000   -0.06420
         0.00000    2.00264    0.00000
        -0.06561    0.00000    2.08599
    site 19:
         2.25744    0.00000   -0.06420
         0.00000    2.00264    0.00000
        -0.06561    0.00000    2.08599
    site 20:
         2.14377    0.00000   -0.15532
         0.00000    1.81697    0.00000
        -0.15825    0.00000    1.89373
    site 21:
         2.14377    0.00000   -0.15532
         0.00000    1.81697    0.00000
        -0.15825    0.00000    1.89373
    site 22:
         2.35449    0.00000   -0.11717
         0.00000    2.25130    0.00000
        -0.11259    0.00000    2.25258
    site 23:
         2.35449    0.00000   -0.11717
         0.00000    2.25130    0.00000
        -0.11259    0.00000    2.25258
    site 24:
         1.39013    0.00000    0.01114
         0.00000    1.41226    0.00000
         0.01175    0.00000    1.40610
    site 25:
         1.30740    0.00000    0.08091
         0.00000    1.43291    0.00000
         0.07317    0.00000    1.36526
    site 26:
         1.30740    0.00000    0.08091
         0.00000    1.43291    0.00000
         0.07317    0.00000    1.36526
    site 27:
         1.39013    0.00000    0.01114
         0.00000    1.41226    0.00000
         0.01175    0.00000    1.40610
    site 28:
         1.27506    0.00000    0.05300
         0.00000    1.43002    0.00000
         0.05948    0.00000    1.43253
    site 29:
         1.27506    0.00000    0.05300
         0.00000    1.43002    0.00000
         0.05948    0.00000    1.43253
  Z* charge neutrality: 4.199e-4 e pre-enforcement
```

Its mean ε∞ is 2.3315, and its Born charges differ from the first run's by at most 0.001 e.

The mean of ε∞ is 2.33 ± 0.01. None of the tests changes it in these digits.

The mean static permittivity is 6.11 ± 0.02. Worked out again, it changes by 0.015 with every frequency raised by 0.15%, as the tests moved the first frozen mode, with its noise added in quadrature.

The error bars are numerical, and rounded up. They leave out the functional's own error, which is usually the larger, and all effects of temperature.

### Ordering F1-200 (P1)

#### The electrons' response

A steady field polarises the electrons while the nuclei stay where they are. Density-functional perturbation theory gives that response, local fields included, here in HSE06 in our DFT code, starting from a mesh of 2×2×2 k-points. The cell is the one that was relaxed for the vibrations, in r²SCAN+rVV10 with a Hubbard U of 3.97 eV on Ni, and the axes are its Cartesian ones. The gap in this run is 6.16 eV.

It printed the following, with the sites numbered from 0 in the order F1, F2, F3, F4, F5, F6, F7, F8, F9, F10, F11, F12, F13, F14, F15, F16, F17, F18, F19, F20, F21, F22, F23, F24, F25, F26, F27, F28, F29, F30, F31, F32, F33, F34, F35, F36, Zn1, Zn2, Zn3, Zn4, Mg1, Mg2, Mg3, Mg4, Ni1, Ni2, Ni3, Ni4, Cs1, Cs2, Cs3, Cs4, Cs5, Cs6, Cs7, Cs8, Cs9, Cs10, Cs11, Cs12.

```
  ε∞ (high-frequency dielectric tensor):
        2.337017    -0.002187     0.004949
       -0.002187     2.324059    -0.000828
        0.004949    -0.000827     2.328522
  Born effective charges Z* (e; rows j = field, columns β = displacement):
    site 0:
        -1.36494   -0.11795    0.23587
        -0.10127   -1.09863    0.04319
         0.18743    0.03612   -1.13958
    site 1:
        -1.04998   -0.08623   -0.13956
        -0.06357   -1.13023   -0.14247
        -0.09531   -0.15269   -1.42048
    site 2:
        -1.05558    0.15392   -0.00678
         0.11601   -1.46644    0.08280
        -0.00387    0.09824   -1.08031
    site 3:
        -1.09212    0.03715   -0.06770
         0.05683   -1.08034    0.12469
        -0.10470    0.12182   -1.25115
    site 4:
        -1.24832    0.13494    0.04195
         0.15304   -1.11205   -0.05223
         0.07099   -0.06412   -1.06525
    site 5:
        -1.21801    0.05084   -0.10604
         0.00941   -1.25329    0.03078
        -0.10011    0.04760   -1.01426
    site 6:
        -1.08090    0.04273   -0.06547
         0.06537   -1.08368    0.12856
        -0.09168    0.12990   -1.25027
    site 7:
        -1.21985    0.10799   -0.01828
         0.10885   -1.08583   -0.10525
        -0.01473   -0.10391   -1.16314
    site 8:
        -1.22417   -0.04728   -0.09973
        -0.05561   -1.22170    0.00028
        -0.10953    0.01750   -1.03190
    site 9:
        -1.35779   -0.11912    0.22350
        -0.09568   -1.08387    0.03345
         0.20840    0.04475   -1.16487
    site 10:
        -0.99204   -0.12873   -0.21676
        -0.09118   -1.07918   -0.22884
        -0.15627   -0.27663   -1.59170
    site 11:
        -1.04468    0.15714   -0.01311
         0.11697   -1.47114    0.07845
        -0.00246    0.06602   -1.08526
    site 12:
        -1.31273   -0.01742    0.03084
        -0.01448   -1.01252    0.10174
        -0.00029    0.09863   -1.16452
    site 13:
        -1.25315    0.13530    0.04760
         0.14926   -1.10074   -0.04951
         0.07107   -0.06326   -1.06533
    site 14:
        -1.24430   -0.11337   -0.08860
        -0.14123   -1.14700   -0.04443
        -0.07980   -0.04060   -1.02562
    site 15:
        -1.27609   -0.00169    0.00085
         0.00081   -1.06936    0.10996
        -0.00549    0.11286   -1.22453
    site 16:
        -1.22289    0.10807   -0.01880
         0.10573   -1.07804   -0.10808
        -0.02128   -0.10853   -1.17038
    site 17:
        -1.22136   -0.11684   -0.07683
        -0.14368   -1.15508   -0.04443
        -0.07534   -0.03383   -1.03044
    site 18:
        -1.23281   -0.05619    0.10556
        -0.06323   -1.13394    0.01740
         0.10526    0.01156   -1.12779
    site 19:
        -1.08411   -0.04422   -0.05616
        -0.04381   -1.14692   -0.07375
        -0.05507   -0.06383   -1.26562
    site 20:
        -1.01502    0.16397   -0.00867
         0.13438   -1.47646    0.09326
        -0.00571    0.10509   -1.04434
    site 21:
        -1.09299    0.04005   -0.07196
         0.05995   -1.08404    0.13215
        -0.09193    0.13210   -1.24224
    site 22:
        -1.22039    0.13155    0.04488
         0.15220   -1.12183   -0.05219
         0.06584   -0.06896   -1.07497
    site 23:
        -1.24734   -0.10921   -0.08348
        -0.13985   -1.13711   -0.04652
        -0.08327   -0.03481   -1.04283
    site 24:
        -1.20606    0.00927   -0.01939
         0.01088   -1.04643    0.13299
        -0.02154    0.12920   -1.21638
    site 25:
        -1.22246    0.13626    0.05302
         0.15866   -1.12095   -0.04767
         0.07387   -0.06547   -1.07080
    site 26:
        -1.26339    0.00037   -0.09327
        -0.02530   -1.26100    0.00996
        -0.08012    0.00636   -1.04597
    site 27:
        -1.48755   -0.20300    0.37896
        -0.15329   -1.02544    0.06886
         0.31179    0.07913   -1.14645
    site 28:
        -1.05445   -0.07433   -0.10514
        -0.06216   -1.11627   -0.13940
        -0.09435   -0.16287   -1.43263
    site 29:
        -1.05857    0.13205    0.00451
         0.11123   -1.46419    0.08383
        -0.00066    0.12096   -1.07842
    site 30:
        -1.09998    0.04021   -0.07880
         0.05364   -1.06581    0.12365
        -0.10781    0.12837   -1.25771
    site 31:
        -1.21752    0.05429   -0.10729
         0.06061   -1.04961   -0.11454
        -0.07361   -0.11646   -1.22674
    site 32:
        -1.22708   -0.11374   -0.07737
        -0.14266   -1.14274   -0.04527
        -0.08111   -0.02623   -1.04401
    site 33:
        -1.21672    0.00889   -0.02778
         0.00263   -1.02813    0.12485
        -0.04626    0.12244   -1.22769
    site 34:
        -1.26791    0.07536   -0.05103
         0.07813   -1.09767   -0.09602
        -0.02348   -0.09488   -1.20428
    site 35:
        -1.22445   -0.05232   -0.09963
        -0.05199   -1.23518    0.00289
        -0.09867    0.00288   -1.00863
    site 36:
         2.34881   -0.02920    0.09739
        -0.02826    2.18362    0.01117
         0.09262    0.01978    2.27695
    site 37:
         2.38623   -0.08865    0.17057
        -0.07365    1.98807   -0.03058
         0.16032   -0.03401    2.04600
    site 38:
         2.34789   -0.03567    0.07472
        -0.03670    2.19470   -0.01833
         0.07398   -0.01662    2.20430
    site 39:
         2.39193   -0.00921    0.01721
        -0.01376    2.19152   -0.02039
         0.02271   -0.02748    2.23497
    site 40:
         2.20566   -0.05016    0.10291
        -0.05020    2.09047   -0.01250
         0.10093   -0.00413    2.09118
    site 41:
         2.20054   -0.06174    0.08155
        -0.06033    2.10105   -0.03070
         0.08226   -0.03262    2.04707
    site 42:
         2.25664   -0.04102    0.06360
        -0.04753    2.08310   -0.03616
         0.06615   -0.04182    2.05064
    site 43:
         2.25643   -0.04798    0.07315
        -0.04611    2.06471   -0.01630
         0.07592   -0.01840    2.10899
    site 44:
         2.22241   -0.01034    0.05882
        -0.00786    2.02411    0.00121
         0.05588    0.00134    2.11068
    site 45:
         2.13849   -0.07009    0.13855
        -0.07494    1.84110   -0.03427
         0.13471   -0.03003    1.86828
    site 46:
         2.14864   -0.07333    0.14013
        -0.06606    1.82242   -0.02675
         0.14787   -0.03213    1.88460
    site 47:
         2.10215   -0.05897    0.10686
        -0.06746    1.87407   -0.02807
         0.11191   -0.02694    1.89790
    site 48:
         1.30886    0.02315   -0.05746
         0.02268    1.42552    0.00679
        -0.05635    0.00688    1.39440
    site 49:
         1.38412    0.01462   -0.00896
         0.01282    1.42106    0.00360
        -0.00920    0.00450    1.39804
    site 50:
         1.28450    0.04380   -0.05873
         0.04297    1.42000    0.01001
        -0.06188    0.00761    1.41626
    site 51:
         1.31876    0.01738   -0.06807
         0.02046    1.41181    0.01198
        -0.06269    0.01307    1.39008
    site 52:
         1.39262   -0.01218   -0.02247
        -0.01158    1.41627    0.04034
        -0.01764    0.03809    1.39923
    site 53:
         1.28306    0.03634   -0.06441
         0.03809    1.42710    0.00706
        -0.06598    0.00575    1.40982
    site 54:
         1.29548    0.05036   -0.04958
         0.04582    1.42556    0.02101
        -0.05025    0.02277    1.41320
    site 55:
         1.38916    0.00550   -0.01032
         0.00413    1.41078    0.00189
        -0.00972    0.00225    1.41045
    site 56:
         1.27875    0.03744   -0.07161
         0.03568    1.43725    0.02287
        -0.06826    0.02639    1.39680
    site 57:
         1.29249    0.01721   -0.03178
         0.02009    1.41852    0.00618
        -0.03754    0.00266    1.41840
    site 58:
         1.37358    0.01750   -0.00900
         0.01799    1.40391   -0.03600
        -0.01400   -0.03419    1.43165
    site 59:
         1.31050    0.00651   -0.04300
         0.00807    1.40614    0.01280
        -0.04196    0.01284    1.39659
  Z* charge neutrality: 8.097e-4 e pre-enforcement
```

The principal values of the electronic permittivity ε∞ are 2.324, 2.326 and 2.340, with a mean of 2.330. Their square roots, 1.524, 1.525 and 1.530, are the refractive indices well below the gap and above the vibrations.

The log of the vibrations tells of the spins and the U.

With spin, this code has no perturbation theory for an electric field in r²SCAN, so that is in the hybrid HSE06, without a U, on the same structure and in the same spin order.

#### Born charges

A Born charge Z*(αβ) is the dipole along α that appears for each Å that the atom moves along β, which is also the force along β in a field along α. The charges have to sum to zero over the cell. Our DFT code's raw ones missed that by 0.00081 e, which it took off itself. The printed tensors come to the following in e, for one atom of each site:

| Site | Atoms | Mean | Principal values of the symmetric part |
| --- | --- | --- | --- |
| F1 | 1 | -1.201 | -1.52 -1.08 -1.00 |
| F2 | 1 | -1.200 | -1.52 -1.08 -1.00 |
| F3 | 1 | -1.201 | -1.52 -1.07 -1.01 |
| F4 | 1 | -1.141 | -1.35 -1.06 -1.02 |
| F5 | 1 | -1.142 | -1.36 -1.05 -1.01 |
| F6 | 1 | -1.162 | -1.30 -1.22 -0.97 |
| F7 | 1 | -1.138 | -1.35 -1.05 -1.01 |
| F8 | 1 | -1.156 | -1.29 -1.20 -0.97 |
| F9 | 1 | -1.159 | -1.30 -1.20 -0.98 |
| F10 | 1 | -1.202 | -1.53 -1.07 -1.01 |
| F11 | 1 | -1.221 | -1.76 -0.99 -0.92 |
| F12 | 1 | -1.200 | -1.52 -1.08 -1.00 |
| F13 | 1 | -1.163 | -1.32 -1.21 -0.96 |
| F14 | 1 | -1.140 | -1.36 -1.05 -1.01 |
| F15 | 1 | -1.139 | -1.36 -1.06 -1.00 |
| F16 | 1 | -1.190 | -1.28 -1.28 -1.01 |
| F17 | 1 | -1.157 | -1.29 -1.21 -0.97 |
| F18 | 1 | -1.136 | -1.35 -1.06 -1.00 |
| F19 | 1 | -1.165 | -1.32 -1.12 -1.06 |
| F20 | 1 | -1.166 | -1.32 -1.12 -1.06 |
| F21 | 1 | -1.179 | -1.54 -1.03 -0.96 |
| F22 | 1 | -1.140 | -1.35 -1.06 -1.01 |
| F23 | 1 | -1.139 | -1.35 -1.06 -1.01 |
| F24 | 1 | -1.142 | -1.36 -1.06 -1.01 |
| F25 | 1 | -1.156 | -1.29 -1.20 -0.98 |
| F26 | 1 | -1.138 | -1.35 -1.05 -1.01 |
| F27 | 1 | -1.190 | -1.30 -1.26 -1.02 |
| F28 | 1 | -1.220 | -1.75 -0.99 -0.92 |
| F29 | 1 | -1.201 | -1.52 -1.07 -1.01 |
| F30 | 1 | -1.200 | -1.52 -1.07 -1.01 |
| F31 | 1 | -1.141 | -1.36 -1.06 -1.00 |
| F32 | 1 | -1.165 | -1.32 -1.21 -0.96 |
| F33 | 1 | -1.138 | -1.34 -1.06 -1.01 |
| F34 | 1 | -1.158 | -1.30 -1.20 -0.97 |
| F35 | 1 | -1.190 | -1.30 -1.26 -1.01 |
| F36 | 1 | -1.156 | -1.30 -1.20 -0.97 |
| Zn1 | 1 | 2.270 | 2.16 2.23 2.42 |
| Zn2 | 1 | 2.140 | 1.97 1.98 2.47 |
| Zn3 | 1 | 2.249 | 2.17 2.19 2.39 |
| Zn4 | 1 | 2.273 | 2.18 2.24 2.40 |
| Mg1 | 1 | 2.129 | 2.03 2.08 2.28 |
| Mg2 | 1 | 2.116 | 2.01 2.07 2.26 |
| Mg3 | 1 | 2.130 | 2.02 2.08 2.29 |
| Mg4 | 1 | 2.143 | 2.05 2.08 2.30 |
| Ni1 | 1 | 2.119 | 2.02 2.09 2.25 |
| Ni2 | 1 | 1.949 | 1.81 1.82 2.21 |
| Ni3 | 1 | 1.952 | 1.81 1.82 2.23 |
| Ni4 | 1 | 1.958 | 1.85 1.86 2.17 |
| Cs1 | 1 | 1.376 | 1.28 1.42 1.43 |
| Cs2 | 1 | 1.401 | 1.38 1.40 1.43 |
| Cs3 | 1 | 1.374 | 1.25 1.43 1.44 |
| Cs4 | 1 | 1.374 | 1.28 1.42 1.43 |
| Cs5 | 1 | 1.403 | 1.36 1.39 1.46 |
| Cs6 | 1 | 1.373 | 1.25 1.43 1.44 |
| Cs7 | 1 | 1.378 | 1.26 1.43 1.44 |
| Cs8 | 1 | 1.403 | 1.38 1.41 1.41 |
| Cs9 | 1 | 1.371 | 1.24 1.43 1.45 |
| Cs10 | 1 | 1.376 | 1.28 1.42 1.43 |
| Cs11 | 1 | 1.403 | 1.36 1.38 1.46 |
| Cs12 | 1 | 1.371 | 1.29 1.40 1.42 |

The mean Born charges are -1.17 on F (nominally -1), +2.23 on Zn (nominally +2), +2.13 on Mg (nominally +2), +1.99 on Ni (nominally +2) and +1.38 on Cs (nominally +1). A Born charge differs from the ion's own charge because electrons shift along the bonds as their lengths change. The nominal charges are only those assumed for the formula, and needn't be the ions' own.

#### The lattice's part

In a slow field the ions move too, along the modes that were calculated for the vibrations at Γ. A mode with the mass-weighted eigenvector e has the dipole p(α) = Σ Z*(αβ) e(β)/√m, summed over the atoms, and adds 4π(e²/4πε₀) p(α) p(β)/(V ω²) to the permittivity, where e²/4πε₀ = 14.400 eV Å.

For the mode that adds most, at 90 cm⁻¹ (A), |p|² is 0.11267 e²/amu, ω² is 0.02972 eV/Å²/amu and V is 953.71 Å³. So it adds 4π × 14.400 × 0.11267/(953.71 × 0.02972) = 0.719 to the trace, or 0.240 to the mean. All the real modes that carry a dipole follow.

| cm⁻¹ | Symmetry | Dipole p (e/√amu) | Δε xx | yy | zz | yz | xz | xy | Mean |
| --- | --- | --- | --- | --- | --- | --- | --- | --- | --- |
| 54.3 | A | 0.0020 -0.0007 0.0031 | 0.000 | 0.000 | 0.000 | 0.000 | 0.000 | 0.000 | 0.000 |
| 55.2 | A | -0.0022 0.0025 0.0005 | 0.000 | 0.000 | 0.000 | 0.000 | 0.000 | 0.000 | 0.000 |
| 57.2 | A | -0.0015 0.0034 0.0000 | 0.000 | 0.000 | 0.000 | 0.000 | 0.000 | 0.000 | 0.000 |
| 57.4 | A | -0.0031 0.0011 0.0063 | 0.000 | 0.000 | 0.001 | 0.000 | 0.000 | 0.000 | 0.000 |
| 58.9 | A | 0.0043 -0.0017 0.0020 | 0.000 | 0.000 | 0.000 | 0.000 | 0.000 | 0.000 | 0.000 |
| 59.9 | A | 0.0021 0.0096 0.0005 | 0.000 | 0.001 | 0.000 | 0.000 | 0.000 | 0.000 | 0.000 |
| 60.7 | A | 0.0014 0.0027 0.0011 | 0.000 | 0.000 | 0.000 | 0.000 | 0.000 | 0.000 | 0.000 |
| 63.8 | A | 0.0076 0.0003 0.0073 | 0.001 | 0.000 | 0.001 | 0.000 | 0.001 | 0.000 | 0.000 |
| 63.9 | A | -0.0045 -0.0012 -0.0015 | 0.000 | 0.000 | 0.000 | 0.000 | 0.000 | 0.000 | 0.000 |
| 65.7 | A | -0.0017 0.0014 -0.0064 | 0.000 | 0.000 | 0.000 | 0.000 | 0.000 | 0.000 | 0.000 |
| 66.0 | A | 0.0025 0.0006 -0.0028 | 0.000 | 0.000 | 0.000 | 0.000 | 0.000 | 0.000 | 0.000 |
| 66.9 | A | -0.0008 0.0005 -0.0041 | 0.000 | 0.000 | 0.000 | 0.000 | 0.000 | 0.000 | 0.000 |
| 68.9 | A | -0.0055 0.0018 0.0018 | 0.000 | 0.000 | 0.000 | 0.000 | 0.000 | 0.000 | 0.000 |
| 70.1 | A | -0.1445 0.0326 -0.0597 | 0.219 | 0.011 | 0.037 | -0.020 | 0.091 | -0.050 | 0.089 |
| 72.1 | A | 0.0001 0.0187 0.0492 | 0.000 | 0.003 | 0.024 | 0.009 | 0.000 | 0.000 | 0.009 |
| 72.7 | A | 0.0181 0.0604 -0.0153 | 0.003 | 0.036 | 0.002 | -0.009 | -0.003 | 0.011 | 0.014 |
| 73.4 | A | -0.0266 0.0074 0.0392 | 0.007 | 0.001 | 0.015 | 0.003 | -0.010 | -0.002 | 0.007 |
| 73.9 | A | -0.0121 0.0024 -0.0027 | 0.001 | 0.000 | 0.000 | 0.000 | 0.000 | 0.000 | 0.001 |
| 74.5 | A | -0.0005 -0.0148 0.0028 | 0.000 | 0.002 | 0.000 | 0.000 | 0.000 | 0.000 | 0.001 |
| 75.3 | A | -0.0018 -0.0078 -0.0097 | 0.000 | 0.001 | 0.001 | 0.001 | 0.000 | 0.000 | 0.000 |
| 76.1 | A | -0.0011 0.0009 -0.0021 | 0.000 | 0.000 | 0.000 | 0.000 | 0.000 | 0.000 | 0.000 |
| 77.8 | A | 0.0003 0.0008 0.0004 | 0.000 | 0.000 | 0.000 | 0.000 | 0.000 | 0.000 | 0.000 |
| 78.0 | A | 0.0048 -0.0024 0.0013 | 0.000 | 0.000 | 0.000 | 0.000 | 0.000 | 0.000 | 0.000 |
| 79.5 | A | -0.0035 -0.0051 0.0056 | 0.000 | 0.000 | 0.000 | 0.000 | 0.000 | 0.000 | 0.000 |
| 80.0 | A | -0.0028 0.0011 0.0113 | 0.000 | 0.000 | 0.001 | 0.000 | 0.000 | 0.000 | 0.000 |
| 80.9 | A | -0.0002 0.0012 -0.0011 | 0.000 | 0.000 | 0.000 | 0.000 | 0.000 | 0.000 | 0.000 |
| 81.0 | A | -0.0016 0.0007 0.0022 | 0.000 | 0.000 | 0.000 | 0.000 | 0.000 | 0.000 | 0.000 |
| 84.6 | A | 0.0580 -0.0090 0.0200 | 0.024 | 0.001 | 0.003 | -0.001 | 0.008 | -0.004 | 0.009 |
| 84.9 | A | 0.0411 -0.0036 0.0187 | 0.012 | 0.000 | 0.003 | 0.000 | 0.006 | -0.001 | 0.005 |
| 86.2 | A | -0.0197 0.0087 -0.0086 | 0.003 | 0.001 | 0.001 | -0.001 | 0.001 | -0.001 | 0.001 |
| 88.3 | A | -0.2265 0.0510 -0.0934 | 0.339 | 0.017 | 0.058 | -0.031 | 0.140 | -0.076 | 0.138 |
| 89.9 | A | 0.3023 -0.0666 0.1299 | 0.583 | 0.028 | 0.108 | -0.055 | 0.251 | -0.128 | 0.240 |
| 90.1 | A | 0.1385 -0.0246 0.0549 | 0.122 | 0.004 | 0.019 | -0.009 | 0.048 | -0.022 | 0.048 |
| 92.5 | A | -0.1973 0.0487 -0.0863 | 0.235 | 0.014 | 0.045 | -0.025 | 0.103 | -0.058 | 0.098 |
| 97.1 | A | 0.0512 -0.0122 0.0361 | 0.014 | 0.001 | 0.007 | -0.002 | 0.010 | -0.003 | 0.007 |
| 98.7 | A | -0.0061 -0.0006 0.0004 | 0.000 | 0.000 | 0.000 | 0.000 | 0.000 | 0.000 | 0.000 |
| 100.0 | A | -0.0684 0.0311 -0.0234 | 0.024 | 0.005 | 0.003 | -0.004 | 0.008 | -0.011 | 0.011 |
| 109.5 | A | 0.0386 0.0379 -0.0326 | 0.006 | 0.006 | 0.005 | -0.005 | -0.005 | 0.006 | 0.006 |
| 111.3 | A | -0.0523 -0.1304 0.0029 | 0.011 | 0.071 | 0.000 | -0.002 | -0.001 | 0.028 | 0.027 |
| 112.4 | A | -0.0526 0.1446 0.2196 | 0.011 | 0.085 | 0.197 | 0.130 | -0.047 | -0.031 | 0.098 |
| 114.2 | A | -0.1616 -0.1908 0.2600 | 0.103 | 0.144 | 0.267 | -0.196 | -0.166 | 0.122 | 0.171 |
| 114.4 | A | -0.0578 -0.1098 0.1104 | 0.013 | 0.048 | 0.048 | -0.048 | -0.025 | 0.025 | 0.036 |
| 115.6 | A | -0.0907 0.2419 0.3324 | 0.032 | 0.226 | 0.426 | 0.310 | -0.116 | -0.085 | 0.228 |
| 116.7 | A | -0.0965 -0.2907 0.0942 | 0.035 | 0.320 | 0.034 | -0.104 | -0.034 | 0.106 | 0.130 |
| 118.0 | A | 0.0578 0.0813 0.0007 | 0.012 | 0.024 | 0.000 | 0.000 | 0.000 | 0.017 | 0.012 |
| 118.0 | A | 0.0557 0.3293 -0.0011 | 0.011 | 0.402 | 0.000 | -0.001 | 0.000 | 0.068 | 0.138 |
| 119.1 | A | -0.0361 -0.0249 0.0399 | 0.005 | 0.002 | 0.006 | -0.004 | -0.005 | 0.003 | 0.004 |
| 120.2 | A | -0.0386 0.0139 0.0617 | 0.005 | 0.001 | 0.014 | 0.003 | -0.008 | -0.002 | 0.007 |
| 121.6 | A | 0.0157 0.0112 -0.1053 | 0.001 | 0.000 | 0.039 | -0.004 | -0.006 | 0.001 | 0.013 |
| 123.6 | A | -0.0789 0.0326 0.1989 | 0.021 | 0.004 | 0.134 | 0.022 | -0.053 | -0.009 | 0.053 |
| 134.2 | A | -0.0175 -0.0472 -0.0152 | 0.001 | 0.006 | 0.001 | 0.002 | 0.001 | 0.002 | 0.003 |
| 139.8 | A | -0.0396 0.0011 0.1031 | 0.004 | 0.000 | 0.028 | 0.000 | -0.011 | 0.000 | 0.011 |
| 141.7 | A | 0.0138 -0.0633 -0.0521 | 0.000 | 0.010 | 0.007 | 0.008 | -0.002 | -0.002 | 0.006 |
| 142.0 | A | 0.0011 0.0398 0.0121 | 0.000 | 0.004 | 0.000 | 0.001 | 0.000 | 0.000 | 0.001 |
| 143.3 | A | 0.0135 0.0464 -0.0257 | 0.000 | 0.005 | 0.002 | -0.003 | -0.001 | 0.002 | 0.003 |
| 144.6 | A | -0.0046 -0.0247 0.0085 | 0.000 | 0.002 | 0.000 | -0.001 | 0.000 | 0.000 | 0.001 |
| 146.3 | A | -0.0217 0.0436 0.1019 | 0.001 | 0.005 | 0.025 | 0.011 | -0.005 | -0.002 | 0.010 |
| 148.9 | A | -0.0094 0.0231 0.0395 | 0.000 | 0.001 | 0.004 | 0.002 | -0.001 | -0.001 | 0.002 |
| 155.9 | A | -0.0018 -0.0159 -0.0277 | 0.000 | 0.001 | 0.002 | 0.001 | 0.000 | 0.000 | 0.001 |
| 158.1 | A | -0.0173 -0.0855 0.0372 | 0.001 | 0.015 | 0.003 | -0.007 | -0.001 | 0.003 | 0.006 |
| 159.8 | A | 0.0030 0.0993 0.0569 | 0.000 | 0.020 | 0.007 | 0.011 | 0.000 | 0.001 | 0.009 |
| 160.9 | A | -0.0132 -0.1199 -0.0376 | 0.000 | 0.029 | 0.003 | 0.009 | 0.001 | 0.003 | 0.011 |
| 162.0 | A | 0.0805 0.1123 -0.1240 | 0.013 | 0.025 | 0.030 | -0.027 | -0.020 | 0.018 | 0.023 |
| 162.6 | A | 0.0343 0.0707 -0.0090 | 0.002 | 0.010 | 0.000 | -0.001 | -0.001 | 0.005 | 0.004 |
| 163.7 | A | 0.0411 0.0775 -0.1178 | 0.003 | 0.012 | 0.027 | -0.018 | -0.009 | 0.006 | 0.014 |
| 165.5 | A | 0.0046 -0.0906 -0.1186 | 0.000 | 0.015 | 0.026 | 0.020 | -0.001 | -0.001 | 0.014 |
| 167.6 | A | -0.0376 0.0166 0.0026 | 0.003 | 0.001 | 0.000 | 0.000 | 0.000 | -0.001 | 0.001 |
| 170.5 | A | -0.0006 0.0033 -0.0076 | 0.000 | 0.000 | 0.000 | 0.000 | 0.000 | 0.000 | 0.000 |
| 171.2 | A | 0.0178 -0.0430 -0.0016 | 0.001 | 0.003 | 0.000 | 0.000 | 0.000 | -0.001 | 0.001 |
| 173.2 | A | 0.0658 0.0810 -0.0467 | 0.007 | 0.011 | 0.004 | -0.007 | -0.005 | 0.009 | 0.007 |
| 175.3 | A | -0.0471 0.1185 0.0561 | 0.004 | 0.024 | 0.005 | 0.011 | -0.004 | -0.009 | 0.011 |
| 176.7 | A | -0.0724 -0.0070 0.0906 | 0.009 | 0.000 | 0.014 | -0.001 | -0.011 | 0.001 | 0.007 |
| 179.8 | A | -0.0103 -0.0125 -0.0014 | 0.000 | 0.000 | 0.000 | 0.000 | 0.000 | 0.000 | 0.000 |
| 181.3 | A | 0.1258 0.0133 -0.0155 | 0.025 | 0.000 | 0.000 | 0.000 | -0.003 | 0.003 | 0.009 |
| 183.5 | A | -0.0218 0.0137 -0.0573 | 0.001 | 0.000 | 0.005 | -0.001 | 0.002 | 0.000 | 0.002 |
| 187.6 | A | 0.0643 0.0383 0.0109 | 0.006 | 0.002 | 0.000 | 0.001 | 0.001 | 0.004 | 0.003 |
| 191.1 | A | 0.1660 -0.0343 0.0101 | 0.039 | 0.002 | 0.000 | 0.000 | 0.002 | -0.008 | 0.014 |
| 191.8 | A | -0.0117 -0.0630 -0.0557 | 0.000 | 0.006 | 0.004 | 0.005 | 0.001 | 0.001 | 0.003 |
| 194.6 | A | 0.0056 0.0205 0.0142 | 0.000 | 0.001 | 0.000 | 0.000 | 0.000 | 0.000 | 0.000 |
| 200.6 | A | 0.1352 -0.0383 0.0142 | 0.023 | 0.002 | 0.000 | -0.001 | 0.002 | -0.007 | 0.009 |
| 203.2 | A | -0.2123 0.0749 -0.0558 | 0.056 | 0.007 | 0.004 | -0.005 | 0.015 | -0.020 | 0.022 |
| 204.5 | A | 0.1265 -0.0256 0.1518 | 0.020 | 0.001 | 0.028 | -0.005 | 0.024 | -0.004 | 0.016 |
| 206.5 | A | 0.1611 -0.2594 0.2095 | 0.031 | 0.081 | 0.053 | -0.066 | 0.041 | -0.051 | 0.055 |
| 207.5 | A | -0.0656 -0.1004 -0.3230 | 0.005 | 0.012 | 0.125 | 0.039 | 0.025 | 0.008 | 0.047 |
| 208.7 | A | 0.1833 0.1861 -0.0772 | 0.040 | 0.041 | 0.007 | -0.017 | -0.017 | 0.040 | 0.029 |
| 211.8 | A | -0.2709 -0.0971 -0.0645 | 0.084 | 0.011 | 0.005 | 0.007 | 0.020 | 0.030 | 0.033 |
| 213.8 | A | 0.1259 0.1054 -0.0214 | 0.018 | 0.013 | 0.001 | -0.003 | -0.003 | 0.015 | 0.010 |
| 214.5 | A | 0.3321 -0.0608 -0.0580 | 0.124 | 0.004 | 0.004 | 0.004 | -0.022 | -0.023 | 0.044 |
| 215.3 | A | -0.1299 0.3123 -0.1123 | 0.019 | 0.109 | 0.014 | -0.039 | 0.016 | -0.045 | 0.047 |
| 217.6 | A | 0.0658 0.1966 0.2444 | 0.005 | 0.042 | 0.065 | 0.052 | 0.018 | 0.014 | 0.037 |
| 219.8 | A | 0.2940 -0.1545 -0.1090 | 0.092 | 0.026 | 0.013 | 0.018 | -0.034 | -0.049 | 0.044 |
| 221.2 | A | 0.2061 0.1028 0.1809 | 0.045 | 0.011 | 0.035 | 0.020 | 0.039 | 0.022 | 0.030 |
| 222.3 | A | -0.0625 0.0607 -0.1103 | 0.004 | 0.004 | 0.013 | -0.007 | 0.007 | -0.004 | 0.007 |
| 226.8 | A | 0.0259 -0.1246 -0.0002 | 0.001 | 0.016 | 0.000 | 0.000 | 0.000 | -0.003 | 0.005 |
| 230.0 | A | -0.0137 0.0266 0.3005 | 0.000 | 0.001 | 0.088 | 0.008 | -0.004 | 0.000 | 0.030 |
| 234.5 | A | 0.0935 0.1728 -0.0590 | 0.008 | 0.028 | 0.003 | -0.010 | -0.005 | 0.015 | 0.013 |
| 237.7 | A | -0.0570 0.0133 -0.0880 | 0.003 | 0.000 | 0.007 | -0.001 | 0.005 | -0.001 | 0.003 |
| 239.9 | A | 0.3262 0.0715 -0.3663 | 0.095 | 0.005 | 0.120 | -0.023 | -0.107 | 0.021 | 0.073 |
| 243.8 | A | -0.0510 -0.3209 -0.0967 | 0.002 | 0.089 | 0.008 | 0.027 | 0.004 | 0.014 | 0.033 |
| 248.4 | A | -0.0178 0.0445 -0.0635 | 0.000 | 0.002 | 0.003 | -0.002 | 0.001 | -0.001 | 0.002 |
| 248.9 | A | 0.0479 0.0117 -0.0513 | 0.002 | 0.000 | 0.002 | 0.000 | -0.002 | 0.000 | 0.001 |
| 249.9 | A | -0.0378 0.2903 -0.2035 | 0.001 | 0.070 | 0.034 | -0.049 | 0.006 | -0.009 | 0.035 |
| 252.1 | A | -0.2083 -0.0974 -0.0505 | 0.035 | 0.008 | 0.002 | 0.004 | 0.009 | 0.016 | 0.015 |
| 253.4 | A | 0.1402 0.1718 0.0899 | 0.016 | 0.024 | 0.006 | 0.012 | 0.010 | 0.019 | 0.015 |
| 255.1 | A | 0.1480 -0.4015 -0.0632 | 0.017 | 0.128 | 0.003 | 0.020 | -0.007 | -0.047 | 0.049 |
| 256.6 | A | -0.0936 0.0955 0.2696 | 0.007 | 0.007 | 0.057 | 0.020 | -0.020 | -0.007 | 0.024 |
| 258.8 | A | -0.1765 -0.1794 -0.0049 | 0.024 | 0.025 | 0.000 | 0.001 | 0.001 | 0.024 | 0.016 |
| 262.2 | A | 0.0437 -0.0785 0.0934 | 0.001 | 0.005 | 0.007 | -0.005 | 0.003 | -0.003 | 0.004 |
| 262.7 | A | -0.0571 -0.0623 -0.0625 | 0.002 | 0.003 | 0.003 | 0.003 | 0.003 | 0.003 | 0.003 |
| 266.5 | A | 0.1385 0.3429 -0.1101 | 0.014 | 0.085 | 0.009 | -0.027 | -0.011 | 0.034 | 0.036 |
| 268.4 | A | 0.0207 0.0123 -0.1156 | 0.000 | 0.000 | 0.010 | -0.001 | -0.002 | 0.000 | 0.003 |
| 270.4 | A | -0.0356 0.0052 0.3501 | 0.001 | 0.000 | 0.086 | 0.001 | -0.009 | 0.000 | 0.029 |
| 271.5 | A | -0.0326 -0.0742 0.2143 | 0.001 | 0.004 | 0.032 | -0.011 | -0.005 | 0.002 | 0.012 |
| 273.5 | A | -0.0092 0.0757 0.2384 | 0.000 | 0.004 | 0.039 | 0.012 | -0.002 | 0.000 | 0.014 |
| 274.4 | A | -0.0157 0.1163 0.0310 | 0.000 | 0.009 | 0.001 | 0.002 | 0.000 | -0.001 | 0.003 |
| 275.4 | A | -0.0413 -0.0840 -0.0024 | 0.001 | 0.005 | 0.000 | 0.000 | 0.000 | 0.002 | 0.002 |
| 277.6 | A | 0.0243 0.0471 0.1328 | 0.000 | 0.001 | 0.012 | 0.004 | 0.002 | 0.001 | 0.005 |
| 280.5 | A | 0.1047 -0.2793 -0.0047 | 0.007 | 0.051 | 0.000 | 0.001 | 0.000 | -0.019 | 0.019 |
| 282.1 | A | 0.0175 0.0618 -0.0030 | 0.000 | 0.002 | 0.000 | 0.000 | 0.000 | 0.001 | 0.001 |
| 286.7 | A | -0.1109 0.0737 -0.1672 | 0.008 | 0.003 | 0.018 | -0.008 | 0.012 | -0.005 | 0.010 |
| 287.3 | A | -0.0326 0.1628 0.3005 | 0.001 | 0.017 | 0.056 | 0.031 | -0.006 | -0.003 | 0.025 |
| 291.2 | A | 0.0515 0.0309 -0.0654 | 0.002 | 0.001 | 0.003 | -0.001 | -0.002 | 0.001 | 0.002 |
| 293.4 | A | 0.1139 0.0488 -0.2406 | 0.008 | 0.001 | 0.035 | -0.007 | -0.016 | 0.003 | 0.015 |
| 299.0 | A | 0.2307 0.0177 -0.0861 | 0.031 | 0.000 | 0.004 | -0.001 | -0.011 | 0.002 | 0.012 |
| 300.6 | A | -0.0616 -0.2631 0.0170 | 0.002 | 0.040 | 0.000 | -0.003 | -0.001 | 0.009 | 0.014 |
| 302.4 | A | -0.3858 -0.0857 -0.0810 | 0.084 | 0.004 | 0.004 | 0.004 | 0.018 | 0.019 | 0.031 |
| 304.5 | A | 0.2675 -0.1366 0.0248 | 0.040 | 0.010 | 0.000 | -0.002 | 0.004 | -0.020 | 0.017 |
| 306.7 | A | 0.1248 0.0502 0.0950 | 0.009 | 0.001 | 0.005 | 0.003 | 0.007 | 0.003 | 0.005 |
| 307.5 | A | 0.7407 -0.1435 0.2969 | 0.299 | 0.011 | 0.048 | -0.023 | 0.120 | -0.058 | 0.120 |
| 312.2 | A | -0.0249 0.0093 -0.0012 | 0.000 | 0.000 | 0.000 | 0.000 | 0.000 | 0.000 | 0.000 |
| 314.0 | A | 0.0847 0.0267 -0.0017 | 0.004 | 0.000 | 0.000 | 0.000 | 0.000 | 0.001 | 0.001 |
| 314.5 | A | 0.1266 -0.0120 0.1654 | 0.008 | 0.000 | 0.014 | -0.001 | 0.011 | -0.001 | 0.008 |
| 321.9 | A | 0.3079 -0.1204 0.1334 | 0.047 | 0.007 | 0.009 | -0.008 | 0.020 | -0.018 | 0.021 |
| 328.3 | A | 0.0127 0.0079 0.0953 | 0.000 | 0.000 | 0.004 | 0.000 | 0.001 | 0.000 | 0.001 |
| 331.3 | A | 0.0117 -0.0571 0.1022 | 0.000 | 0.002 | 0.005 | -0.003 | 0.001 | 0.000 | 0.002 |
| 332.3 | A | -0.2872 0.0477 -0.1263 | 0.039 | 0.001 | 0.007 | -0.003 | 0.017 | -0.006 | 0.016 |
| 333.9 | A | -0.7880 0.1753 -0.3069 | 0.287 | 0.014 | 0.044 | -0.025 | 0.112 | -0.064 | 0.115 |
| 336.4 | A | -0.1083 0.0996 -0.0417 | 0.005 | 0.005 | 0.001 | -0.002 | 0.002 | -0.005 | 0.004 |
| 340.2 | A | -0.0637 0.0105 -0.0641 | 0.002 | 0.000 | 0.002 | 0.000 | 0.002 | 0.000 | 0.001 |
| 341.6 | A | 0.1643 0.0523 0.0592 | 0.012 | 0.001 | 0.002 | 0.001 | 0.004 | 0.004 | 0.005 |
| 349.5 | A | -0.0572 0.0302 -0.1454 | 0.001 | 0.000 | 0.009 | -0.002 | 0.004 | -0.001 | 0.004 |
| 351.3 | A | 0.0450 0.0708 0.0686 | 0.001 | 0.002 | 0.002 | 0.002 | 0.001 | 0.001 | 0.002 |
| 356.0 | A | -0.0103 -0.2303 -0.0512 | 0.000 | 0.022 | 0.001 | 0.005 | 0.000 | 0.001 | 0.008 |
| 359.6 | A | -0.1125 -0.1097 0.3860 | 0.005 | 0.005 | 0.059 | -0.017 | -0.017 | 0.005 | 0.023 |
| 361.4 | A | 0.1548 -0.3515 0.0628 | 0.009 | 0.049 | 0.002 | -0.009 | 0.004 | -0.021 | 0.020 |
| 365.8 | A | -0.2058 0.1671 -0.0300 | 0.016 | 0.011 | 0.000 | -0.002 | 0.002 | -0.013 | 0.009 |
| 367.0 | A | 0.7388 0.0715 0.2359 | 0.209 | 0.002 | 0.021 | 0.006 | 0.067 | 0.020 | 0.077 |
| 374.4 | A | 0.0292 -0.3121 0.1254 | 0.000 | 0.036 | 0.006 | -0.014 | 0.001 | -0.003 | 0.014 |
| 378.7 | A | 0.0071 0.1936 0.2108 | 0.000 | 0.013 | 0.016 | 0.015 | 0.001 | 0.000 | 0.010 |
| 381.3 | A | -0.1138 0.0558 0.4198 | 0.005 | 0.001 | 0.063 | 0.008 | -0.017 | -0.002 | 0.023 |
| 383.8 | A | -0.0069 -0.2386 -0.3838 | 0.000 | 0.020 | 0.052 | 0.032 | 0.001 | 0.001 | 0.024 |
| 386.1 | A | 0.1675 -0.2644 -0.4792 | 0.010 | 0.024 | 0.079 | 0.044 | -0.028 | -0.015 | 0.038 |
| 390.2 | A | 0.2821 0.5067 -0.1753 | 0.027 | 0.087 | 0.010 | -0.030 | -0.017 | 0.048 | 0.041 |
| 397.1 | A | -0.0025 -0.2638 -0.0074 | 0.000 | 0.023 | 0.000 | 0.001 | 0.000 | 0.000 | 0.008 |
| 400.8 | A | 0.3596 -0.5804 0.2296 | 0.042 | 0.108 | 0.017 | -0.043 | 0.027 | -0.067 | 0.056 |
| 401.3 | A | -0.1011 0.0363 0.0184 | 0.003 | 0.000 | 0.000 | 0.000 | -0.001 | -0.001 | 0.001 |
| 404.8 | A | 0.1046 0.4665 0.5631 | 0.003 | 0.069 | 0.100 | 0.083 | 0.019 | 0.015 | 0.057 |
| 407.2 | A | 0.5977 0.5033 -0.7022 | 0.111 | 0.079 | 0.153 | -0.110 | -0.131 | 0.094 | 0.114 |
| 414.4 | A | 0.0474 -0.5791 -0.2314 | 0.001 | 0.101 | 0.016 | 0.040 | -0.003 | -0.008 | 0.039 |
| 419.9 | A | -0.1493 0.0324 0.4149 | 0.007 | 0.000 | 0.050 | 0.004 | -0.018 | -0.001 | 0.019 |
| 421.9 | A | -0.1186 -0.0455 -0.0838 | 0.004 | 0.001 | 0.002 | 0.001 | 0.003 | 0.002 | 0.002 |
| 424.0 | A | 0.1245 -0.0274 0.0742 | 0.004 | 0.000 | 0.002 | -0.001 | 0.003 | -0.001 | 0.002 |
| 427.0 | A | -0.0259 0.2543 0.2272 | 0.000 | 0.018 | 0.015 | 0.016 | -0.002 | -0.002 | 0.011 |
| 428.0 | A | 0.0345 -0.2170 -0.0236 | 0.000 | 0.013 | 0.000 | 0.001 | 0.000 | -0.002 | 0.005 |
| 428.8 | A | -0.0181 0.2896 -0.1679 | 0.000 | 0.024 | 0.008 | -0.014 | 0.001 | -0.001 | 0.011 |
| 437.3 | A | -0.1188 -0.1675 -0.1016 | 0.004 | 0.008 | 0.003 | 0.005 | 0.003 | 0.005 | 0.005 |
| 439.0 | A | 0.2600 0.0047 -0.0429 | 0.018 | 0.000 | 0.000 | 0.000 | -0.003 | 0.000 | 0.006 |
| 442.4 | A | -0.0124 -0.1276 -0.0882 | 0.000 | 0.004 | 0.002 | 0.003 | 0.000 | 0.000 | 0.002 |
| 444.7 | A | 0.0058 -0.0330 -0.0793 | 0.000 | 0.000 | 0.002 | 0.001 | 0.000 | 0.000 | 0.001 |
| 446.9 | A | 0.0215 -0.0361 -0.0763 | 0.000 | 0.000 | 0.002 | 0.001 | 0.000 | 0.000 | 0.001 |
| 450.8 | A | -0.0130 0.0125 0.0257 | 0.000 | 0.000 | 0.000 | 0.000 | 0.000 | 0.000 | 0.000 |
| 452.9 | A | 0.0012 -0.0777 0.0390 | 0.000 | 0.002 | 0.000 | -0.001 | 0.000 | 0.000 | 0.001 |
| 455.9 | A | -0.0232 -0.1212 0.0948 | 0.000 | 0.004 | 0.002 | -0.003 | -0.001 | 0.001 | 0.002 |
| 464.8 | A | -0.0192 -0.0132 -0.1098 | 0.000 | 0.000 | 0.003 | 0.000 | 0.001 | 0.000 | 0.001 |
| 467.0 | A | -0.0203 -0.0214 0.1097 | 0.000 | 0.000 | 0.003 | -0.001 | -0.001 | 0.000 | 0.001 |
| 475.6 | A | 0.0402 0.1570 0.0127 | 0.000 | 0.006 | 0.000 | 0.000 | 0.000 | 0.001 | 0.002 |
| 481.3 | A | -0.3057 0.1181 -0.1281 | 0.021 | 0.003 | 0.004 | -0.003 | 0.009 | -0.008 | 0.009 |

With ε∞, the static permittivity is:

```
 6.514  -0.167   0.324
-0.167   5.779  -0.072
 0.324  -0.072   5.886
```

Its principal values are 5.74, 5.75 and 6.69, with a mean of 6.06, of which the lattice gives 62%. It is the value at fixed cell shape, harmonic and at 0 K.

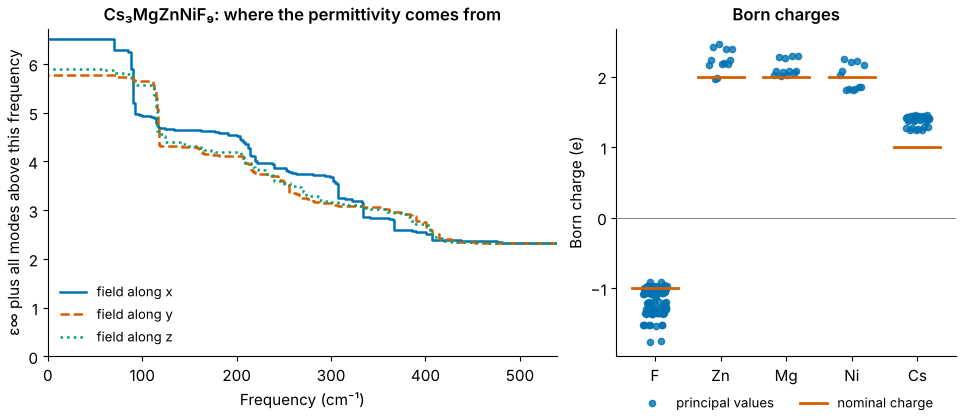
Left: the diagonal entries of the permittivity of ordering F1-200 (P1), as ε∞ plus what each real polar mode adds, summed from the highest mode down, so that they reach the static values at zero frequency. Right: the three principal values of the Born charge of each site, by element.

#### Longitudinal modes

A long longitudinal wave of polarisation carries its own field, which stiffens it. For a wave along the unit vector q, the dynamical matrix gains 4π(e²/4πε₀) (q·p)(q·p)′/(V q·ε∞·q) between any two polar modes. The table has the polar modes' frequencies in cm⁻¹, in order, without that field and for waves along each axis. A row needn't be one mode throughout, since the field mixes them.

| No field | q along x | q along y | q along z |
| --- | --- | --- | --- |
| 54.3 | 54.3 | 54.3 | 54.3 |
| 55.2 | 55.2 | 55.2 | 55.2 |
| 57.2 | 57.2 | 57.2 | 57.2 |
| 57.4 | 57.4 | 57.4 | 57.4 |
| 58.9 | 58.9 | 58.9 | 58.9 |
| 59.9 | 59.9 | 59.9 | 59.9 |
| 60.7 | 60.7 | 60.7 | 60.7 |
| 63.8 | 63.8 | 63.8 | 63.8 |
| 63.9 | 63.9 | 63.9 | 63.9 |
| 65.7 | 65.7 | 65.7 | 65.7 |
| 66.0 | 66.0 | 66.0 | 66.0 |
| 66.9 | 66.9 | 66.9 | 66.9 |
| 68.9 | 68.9 | 68.9 | 68.9 |
| 70.1 | 70.9 | 70.1 | 70.2 |
| 72.1 | 72.1 | 72.1 | 72.2 |
| 72.7 | 72.7 | 72.9 | 72.7 |
| 73.4 | 73.4 | 73.4 | 73.4 |
| 73.9 | 73.9 | 73.9 | 73.9 |
| 74.5 | 74.5 | 74.5 | 74.5 |
| 75.3 | 75.3 | 75.3 | 75.3 |
| 76.1 | 76.1 | 76.1 | 76.1 |
| 77.8 | 77.8 | 77.8 | 77.8 |
| 78.0 | 78.0 | 78.0 | 78.0 |
| 79.5 | 79.5 | 79.5 | 79.5 |
| 80.0 | 80.0 | 80.0 | 80.0 |
| 80.9 | 80.9 | 80.9 | 80.9 |
| 81.0 | 81.0 | 81.0 | 81.0 |
| 84.6 | 84.6 | 84.6 | 84.6 |
| 84.9 | 84.9 | 84.9 | 84.9 |
| 86.2 | 86.2 | 86.2 | 86.2 |
| 88.3 | 88.8 | 88.4 | 88.6 |
| 89.9 | 90.1 | 90.0 | 90.1 |
| 90.1 | 91.8 | 90.2 | 90.7 |
| 92.5 | 96.8 | 92.6 | 92.9 |
| 97.1 | 98.7 | 97.1 | 97.2 |
| 98.7 | 98.9 | 98.7 | 98.7 |
| 100.0 | 101.3 | 100.0 | 100.0 |
| 109.5 | 109.6 | 109.6 | 109.6 |
| 111.3 | 111.4 | 111.5 | 111.3 |
| 112.4 | 112.5 | 112.6 | 112.8 |
| 114.2 | 114.4 | 114.3 | 114.4 |
| 114.4 | 115.1 | 114.6 | 114.8 |
| 115.6 | 116.1 | 116.0 | 116.6 |
| 116.7 | 117.4 | 117.3 | 118.0 |
| 118.0 | 118.0 | 118.0 | 118.0 |
| 118.0 | 118.8 | 119.1 | 119.0 |
| 119.1 | 119.5 | 120.2 | 119.9 |
| 120.2 | 120.5 | 121.6 | 120.8 |
| 121.6 | 121.6 | 123.6 | 122.3 |
| 123.6 | 124.2 | 130.2 | 129.7 |
| 134.2 | 134.2 | 134.5 | 134.2 |
| 139.8 | 139.9 | 139.8 | 140.4 |
| 141.7 | 141.7 | 141.8 | 141.9 |
| 142.0 | 142.0 | 142.2 | 142.0 |
| 143.3 | 143.3 | 143.5 | 143.4 |
| 144.6 | 144.6 | 144.6 | 144.6 |
| 146.3 | 146.3 | 146.4 | 146.8 |
| 148.9 | 148.9 | 149.0 | 149.0 |
| 155.9 | 155.9 | 155.9 | 156.0 |
| 158.1 | 158.1 | 158.3 | 158.1 |
| 159.8 | 159.8 | 160.0 | 159.9 |
| 160.9 | 160.9 | 161.2 | 160.9 |
| 162.0 | 162.2 | 162.4 | 162.4 |
| 162.6 | 162.7 | 163.0 | 162.7 |
| 163.7 | 163.7 | 164.1 | 164.2 |
| 165.5 | 165.5 | 166.0 | 166.3 |
| 167.6 | 167.6 | 167.6 | 167.6 |
| 170.5 | 170.5 | 170.5 | 170.5 |
| 171.2 | 171.2 | 171.3 | 171.2 |
| 173.2 | 173.3 | 173.4 | 173.3 |
| 175.3 | 175.4 | 175.9 | 175.4 |
| 176.7 | 176.8 | 176.7 | 177.0 |
| 179.8 | 179.8 | 179.8 | 179.8 |
| 181.3 | 181.6 | 181.3 | 181.3 |
| 183.5 | 183.5 | 183.5 | 183.6 |
| 187.6 | 187.7 | 187.7 | 187.7 |
| 191.1 | 191.6 | 191.1 | 191.1 |
| 191.8 | 191.8 | 191.9 | 191.9 |
| 194.6 | 194.6 | 194.6 | 194.6 |
| 200.6 | 200.8 | 200.6 | 200.6 |
| 203.2 | 203.6 | 203.2 | 203.2 |
| 204.5 | 204.8 | 204.5 | 204.7 |
| 206.5 | 206.8 | 207.1 | 206.8 |
| 207.5 | 207.6 | 207.7 | 208.6 |
| 208.7 | 209.1 | 209.6 | 210.2 |
| 211.8 | 212.5 | 212.0 | 212.0 |
| 213.8 | 213.9 | 213.9 | 213.8 |
| 214.5 | 215.2 | 214.6 | 214.6 |
| 215.3 | 216.9 | 216.6 | 215.5 |
| 217.6 | 217.8 | 218.8 | 218.7 |
| 219.8 | 220.7 | 220.7 | 220.1 |
| 221.2 | 222.3 | 222.0 | 221.9 |
| 222.3 | 225.7 | 222.9 | 223.2 |
| 226.8 | 226.9 | 227.4 | 226.8 |
| 230.0 | 230.0 | 230.0 | 232.0 |
| 234.5 | 234.7 | 235.1 | 234.6 |
| 237.7 | 237.8 | 237.7 | 237.8 |
| 239.9 | 242.6 | 240.0 | 242.8 |
| 243.8 | 244.0 | 245.3 | 244.5 |
| 248.4 | 248.4 | 248.4 | 248.5 |
| 248.9 | 248.9 | 248.9 | 248.9 |
| 249.9 | 249.9 | 250.9 | 250.9 |
| 252.1 | 252.7 | 252.2 | 252.2 |
| 253.4 | 254.0 | 253.7 | 253.6 |
| 255.1 | 255.7 | 256.5 | 255.2 |
| 256.6 | 256.9 | 258.0 | 258.6 |
| 258.8 | 259.9 | 261.1 | 258.8 |
| 262.2 | 262.2 | 262.4 | 262.4 |
| 262.7 | 262.8 | 263.0 | 262.9 |
| 266.5 | 267.0 | 268.4 | 266.7 |
| 268.4 | 268.4 | 270.4 | 268.5 |
| 270.4 | 270.5 | 270.6 | 271.1 |
| 271.5 | 271.5 | 272.0 | 272.6 |
| 273.5 | 273.5 | 273.7 | 274.4 |
| 274.4 | 274.4 | 274.9 | 275.4 |
| 275.4 | 275.4 | 276.0 | 276.4 |
| 277.6 | 277.6 | 277.6 | 279.1 |
| 280.5 | 280.6 | 282.0 | 280.5 |
| 282.1 | 282.1 | 284.0 | 282.1 |
| 286.7 | 286.8 | 286.8 | 286.8 |
| 287.3 | 287.3 | 289.3 | 290.0 |
| 291.2 | 291.2 | 291.2 | 291.3 |
| 293.4 | 293.5 | 293.5 | 296.1 |
| 299.0 | 299.3 | 299.0 | 299.4 |
| 300.6 | 300.6 | 302.0 | 300.6 |
| 302.4 | 303.1 | 303.1 | 302.6 |
| 304.5 | 304.9 | 305.5 | 304.5 |
| 306.7 | 306.7 | 306.7 | 306.7 |
| 307.5 | 312.2 | 309.0 | 310.4 |
| 312.2 | 313.7 | 312.2 | 312.2 |
| 314.0 | 314.2 | 314.0 | 314.0 |
| 314.5 | 316.6 | 314.5 | 315.7 |
| 321.9 | 323.6 | 322.4 | 322.4 |
| 328.3 | 328.3 | 328.3 | 328.5 |
| 331.3 | 331.3 | 331.3 | 331.4 |
| 332.3 | 332.5 | 332.3 | 332.5 |
| 333.9 | 336.4 | 334.6 | 336.2 |
| 336.4 | 340.2 | 336.7 | 336.8 |
| 340.2 | 341.3 | 340.2 | 340.3 |
| 341.6 | 349.0 | 341.7 | 341.7 |
| 349.5 | 350.4 | 349.5 | 349.8 |
| 351.3 | 351.6 | 351.4 | 351.4 |
| 356.0 | 356.0 | 356.6 | 356.0 |
| 359.6 | 359.8 | 359.7 | 361.3 |
| 361.4 | 361.7 | 363.2 | 362.0 |
| 365.8 | 365.9 | 366.3 | 365.8 |
| 367.0 | 374.3 | 367.2 | 368.0 |
| 374.4 | 378.7 | 375.5 | 374.5 |
| 378.7 | 380.5 | 379.1 | 378.9 |
| 381.3 | 383.4 | 381.3 | 382.2 |
| 383.8 | 383.8 | 384.2 | 384.7 |
| 386.1 | 387.3 | 386.7 | 389.6 |
| 390.2 | 393.7 | 392.7 | 392.5 |
| 397.1 | 397.1 | 397.6 | 397.1 |
| 400.8 | 401.3 | 401.3 | 401.2 |
| 401.3 | 402.8 | 402.8 | 401.3 |
| 404.8 | 404.9 | 406.0 | 405.7 |
| 407.2 | 414.4 | 411.5 | 413.8 |
| 414.4 | 419.1 | 419.8 | 417.7 |
| 419.9 | 421.6 | 421.9 | 421.9 |
| 421.9 | 423.6 | 423.9 | 423.9 |
| 424.0 | 426.9 | 424.8 | 426.1 |
| 427.0 | 427.9 | 427.5 | 428.0 |
| 428.0 | 428.8 | 428.4 | 428.5 |
| 428.8 | 434.3 | 436.7 | 437.0 |
| 437.3 | 437.7 | 439.0 | 439.0 |
| 439.0 | 442.4 | 442.0 | 442.1 |
| 442.4 | 444.7 | 444.7 | 444.5 |
| 444.7 | 446.9 | 446.9 | 446.7 |
| 446.9 | 450.8 | 450.8 | 450.8 |
| 450.8 | 452.9 | 452.5 | 452.8 |
| 452.9 | 455.7 | 455.1 | 455.2 |
| 455.9 | 459.7 | 464.7 | 462.6 |
| 464.8 | 464.8 | 466.9 | 466.1 |
| 467.0 | 467.0 | 470.0 | 474.8 |
| 475.6 | 475.7 | 479.1 | 475.8 |
| 481.3 | 490.7 | 486.8 | 485.3 |

The Lyddane–Sachs–Teller relation checks the bookkeeping: the product of the squared frequencies with the field, over that without it, has to equal ε(0)/ε∞ along q. Along x the product is 2.787, and 6.514/2.337 = 2.787. Along y the product is 2.487, and 5.779/2.324 = 2.487. Along z the product is 2.528, and 5.886/2.329 = 2.528.

Over all directions the highest polar vibration reaches 493 cm⁻¹, against 481 without the field.

#### Error bars

The response was calculated again on the same structure on a mesh of 3×2×2, to see how much rests on the k-points. That run printed:

```
  ε∞ (high-frequency dielectric tensor):
        2.338500    -0.002032     0.005050
       -0.002032     2.324298    -0.000657
        0.005050    -0.000657     2.328657
  Born effective charges Z* (e; rows j = field, columns β = displacement):
    site 0:
        -1.36494   -0.11796    0.23588
        -0.10127   -1.09864    0.04319
         0.18744    0.03612   -1.13958
    site 1:
        -1.05001   -0.08623   -0.13959
        -0.06356   -1.13024   -0.14246
        -0.09530   -0.15270   -1.42047
    site 2:
        -1.05563    0.15394   -0.00680
         0.11600   -1.46644    0.08279
        -0.00387    0.09823   -1.08031
    site 3:
        -1.09216    0.03713   -0.06768
         0.05682   -1.08034    0.12469
        -0.10470    0.12182   -1.25116
    site 4:
        -1.24835    0.13496    0.04195
         0.15304   -1.11206   -0.05224
         0.07099   -0.06413   -1.06526
    site 5:
        -1.21804    0.05081   -0.10604
         0.00941   -1.25331    0.03077
        -0.10012    0.04759   -1.01427
    site 6:
        -1.08094    0.04271   -0.06545
         0.06537   -1.08367    0.12856
        -0.09169    0.12991   -1.25027
    site 7:
        -1.21986    0.10801   -0.01827
         0.10884   -1.08585   -0.10526
        -0.01473   -0.10392   -1.16315
    site 8:
        -1.22419   -0.04732   -0.09972
        -0.05562   -1.22172    0.00027
        -0.10954    0.01749   -1.03191
    site 9:
        -1.35779   -0.11912    0.22351
        -0.09568   -1.08387    0.03345
         0.20840    0.04475   -1.16487
    site 10:
        -0.99208   -0.12871   -0.21679
        -0.09117   -1.07920   -0.22882
        -0.15625   -0.27664   -1.59168
    site 11:
        -1.04472    0.15716   -0.01313
         0.11696   -1.47114    0.07845
        -0.00246    0.06600   -1.08526
    site 12:
        -1.31276   -0.01743    0.03084
        -0.01450   -1.01253    0.10174
        -0.00030    0.09863   -1.16452
    site 13:
        -1.25318    0.13532    0.04760
         0.14926   -1.10075   -0.04952
         0.07107   -0.06327   -1.06534
    site 14:
        -1.24433   -0.11340   -0.08861
        -0.14124   -1.14702   -0.04444
        -0.07981   -0.04061   -1.02563
    site 15:
        -1.27612   -0.00172    0.00088
         0.00080   -1.06937    0.10996
        -0.00549    0.11286   -1.22453
    site 16:
        -1.22290    0.10810   -0.01878
         0.10574   -1.07806   -0.10810
        -0.02127   -0.10855   -1.17040
    site 17:
        -1.22139   -0.11687   -0.07684
        -0.14368   -1.15510   -0.04444
        -0.07534   -0.03384   -1.03045
    site 18:
        -1.23281   -0.05620    0.10556
        -0.06323   -1.13394    0.01740
         0.10527    0.01156   -1.12779
    site 19:
        -1.08413   -0.04422   -0.05616
        -0.04380   -1.14693   -0.07374
        -0.05506   -0.06384   -1.26561
    site 20:
        -1.01507    0.16397   -0.00869
         0.13437   -1.47647    0.09325
        -0.00571    0.10508   -1.04435
    site 21:
        -1.09303    0.04002   -0.07193
         0.05994   -1.08404    0.13216
        -0.09194    0.13211   -1.24224
    site 22:
        -1.22040    0.13156    0.04487
         0.15220   -1.12185   -0.05220
         0.06584   -0.06897   -1.07497
    site 23:
        -1.24737   -0.10923   -0.08348
        -0.13986   -1.13712   -0.04653
        -0.08328   -0.03482   -1.04284
    site 24:
        -1.20607    0.00925   -0.01937
         0.01088   -1.04643    0.13300
        -0.02155    0.12920   -1.21638
    site 25:
        -1.22249    0.13628    0.05302
         0.15866   -1.12097   -0.04768
         0.07387   -0.06549   -1.07081
    site 26:
        -1.26343    0.00035   -0.09327
        -0.02530   -1.26102    0.00995
        -0.08012    0.00634   -1.04598
    site 27:
        -1.48753   -0.20300    0.37897
        -0.15329   -1.02545    0.06886
         0.31179    0.07912   -1.14645
    site 28:
        -1.05448   -0.07431   -0.10513
        -0.06216   -1.11628   -0.13940
        -0.09434   -0.16287   -1.43262
    site 29:
        -1.05861    0.13204    0.00449
         0.11122   -1.46419    0.08383
        -0.00066    0.12095   -1.07843
    site 30:
        -1.10002    0.04019   -0.07877
         0.05363   -1.06581    0.12365
        -0.10781    0.12837   -1.25772
    site 31:
        -1.21755    0.05432   -0.10728
         0.06060   -1.04963   -0.11455
        -0.07362   -0.11648   -1.22676
    site 32:
        -1.22712   -0.11377   -0.07738
        -0.14267   -1.14275   -0.04529
        -0.08112   -0.02624   -1.04403
    site 33:
        -1.21673    0.00887   -0.02776
         0.00263   -1.02813    0.12485
        -0.04626    0.12245   -1.22769
    site 34:
        -1.26794    0.07538   -0.05103
         0.07812   -1.09769   -0.09604
        -0.02348   -0.09490   -1.20429
    site 35:
        -1.22448   -0.05238   -0.09963
        -0.05200   -1.23520    0.00288
        -0.09868    0.00287   -1.00864
    site 36:
         2.34881   -0.02922    0.09739
        -0.02826    2.18364    0.01118
         0.09262    0.01979    2.27696
    site 37:
         2.38621   -0.08865    0.17053
        -0.07365    1.98806   -0.03059
         0.16032   -0.03402    2.04601
    site 38:
         2.34788   -0.03566    0.07472
        -0.03670    2.19472   -0.01833
         0.07398   -0.01661    2.20430
    site 39:
         2.39192   -0.00921    0.01720
        -0.01376    2.19155   -0.02039
         0.02271   -0.02746    2.23497
    site 40:
         2.20566   -0.05014    0.10291
        -0.05020    2.09049   -0.01250
         0.10092   -0.00412    2.09119
    site 41:
         2.20055   -0.06172    0.08154
        -0.06033    2.10107   -0.03069
         0.08225   -0.03261    2.04708
    site 42:
         2.25664   -0.04100    0.06359
        -0.04753    2.08311   -0.03616
         0.06614   -0.04181    2.05064
    site 43:
         2.25644   -0.04798    0.07314
        -0.04611    2.06473   -0.01630
         0.07592   -0.01839    2.10900
    site 44:
         2.22238   -0.01032    0.05881
        -0.00787    2.02414    0.00121
         0.05588    0.00137    2.11068
    site 45:
         2.13846   -0.07007    0.13851
        -0.07494    1.84110   -0.03427
         0.13471   -0.03004    1.86829
    site 46:
         2.14862   -0.07332    0.14008
        -0.06607    1.82242   -0.02675
         0.14787   -0.03214    1.88462
    site 47:
         2.10215   -0.05895    0.10683
        -0.06746    1.87408   -0.02807
         0.11191   -0.02694    1.89792
    site 48:
         1.30893    0.02317   -0.05747
         0.02269    1.42552    0.00679
        -0.05634    0.00688    1.39440
    site 49:
         1.38426    0.01463   -0.00893
         0.01286    1.42110    0.00363
        -0.00919    0.00454    1.39805
    site 50:
         1.28456    0.04381   -0.05873
         0.04299    1.42000    0.01001
        -0.06188    0.00761    1.41626
    site 51:
         1.31882    0.01740   -0.06807
         0.02047    1.41181    0.01198
        -0.06269    0.01307    1.39008
    site 52:
         1.39277   -0.01217   -0.02244
        -0.01154    1.41632    0.04037
        -0.01763    0.03813    1.39924
    site 53:
         1.28311    0.03634   -0.06441
         0.03811    1.42710    0.00706
        -0.06597    0.00575    1.40982
    site 54:
         1.29554    0.05037   -0.04957
         0.04583    1.42556    0.02102
        -0.05025    0.02277    1.41321
    site 55:
         1.38929    0.00550   -0.01030
         0.00415    1.41082    0.00191
        -0.00972    0.00229    1.41046
    site 56:
         1.27880    0.03746   -0.07161
         0.03569    1.43725    0.02288
        -0.06825    0.02639    1.39681
    site 57:
         1.29255    0.01723   -0.03179
         0.02010    1.41852    0.00618
        -0.03754    0.00267    1.41840
    site 58:
         1.37371    0.01750   -0.00898
         0.01801    1.40395   -0.03598
        -0.01400   -0.03416    1.43166
    site 59:
         1.31055    0.00651   -0.04298
         0.00808    1.40615    0.01281
        -0.04196    0.01284    1.39660
  Z* charge neutrality: 8.048e-4 e pre-enforcement
```

Its mean ε∞ is 2.3305, and its Born charges differ from the first run's by at most 0.001 e.

The mean of ε∞ is 2.33 ± 0.01. Worked out again, it changes by 0.001 with the field's response from the other k-mesh.

The mean static permittivity is 6.06 ± 0.02. Worked out again, it changes by 0.014 with every frequency raised by 0.14%, as the tests moved the first frozen mode, with its noise added in quadrature; by 0.001 with the field's response from the other k-mesh. In quadrature those give 0.014.

The error bars are numerical, and rounded up. They leave out the functional's own error, which is usually the larger, and all effects of temperature.

Weighted over these orderings, which stand for 96% of the polymorph, the mean of ε∞ is 2.33 ± 0.01, with a spread among them of 0.00, and that of the static permittivity is 6.1 ± 0.1, with a spread among them of 0.0.

```
Our DFT code, HSE06 with spin, ε∞ and the Born charges: 30 atoms (C2/m at rest), 3×2×2 k-points, 500 eV, 68 s on one NVIDIA GB200 GPU
Our DFT code, HSE06 with spin, ε∞ and the Born charges on the finer mesh: 30 atoms (C2/m at rest), 4×3×2 k-points, 500 eV, 124 s on one NVIDIA GB200 GPU
Our DFT code, HSE06 with spin, ε∞ and the Born charges: 30 atoms (P2_1/m at rest), 3×2×2 k-points, 500 eV, 67 s on one NVIDIA GB200 GPU
Our DFT code, HSE06 with spin, ε∞ and the Born charges on the finer mesh: 30 atoms (P2_1/m at rest), 4×3×2 k-points, 500 eV, 118 s on one NVIDIA GB200 GPU
Our DFT code, HSE06 with spin, ε∞ and the Born charges: 60 atoms (P1 at rest), 2×2×2 k-points, 500 eV, 4.5 min on one NVIDIA GB200 GPU
Our DFT code, HSE06 with spin, ε∞ and the Born charges on the finer mesh: 60 atoms (P1 at rest), 3×2×2 k-points, 500 eV, 6.3 min on one NVIDIA GB200 GPU
```

### Limits

The static value is harmonic, at 0 K and fixed cell shape, and leaves out any conduction by ions or electrons.

## Infrared spectrum and reflectivity: polymorph F1 of Cs3MgZnNiF9

Polymorph F1 of Cs3MgZnNiF9 has several orderings, and each that is calculated stands for those nearest to it. At 300 K, ordering F1-8 (C2/m) stands for 67%, ordering S5 (P2_1/m) stands for 17% and ordering F1-200 (P1) stands for 12% of the polymorph. Orderings that stand for the other 4% weren't taken further.

### Ordering F1-8 (C2/m)

#### The lines

A vibration absorbs infrared light if it moves charge. Its dipole p is the sum over the atoms of the Born charge times the mass-weighted eigenvector over the root of the mass. The modes are from r²SCAN+rVV10 with a Hubbard U of 3.97 eV on Ni and the Born charges from HSE06, both in our DFT code. A line's strength, averaged over directions, is 974.88 |p|² in km/mol of cells, with p in e/√amu. For the strongest, at 407 cm⁻¹ (Au), that is 974.88 × 1.08335 = 1056.1 km/mol, or 528.1 for each of the cell's 2 formula units.

The log of the vibrations tells of the spins and the U.

| cm⁻¹ | µm | Symmetry | Strength (km/mol per formula unit) | Share of all (%) | Share along x, y, z (%) | Kinetic energy and motion |
| --- | --- | --- | --- | --- | --- | --- |
| 56.5 | 177.0 | Bu (⊥ b) | 0.0071 | 0.0 | 3 0 97 | Cs 99% |
| 66.4 | 150.7 | Bu (⊥ b) | 0.0002 | 0.0 | 2 0 98 | Cs 97% |
| 68.5 | 146.0 | Au (∥ b) | 0.0106 | 0.0 | 0 100 0 | Cs 97% |
| 69.1 | 144.7 | Bu (⊥ b) | 7.14 | 0.2 | 95 0 5 | Cs 92% |
| 72.4 | 138.2 | Au (∥ b) | 0.443 | 0.0 | 0 100 0 | Cs 81% |
| 73.1 | 136.9 | Bu (⊥ b) | 0.733 | 0.0 | 8 0 92 | Cs 81% |
| 78.0 | 128.2 | Au (∥ b) | 0.432 | 0.0 | 0 100 0 | Cs 90% |
| 85.8 | 116.6 | Bu (⊥ b) | 0.420 | 0.0 | 69 0 31 | Cs 96% |
| 90.4 | 110.7 | Bu (⊥ b) | 61.6 | 2.0 | 95 0 5 | Cs 53%, F 24% |
| 98.0 | 102.1 | Bu (⊥ b) | 1.14 | 0.0 | 98 0 2 | Cs 97% |
| 113.9 | 87.8 | Au (∥ b) | 55.2 | 1.8 | 0 100 0 | F 40%, Ni 31%, Cs 28% |
| 114.2 | 87.6 | Bu (⊥ b) | 52.8 | 1.7 | 5 0 95 | F 40%, Ni 31%, Cs 28% |
| 116.7 | 85.7 | Bu (⊥ b) | 25.7 | 0.8 | 8 0 92 | Cs 35%, F 33%, Zn 30% |
| 118.1 | 84.7 | Au (∥ b) | 32.0 | 1.1 | 0 100 0 | F 39%, Cs 34%, Zn 23% |
| 143.3 | 69.8 | Au (∥ b) | 0.501 | 0.0 | 0 100 0 | F 94% |
| 146.6 | 68.2 | Bu (⊥ b) | 46.2 | 1.5 | 0 0 100 | F 56%, Zn 27% |
| 153.8 | 65.0 | Au (∥ b) | 0.0006 | 0.0 | 0 100 0 | F 100% |
| 160.8 | 62.2 | Au (∥ b) | 16.8 | 0.6 | 0 100 0 | F 74%, Zn 15% |
| 164.2 | 60.9 | Bu (⊥ b) | 3.38 | 0.1 | 24 0 76 | F 90% |
| 177.7 | 56.3 | Au (∥ b) | 14.9 | 0.5 | 0 100 0 | F 69% |
| 183.0 | 54.6 | Bu (⊥ b) | 4.89 | 0.2 | 95 0 5 | F 69% |
| 192.5 | 51.9 | Au (∥ b) | 1.66 | 0.1 | 0 100 0 | F 99% |
| 203.6 | 49.1 | Au (∥ b) | 63.6 | 2.1 | 0 100 0 | F 90% |
| 205.5 | 48.7 | Bu (⊥ b) | 108 | 3.6 | 93 0 7 | F 64%, Zn 33% |
| 215.8 | 46.3 | Bu (⊥ b) | 106 | 3.5 | 64 0 36 | F 87% |
| 221.2 | 45.2 | Au (∥ b) | 55.3 | 1.8 | 0 100 0 | F 93% |
| 222.1 | 45.0 | Bu (⊥ b) | 30.5 | 1.0 | 10 0 90 | F 71%, Ni 18% |
| 245.8 | 40.7 | Bu (⊥ b) | 41.7 | 1.4 | 66 0 34 | F 78% |
| 248.5 | 40.2 | Au (∥ b) | 30.0 | 1.0 | 0 100 0 | F 98% |
| 254.9 | 39.2 | Bu (⊥ b) | 97.4 | 3.2 | 15 0 85 | F 86% |
| 257.4 | 38.9 | Au (∥ b) | 79.5 | 2.6 | 0 100 0 | F 78% |
| 272.8 | 36.7 | Bu (⊥ b) | 79.4 | 2.6 | 7 0 93 | F 89% |
| 277.3 | 36.1 | Au (∥ b) | 8.12 | 0.3 | 0 100 0 | F 100% |
| 291.4 | 34.3 | Bu (⊥ b) | 108 | 3.6 | 57 0 43 | F 78% |
| 299.3 | 33.4 | Au (∥ b) | 45.0 | 1.5 | 0 100 0 | F 73%, Mg 25% |
| 308.3 | 32.4 | Bu (⊥ b) | 99.6 | 3.3 | 98 0 2 | F 75%, Mg 21% |
| 331.8 | 30.1 | Bu (⊥ b) | 310 | 10.2 | 94 0 6 | F 73%, Ni 23% |
| 343.0 | 29.2 | Bu (⊥ b) | 18.7 | 0.6 | 63 0 37 | F 93% |
| 343.5 | 29.1 | Au (∥ b) | 10.2 | 0.3 | 0 100 0 | F 77% |
| 375.8 | 26.6 | Bu (⊥ b) | 19.2 | 0.6 | 99 0 1 | F 82% |
| 379.2 | 26.4 | Au (∥ b) | 25.2 | 0.8 | 0 100 0 | F 77%, Ni 21%; stretches Ni–F |
| 389.3 | 25.7 | Bu (⊥ b) | 407 | 13.4 | 2 0 98 | F 73%, Ni 16%; stretches Ni–F |
| 393.4 | 25.4 | Bu (⊥ b) | 249 | 8.2 | 100 0 0 | F 49%, Mg 39%; stretches Mg–F |
| 406.7 | 24.6 | Au (∥ b) | 528 | 17.4 | 0 100 0 | F 54%, Mg 38%; stretches Mg–F |
| 430.7 | 23.2 | Bu (⊥ b) | 95.4 | 3.1 | 0 0 100 | F 79%, Mg 18%; stretches Mg–F |
| 439.6 | 22.7 | Bu (⊥ b) | 31.1 | 1.0 | 97 0 3 | F 89%; stretches Ni–F |
| 448.8 | 22.3 | Bu (⊥ b) | 31.1 | 1.0 | 3 0 97 | F 87%; stretches Mg–F and Ni–F |
| 480.8 | 20.8 | Bu (⊥ b) | 25.5 | 0.8 | 100 0 0 | F 68%, Mg 19%; stretches Mg–F |

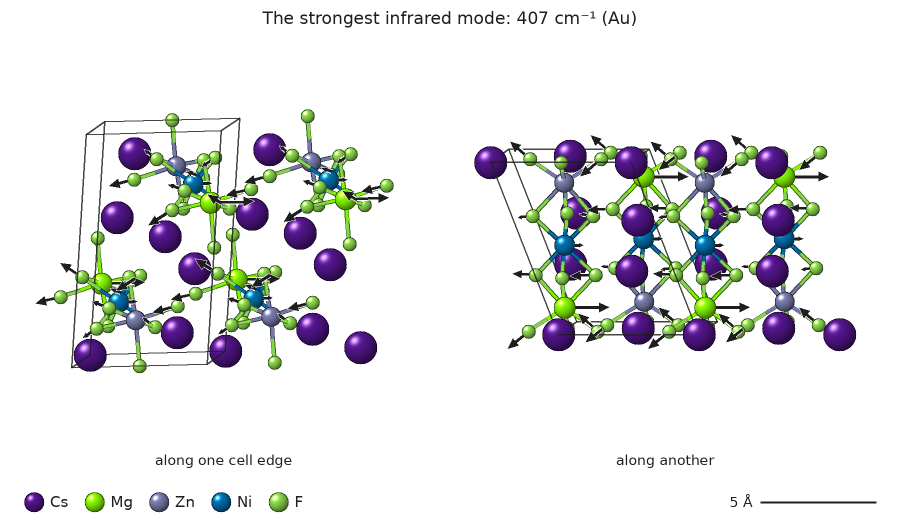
The strongest infrared mode of ordering F1-8 (C2/m), at 407 cm⁻¹ (Au). Its kinetic energy and motion: F 54%, Mg 38%; stretches Mg–F. The arrows give the atoms' displacements, much enlarged and seen along two edges of the cell. Those under 15% of the largest are left out.

#### The spectrum

A line's oscillator tensor is S(αβ) = 4π(e²/4πε₀) p(α) p(β)/V, with e²/4πε₀ = 14.400 eV Å and V = 476.86 Å³, times 521.47² to put it in cm⁻². With ε∞, from the permittivity's run, in the last row:

| cm⁻¹ | S xx | yy | zz | yz | xz | xy |
| --- | --- | --- | --- | --- | --- | --- |
| 56.5 | 0 | 0 | 1 | 0 | 0 | 0 |
| 66.4 | 0 | 0 | 0 | 0 | 0 | 0 |
| 68.5 | 0 | 2 | 0 | 0 | 0 | 0 |
| 69.1 | 1429 | 0 | 82 | 0 | 342 | 0 |
| 72.4 | 0 | 94 | 0 | 0 | 0 | 0 |
| 73.1 | 13 | 0 | 142 | 0 | -43 | 0 |
| 78.0 | 0 | 91 | 0 | 0 | 0 | 0 |
| 85.8 | 62 | 0 | 27 | 0 | 41 | 0 |
| 90.4 | 12360 | 0 | 689 | 0 | 2918 | 0 |
| 98.0 | 237 | 0 | 4 | 0 | -32 | 0 |
| 113.9 | 0 | 11693 | 0 | 0 | 0 | 0 |
| 114.2 | 572 | 0 | 10600 | 0 | -2462 | 0 |
| 116.7 | 454 | 0 | 4980 | 0 | -1504 | 0 |
| 118.1 | 0 | 6773 | 0 | 0 | 0 | 0 |
| 143.3 | 0 | 106 | 0 | 0 | 0 | 0 |
| 146.6 | 7 | 0 | 9776 | 0 | -258 | 0 |
| 153.8 | 0 | 0 | 0 | 0 | 0 | 0 |
| 160.8 | 0 | 3546 | 0 | 0 | 0 | 0 |
| 164.2 | 173 | 0 | 542 | 0 | -306 | 0 |
| 177.7 | 0 | 3152 | 0 | 0 | 0 | 0 |
| 183.0 | 988 | 0 | 47 | 0 | -215 | 0 |
| 192.5 | 0 | 352 | 0 | 0 | 0 | 0 |
| 203.6 | 0 | 13470 | 0 | 0 | 0 | 0 |
| 205.5 | 21265 | 0 | 1695 | 0 | 6004 | 0 |
| 215.8 | 14409 | 0 | 8087 | 0 | -10795 | 0 |
| 221.2 | 0 | 11712 | 0 | 0 | 0 | 0 |
| 222.1 | 639 | 0 | 5816 | 0 | 1928 | 0 |
| 245.8 | 5815 | 0 | 3012 | 0 | 4185 | 0 |
| 248.5 | 0 | 6344 | 0 | 0 | 0 | 0 |
| 254.9 | 3130 | 0 | 17481 | 0 | -7397 | 0 |
| 257.4 | 0 | 16835 | 0 | 0 | 0 | 0 |
| 272.8 | 1150 | 0 | 15649 | 0 | 4242 | 0 |
| 277.3 | 0 | 1719 | 0 | 0 | 0 | 0 |
| 291.4 | 13078 | 0 | 9780 | 0 | 11310 | 0 |
| 299.3 | 0 | 9518 | 0 | 0 | 0 | 0 |
| 308.3 | 20698 | 0 | 386 | 0 | -2826 | 0 |
| 331.8 | 61520 | 0 | 4056 | 0 | 15797 | 0 |
| 343.0 | 2510 | 0 | 1446 | 0 | 1906 | 0 |
| 343.5 | 0 | 2170 | 0 | 0 | 0 | 0 |
| 375.8 | 4036 | 0 | 36 | 0 | -379 | 0 |
| 379.2 | 0 | 5334 | 0 | 0 | 0 | 0 |
| 389.3 | 1321 | 0 | 84775 | 0 | -10584 | 0 |
| 393.4 | 52625 | 0 | 95 | 0 | -2238 | 0 |
| 406.7 | 0 | 111788 | 0 | 0 | 0 | 0 |
| 430.7 | 96 | 0 | 20093 | 0 | -1387 | 0 |
| 439.6 | 6385 | 0 | 197 | 0 | -1121 | 0 |
| 448.8 | 178 | 0 | 6398 | 0 | -1067 | 0 |
| 480.8 | 5396 | 0 | 2 | 0 | 106 | 0 |
| ε∞ | 2.337 | 2.323 | 2.328 | 0.000 | 0.005 | 0.000 |

Each line is a damped oscillator, which adds S/(ω₀² − ω² − iγω) to ε∞. A harmonic calculation gives no γ, so for drawing and tabulating the curves it is set to 3 cm⁻¹ plus 2% of ω₀, which is a setting and not a result. The peaks' heights rest on that, and their areas don't. With the complex index N = √ε, the reflectivity at normal incidence is |(N − 1)/(N + 1)|² and the absorption coefficient is 4πω Im N, with ω in cm⁻¹. Where a line is strong enough for its longitudinal frequency to lie well above it compared with the damping, the real part of the permittivity along its polarisation is negative over much of the range between the two, so light of that polarisation is strongly reflected there (a reststrahlen band), with a peak reflectivity that depends on the assumed damping. The permittivity has off-diagonal entries, which mix the polarisations, so these curves from its diagonal are approximate.

| cm⁻¹ | ε xx (real, imaginary) | ε yy (real, imaginary) | ε zz (real, imaginary) | Reflectivity along x, y, z (%) | Mean absorption (cm⁻¹) |
| --- | --- | --- | --- | --- | --- |
| 8 | 6.69, 0.01 | 5.78, 0.01 | 5.86, 0.01 | 19.6 17.0 17.2 | 0.175 |
| 16 | 6.75, 0.03 | 5.81, 0.01 | 5.89, 0.01 | 19.7 17.1 17.3 | 0.721 |
| 24 | 6.85, 0.04 | 5.86, 0.02 | 5.94, 0.02 | 20.0 17.3 17.5 | 1.71 |
| 32 | 7.02, 0.06 | 5.93, 0.03 | 6.02, 0.03 | 20.4 17.5 17.7 | 3.32 |
| 40 | 7.26, 0.09 | 6.03, 0.04 | 6.12, 0.04 | 21.0 17.8 18.0 | 5.87 |
| 48 | 7.65, 0.15 | 6.17, 0.06 | 6.27, 0.06 | 22.0 18.1 18.4 | 10.2 |
| 56 | 8.32, 0.28 | 6.36, 0.08 | 6.49, 0.09 | 23.6 18.7 19.0 | 19.5 |
| 64 | 9.89, 1.00 | 6.63, 0.12 | 6.83, 0.17 | 26.9 19.4 20.0 | 57.5 |
| 72 | 7.06, 2.25 | 6.95, 0.45 | 7.03, 0.61 | 22.0 20.3 20.6 | 186 |
| 80 | 11.10, 1.71 | 7.07, 0.36 | 7.39, 0.32 | 29.3 20.6 21.4 | 128 |
| 88 | 19.42, 14.87 | 7.88, 0.33 | 8.51, 1.16 | 46.2 22.6 24.2 | 680 |
| 96 | -4.60, 4.74 | 9.16, 0.61 | 8.34, 0.81 | 58.3 25.4 23.7 | 1049 |
| 104 | 0.69, 1.08 | 11.99, 1.72 | 11.19, 1.59 | 6.9 30.8 29.4 | 447 |
| 112 | 3.05, 1.17 | 18.42, 14.74 | 17.66, 12.72 | 9.1 45.7 43.9 | 1581 |
| 120 | 2.56, 0.70 | -6.74, 10.13 | -4.48, 6.29 | 6.2 60.0 54.8 | 2896 |
| 128 | 3.59, 0.27 | -0.60, 1.48 | 1.61, 1.37 | 9.6 29.6 6.6 | 868 |
| 136 | 4.21, 0.20 | 2.01, 0.65 | 4.73, 1.28 | 11.9 4.0 14.7 | 324 |
| 144 | 4.71, 0.19 | 3.38, 0.60 | 8.35, 6.76 | 13.7 9.1 31.0 | 784 |
| 152 | 5.18, 0.20 | 4.71, 0.71 | -1.27, 2.80 | 15.2 13.9 36.4 | 1069 |
| 160 | 5.71, 0.29 | 5.15, 3.69 | 1.68, 0.88 | 16.8 20.9 4.0 | 777 |
| 168 | 6.13, 0.37 | 3.98, 1.08 | 2.42, 0.59 | 18.1 12.0 5.4 | 373 |
| 176 | 7.00, 0.53 | 5.46, 2.62 | 3.37, 0.34 | 20.5 19.0 8.8 | 545 |
| 184 | 7.47, 1.34 | 4.36, 1.13 | 4.09, 0.35 | 22.0 13.3 11.5 | 462 |
| 192 | 9.22, 1.36 | 6.33, 1.44 | 4.88, 0.42 | 25.8 19.3 14.3 | 484 |
| 200 | 13.24, 4.95 | 9.08, 5.02 | 6.00, 0.87 | 34.3 29.2 18.0 | 1384 |
| 208 | 1.51, 11.45 | 0.93, 4.41 | 6.44, 2.12 | 42.1 25.1 20.4 | 3476 |
| 216 | 0.27, 10.85 | 4.96, 3.33 | 5.47, 6.42 | 43.1 19.7 28.3 | 3828 |
| 224 | -0.79, 2.56 | -0.46, 5.09 | 1.53, 3.95 | 30.8 33.4 21.3 | 3894 |
| 232 | 2.00, 1.15 | 1.88, 1.35 | 3.46, 1.22 | 6.0 6.8 10.6 | 1148 |
| 240 | 4.08, 1.59 | 4.16, 1.44 | 5.61, 1.55 | 13.3 13.2 17.6 | 1063 |
| 248 | 2.61, 3.08 | 5.17, 4.72 | 6.62, 3.78 | 16.0 23.7 23.5 | 2608 |
| 256 | 2.63, 2.22 | 3.46, 8.17 | 1.80, 8.68 | 12.1 33.1 36.2 | 4461 |
| 264 | 3.69, 0.92 | -1.51, 2.66 | 2.48, 2.96 | 10.7 39.5 15.4 | 2852 |
| 272 | 4.89, 1.23 | 0.77, 1.17 | 2.87, 7.33 | 15.1 7.1 31.4 | 2757 |
| 280 | 6.10, 1.33 | 1.33, 1.11 | -0.05, 2.59 | 18.6 5.0 22.9 | 2189 |
| 288 | 7.98, 3.97 | 2.47, 0.87 | 2.27, 3.14 | 26.1 6.3 16.3 | 2232 |
| 296 | 4.57, 3.82 | 3.49, 2.57 | -0.47, 2.27 | 20.5 14.9 26.6 | 3302 |
| 304 | 7.73, 5.19 | 0.46, 1.89 | 0.95, 0.83 | 27.7 14.6 3.6 | 2732 |
| 312 | 2.46, 5.84 | 1.49, 0.59 | 1.80, 0.59 | 27.2 2.3 3.1 | 2413 |
| 320 | 6.41, 4.01 | 2.21, 0.37 | 2.63, 0.55 | 23.7 4.1 6.1 | 1409 |
| 328 | 10.32, 12.61 | 2.78, 0.34 | 3.38, 1.15 | 40.7 6.4 10.1 | 2937 |
| 336 | -7.64, 11.51 | 3.33, 0.47 | 2.73, 1.19 | 61.7 8.8 8.2 | 5285 |
| 344 | -4.54, 3.66 | 3.42, 0.93 | 3.20, 0.97 | 61.9 9.8 9.1 | 4027 |
| 352 | -1.88, 1.60 | 3.71, 0.52 | 3.93, 0.67 | 52.4 10.3 11.2 | 2626 |
| 360 | 0.06, 1.14 | 4.43, 0.54 | 4.97, 0.82 | 16.1 12.9 14.9 | 1581 |
| 368 | 1.72, 1.33 | 5.32, 0.81 | 6.42, 1.35 | 6.4 16.0 19.5 | 1414 |
| 376 | 2.84, 2.48 | 6.35, 1.82 | 8.85, 3.01 | 13.5 19.8 26.3 | 2422 |
| 384 | 4.76, 3.78 | 6.57, 2.16 | 12.07, 10.55 | 20.7 20.8 38.9 | 4240 |
| 392 | 2.65, 12.08 | 9.30, 3.32 | -6.04, 16.12 | 41.8 27.4 58.8 | 10101 |
| 400 | -5.98, 5.26 | 13.47, 10.20 | -5.68, 4.25 | 63.6 39.3 65.6 | 10851 |
| 408 | -3.60, 1.71 | -4.03, 23.46 | -2.63, 1.85 | 70.0 59.5 59.1 | 12624 |
| 416 | -2.06, 0.88 | -9.31, 6.55 | -0.67, 1.40 | 68.7 71.8 31.4 | 9998 |
| 424 | -1.06, 0.65 | -5.56, 2.35 | 0.92, 2.31 | 57.5 75.6 14.4 | 7759 |
| 432 | -0.29, 0.83 | -3.48, 1.17 | -1.26, 4.30 | 27.0 76.6 36.7 | 7873 |
| 440 | -0.55, 1.50 | -2.27, 0.70 | -1.58, 1.78 | 28.5 76.1 45.6 | 7313 |
| 448 | -0.70, 0.65 | -1.48, 0.46 | -1.11, 1.78 | 46.4 74.3 37.5 | 6385 |
| 456 | -0.23, 0.35 | -0.92, 0.33 | -1.24, 0.83 | 39.4 70.8 55.6 | 5185 |
| 464 | 0.17, 0.30 | -0.51, 0.25 | -0.66, 0.40 | 13.9 64.7 58.0 | 3647 |
| 472 | 0.54, 0.44 | -0.20, 0.19 | -0.25, 0.25 | 3.8 52.4 49.4 | 2600 |
| 480 | 0.42, 0.99 | 0.06, 0.15 | 0.05, 0.18 | 9.1 27.2 26.8 | 2149 |
| 488 | 0.02, 0.48 | 0.26, 0.13 | 0.27, 0.14 | 19.2 10.1 9.6 | 1486 |
| 496 | 0.28, 0.21 | 0.44, 0.11 | 0.46, 0.11 | 9.1 4.3 3.9 | 723 |
| 504 | 0.49, 0.13 | 0.58, 0.09 | 0.61, 0.09 | 3.3 1.9 1.6 | 444 |
| 512 | 0.64, 0.09 | 0.71, 0.08 | 0.73, 0.08 | 1.3 0.8 0.7 | 324 |
| 520 | 0.76, 0.08 | 0.82, 0.07 | 0.84, 0.07 | 0.5 0.3 0.2 | 255 |
| 528 | 0.86, 0.06 | 0.91, 0.06 | 0.94, 0.06 | 0.2 0.1 0.1 | 211 |
| 536 | 0.95, 0.05 | 1.00, 0.05 | 1.02, 0.05 | 0.0 0.0 0.0 | 179 |
| 544 | 1.03, 0.05 | 1.07, 0.05 | 1.09, 0.05 | 0.0 0.0 0.1 | 155 |
| 552 | 1.10, 0.04 | 1.14, 0.04 | 1.16, 0.04 | 0.1 0.1 0.1 | 136 |
| 560 | 1.16, 0.04 | 1.20, 0.04 | 1.22, 0.04 | 0.1 0.2 0.3 | 121 |
| 568 | 1.22, 0.03 | 1.26, 0.03 | 1.28, 0.03 | 0.2 0.3 0.4 | 109 |

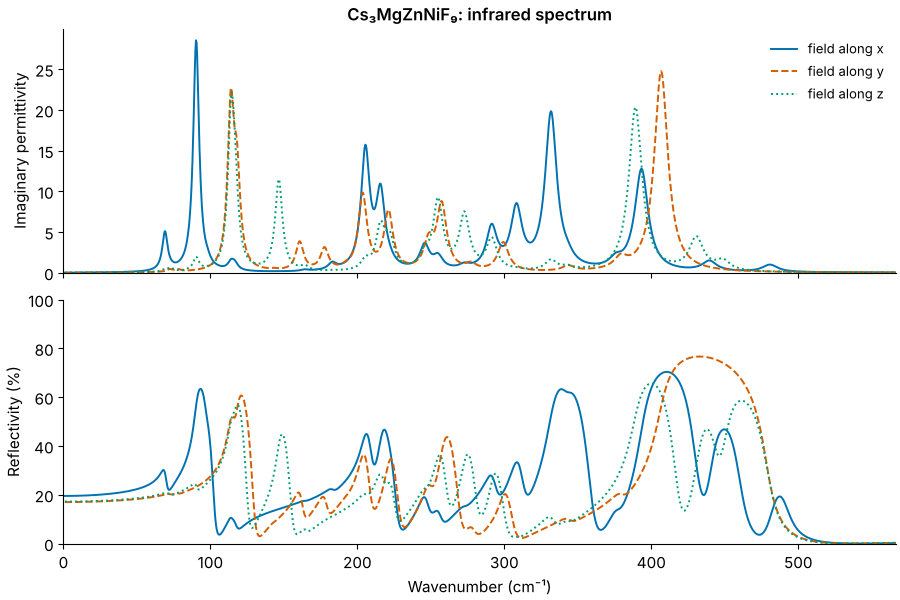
The imaginary permittivity (top) and the reflectivity at normal incidence (bottom) of ordering F1-8 (C2/m), for light polarised along each Cartesian axis. Each line has an assumed width of 3 cm⁻¹ plus 2% of its frequency.

Without damping, the widest bands of negative permittivity are 394–432 cm⁻¹ along x; 407–478 cm⁻¹ along y; 449–479 cm⁻¹ along z.

#### Error bars

The whole strength is 3029 ± 1 km/mol per formula unit. Worked out again, it changes by 0.1 with the field's response from the other k-mesh.

The error bars are numerical, and rounded up. They leave out the functional's own error, which is usually the larger, and all effects of temperature.

### Ordering S5 (P2_1/m)

#### The lines

A vibration absorbs infrared light if it moves charge. Its dipole p is the sum over the atoms of the Born charge times the mass-weighted eigenvector over the root of the mass. The modes are from r²SCAN+rVV10 with a Hubbard U of 3.97 eV on Ni and the Born charges from HSE06, both in our DFT code. A line's strength, averaged over directions, is 974.88 |p|² in km/mol of cells, with p in e/√amu. For the strongest, at 334 cm⁻¹ (Bu), that is 974.88 × 0.77184 = 752.4 km/mol, or 376.2 for each of the cell's 2 formula units.

The log of the vibrations tells of the spins and the U.

| cm⁻¹ | µm | Symmetry | Strength (km/mol per formula unit) | Share of all (%) | Share along x, y, z (%) | Kinetic energy and motion |
| --- | --- | --- | --- | --- | --- | --- |
| 64.1 | 156.0 | Bu (⊥ b) | 0.153 | 0.0 | 56 0 44 | Cs 97% |
| 66.3 | 150.9 | Au (∥ b) | 0.0382 | 0.0 | 0 100 0 | Cs 90% |
| 68.9 | 145.1 | Bu (⊥ b) | 7.33 | 0.2 | 81 0 19 | Cs 91% |
| 72.7 | 137.5 | Au (∥ b) | 0.749 | 0.0 | 0 100 0 | Cs 79% |
| 72.8 | 137.4 | Bu (⊥ b) | 0.609 | 0.0 | 20 0 80 | Cs 80% |
| 87.9 | 113.7 | Bu (⊥ b) | 23.7 | 0.8 | 81 0 19 | Cs 76% |
| 92.3 | 108.4 | Bu (⊥ b) | 39.1 | 1.3 | 82 0 18 | Cs 72% |
| 105.1 | 95.1 | Au (∥ b) | 2.57 | 0.1 | 0 100 0 | Zn 41%, F 36%, Cs 20% |
| 113.8 | 87.9 | Au (∥ b) | 50.1 | 1.7 | 0 100 0 | F 41%, Ni 30%, Cs 28% |
| 113.8 | 87.9 | Bu (⊥ b) | 55.2 | 1.8 | 19 0 81 | F 40%, Ni 31%, Cs 28% |
| 117.7 | 85.0 | Bu (⊥ b) | 27.1 | 0.9 | 20 0 80 | F 36%, Cs 34%, Zn 26% |
| 125.3 | 79.8 | Au (∥ b) | 44.9 | 1.5 | 0 100 0 | F 64%, Cs 22% |
| 141.8 | 70.5 | Bu (⊥ b) | 26.1 | 0.9 | 3 0 97 | F 65%, Zn 21% |
| 144.0 | 69.4 | Au (∥ b) | 8.31 | 0.3 | 0 100 0 | F 94% |
| 149.4 | 66.9 | Au (∥ b) | 10.2 | 0.3 | 0 100 0 | F 86% |
| 153.7 | 65.0 | Au (∥ b) | 0.0113 | 0.0 | 0 100 0 | F 100% |
| 161.5 | 61.9 | Bu (⊥ b) | 2.75 | 0.1 | 99 0 1 | F 79% |
| 178.6 | 56.0 | Bu (⊥ b) | 14.2 | 0.5 | 58 0 42 | F 66% |
| 182.5 | 54.8 | Au (∥ b) | 6.90 | 0.2 | 0 100 0 | F 77% |
| 191.6 | 52.2 | Au (∥ b) | 2.59 | 0.1 | 0 100 0 | F 99% |
| 201.3 | 49.7 | Au (∥ b) | 36.3 | 1.2 | 0 100 0 | F 94% |
| 205.6 | 48.6 | Bu (⊥ b) | 121 | 4.0 | 53 0 47 | F 76%, Zn 22% |
| 209.9 | 47.6 | Bu (⊥ b) | 119 | 3.9 | 65 0 35 | F 84%, Zn 15% |
| 222.4 | 45.0 | Au (∥ b) | 27.9 | 0.9 | 0 100 0 | F 96% |
| 223.3 | 44.8 | Bu (⊥ b) | 13.1 | 0.4 | 83 0 17 | F 76%, Ni 17% |
| 231.4 | 43.2 | Au (∥ b) | 59.6 | 2.0 | 0 100 0 | F 93% |
| 240.8 | 41.5 | Bu (⊥ b) | 15.8 | 0.5 | 98 0 2 | F 90% |
| 245.6 | 40.7 | Au (∥ b) | 27.8 | 0.9 | 0 100 0 | F 77% |
| 251.3 | 39.8 | Bu (⊥ b) | 16.2 | 0.5 | 7 0 93 | F 92% |
| 256.0 | 39.1 | Bu (⊥ b) | 113 | 3.7 | 40 0 60 | F 80% |
| 265.2 | 37.7 | Au (∥ b) | 4.69 | 0.2 | 0 100 0 | F 99% |
| 279.7 | 35.8 | Bu (⊥ b) | 113 | 3.7 | 24 0 76 | F 80% |
| 283.4 | 35.3 | Au (∥ b) | 135 | 4.4 | 0 100 0 | F 78%, Mg 20% |
| 298.8 | 33.5 | Bu (⊥ b) | 93.8 | 3.1 | 67 0 33 | F 78% |
| 307.0 | 32.6 | Bu (⊥ b) | 66.0 | 2.2 | 95 0 5 | F 81%, Mg 16% |
| 328.1 | 30.5 | Au (∥ b) | 0.0297 | 0.0 | 0 100 0 | F 98%; stretches Ni–F |
| 334.2 | 29.9 | Bu (⊥ b) | 376 | 12.4 | 80 0 20 | F 73%, Ni 23% |
| 362.2 | 27.6 | Au (∥ b) | 62.1 | 2.0 | 0 100 0 | F 91% |
| 364.7 | 27.4 | Bu (⊥ b) | 31.2 | 1.0 | 30 0 70 | F 90% |
| 378.6 | 26.4 | Bu (⊥ b) | 12.1 | 0.4 | 3 0 97 | F 78%, Ni 18%; stretches Ni–F |
| 383.4 | 26.1 | Au (∥ b) | 175 | 5.8 | 0 100 0 | F 73%, Ni 26%; stretches Ni–F |
| 387.8 | 25.8 | Bu (⊥ b) | 273 | 9.0 | 6 0 94 | F 63%, Mg 26%; stretches Mg–F |
| 405.1 | 24.7 | Bu (⊥ b) | 368 | 12.1 | 67 0 33 | F 58%, Mg 31%; stretches Mg–F and Ni–F |
| 413.5 | 24.2 | Au (∥ b) | 311 | 10.2 | 0 100 0 | F 62%, Mg 35%; stretches Mg–F |
| 433.1 | 23.1 | Bu (⊥ b) | 66.6 | 2.2 | 0 0 100 | F 81%; stretches Mg–F and Ni–F |
| 442.1 | 22.6 | Bu (⊥ b) | 24.7 | 0.8 | 100 0 0 | F 97%; stretches Ni–F |
| 461.5 | 21.7 | Bu (⊥ b) | 25.2 | 0.8 | 4 0 96 | F 78%, Mg 17%; stretches Mg–F |
| 479.5 | 20.9 | Bu (⊥ b) | 22.6 | 0.7 | 99 0 1 | F 71%, Mg 16%; stretches Mg–F |

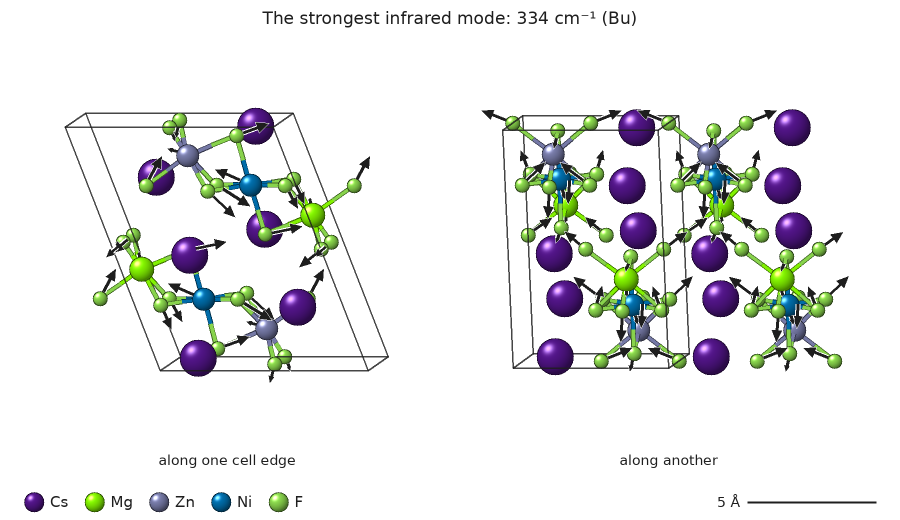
The strongest infrared mode of ordering S5 (P2_1/m), at 334 cm⁻¹ (Bu). Its kinetic energy and motion: F 73%, Ni 23%. The arrows give the atoms' displacements, much enlarged and seen along two edges of the cell. Those under 15% of the largest are left out.

#### The spectrum

A line's oscillator tensor is S(αβ) = 4π(e²/4πε₀) p(α) p(β)/V, with e²/4πε₀ = 14.400 eV Å and V = 477.07 Å³, times 521.47² to put it in cm⁻². With ε∞, from the permittivity's run, in the last row:

| cm⁻¹ | S xx | yy | zz | yz | xz | xy |
| --- | --- | --- | --- | --- | --- | --- |
| 64.1 | 18 | 0 | 14 | 0 | -16 | 0 |
| 66.3 | 0 | 8 | 0 | 0 | 0 | 0 |
| 68.9 | 1261 | 0 | 290 | 0 | -605 | 0 |
| 72.7 | 0 | 158 | 0 | 0 | 0 | 0 |
| 72.8 | 26 | 0 | 103 | 0 | 52 | 0 |
| 87.9 | 4084 | 0 | 933 | 0 | -1952 | 0 |
| 92.3 | 6812 | 0 | 1453 | 0 | -3146 | 0 |
| 105.1 | 0 | 545 | 0 | 0 | 0 | 0 |
| 113.8 | 0 | 10600 | 0 | 0 | 0 | 0 |
| 113.8 | 2204 | 0 | 9479 | 0 | 4570 | 0 |
| 117.7 | 1122 | 0 | 4622 | 0 | 2277 | 0 |
| 125.3 | 0 | 9499 | 0 | 0 | 0 | 0 |
| 141.8 | 162 | 0 | 5351 | 0 | 931 | 0 |
| 144.0 | 0 | 1758 | 0 | 0 | 0 | 0 |
| 149.4 | 0 | 2168 | 0 | 0 | 0 | 0 |
| 153.7 | 0 | 2 | 0 | 0 | 0 | 0 |
| 161.5 | 579 | 0 | 4 | 0 | -46 | 0 |
| 178.6 | 1756 | 0 | 1254 | 0 | 1484 | 0 |
| 182.5 | 0 | 1461 | 0 | 0 | 0 | 0 |
| 191.6 | 0 | 548 | 0 | 0 | 0 | 0 |
| 201.3 | 0 | 7672 | 0 | 0 | 0 | 0 |
| 205.6 | 13489 | 0 | 12125 | 0 | -12789 | 0 |
| 209.9 | 16403 | 0 | 8716 | 0 | 11957 | 0 |
| 222.4 | 0 | 5894 | 0 | 0 | 0 | 0 |
| 223.3 | 2319 | 0 | 459 | 0 | -1032 | 0 |
| 231.4 | 0 | 12616 | 0 | 0 | 0 | 0 |
| 240.8 | 3268 | 0 | 72 | 0 | -484 | 0 |
| 245.6 | 0 | 5873 | 0 | 0 | 0 | 0 |
| 251.3 | 251 | 0 | 3173 | 0 | -892 | 0 |
| 256.0 | 9444 | 0 | 14391 | 0 | 11658 | 0 |
| 265.2 | 0 | 992 | 0 | 0 | 0 | 0 |
| 279.7 | 5728 | 0 | 18138 | 0 | -10193 | 0 |
| 283.4 | 0 | 28486 | 0 | 0 | 0 | 0 |
| 298.8 | 13375 | 0 | 6471 | 0 | -9303 | 0 |
| 307.0 | 13217 | 0 | 756 | 0 | 3161 | 0 |
| 328.1 | 0 | 6 | 0 | 0 | 0 | 0 |
| 334.2 | 63462 | 0 | 16147 | 0 | -32011 | 0 |
| 362.2 | 0 | 13139 | 0 | 0 | 0 | 0 |
| 364.7 | 2001 | 0 | 4610 | 0 | 3037 | 0 |
| 378.6 | 83 | 0 | 2475 | 0 | 453 | 0 |
| 383.4 | 0 | 37072 | 0 | 0 | 0 | 0 |
| 387.8 | 3719 | 0 | 54014 | 0 | -14174 | 0 |
| 405.1 | 52200 | 0 | 25665 | 0 | 36602 | 0 |
| 413.5 | 0 | 65714 | 0 | 0 | 0 | 0 |
| 433.1 | 70 | 0 | 14030 | 0 | -994 | 0 |
| 442.1 | 5229 | 0 | 6 | 0 | 177 | 0 |
| 461.5 | 234 | 0 | 5092 | 0 | 1092 | 0 |
| 479.5 | 4759 | 0 | 30 | 0 | -380 | 0 |
| ε∞ | 2.336 | 2.328 | 2.329 | 0.000 | -0.008 | 0.000 |

Each line is a damped oscillator, which adds S/(ω₀² − ω² − iγω) to ε∞. A harmonic calculation gives no γ, so for drawing and tabulating the curves it is set to 3 cm⁻¹ plus 2% of ω₀, which is a setting and not a result. The peaks' heights rest on that, and their areas don't. With the complex index N = √ε, the reflectivity at normal incidence is |(N − 1)/(N + 1)|² and the absorption coefficient is 4πω Im N, with ω in cm⁻¹. Where a line is strong enough for its longitudinal frequency to lie well above it compared with the damping, the real part of the permittivity along its polarisation is negative over much of the range between the two, so light of that polarisation is strongly reflected there (a reststrahlen band), with a peak reflectivity that depends on the assumed damping. The permittivity has off-diagonal entries, which mix the polarisations, so these curves from its diagonal are approximate.

| cm⁻¹ | ε xx (real, imaginary) | ε yy (real, imaginary) | ε zz (real, imaginary) | Reflectivity along x, y, z (%) | Mean absorption (cm⁻¹) |
| --- | --- | --- | --- | --- | --- |
| 8 | 6.57, 0.01 | 5.83, 0.01 | 5.97, 0.01 | 19.3 17.2 17.6 | 0.176 |
| 16 | 6.63, 0.02 | 5.86, 0.01 | 6.01, 0.02 | 19.4 17.2 17.7 | 0.727 |
| 24 | 6.73, 0.04 | 5.91, 0.02 | 6.07, 0.03 | 19.7 17.4 17.9 | 1.73 |
| 32 | 6.88, 0.06 | 5.98, 0.03 | 6.16, 0.04 | 20.1 17.6 18.1 | 3.35 |
| 40 | 7.11, 0.09 | 6.08, 0.04 | 6.29, 0.05 | 20.7 17.9 18.5 | 5.96 |
| 48 | 7.47, 0.14 | 6.22, 0.06 | 6.47, 0.08 | 21.6 18.3 19.0 | 10.4 |
| 56 | 8.09, 0.26 | 6.41, 0.08 | 6.76, 0.12 | 23.0 18.8 19.8 | 20.0 |
| 64 | 9.52, 1.01 | 6.70, 0.14 | 7.29, 0.36 | 26.2 19.6 21.1 | 68.4 |
| 72 | 7.02, 1.93 | 7.01, 0.58 | 6.95, 0.81 | 21.5 20.5 20.5 | 188 |
| 80 | 10.63, 1.60 | 7.18, 0.23 | 7.95, 0.53 | 28.5 20.9 22.8 | 128 |
| 88 | 11.75, 13.65 | 7.94, 0.32 | 8.74, 3.31 | 42.3 22.7 26.5 | 876 |
| 96 | -3.63, 5.40 | 9.20, 0.62 | 6.41, 1.64 | 51.6 25.5 19.7 | 1075 |
| 104 | 2.18, 1.20 | 11.77, 2.35 | 9.85, 1.59 | 6.6 30.7 27.1 | 430 |
| 112 | 5.07, 3.22 | 15.82, 13.14 | 15.22, 12.32 | 19.6 43.3 42.3 | 1736 |
| 120 | 1.38, 1.82 | 4.68, 5.75 | -3.78, 6.81 | 9.6 26.2 51.3 | 2134 |
| 128 | 3.10, 0.43 | -4.37, 7.64 | 1.57, 1.34 | 7.8 53.4 6.4 | 1708 |
| 136 | 4.01, 0.30 | 0.92, 1.52 | 4.76, 1.78 | 11.2 8.9 15.6 | 642 |
| 144 | 4.46, 0.35 | 2.78, 3.15 | 0.01, 4.35 | 12.9 16.4 28.9 | 1447 |
| 152 | 5.09, 0.28 | 0.94, 1.95 | 2.11, 0.72 | 14.9 11.9 4.6 | 694 |
| 160 | 5.70, 0.73 | 2.57, 0.52 | 3.38, 0.40 | 17.0 5.9 8.9 | 284 |
| 168 | 5.96, 0.49 | 3.64, 0.40 | 4.30, 0.40 | 17.6 9.9 12.3 | 211 |
| 176 | 7.02, 1.30 | 4.65, 0.59 | 5.25, 0.99 | 20.9 13.7 15.9 | 439 |
| 184 | 6.62, 0.96 | 4.59, 1.49 | 5.12, 0.75 | 19.7 14.6 15.3 | 536 |
| 192 | 8.58, 1.22 | 5.70, 1.47 | 6.67, 0.95 | 24.4 17.7 19.8 | 559 |
| 200 | 12.30, 4.11 | 6.25, 5.25 | 9.52, 3.22 | 32.5 26.1 27.7 | 1735 |
| 208 | 5.17, 15.22 | 3.30, 1.73 | 2.77, 10.48 | 44.7 11.5 38.8 | 4187 |
| 216 | -1.93, 4.21 | 5.87, 1.79 | -0.38, 2.59 | 41.6 18.6 26.2 | 3078 |
| 224 | 0.91, 2.61 | 5.05, 4.85 | 2.02, 1.17 | 16.2 23.9 6.1 | 2200 |
| 232 | 2.72, 1.20 | 1.83, 7.87 | 3.49, 0.73 | 8.2 34.2 9.7 | 2254 |
| 240 | 3.95, 2.43 | 1.88, 2.56 | 4.97, 0.98 | 15.3 13.6 15.0 | 1618 |
| 248 | 4.50, 1.80 | 0.87, 2.89 | 7.03, 2.72 | 15.0 18.1 22.5 | 2034 |
| 256 | 3.49, 5.10 | 2.44, 1.03 | 3.24, 8.00 | 24.0 6.7 32.8 | 3350 |
| 264 | 2.73, 1.49 | 3.92, 1.31 | 1.85, 2.25 | 9.2 12.2 11.8 | 1647 |
| 272 | 4.65, 1.31 | 5.53, 1.82 | 4.78, 2.49 | 14.5 17.7 17.3 | 1406 |
| 280 | 4.71, 3.16 | 7.75, 7.44 | 1.91, 7.99 | 18.8 31.8 34.4 | 4330 |
| 288 | 5.56, 1.88 | -3.30, 5.59 | 0.38, 2.23 | 17.9 49.5 17.3 | 4311 |
| 296 | 7.69, 4.93 | -0.77, 1.38 | 2.32, 2.55 | 27.2 33.9 13.4 | 3329 |
| 304 | 4.50, 6.11 | 0.74, 0.65 | 1.12, 1.73 | 27.2 3.3 9.6 | 2902 |
| 312 | 2.29, 3.67 | 1.64, 0.44 | 2.18, 0.90 | 18.9 2.2 5.4 | 1930 |
| 320 | 5.83, 2.91 | 2.32, 0.36 | 3.45, 0.92 | 20.4 4.6 9.9 | 1274 |
| 328 | 10.34, 7.90 | 2.91, 0.36 | 4.95, 2.23 | 34.4 7.0 17.1 | 2407 |
| 336 | -4.93, 17.56 | 3.53, 0.42 | 1.46, 4.74 | 57.7 9.5 24.9 | 6810 |
| 344 | -5.79, 4.15 | 4.29, 0.60 | 1.71, 1.41 | 66.5 12.4 6.9 | 4594 |
| 352 | -2.48, 1.69 | 5.37, 1.16 | 3.19, 0.98 | 59.3 16.4 9.1 | 3207 |
| 360 | -0.55, 1.27 | 5.98, 3.67 | 4.54, 1.53 | 29.7 22.3 14.5 | 3100 |
| 368 | 0.26, 1.17 | 4.16, 2.77 | 4.80, 2.18 | 12.6 16.7 16.6 | 2802 |
| 376 | 1.50, 1.00 | 6.70, 3.90 | 6.99, 3.30 | 4.3 23.9 23.3 | 2714 |
| 384 | 2.81, 1.64 | 2.28, 9.65 | 8.32, 9.63 | 10.0 37.7 35.8 | 6289 |
| 392 | 3.68, 2.53 | 0.43, 3.54 | -3.03, 9.06 | 15.0 23.5 49.0 | 7203 |
| 400 | 5.72, 6.61 | 3.59, 3.05 | -0.36, 5.39 | 28.9 16.7 33.7 | 6156 |
| 408 | -4.44, 9.34 | 6.49, 7.79 | -3.69, 5.57 | 53.5 31.8 51.7 | 10846 |
| 416 | -4.07, 2.58 | -5.35, 11.96 | -2.45, 2.00 | 65.2 56.3 55.4 | 11884 |
| 424 | -2.23, 1.14 | -5.52, 3.31 | -0.65, 1.62 | 65.1 69.2 29.9 | 9014 |
| 432 | -1.07, 0.85 | -3.32, 1.33 | -0.56, 3.19 | 51.1 72.9 29.4 | 7856 |
| 440 | -0.56, 1.28 | -2.07, 0.72 | -1.82, 1.53 | 29.8 73.4 52.3 | 7181 |
| 448 | -0.89, 0.79 | -1.30, 0.45 | -0.90, 0.75 | 47.8 71.7 49.2 | 5988 |
| 456 | -0.37, 0.42 | -0.76, 0.31 | -0.21, 0.85 | 43.6 67.7 24.0 | 4417 |
| 464 | 0.03, 0.37 | -0.38, 0.23 | -0.59, 1.00 | 20.9 59.8 33.7 | 3858 |
| 472 | 0.41, 0.50 | -0.08, 0.18 | -0.37, 0.40 | 6.2 42.4 44.4 | 2753 |
| 480 | 0.16, 0.91 | 0.16, 0.14 | -0.02, 0.23 | 13.2 17.0 31.4 | 2297 |
| 488 | 0.03, 0.38 | 0.35, 0.12 | 0.23, 0.16 | 20.6 6.6 12.0 | 1377 |
| 496 | 0.29, 0.19 | 0.51, 0.10 | 0.42, 0.12 | 8.8 2.8 4.6 | 676 |
| 504 | 0.49, 0.12 | 0.65, 0.08 | 0.58, 0.10 | 3.3 1.2 1.9 | 429 |
| 512 | 0.64, 0.09 | 0.77, 0.07 | 0.71, 0.08 | 1.3 0.5 0.8 | 316 |
| 520 | 0.76, 0.07 | 0.87, 0.06 | 0.82, 0.07 | 0.5 0.2 0.3 | 251 |
| 528 | 0.86, 0.06 | 0.96, 0.06 | 0.92, 0.06 | 0.2 0.0 0.1 | 207 |
| 536 | 0.95, 0.05 | 1.04, 0.05 | 1.00, 0.05 | 0.0 0.0 0.0 | 176 |
| 544 | 1.03, 0.05 | 1.11, 0.04 | 1.08, 0.05 | 0.0 0.1 0.0 | 153 |
| 552 | 1.10, 0.04 | 1.18, 0.04 | 1.15, 0.04 | 0.1 0.2 0.1 | 134 |
| 560 | 1.16, 0.04 | 1.24, 0.04 | 1.21, 0.04 | 0.1 0.3 0.2 | 120 |
| 568 | 1.22, 0.03 | 1.29, 0.03 | 1.26, 0.03 | 0.2 0.4 0.3 | 108 |

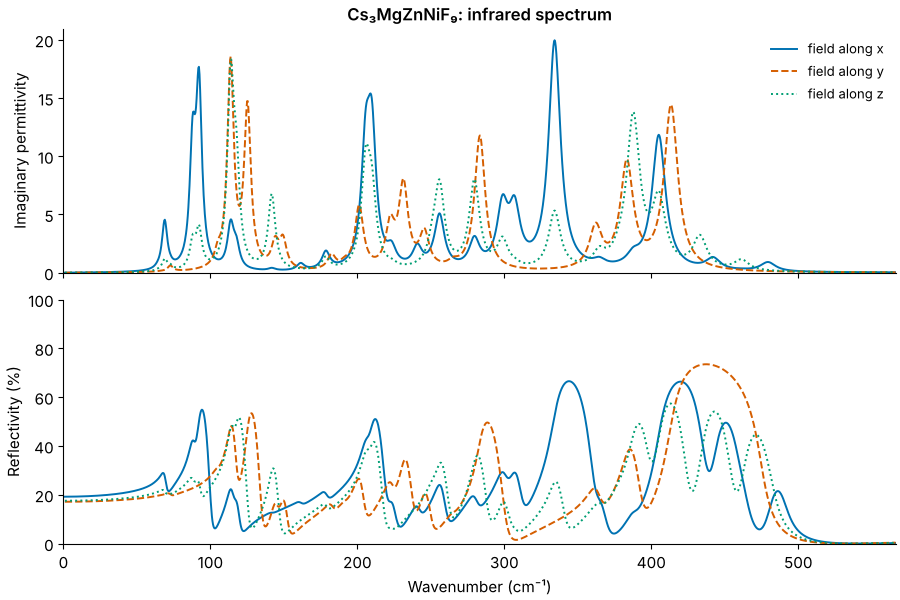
The imaginary permittivity (top) and the reflectivity at normal incidence (bottom) of ordering S5 (P2_1/m), for light polarised along each Cartesian axis. Each line has an assumed width of 3 cm⁻¹ plus 2% of its frequency.

Without damping, the widest bands of negative permittivity are 405–437 cm⁻¹ along x; 414–475 cm⁻¹ along y; 433–454 cm⁻¹ along z.

#### Error bars

The whole strength is 3031 ± 1 km/mol per formula unit. None of the tests changes it in these digits.

The error bars are numerical, and rounded up. They leave out the functional's own error, which is usually the larger, and all effects of temperature.

### Ordering F1-200 (P1)

#### The lines

A vibration absorbs infrared light if it moves charge. Its dipole p is the sum over the atoms of the Born charge times the mass-weighted eigenvector over the root of the mass. The modes are from r²SCAN+rVV10 with a Hubbard U of 3.97 eV on Ni and the Born charges from HSE06, both in our DFT code. A line's strength, averaged over directions, is 974.88 |p|² in km/mol of cells, with p in e/√amu. For the strongest, at 407 cm⁻¹ (A), that is 974.88 × 1.10365 = 1075.9 km/mol, or 269.0 for each of the cell's 4 formula units.

The log of the vibrations tells of the spins and the U.

| cm⁻¹ | µm | Symmetry | Strength (km/mol per formula unit) | Share of all (%) | Share along x, y, z (%) | Kinetic energy and motion |
| --- | --- | --- | --- | --- | --- | --- |
| 54.3 | 184.1 | A | 0.0035 | 0.0 | 28 3 69 | Cs 84% |
| 55.2 | 181.2 | A | 0.0028 | 0.0 | 43 55 2 | Cs 90% |
| 57.2 | 174.7 | A | 0.0033 | 0.0 | 16 84 0 | Cs 99% |
| 57.4 | 174.1 | A | 0.0124 | 0.0 | 19 3 78 | Cs 57%, F 20% |
| 58.9 | 169.7 | A | 0.0062 | 0.0 | 72 11 16 | Cs 74% |
| 59.9 | 167.0 | A | 0.0236 | 0.0 | 4 95 0 | Cs 75% |
| 60.7 | 164.9 | A | 0.0025 | 0.0 | 19 69 12 | Cs 77% |
| 63.8 | 156.7 | A | 0.0271 | 0.0 | 52 0 48 | Cs 93% |
| 63.9 | 156.4 | A | 0.0057 | 0.0 | 84 6 9 | Cs 94% |
| 65.7 | 152.2 | A | 0.0110 | 0.0 | 7 4 89 | Cs 97% |
| 66.0 | 151.4 | A | 0.0035 | 0.0 | 43 3 54 | Cs 97% |
| 66.9 | 149.4 | A | 0.0043 | 0.0 | 3 1 95 | Cs 97% |
| 68.9 | 145.2 | A | 0.0089 | 0.0 | 83 9 9 | Cs 97% |
| 70.1 | 142.7 | A | 6.22 | 0.2 | 82 4 14 | Cs 93% |
| 72.1 | 138.7 | A | 0.675 | 0.0 | 0 13 87 | Cs 79% |
| 72.7 | 137.5 | A | 1.03 | 0.0 | 8 87 6 | Cs 80% |
| 73.4 | 136.3 | A | 0.559 | 0.0 | 31 2 67 | Cs 82% |
| 73.9 | 135.4 | A | 0.0389 | 0.0 | 92 4 5 | Cs 99% |
| 74.5 | 134.3 | A | 0.0551 | 0.0 | 0 96 4 | Cs 86% |
| 75.3 | 132.8 | A | 0.0382 | 0.0 | 2 39 60 | Cs 87% |
| 76.1 | 131.4 | A | 0.0015 | 0.0 | 20 12 69 | Cs 87% |
| 77.8 | 128.6 | A | 0.0002 | 0.0 | 7 76 17 | Cs 89% |
| 78.0 | 128.2 | A | 0.0074 | 0.0 | 75 19 6 | Cs 85% |
| 79.5 | 125.7 | A | 0.0170 | 0.0 | 17 37 45 | Cs 88% |
| 80.0 | 125.0 | A | 0.0335 | 0.0 | 6 1 94 | Cs 88% |
| 80.9 | 123.7 | A | 0.0007 | 0.0 | 1 55 44 | Cs 97% |
| 81.0 | 123.5 | A | 0.0019 | 0.0 | 34 7 59 | Cs 97% |
| 84.6 | 118.2 | A | 0.936 | 0.0 | 87 2 10 | Cs 88% |
| 84.9 | 117.8 | A | 0.500 | 0.0 | 82 1 17 | Cs 92% |
| 86.2 | 116.0 | A | 0.131 | 0.0 | 72 14 14 | Cs 96% |
| 88.3 | 113.2 | A | 15.3 | 0.5 | 82 4 14 | Cs 61%, F 17%, Zn 15% |
| 89.9 | 111.2 | A | 27.5 | 0.9 | 81 4 15 | Cs 65%, F 18% |
| 90.1 | 111.0 | A | 5.56 | 0.2 | 84 3 13 | Cs 76% |
| 92.5 | 108.1 | A | 11.9 | 0.4 | 80 5 15 | Cs 46%, F 29% |
| 97.1 | 103.0 | A | 0.993 | 0.0 | 64 4 32 | Cs 48%, F 24%, Zn 16% |
| 98.7 | 101.3 | A | 0.0092 | 0.0 | 99 1 0 | Cs 96% |
| 100.0 | 100.0 | A | 1.51 | 0.0 | 76 16 9 | F 36%, Cs 31%, Ni 17% |
| 109.5 | 91.3 | A | 0.971 | 0.0 | 37 36 27 | Zn 41%, F 35%, Cs 21% |
| 111.3 | 89.9 | A | 4.81 | 0.2 | 14 86 0 | Zn 38%, F 33%, Cs 23% |
| 112.4 | 89.0 | A | 17.5 | 0.6 | 4 29 67 | Cs 35%, F 29%, Zn 22% |
| 114.2 | 87.5 | A | 31.7 | 1.0 | 20 28 52 | F 35%, Cs 31%, Ni 27% |
| 114.4 | 87.4 | A | 6.72 | 0.2 | 12 44 44 | F 37%, Cs 29%, Ni 27% |
| 115.6 | 86.5 | A | 43.2 | 1.4 | 5 33 62 | F 35%, Cs 31%, Ni 28% |
| 116.7 | 85.7 | A | 25.0 | 0.8 | 9 82 9 | F 36%, Ni 29%, Cs 26% |
| 118.0 | 84.8 | A | 2.43 | 0.1 | 34 66 0 | F 43%, Ni 34% |
| 118.0 | 84.7 | A | 27.2 | 0.9 | 3 97 0 | F 37%, Cs 29%, Ni 18% |
| 119.1 | 84.0 | A | 0.857 | 0.0 | 37 18 45 | F 47%, Zn 28% |
| 120.2 | 83.2 | A | 1.34 | 0.0 | 27 4 69 | F 42%, Zn 25%, Ni 17% |
| 121.6 | 82.3 | A | 2.79 | 0.1 | 2 1 97 | F 41%, Ni 37% |
| 123.6 | 80.9 | A | 11.4 | 0.4 | 13 2 84 | F 47%, Zn 25%, Cs 18% |
| 134.2 | 74.5 | A | 0.674 | 0.0 | 11 81 8 | F 48%, Zn 37% |
| 139.8 | 71.5 | A | 2.98 | 0.1 | 13 0 87 | F 69% |
| 141.7 | 70.6 | A | 1.68 | 0.1 | 3 58 39 | F 63%, Zn 24% |
| 142.0 | 70.4 | A | 0.423 | 0.0 | 0 91 9 | F 88% |
| 143.3 | 69.8 | A | 0.730 | 0.0 | 6 72 22 | F 90% |
| 144.6 | 69.2 | A | 0.171 | 0.0 | 3 87 10 | F 91% |
| 146.3 | 68.4 | A | 3.11 | 0.1 | 4 15 81 | F 84% |
| 148.9 | 67.1 | A | 0.533 | 0.0 | 4 25 71 | F 97% |
| 155.9 | 64.1 | A | 0.249 | 0.0 | 0 25 75 | F 82% |
| 158.1 | 63.3 | A | 2.19 | 0.1 | 3 81 15 | F 70% |
| 159.8 | 62.6 | A | 3.19 | 0.1 | 0 75 25 | F 74% |
| 160.9 | 62.2 | A | 3.89 | 0.1 | 1 90 9 | F 76%, Zn 15% |
| 162.0 | 61.7 | A | 8.40 | 0.3 | 19 37 45 | F 71%, Zn 22% |
| 162.6 | 61.5 | A | 1.53 | 0.1 | 19 80 1 | F 77% |
| 163.7 | 61.1 | A | 5.26 | 0.2 | 8 28 64 | F 81% |
| 165.5 | 60.4 | A | 5.44 | 0.2 | 0 37 63 | F 77% |
| 167.6 | 59.7 | A | 0.414 | 0.0 | 83 16 0 | F 87% |
| 170.5 | 58.6 | A | 0.0170 | 0.0 | 1 16 84 | F 91% |
| 171.2 | 58.4 | A | 0.528 | 0.0 | 15 85 0 | F 91% |
| 173.2 | 57.7 | A | 3.19 | 0.1 | 33 50 17 | F 81% |
| 175.3 | 57.0 | A | 4.73 | 0.2 | 11 72 16 | F 76% |
| 176.7 | 56.6 | A | 3.29 | 0.1 | 39 0 61 | F 79% |
| 179.8 | 55.6 | A | 0.0645 | 0.0 | 40 59 1 | F 80% |
| 181.3 | 55.2 | A | 3.96 | 0.1 | 97 1 1 | F 76% |
| 183.5 | 54.5 | A | 0.962 | 0.0 | 12 5 83 | F 76% |
| 187.6 | 53.3 | A | 1.39 | 0.0 | 72 26 2 | F 75% |
| 191.1 | 52.3 | A | 7.03 | 0.2 | 96 4 0 | F 75% |
| 191.8 | 52.1 | A | 1.76 | 0.1 | 2 55 43 | F 82% |
| 194.6 | 51.4 | A | 0.160 | 0.0 | 5 64 31 | F 99% |
| 200.6 | 49.8 | A | 4.86 | 0.2 | 92 7 1 | F 76% |
| 203.2 | 49.2 | A | 13.1 | 0.4 | 84 10 6 | F 86% |
| 204.5 | 48.9 | A | 9.68 | 0.3 | 40 2 58 | F 87% |
| 206.5 | 48.4 | A | 33.4 | 1.1 | 19 49 32 | F 75%, Zn 16% |
| 207.5 | 48.2 | A | 28.9 | 1.0 | 4 8 88 | F 91% |
| 208.7 | 47.9 | A | 18.1 | 0.6 | 45 47 8 | F 72%, Zn 19% |
| 211.8 | 47.2 | A | 21.2 | 0.7 | 84 11 5 | F 86% |
| 213.8 | 46.8 | A | 6.68 | 0.2 | 58 41 2 | F 72%, Zn 19% |
| 214.5 | 46.6 | A | 28.6 | 0.9 | 94 3 3 | F 87% |
| 215.3 | 46.5 | A | 31.0 | 1.0 | 13 77 10 | F 75%, Zn 18% |
| 217.6 | 46.0 | A | 25.0 | 0.8 | 4 38 58 | F 81% |
| 219.8 | 45.5 | A | 29.8 | 1.0 | 71 20 10 | F 84% |
| 221.2 | 45.2 | A | 20.9 | 0.7 | 50 12 38 | F 83% |
| 222.3 | 45.0 | A | 4.81 | 0.2 | 20 19 62 | F 72%, Zn 16% |
| 226.8 | 44.1 | A | 3.95 | 0.1 | 4 96 0 | F 83% |
| 230.0 | 43.5 | A | 22.2 | 0.7 | 0 1 99 | F 83% |
| 234.5 | 42.6 | A | 10.3 | 0.3 | 21 71 8 | F 78% |
| 237.7 | 42.1 | A | 2.72 | 0.1 | 29 2 69 | F 81% |
| 239.9 | 41.7 | A | 59.9 | 2.0 | 43 2 55 | F 83% |
| 243.8 | 41.0 | A | 28.0 | 0.9 | 2 90 8 | F 89% |
| 248.4 | 40.3 | A | 1.54 | 0.1 | 5 31 64 | F 88% |
| 248.9 | 40.2 | A | 1.23 | 0.0 | 45 3 52 | F 79% |
| 249.9 | 40.0 | A | 31.0 | 1.0 | 1 66 33 | F 76% |
| 252.1 | 39.7 | A | 13.5 | 0.4 | 78 17 5 | F 66%, Ni 18% |
| 253.4 | 39.5 | A | 14.0 | 0.5 | 34 52 14 | F 91% |
| 255.1 | 39.2 | A | 45.6 | 1.5 | 12 86 2 | F 76% |
| 256.6 | 39.0 | A | 22.1 | 0.7 | 10 10 80 | F 82% |
| 258.8 | 38.6 | A | 15.4 | 0.5 | 49 51 0 | F 84% |
| 262.2 | 38.1 | A | 4.09 | 0.1 | 11 37 52 | F 86% |
| 262.7 | 38.1 | A | 2.69 | 0.1 | 30 35 35 | F 83% |
| 266.5 | 37.5 | A | 36.3 | 1.2 | 13 79 8 | F 87% |
| 268.4 | 37.3 | A | 3.40 | 0.1 | 3 1 96 | F 85% |
| 270.4 | 37.0 | A | 30.2 | 1.0 | 1 0 99 | F 89% |
| 271.5 | 36.8 | A | 12.8 | 0.4 | 2 10 87 | F 84% |
| 273.5 | 36.6 | A | 15.3 | 0.5 | 0 9 91 | F 94% |
| 274.4 | 36.4 | A | 3.59 | 0.1 | 2 92 7 | F 86% |
| 275.4 | 36.3 | A | 2.14 | 0.1 | 19 81 0 | F 91% |
| 277.6 | 36.0 | A | 4.98 | 0.2 | 3 11 86 | F 92% |
| 280.5 | 35.7 | A | 21.7 | 0.7 | 12 88 0 | F 91% |
| 282.1 | 35.5 | A | 1.01 | 0.0 | 7 92 0 | F 92% |
| 286.7 | 34.9 | A | 11.1 | 0.4 | 27 12 61 | F 92% |
| 287.3 | 34.8 | A | 28.7 | 0.9 | 1 22 77 | F 88% |
| 291.2 | 34.3 | A | 1.92 | 0.1 | 34 12 54 | F 92% |
| 293.4 | 34.1 | A | 17.9 | 0.6 | 18 3 79 | F 81% |
| 299.0 | 33.4 | A | 14.9 | 0.5 | 87 1 12 | F 71%, Mg 24% |
| 300.6 | 33.3 | A | 17.9 | 0.6 | 5 94 0 | F 70%, Mg 26% |
| 302.4 | 33.1 | A | 39.7 | 1.3 | 91 5 4 | F 72%, Mg 21% |
| 304.5 | 32.8 | A | 22.1 | 0.7 | 79 21 1 | F 71%, Mg 21% |
| 306.7 | 32.6 | A | 6.61 | 0.2 | 57 9 33 | F 71%, Mg 21% |
| 307.5 | 32.5 | A | 160 | 5.3 | 83 3 13 | F 74%, Zn 16% |
| 312.2 | 32.0 | A | 0.172 | 0.0 | 88 12 0 | F 80%, Mg 17% |
| 314.0 | 31.8 | A | 1.92 | 0.1 | 91 9 0 | F 77% |
| 314.5 | 31.8 | A | 10.6 | 0.3 | 37 0 63 | F 79% |
| 321.9 | 31.1 | A | 31.0 | 1.0 | 75 11 14 | F 77% |
| 328.3 | 30.5 | A | 2.27 | 0.1 | 2 1 98 | F 83% |
| 331.3 | 30.2 | A | 3.37 | 0.1 | 1 24 75 | F 81% |
| 332.3 | 30.1 | A | 24.5 | 0.8 | 82 2 16 | F 78% |
| 333.9 | 29.9 | A | 182 | 6.0 | 83 4 13 | F 75%, Ni 19% |
| 336.4 | 29.7 | A | 5.70 | 0.2 | 50 42 7 | F 73%, Ni 16% |
| 340.2 | 29.4 | A | 2.02 | 0.1 | 49 1 50 | F 82% |
| 341.6 | 29.3 | A | 8.10 | 0.3 | 81 8 11 | F 83% |
| 349.5 | 28.6 | A | 6.17 | 0.2 | 13 4 83 | F 78% |
| 351.3 | 28.5 | A | 2.86 | 0.1 | 17 43 40 | F 79% |
| 356.0 | 28.1 | A | 13.6 | 0.4 | 0 95 5 | F 72%, Mg 20% |
| 359.6 | 27.8 | A | 42.3 | 1.4 | 7 7 86 | F 77% |
| 361.4 | 27.7 | A | 36.9 | 1.2 | 16 82 3 | F 69% |
| 365.8 | 27.3 | A | 17.3 | 0.6 | 59 39 1 | F 67%, Ni 15%; stretches Ni–F |
| 367.0 | 27.2 | A | 148 | 4.9 | 90 1 9 | F 53%, Mg 33%; stretches Mg–F and Ni–F |
| 374.4 | 26.7 | A | 27.8 | 0.9 | 1 85 14 | F 64%, Mg 25% |
| 378.7 | 26.4 | A | 20.0 | 0.7 | 0 46 54 | F 76%, Ni 17%; stretches Ni–F |
| 381.3 | 26.2 | A | 46.9 | 1.5 | 7 2 92 | F 76%, Ni 19%; stretches Ni–F |
| 383.8 | 26.1 | A | 49.8 | 1.6 | 0 28 72 | F 74%, Ni 17%; stretches Ni–F |
| 386.1 | 25.9 | A | 79.8 | 2.6 | 9 21 70 | F 74%; stretches Mg–F and Ni–F |
| 390.2 | 25.6 | A | 89.5 | 2.9 | 22 70 8 | F 75%; stretches Ni–F and Mg–F |
| 397.1 | 25.2 | A | 17.0 | 0.6 | 0 100 0 | F 54%, Mg 34%; stretches Mg–F and Ni–F |
| 400.8 | 24.9 | A | 126 | 4.2 | 25 65 10 | F 58%, Mg 28%; stretches Mg–F and Ni–F |
| 401.3 | 24.9 | A | 2.90 | 0.1 | 86 11 3 | F 69%, Ni 15%; stretches Ni–F and Mg–F |
| 404.8 | 24.7 | A | 133 | 4.4 | 2 40 58 | F 57%, Mg 33%; stretches Mg–F |
| 407.2 | 24.6 | A | 269 | 8.9 | 32 23 45 | F 60%, Mg 30%; stretches Mg–F |
| 414.4 | 24.1 | A | 95.3 | 3.1 | 1 86 14 | F 73%, Mg 16%; stretches Mg–F |
| 419.9 | 23.8 | A | 47.6 | 1.6 | 11 1 88 | F 61%, Mg 29%; stretches Mg–F |
| 421.9 | 23.7 | A | 5.65 | 0.2 | 61 9 30 | F 80% |
| 424.0 | 23.6 | A | 5.31 | 0.2 | 71 3 25 | F 89% |
| 427.0 | 23.4 | A | 28.5 | 0.9 | 1 55 44 | F 50%, Mg 45%; stretches Mg–F |
| 428.0 | 23.4 | A | 11.9 | 0.4 | 2 96 1 | F 80% |
| 428.8 | 23.3 | A | 27.4 | 0.9 | 0 75 25 | F 72%, Mg 19% |
| 437.3 | 22.9 | A | 12.8 | 0.4 | 27 53 20 | F 79% |
| 439.0 | 22.8 | A | 16.9 | 0.6 | 97 0 3 | F 84%; stretches Ni–F and Mg–F |
| 442.4 | 22.6 | A | 5.90 | 0.2 | 1 67 32 | F 86%; stretches Ni–F |
| 444.7 | 22.5 | A | 1.81 | 0.1 | 0 15 85 | F 89%; stretches Ni–F |
| 446.9 | 22.4 | A | 1.85 | 0.1 | 6 17 77 | F 76%, Mg 16%; stretches Ni–F and Mg–F |
| 450.8 | 22.2 | A | 0.241 | 0.0 | 17 16 67 | F 76%, Mg 16%; stretches Ni–F and Mg–F |
| 452.9 | 22.1 | A | 1.84 | 0.1 | 0 80 20 | F 73%, Mg 18%; stretches Mg–F and Ni–F |
| 455.9 | 21.9 | A | 5.90 | 0.2 | 2 61 37 | F 67%, Mg 24%; stretches Mg–F and Ni–F |
| 464.8 | 21.5 | A | 3.07 | 0.1 | 3 1 96 | F 73%, Mg 20%; stretches Mg–F |
| 467.0 | 21.4 | A | 3.15 | 0.1 | 3 4 93 | F 66%, Mg 22%; stretches Mg–F |
| 475.6 | 21.0 | A | 6.44 | 0.2 | 6 93 1 | F 67%, Mg 22%; stretches Mg–F |
| 481.3 | 20.8 | A | 30.2 | 1.0 | 75 11 13 | F 67%, Mg 20%; stretches Mg–F |

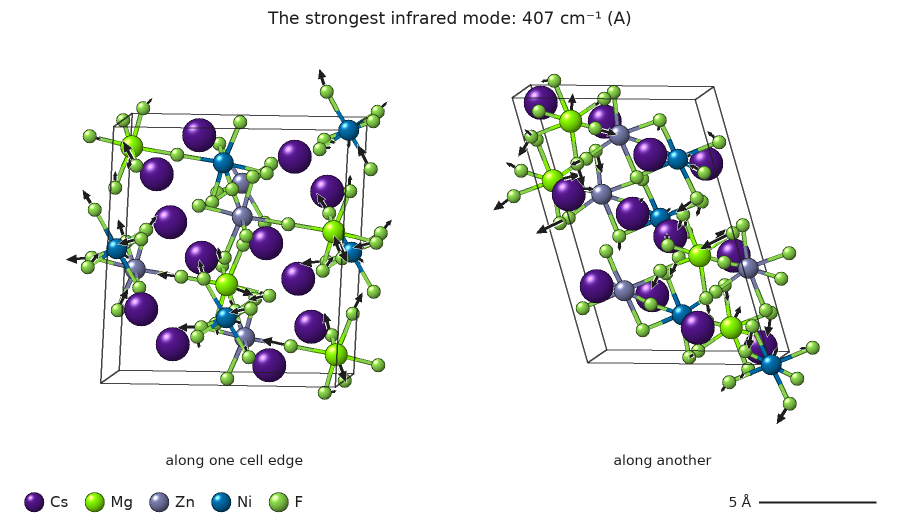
The strongest infrared mode of ordering F1-200 (P1), at 407 cm⁻¹ (A). Its kinetic energy and motion: F 60%, Mg 30%; stretches Mg–F. The arrows give the atoms' displacements, much enlarged and seen along two edges of the cell. Those under 15% of the largest are left out.

#### The spectrum

A line's oscillator tensor is S(αβ) = 4π(e²/4πε₀) p(α) p(β)/V, with e²/4πε₀ = 14.400 eV Å and V = 953.71 Å³, times 521.47² to put it in cm⁻². With ε∞, from the permittivity's run, in the last row:

| cm⁻¹ | S xx | yy | zz | yz | xz | xy |
| --- | --- | --- | --- | --- | --- | --- |
| 54.3 | 0 | 0 | 1 | 0 | 0 | 0 |
| 55.2 | 0 | 0 | 0 | 0 | 0 | 0 |
| 57.2 | 0 | 1 | 0 | 0 | 0 | 0 |
| 57.4 | 1 | 0 | 2 | 0 | -1 | 0 |
| 58.9 | 1 | 0 | 0 | 0 | 0 | 0 |
| 59.9 | 0 | 5 | 0 | 0 | 0 | 1 |
| 60.7 | 0 | 0 | 0 | 0 | 0 | 0 |
| 63.8 | 3 | 0 | 3 | 0 | 3 | 0 |
| 63.9 | 1 | 0 | 0 | 0 | 0 | 0 |
| 65.7 | 0 | 0 | 2 | 0 | 1 | 0 |
| 66.0 | 0 | 0 | 0 | 0 | 0 | 0 |
| 66.9 | 0 | 0 | 1 | 0 | 0 | 0 |
| 68.9 | 2 | 0 | 0 | 0 | -1 | -1 |
| 70.1 | 1077 | 55 | 184 | -101 | 445 | -243 |
| 72.1 | 0 | 18 | 125 | 47 | 0 | 0 |
| 72.7 | 17 | 188 | 12 | -48 | -14 | 56 |
| 73.4 | 36 | 3 | 79 | 15 | -54 | -10 |
| 73.9 | 8 | 0 | 0 | 0 | 2 | -1 |
| 74.5 | 0 | 11 | 0 | -2 | 0 | 0 |
| 75.3 | 0 | 3 | 5 | 4 | 1 | 1 |
| 76.1 | 0 | 0 | 0 | 0 | 0 | 0 |
| 77.8 | 0 | 0 | 0 | 0 | 0 | 0 |
| 78.0 | 1 | 0 | 0 | 0 | 0 | -1 |
| 79.5 | 1 | 1 | 2 | -1 | -1 | 1 |
| 80.0 | 0 | 0 | 7 | 1 | -2 | 0 |
| 80.9 | 0 | 0 | 0 | 0 | 0 | 0 |
| 81.0 | 0 | 0 | 0 | 0 | 0 | 0 |
| 84.6 | 173 | 4 | 21 | -9 | 60 | -27 |
| 84.9 | 87 | 1 | 18 | -3 | 40 | -8 |
| 86.2 | 20 | 4 | 4 | -4 | 9 | -9 |
| 88.3 | 2646 | 134 | 450 | -246 | 1091 | -596 |
| 89.9 | 4714 | 229 | 870 | -446 | 2025 | -1038 |
| 90.1 | 990 | 31 | 155 | -70 | 392 | -176 |
| 92.5 | 2009 | 122 | 385 | -217 | 879 | -496 |
| 97.1 | 135 | 8 | 67 | -23 | 95 | -32 |
| 98.7 | 2 | 0 | 0 | 0 | 0 | 0 |
| 100.0 | 241 | 50 | 28 | -37 | 82 | -110 |
| 109.5 | 77 | 74 | 55 | -64 | -65 | 75 |
| 111.3 | 141 | 877 | 0 | -19 | -8 | 352 |
| 112.4 | 143 | 1079 | 2489 | 1638 | -596 | -392 |
| 114.2 | 1348 | 1879 | 3487 | -2559 | -2168 | 1591 |
| 114.4 | 172 | 623 | 628 | -626 | -329 | 328 |
| 115.6 | 425 | 3019 | 5700 | 4149 | -1556 | -1132 |
| 116.7 | 481 | 4361 | 458 | -1414 | -469 | 1448 |
| 118.0 | 173 | 341 | 0 | 3 | 2 | 243 |
| 118.0 | 160 | 5596 | 0 | -19 | -3 | 946 |
| 119.1 | 67 | 32 | 82 | -51 | -74 | 46 |
| 120.2 | 77 | 10 | 197 | 44 | -123 | -28 |
| 121.6 | 13 | 6 | 572 | -61 | -85 | 9 |
| 123.6 | 321 | 55 | 2040 | 334 | -809 | -133 |
| 134.2 | 16 | 115 | 12 | 37 | 14 | 43 |
| 139.8 | 81 | 0 | 549 | 6 | -211 | -2 |
| 141.7 | 10 | 207 | 140 | 170 | -37 | -45 |
| 142.0 | 0 | 82 | 8 | 25 | 1 | 2 |
| 143.3 | 9 | 111 | 34 | -62 | -18 | 32 |
| 144.6 | 1 | 31 | 4 | -11 | -2 | 6 |
| 146.3 | 24 | 98 | 536 | 229 | -114 | -49 |
| 148.9 | 5 | 28 | 81 | 47 | -19 | -11 |
| 155.9 | 0 | 13 | 39 | 23 | 3 | 1 |
| 158.1 | 15 | 377 | 71 | -164 | -33 | 76 |
| 159.8 | 0 | 508 | 167 | 292 | 9 | 16 |
| 160.9 | 9 | 741 | 73 | 232 | 26 | 82 |
| 162.0 | 334 | 650 | 794 | -718 | -515 | 466 |
| 162.6 | 61 | 258 | 4 | -33 | -16 | 125 |
| 163.7 | 87 | 310 | 716 | -471 | -250 | 164 |
| 165.5 | 1 | 424 | 726 | 555 | -28 | -22 |
| 167.6 | 73 | 14 | 0 | 2 | -5 | -32 |
| 170.5 | 0 | 1 | 3 | -1 | 0 | 0 |
| 171.2 | 16 | 95 | 0 | 4 | -1 | -39 |
| 173.2 | 224 | 339 | 113 | -195 | -159 | 275 |
| 175.3 | 115 | 725 | 162 | 343 | -136 | -288 |
| 176.7 | 270 | 3 | 423 | -33 | -338 | 26 |
| 179.8 | 5 | 8 | 0 | 1 | 1 | 7 |
| 181.3 | 817 | 9 | 12 | -11 | -100 | 87 |
| 183.5 | 25 | 10 | 169 | -41 | 65 | -15 |
| 187.6 | 213 | 76 | 6 | 22 | 36 | 127 |
| 191.1 | 1422 | 61 | 5 | -18 | 87 | -294 |
| 191.8 | 7 | 205 | 160 | 181 | 34 | 38 |
| 194.6 | 2 | 22 | 10 | 15 | 4 | 6 |
| 200.6 | 943 | 76 | 10 | -28 | 99 | -267 |
| 203.2 | 2325 | 290 | 160 | -216 | 611 | -820 |
| 204.5 | 825 | 34 | 1189 | -200 | 991 | -167 |
| 206.5 | 1339 | 3471 | 2264 | -2803 | 1741 | -2156 |
| 207.5 | 222 | 520 | 5382 | 1672 | 1093 | 340 |
| 208.7 | 1733 | 1787 | 308 | -741 | -730 | 1760 |
| 211.8 | 3786 | 487 | 215 | 323 | 902 | 1357 |
| 213.8 | 817 | 573 | 24 | -116 | -139 | 685 |
| 214.5 | 5692 | 191 | 173 | 182 | -993 | -1042 |
| 215.3 | 871 | 5031 | 651 | -1810 | 753 | -2093 |
| 217.6 | 224 | 1993 | 3083 | 2479 | 830 | 668 |
| 219.8 | 4460 | 1232 | 613 | 869 | -1653 | -2344 |
| 221.2 | 2192 | 546 | 1689 | 960 | 1924 | 1094 |
| 222.3 | 202 | 190 | 627 | -346 | 356 | -196 |
| 226.8 | 35 | 801 | 0 | 1 | 0 | -166 |
| 230.0 | 10 | 36 | 4660 | 412 | -212 | -19 |
| 234.5 | 451 | 1541 | 180 | -526 | -284 | 833 |
| 237.7 | 168 | 9 | 399 | -60 | 259 | -39 |
| 239.9 | 5489 | 264 | 6923 | -1351 | -6164 | 1203 |
| 243.8 | 134 | 5314 | 483 | 1602 | 255 | 845 |
| 248.4 | 16 | 102 | 208 | -146 | 58 | -41 |
| 248.9 | 118 | 7 | 136 | -31 | -127 | 29 |
| 249.9 | 74 | 4347 | 2136 | -3047 | 397 | -567 |
| 252.1 | 2238 | 489 | 131 | 254 | 542 | 1047 |
| 253.4 | 1014 | 1523 | 417 | 797 | 650 | 1243 |
| 255.1 | 1130 | 8319 | 206 | 1310 | -483 | -3066 |
| 256.6 | 452 | 471 | 3749 | 1329 | -1302 | -461 |
| 258.8 | 1608 | 1660 | 1 | 45 | 44 | 1634 |
| 262.2 | 98 | 318 | 450 | -378 | 211 | -177 |
| 262.7 | 168 | 200 | 201 | 201 | 184 | 183 |
| 266.5 | 990 | 6065 | 626 | -1948 | -787 | 2450 |
| 268.4 | 22 | 8 | 689 | -74 | -123 | 13 |
| 270.4 | 65 | 1 | 6324 | 94 | -643 | -10 |
| 271.5 | 55 | 284 | 2370 | -821 | -360 | 125 |
| 273.5 | 4 | 296 | 2932 | 931 | -113 | -36 |
| 274.4 | 13 | 697 | 50 | 186 | -25 | -94 |
| 275.4 | 88 | 364 | 0 | 11 | 5 | 179 |
| 277.6 | 31 | 114 | 909 | 322 | 167 | 59 |
| 280.5 | 566 | 4025 | 1 | 68 | -26 | -1509 |
| 282.1 | 16 | 197 | 0 | -9 | -3 | 56 |
| 286.7 | 635 | 280 | 1442 | -636 | 957 | -422 |
| 287.3 | 55 | 1368 | 4661 | 2525 | -505 | -274 |
| 291.2 | 137 | 49 | 221 | -104 | -174 | 82 |
| 293.4 | 670 | 123 | 2987 | -605 | -1414 | 287 |
| 299.0 | 2746 | 16 | 383 | -79 | -1025 | 211 |
| 300.6 | 196 | 3571 | 15 | -231 | -54 | 837 |
| 302.4 | 7679 | 379 | 338 | 358 | 1612 | 1705 |
| 304.5 | 3691 | 963 | 32 | -175 | 342 | -1885 |
| 306.7 | 804 | 130 | 466 | 246 | 612 | 323 |
| 307.5 | 28308 | 1063 | 4547 | -2198 | 11345 | -5484 |
| 312.2 | 32 | 4 | 0 | -1 | 2 | -12 |
| 314.0 | 370 | 37 | 0 | -2 | -8 | 116 |
| 314.5 | 827 | 7 | 1411 | -103 | 1080 | -79 |
| 321.9 | 4890 | 748 | 918 | -829 | 2119 | -1913 |
| 328.3 | 8 | 3 | 469 | 39 | 62 | 5 |
| 331.3 | 7 | 168 | 538 | -301 | 62 | -35 |
| 332.3 | 4256 | 117 | 824 | -311 | 1872 | -707 |
| 333.9 | 32039 | 1586 | 4858 | -2776 | 12476 | -7128 |
| 336.4 | 606 | 512 | 90 | -214 | 233 | -557 |
| 340.2 | 209 | 6 | 212 | -35 | 211 | -35 |
| 341.6 | 1393 | 141 | 181 | 160 | 502 | 443 |
| 349.5 | 169 | 47 | 1090 | -227 | 429 | -89 |
| 351.3 | 104 | 259 | 243 | 251 | 159 | 164 |
| 356.0 | 6 | 2737 | 135 | 608 | 27 | 123 |
| 359.6 | 653 | 621 | 7687 | -2185 | -2241 | 637 |
| 361.4 | 1236 | 6376 | 203 | -1139 | 501 | -2808 |
| 365.8 | 2184 | 1441 | 47 | -259 | 319 | -1774 |
| 367.0 | 28160 | 264 | 2872 | 871 | 8992 | 2727 |
| 374.4 | 44 | 5026 | 812 | -2020 | 189 | -470 |
| 378.7 | 3 | 1934 | 2293 | 2106 | 77 | 70 |
| 381.3 | 668 | 161 | 9091 | 1208 | -2465 | -328 |
| 383.8 | 2 | 2937 | 7600 | 4724 | 137 | 85 |
| 386.1 | 1447 | 3608 | 11846 | 6538 | -4141 | -2285 |
| 390.2 | 4107 | 13247 | 1586 | -4583 | -2552 | 7376 |
| 397.1 | 0 | 3591 | 3 | 101 | 1 | 34 |
| 400.8 | 6671 | 17382 | 2720 | -6876 | 4259 | -10768 |
| 401.3 | 528 | 68 | 17 | 34 | -96 | -189 |
| 404.8 | 565 | 11226 | 16357 | 13551 | 3039 | 2518 |
| 407.2 | 18431 | 13068 | 25444 | -18235 | -21655 | 15520 |
| 414.4 | 116 | 17305 | 2763 | 6914 | -565 | -1415 |
| 419.9 | 1149 | 54 | 8882 | 693 | -3195 | -249 |
| 421.9 | 726 | 107 | 362 | 197 | 513 | 278 |
| 424.0 | 800 | 39 | 284 | -105 | 477 | -176 |
| 427.0 | 35 | 3336 | 2664 | 2981 | -304 | -340 |
| 428.0 | 61 | 2430 | 29 | 264 | -42 | -386 |
| 428.8 | 17 | 4328 | 1455 | -2509 | 156 | -270 |
| 437.3 | 728 | 1448 | 533 | 878 | 623 | 1027 |
| 439.0 | 3489 | 1 | 95 | -10 | -575 | 63 |
| 442.4 | 8 | 840 | 401 | 581 | 56 | 81 |
| 444.7 | 2 | 56 | 324 | 135 | -24 | -10 |
| 446.9 | 24 | 67 | 301 | 142 | -85 | -40 |
| 450.8 | 9 | 8 | 34 | 17 | -17 | -8 |
| 452.9 | 0 | 312 | 78 | -156 | 3 | -5 |
| 455.9 | 28 | 758 | 463 | -593 | -113 | 145 |
| 464.8 | 19 | 9 | 622 | 75 | 109 | 13 |
| 467.0 | 21 | 24 | 621 | -121 | -115 | 22 |
| 475.6 | 84 | 1271 | 8 | 103 | 26 | 326 |
| 481.3 | 4822 | 720 | 846 | -781 | 2020 | -1863 |
| ε∞ | 2.337 | 2.324 | 2.329 | -0.001 | 0.005 | -0.002 |

Each line is a damped oscillator, which adds S/(ω₀² − ω² − iγω) to ε∞. A harmonic calculation gives no γ, so for drawing and tabulating the curves it is set to 3 cm⁻¹ plus 2% of ω₀, which is a setting and not a result. The peaks' heights rest on that, and their areas don't. With the complex index N = √ε, the reflectivity at normal incidence is |(N − 1)/(N + 1)|² and the absorption coefficient is 4πω Im N, with ω in cm⁻¹. Where a line is strong enough for its longitudinal frequency to lie well above it compared with the damping, the real part of the permittivity along its polarisation is negative over much of the range between the two, so light of that polarisation is strongly reflected there (a reststrahlen band), with a peak reflectivity that depends on the assumed damping. The permittivity has off-diagonal entries, which mix the polarisations, so these curves from its diagonal are approximate.

| cm⁻¹ | ε xx (real, imaginary) | ε yy (real, imaginary) | ε zz (real, imaginary) | Reflectivity along x, y, z (%) | Mean absorption (cm⁻¹) |
| --- | --- | --- | --- | --- | --- |
| 8 | 6.53, 0.01 | 5.79, 0.01 | 5.90, 0.01 | 19.1 17.0 17.4 | 0.174 |
| 16 | 6.58, 0.02 | 5.82, 0.01 | 5.93, 0.02 | 19.3 17.1 17.5 | 0.718 |
| 24 | 6.68, 0.04 | 5.87, 0.02 | 5.99, 0.02 | 19.5 17.3 17.6 | 1.71 |
| 32 | 6.83, 0.06 | 5.94, 0.03 | 6.07, 0.04 | 19.9 17.5 17.9 | 3.31 |
| 40 | 7.05, 0.09 | 6.05, 0.04 | 6.20, 0.05 | 20.5 17.8 18.2 | 5.87 |
| 48 | 7.39, 0.13 | 6.20, 0.06 | 6.37, 0.07 | 21.4 18.2 18.7 | 10.2 |
| 56 | 7.96, 0.24 | 6.42, 0.10 | 6.64, 0.12 | 22.7 18.8 19.4 | 19.7 |
| 64 | 9.15, 0.68 | 6.74, 0.17 | 7.09, 0.25 | 25.4 19.7 20.6 | 51.5 |
| 72 | 7.41, 2.57 | 6.97, 0.86 | 7.01, 1.14 | 23.1 20.5 20.8 | 254 |
| 80 | 10.94, 1.77 | 7.18, 0.33 | 7.68, 0.54 | 29.1 20.9 22.1 | 142 |
| 88 | 14.48, 15.75 | 8.11, 1.07 | 9.00, 3.05 | 45.1 23.3 26.7 | 939 |
| 96 | -2.25, 4.33 | 8.45, 0.80 | 7.00, 1.34 | 43.9 24.0 20.9 | 916 |
| 104 | 2.19, 1.27 | 11.13, 1.61 | 10.02, 1.61 | 6.9 29.3 27.4 | 394 |
| 112 | 4.80, 2.95 | 15.79, 10.76 | 14.45, 11.99 | 18.5 41.3 41.6 | 1597 |
| 120 | 1.65, 1.94 | -7.40, 11.33 | -1.50, 6.71 | 10.1 61.2 41.2 | 2992 |
| 128 | 2.80, 0.55 | -0.82, 1.61 | -0.44, 1.98 | 6.8 33.3 25.8 | 1297 |
| 136 | 3.78, 0.33 | 1.83, 0.84 | 2.45, 0.96 | 10.4 4.2 6.5 | 394 |
| 144 | 4.31, 0.29 | 2.90, 0.92 | 3.07, 1.18 | 12.3 8.0 9.2 | 403 |
| 152 | 4.87, 0.26 | 4.05, 0.70 | 3.65, 0.69 | 14.2 11.7 10.2 | 263 |
| 160 | 5.49, 0.58 | 4.52, 2.61 | 4.74, 1.62 | 16.3 17.0 15.3 | 724 |
| 168 | 5.67, 0.57 | 3.27, 1.24 | 3.37, 1.21 | 16.8 10.0 10.3 | 549 |
| 176 | 6.24, 1.00 | 3.66, 1.22 | 4.25, 0.98 | 18.7 11.2 12.7 | 554 |
| 184 | 6.46, 1.19 | 4.53, 0.56 | 4.85, 0.65 | 19.5 13.2 14.3 | 394 |
| 192 | 6.96, 1.95 | 5.46, 0.82 | 5.90, 0.80 | 21.4 16.4 17.6 | 567 |
| 200 | 8.82, 3.14 | 7.02, 1.52 | 7.72, 1.87 | 26.4 21.1 23.0 | 955 |
| 208 | 7.72, 5.91 | 6.04, 5.03 | 4.70, 6.35 | 29.0 25.4 27.9 | 2805 |
| 216 | 2.93, 7.85 | 3.61, 6.07 | 4.72, 4.12 | 32.7 27.2 21.6 | 3478 |
| 224 | 0.50, 3.56 | 2.48, 2.46 | 3.56, 3.16 | 23.2 13.1 17.1 | 2564 |
| 232 | 3.44, 1.81 | 4.37, 1.96 | 3.52, 3.72 | 12.2 15.0 19.1 | 1775 |
| 240 | 3.46, 3.88 | 5.85, 3.00 | 3.18, 5.09 | 19.7 20.6 24.1 | 2736 |
| 248 | 3.84, 2.12 | 5.11, 5.15 | 3.16, 2.91 | 14.1 24.8 15.7 | 2401 |
| 256 | 3.21, 2.85 | 1.35, 6.91 | 3.24, 3.44 | 15.5 32.5 17.9 | 3522 |
| 264 | 3.49, 1.58 | 1.37, 4.08 | 4.09, 2.91 | 11.6 22.3 17.0 | 2550 |
| 272 | 4.47, 1.07 | 0.74, 2.66 | 1.98, 5.72 | 13.6 17.4 27.5 | 3057 |
| 280 | 5.83, 1.27 | 1.28, 2.87 | 1.64, 2.51 | 17.8 16.4 13.5 | 2405 |
| 288 | 7.34, 1.87 | 1.10, 1.74 | 1.83, 3.62 | 22.2 9.8 19.1 | 2522 |
| 296 | 9.86, 4.11 | 2.23, 1.45 | 1.30, 2.18 | 29.1 7.8 12.1 | 2343 |
| 304 | 8.53, 11.56 | 1.54, 1.97 | 2.50, 2.09 | 38.9 10.4 11.3 | 3844 |
| 312 | -1.12, 7.61 | 1.72, 0.89 | 1.74, 1.86 | 41.1 4.1 9.6 | 4004 |
| 320 | 2.55, 4.60 | 2.57, 0.73 | 2.47, 1.28 | 22.6 6.3 7.7 | 2392 |
| 328 | 5.22, 6.40 | 3.13, 0.77 | 3.36, 1.64 | 28.2 8.5 11.4 | 2590 |
| 336 | -3.00, 10.42 | 3.25, 1.09 | 2.40, 2.17 | 49.9 9.6 11.6 | 5034 |
| 344 | -2.28, 3.34 | 3.92, 0.84 | 3.22, 1.23 | 45.7 11.4 9.8 | 3351 |
| 352 | 0.69, 2.22 | 4.97, 1.54 | 4.24, 1.69 | 15.1 15.8 14.0 | 2433 |
| 360 | 3.26, 4.10 | 4.71, 3.12 | 4.12, 3.24 | 20.4 18.7 18.1 | 3664 |
| 368 | -1.47, 8.44 | 4.22, 2.54 | 4.13, 2.66 | 43.5 16.1 16.3 | 5331 |
| 376 | -2.30, 2.79 | 4.84, 3.31 | 5.85, 3.93 | 48.0 19.5 22.6 | 5054 |
| 384 | -0.28, 2.16 | 5.60, 4.59 | 3.28, 7.52 | 24.0 23.8 31.5 | 5763 |
| 392 | 0.31, 2.56 | 4.15, 6.31 | 1.47, 4.42 | 19.6 27.7 23.6 | 5963 |
| 400 | 1.12, 3.88 | 3.64, 8.73 | 4.17, 6.07 | 22.1 34.3 27.0 | 6999 |
| 408 | -1.90, 5.13 | -1.42, 8.55 | -1.92, 9.57 | 41.5 43.5 46.2 | 11250 |
| 416 | -2.30, 1.98 | -3.45, 5.95 | -2.97, 4.72 | 53.8 50.1 48.5 | 10408 |
| 424 | -1.53, 1.27 | -2.42, 3.34 | -3.10, 3.19 | 51.5 47.1 53.7 | 9020 |
| 432 | -0.79, 0.91 | -2.79, 2.45 | -2.57, 1.65 | 41.6 55.2 60.9 | 8108 |
| 440 | -0.81, 1.11 | -2.01, 1.30 | -1.64, 0.95 | 38.1 58.9 60.2 | 7109 |
| 448 | -0.60, 0.49 | -1.31, 0.76 | -1.06, 0.66 | 50.1 59.4 57.2 | 5805 |
| 456 | -0.16, 0.31 | -0.81, 0.59 | -0.59, 0.51 | 37.5 52.6 48.8 | 4357 |
| 464 | 0.20, 0.28 | -0.40, 0.39 | -0.27, 0.48 | 12.4 46.9 35.0 | 3110 |
| 472 | 0.54, 0.40 | -0.04, 0.42 | -0.11, 0.34 | 3.6 23.7 31.4 | 2406 |
| 480 | 0.49, 0.88 | 0.01, 0.42 | 0.12, 0.31 | 7.3 21.2 16.7 | 2597 |
| 488 | 0.10, 0.47 | 0.15, 0.23 | 0.24, 0.20 | 16.0 16.1 11.2 | 1785 |
| 496 | 0.33, 0.20 | 0.37, 0.14 | 0.43, 0.13 | 7.2 6.1 4.4 | 789 |
| 504 | 0.53, 0.12 | 0.54, 0.11 | 0.59, 0.10 | 2.6 2.5 1.8 | 467 |
| 512 | 0.68, 0.09 | 0.68, 0.09 | 0.72, 0.08 | 1.0 1.0 0.7 | 333 |
| 520 | 0.80, 0.07 | 0.80, 0.07 | 0.83, 0.07 | 0.4 0.4 0.3 | 260 |
| 528 | 0.89, 0.06 | 0.90, 0.06 | 0.92, 0.06 | 0.1 0.1 0.1 | 212 |
| 536 | 0.98, 0.05 | 0.99, 0.06 | 1.01, 0.05 | 0.0 0.0 0.0 | 179 |
| 544 | 1.05, 0.05 | 1.06, 0.05 | 1.08, 0.05 | 0.0 0.0 0.1 | 155 |
| 552 | 1.12, 0.04 | 1.13, 0.04 | 1.15, 0.04 | 0.1 0.1 0.1 | 136 |
| 560 | 1.18, 0.04 | 1.20, 0.04 | 1.21, 0.04 | 0.2 0.2 0.2 | 121 |
| 568 | 1.24, 0.03 | 1.25, 0.04 | 1.27, 0.03 | 0.3 0.3 0.4 | 109 |

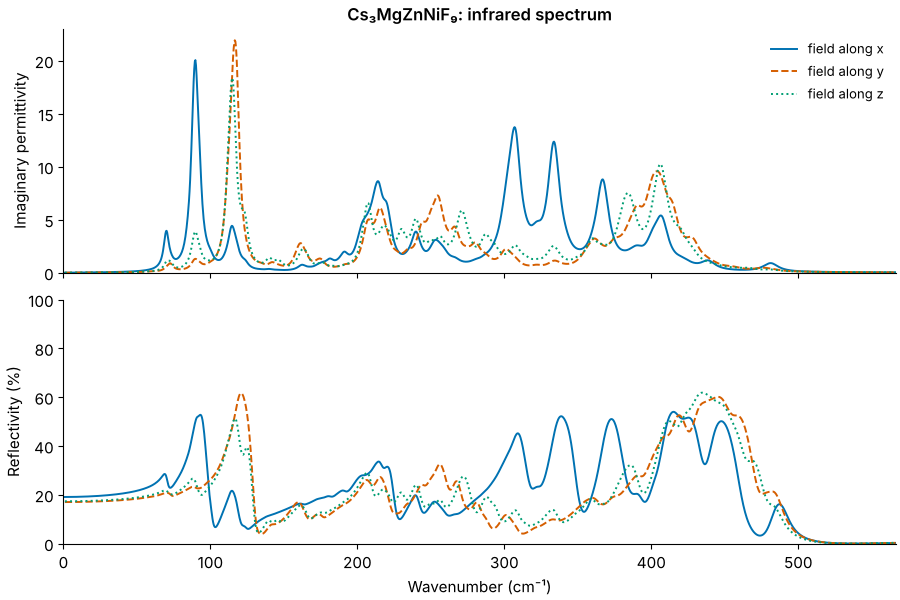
The imaginary permittivity (top) and the reflectivity at normal incidence (bottom) of ordering F1-200 (P1), for light polarised along each Cartesian axis. Each line has an assumed width of 3 cm⁻¹ plus 2% of its frequency.

Without damping, the widest bands of negative permittivity are 439–455 cm⁻¹ along x; 118–130 cm⁻¹ along y; 429–437 cm⁻¹ along z.

#### Error bars

The whole strength is 3036 ± 1 km/mol per formula unit. Worked out again, it changes by 0.1 with the field's response from the other k-mesh.

The error bars are numerical, and rounded up. They leave out the functional's own error, which is usually the larger, and all effects of temperature.

### The polymorph's average

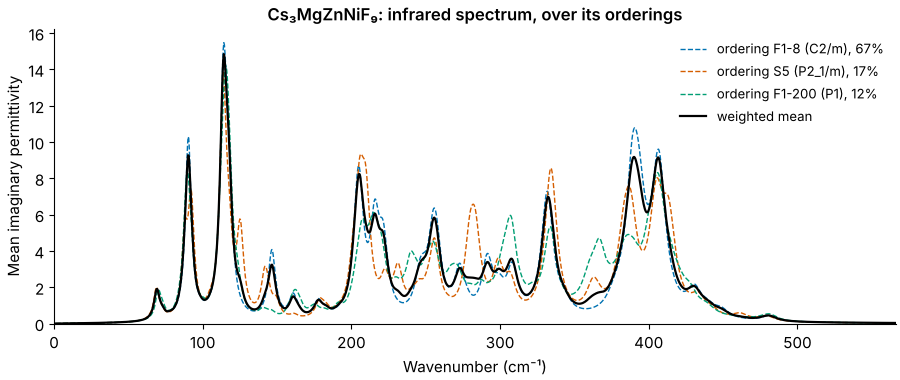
The infrared spectrum of each ordering that was calculated, with the share of the polymorph that it stands for at 300 K, and their mean, weighted by those shares alone. Real disorder would also widen the lines.

### Limits

Widths are assumed. Overtones, combinations, free carriers and the shifts that a powder's grains cause are left out.

## Raman spectrum: polymorph F1 of Cs3MgZnNiF9

Polymorph F1 of Cs3MgZnNiF9 has several orderings, and each that is calculated stands for those nearest to it. At 300 K, ordering F1-8 (C2/m) stands for 67%, ordering S5 (P2_1/m) stands for 17% and ordering F1-200 (P1) stands for 12% of the polymorph. Orderings that stand for the other 4% weren't taken further.

### Ordering F1-8 (C2/m)

#### The Raman tensors

A vibration scatters light if it changes the polarisability. The modes are from r²SCAN+rVV10 with a Hubbard U of 3.97 eV on Ni. Each allowed mode was frozen in, by 0.03 Å for the atom that moves most and in both senses, and ε∞ was calculated for both in HSE06, in our DFT code, on a mesh of 3×2×2 k-points. The slope of the polarisability is V/4π times that of ε∞, and was averaged over the symmetry. This took the place of third-order perturbation theory, which was used only without spin.

The log of the vibrations tells of the spins and the U.

Our DFT code returned these values of ε∞, as xx, yy, zz, yz, xz and xy, with the normal coordinate Q in Å √amu:

| cm⁻¹ | Symmetry | Q | At +Q | At −Q |
| --- | --- | --- | --- | --- |
| 57.8 | Bg | 0.8689 | 2.337037 2.322711 2.328377 0.000225 0.005425 0.000422 | 2.337038 2.322710 2.328377 0.000079 0.005425 0.000392 |
| 59.0 | Ag | 0.7660 | 2.336710 2.322828 2.328533 0.000152 0.005176 0.000407 | 2.337291 2.322507 2.328195 0.000151 0.005610 0.000406 |
| 74.0 | Ag | 0.6671 | 2.338277 2.321671 2.327440 0.000152 0.005946 0.000407 | 2.335666 2.323679 2.329293 0.000151 0.004842 0.000406 |
| 78.0 | Ag | 0.5945 | 2.336972 2.323178 2.328261 0.000152 0.005229 0.000409 | 2.337028 2.322175 2.328430 0.000151 0.005592 0.000405 |
| 81.0 | Bg | 0.6634 | 2.337025 2.322645 2.328364 -0.000748 0.005422 0.001552 | 2.337022 2.322643 2.328363 0.001051 0.005420 -0.000739 |
| 81.4 | Ag | 0.5702 | 2.337327 2.323579 2.327057 0.000152 0.004959 0.000409 | 2.336720 2.321753 2.329625 0.000151 0.005851 0.000404 |
| 91.8 | Ag | 0.8679 | 2.337335 2.322194 2.328622 0.000152 0.005418 0.000406 | 2.336719 2.323102 2.328017 0.000151 0.005390 0.000408 |
| 113.9 | Bg | 0.8312 | 2.336992 2.322595 2.328379 0.000656 0.005418 0.000736 | 2.336991 2.322596 2.328379 -0.000352 0.005418 0.000077 |
| 117.3 | Bg | 0.3781 | 2.337046 2.322707 2.328398 0.000021 0.005425 0.000330 | 2.337047 2.322708 2.328398 0.000282 0.005425 0.000483 |
| 118.4 | Ag | 0.4544 | 2.337015 2.322853 2.328433 0.000151 0.005621 0.000406 | 2.337041 2.322519 2.328366 0.000152 0.005188 0.000407 |
| 141.0 | Bg | 0.4463 | 2.336979 2.322774 2.328462 0.000112 0.005372 0.000396 | 2.336982 2.322779 2.328462 0.000191 0.005372 0.000417 |
| 157.9 | Ag | 0.4720 | 2.336958 2.322239 2.328166 0.000152 0.005482 0.000410 | 2.337132 2.323151 2.328684 0.000151 0.005267 0.000403 |
| 167.6 | Bg | 0.5074 | 2.337099 2.322757 2.328430 -0.000468 0.005432 0.000685 | 2.337096 2.322756 2.328429 0.000771 0.005430 0.000128 |
| 170.3 | Bg | 0.4604 | 2.337030 2.322819 2.328458 -0.000186 0.005400 0.000184 | 2.337030 2.322819 2.328458 0.000489 0.005400 0.000630 |
| 182.1 | Ag | 0.4377 | 2.336650 2.323526 2.327220 0.000150 0.006104 0.000401 | 2.337383 2.321852 2.329723 0.000153 0.004675 0.000412 |
| 184.1 | Bg | 0.4959 | 2.337038 2.322796 2.328409 -0.000999 0.005398 0.000024 | 2.337039 2.322799 2.328408 0.001302 0.005396 0.000789 |
| 203.5 | Ag | 0.3199 | 2.337419 2.321985 2.328356 0.000151 0.005297 0.000407 | 2.336813 2.323483 2.328514 0.000152 0.005575 0.000407 |
| 207.2 | Bg | 0.3140 | 2.337018 2.322718 2.328440 0.000293 0.005381 0.000500 | 2.337016 2.322717 2.328440 0.000010 0.005380 0.000313 |
| 217.5 | Ag | 0.4834 | 2.338548 2.322372 2.328022 0.000153 0.005815 0.000410 | 2.335749 2.323090 2.328859 0.000150 0.005047 0.000404 |
| 238.3 | Ag | 0.4175 | 2.337276 2.322591 2.327944 0.000152 0.005487 0.000406 | 2.336744 2.322895 2.329043 0.000151 0.005232 0.000407 |
| 246.9 | Bg | 0.3150 | 2.336972 2.322680 2.328346 0.000473 0.005378 -0.000050 | 2.336975 2.322683 2.328346 -0.000170 0.005379 0.000863 |
| 253.4 | Bg | 0.3254 | 2.337064 2.322875 2.328439 -0.000866 0.005400 0.000065 | 2.337066 2.322878 2.328440 0.001169 0.005401 0.000748 |
| 262.5 | Ag | 0.3312 | 2.337555 2.323873 2.327057 0.000150 0.004476 0.000405 | 2.336478 2.321545 2.329874 0.000153 0.006314 0.000408 |
| 274.2 | Bg | 0.3022 | 2.337014 2.322692 2.328360 -0.000227 0.005394 0.002252 | 2.337006 2.322684 2.328359 0.000530 0.005391 -0.001438 |
| 277.9 | Ag | 0.4343 | 2.337938 2.321686 2.328396 0.000150 0.003559 0.000405 | 2.336242 2.323870 2.328740 0.000153 0.007179 0.000409 |
| 286.1 | Ag | 0.2863 | 2.337164 2.323535 2.327498 0.000152 0.005333 0.000407 | 2.336925 2.321866 2.329394 0.000152 0.005513 0.000407 |
| 299.8 | Bg | 0.4010 | 2.337090 2.322856 2.328456 -0.001483 0.005385 0.000059 | 2.337098 2.322865 2.328459 0.001786 0.005391 0.000755 |
| 302.2 | Ag | 0.4004 | 2.336430 2.324447 2.328458 0.000151 0.005929 0.000407 | 2.337958 2.321199 2.328589 0.000152 0.004921 0.000407 |
| 325.4 | Ag | 0.3246 | 2.337308 2.323481 2.327589 0.000154 0.006501 0.000411 | 2.336932 2.321974 2.329350 0.000149 0.004308 0.000403 |
| 335.4 | Ag | 0.4058 | 2.337539 2.324311 2.329120 0.000151 0.005502 0.000408 | 2.336550 2.320886 2.327525 0.000152 0.005310 0.000406 |
| 342.5 | Bg | 0.3965 | 2.337066 2.322739 2.328409 0.002243 0.005434 0.000993 | 2.337065 2.322733 2.328406 -0.001939 0.005427 -0.000179 |
| 355.2 | Ag | 0.3221 | 2.336122 2.323371 2.327152 0.000153 0.006075 0.000410 | 2.337986 2.321992 2.329696 0.000150 0.004666 0.000404 |
| 379.4 | Bg | 0.4792 | 2.336883 2.322625 2.328271 0.000184 0.005380 0.000419 | 2.336883 2.322624 2.328271 0.000120 0.005380 0.000396 |
| 406.1 | Bg | 0.3432 | 2.336909 2.322628 2.328320 0.000087 0.005419 0.001139 | 2.336907 2.322626 2.328319 0.000216 0.005417 -0.000326 |
| 409.4 | Ag | 0.4396 | 2.336338 2.320414 2.325830 0.000152 0.005548 0.000405 | 2.338216 2.325103 2.331066 0.000151 0.005352 0.000410 |
| 428.3 | Ag | 0.4601 | 2.339843 2.325379 2.330901 0.000152 0.005343 0.000409 | 2.334749 2.320474 2.326324 0.000152 0.005398 0.000407 |
| 444.7 | Ag | 0.3891 | 2.329299 2.316028 2.321747 0.000151 0.005184 0.000406 | 2.345640 2.330011 2.335707 0.000155 0.005679 0.000412 |
| 448.7 | Ag | 0.3293 | 2.337461 2.322853 2.328468 0.000152 0.005266 0.000408 | 2.336829 2.322657 2.328523 0.000152 0.005604 0.000407 |
| 474.7 | Ag | 0.4042 | 2.339579 2.324172 2.330769 0.000153 0.006022 0.000409 | 2.334808 2.321245 2.326488 0.000151 0.004842 0.000406 |

So the Raman tensors, in Å²/√amu, are as follows, with one for each partner of a degenerate mode.

| cm⁻¹ | Symmetry | xx | yy | zz | yz | xz | xy |
| --- | --- | --- | --- | --- | --- | --- | --- |
| 57.8 | Bg | 0.000 | 0.000 | 0.000 | 0.003 | 0.000 | 0.001 |
| 59.0 | Ag | -0.014 | 0.008 | 0.008 | 0.000 | -0.011 | 0.000 |
| 74.0 | Ag | 0.074 | -0.057 | -0.053 | 0.000 | 0.031 | 0.000 |
| 78.0 | Ag | -0.002 | 0.032 | -0.005 | 0.000 | -0.012 | 0.000 |
| 81.0 | Bg | 0.000 | 0.000 | 0.000 | -0.051 | 0.000 | 0.066 |
| 81.4 | Ag | 0.020 | 0.061 | -0.085 | 0.000 | -0.030 | 0.000 |
| 91.8 | Ag | 0.013 | -0.020 | 0.013 | 0.000 | 0.001 | 0.000 |
| 113.9 | Bg | 0.000 | 0.000 | 0.000 | 0.023 | 0.000 | 0.015 |
| 117.3 | Bg | 0.000 | 0.000 | 0.000 | -0.013 | 0.000 | -0.008 |
| 118.4 | Ag | -0.001 | 0.014 | 0.003 | 0.000 | 0.018 | 0.000 |
| 141.0 | Bg | 0.000 | 0.000 | 0.000 | -0.003 | 0.000 | -0.001 |
| 157.9 | Ag | -0.007 | -0.037 | -0.021 | 0.000 | 0.009 | 0.000 |
| 167.6 | Bg | 0.000 | 0.000 | 0.000 | -0.046 | 0.000 | 0.021 |
| 170.3 | Bg | 0.000 | 0.000 | 0.000 | -0.028 | 0.000 | -0.018 |
| 182.1 | Ag | -0.032 | 0.073 | -0.109 | 0.000 | 0.062 | 0.000 |
| 184.1 | Bg | 0.000 | 0.000 | 0.000 | -0.088 | 0.000 | -0.029 |
| 203.5 | Ag | 0.036 | -0.089 | -0.009 | 0.000 | -0.016 | 0.000 |
| 207.2 | Bg | 0.000 | 0.000 | 0.000 | 0.017 | 0.000 | 0.011 |
| 217.5 | Ag | 0.110 | -0.028 | -0.033 | 0.000 | 0.030 | 0.000 |
| 238.3 | Ag | 0.024 | -0.014 | -0.050 | 0.000 | 0.012 | 0.000 |
| 246.9 | Bg | 0.000 | 0.000 | 0.000 | 0.039 | 0.000 | -0.055 |
| 253.4 | Bg | 0.000 | 0.000 | 0.000 | -0.119 | 0.000 | -0.040 |
| 262.5 | Ag | 0.062 | 0.133 | -0.161 | 0.000 | -0.105 | 0.000 |
| 274.2 | Bg | 0.000 | 0.000 | 0.000 | -0.048 | 0.000 | 0.232 |
| 277.9 | Ag | 0.074 | -0.095 | -0.015 | 0.000 | -0.158 | 0.000 |
| 286.1 | Ag | 0.016 | 0.111 | -0.126 | 0.000 | -0.012 | 0.000 |
| 299.8 | Bg | 0.000 | 0.000 | 0.000 | -0.155 | 0.000 | -0.033 |
| 302.2 | Ag | -0.072 | 0.154 | -0.006 | 0.000 | 0.048 | 0.000 |
| 325.4 | Ag | 0.022 | 0.088 | -0.103 | 0.000 | 0.128 | 0.000 |
| 335.4 | Ag | 0.046 | 0.160 | 0.075 | 0.000 | 0.009 | 0.000 |
| 342.5 | Bg | 0.000 | 0.000 | 0.000 | 0.200 | 0.000 | 0.056 |
| 355.2 | Ag | -0.110 | 0.081 | -0.150 | 0.000 | 0.083 | 0.000 |
| 379.4 | Bg | 0.000 | 0.000 | 0.000 | 0.003 | 0.000 | 0.001 |
| 406.1 | Bg | 0.000 | 0.000 | 0.000 | -0.007 | 0.000 | 0.081 |
| 409.4 | Ag | -0.081 | -0.202 | -0.226 | 0.000 | 0.008 | 0.000 |
| 428.3 | Ag | 0.210 | 0.202 | 0.189 | 0.000 | -0.002 | 0.000 |
| 444.7 | Ag | -0.797 | -0.682 | -0.681 | 0.000 | -0.024 | 0.000 |
| 448.7 | Ag | 0.036 | 0.011 | -0.003 | 0.000 | -0.020 | 0.000 |
| 474.7 | Ag | 0.224 | 0.137 | 0.201 | 0.000 | 0.055 | 0.000 |

#### The lines of a powder

A powder sees only a tensor's mean a and its anisotropy γ, summed in squares over any partners. The activity, here for each primitive cell, is 45a² + 7γ², and the depolarisation ratio is 3γ²/(45a² + 4γ²), which is 0.75 unless the mode keeps the whole symmetry. For the strongest line, at 445 cm⁻¹ (Ag), a² = 0.5181 and γ² = 0.0151 Å⁴/amu, so 45a² + 7γ² = 23.42. A line's area is the activity times (ν₀ − ν)⁴ (n + 1)/ν, where ν₀ is the laser's 18,797 cm⁻¹ and n is the mode's occupation, here 0.134 at 300 K. As the share of the light that is sent straight back, this line's is 8.30 × 10⁻⁹ per cm and steradian.

| cm⁻¹ | Symmetry | a² | γ² | Activity (Å⁴/amu) | Depolarisation | Area (strongest = 100) | Kinetic energy and motion |
| --- | --- | --- | --- | --- | --- | --- | --- |
| 57.8 | Bg | 0 | 0 | 0.0002 | 0.75 | 0.0 | Cs 56%, F 21% |
| 59.0 | Ag | 0 | 0.0009 | 0.0060 | 0.75 | 0.8 | Cs 73% |
| 74.0 | Ag | 0.0001 | 0.0197 | 0.144 | 0.69 | 11.8 | Cs 99% |
| 78.0 | Ag | 0.0001 | 0.0017 | 0.0148 | 0.51 | 1.1 | Cs 86% |
| 81.0 | Bg | 0 | 0.0208 | 0.146 | 0.75 | 10.1 | Cs 97% |
| 81.4 | Ag | 0 | 0.0197 | 0.138 | 0.75 | 9.5 | Cs 96% |
| 91.8 | Ag | 0 | 0.0011 | 0.0080 | 0.71 | 0.4 | Cs 41%, F 30% |
| 113.9 | Bg | 0 | 0.0023 | 0.0159 | 0.75 | 0.6 | Cs 43%, F 28% |
| 117.3 | Bg | 0 | 0.0007 | 0.0048 | 0.75 | 0.2 | F 61%, Zn 20%, Ni 16% |
| 118.4 | Ag | 0 | 0.0012 | 0.0094 | 0.59 | 0.3 | Ni 51%, F 41% |
| 141.0 | Bg | 0 | 0 | 0.0003 | 0.75 | 0.0 | F 100% |
| 157.9 | Ag | 0.0005 | 0.0009 | 0.0270 | 0.11 | 0.6 | Zn 53%, F 42% |
| 167.6 | Bg | 0 | 0.0077 | 0.0542 | 0.75 | 1.0 | F 64%, Zn 28% |
| 170.3 | Bg | 0 | 0.0033 | 0.0233 | 0.75 | 0.4 | F 98% |
| 182.1 | Ag | 0.0005 | 0.0363 | 0.277 | 0.65 | 4.6 | F 86% |
| 184.1 | Bg | 0 | 0.0258 | 0.181 | 0.75 | 3.0 | F 79% |
| 203.5 | Ag | 0.0004 | 0.0128 | 0.109 | 0.54 | 1.5 | F 79% |
| 207.2 | Bg | 0 | 0.0013 | 0.0088 | 0.75 | 0.1 | F 94% |
| 217.5 | Ag | 0.0003 | 0.0225 | 0.169 | 0.66 | 2.1 | Zn 50%, F 34% |
| 238.3 | Ag | 0.0002 | 0.0045 | 0.0395 | 0.52 | 0.4 | F 63%, Zn 30% |
| 246.9 | Bg | 0 | 0.0136 | 0.0950 | 0.75 | 1.0 | F 99% |
| 253.4 | Bg | 0 | 0.0470 | 0.329 | 0.75 | 3.2 | F 74% |
| 262.5 | Ag | 0.0001 | 0.104 | 0.735 | 0.74 | 6.8 | F 99% |
| 274.2 | Bg | 0 | 0.168 | 1.17 | 0.75 | 10.2 | F 99% |
| 277.9 | Ag | 0.0001 | 0.0966 | 0.683 | 0.74 | 5.8 | F 81% |
| 286.1 | Ag | 0 | 0.0428 | 0.300 | 0.75 | 2.4 | F 95% |
| 299.8 | Bg | 0 | 0.0750 | 0.525 | 0.75 | 4.0 | F 70%, Mg 27% |
| 302.2 | Ag | 0.0006 | 0.0475 | 0.361 | 0.65 | 2.7 | F 64%, Mg 27% |
| 325.4 | Ag | 0 | 0.0776 | 0.543 | 0.75 | 3.6 | F 81% |
| 335.4 | Ag | 0.0088 | 0.0108 | 0.470 | 0.07 | 3.0 | F 72% |
| 342.5 | Bg | 0 | 0.130 | 0.907 | 0.75 | 5.6 | F 80% |
| 355.2 | Ag | 0.0035 | 0.0664 | 0.624 | 0.47 | 3.7 | F 57%, Mg 33% |
| 379.4 | Bg | 0 | 0 | 0.0002 | 0.75 | 0.0 | F 76%, Ni 21%; stretches Ni–F |
| 406.1 | Bg | 0 | 0.0198 | 0.139 | 0.75 | 0.7 | F 54%, Mg 37%; stretches Mg–F |
| 409.4 | Ag | 0.0288 | 0.0184 | 1.43 | 0.04 | 6.8 | F 61%, Mg 23% |
| 428.3 | Ag | 0.0401 | 0.0004 | 1.81 | 0.00 | 8.1 | F 86%; stretches Ni–F |
| 444.7 | Ag | 0.518 | 0.0151 | 23.4 | 0.00 | 100.0 | F 99%; stretches Ni–F |
| 448.7 | Ag | 0.0002 | 0.0023 | 0.0263 | 0.36 | 0.1 | F 43%, Mg 40%, Ni 16%; stretches Mg–F and Ni–F |
| 474.7 | Ag | 0.0351 | 0.0152 | 1.69 | 0.03 | 6.6 | F 65%, Mg 22%; stretches Mg–F |

The Raman tensors are static ones, which hold for a laser well below the crystal's electronic transitions. The laser's 2.33 eV is 3.81 eV below the smallest calculated gap. A band gap doesn't give the energies of any transitions within the d shell of Ni, which can lie below it. One near the laser's energy could change the lines' strengths.

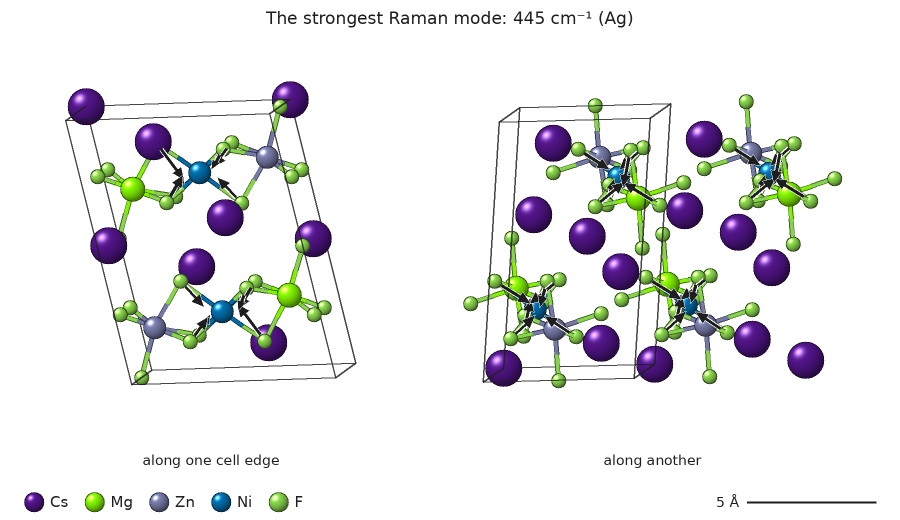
The strongest Raman mode of ordering F1-8 (C2/m), at 445 cm⁻¹ (Ag). Its kinetic energy and motion: F 99%; stretches Ni–F. The arrows give the atoms' displacements, much enlarged and seen along two edges of the cell. Those under 15% of the largest are left out.

With each line a Lorentzian of 6 cm⁻¹, an assumed width, the spectrum's peaks are as follows, in % of the tallest.

| cm⁻¹ | Height |
| --- | --- |
| 60 | 1.7 |
| 74 | 15.3 |
| 81 | 21.8 |
| 114 | 1.1 |
| 158 | 0.9 |
| 168 | 1.7 |
| 183 | 7.0 |
| 204 | 1.9 |
| 218 | 2.4 |
| 239 | 1.0 |
| 254 | 4.5 |
| 262 | 8.1 |
| 274 | 13.3 |
| 286 | 4.3 |
| 300 | 6.3 |
| 326 | 4.4 |
| 336 | 4.5 |
| 342 | 6.6 |
| 355 | 4.3 |
| 410 | 8.1 |
| 428 | 11.6 |
| 445 | 100.0 |
| 475 | 7.6 |

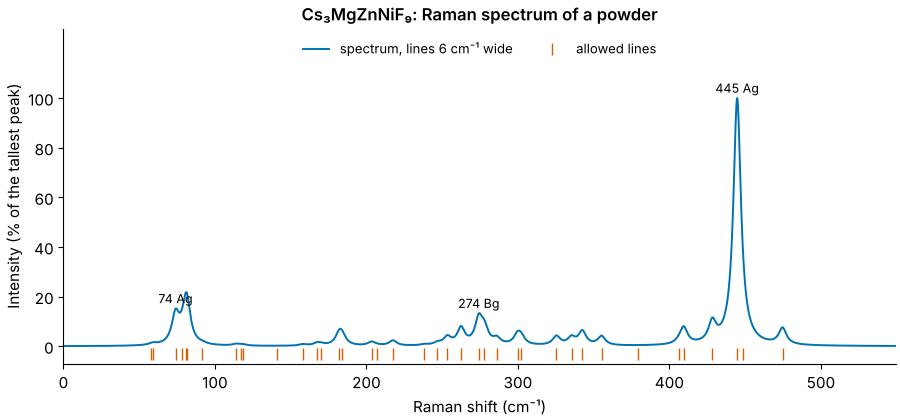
The Stokes Raman spectrum of a powder of ordering F1-8 (C2/m), for a laser at 532 nm and 300 K, with resonance left out, with an assumed width of 6 cm⁻¹. The ticks mark every real line that symmetry allows.

#### Error bars

Strong modes were repeated from a mesh of 4×3×2, which returned:

| cm⁻¹ | Symmetry | Q | At +Q | At −Q |
| --- | --- | --- | --- | --- |
| 444.7 | Ag | 0.3891 | 2.331017 2.316974 2.322039 0.000009 0.004999 0.000021 | 2.347386 2.330974 2.336003 0.000009 0.005497 0.000021 |
| 274.2 | Bg | 0.3022 | 2.338732 2.323639 2.328651 -0.000368 0.005210 0.001872 | 2.338731 2.323638 2.328651 0.000386 0.005210 -0.001830 |

For the mode at 445 cm⁻¹ (Ag), the tensor above, which is averaged over the symmetry, has a summed square of 1.564 Å⁴/amu. Times (8πQ/V)², with V = 476.86 Å³, that is 0.0006579 for the change in ε∞. The repeat gives 0.0006594, which differs by 1%, rounded up. For the mode at 274 cm⁻¹ (Bg), the tensor above, which is averaged over the symmetry, has a summed square of 0.1119 Å⁴/amu. Times (8πQ/V)², with V = 476.86 Å³, that is 2.838e-05 for the change in ε∞. The repeat gives 2.855e-05, which differs by 1%, rounded up. The areas are uncertain by about as much.

The error bars are numerical, and rounded up. They leave out the functional's own error, which is usually the larger, and all effects of temperature.

### Ordering S5 (P2_1/m)

#### The Raman tensors

A vibration scatters light if it changes the polarisability. The modes are from r²SCAN+rVV10 with a Hubbard U of 3.97 eV on Ni. Each allowed mode was frozen in, by 0.03 Å for the atom that moves most and in both senses, and ε∞ was calculated for both in HSE06, in our DFT code, on a mesh of 3×2×2 k-points. The slope of the polarisability is V/4π times that of ε∞, and was averaged over the symmetry. This took the place of third-order perturbation theory, which was used only without spin.

The log of the vibrations tells of the spins and the U.

Our DFT code returned these values of ε∞, as xx, yy, zz, yz, xz and xy, with the normal coordinate Q in Å √amu:

| cm⁻¹ | Symmetry | Q | At +Q | At −Q |
| --- | --- | --- | --- | --- |
| 55.6 | Ag | 0.5158 | 2.335794 2.328180 2.329158 0.000000 -0.007900 0.000000 | 2.335695 2.328189 2.329149 0.000000 -0.007906 0.000000 |
| 64.9 | Bg | 0.8366 | 2.335779 2.328209 2.329144 -0.000044 -0.007915 -0.000107 | 2.335779 2.328209 2.329144 0.000044 -0.007915 0.000107 |
| 66.0 | Ag | 0.5755 | 2.336124 2.327971 2.328953 0.000000 -0.008174 0.000000 | 2.335351 2.328387 2.329323 0.000000 -0.007644 0.000000 |
| 74.6 | Ag | 0.5911 | 2.336511 2.327255 2.328628 0.000000 -0.008739 0.000000 | 2.334934 2.329126 2.329660 0.000000 -0.007051 0.000000 |
| 77.8 | Bg | 0.5460 | 2.335763 2.328164 2.329145 0.000225 -0.007901 -0.000031 | 2.335763 2.328164 2.329145 -0.000225 -0.007901 0.000031 |
| 79.2 | Ag | 0.7245 | 2.335889 2.328341 2.329023 0.000000 -0.007952 0.000000 | 2.335592 2.328090 2.329226 0.000000 -0.007892 0.000000 |
| 81.0 | Ag | 0.6747 | 2.334781 2.329357 2.328918 0.000000 -0.008953 0.000000 | 2.336724 2.326997 2.329366 0.000000 -0.006919 0.000000 |
| 81.3 | Bg | 0.6385 | 2.335772 2.328160 2.329138 -0.001347 -0.007912 0.000281 | 2.335772 2.328160 2.329138 0.001347 -0.007912 -0.000281 |
| 89.3 | Ag | 0.5703 | 2.335699 2.328161 2.329275 0.000000 -0.007943 0.000000 | 2.335800 2.328182 2.328999 0.000000 -0.007872 0.000000 |
| 102.7 | Ag | 0.7721 | 2.335202 2.328181 2.329315 0.000000 -0.007890 0.000000 | 2.336243 2.328253 2.329028 0.000000 -0.008023 0.000000 |
| 119.4 | Ag | 0.4817 | 2.335830 2.328053 2.329700 0.000000 -0.008110 0.000000 | 2.335728 2.328356 2.328675 0.000000 -0.007738 0.000000 |
| 120.7 | Bg | 0.5553 | 2.335782 2.328169 2.329171 0.000044 -0.007908 -0.000249 | 2.335782 2.328169 2.329171 -0.000044 -0.007907 0.000249 |
| 141.2 | Bg | 0.4358 | 2.335740 2.328287 2.329225 0.000018 -0.007857 0.000013 | 2.335739 2.328287 2.329225 -0.000018 -0.007857 -0.000013 |
| 153.0 | Ag | 0.3728 | 2.335705 2.328309 2.328296 0.000000 -0.008055 0.000000 | 2.335849 2.328108 2.330145 0.000000 -0.007772 0.000000 |
| 166.6 | Bg | 0.4823 | 2.335757 2.328284 2.329166 0.000317 -0.007900 0.000151 | 2.335757 2.328284 2.329166 -0.000317 -0.007900 -0.000151 |
| 172.4 | Bg | 0.3826 | 2.335743 2.328303 2.329186 0.000450 -0.007890 0.000521 | 2.335743 2.328303 2.329186 -0.000450 -0.007890 -0.000521 |
| 179.8 | Ag | 0.3194 | 2.335725 2.328949 2.329077 0.000000 -0.007936 0.000000 | 2.335819 2.327433 2.329350 0.000000 -0.007892 0.000000 |
| 189.9 | Bg | 0.3200 | 2.335751 2.328294 2.329159 -0.000464 -0.007902 -0.000515 | 2.335751 2.328295 2.329160 0.000464 -0.007902 0.000515 |
| 196.8 | Ag | 0.3253 | 2.335261 2.327781 2.329890 0.000000 -0.007733 0.000000 | 2.336336 2.328633 2.328559 0.000000 -0.008095 0.000000 |
| 221.1 | Ag | 0.4387 | 2.334910 2.328826 2.329290 0.000000 -0.007466 0.000000 | 2.336838 2.327660 2.329174 0.000000 -0.008415 0.000000 |
| 223.6 | Bg | 0.3381 | 2.335771 2.328335 2.329174 -0.000349 -0.007893 -0.000181 | 2.335771 2.328335 2.329174 0.000349 -0.007893 0.000181 |
| 255.1 | Bg | 0.3006 | 2.335809 2.328379 2.329221 -0.000779 -0.007902 -0.000605 | 2.335809 2.328379 2.329221 0.000779 -0.007902 0.000605 |
| 256.3 | Ag | 0.2765 | 2.334996 2.328660 2.329085 0.000000 -0.008602 0.000000 | 2.336480 2.327711 2.329253 0.000000 -0.007164 0.000000 |
| 263.8 | Bg | 0.3079 | 2.335701 2.328212 2.329135 -0.001042 -0.007896 0.001111 | 2.335701 2.328212 2.329135 0.001042 -0.007896 -0.001111 |
| 270.8 | Ag | 0.3986 | 2.335824 2.326761 2.330977 0.000000 -0.007511 0.000000 | 2.335933 2.329839 2.327805 0.000000 -0.008181 0.000000 |
| 277.1 | Ag | 0.3058 | 2.337015 2.327755 2.328139 0.000000 -0.006766 0.000000 | 2.334486 2.328615 2.330172 0.000000 -0.009038 0.000000 |
| 279.6 | Bg | 0.3265 | 2.335739 2.328242 2.329179 -0.000978 -0.007920 0.000460 | 2.335739 2.328242 2.329179 0.000978 -0.007920 -0.000460 |
| 304.2 | Ag | 0.4410 | 2.336448 2.328668 2.327874 0.000000 -0.008345 0.000000 | 2.335480 2.327958 2.330942 0.000000 -0.007477 0.000000 |
| 317.3 | Bg | 0.3729 | 2.335787 2.328283 2.329202 -0.000995 -0.007910 -0.001880 | 2.335787 2.328283 2.329202 0.000995 -0.007910 0.001880 |
| 322.7 | Ag | 0.4021 | 2.335549 2.329702 2.327578 0.000000 -0.007403 0.000000 | 2.336344 2.326921 2.330977 0.000000 -0.008447 0.000000 |
| 339.1 | Ag | 0.3789 | 2.335747 2.328438 2.327217 0.000000 -0.008380 0.000000 | 2.335826 2.327920 2.331089 0.000000 -0.007474 0.000000 |
| 353.8 | Bg | 0.3486 | 2.335768 2.328253 2.329165 0.000879 -0.007895 0.000902 | 2.335768 2.328253 2.329165 -0.000879 -0.007895 -0.000902 |
| 357.0 | Ag | 0.3940 | 2.337067 2.330287 2.328793 0.000000 -0.007905 0.000000 | 2.334489 2.326177 2.329601 0.000000 -0.007971 0.000000 |
| 400.7 | Bg | 0.3701 | 2.335804 2.328365 2.329233 -0.000054 -0.007903 0.000549 | 2.335804 2.328365 2.329233 0.000054 -0.007903 -0.000549 |
| 402.3 | Ag | 0.3555 | 2.335028 2.328048 2.329493 0.000000 -0.007856 0.000000 | 2.336831 2.328423 2.328989 0.000000 -0.007823 0.000000 |
| 414.5 | Ag | 0.4080 | 2.338310 2.331693 2.332363 0.000000 -0.007770 0.000000 | 2.333650 2.324844 2.326178 0.000000 -0.008210 0.000000 |
| 444.2 | Ag | 0.3991 | 2.328932 2.322449 2.323281 0.000000 -0.007790 0.000000 | 2.343446 2.334593 2.335727 0.000000 -0.008148 0.000000 |
| 446.4 | Ag | 0.3614 | 2.334356 2.326633 2.327451 0.000000 -0.007562 0.000000 | 2.337420 2.329892 2.331293 0.000000 -0.008309 0.000000 |
| 451.8 | Ag | 0.3474 | 2.339267 2.331330 2.332514 0.000000 -0.008650 0.000000 | 2.332293 2.325097 2.325924 0.000000 -0.007308 0.000000 |

So the Raman tensors, in Å²/√amu, are as follows, with one for each partner of a degenerate mode.

| cm⁻¹ | Symmetry | xx | yy | zz | yz | xz | xy |
| --- | --- | --- | --- | --- | --- | --- | --- |
| 55.6 | Ag | 0.004 | 0.000 | 0.000 | 0.000 | 0.000 | 0.000 |
| 64.9 | Bg | 0.000 | 0.000 | 0.000 | -0.002 | 0.000 | -0.005 |
| 66.0 | Ag | 0.025 | -0.014 | -0.012 | 0.000 | -0.017 | 0.000 |
| 74.6 | Ag | 0.051 | -0.060 | -0.033 | 0.000 | -0.054 | 0.000 |
| 77.8 | Bg | 0.000 | 0.000 | 0.000 | 0.016 | 0.000 | -0.002 |
| 79.2 | Ag | 0.008 | 0.007 | -0.005 | 0.000 | -0.002 | 0.000 |
| 81.0 | Ag | -0.055 | 0.066 | -0.013 | 0.000 | -0.057 | 0.000 |
| 81.3 | Bg | 0.000 | 0.000 | 0.000 | -0.080 | 0.000 | 0.017 |
| 89.3 | Ag | -0.003 | -0.001 | 0.009 | 0.000 | -0.002 | 0.000 |
| 102.7 | Ag | -0.026 | -0.002 | 0.007 | 0.000 | 0.003 | 0.000 |
| 119.4 | Ag | 0.004 | -0.012 | 0.040 | 0.000 | -0.015 | 0.000 |
| 120.7 | Bg | 0.000 | 0.000 | 0.000 | 0.003 | 0.000 | -0.017 |
| 141.2 | Bg | 0.000 | 0.000 | 0.000 | 0.002 | 0.000 | 0.001 |
| 153.0 | Ag | -0.007 | 0.010 | -0.094 | 0.000 | -0.015 | 0.000 |
| 166.6 | Bg | 0.000 | 0.000 | 0.000 | 0.025 | 0.000 | 0.012 |
| 172.4 | Bg | 0.000 | 0.000 | 0.000 | 0.045 | 0.000 | 0.052 |
| 179.8 | Ag | -0.006 | 0.090 | -0.016 | 0.000 | -0.003 | 0.000 |
| 189.9 | Bg | 0.000 | 0.000 | 0.000 | -0.055 | 0.000 | -0.061 |
| 196.8 | Ag | -0.063 | -0.050 | 0.078 | 0.000 | 0.021 | 0.000 |
| 221.1 | Ag | -0.083 | 0.050 | 0.005 | 0.000 | 0.041 | 0.000 |
| 223.6 | Bg | 0.000 | 0.000 | 0.000 | -0.039 | 0.000 | -0.020 |
| 255.1 | Bg | 0.000 | 0.000 | 0.000 | -0.098 | 0.000 | -0.076 |
| 256.3 | Ag | -0.102 | 0.065 | -0.012 | 0.000 | -0.099 | 0.000 |
| 263.8 | Bg | 0.000 | 0.000 | 0.000 | -0.128 | 0.000 | 0.137 |
| 270.8 | Ag | -0.005 | -0.147 | 0.151 | 0.000 | 0.032 | 0.000 |
| 277.1 | Ag | 0.157 | -0.053 | -0.126 | 0.000 | 0.141 | 0.000 |
| 279.6 | Bg | 0.000 | 0.000 | 0.000 | -0.114 | 0.000 | 0.053 |
| 304.2 | Ag | 0.042 | 0.031 | -0.132 | 0.000 | -0.037 | 0.000 |
| 317.3 | Bg | 0.000 | 0.000 | 0.000 | -0.101 | 0.000 | -0.191 |
| 322.7 | Ag | -0.038 | 0.131 | -0.160 | 0.000 | 0.049 | 0.000 |
| 339.1 | Ag | -0.004 | 0.026 | -0.194 | 0.000 | -0.045 | 0.000 |
| 353.8 | Bg | 0.000 | 0.000 | 0.000 | 0.096 | 0.000 | 0.098 |
| 357.0 | Ag | 0.124 | 0.198 | -0.039 | 0.000 | 0.003 | 0.000 |
| 400.7 | Bg | 0.000 | 0.000 | 0.000 | -0.006 | 0.000 | 0.056 |
| 402.3 | Ag | -0.096 | -0.020 | 0.027 | 0.000 | -0.002 | 0.000 |
| 414.5 | Ag | 0.217 | 0.319 | 0.288 | 0.000 | 0.020 | 0.000 |
| 444.2 | Ag | -0.690 | -0.578 | -0.592 | 0.000 | 0.017 | 0.000 |
| 446.4 | Ag | -0.161 | -0.171 | -0.202 | 0.000 | 0.039 | 0.000 |
| 451.8 | Ag | 0.381 | 0.341 | 0.360 | 0.000 | -0.073 | 0.000 |

#### The lines of a powder

A powder sees only a tensor's mean a and its anisotropy γ, summed in squares over any partners. The activity, here for each primitive cell, is 45a² + 7γ², and the depolarisation ratio is 3γ²/(45a² + 4γ²), which is 0.75 unless the mode keeps the whole symmetry. For the strongest line, at 444 cm⁻¹ (Ag), a² = 0.3843 and γ² = 0.0122 Å⁴/amu, so 45a² + 7γ² = 17.38. A line's area is the activity times (ν₀ − ν)⁴ (n + 1)/ν, where ν₀ is the laser's 18,797 cm⁻¹ and n is the mode's occupation, here 0.135 at 300 K. As the share of the light that is sent straight back, this line's is 6.16 × 10⁻⁹ per cm and steradian.

| cm⁻¹ | Symmetry | a² | γ² | Activity (Å⁴/amu) | Depolarisation | Area (strongest = 100) | Kinetic energy and motion |
| --- | --- | --- | --- | --- | --- | --- | --- |
| 55.6 | Ag | 0 | 0 | 0.0002 | 0.34 | 0.0 | Cs 94% |
| 64.9 | Bg | 0 | 0.0001 | 0.0006 | 0.75 | 0.1 | Cs 66%, F 16% |
| 66.0 | Ag | 0 | 0.0024 | 0.0168 | 0.75 | 2.3 | Cs 99% |
| 74.6 | Ag | 0.0002 | 0.0188 | 0.141 | 0.67 | 15.3 | Cs 99% |
| 77.8 | Bg | 0 | 0.0007 | 0.0052 | 0.75 | 0.5 | Cs 95% |
| 79.2 | Ag | 0 | 0.0002 | 0.0016 | 0.46 | 0.2 | Cs 86% |
| 81.0 | Ag | 0 | 0.0212 | 0.148 | 0.75 | 13.8 | Cs 97% |
| 81.3 | Bg | 0 | 0.0201 | 0.141 | 0.75 | 13.1 | Cs 97% |
| 89.3 | Ag | 0 | 0.0001 | 0.0012 | 0.61 | 0.1 | Cs 76% |
| 102.7 | Ag | 0 | 0.0009 | 0.0083 | 0.47 | 0.5 | Cs 39%, F 31%, Ni 15% |
| 119.4 | Ag | 0.0001 | 0.0028 | 0.0249 | 0.51 | 1.2 | Ni 46%, F 38% |
| 120.7 | Bg | 0 | 0.0009 | 0.0063 | 0.75 | 0.3 | Ni 34%, F 34%, Cs 32% |
| 141.2 | Bg | 0 | 0 | 0.0001 | 0.75 | 0.0 | F 100% |
| 153.0 | Ag | 0.0009 | 0.0100 | 0.112 | 0.37 | 3.4 | Zn 55%, F 39% |
| 166.6 | Bg | 0 | 0.0023 | 0.0160 | 0.75 | 0.4 | F 56%, Zn 37% |
| 172.4 | Bg | 0 | 0.0140 | 0.0980 | 0.75 | 2.4 | F 92% |
| 179.8 | Ag | 0.0005 | 0.0103 | 0.0954 | 0.48 | 2.2 | F 88% |
| 189.9 | Bg | 0 | 0.0203 | 0.142 | 0.75 | 3.0 | F 89% |
| 196.8 | Ag | 0.0001 | 0.0194 | 0.142 | 0.70 | 2.8 | F 66%, Ni 16% |
| 221.1 | Ag | 0.0001 | 0.0190 | 0.137 | 0.71 | 2.2 | Zn 61%, F 26% |
| 223.6 | Bg | 0 | 0.0058 | 0.0409 | 0.75 | 0.7 | F 60%, Zn 35% |
| 255.1 | Bg | 0 | 0.0465 | 0.326 | 0.75 | 4.2 | F 77% |
| 256.3 | Ag | 0.0003 | 0.0501 | 0.363 | 0.71 | 4.7 | F 98% |
| 263.8 | Bg | 0 | 0.106 | 0.741 | 0.75 | 9.2 | F 96% |
| 270.8 | Ag | 0 | 0.0696 | 0.487 | 0.75 | 5.8 | F 69%, Mg 15% |
| 277.1 | Ag | 0.0001 | 0.125 | 0.875 | 0.75 | 10.0 | F 95% |
| 279.6 | Bg | 0 | 0.0474 | 0.332 | 0.75 | 3.7 | F 97% |
| 304.2 | Ag | 0.0004 | 0.0326 | 0.246 | 0.66 | 2.4 | F 71%, Mg 22% |
| 317.3 | Bg | 0 | 0.141 | 0.985 | 0.75 | 9.2 | F 78%, Mg 19% |
| 322.7 | Ag | 0.0005 | 0.0717 | 0.524 | 0.70 | 4.8 | F 75% |
| 339.1 | Ag | 0.0033 | 0.0489 | 0.490 | 0.43 | 4.1 | F 74% |
| 353.8 | Bg | 0 | 0.0565 | 0.395 | 0.75 | 3.1 | F 53%, Mg 36%; stretches Ni–F and Mg–F |
| 357.0 | Ag | 0.0089 | 0.0441 | 0.710 | 0.23 | 5.6 | F 60%, Mg 25% |
| 400.7 | Bg | 0 | 0.0096 | 0.0672 | 0.75 | 0.4 | F 48%, Mg 32%, Ni 19%; stretches Ni–F and Mg–F |
| 402.3 | Ag | 0.0009 | 0.0116 | 0.121 | 0.40 | 0.8 | F 75%, Ni 21%; stretches Ni–F |
| 414.5 | Ag | 0.0753 | 0.0094 | 3.45 | 0.01 | 21.9 | F 60%, Mg 26% |
| 444.2 | Ag | 0.384 | 0.0122 | 17.4 | 0.00 | 100.0 | F 94%; stretches Ni–F |
| 446.4 | Ag | 0.0317 | 0.0060 | 1.47 | 0.01 | 8.4 | F 55%, Mg 34%; stretches Mg–F |
| 451.8 | Ag | 0.130 | 0.0173 | 5.97 | 0.01 | 33.6 | F 63%, Mg 20%, Ni 16%; stretches Mg–F and Ni–F |

The Raman tensors are static ones, which hold for a laser well below the crystal's electronic transitions. The laser's 2.33 eV is 3.66 eV below the smallest calculated gap. A band gap doesn't give the energies of any transitions within the d shell of Ni, which can lie below it. One near the laser's energy could change the lines' strengths.

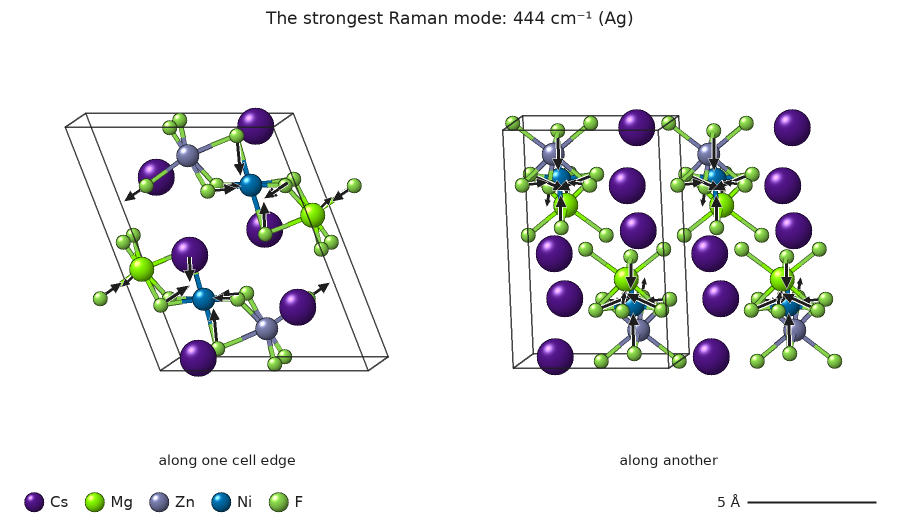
The strongest Raman mode of ordering S5 (P2_1/m), at 444 cm⁻¹ (Ag). Its kinetic energy and motion: F 94%; stretches Ni–F. The arrows give the atoms' displacements, much enlarged and seen along two edges of the cell. Those under 15% of the largest are left out.

With each line a Lorentzian of 6 cm⁻¹, an assumed width, the spectrum's peaks are as follows, in % of the tallest.

| cm⁻¹ | Height |
| --- | --- |
| 75 | 18.8 |
| 81 | 27.2 |
| 102 | 1.2 |
| 120 | 1.6 |
| 153 | 3.3 |
| 172 | 2.9 |
| 180 | 2.8 |
| 190 | 3.5 |
| 196 | 3.3 |
| 222 | 2.7 |
| 256 | 9.4 |
| 264 | 10.8 |
| 271 | 9.1 |
| 277 | 12.8 |
| 304 | 3.2 |
| 318 | 9.8 |
| 339 | 4.5 |
| 356 | 6.9 |
| 414 | 21.1 |
| 444 | 100.0 |
| 451 | 45.5 |

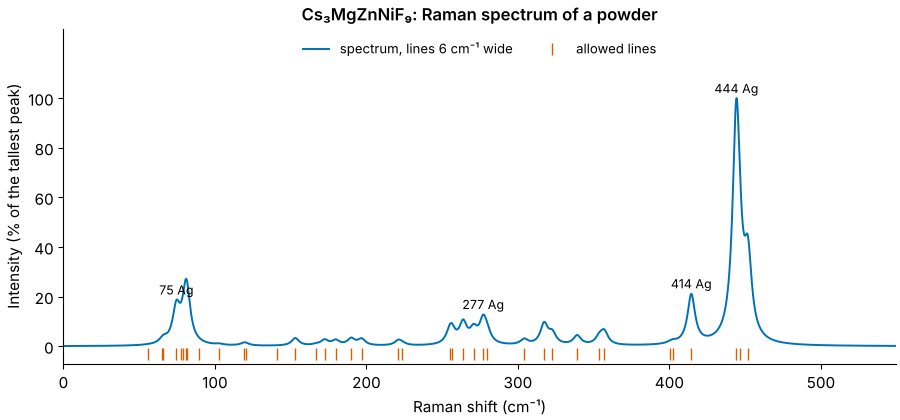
The Stokes Raman spectrum of a powder of ordering S5 (P2_1/m), for a laser at 532 nm and 300 K, with resonance left out, with an assumed width of 6 cm⁻¹. The ticks mark every real line that symmetry allows.

#### Error bars

Strong modes were repeated from a mesh of 4×3×3, which returned:

| cm⁻¹ | Symmetry | Q | At +Q | At −Q |
| --- | --- | --- | --- | --- |
| 444.2 | Ag | 0.3991 | 2.329847 2.322814 2.323606 0.000000 -0.007850 0.000000 | 2.344372 2.334963 2.336058 0.000000 -0.008212 0.000000 |
| 277.1 | Ag | 0.3058 | 2.337934 2.328123 2.328463 0.000000 -0.006825 0.000000 | 2.335401 2.328981 2.330500 0.000000 -0.009101 0.000000 |

For the mode at 444 cm⁻¹ (Ag), the tensor above, which is averaged over the symmetry, has a summed square of 1.161 Å⁴/amu. Times (8πQ/V)², with V = 477.07 Å³, that is 0.0005133 for the change in ε∞. The repeat gives 0.0005139, which differs by 1%, rounded up. For the mode at 277 cm⁻¹ (Ag), the tensor above, which is averaged over the symmetry, has a summed square of 0.08328 Å⁴/amu. Times (8πQ/V)², with V = 477.07 Å³, that is 2.161e-05 for the change in ε∞. The repeat gives 2.168e-05, which differs by 1%, rounded up. The areas are uncertain by about as much.

The error bars are numerical, and rounded up. They leave out the functional's own error, which is usually the larger, and all effects of temperature.

### Ordering F1-200 (P1)

#### The Raman tensors

A vibration scatters light if it changes the polarisability. The modes are from r²SCAN+rVV10 with a Hubbard U of 3.97 eV on Ni. Each allowed mode was frozen in, by 0.03 Å for the atom that moves most and in both senses, and ε∞ was calculated for both in HSE06, in our DFT code, on a mesh of 2×2×2 k-points. The slope of the polarisability is V/4π times that of ε∞, and was averaged over the symmetry. This took the place of third-order perturbation theory, which was used only without spin.

The log of the vibrations tells of the spins and the U.

Our DFT code returned these values of ε∞, as xx, yy, zz, yz, xz and xy, with the normal coordinate Q in Å √amu:

| cm⁻¹ | Symmetry | Q | At +Q | At −Q |
| --- | --- | --- | --- | --- |
| 54.3 | A | 0.7407 | 2.337022 2.324085 2.328545 -0.000822 0.004973 -0.002173 | 2.337026 2.324042 2.328516 -0.000831 0.004920 -0.002200 |
| 55.2 | A | 0.6339 | 2.336995 2.324065 2.328540 -0.000827 0.004952 -0.002175 | 2.337047 2.324060 2.328516 -0.000826 0.004942 -0.002197 |
| 57.2 | A | 0.7009 | 2.337060 2.324047 2.328543 -0.000827 0.004969 -0.002183 | 2.336968 2.324089 2.328499 -0.000828 0.004926 -0.002185 |
| 57.4 | A | 1.1219 | 2.337041 2.324066 2.328559 -0.000839 0.004943 -0.002203 | 2.337053 2.324080 2.328560 -0.000829 0.004954 -0.002203 |
| 58.9 | A | 1.0124 | 2.336984 2.324049 2.328525 -0.000821 0.004936 -0.002175 | 2.337051 2.324082 2.328525 -0.000826 0.004956 -0.002186 |
| 59.9 | A | 0.8907 | 2.337021 2.324048 2.328516 -0.000813 0.004927 -0.002195 | 2.337028 2.324068 2.328564 -0.000843 0.004971 -0.002183 |
| 60.7 | A | 0.8874 | 2.337053 2.324056 2.328566 -0.000862 0.004983 -0.002189 | 2.336998 2.324059 2.328517 -0.000792 0.004914 -0.002192 |
| 63.8 | A | 0.8160 | 2.336865 2.324147 2.328528 -0.000782 0.004810 -0.002114 | 2.337167 2.323986 2.328512 -0.000872 0.005078 -0.002258 |
| 63.9 | A | 0.9227 | 2.337119 2.324035 2.328537 -0.000863 0.005050 -0.002233 | 2.336918 2.324098 2.328501 -0.000795 0.004840 -0.002140 |
| 65.7 | A | 0.5449 | 2.337012 2.324089 2.328508 -0.000824 0.004960 -0.002207 | 2.337027 2.324027 2.328534 -0.000830 0.004940 -0.002169 |
| 66.0 | A | 0.6400 | 2.336962 2.324022 2.328557 -0.000833 0.004938 -0.002166 | 2.337074 2.324094 2.328484 -0.000822 0.004962 -0.002210 |
| 66.9 | A | 0.7056 | 2.336949 2.324070 2.328542 -0.000787 0.004908 -0.002121 | 2.337093 2.324042 2.328502 -0.000869 0.004994 -0.002254 |
| 68.9 | A | 0.9336 | 2.337058 2.324060 2.328497 -0.000788 0.004957 -0.002216 | 2.336991 2.324064 2.328543 -0.000866 0.004949 -0.002154 |
| 70.1 | A | 0.7374 | 2.337205 2.323974 2.328475 -0.000854 0.005068 -0.002244 | 2.336804 2.324158 2.328580 -0.000798 0.004813 -0.002120 |
| 72.1 | A | 0.9496 | 2.337121 2.324040 2.328456 -0.000813 0.004970 -0.002230 | 2.336979 2.324098 2.328582 -0.000846 0.004946 -0.002151 |
| 72.7 | A | 1.0187 | 2.337064 2.323998 2.328602 -0.000850 0.004956 -0.002267 | 2.337062 2.324094 2.328458 -0.000805 0.004990 -0.002123 |
| 73.4 | A | 0.9410 | 2.337052 2.324086 2.328529 -0.000768 0.004929 -0.002238 | 2.337037 2.324041 2.328504 -0.000892 0.005000 -0.002150 |
| 73.9 | A | 0.8979 | 2.336193 2.324922 2.329190 -0.000661 0.004196 -0.001787 | 2.337800 2.323216 2.327866 -0.000988 0.005674 -0.002572 |
| 74.5 | A | 0.8442 | 2.337168 2.323917 2.328454 -0.000831 0.005056 -0.002250 | 2.336893 2.324220 2.328587 -0.000814 0.004851 -0.002123 |
| 75.3 | A | 0.7170 | 2.337059 2.324157 2.328550 -0.000829 0.004900 -0.002189 | 2.336978 2.323965 2.328499 -0.000832 0.005001 -0.002187 |
| 76.1 | A | 0.7872 | 2.337040 2.323874 2.328532 -0.000836 0.005058 -0.002205 | 2.337004 2.324252 2.328515 -0.000828 0.004844 -0.002167 |
| 77.8 | A | 0.7213 | 2.337019 2.324043 2.328532 -0.000886 0.004960 -0.002159 | 2.337032 2.324096 2.328493 -0.000778 0.004956 -0.002225 |
| 78.0 | A | 0.9621 | 2.336953 2.324007 2.328590 -0.000795 0.004919 -0.002177 | 2.337083 2.324070 2.328487 -0.000864 0.004969 -0.002222 |
| 79.5 | A | 0.6529 | 2.337034 2.324005 2.328550 -0.000850 0.004909 -0.002199 | 2.337015 2.324108 2.328494 -0.000807 0.004997 -0.002170 |
| 80.0 | A | 0.6696 | 2.336940 2.324062 2.328583 -0.000723 0.005047 -0.002185 | 2.337106 2.324051 2.328462 -0.000933 0.004863 -0.002185 |
| 80.9 | A | 0.9173 | 2.336367 2.325357 2.327896 -0.000876 0.005545 -0.002692 | 2.337700 2.322723 2.329159 -0.000769 0.004389 -0.001687 |
| 81.0 | A | 0.8847 | 2.337522 2.324419 2.327648 -0.001743 0.004375 -0.002123 | 2.336554 2.323697 2.329366 0.000067 0.005538 -0.002271 |
| 84.6 | A | 0.8302 | 2.337022 2.324159 2.328413 -0.000811 0.005006 -0.002215 | 2.337019 2.323947 2.328629 -0.000842 0.004890 -0.002163 |
| 84.9 | A | 0.8289 | 2.337000 2.324065 2.328543 -0.000825 0.004940 -0.002212 | 2.337040 2.324044 2.328500 -0.000825 0.004955 -0.002166 |
| 86.2 | A | 0.9067 | 2.336972 2.324095 2.328575 -0.000804 0.004902 -0.002167 | 2.337048 2.324003 2.328475 -0.000850 0.004986 -0.002213 |
| 88.3 | A | 0.8210 | 2.336921 2.324107 2.328537 -0.000759 0.004965 -0.002201 | 2.337137 2.324002 2.328494 -0.000899 0.004947 -0.002183 |
| 89.9 | A | 0.9116 | 2.337143 2.323977 2.328460 -0.000819 0.005092 -0.002264 | 2.336909 2.324114 2.328550 -0.000850 0.004821 -0.002120 |
| 90.1 | A | 0.9474 | 2.337072 2.323991 2.328520 -0.000820 0.005108 -0.002253 | 2.336979 2.324119 2.328499 -0.000855 0.004797 -0.002130 |
| 92.5 | A | 0.9432 | 2.336900 2.324128 2.328570 -0.000802 0.004928 -0.002160 | 2.337154 2.323944 2.328456 -0.000855 0.004989 -0.002221 |
| 97.1 | A | 0.7498 | 2.337066 2.324032 2.328515 -0.000827 0.004933 -0.002256 | 2.336991 2.324091 2.328535 -0.000829 0.004989 -0.002140 |
| 98.7 | A | 0.9295 | 2.336917 2.323954 2.328455 -0.000860 0.004940 -0.002289 | 2.337138 2.324119 2.328595 -0.000789 0.004965 -0.002081 |
| 100.0 | A | 0.6103 | 2.337038 2.324050 2.328521 -0.000821 0.004953 -0.002213 | 2.337015 2.324066 2.328534 -0.000838 0.004958 -0.002172 |
| 109.5 | A | 0.4039 | 2.337081 2.324059 2.328500 -0.000811 0.004927 -0.002186 | 2.336987 2.324082 2.328583 -0.000849 0.004970 -0.002192 |
| 111.3 | A | 0.4351 | 2.337009 2.324090 2.328526 -0.000866 0.004932 -0.002205 | 2.337050 2.324057 2.328539 -0.000788 0.004969 -0.002175 |
| 112.4 | A | 0.7736 | 2.337014 2.324059 2.328559 -0.000865 0.004923 -0.002203 | 2.337029 2.324104 2.328484 -0.000801 0.004997 -0.002186 |
| 114.2 | A | 0.4835 | 2.337076 2.324066 2.328472 -0.000773 0.004954 -0.002162 | 2.336969 2.324068 2.328586 -0.000888 0.004948 -0.002210 |
| 114.4 | A | 0.5088 | 2.337059 2.324100 2.328484 -0.000791 0.004969 -0.002160 | 2.336995 2.324039 2.328577 -0.000874 0.004932 -0.002209 |
| 115.6 | A | 0.6392 | 2.337045 2.324086 2.328503 -0.000815 0.004901 -0.002242 | 2.337023 2.324061 2.328578 -0.000831 0.004994 -0.002138 |
| 116.7 | A | 0.5907 | 2.337033 2.324055 2.328580 -0.000854 0.004932 -0.002162 | 2.337037 2.324094 2.328503 -0.000804 0.004974 -0.002205 |
| 118.0 | A | 0.5614 | 2.337013 2.324081 2.328518 -0.000859 0.004949 -0.002217 | 2.337076 2.324088 2.328559 -0.000794 0.004959 -0.002148 |
| 118.0 | A | 0.6445 | 2.337055 2.324104 2.328537 -0.000834 0.004969 -0.002192 | 2.337054 2.324027 2.328531 -0.000806 0.004931 -0.002171 |
| 119.1 | A | 0.4372 | 2.337056 2.324083 2.328528 -0.000831 0.004947 -0.002161 | 2.337020 2.324071 2.328552 -0.000826 0.004953 -0.002221 |
| 120.2 | A | 0.5212 | 2.337015 2.324000 2.328583 -0.000840 0.004897 -0.002295 | 2.337074 2.324159 2.328496 -0.000808 0.005002 -0.002076 |
| 121.6 | A | 0.5042 | 2.337054 2.324066 2.328526 -0.000779 0.004944 -0.002191 | 2.337026 2.324077 2.328573 -0.000870 0.004956 -0.002187 |
| 123.6 | A | 0.5268 | 2.337069 2.324089 2.328517 -0.000841 0.004946 -0.002179 | 2.337017 2.324067 2.328573 -0.000824 0.004968 -0.002199 |
| 134.2 | A | 0.5056 | 2.337036 2.324130 2.328539 -0.000801 0.004994 -0.002159 | 2.337045 2.324032 2.328573 -0.000853 0.004909 -0.002203 |
| 139.8 | A | 0.4614 | 2.336976 2.324050 2.328539 -0.000834 0.004916 -0.002231 | 2.337092 2.324118 2.328570 -0.000817 0.004978 -0.002139 |
| 141.7 | A | 0.4465 | 2.336955 2.323992 2.328559 -0.000846 0.004931 -0.002258 | 2.337108 2.324201 2.328546 -0.000801 0.004949 -0.002109 |
| 142.0 | A | 0.3454 | 2.337057 2.324143 2.328530 -0.000828 0.004951 -0.002133 | 2.336985 2.324036 2.328565 -0.000829 0.004923 -0.002224 |
| 143.3 | A | 0.4185 | 2.337048 2.324172 2.328522 -0.000829 0.004964 -0.002128 | 2.336999 2.324030 2.328592 -0.000821 0.004897 -0.002228 |
| 144.6 | A | 0.4565 | 2.336999 2.324054 2.328568 -0.000864 0.004926 -0.002178 | 2.337036 2.324137 2.328544 -0.000773 0.004936 -0.002173 |
| 146.3 | A | 0.4169 | 2.337051 2.324122 2.328469 -0.000837 0.004945 -0.002119 | 2.336996 2.324044 2.328640 -0.000813 0.004922 -0.002255 |
| 148.9 | A | 0.3339 | 2.337018 2.324100 2.328545 -0.000839 0.004933 -0.002174 | 2.337027 2.324086 2.328557 -0.000811 0.004940 -0.002188 |
| 155.9 | A | 0.2596 | 2.337026 2.324155 2.328570 -0.000830 0.004924 -0.002144 | 2.337052 2.323981 2.328481 -0.000825 0.004971 -0.002243 |
| 158.1 | A | 0.4720 | 2.337080 2.324022 2.328539 -0.000830 0.004907 -0.002250 | 2.336991 2.324144 2.328581 -0.000842 0.004981 -0.002126 |
| 159.8 | A | 0.3910 | 2.337044 2.324215 2.328457 -0.000764 0.004874 -0.002189 | 2.337057 2.323937 2.328637 -0.000888 0.005029 -0.002200 |
| 160.9 | A | 0.4777 | 2.337081 2.323993 2.328610 -0.000706 0.004895 -0.002162 | 2.337042 2.324184 2.328495 -0.000964 0.005019 -0.002224 |
| 162.0 | A | 0.4467 | 2.336997 2.324137 2.328523 -0.000807 0.004994 -0.002291 | 2.337122 2.324031 2.328592 -0.000864 0.004922 -0.002088 |
| 162.6 | A | 0.3462 | 2.337005 2.324017 2.328489 -0.000813 0.004957 -0.002237 | 2.337076 2.324151 2.328596 -0.000840 0.004946 -0.002128 |
| 163.7 | A | 0.3766 | 2.337083 2.324241 2.328511 -0.000772 0.005015 -0.002110 | 2.337020 2.323918 2.328574 -0.000880 0.004892 -0.002257 |
| 165.5 | A | 0.3688 | 2.337064 2.324044 2.328500 -0.000750 0.005002 -0.002210 | 2.337033 2.324131 2.328591 -0.000897 0.004897 -0.002152 |
| 167.6 | A | 0.3495 | 2.337090 2.323940 2.328499 -0.000853 0.004977 -0.002262 | 2.337013 2.324214 2.328589 -0.000801 0.004930 -0.002120 |
| 170.5 | A | 0.4258 | 2.337040 2.324084 2.328463 -0.000840 0.005045 -0.002157 | 2.337024 2.324131 2.328674 -0.000801 0.004825 -0.002209 |
| 171.2 | A | 0.4195 | 2.337028 2.324204 2.328530 -0.000706 0.004882 -0.002101 | 2.337041 2.324011 2.328581 -0.000945 0.004998 -0.002261 |
| 173.2 | A | 0.4301 | 2.337032 2.324258 2.328241 -0.000701 0.005056 -0.002122 | 2.337052 2.323947 2.328860 -0.000968 0.004826 -0.002232 |
| 175.3 | A | 0.3301 | 2.337037 2.324080 2.328473 -0.001028 0.005044 -0.002108 | 2.337045 2.324081 2.328608 -0.000627 0.004854 -0.002258 |
| 176.7 | A | 0.4728 | 2.337067 2.324219 2.328633 -0.001180 0.004964 -0.001915 | 2.337020 2.323959 2.328509 -0.000464 0.004909 -0.002457 |
| 179.8 | A | 0.5178 | 2.336991 2.323578 2.329004 -0.001348 0.004922 -0.002290 | 2.337106 2.324632 2.328122 -0.000327 0.004956 -0.002061 |
| 181.3 | A | 0.5134 | 2.336958 2.324145 2.328437 -0.000988 0.005054 -0.001970 | 2.337167 2.324089 2.328724 -0.000655 0.004844 -0.002412 |
| 183.5 | A | 0.5024 | 2.337015 2.323885 2.329084 -0.000743 0.004669 -0.002646 | 2.337089 2.324379 2.328044 -0.000899 0.005227 -0.001722 |
| 187.6 | A | 0.3939 | 2.337138 2.324001 2.328591 -0.000622 0.004882 -0.002403 | 2.336972 2.324192 2.328532 -0.001028 0.005012 -0.001976 |
| 191.1 | A | 0.2904 | 2.336932 2.324055 2.328618 -0.000983 0.004932 -0.002109 | 2.337161 2.324100 2.328489 -0.000680 0.004980 -0.002271 |
| 191.8 | A | 0.2815 | 2.337097 2.324064 2.328388 -0.000751 0.004980 -0.002189 | 2.336971 2.324101 2.328703 -0.000898 0.004916 -0.002189 |
| 194.6 | A | 0.4717 | 2.337038 2.324140 2.328616 -0.000821 0.004917 -0.002194 | 2.337036 2.324156 2.328570 -0.000817 0.004928 -0.002152 |
| 200.6 | A | 0.4472 | 2.337064 2.324074 2.328569 -0.000792 0.004898 -0.002212 | 2.337107 2.324152 2.328605 -0.000865 0.005010 -0.002187 |
| 203.2 | A | 0.3601 | 2.337047 2.324152 2.328647 -0.000841 0.004857 -0.002243 | 2.337045 2.324038 2.328477 -0.000820 0.005029 -0.002133 |
| 204.5 | A | 0.4106 | 2.337036 2.324014 2.328550 -0.000871 0.004955 -0.002184 | 2.337050 2.324217 2.328607 -0.000783 0.004920 -0.002175 |
| 206.5 | A | 0.3576 | 2.337025 2.324006 2.328449 -0.000712 0.004908 -0.002218 | 2.337093 2.324198 2.328667 -0.000942 0.004989 -0.002143 |
| 207.5 | A | 0.2828 | 2.337041 2.324143 2.328596 -0.000827 0.004934 -0.002157 | 2.337013 2.324036 2.328506 -0.000812 0.004948 -0.002216 |
| 208.7 | A | 0.3466 | 2.336938 2.324194 2.328521 -0.000811 0.004907 -0.002044 | 2.337149 2.324002 2.328586 -0.000859 0.004985 -0.002318 |
| 211.8 | A | 0.3529 | 2.337150 2.324198 2.328606 -0.000848 0.004972 -0.002103 | 2.336925 2.323983 2.328518 -0.000815 0.004898 -0.002266 |
| 213.8 | A | 0.4891 | 2.337147 2.323996 2.328517 -0.000704 0.004893 -0.002361 | 2.337006 2.324257 2.328652 -0.000938 0.005002 -0.002002 |
| 214.5 | A | 0.3579 | 2.336950 2.324014 2.328481 -0.000792 0.004873 -0.002295 | 2.337132 2.324194 2.328661 -0.000860 0.005002 -0.002066 |
| 215.3 | A | 0.4559 | 2.337313 2.324123 2.328616 -0.000834 0.004962 -0.002370 | 2.336829 2.324142 2.328528 -0.000826 0.004921 -0.001985 |
| 217.6 | A | 0.3663 | 2.336881 2.324144 2.328671 -0.000754 0.004788 -0.002223 | 2.337199 2.324067 2.328455 -0.000882 0.005095 -0.002150 |
| 219.8 | A | 0.3480 | 2.336917 2.324018 2.328717 -0.000995 0.004977 -0.002192 | 2.337151 2.324154 2.328402 -0.000662 0.004903 -0.002173 |
| 221.2 | A | 0.4610 | 2.337230 2.324108 2.328327 -0.000821 0.005180 -0.002050 | 2.336877 2.324146 2.328828 -0.000817 0.004706 -0.002327 |
| 222.3 | A | 0.5237 | 2.336599 2.324440 2.328819 -0.000903 0.004786 -0.001913 | 2.337552 2.323844 2.328349 -0.000748 0.005124 -0.002472 |
| 226.8 | A | 0.3790 | 2.337074 2.324175 2.328551 -0.000655 0.004764 -0.002344 | 2.336980 2.324040 2.328534 -0.000988 0.005116 -0.002011 |
| 230.0 | A | 0.4339 | 2.336813 2.323958 2.328920 -0.001047 0.004921 -0.002332 | 2.337269 2.324274 2.328256 -0.000617 0.004938 -0.002029 |
| 234.5 | A | 0.4129 | 2.337145 2.324101 2.328445 -0.000542 0.004762 -0.002307 | 2.336936 2.324138 2.328742 -0.001122 0.005085 -0.002057 |
| 237.7 | A | 0.4026 | 2.336985 2.323979 2.328830 -0.001122 0.005100 -0.002297 | 2.337047 2.324195 2.328279 -0.000535 0.004771 -0.002057 |
| 239.9 | A | 0.2762 | 2.337064 2.323895 2.328615 -0.001113 0.004850 -0.002128 | 2.336996 2.324258 2.328479 -0.000548 0.005032 -0.002241 |
| 243.8 | A | 0.2933 | 2.337058 2.324369 2.328206 -0.000914 0.004998 -0.002173 | 2.336999 2.323816 2.328879 -0.000735 0.004891 -0.002193 |
| 248.4 | A | 0.3709 | 2.337299 2.323880 2.328539 -0.000968 0.004834 -0.001976 | 2.336765 2.324312 2.328577 -0.000688 0.005031 -0.002398 |
| 248.9 | A | 0.3406 | 2.336862 2.324090 2.328786 -0.001083 0.004937 -0.002024 | 2.337191 2.324082 2.328317 -0.000568 0.004939 -0.002335 |
| 249.9 | A | 0.4448 | 2.337141 2.324215 2.328583 -0.000934 0.005013 -0.002136 | 2.337008 2.324134 2.328617 -0.000717 0.004883 -0.002229 |
| 252.1 | A | 0.5030 | 2.337051 2.324794 2.328404 -0.001066 0.004950 -0.001999 | 2.337208 2.323582 2.328813 -0.000579 0.004949 -0.002391 |
| 253.4 | A | 0.3222 | 2.336813 2.324044 2.328637 -0.000754 0.005194 -0.002126 | 2.337239 2.324102 2.328452 -0.000899 0.004689 -0.002232 |
| 255.1 | A | 0.3689 | 2.337094 2.324278 2.328165 -0.000744 0.005149 -0.001699 | 2.337015 2.323997 2.328974 -0.000890 0.004741 -0.002661 |
| 256.6 | A | 0.4383 | 2.337424 2.324284 2.328172 -0.000675 0.004908 -0.002095 | 2.336733 2.324016 2.329085 -0.000986 0.004947 -0.002259 |
| 258.8 | A | 0.3819 | 2.336890 2.323995 2.328895 -0.000311 0.005330 -0.002054 | 2.337207 2.324216 2.328261 -0.001319 0.004555 -0.002307 |
| 262.2 | A | 0.4489 | 2.336711 2.324883 2.328210 -0.000727 0.005321 -0.002544 | 2.337447 2.323404 2.328968 -0.000955 0.004544 -0.001794 |
| 262.7 | A | 0.2997 | 2.337208 2.324319 2.328198 -0.001071 0.005018 -0.002186 | 2.336882 2.323880 2.328948 -0.000559 0.004874 -0.002188 |
| 266.5 | A | 0.3926 | 2.336710 2.324521 2.328467 -0.000882 0.005313 -0.002403 | 2.337376 2.323722 2.328660 -0.000768 0.004571 -0.001953 |
| 268.4 | A | 0.3283 | 2.337048 2.324067 2.328635 -0.001071 0.005043 -0.002323 | 2.337052 2.324140 2.328518 -0.000595 0.004840 -0.002039 |
| 270.4 | A | 0.4186 | 2.337502 2.323613 2.328475 -0.000693 0.004730 -0.001873 | 2.336583 2.324595 2.328675 -0.000948 0.005141 -0.002504 |
| 271.5 | A | 0.4337 | 2.336503 2.324448 2.328672 -0.001100 0.004966 -0.002469 | 2.337618 2.323806 2.328476 -0.000546 0.004912 -0.001902 |
| 273.5 | A | 0.2458 | 2.337233 2.324200 2.328110 -0.001020 0.004526 -0.002152 | 2.336815 2.323925 2.328949 -0.000633 0.005366 -0.002217 |
| 274.4 | A | 0.4015 | 2.337056 2.324622 2.328057 -0.000444 0.004562 -0.002764 | 2.337032 2.323575 2.329100 -0.001205 0.005309 -0.001613 |
| 275.4 | A | 0.3374 | 2.337471 2.324061 2.328130 -0.001095 0.004506 -0.002652 | 2.336586 2.324087 2.328955 -0.000551 0.005390 -0.001719 |
| 277.6 | A | 0.3560 | 2.336449 2.324545 2.328493 -0.001316 0.005170 -0.002681 | 2.337629 2.323638 2.328611 -0.000335 0.004720 -0.001691 |
| 280.5 | A | 0.4474 | 2.337218 2.323664 2.328838 -0.000728 0.004874 -0.002534 | 2.336872 2.324531 2.328274 -0.000918 0.005015 -0.001835 |
| 282.1 | A | 0.3767 | 2.337212 2.324103 2.328337 -0.000679 0.004792 -0.001755 | 2.336852 2.324069 2.328760 -0.000974 0.005100 -0.002620 |
| 286.7 | A | 0.3213 | 2.336926 2.324032 2.328769 -0.000719 0.004903 -0.002471 | 2.337132 2.324138 2.328307 -0.000942 0.005002 -0.001916 |
| 287.3 | A | 0.2884 | 2.337219 2.323982 2.328519 -0.000967 0.005057 -0.002150 | 2.336856 2.324188 2.328582 -0.000684 0.004843 -0.002228 |
| 291.2 | A | 0.3770 | 2.337296 2.324258 2.328218 -0.001038 0.004863 -0.002056 | 2.336834 2.323957 2.328929 -0.000619 0.005032 -0.002320 |
| 293.4 | A | 0.4280 | 2.337005 2.324727 2.328276 -0.000480 0.004914 -0.002173 | 2.337204 2.323547 2.328982 -0.001179 0.004977 -0.002192 |
| 299.0 | A | 0.4376 | 2.337247 2.323903 2.328543 -0.000446 0.004794 -0.002515 | 2.336954 2.324383 2.328708 -0.001218 0.005080 -0.001854 |
| 300.6 | A | 0.3980 | 2.336972 2.323486 2.329299 -0.000934 0.004588 -0.002573 | 2.337170 2.324813 2.327866 -0.000731 0.005294 -0.001784 |
| 302.4 | A | 0.4861 | 2.336914 2.324612 2.328838 -0.000898 0.004768 -0.002007 | 2.337367 2.323775 2.328466 -0.000796 0.005107 -0.002360 |
| 304.5 | A | 0.4286 | 2.337284 2.323712 2.328366 -0.000329 0.005029 -0.002540 | 2.336962 2.324578 2.328881 -0.001348 0.004879 -0.001839 |
| 306.7 | A | 0.5302 | 2.336956 2.323784 2.328914 -0.001277 0.005050 -0.002041 | 2.337303 2.324577 2.328329 -0.000385 0.004862 -0.002349 |
| 307.5 | A | 0.3331 | 2.336956 2.323906 2.328320 -0.001034 0.005131 -0.002202 | 2.337099 2.324229 2.328733 -0.000617 0.004778 -0.002178 |
| 312.2 | A | 0.3836 | 2.337366 2.324553 2.328245 -0.000379 0.005051 -0.002293 | 2.336820 2.323699 2.328935 -0.001283 0.004836 -0.002063 |
| 314.0 | A | 0.5267 | 2.336931 2.323841 2.328950 -0.000445 0.004526 -0.002295 | 2.337344 2.324523 2.328318 -0.001226 0.005391 -0.002097 |
| 314.5 | A | 0.3784 | 2.337208 2.323978 2.328539 -0.000832 0.004965 -0.002154 | 2.336945 2.324258 2.328629 -0.000806 0.004918 -0.002222 |
| 321.9 | A | 0.4814 | 2.337071 2.324382 2.328233 -0.001055 0.005193 -0.002128 | 2.337114 2.323949 2.328967 -0.000589 0.004704 -0.002236 |
| 328.3 | A | 0.2994 | 2.336991 2.324029 2.328431 -0.001104 0.004709 -0.002277 | 2.337074 2.324105 2.328632 -0.000547 0.005187 -0.002100 |
| 331.3 | A | 0.2720 | 2.337112 2.323768 2.328742 -0.001199 0.004863 -0.002005 | 2.336933 2.324371 2.328335 -0.000458 0.005043 -0.002368 |
| 332.3 | A | 0.4173 | 2.337137 2.324170 2.328651 -0.000656 0.004829 -0.002435 | 2.337012 2.323982 2.328425 -0.000989 0.005088 -0.001961 |
| 333.9 | A | 0.3367 | 2.337314 2.324468 2.328818 -0.001096 0.004990 -0.002019 | 2.336755 2.323641 2.328213 -0.000559 0.004925 -0.002366 |
| 336.4 | A | 0.5048 | 2.337228 2.324455 2.328555 -0.001208 0.005087 -0.001934 | 2.336981 2.323765 2.328547 -0.000428 0.004853 -0.002407 |
| 340.2 | A | 0.3521 | 2.337023 2.324118 2.328319 -0.000807 0.004983 -0.002103 | 2.337095 2.324054 2.328771 -0.000834 0.004930 -0.002272 |
| 341.6 | A | 0.3018 | 2.337056 2.324468 2.328020 -0.000909 0.005184 -0.001774 | 2.337036 2.323690 2.329055 -0.000739 0.004716 -0.002603 |
| 349.5 | A | 0.3521 | 2.337387 2.324636 2.328108 -0.000337 0.004938 -0.002092 | 2.336728 2.323560 2.329029 -0.001327 0.004982 -0.002293 |
| 351.3 | A | 0.3493 | 2.336934 2.324079 2.328171 -0.000632 0.004969 -0.002098 | 2.337179 2.324112 2.328969 -0.001045 0.004951 -0.002289 |
| 356.0 | A | 0.4099 | 2.337235 2.324103 2.328914 -0.000627 0.004766 -0.002842 | 2.336901 2.324121 2.328183 -0.001018 0.005129 -0.001550 |
| 359.6 | A | 0.2691 | 2.336796 2.324131 2.328581 -0.000869 0.005139 -0.002115 | 2.337269 2.324006 2.328500 -0.000790 0.004757 -0.002260 |
| 361.4 | A | 0.4197 | 2.337267 2.324524 2.328831 -0.001206 0.004950 -0.002178 | 2.336855 2.323656 2.328262 -0.000459 0.004948 -0.002213 |
| 365.8 | A | 0.3648 | 2.337584 2.324533 2.329066 -0.000629 0.004948 -0.002216 | 2.336576 2.323610 2.328016 -0.001040 0.004986 -0.002174 |
| 367.0 | A | 0.3460 | 2.337132 2.324168 2.328567 -0.000778 0.004858 -0.002165 | 2.336924 2.323932 2.328482 -0.000880 0.005044 -0.002212 |
| 374.4 | A | 0.3947 | 2.336876 2.324085 2.328255 -0.000575 0.004907 -0.002243 | 2.337185 2.324116 2.328896 -0.001111 0.005014 -0.002157 |
| 378.7 | A | 0.3777 | 2.337001 2.324079 2.328487 -0.000738 0.004959 -0.002213 | 2.336951 2.323986 2.328487 -0.000929 0.004922 -0.002160 |
| 381.3 | A | 0.4410 | 2.336953 2.324149 2.328543 -0.000814 0.005011 -0.002088 | 2.336985 2.323916 2.328463 -0.000827 0.004884 -0.002281 |
| 383.8 | A | 0.4566 | 2.336899 2.324025 2.328355 -0.000761 0.004989 -0.002069 | 2.337092 2.324033 2.328639 -0.000890 0.004878 -0.002266 |
| 386.1 | A | 0.4332 | 2.336914 2.323894 2.328246 -0.000840 0.004898 -0.002128 | 2.337030 2.324172 2.328711 -0.000841 0.004984 -0.002287 |
| 390.2 | A | 0.3403 | 2.336960 2.323891 2.328610 -0.000779 0.004934 -0.002066 | 2.336995 2.324130 2.328374 -0.000860 0.004973 -0.002288 |
| 397.1 | A | 0.3563 | 2.336961 2.324041 2.328367 -0.000923 0.004956 -0.002268 | 2.337132 2.324091 2.328669 -0.000743 0.004949 -0.002104 |
| 400.8 | A | 0.3681 | 2.337285 2.324554 2.329139 -0.000759 0.004844 -0.002008 | 2.336830 2.323585 2.327932 -0.000913 0.005057 -0.002371 |
| 401.3 | A | 0.5268 | 2.337198 2.323798 2.328463 -0.000817 0.004875 -0.002042 | 2.337051 2.324411 2.328705 -0.000841 0.004982 -0.002318 |
| 404.8 | A | 0.3834 | 2.337264 2.324581 2.328789 -0.000830 0.004789 -0.002260 | 2.336780 2.323534 2.328242 -0.000828 0.005094 -0.002129 |
| 407.2 | A | 0.3971 | 2.337025 2.324682 2.328976 -0.000885 0.005044 -0.002323 | 2.336963 2.323429 2.328056 -0.000776 0.004866 -0.002056 |
| 414.4 | A | 0.3784 | 2.337405 2.324303 2.329076 -0.000683 0.004937 -0.001999 | 2.336703 2.323842 2.327998 -0.000964 0.004953 -0.002385 |
| 419.9 | A | 0.4045 | 2.337221 2.324055 2.328351 -0.000861 0.004834 -0.002210 | 2.336865 2.324142 2.328779 -0.000790 0.005071 -0.002158 |
| 421.9 | A | 0.3445 | 2.337690 2.324834 2.329235 -0.000829 0.004955 -0.002222 | 2.336460 2.323350 2.327891 -0.000821 0.004959 -0.002143 |
| 424.0 | A | 0.4343 | 2.338173 2.325433 2.329808 -0.000865 0.004874 -0.002196 | 2.336113 2.322838 2.327424 -0.000782 0.005053 -0.002170 |
| 427.0 | A | 0.3048 | 2.337526 2.324657 2.329094 -0.000868 0.004814 -0.002175 | 2.336628 2.323520 2.328024 -0.000780 0.005107 -0.002212 |
| 428.0 | A | 0.2748 | 2.337755 2.324812 2.329270 -0.000817 0.004935 -0.002182 | 2.336381 2.323379 2.327850 -0.000842 0.004977 -0.002196 |
| 428.8 | A | 0.4352 | 2.336349 2.323336 2.327702 -0.000873 0.005041 -0.002274 | 2.337955 2.325010 2.329531 -0.000780 0.004877 -0.002100 |
| 437.3 | A | 0.4259 | 2.335664 2.322717 2.327075 -0.000817 0.004818 -0.002173 | 2.338686 2.325667 2.330204 -0.000828 0.005102 -0.002221 |
| 439.0 | A | 0.4533 | 2.337179 2.324092 2.328605 -0.000787 0.004915 -0.002161 | 2.337151 2.324246 2.328667 -0.000865 0.005011 -0.002221 |
| 442.4 | A | 0.3174 | 2.336998 2.324070 2.328559 -0.000796 0.004988 -0.002171 | 2.337223 2.324214 2.328645 -0.000866 0.004923 -0.002214 |
| 444.7 | A | 0.3918 | 2.341705 2.328076 2.332650 -0.000847 0.005137 -0.002283 | 2.332663 2.320326 2.324699 -0.000810 0.004784 -0.002102 |
| 446.9 | A | 0.3387 | 2.334589 2.322002 2.326392 -0.000783 0.004807 -0.002143 | 2.339640 2.326299 2.330825 -0.000868 0.005110 -0.002225 |
| 450.8 | A | 0.4357 | 2.335961 2.323132 2.327819 -0.000759 0.004913 -0.002063 | 2.338382 2.325233 2.329541 -0.000902 0.004990 -0.002330 |
| 452.9 | A | 0.4060 | 2.335800 2.323083 2.327379 -0.000858 0.004674 -0.002117 | 2.338414 2.325199 2.329922 -0.000843 0.005237 -0.002271 |
| 455.9 | A | 0.4938 | 2.336985 2.324230 2.328689 -0.000953 0.005111 -0.002330 | 2.337355 2.324086 2.328846 -0.000710 0.004825 -0.002056 |
| 464.8 | A | 0.4194 | 2.337597 2.324540 2.329193 -0.000846 0.005127 -0.002218 | 2.336647 2.323704 2.328103 -0.000823 0.004777 -0.002165 |
| 467.0 | A | 0.4083 | 2.337947 2.324741 2.329273 -0.000829 0.005020 -0.002213 | 2.336210 2.323450 2.327882 -0.000808 0.004914 -0.002182 |
| 475.6 | A | 0.4472 | 2.337433 2.324451 2.328877 -0.000839 0.005008 -0.002208 | 2.336874 2.324028 2.328384 -0.000824 0.004929 -0.002154 |
| 481.3 | A | 0.5139 | 2.336151 2.323355 2.327882 -0.000775 0.004849 -0.002104 | 2.338392 2.324948 2.329506 -0.000872 0.005155 -0.002293 |

So the Raman tensors, in Å²/√amu, are as follows, with one for each partner of a degenerate mode.

| cm⁻¹ | Symmetry | xx | yy | zz | yz | xz | xy |
| --- | --- | --- | --- | --- | --- | --- | --- |
| 54.3 | A | 0.000 | 0.002 | 0.001 | 0.000 | 0.003 | 0.001 |
| 55.2 | A | -0.003 | 0.000 | 0.001 | 0.000 | 0.001 | 0.001 |
| 57.2 | A | 0.005 | -0.002 | 0.002 | 0.000 | 0.002 | 0.000 |
| 57.4 | A | 0.000 | 0.000 | 0.000 | 0.000 | 0.000 | 0.000 |
| 58.9 | A | -0.003 | -0.001 | 0.000 | 0.000 | -0.001 | 0.000 |
| 59.9 | A | 0.000 | -0.001 | -0.002 | 0.001 | -0.002 | 0.000 |
| 60.7 | A | 0.002 | 0.000 | 0.002 | -0.003 | 0.003 | 0.000 |
| 63.8 | A | -0.014 | 0.007 | 0.001 | 0.004 | -0.012 | 0.007 |
| 63.9 | A | 0.008 | -0.003 | 0.001 | -0.003 | 0.009 | -0.004 |
| 65.7 | A | -0.001 | 0.004 | -0.002 | 0.000 | 0.001 | -0.003 |
| 66.0 | A | -0.007 | -0.004 | 0.004 | -0.001 | -0.001 | 0.003 |
| 66.9 | A | -0.008 | 0.002 | 0.002 | 0.004 | -0.005 | 0.007 |
| 68.9 | A | 0.003 | 0.000 | -0.002 | 0.003 | 0.000 | -0.003 |
| 70.1 | A | 0.021 | -0.009 | -0.005 | -0.003 | 0.013 | -0.006 |
| 72.1 | A | 0.006 | -0.002 | -0.005 | 0.001 | 0.001 | -0.003 |
| 72.7 | A | 0.000 | -0.004 | 0.005 | -0.002 | -0.001 | -0.005 |
| 73.4 | A | 0.001 | 0.002 | 0.001 | 0.005 | -0.003 | -0.004 |
| 73.9 | A | -0.068 | 0.072 | 0.056 | 0.014 | -0.062 | 0.033 |
| 74.5 | A | 0.012 | -0.014 | -0.006 | -0.001 | 0.009 | -0.006 |
| 75.3 | A | 0.004 | 0.010 | 0.003 | 0.000 | -0.005 | 0.000 |
| 76.1 | A | 0.002 | -0.018 | 0.001 | 0.000 | 0.010 | -0.002 |
| 77.8 | A | -0.001 | -0.003 | 0.002 | -0.006 | 0.000 | 0.003 |
| 78.0 | A | -0.005 | -0.002 | 0.004 | 0.003 | -0.002 | 0.002 |
| 79.5 | A | 0.001 | -0.006 | 0.003 | -0.002 | -0.005 | -0.002 |
| 80.0 | A | -0.009 | 0.001 | 0.007 | 0.012 | 0.010 | 0.000 |
| 80.9 | A | -0.055 | 0.109 | -0.052 | -0.004 | 0.048 | -0.042 |
| 81.0 | A | 0.042 | 0.031 | -0.074 | -0.078 | -0.050 | 0.006 |
| 84.6 | A | 0.000 | 0.010 | -0.010 | 0.001 | 0.005 | -0.002 |
| 84.9 | A | -0.002 | 0.001 | 0.002 | 0.000 | -0.001 | -0.002 |
| 86.2 | A | -0.003 | 0.004 | 0.004 | 0.002 | -0.004 | 0.002 |
| 88.3 | A | -0.010 | 0.005 | 0.002 | 0.006 | 0.001 | -0.001 |
| 89.9 | A | 0.010 | -0.006 | -0.004 | 0.001 | 0.011 | -0.006 |
| 90.1 | A | 0.004 | -0.005 | 0.001 | 0.001 | 0.012 | -0.005 |
| 92.5 | A | -0.010 | 0.007 | 0.005 | 0.002 | -0.002 | 0.002 |
| 97.1 | A | 0.004 | -0.003 | -0.001 | 0.000 | -0.003 | -0.006 |
| 98.7 | A | -0.009 | -0.007 | -0.006 | -0.003 | -0.001 | -0.008 |
| 100.0 | A | 0.001 | -0.001 | -0.001 | 0.001 | 0.000 | -0.003 |
| 109.5 | A | 0.009 | -0.002 | -0.008 | 0.004 | -0.004 | 0.001 |
| 111.3 | A | -0.004 | 0.003 | -0.001 | -0.007 | -0.003 | -0.003 |
| 112.4 | A | -0.001 | -0.002 | 0.004 | -0.003 | -0.004 | -0.001 |
| 114.2 | A | 0.008 | 0.000 | -0.009 | 0.009 | 0.000 | 0.004 |
| 114.4 | A | 0.005 | 0.005 | -0.007 | 0.006 | 0.003 | 0.004 |
| 115.6 | A | 0.001 | 0.001 | -0.004 | 0.001 | -0.006 | -0.006 |
| 116.7 | A | 0.000 | -0.003 | 0.005 | -0.003 | -0.003 | 0.003 |
| 118.0 | A | -0.004 | 0.000 | -0.003 | -0.004 | -0.001 | -0.005 |
| 118.0 | A | 0.000 | 0.005 | 0.000 | -0.002 | 0.002 | -0.001 |
| 119.1 | A | 0.003 | 0.001 | -0.002 | 0.000 | -0.001 | 0.005 |
| 120.2 | A | -0.004 | -0.012 | 0.006 | -0.002 | -0.008 | -0.016 |
| 121.6 | A | 0.002 | -0.001 | -0.004 | 0.007 | -0.001 | 0.000 |
| 123.6 | A | 0.004 | 0.002 | -0.004 | -0.001 | -0.002 | 0.001 |
| 134.2 | A | -0.001 | 0.007 | -0.003 | 0.004 | 0.006 | 0.003 |
| 139.8 | A | -0.010 | -0.006 | -0.003 | -0.001 | -0.005 | -0.008 |
| 141.7 | A | -0.013 | -0.018 | 0.001 | -0.004 | -0.002 | -0.013 |
| 142.0 | A | 0.008 | 0.012 | -0.004 | 0.000 | 0.003 | 0.010 |
| 143.3 | A | 0.004 | 0.013 | -0.006 | -0.001 | 0.006 | 0.009 |
| 144.6 | A | -0.003 | -0.007 | 0.002 | -0.008 | -0.001 | 0.000 |
| 146.3 | A | 0.005 | 0.007 | -0.016 | -0.002 | 0.002 | 0.012 |
| 148.9 | A | -0.001 | 0.002 | -0.001 | -0.003 | -0.001 | 0.002 |
| 155.9 | A | -0.004 | 0.025 | 0.013 | -0.001 | -0.007 | 0.014 |
| 158.1 | A | 0.007 | -0.010 | -0.003 | 0.001 | -0.006 | -0.010 |
| 159.8 | A | -0.001 | 0.027 | -0.017 | 0.012 | -0.015 | 0.001 |
| 160.9 | A | 0.003 | -0.015 | 0.009 | 0.020 | -0.010 | 0.005 |
| 162.0 | A | -0.011 | 0.009 | -0.006 | 0.005 | 0.006 | -0.017 |
| 162.6 | A | -0.008 | -0.015 | -0.012 | 0.003 | 0.001 | -0.012 |
| 163.7 | A | 0.006 | 0.033 | -0.006 | 0.011 | 0.012 | 0.015 |
| 165.5 | A | 0.003 | -0.009 | -0.009 | 0.015 | 0.011 | -0.006 |
| 167.6 | A | 0.008 | -0.030 | -0.010 | -0.006 | 0.005 | -0.015 |
| 170.5 | A | 0.001 | -0.004 | -0.019 | -0.003 | 0.020 | 0.005 |
| 171.2 | A | -0.001 | 0.017 | -0.005 | 0.022 | -0.010 | 0.014 |
| 173.2 | A | -0.002 | 0.027 | -0.055 | 0.024 | 0.020 | 0.010 |
| 175.3 | A | -0.001 | 0.000 | -0.016 | -0.046 | 0.022 | 0.017 |
| 176.7 | A | 0.004 | 0.021 | 0.010 | -0.057 | 0.004 | 0.043 |
| 179.8 | A | -0.008 | -0.077 | 0.065 | -0.075 | -0.002 | -0.017 |
| 181.3 | A | -0.015 | 0.004 | -0.021 | -0.025 | 0.016 | 0.033 |
| 183.5 | A | -0.006 | -0.037 | 0.079 | 0.012 | -0.042 | -0.070 |
| 187.6 | A | 0.016 | -0.018 | 0.006 | 0.039 | -0.013 | -0.041 |
| 191.1 | A | -0.030 | -0.006 | 0.017 | -0.040 | -0.006 | 0.021 |
| 191.8 | A | 0.017 | -0.005 | -0.042 | 0.020 | 0.009 | 0.000 |
| 194.6 | A | 0.000 | -0.001 | 0.004 | 0.000 | -0.001 | -0.003 |
| 200.6 | A | -0.004 | -0.007 | -0.003 | 0.006 | -0.010 | -0.002 |
| 203.2 | A | 0.000 | 0.012 | 0.018 | -0.002 | -0.018 | -0.012 |
| 204.5 | A | -0.001 | -0.019 | -0.005 | -0.008 | 0.003 | -0.001 |
| 206.5 | A | -0.007 | -0.020 | -0.023 | 0.024 | -0.009 | -0.008 |
| 207.5 | A | 0.004 | 0.014 | 0.012 | -0.002 | -0.002 | 0.008 |
| 208.7 | A | -0.023 | 0.021 | -0.007 | 0.005 | -0.009 | 0.030 |
| 211.8 | A | 0.024 | 0.023 | 0.009 | -0.004 | 0.008 | 0.018 |
| 213.8 | A | 0.011 | -0.020 | -0.010 | 0.018 | -0.008 | -0.028 |
| 214.5 | A | -0.019 | -0.019 | -0.019 | 0.007 | -0.014 | -0.024 |
| 215.3 | A | 0.040 | -0.002 | 0.007 | -0.001 | 0.003 | -0.032 |
| 217.6 | A | -0.033 | 0.008 | 0.022 | 0.013 | -0.032 | -0.008 |
| 219.8 | A | -0.026 | -0.015 | 0.034 | -0.036 | 0.008 | -0.002 |
| 221.2 | A | 0.029 | -0.003 | -0.041 | 0.000 | 0.039 | 0.023 |
| 222.3 | A | -0.069 | 0.043 | 0.034 | -0.011 | -0.024 | 0.041 |
| 226.8 | A | 0.009 | 0.014 | 0.002 | 0.033 | -0.035 | -0.033 |
| 230.0 | A | -0.040 | -0.028 | 0.058 | -0.038 | -0.001 | -0.026 |
| 234.5 | A | 0.019 | -0.003 | -0.027 | 0.053 | -0.030 | -0.023 |
| 237.7 | A | -0.006 | -0.020 | 0.052 | -0.055 | 0.031 | -0.023 |
| 239.9 | A | 0.009 | -0.050 | 0.019 | -0.078 | -0.025 | 0.016 |
| 243.8 | A | 0.008 | 0.072 | -0.087 | -0.023 | 0.014 | 0.003 |
| 248.4 | A | 0.055 | -0.044 | -0.004 | -0.029 | -0.020 | 0.043 |
| 248.9 | A | -0.037 | 0.001 | 0.052 | -0.057 | 0.000 | 0.035 |
| 249.9 | A | 0.011 | 0.007 | -0.003 | -0.019 | 0.011 | 0.008 |
| 252.1 | A | -0.012 | 0.091 | -0.031 | -0.037 | 0.000 | 0.030 |
| 253.4 | A | -0.050 | -0.007 | 0.022 | 0.017 | 0.059 | 0.012 |
| 255.1 | A | 0.008 | 0.029 | -0.083 | 0.015 | 0.042 | 0.099 |
| 256.6 | A | 0.060 | 0.023 | -0.079 | 0.027 | -0.003 | 0.014 |
| 258.8 | A | -0.032 | -0.022 | 0.063 | 0.100 | 0.077 | 0.025 |
| 262.2 | A | -0.062 | 0.125 | -0.064 | 0.019 | 0.066 | -0.063 |
| 262.7 | A | 0.041 | 0.056 | -0.095 | -0.065 | 0.018 | 0.000 |
| 266.5 | A | -0.064 | 0.077 | -0.019 | -0.011 | 0.072 | -0.043 |
| 268.4 | A | 0.000 | -0.008 | 0.014 | -0.055 | 0.023 | -0.033 |
| 270.4 | A | 0.083 | -0.089 | -0.018 | 0.023 | -0.037 | 0.057 |
| 271.5 | A | -0.098 | 0.056 | 0.017 | -0.048 | 0.005 | -0.050 |
| 273.5 | A | 0.065 | 0.042 | -0.130 | -0.060 | -0.130 | 0.010 |
| 274.4 | A | 0.002 | 0.099 | -0.099 | 0.072 | -0.071 | -0.109 |
| 275.4 | A | 0.100 | -0.003 | -0.093 | -0.061 | -0.099 | -0.105 |
| 277.6 | A | -0.126 | 0.097 | -0.013 | -0.105 | 0.048 | -0.106 |
| 280.5 | A | 0.029 | -0.074 | 0.048 | 0.016 | -0.012 | -0.059 |
| 282.1 | A | 0.036 | 0.003 | -0.043 | 0.030 | -0.031 | 0.087 |
| 286.7 | A | -0.024 | -0.013 | 0.055 | 0.026 | -0.012 | -0.066 |
| 287.3 | A | 0.048 | -0.027 | -0.008 | -0.037 | 0.028 | 0.010 |
| 291.2 | A | 0.046 | 0.030 | -0.072 | -0.042 | -0.017 | 0.027 |
| 293.4 | A | -0.018 | 0.105 | -0.063 | 0.062 | -0.006 | 0.002 |
| 299.0 | A | 0.025 | -0.042 | -0.014 | 0.067 | -0.025 | -0.057 |
| 300.6 | A | -0.019 | -0.127 | 0.137 | -0.019 | -0.067 | -0.075 |
| 302.4 | A | -0.035 | 0.065 | 0.029 | -0.008 | -0.026 | 0.028 |
| 304.5 | A | 0.029 | -0.077 | -0.046 | 0.090 | 0.013 | -0.062 |
| 306.7 | A | -0.025 | -0.057 | 0.042 | -0.064 | 0.013 | 0.022 |
| 307.5 | A | -0.016 | -0.037 | -0.047 | -0.048 | 0.040 | -0.003 |
| 312.2 | A | 0.054 | 0.084 | -0.068 | 0.089 | 0.021 | -0.023 |
| 314.0 | A | -0.030 | -0.049 | 0.046 | 0.056 | -0.062 | -0.014 |
| 314.5 | A | 0.026 | -0.028 | -0.009 | -0.003 | 0.005 | 0.007 |
| 321.9 | A | -0.003 | 0.034 | -0.058 | -0.037 | 0.039 | 0.009 |
| 328.3 | A | -0.011 | -0.010 | -0.025 | -0.071 | -0.061 | -0.022 |
| 331.3 | A | 0.025 | -0.084 | 0.057 | -0.103 | -0.025 | 0.051 |
| 332.3 | A | 0.011 | 0.017 | 0.021 | 0.030 | -0.024 | -0.043 |
| 333.9 | A | 0.063 | 0.093 | 0.068 | -0.061 | 0.007 | 0.039 |
| 336.4 | A | 0.019 | 0.052 | 0.001 | -0.059 | 0.018 | 0.036 |
| 340.2 | A | -0.008 | 0.007 | -0.049 | 0.003 | 0.006 | 0.018 |
| 341.6 | A | 0.003 | 0.098 | -0.130 | -0.021 | 0.059 | 0.104 |
| 349.5 | A | 0.071 | 0.116 | -0.099 | 0.107 | -0.005 | 0.022 |
| 351.3 | A | -0.027 | -0.004 | -0.087 | 0.045 | 0.002 | 0.021 |
| 356.0 | A | 0.031 | -0.002 | 0.068 | 0.036 | -0.034 | -0.120 |
| 359.6 | A | -0.067 | 0.018 | 0.011 | -0.011 | 0.054 | 0.020 |
| 361.4 | A | 0.037 | 0.078 | 0.051 | -0.068 | 0.000 | 0.003 |
| 365.8 | A | 0.105 | 0.096 | 0.109 | 0.043 | -0.004 | -0.004 |
| 367.0 | A | 0.023 | 0.026 | 0.009 | 0.011 | -0.020 | 0.005 |
| 374.4 | A | -0.030 | -0.003 | -0.062 | 0.052 | -0.010 | -0.008 |
| 378.7 | A | 0.005 | 0.009 | 0.000 | 0.019 | 0.004 | -0.005 |
| 381.3 | A | -0.003 | 0.020 | 0.007 | 0.001 | 0.011 | 0.017 |
| 383.8 | A | -0.016 | -0.001 | -0.024 | 0.011 | 0.009 | 0.016 |
| 386.1 | A | -0.010 | -0.024 | -0.041 | 0.000 | -0.008 | 0.014 |
| 390.2 | A | -0.004 | -0.027 | 0.026 | 0.009 | -0.004 | 0.025 |
| 397.1 | A | -0.018 | -0.005 | -0.032 | -0.019 | 0.001 | -0.017 |
| 400.8 | A | 0.047 | 0.100 | 0.124 | 0.016 | -0.022 | 0.037 |
| 401.3 | A | 0.011 | -0.044 | -0.017 | 0.002 | -0.008 | 0.020 |
| 404.8 | A | 0.048 | 0.104 | 0.054 | 0.000 | -0.030 | -0.013 |
| 407.2 | A | 0.006 | 0.120 | 0.088 | -0.010 | 0.017 | -0.026 |
| 414.4 | A | 0.070 | 0.046 | 0.108 | 0.028 | -0.002 | 0.039 |
| 419.9 | A | 0.033 | -0.008 | -0.040 | -0.007 | -0.022 | -0.005 |
| 421.9 | A | 0.135 | 0.163 | 0.148 | -0.001 | 0.000 | -0.009 |
| 424.0 | A | 0.180 | 0.227 | 0.208 | -0.007 | -0.016 | -0.002 |
| 427.0 | A | 0.112 | 0.142 | 0.133 | -0.011 | -0.037 | 0.005 |
| 428.0 | A | 0.190 | 0.198 | 0.196 | 0.003 | -0.006 | 0.002 |
| 428.8 | A | -0.140 | -0.146 | -0.159 | -0.008 | 0.014 | -0.015 |
| 437.3 | A | -0.269 | -0.263 | -0.279 | 0.001 | -0.025 | 0.004 |
| 439.0 | A | 0.002 | -0.013 | -0.005 | 0.007 | -0.008 | 0.005 |
| 442.4 | A | -0.027 | -0.017 | -0.010 | 0.008 | 0.008 | 0.005 |
| 444.7 | A | 0.876 | 0.751 | 0.770 | -0.004 | 0.034 | -0.018 |
| 446.9 | A | -0.566 | -0.481 | -0.497 | 0.009 | -0.034 | 0.009 |
| 450.8 | A | -0.211 | -0.183 | -0.150 | 0.012 | -0.007 | 0.023 |
| 452.9 | A | -0.244 | -0.198 | -0.238 | -0.001 | -0.053 | 0.014 |
| 455.9 | A | -0.028 | 0.011 | -0.012 | -0.019 | 0.022 | -0.021 |
| 464.8 | A | 0.086 | 0.076 | 0.099 | -0.002 | 0.032 | -0.005 |
| 467.0 | A | 0.161 | 0.120 | 0.129 | -0.002 | 0.010 | -0.003 |
| 475.6 | A | 0.047 | 0.036 | 0.042 | -0.001 | 0.007 | -0.005 |
| 481.3 | A | -0.165 | -0.118 | -0.120 | 0.007 | -0.023 | 0.014 |

#### The lines of a powder

A powder sees only a tensor's mean a and its anisotropy γ, summed in squares over any partners. The activity, here for each primitive cell, is 45a² + 7γ², and the depolarisation ratio is 3γ²/(45a² + 4γ²), which is 0.75 unless the mode keeps the whole symmetry. For the strongest line, at 445 cm⁻¹ (A), a² = 0.6382 and γ² = 0.0181 Å⁴/amu, so 45a² + 7γ² = 28.84. A line's area is the activity times (ν₀ − ν)⁴ (n + 1)/ν, where ν₀ is the laser's 18,797 cm⁻¹ and n is the mode's occupation, here 0.134 at 300 K. These modes include polar ones. Light that is sent straight back makes a wave along its own path, whose field mixes those modes and moves some of their scattering to other frequencies. So the waves were found for 300 directions, and each one's scattering was shared among the modes that it is made of, with a weight of 1/(1 + (Δ/15 cm⁻¹)⁴) for its distance Δ from each. That usually lowers a polar line's activity, and mixing can raise it. The depolarisation ratios are those of the plain tensors. For this line the activity that is seen becomes 27.32. As the share of the light that is sent straight back, this line's is 4.84 × 10⁻⁹ per cm and steradian.

| cm⁻¹ | Symmetry | a² | γ² | Activity (Å⁴/amu) | Activity seen | Depolarisation | Area (strongest = 100) | Kinetic energy and motion |
| --- | --- | --- | --- | --- | --- | --- | --- | --- |
| 54.3 | A | 0 | 0 | 0.0003 | 0.0003 | 0.51 | 0.0 | Cs 84% |
| 55.2 | A | 0 | 0 | 0.0002 | 0.0002 | 0.68 | 0.0 | Cs 90% |
| 57.2 | A | 0 | 0.0001 | 0.0005 | 0.0005 | 0.48 | 0.1 | Cs 99% |
| 57.4 | A | 0 | 0 | 0 | 0 | 0.35 | 0.0 | Cs 57%, F 20% |
| 58.9 | A | 0 | 0 | 0.0001 | 0.0001 | 0.21 | 0.0 | Cs 74% |
| 59.9 | A | 0 | 0 | 0.0002 | 0.0002 | 0.44 | 0.0 | Cs 75% |
| 60.7 | A | 0 | 0.0001 | 0.0005 | 0.0005 | 0.54 | 0.1 | Cs 77% |
| 63.8 | A | 0 | 0.0010 | 0.0073 | 0.0073 | 0.72 | 0.7 | Cs 93% |
| 63.9 | A | 0 | 0.0004 | 0.0029 | 0.0030 | 0.64 | 0.3 | Cs 94% |
| 65.7 | A | 0 | 0.0001 | 0.0004 | 0.0004 | 0.72 | 0.0 | Cs 97% |
| 66.0 | A | 0 | 0.0001 | 0.0011 | 0.0011 | 0.53 | 0.1 | Cs 97% |
| 66.9 | A | 0 | 0.0004 | 0.0027 | 0.0026 | 0.71 | 0.2 | Cs 97% |
| 68.9 | A | 0 | 0.0001 | 0.0005 | 0.0005 | 0.74 | 0.0 | Cs 97% |
| 70.1 | A | 0 | 0.0015 | 0.0104 | 0.0121 | 0.73 | 0.9 | Cs 93% |
| 72.1 | A | 0 | 0.0001 | 0.0009 | 0.0009 | 0.73 | 0.1 | Cs 79% |
| 72.7 | A | 0 | 0.0002 | 0.0011 | 0.0012 | 0.73 | 0.1 | Cs 80% |
| 73.4 | A | 0 | 0.0001 | 0.0010 | 0.0012 | 0.68 | 0.1 | Cs 82% |
| 73.9 | A | 0.0004 | 0.0332 | 0.250 | 0.249 | 0.66 | 17.5 | Cs 99% |
| 74.5 | A | 0 | 0.0009 | 0.0065 | 0.0065 | 0.70 | 0.5 | Cs 86% |
| 75.3 | A | 0 | 0.0001 | 0.0024 | 0.0024 | 0.20 | 0.2 | Cs 87% |
| 76.1 | A | 0 | 0.0007 | 0.0062 | 0.0062 | 0.52 | 0.4 | Cs 87% |
| 77.8 | A | 0 | 0.0002 | 0.0011 | 0.0011 | 0.74 | 0.1 | Cs 89% |
| 78.0 | A | 0 | 0.0001 | 0.0008 | 0.0008 | 0.66 | 0.1 | Cs 85% |
| 79.5 | A | 0 | 0.0002 | 0.0012 | 0.0012 | 0.74 | 0.1 | Cs 88% |
| 80.0 | A | 0 | 0.0010 | 0.0067 | 0.0068 | 0.75 | 0.4 | Cs 88% |
| 80.9 | A | 0 | 0.0386 | 0.270 | 0.270 | 0.75 | 16.1 | Cs 97% |
| 81.0 | A | 0 | 0.0378 | 0.265 | 0.265 | 0.75 | 15.8 | Cs 97% |
| 84.6 | A | 0 | 0.0004 | 0.0028 | 0.0027 | 0.75 | 0.1 | Cs 88% |
| 84.9 | A | 0 | 0 | 0.0002 | 0.0003 | 0.71 | 0.0 | Cs 92% |
| 86.2 | A | 0 | 0.0001 | 0.0009 | 0.0008 | 0.59 | 0.0 | Cs 96% |
| 88.3 | A | 0 | 0.0003 | 0.0023 | 0.0023 | 0.72 | 0.1 | Cs 61%, F 17%, Zn 15% |
| 89.9 | A | 0 | 0.0007 | 0.0049 | 0.0036 | 0.75 | 0.2 | Cs 65%, F 18% |
| 90.1 | A | 0 | 0.0006 | 0.0042 | 0.0032 | 0.75 | 0.2 | Cs 76% |
| 92.5 | A | 0 | 0.0003 | 0.0022 | 0.0027 | 0.74 | 0.1 | Cs 46%, F 29% |
| 97.1 | A | 0 | 0.0002 | 0.0011 | 0.0012 | 0.75 | 0.1 | Cs 48%, F 24%, Zn 16% |
| 98.7 | A | 0.0001 | 0.0003 | 0.0041 | 0.0040 | 0.23 | 0.2 | Cs 96% |
| 100.0 | A | 0 | 0 | 0.0002 | 0.0002 | 0.75 | 0.0 | F 36%, Cs 31%, Ni 17% |
| 109.5 | A | 0 | 0.0003 | 0.0021 | 0.0022 | 0.75 | 0.1 | Zn 41%, F 35%, Cs 21% |
| 111.3 | A | 0 | 0.0002 | 0.0016 | 0.0018 | 0.74 | 0.1 | Zn 38%, F 33%, Cs 23% |
| 112.4 | A | 0 | 0.0001 | 0.0007 | 0.0010 | 0.74 | 0.0 | Cs 35%, F 29%, Zn 22% |
| 114.2 | A | 0 | 0.0005 | 0.0036 | 0.0030 | 0.75 | 0.1 | F 35%, Cs 31%, Ni 27% |
| 114.4 | A | 0 | 0.0003 | 0.0022 | 0.0020 | 0.73 | 0.1 | F 37%, Cs 29%, Ni 27% |
| 115.6 | A | 0 | 0.0002 | 0.0017 | 0.0023 | 0.74 | 0.1 | F 35%, Cs 31%, Ni 28% |
| 116.7 | A | 0 | 0.0001 | 0.0009 | 0.0013 | 0.71 | 0.0 | F 36%, Ni 29%, Cs 26% |
| 118.0 | A | 0 | 0.0001 | 0.0012 | 0.0011 | 0.49 | 0.0 | F 43%, Ni 34% |
| 118.0 | A | 0 | 0 | 0.0004 | 0.0011 | 0.45 | 0.0 | F 37%, Cs 29%, Ni 18% |
| 119.1 | A | 0 | 0.0001 | 0.0007 | 0.0008 | 0.71 | 0.0 | F 47%, Zn 28% |
| 120.2 | A | 0 | 0.0012 | 0.0088 | 0.0075 | 0.68 | 0.2 | F 42%, Zn 25%, Ni 17% |
| 121.6 | A | 0 | 0.0002 | 0.0012 | 0.0017 | 0.72 | 0.0 | F 41%, Ni 37% |
| 123.6 | A | 0 | 0.0001 | 0.0005 | 0.0013 | 0.73 | 0.0 | F 47%, Zn 25%, Cs 18% |
| 134.2 | A | 0 | 0.0003 | 0.0021 | 0.0023 | 0.70 | 0.1 | F 48%, Zn 37% |
| 139.8 | A | 0 | 0.0003 | 0.0036 | 0.0049 | 0.32 | 0.1 | F 69% |
| 141.7 | A | 0.0001 | 0.0008 | 0.0102 | 0.0071 | 0.32 | 0.2 | F 63%, Zn 24% |
| 142.0 | A | 0 | 0.0005 | 0.0049 | 0.0057 | 0.47 | 0.1 | F 88% |
| 143.3 | A | 0 | 0.0006 | 0.0051 | 0.0051 | 0.61 | 0.1 | F 90% |
| 144.6 | A | 0 | 0.0002 | 0.0020 | 0.0020 | 0.56 | 0.0 | F 91% |
| 146.3 | A | 0 | 0.0010 | 0.0068 | 0.0067 | 0.74 | 0.1 | F 84% |
| 148.9 | A | 0 | 0 | 0.0003 | 0.0004 | 0.74 | 0.0 | F 97% |
| 155.9 | A | 0.0001 | 0.0014 | 0.0159 | 0.0159 | 0.36 | 0.3 | F 82% |
| 158.1 | A | 0 | 0.0006 | 0.0046 | 0.0048 | 0.70 | 0.1 | F 70% |
| 159.8 | A | 0 | 0.0026 | 0.0188 | 0.0195 | 0.73 | 0.3 | F 74% |
| 160.9 | A | 0 | 0.0021 | 0.0148 | 0.0131 | 0.75 | 0.2 | F 76%, Zn 15% |
| 162.0 | A | 0 | 0.0014 | 0.0100 | 0.0102 | 0.71 | 0.2 | F 71%, Zn 22% |
| 162.6 | A | 0.0001 | 0.0005 | 0.0093 | 0.0119 | 0.19 | 0.2 | F 77% |
| 163.7 | A | 0.0001 | 0.0027 | 0.0239 | 0.0206 | 0.50 | 0.4 | F 81% |
| 165.5 | A | 0 | 0.0013 | 0.0102 | 0.0102 | 0.61 | 0.2 | F 77% |
| 167.6 | A | 0.0001 | 0.0020 | 0.0187 | 0.0188 | 0.46 | 0.3 | F 87% |
| 170.5 | A | 0.0001 | 0.0016 | 0.0134 | 0.0134 | 0.55 | 0.2 | F 91% |
| 171.2 | A | 0 | 0.0028 | 0.0202 | 0.0202 | 0.71 | 0.3 | F 91% |
| 173.2 | A | 0.0001 | 0.0084 | 0.0628 | 0.0612 | 0.67 | 1.0 | F 81% |
| 175.3 | A | 0 | 0.0089 | 0.0638 | 0.0660 | 0.72 | 1.0 | F 76% |
| 176.7 | A | 0.0001 | 0.0159 | 0.117 | 0.119 | 0.69 | 1.8 | F 79% |
| 179.8 | A | 0 | 0.0328 | 0.232 | 0.233 | 0.74 | 3.4 | F 80% |
| 181.3 | A | 0.0001 | 0.0063 | 0.0492 | 0.0455 | 0.62 | 0.7 | F 76% |
| 183.5 | A | 0.0001 | 0.0311 | 0.224 | 0.226 | 0.71 | 3.2 | F 76% |
| 187.6 | A | 0 | 0.0111 | 0.0777 | 0.0781 | 0.75 | 1.1 | F 75% |
| 191.1 | A | 0 | 0.0078 | 0.0565 | 0.0541 | 0.71 | 0.7 | F 75% |
| 191.8 | A | 0.0001 | 0.0041 | 0.0334 | 0.0344 | 0.58 | 0.5 | F 82% |
| 194.6 | A | 0 | 0.0001 | 0.0004 | 0.0004 | 0.65 | 0.0 | F 99% |
| 200.6 | A | 0 | 0.0004 | 0.0038 | 0.0036 | 0.49 | 0.0 | F 76% |
| 203.2 | A | 0.0001 | 0.0016 | 0.0161 | 0.0133 | 0.44 | 0.2 | F 86% |
| 204.5 | A | 0.0001 | 0.0005 | 0.0066 | 0.0064 | 0.28 | 0.1 | F 87% |
| 206.5 | A | 0.0003 | 0.0024 | 0.0298 | 0.0260 | 0.32 | 0.3 | F 75%, Zn 16% |
| 207.5 | A | 0.0001 | 0.0003 | 0.0067 | 0.0131 | 0.16 | 0.2 | F 91% |
| 208.7 | A | 0 | 0.0045 | 0.0319 | 0.0284 | 0.73 | 0.3 | F 72%, Zn 19% |
| 211.8 | A | 0.0004 | 0.0014 | 0.0256 | 0.0241 | 0.19 | 0.3 | F 86% |
| 213.8 | A | 0 | 0.0043 | 0.0320 | 0.0248 | 0.67 | 0.3 | F 72%, Zn 19% |
| 214.5 | A | 0.0004 | 0.0025 | 0.0340 | 0.0376 | 0.28 | 0.4 | F 87% |
| 215.3 | A | 0.0002 | 0.0046 | 0.0426 | 0.0486 | 0.48 | 0.5 | F 75%, Zn 18% |
| 217.6 | A | 0 | 0.0062 | 0.0435 | 0.0545 | 0.75 | 0.6 | F 81% |
| 219.8 | A | 0 | 0.0072 | 0.0507 | 0.0492 | 0.75 | 0.5 | F 84% |
| 221.2 | A | 0 | 0.0098 | 0.0701 | 0.0725 | 0.73 | 0.8 | F 83% |
| 222.3 | A | 0 | 0.0188 | 0.132 | 0.109 | 0.75 | 1.1 | F 72%, Zn 16% |
| 226.8 | A | 0.0001 | 0.0105 | 0.0766 | 0.0742 | 0.70 | 0.7 | F 83% |
| 230.0 | A | 0 | 0.0149 | 0.105 | 0.108 | 0.74 | 1.1 | F 83% |
| 234.5 | A | 0 | 0.0144 | 0.101 | 0.106 | 0.74 | 1.0 | F 78% |
| 237.7 | A | 0.0001 | 0.0180 | 0.129 | 0.133 | 0.72 | 1.2 | F 81% |
| 239.9 | A | 0.0001 | 0.0248 | 0.176 | 0.144 | 0.73 | 1.3 | F 83% |
| 243.8 | A | 0 | 0.0213 | 0.150 | 0.133 | 0.75 | 1.2 | F 89% |
| 248.4 | A | 0 | 0.0167 | 0.117 | 0.112 | 0.75 | 1.0 | F 88% |
| 248.9 | A | 0 | 0.0195 | 0.138 | 0.142 | 0.74 | 1.2 | F 79% |
| 249.9 | A | 0 | 0.0017 | 0.0134 | 0.0449 | 0.64 | 0.4 | F 76% |
| 252.1 | A | 0.0003 | 0.0197 | 0.150 | 0.164 | 0.65 | 1.4 | F 66%, Ni 18% |
| 253.4 | A | 0.0001 | 0.0159 | 0.117 | 0.164 | 0.68 | 1.4 | F 91% |
| 255.1 | A | 0.0002 | 0.0460 | 0.333 | 0.258 | 0.71 | 2.1 | F 76% |
| 256.6 | A | 0 | 0.0184 | 0.129 | 0.221 | 0.75 | 1.8 | F 82% |
| 258.8 | A | 0 | 0.0579 | 0.406 | 0.321 | 0.75 | 2.6 | F 84% |
| 262.2 | A | 0 | 0.0615 | 0.431 | 0.459 | 0.75 | 3.7 | F 86% |
| 262.7 | A | 0 | 0.0343 | 0.240 | 0.285 | 0.75 | 2.3 | F 83% |
| 266.5 | A | 0 | 0.0371 | 0.260 | 0.254 | 0.75 | 2.0 | F 87% |
| 268.4 | A | 0 | 0.0143 | 0.100 | 0.106 | 0.75 | 0.8 | F 85% |
| 270.4 | A | 0.0001 | 0.0381 | 0.270 | 0.331 | 0.74 | 2.5 | F 89% |
| 271.5 | A | 0.0001 | 0.0337 | 0.238 | 0.310 | 0.73 | 2.3 | F 84% |
| 273.5 | A | 0.0001 | 0.0953 | 0.670 | 0.531 | 0.75 | 4.0 | F 94% |
| 274.4 | A | 0 | 0.0953 | 0.667 | 0.751 | 0.75 | 5.6 | F 86% |
| 275.4 | A | 0 | 0.102 | 0.712 | 0.640 | 0.75 | 4.7 | F 91% |
| 277.6 | A | 0.0002 | 0.110 | 0.781 | 0.604 | 0.74 | 4.4 | F 92% |
| 280.5 | A | 0 | 0.0246 | 0.172 | 0.217 | 0.75 | 1.6 | F 91% |
| 282.1 | A | 0 | 0.0330 | 0.231 | 0.222 | 0.75 | 1.6 | F 92% |
| 286.7 | A | 0 | 0.0208 | 0.147 | 0.120 | 0.74 | 0.8 | F 92% |
| 287.3 | A | 0 | 0.0114 | 0.0806 | 0.105 | 0.74 | 0.7 | F 88% |
| 291.2 | A | 0 | 0.0206 | 0.144 | 0.134 | 0.75 | 0.9 | F 92% |
| 293.4 | A | 0.0001 | 0.0341 | 0.242 | 0.221 | 0.73 | 1.5 | F 81% |
| 299.0 | A | 0.0001 | 0.0286 | 0.205 | 0.209 | 0.72 | 1.4 | F 71%, Mg 24% |
| 300.6 | A | 0 | 0.0842 | 0.590 | 0.509 | 0.75 | 3.3 | F 70%, Mg 26% |
| 302.4 | A | 0.0004 | 0.0124 | 0.104 | 0.106 | 0.55 | 0.7 | F 72%, Mg 21% |
| 304.5 | A | 0.0010 | 0.0453 | 0.361 | 0.349 | 0.60 | 2.2 | F 71%, Mg 21% |
| 306.7 | A | 0.0002 | 0.0218 | 0.161 | 0.131 | 0.69 | 0.8 | F 71%, Mg 21% |
| 307.5 | A | 0.0011 | 0.0124 | 0.137 | 0.132 | 0.37 | 0.8 | F 74%, Zn 16% |
| 312.2 | A | 0.0005 | 0.0465 | 0.350 | 0.334 | 0.66 | 2.0 | F 80%, Mg 17% |
| 314.0 | A | 0.0001 | 0.0293 | 0.210 | 0.166 | 0.72 | 1.0 | F 77% |
| 314.5 | A | 0 | 0.0025 | 0.0182 | 0.0675 | 0.71 | 0.4 | F 79% |
| 321.9 | A | 0.0001 | 0.0151 | 0.110 | 0.107 | 0.71 | 0.6 | F 77% |
| 328.3 | A | 0.0002 | 0.0277 | 0.204 | 0.204 | 0.69 | 1.2 | F 83% |
| 331.3 | A | 0 | 0.0580 | 0.406 | 0.407 | 0.75 | 2.3 | F 81% |
| 332.3 | A | 0.0003 | 0.0101 | 0.0824 | 0.130 | 0.58 | 0.7 | F 78% |
| 333.9 | A | 0.0056 | 0.0165 | 0.367 | 0.247 | 0.16 | 1.4 | F 75%, Ni 19% |
| 336.4 | A | 0.0006 | 0.0171 | 0.145 | 0.131 | 0.55 | 0.7 | F 73%, Ni 16% |
| 340.2 | A | 0.0003 | 0.0036 | 0.0376 | 0.0829 | 0.41 | 0.4 | F 82% |
| 341.6 | A | 0.0001 | 0.0837 | 0.590 | 0.573 | 0.74 | 3.1 | F 83% |
| 349.5 | A | 0.0009 | 0.0743 | 0.559 | 0.541 | 0.66 | 2.8 | F 78% |
| 351.3 | A | 0.0015 | 0.0129 | 0.158 | 0.200 | 0.32 | 1.0 | F 79% |
| 356.0 | A | 0.0010 | 0.0539 | 0.424 | 0.453 | 0.62 | 2.3 | F 72%, Mg 20% |
| 359.6 | A | 0.0002 | 0.0170 | 0.126 | 0.153 | 0.68 | 0.8 | F 77% |
| 361.4 | A | 0.0031 | 0.0150 | 0.245 | 0.237 | 0.23 | 1.2 | F 69% |
| 365.8 | A | 0.0107 | 0.0057 | 0.521 | 0.475 | 0.03 | 2.3 | F 67%, Ni 15%; stretches Ni–F |
| 367.0 | A | 0.0004 | 0.0019 | 0.0304 | 0.115 | 0.24 | 0.6 | F 53%, Mg 33%; stretches Mg–F and Ni–F |
| 374.4 | A | 0.0010 | 0.0111 | 0.122 | 0.120 | 0.37 | 0.6 | F 64%, Mg 25% |
| 378.7 | A | 0 | 0.0013 | 0.0101 | 0.0308 | 0.63 | 0.1 | F 76%, Ni 17%; stretches Ni–F |
| 381.3 | A | 0.0001 | 0.0016 | 0.0140 | 0.0451 | 0.51 | 0.2 | F 76%, Ni 19%; stretches Ni–F |
| 383.8 | A | 0.0002 | 0.0018 | 0.0208 | 0.0419 | 0.35 | 0.2 | F 74%, Ni 17%; stretches Ni–F |
| 386.1 | A | 0.0006 | 0.0015 | 0.0385 | 0.0826 | 0.13 | 0.4 | F 74%; stretches Mg–F and Ni–F |
| 390.2 | A | 0 | 0.0043 | 0.0299 | 0.152 | 0.75 | 0.7 | F 75%; stretches Ni–F and Mg–F |
| 397.1 | A | 0.0003 | 0.0026 | 0.0334 | 0.0885 | 0.30 | 0.4 | F 54%, Mg 34%; stretches Mg–F and Ni–F |
| 400.8 | A | 0.0082 | 0.0111 | 0.446 | 0.265 | 0.08 | 1.1 | F 58%, Mg 28%; stretches Mg–F and Ni–F |
| 401.3 | A | 0.0003 | 0.0036 | 0.0384 | 0.0511 | 0.40 | 0.2 | F 69%, Ni 15%; stretches Ni–F and Mg–F |
| 404.8 | A | 0.0047 | 0.0060 | 0.254 | 0.237 | 0.08 | 1.0 | F 57%, Mg 33%; stretches Mg–F |
| 407.2 | A | 0.0051 | 0.0135 | 0.322 | 0.218 | 0.14 | 0.9 | F 60%, Mg 30%; stretches Mg–F |
| 414.4 | A | 0.0056 | 0.0098 | 0.321 | 0.302 | 0.10 | 1.2 | F 73%, Mg 16%; stretches Mg–F |
| 419.9 | A | 0 | 0.0058 | 0.0414 | 0.113 | 0.72 | 0.5 | F 61%, Mg 29%; stretches Mg–F |
| 421.9 | A | 0.0222 | 0.0008 | 1.00 | 0.841 | 0.00 | 3.3 | F 80% |
| 424.0 | A | 0.0420 | 0.0026 | 1.91 | 2.04 | 0.00 | 8.0 | F 89% |
| 427.0 | A | 0.0166 | 0.0051 | 0.783 | 0.911 | 0.02 | 3.5 | F 50%, Mg 45%; stretches Mg–F |
| 428.0 | A | 0.0378 | 0.0002 | 1.70 | 1.53 | 0.00 | 5.9 | F 80% |
| 428.8 | A | 0.0221 | 0.0018 | 1.00 | 0.662 | 0.01 | 2.6 | F 72%, Mg 19% |
| 437.3 | A | 0.0730 | 0.0022 | 3.30 | 2.59 | 0.00 | 9.7 | F 79% |
| 439.0 | A | 0 | 0.0006 | 0.0052 | 0.531 | 0.49 | 2.0 | F 84%; stretches Ni–F and Mg–F |
| 442.4 | A | 0.0003 | 0.0007 | 0.0196 | 0.261 | 0.12 | 1.0 | F 86%; stretches Ni–F |
| 444.7 | A | 0.638 | 0.0181 | 28.8 | 27.3 | 0.00 | 100.0 | F 89%; stretches Ni–F |
| 446.9 | A | 0.265 | 0.0101 | 12.0 | 13.2 | 0.00 | 48.0 | F 76%, Mg 16%; stretches Ni–F and Mg–F |
| 450.8 | A | 0.0329 | 0.0050 | 1.51 | 1.55 | 0.01 | 5.6 | F 76%, Mg 16%; stretches Ni–F and Mg–F |
| 452.9 | A | 0.0514 | 0.0108 | 2.39 | 2.15 | 0.01 | 7.7 | F 73%, Mg 18%; stretches Mg–F and Ni–F |
| 455.9 | A | 0.0001 | 0.0050 | 0.0393 | 0.177 | 0.62 | 0.6 | F 67%, Mg 24%; stretches Mg–F and Ni–F |
| 464.8 | A | 0.0075 | 0.0035 | 0.363 | 0.378 | 0.03 | 1.3 | F 73%, Mg 20%; stretches Mg–F |
| 467.0 | A | 0.0187 | 0.0017 | 0.856 | 0.770 | 0.01 | 2.6 | F 66%, Mg 22%; stretches Mg–F |
| 475.6 | A | 0.0017 | 0.0003 | 0.0804 | 0.161 | 0.01 | 0.5 | F 67%, Mg 22%; stretches Mg–F |
| 481.3 | A | 0.0180 | 0.0045 | 0.843 | 0.546 | 0.02 | 1.8 | F 67%, Mg 20%; stretches Mg–F |

The Raman tensors are static ones, which hold for a laser well below the crystal's electronic transitions. The laser's 2.33 eV is 3.50 eV below the smallest calculated gap. A band gap doesn't give the energies of any transitions within the d shell of Ni, which can lie below it. One near the laser's energy could change the lines' strengths.

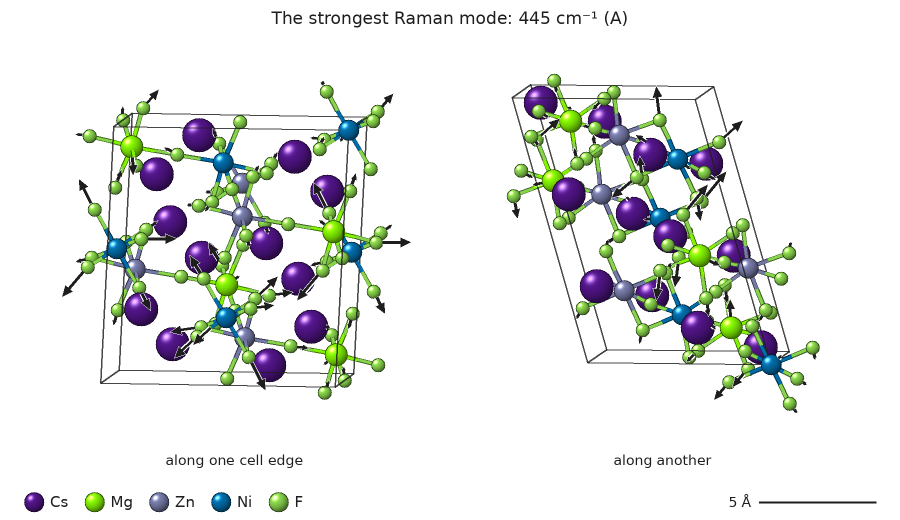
The strongest Raman mode of ordering F1-200 (P1), at 445 cm⁻¹ (A). Its kinetic energy and motion: F 89%; stretches Ni–F. The arrows give the atoms' displacements, much enlarged and seen along two edges of the cell. Those under 15% of the largest are left out.

With each line a Lorentzian of 6 cm⁻¹, an assumed width, the spectrum's peaks are as follows, in % of the tallest.

| cm⁻¹ | Height |
| --- | --- |
| 74 | 17.6 |
| 81 | 25.8 |
| 114 | 0.6 |
| 142 | 0.6 |
| 163 | 1.4 |
| 180 | 5.1 |
| 222 | 2.5 |
| 230 | 2.1 |
| 239 | 3.0 |
| 262 | 7.8 |
| 274 | 14.2 |
| 293 | 3.4 |
| 301 | 5.3 |
| 312 | 3.5 |
| 322 | 1.7 |
| 332 | 4.0 |
| 342 | 3.7 |
| 350 | 3.8 |
| 356 | 3.3 |
| 360 | 2.9 |
| 366 | 3.1 |
| 374 | 1.3 |
| 390 | 1.5 |
| 406 | 2.8 |
| 428 | 15.1 |
| 445 | 100.0 |
| 465 | 5.6 |
| 481 | 2.5 |

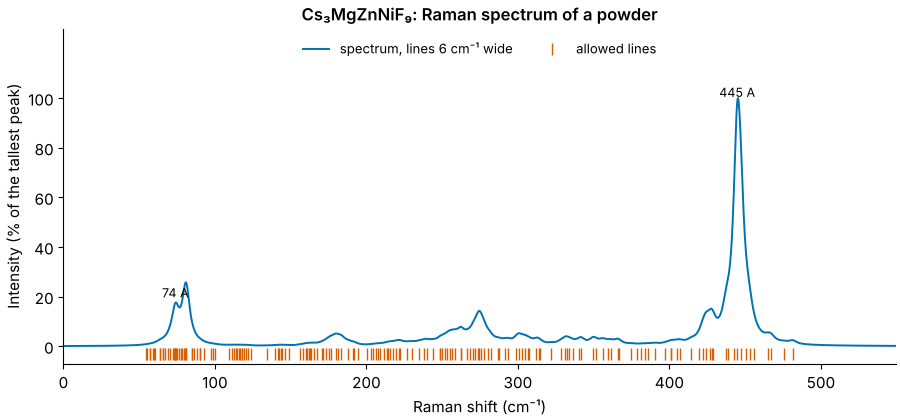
The Stokes Raman spectrum of a powder of ordering F1-200 (P1), for a laser at 532 nm and 300 K, with resonance left out, with an assumed width of 6 cm⁻¹. The ticks mark every real line that symmetry allows.

#### Error bars

Strong modes were repeated from a mesh of 3×2×2, which returned:

| cm⁻¹ | Symmetry | Q | At +Q | At −Q |
| --- | --- | --- | --- | --- |
| 444.7 | A | 0.3918 | 2.343201 2.328318 2.332785 -0.000675 0.005238 -0.002129 | 2.334141 2.320566 2.324833 -0.000639 0.004885 -0.001945 |
| 80.9 | A | 0.9173 | 2.337845 2.325596 2.328032 -0.000705 0.005649 -0.002537 | 2.339189 2.322964 2.329293 -0.000598 0.004488 -0.001531 |

For the mode at 445 cm⁻¹ (A), the tensor above, which is averaged over the symmetry, has a summed square of 1.927 Å⁴/amu. Times (8πQ/V)², with V = 953.71 Å³, that is 0.0002054 for the change in ε∞. The repeat gives 0.0002057, which differs by 1%, rounded up. For the mode at 81 cm⁻¹ (A), the tensor above, which is averaged over the symmetry, has a summed square of 0.02571 Å⁴/amu. Times (8πQ/V)², with V = 953.71 Å³, that is 1.503e-05 for the change in ε∞. The repeat gives 1.507e-05, which differs by 1%, rounded up. The areas are uncertain by about as much.

The error bars are numerical, and rounded up. They leave out the functional's own error, which is usually the larger, and all effects of temperature.

### The polymorph's average

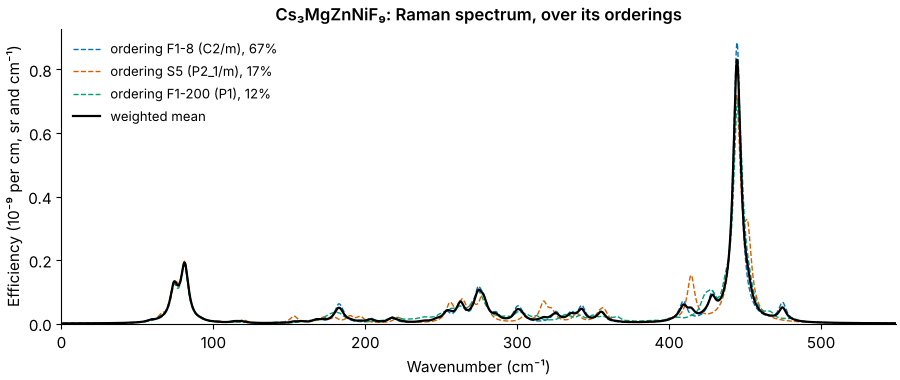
The Raman spectrum of each ordering that was calculated, with the share of the polymorph that it stands for at 300 K, and their mean, weighted by those shares alone. Real disorder would also widen the lines.

```
Our DFT code, HSE06 with spin, ε∞ of a frozen mode: 30 atoms (C2/m at rest), 3×2×2 k-points, 500 eV, 70 s (median of 78 runs) on one NVIDIA GB200 GPU
Our DFT code, HSE06 with spin, ε∞ of a frozen mode, from a finer mesh: 30 atoms (C2/m at rest), 4×3×2 k-points, 500 eV, 128 s (median of 4 runs) on one NVIDIA GB200 GPU
Our DFT code, HSE06 with spin, ε∞ of a frozen mode: 30 atoms (P2_1/m at rest), 3×2×2 k-points, 500 eV, 67 s (median of 78 runs) on one NVIDIA GB200 GPU
Our DFT code, HSE06 with spin, ε∞ of a frozen mode, from a finer mesh: 30 atoms (P2_1/m at rest), 4×3×3 k-points, 500 eV, 163 s (median of 4 runs) on one NVIDIA GB200 GPU
Our DFT code, HSE06 with spin, ε∞ of a frozen mode: 60 atoms (P1 at rest), 2×2×2 k-points, 500 eV, 4.6 min (median of 216 runs) on one NVIDIA GB200 GPU
Our DFT code, HSE06 with spin, ε∞ of a frozen mode, from a finer mesh: 60 atoms (P1 at rest), 3×2×2 k-points, 500 eV, 6.1 min (median of 4 runs) on one NVIDIA GB200 GPU
```

### Limits

The polarisability is the static one. Widths are assumed, and overtones and longitudinal lines are left out.

## The vibrations under pressure: polymorph F1 of Cs3MgZnNiF9

### Ordering F1-8 (C2/m)

It stands for 67% of the polymorph at 300 K. Its modes are its own, so what follows isn't averaged with other orderings.

The modes are from r²SCAN+rVV10 with a Hubbard U of 3.97 eV on Ni, in our DFT code. The log of the vibrations tells of the spins and the U.

Pressure shortens bonds and usually raises their frequencies, and a mode that falls instead may point to a coming distortion. The elastic constants and the atoms' shifts under strain, from strained cells, gave the cell and the atoms for a small pressure of each sign. Each of those cells then had its force constants calculated as the relaxed one had, by displacements of 0.015 Å in r²SCAN+rVV10 with a Hubbard U of 3.97 eV on Ni, in our DFT code.

### The squeezed cell

Its vectors, as rows in Å, are:

```
  0.0000   -6.0798    0.0000
 -7.5675    3.0399   -0.0051
  2.4496    0.0000  -10.2392
```

It returned this stress in GPa, positive in tension:

```
-0.6668   0.0000   0.0008
 0.0000  -0.6713   0.0000
 0.0008   0.0000  -0.6705
```

So its pressure is +0.6626 GPa from the relaxed cell's 0.0070, at a volume -1.20% from it. The largest force left on an atom is 2.6 meV/Å. Its displaced cells returned these forces in eV/Å, with the shifts in Å:

```
at rest
F1 0.00024 0.00009 0.00067
F2 0.00000 0.00000 0.00000
F3 0.00024 -0.00009 0.00067
F4 -0.00224 0.00038 0.00016
F5 -0.00242 0.00000 -0.00103
F6 -0.00223 -0.00039 0.00017
F7 0.00198 -0.00034 0.00145
F8 0.00242 0.00000 0.00103
F9 0.00223 0.00039 -0.00017
F10 -0.00024 -0.00009 -0.00067
F11 0.00000 0.00000 0.00000
F12 -0.00024 0.00009 -0.00067
F13 -0.00198 0.00034 -0.00146
F14 0.00224 -0.00038 -0.00016
F15 -0.00246 0.00000 0.00089
F16 -0.00198 -0.00033 -0.00145
F17 0.00247 0.00000 -0.00090
F18 0.00198 0.00033 0.00145
Mg1 0.00083 0.00000 -0.00142
Mg2 -0.00083 0.00000 0.00142
Ni1 -0.00061 0.00000 0.00247
Ni2 0.00062 0.00000 -0.00248
Zn1 -0.00088 0.00000 -0.00133
Zn2 0.00088 0.00000 0.00133
Cs1 0.00000 0.00000 0.00000
Cs2 -0.00176 0.00000 -0.00012
Cs3 0.00176 0.00000 0.00012
Cs4 -0.00137 0.00000 -0.00079
Cs5 0.00137 0.00000 0.00079
Cs6 0.00000 0.00000 0.00000

F1 moved by 0.00000 -0.01500 0.00000
F1 0.05479 0.10020 -0.01833
F2 0.00023 -0.00226 0.01211
F3 0.00650 -0.03040 -0.00394
F4 -0.00402 -0.00108 0.00016
F5 -0.00174 0.00005 -0.00030
F6 -0.00618 0.00122 0.00069
F7 0.00126 -0.00149 0.00141
F8 -0.00849 -0.00324 -0.00655
F9 0.00230 -0.00015 0.00026
F10 -0.00036 -0.00181 -0.00092
F11 -0.00116 -0.00251 0.00798
F12 -0.00044 0.00150 -0.00048
F13 -0.00168 0.00095 -0.00118
F14 0.00237 0.00010 0.00032
F15 -0.01207 -0.00377 -0.00320
F16 -0.00169 -0.00098 -0.00116
F17 0.00310 0.00005 -0.00043
F18 -0.00540 0.00448 0.00282
Mg1 -0.01609 -0.02727 0.00871
Mg2 -0.00145 0.00003 -0.00076
Ni1 -0.00083 0.00002 0.00171
Ni2 0.00792 0.00112 -0.00312
Zn1 -0.01792 -0.02719 0.01021
Zn2 -0.00014 -0.00002 -0.00162
Cs1 0.00014 -0.00335 -0.00387
Cs2 -0.00097 0.00012 -0.00041
Cs3 0.00231 -0.00151 0.00120
Cs4 -0.00188 -0.00087 -0.00026
Cs5 0.00209 0.00008 0.00061
Cs6 -0.00049 -0.00203 -0.00169

F1 moved by 0.00000 0.01500 0.00000
F1 -0.05450 -0.10022 0.01979
F2 -0.00024 0.00225 -0.01227
F3 -0.00609 0.03022 0.00532
F4 -0.00051 0.00184 0.00017
F5 -0.00310 -0.00005 -0.00177
F6 0.00185 -0.00195 -0.00039
F7 0.00267 0.00077 0.00150
F8 0.01348 0.00322 0.00873
F9 0.00217 0.00092 -0.00060
F10 -0.00011 0.00163 -0.00043
F11 0.00114 0.00254 -0.00792
F12 -0.00003 -0.00131 -0.00087
F13 -0.00228 -0.00028 -0.00173
F14 0.00211 -0.00087 -0.00064
F15 0.00706 0.00380 0.00494
F16 -0.00227 0.00032 -0.00175
F17 0.00184 -0.00005 -0.00137
F18 0.00931 -0.00387 0.00010
Mg1 0.01541 0.02460 -0.01031
Mg2 -0.00022 -0.00004 0.00360
Ni1 -0.00038 -0.00002 0.00323
Ni2 -0.00669 -0.00114 -0.00184
Zn1 0.01870 0.03009 -0.01430
Zn2 0.00192 0.00002 0.00430
Cs1 -0.00017 0.00344 0.00402
Cs2 -0.00254 -0.00012 0.00016
Cs3 0.00115 0.00157 -0.00101
Cs4 -0.00083 0.00082 -0.00128
Cs5 0.00066 -0.00009 0.00097
Cs6 0.00050 0.00197 0.00159

F1 moved by -0.01392 0.00559 -0.00001
F1 0.06038 0.01347 -0.01381
F2 0.00167 -0.00055 0.00207
F3 0.00348 0.00535 0.00068
F4 -0.00423 -0.00020 0.00066
F5 -0.00324 -0.00001 -0.00170
F6 -0.01595 -0.00284 0.00451
F7 0.00012 -0.00068 0.00192
F8 -0.00341 -0.00403 -0.00275
F9 0.00288 0.00073 -0.00061
F10 -0.00069 0.00043 0.00056
F11 0.00178 -0.00040 0.00054
F12 -0.00050 -0.00024 0.00010
F13 -0.00147 0.00020 -0.00202
F14 0.00270 -0.00062 -0.00069
F15 -0.00824 -0.00492 -0.00210
F16 -0.00128 -0.00009 -0.00192
F17 0.00172 0.00000 -0.00151
F18 -0.01068 -0.00052 0.00527
Mg1 -0.01527 -0.00449 0.00167
Mg2 -0.00116 -0.00011 0.00093
Ni1 -0.00052 -0.00005 0.00345
Ni2 0.00884 0.00328 -0.00162
Zn1 -0.01315 -0.00683 0.00188
Zn2 0.00053 -0.00011 0.00059
Cs1 -0.00224 0.00113 0.00201
Cs2 -0.00091 0.00018 -0.00021
Cs3 0.00108 -0.00011 0.00038
Cs4 -0.00222 0.00046 -0.00086
Cs5 0.00222 0.00019 0.00070
Cs6 -0.00220 0.00139 0.00189

F1 moved by 0.01392 -0.00559 0.00001
F1 -0.05978 -0.01314 0.01509
F2 -0.00167 0.00054 -0.00198
F3 -0.00298 -0.00556 0.00065
F4 -0.00023 0.00097 -0.00033
F5 -0.00158 0.00001 -0.00035
F6 0.01122 0.00198 -0.00405
F7 0.00380 -0.00001 0.00098
F8 0.00822 0.00407 0.00481
F9 0.00157 0.00004 0.00028
F10 0.00021 -0.00062 -0.00190
F11 -0.00177 0.00042 -0.00061
F12 0.00003 0.00043 -0.00145
F13 -0.00248 0.00047 -0.00089
F14 0.00178 -0.00014 0.00037
F15 0.00334 0.00487 0.00386
F16 -0.00266 -0.00057 -0.00099
F17 0.00320 0.00000 -0.00029
F18 0.01483 0.00127 -0.00247
Mg1 0.01693 0.00426 -0.00444
Mg2 -0.00048 0.00011 0.00193
Ni1 -0.00069 0.00005 0.00149
Ni2 -0.00759 -0.00327 -0.00333
Zn1 0.01126 0.00697 -0.00457
Zn2 0.00122 0.00010 0.00205
Cs1 0.00225 -0.00110 -0.00194
Cs2 -0.00260 -0.00018 -0.00002
Cs3 0.00223 0.00023 -0.00025
Cs4 -0.00028 -0.00060 -0.00059
Cs5 0.00052 -0.00019 0.00087
Cs6 0.00220 -0.00141 -0.00197

F1 moved by 0.00349 0.00000 -0.01459
F1 -0.04253 -0.03113 0.05922
F2 0.00002 0.00360 -0.01194
F3 -0.00295 0.00588 0.00711
F4 -0.00012 0.00065 0.00247
F5 -0.00174 0.00000 -0.00344
F6 0.00847 0.00157 0.00108
F7 0.00333 -0.00033 0.00359
F8 0.00207 -0.00056 0.00640
F9 0.00086 -0.00008 -0.00232
F10 0.00108 -0.00030 -0.00576
F11 0.00149 0.00452 -0.00911
F12 0.00074 -0.00015 -0.00437
F13 -0.00317 0.00072 -0.00354
F14 0.00099 0.00008 -0.00246
F15 -0.00499 -0.00094 0.00412
F16 -0.00333 -0.00071 -0.00344
F17 0.00339 0.00000 -0.00301
F18 0.01341 0.00021 0.00192
Mg1 0.01159 0.01006 -0.02054
Mg2 -0.00038 0.00008 0.00849
Ni1 0.00032 -0.00006 0.00613
Ni2 -0.00344 -0.00291 -0.00923
Zn1 0.01055 0.01427 -0.01797
Zn2 0.00145 0.00010 0.00907
Cs1 0.00181 -0.00226 -0.00520
Cs2 -0.00244 -0.00017 0.00205
Cs3 0.00183 0.00076 -0.00289
Cs4 -0.00074 0.00032 -0.00360
Cs5 0.00066 -0.00016 0.00292
Cs6 0.00178 -0.00305 -0.00577

F1 moved by -0.00349 0.00000 0.01459
F1 0.04306 0.03129 -0.05799
F2 -0.00001 -0.00351 0.01181
F3 0.00344 -0.00605 -0.00577
F4 -0.00437 0.00013 -0.00217
F5 -0.00311 0.00000 0.00136
F6 -0.01305 -0.00236 -0.00078
F7 0.00061 -0.00036 -0.00065
F8 0.00270 0.00053 -0.00443
F9 0.00362 0.00085 0.00199
F10 -0.00156 0.00011 0.00442
F11 -0.00154 -0.00465 0.00925
F12 -0.00121 0.00033 0.00302
F13 -0.00080 -0.00005 0.00063
F14 0.00351 -0.00085 0.00214
F15 0.00016 0.00099 -0.00226
F16 -0.00064 0.00005 0.00054
F17 0.00156 0.00000 0.00123
F18 -0.00934 0.00046 0.00101
Mg1 -0.01059 -0.01095 0.01787
Mg2 -0.00131 -0.00009 -0.00567
Ni1 -0.00154 0.00007 -0.00120
Ni2 0.00469 0.00291 0.00428
Zn1 -0.01169 -0.01333 0.01528
Zn2 0.00035 -0.00009 -0.00639
Cs1 -0.00192 0.00254 0.00567
Cs2 -0.00108 0.00017 -0.00231
Cs3 0.00166 -0.00074 0.00310
Cs4 -0.00199 -0.00033 0.00206
Cs5 0.00210 0.00015 -0.00132
Cs6 -0.00167 0.00277 0.00529

F2 moved by -0.01392 0.00559 -0.00001
F1 0.00257 0.00119 -0.00015
F2 0.04272 -0.01481 0.03623
F3 0.00147 0.00049 0.00232
F4 -0.00301 0.00095 0.00000
F5 -0.00217 -0.00018 -0.00229
F6 -0.00278 -0.00097 0.00005
F7 -0.00401 -0.00536 -0.00218
F8 0.00266 -0.00018 -0.00023
F9 0.00168 -0.00020 -0.00029
F10 0.00206 0.00094 -0.00145
F11 0.00009 0.00013 -0.00008
F12 0.00094 0.00074 0.00099
F13 -0.00792 -0.00471 -0.00513
F14 0.00146 0.00018 -0.00034
F15 -0.00382 0.00010 0.00128
F16 -0.01153 0.00539 -0.00753
F17 0.00109 0.00010 -0.00053
F18 -0.00744 0.00597 -0.00443
Mg1 0.00085 -0.00063 -0.00176
Mg2 -0.00077 -0.00063 0.00109
Ni1 0.00311 0.00071 0.00481
Ni2 0.00435 0.00068 -0.00016
Zn1 -0.00959 0.00202 -0.01157
Zn2 -0.00766 0.00193 -0.00894
Cs1 -0.00046 0.00017 0.00008
Cs2 -0.00245 0.00031 -0.00056
Cs3 0.00078 0.00031 -0.00023
Cs4 -0.00117 -0.00016 0.00018
Cs5 0.00157 -0.00017 0.00176
Cs6 -0.00258 0.00568 -0.00096

F2 moved by 0.00349 0.00000 -0.01459
F1 0.00663 0.01176 -0.00957
F2 0.02723 0.00000 0.13017
F3 0.00663 -0.01176 -0.00957
F4 -0.00220 0.00072 -0.00225
F5 -0.00370 0.00000 -0.00476
F6 -0.00219 -0.00073 -0.00225
F7 -0.00928 -0.00676 0.00145
F8 0.00111 0.00000 -0.00278
F9 0.00229 0.00005 -0.00257
F10 0.00628 0.01184 -0.01110
F11 0.00050 0.00000 -0.00606
F12 0.00628 -0.01184 -0.01110
F13 -0.01332 -0.00615 -0.00136
F14 0.00230 -0.00005 -0.00256
F15 -0.00192 0.00000 0.00341
F16 -0.01332 0.00616 -0.00136
F17 0.00301 0.00000 0.00165
F18 -0.00928 0.00675 0.00145
Mg1 -0.00378 0.00000 0.00338
Mg2 -0.00549 0.00000 0.00621
Ni1 0.00368 0.00000 0.00526
Ni2 0.00492 0.00000 0.00034
Zn1 -0.00442 0.00000 -0.03968
Zn2 -0.00439 0.00000 -0.04228
Cs1 -0.00138 0.00000 0.00673
Cs2 -0.00062 0.00000 -0.00565
Cs3 0.00278 0.00000 -0.00535
Cs4 -0.00032 0.00000 0.00378
Cs5 0.00244 0.00000 0.00535
Cs6 -0.00043 0.00000 -0.00891

F4 moved by 0.00000 -0.01500 0.00000
F1 -0.00097 -0.00136 0.00064
F2 0.00063 0.00003 0.00050
F3 0.00215 0.00151 -0.00086
F4 -0.00503 0.11221 -0.03603
F5 -0.00281 -0.00054 0.00079
F6 -0.00295 -0.03480 -0.00061
F7 0.00587 -0.00165 0.00388
F8 0.00921 -0.00037 -0.00170
F9 0.00232 0.00028 0.00041
F10 -0.00030 0.00039 -0.00021
F11 -0.00539 -0.00088 -0.00428
F12 -0.00040 -0.00044 -0.00023
F13 -0.00167 -0.00062 -0.00188
F14 0.00256 -0.00060 0.00050
F15 -0.00796 -0.00438 0.01594
F16 -0.00183 0.00049 -0.00147
F17 0.00190 0.00002 -0.00089
F18 0.00364 0.00491 0.00270
Mg1 -0.01366 -0.02678 0.00474
Mg2 -0.00009 0.00002 0.00191
Ni1 -0.00037 0.00000 0.00184
Ni2 0.01842 -0.04243 0.01884
Zn1 -0.00395 0.00040 -0.00168
Zn2 0.00052 -0.00001 0.00015
Cs1 0.00119 -0.00067 0.00128
Cs2 -0.00198 -0.00003 -0.00133
Cs3 0.00224 -0.00100 -0.00202
Cs4 -0.00354 -0.00111 0.00040
Cs5 0.00191 -0.00256 -0.00089
Cs6 0.00037 -0.00002 -0.00049

F4 moved by 0.00000 0.01500 0.00000
F1 0.00147 0.00156 0.00069
F2 -0.00062 -0.00003 -0.00049
F3 -0.00178 -0.00166 0.00224
F4 0.00074 -0.11542 0.03887
F5 -0.00202 0.00054 -0.00281
F6 -0.00155 0.03510 0.00089
F7 -0.00196 0.00091 -0.00100
F8 -0.00436 0.00035 0.00374
F9 0.00215 0.00049 -0.00074
F10 -0.00018 -0.00058 -0.00113
F11 0.00536 0.00082 0.00425
F12 -0.00009 0.00063 -0.00111
F13 -0.00228 0.00128 -0.00103
F14 0.00193 -0.00018 -0.00082
F15 0.00308 0.00430 -0.01424
F16 -0.00212 -0.00115 -0.00144
F17 0.00302 -0.00003 -0.00093
F18 0.00036 -0.00424 0.00024
Mg1 0.01729 0.02817 -0.00812
Mg2 -0.00154 -0.00002 0.00094
Ni1 -0.00085 0.00000 0.00309
Ni2 -0.01921 0.04441 -0.02575
Zn1 0.00217 -0.00041 -0.00099
Zn2 0.00124 0.00001 0.00251
Cs1 -0.00110 0.00057 -0.00120
Cs2 -0.00153 0.00003 0.00108
Cs3 0.00128 0.00090 0.00214
Cs4 0.00068 0.00102 -0.00195
Cs5 0.00079 0.00259 0.00257
Cs6 -0.00037 0.00003 0.00048

F4 moved by -0.01392 0.00559 -0.00001
F1 -0.00197 -0.00100 0.00207
F2 -0.00090 0.00028 -0.00031
F3 -0.01540 0.00303 0.00781
F4 0.08311 -0.04660 0.02543
F5 -0.00122 0.00019 -0.00101
F6 0.00727 0.01323 0.00315
F7 -0.00172 0.00334 -0.00280
F8 -0.01051 0.00336 0.00293
F9 0.00074 0.00035 -0.00021
F10 0.00029 -0.00016 -0.00192
F11 -0.00531 -0.00468 -0.00615
F12 0.00049 0.00024 -0.00198
F13 -0.00209 0.00103 -0.00090
F14 0.00023 -0.00002 -0.00064
F15 0.00747 -0.00313 0.00099
F16 -0.00199 -0.00083 -0.00125
F17 0.00259 -0.00003 -0.00120
F18 -0.00465 -0.00283 -0.00507
Mg1 -0.01748 0.00077 -0.00250
Mg2 0.00052 -0.00018 0.00465
Ni1 -0.00022 -0.00011 0.00241
Ni2 -0.03942 0.03626 -0.02706
Zn1 0.00886 -0.00338 -0.00096
Zn2 -0.00002 -0.00005 0.00228
Cs1 -0.00181 0.00052 -0.00077
Cs2 -0.00179 -0.00009 0.00141
Cs3 -0.00082 -0.00001 0.00060
Cs4 -0.00356 -0.00186 -0.00163
Cs5 -0.00154 0.00195 0.00262
Cs6 0.00088 0.00042 -0.00003

F4 moved by 0.01392 -0.00559 0.00001
F1 0.00243 0.00117 -0.00074
F2 0.00089 -0.00028 0.00029
F3 0.01623 -0.00323 -0.00666
F4 -0.08613 0.04369 -0.02245
F5 -0.00361 -0.00018 -0.00105
F6 -0.01159 -0.01411 -0.00278
F7 0.00572 -0.00397 0.00563
F8 0.01513 -0.00327 -0.00087
F9 0.00374 0.00044 -0.00011
F10 -0.00078 -0.00004 0.00059
F11 0.00530 0.00474 0.00619
F12 -0.00098 -0.00004 0.00066
F13 -0.00187 -0.00035 -0.00200
F14 0.00427 -0.00076 0.00033
F15 -0.01239 0.00296 0.00106
F16 -0.00196 0.00016 -0.00164
F17 0.00234 0.00002 -0.00061
F18 0.00856 0.00344 0.00789
Mg1 0.01988 0.00003 -0.00056
Mg2 -0.00217 0.00018 -0.00182
Ni1 -0.00102 0.00012 0.00252
Ni2 0.03813 -0.03298 0.01931
Zn1 -0.01063 0.00343 -0.00165
Zn2 0.00182 0.00005 0.00038
Cs1 0.00208 -0.00070 0.00095
Cs2 -0.00174 0.00009 -0.00166
Cs3 0.00433 0.00000 -0.00039
Cs4 0.00064 0.00173 0.00007
Cs5 0.00425 -0.00190 -0.00091
Cs6 -0.00087 -0.00042 0.00003

F4 moved by 0.00349 0.00000 -0.01459
F1 0.00142 0.00050 0.00278
F2 0.00002 0.00000 -0.00240
F3 0.00874 -0.00156 0.00107
F4 -0.01276 -0.03601 0.07520
F5 -0.00177 0.00065 -0.00421
F6 -0.00172 0.00004 0.00841
F7 -0.00122 0.00113 0.00317
F8 0.00277 -0.00144 0.00686
F9 0.00276 -0.00015 -0.00142
F10 -0.00073 0.00033 -0.00279
F11 -0.00466 -0.00263 -0.00039
F12 -0.00070 -0.00030 -0.00261
F13 -0.00148 -0.00011 -0.00540
F14 0.00246 0.00018 -0.00170
F15 0.00211 0.01605 -0.02041
F16 -0.00169 -0.00032 -0.00440
F17 0.00251 0.00003 -0.00344
F18 -0.00322 -0.00040 -0.00035
Mg1 0.01238 0.00943 -0.02038
Mg2 0.00011 0.00008 0.00483
Ni1 -0.00171 0.00004 0.00655
Ni2 -0.00625 0.01687 -0.03348
Zn1 -0.00091 0.00080 -0.00325
Zn2 0.00124 -0.00010 0.00628
Cs1 0.00001 0.00045 -0.00269
Cs2 -0.00132 -0.00001 0.00343
Cs3 0.00252 -0.00248 -0.00407
Cs4 -0.00042 0.00051 -0.00460
Cs5 0.00240 -0.00150 -0.00290
Cs6 -0.00088 -0.00007 0.00229

F4 moved by -0.00349 0.00000 0.01459
F1 -0.00095 -0.00031 -0.00142
F2 -0.00001 0.00000 0.00243
F3 -0.00821 0.00136 0.00031
F4 0.00833 0.03546 -0.07423
F5 -0.00306 -0.00067 0.00220
F6 -0.00274 -0.00108 -0.00809
F7 0.00518 -0.00182 -0.00020
F8 0.00212 0.00143 -0.00488
F9 0.00168 0.00093 0.00107
F10 0.00027 -0.00053 0.00145
F11 0.00466 0.00263 0.00030
F12 0.00023 0.00050 0.00126
F13 -0.00247 0.00081 0.00251
F14 0.00200 -0.00096 0.00136
F15 -0.00692 -0.01548 0.02160
F16 -0.00226 -0.00035 0.00151
F17 0.00241 -0.00003 0.00163
F18 0.00718 0.00110 0.00329
Mg1 -0.01022 -0.00895 0.01761
Mg2 -0.00176 -0.00009 -0.00195
Ni1 0.00052 -0.00005 -0.00161
Ni2 0.00685 -0.01625 0.02830
Zn1 -0.00089 -0.00080 0.00055
Zn2 0.00049 0.00010 -0.00365
Cs1 0.00002 -0.00047 0.00274
Cs2 -0.00217 0.00002 -0.00369
Cs3 0.00103 0.00223 0.00394
Cs4 -0.00235 -0.00052 0.00305
Cs5 0.00018 0.00171 0.00491
Cs6 0.00086 0.00007 -0.00232

F5 moved by -0.01392 0.00559 -0.00001
F1 -0.00034 0.00071 0.00118
F2 0.00023 -0.00018 -0.00120
F3 -0.00033 -0.00075 0.00118
F4 -0.00120 0.00022 0.00078
F5 0.08895 -0.01736 -0.02238
F6 -0.00120 0.00018 0.00128
F7 0.00179 -0.00096 0.00121
F8 0.00139 0.00004 0.00110
F9 -0.00680 -0.00581 -0.00257
F10 -0.00805 -0.00906 -0.00260
F11 -0.00154 0.00010 0.00042
F12 -0.01215 0.01139 -0.00397
F13 0.01040 -0.00087 -0.00118
F14 -0.00943 0.00610 -0.00207
F15 -0.00228 0.00009 0.00137
F16 0.00718 0.00362 0.00838
F17 -0.00414 -0.00082 0.00280
F18 0.00177 0.00093 0.00124
Mg1 0.00102 -0.00018 -0.00252
Mg2 0.00984 -0.00051 0.00047
Ni1 -0.05073 0.00532 0.02851
Ni2 -0.00028 -0.00017 -0.00297
Zn1 0.00039 0.00003 -0.00107
Zn2 -0.01639 0.00322 -0.00510
Cs1 -0.00179 0.00031 0.00047
Cs2 0.00016 -0.00018 -0.00077
Cs3 0.00112 0.00019 -0.00099
Cs4 -0.00488 0.00022 -0.00314
Cs5 -0.00262 0.00447 0.00091
Cs6 -0.00004 -0.00029 0.00122

F5 moved by 0.01392 -0.00559 0.00001
F1 0.00082 -0.00052 0.00015
F2 -0.00025 0.00018 0.00116
F3 0.00081 0.00056 0.00015
F4 -0.00330 0.00055 -0.00044
F5 -0.09088 0.01745 0.01665
F6 -0.00328 -0.00096 -0.00094
F7 0.00216 0.00027 0.00169
F8 0.00348 -0.00004 0.00092
F9 0.01122 0.00651 0.00221
F10 0.00756 0.00893 0.00130
F11 0.00152 -0.00011 -0.00043
F12 0.01190 -0.01141 0.00279
F13 -0.01424 0.00165 -0.00194
F14 0.01370 -0.00676 0.00175
F15 -0.00263 -0.00008 0.00044
F16 -0.01095 -0.00433 -0.01132
F17 0.00907 0.00077 -0.00454
F18 0.00218 -0.00026 0.00166
Mg1 0.00065 0.00018 -0.00031
Mg2 -0.01146 0.00056 0.00238
Ni1 0.04578 -0.00551 -0.02053
Ni2 0.00151 0.00017 -0.00199
Zn1 -0.00217 -0.00002 -0.00156
Zn2 0.01854 -0.00314 0.00880
Cs1 0.00213 -0.00031 -0.00062
Cs2 -0.00369 0.00017 0.00051
Cs3 0.00239 -0.00019 0.00124
Cs4 0.00202 -0.00023 0.00139
Cs5 0.00537 -0.00438 0.00064
Cs6 0.00006 0.00030 -0.00121

F5 moved by 0.00349 0.00000 -0.01459
F1 -0.00004 0.00066 -0.00196
F2 -0.00137 0.00000 -0.00383
F3 -0.00004 -0.00066 -0.00196
F4 -0.00177 0.00225 -0.00310
F5 -0.04416 0.00000 0.12178
F6 -0.00177 -0.00225 -0.00310
F7 0.00167 -0.00027 -0.00134
F8 0.00278 0.00000 -0.00088
F9 0.00577 0.00461 0.00644
F10 -0.00473 -0.00499 0.00373
F11 0.00065 0.00000 0.00221
F12 -0.00473 0.00500 0.00373
F13 0.00398 0.01548 -0.01936
F14 0.00578 -0.00461 0.00645
F15 -0.00165 0.00000 -0.00250
F16 0.00398 -0.01547 -0.01936
F17 0.00714 0.00000 -0.00079
F18 0.00167 0.00027 -0.00134
Mg1 -0.00005 0.00000 0.00174
Mg2 -0.00300 0.00000 -0.00491
Ni1 0.04139 0.00000 -0.04822
Ni2 0.00118 0.00000 0.00220
Zn1 -0.00019 0.00000 0.00442
Zn2 -0.01223 0.00000 -0.03670
Cs1 0.00042 0.00000 -0.00328
Cs2 -0.00307 0.00000 0.00084
Cs3 0.00086 0.00000 0.00527
Cs4 -0.00229 0.00000 -0.00392
Cs5 0.00269 0.00000 -0.00537
Cs6 0.00118 0.00000 0.00309

F5 moved by -0.00349 0.00000 0.01459
F1 0.00052 -0.00045 0.00329
F2 0.00137 0.00000 0.00375
F3 0.00052 0.00045 0.00329
F4 -0.00270 -0.00144 0.00340
F5 0.04198 0.00000 -0.12940
F6 -0.00269 0.00144 0.00340
F7 0.00227 -0.00041 0.00423
F8 0.00207 0.00000 0.00293
F9 -0.00124 -0.00383 -0.00680
F10 0.00420 0.00476 -0.00511
F11 -0.00065 0.00000 -0.00217
F12 0.00420 -0.00476 -0.00511
F13 -0.00812 -0.01524 0.01696
F14 -0.00123 0.00383 -0.00679
F15 -0.00326 0.00000 0.00429
F16 -0.00812 0.01525 0.01696
F17 -0.00225 0.00000 -0.00111
F18 0.00227 0.00040 0.00422
Mg1 0.00169 0.00000 -0.00460
Mg2 0.00137 0.00000 0.00773
Ni1 -0.04677 0.00000 0.05581
Ni2 0.00008 0.00000 -0.00714
Zn1 -0.00157 0.00000 -0.00704
Zn2 0.01588 0.00000 0.04191
Cs1 -0.00026 0.00000 0.00317
Cs2 -0.00042 0.00000 -0.00105
Cs3 0.00265 0.00000 -0.00501
Cs4 -0.00060 0.00000 0.00213
Cs5 0.00005 0.00000 0.00691
Cs6 -0.00119 0.00000 -0.00306

F7 moved by 0.00000 -0.01500 0.00000
F1 -0.00057 -0.00101 0.00049
F2 -0.00576 -0.00084 -0.00802
F3 -0.00043 0.00405 0.00061
F4 0.00120 -0.00086 0.00250
F5 -0.00306 0.00003 -0.00110
F6 -0.00072 0.00419 0.00129
F7 -0.00540 0.10885 -0.03620
F8 -0.00042 -0.00360 0.01619
F9 0.00243 0.00121 -0.00013
F10 -0.00014 0.00051 -0.00025
F11 0.00065 0.00007 0.00041
F12 -0.00023 -0.00055 -0.00028
F13 -0.00200 -0.00003 -0.00078
F14 0.00260 -0.00133 -0.00055
F15 0.00402 -0.00026 -0.00194
F16 -0.00219 -0.00028 -0.00087
F17 0.00195 -0.00055 0.00087
F18 0.00410 -0.03257 0.00026
Mg1 -0.00167 -0.00013 -0.00178
Mg2 -0.00130 -0.00001 0.00030
Ni1 -0.00016 -0.00001 0.00184
Ni2 0.02485 -0.04752 0.02400
Zn1 -0.02017 -0.02426 0.00520
Zn2 0.00180 0.00000 0.00250
Cs1 0.00042 0.00003 -0.00062
Cs2 -0.00085 -0.00292 -0.00279
Cs3 0.00018 -0.00083 0.00126
Cs4 -0.00091 -0.00105 -0.00306
Cs5 0.00117 -0.00003 -0.00039
Cs6 0.00062 -0.00029 0.00102

F7 moved by 0.00000 0.01500 0.00000
F1 0.00106 0.00125 0.00085
F2 0.00577 0.00089 0.00802
F3 0.00099 -0.00431 0.00070
F4 -0.00564 0.00170 -0.00216
F5 -0.00176 -0.00003 -0.00093
F6 -0.00380 -0.00496 -0.00100
F7 0.00883 -0.10575 0.03654
F8 0.00524 0.00367 -0.01404
F9 0.00203 -0.00044 -0.00020
F10 -0.00034 -0.00072 -0.00109
F11 -0.00066 -0.00007 -0.00042
F12 -0.00024 0.00076 -0.00106
F13 -0.00195 0.00071 -0.00213
F14 0.00187 0.00057 0.00023
F15 -0.00896 0.00029 0.00374
F16 -0.00176 -0.00040 -0.00204
F17 0.00299 0.00055 -0.00272
F18 -0.00007 0.03227 0.00269
Mg1 0.00333 0.00014 -0.00106
Mg2 -0.00034 0.00001 0.00255
Ni1 -0.00106 0.00001 0.00310
Ni2 -0.02150 0.04539 -0.02689
Zn1 0.01662 0.02315 -0.00737
Zn2 -0.00005 0.00000 0.00016
Cs1 -0.00043 -0.00003 0.00063
Cs2 -0.00262 0.00289 0.00244
Cs3 0.00344 0.00091 -0.00105
Cs4 -0.00184 0.00114 0.00161
Cs5 0.00157 0.00003 0.00198
Cs6 -0.00069 0.00037 -0.00108

F7 moved by -0.01392 0.00559 -0.00001
F1 -0.00154 -0.00011 0.00153
F2 -0.00557 -0.00409 -0.00966
F3 -0.01515 0.00518 0.00792
F4 -0.00580 0.00447 -0.00425
F5 -0.00237 -0.00003 -0.00133
F6 -0.00878 -0.00359 -0.00662
F7 0.07925 -0.04516 0.02450
F8 0.01416 -0.00262 0.00359
F9 0.00220 -0.00005 0.00010
F10 0.00034 -0.00005 -0.00181
F11 -0.00102 0.00034 -0.00016
F12 0.00056 0.00008 -0.00192
F13 -0.00417 0.00046 -0.00174
F14 0.00211 0.00025 0.00045
F15 -0.01508 0.00347 0.00304
F16 -0.00369 -0.00016 -0.00134
F17 0.00359 0.00013 -0.00075
F18 0.01389 0.01052 0.00375
Mg1 0.01003 -0.00311 -0.00085
Mg2 -0.00170 -0.00004 0.00211
Ni1 -0.00004 -0.00012 0.00230
Ni2 -0.03752 0.03212 -0.02386
Zn1 -0.01758 -0.00033 -0.00209
Zn2 0.00246 -0.00023 0.00509
Cs1 0.00103 0.00048 -0.00017
Cs2 -0.00449 0.00173 0.00140
Cs3 -0.00003 -0.00157 -0.00073
Cs4 -0.00410 0.00072 0.00046
Cs5 0.00131 -0.00010 0.00230
Cs6 -0.00231 0.00141 -0.00126

F7 moved by 0.01392 -0.00559 0.00001
F1 0.00206 0.00035 -0.00019
F2 0.00557 0.00403 0.00961
F3 0.01532 -0.00535 -0.00640
F4 0.00127 -0.00375 0.00465
F5 -0.00246 0.00003 -0.00072
F6 0.00436 0.00287 0.00704
F7 -0.07679 0.04811 -0.02423
F8 -0.00933 0.00277 -0.00176
F9 0.00227 0.00083 -0.00044
F10 -0.00082 -0.00015 0.00047
F11 0.00102 -0.00034 0.00017
F12 -0.00103 0.00012 0.00056
F13 0.00019 0.00023 -0.00118
F14 0.00238 -0.00102 -0.00078
F15 0.01038 -0.00356 -0.00125
F16 -0.00027 -0.00051 -0.00157
F17 0.00134 -0.00014 -0.00105
F18 -0.01009 -0.00977 -0.00088
Mg1 -0.00839 0.00307 -0.00205
Mg2 0.00003 0.00004 0.00074
Ni1 -0.00116 0.00012 0.00265
Ni2 0.04118 -0.03541 0.02166
Zn1 0.01517 -0.00042 -0.00035
Zn2 -0.00069 0.00022 -0.00241
Cs1 -0.00105 -0.00047 0.00017
Cs2 0.00100 -0.00177 -0.00176
Cs3 0.00371 0.00171 0.00094
Cs4 0.00137 -0.00070 -0.00201
Cs5 0.00144 0.00010 -0.00071
Cs6 0.00204 -0.00123 0.00108

F7 moved by 0.00349 0.00000 -0.01459
F1 0.00125 0.00023 0.00270
F2 -0.00311 -0.00194 0.00208
F3 0.00869 -0.00314 0.00041
F4 -0.00515 0.00185 0.00189
F5 -0.00259 0.00004 -0.00378
F6 -0.00704 -0.00122 -0.00157
F7 -0.00571 -0.03340 0.07215
F8 0.00506 0.01316 -0.01769
F9 0.00242 0.00044 -0.00315
F10 -0.00089 0.00009 -0.00262
F11 0.00013 -0.00002 -0.00187
F12 -0.00082 -0.00012 -0.00248
F13 -0.00145 0.00101 -0.00291
F14 0.00265 -0.00088 -0.00415
F15 -0.00247 -0.00149 0.00643
F16 -0.00116 -0.00096 -0.00264
F17 0.00335 0.00064 -0.00388
F18 0.00070 0.00212 0.00924
Mg1 0.00069 0.00078 -0.00325
Mg2 -0.00039 -0.00007 0.00598
Ni1 -0.00186 0.00005 0.00652
Ni2 -0.00812 0.01831 -0.03450
Zn1 0.01155 0.00895 -0.01719
Zn2 0.00159 0.00010 0.00430
Cs1 -0.00080 -0.00008 0.00230
Cs2 -0.00038 -0.00185 -0.00462
Cs3 0.00248 0.00043 -0.00354
Cs4 -0.00053 -0.00326 -0.00592
Cs5 0.00176 -0.00001 0.00433
Cs6 0.00018 0.00024 -0.00257

F7 moved by -0.00349 0.00000 0.01459
F1 -0.00076 -0.00002 -0.00138
F2 0.00311 0.00193 -0.00193
F3 -0.00825 0.00293 0.00089
F4 0.00067 -0.00107 -0.00163
F5 -0.00222 -0.00004 0.00173
F6 0.00257 0.00041 0.00187
F7 0.00954 0.03398 -0.06984
F8 -0.00031 -0.01365 0.02026
F9 0.00204 0.00034 0.00280
F10 0.00039 -0.00029 0.00128
F11 -0.00014 0.00002 0.00184
F12 0.00033 0.00032 0.00114
F13 -0.00248 -0.00032 0.00002
F14 0.00183 0.00009 0.00380
F15 -0.00250 0.00150 -0.00456
F16 -0.00276 0.00028 -0.00024
F17 0.00159 -0.00063 0.00204
F18 0.00322 -0.00121 -0.00631
Mg1 0.00098 -0.00077 0.00043
Mg2 -0.00123 0.00007 -0.00310
Ni1 0.00060 -0.00004 -0.00158
Ni2 0.00998 -0.01896 0.02975
Zn1 -0.01376 -0.00939 0.01441
Zn2 0.00018 -0.00010 -0.00168
Cs1 0.00082 0.00008 -0.00227
Cs2 -0.00297 0.00163 0.00395
Cs3 0.00105 -0.00041 0.00375
Cs4 -0.00225 0.00353 0.00475
Cs5 0.00097 0.00001 -0.00274
Cs6 -0.00020 -0.00022 0.00252

F11 moved by -0.01392 0.00559 -0.00001
F1 0.00212 -0.00005 0.00084
F2 0.00009 0.00013 0.00049
F3 0.00102 0.00192 0.00407
F4 -0.00752 -0.00432 -0.00456
F5 -0.00394 0.00011 -0.00077
F6 -0.01165 0.00497 -0.00763
F7 0.00105 0.00025 0.00137
F8 0.00088 0.00011 0.00128
F9 -0.00701 0.00563 -0.00774
F10 0.00167 -0.00019 -0.00057
F11 0.05240 -0.01815 0.03755
F12 0.00058 0.00208 0.00271
F13 -0.00289 0.00093 -0.00153
F14 -0.00307 -0.00503 -0.00485
F15 -0.00223 -0.00022 -0.00053
F16 -0.00260 -0.00097 -0.00148
F17 0.00268 -0.00021 -0.00233
F18 0.00134 -0.00030 0.00142
Mg1 -0.01395 0.00403 -0.01164
Mg2 -0.01569 0.00409 -0.00853
Ni1 0.00330 0.00079 0.00490
Ni2 0.00453 0.00082 -0.00003
Zn1 -0.00035 -0.00085 -0.00207
Zn2 0.00138 -0.00086 0.00060
Cs1 -0.00319 0.00474 -0.00067
Cs2 -0.00164 -0.00019 0.00067
Cs3 0.00186 -0.00019 0.00091
Cs4 -0.00065 0.00037 -0.00154
Cs5 0.00184 0.00038 0.00012
Cs6 -0.00036 0.00018 -0.00046

F11 moved by 0.00349 0.00000 -0.01459
F1 0.00363 0.00817 -0.00814
F2 -0.00010 0.00000 -0.00621
F3 0.00363 -0.00818 -0.00814
F4 -0.00853 -0.00251 -0.00053
F5 -0.00159 0.00000 0.00119
F6 -0.00852 0.00251 -0.00052
F7 0.00217 -0.00009 -0.00039
F8 0.00326 0.00000 0.00328
F9 -0.00408 0.00329 -0.00094
F10 0.00312 0.00783 -0.00933
F11 0.02618 0.00000 0.13281
F12 0.00312 -0.00783 -0.00933
F13 -0.00181 0.00059 -0.00331
F14 -0.00407 -0.00328 -0.00094
F15 -0.00418 0.00000 -0.00277
F16 -0.00181 -0.00058 -0.00331
F17 0.00078 0.00000 -0.00456
F18 0.00217 0.00008 -0.00039
Mg1 -0.00520 0.00000 -0.04674
Mg2 -0.00519 0.00000 -0.03903
Ni1 0.00190 0.00000 0.00424
Ni2 0.00312 0.00000 -0.00075
Zn1 -0.00500 0.00000 0.00317
Zn2 -0.00318 0.00000 0.00586
Cs1 0.00004 0.00000 -0.00816
Cs2 -0.00110 0.00000 0.00325
Cs3 0.00243 0.00000 0.00348
Cs4 -0.00147 0.00000 -0.00527
Cs5 0.00119 0.00000 -0.00363
Cs6 -0.00088 0.00000 0.00510

F15 moved by -0.01392 0.00559 -0.00001
F1 -0.00660 -0.00734 -0.00303
F2 -0.00138 0.00010 0.00018
F3 -0.01152 0.01007 -0.00490
F4 0.00757 -0.00305 0.00064
F5 -0.00224 0.00008 -0.00021
F6 0.00386 0.00632 0.01191
F7 -0.00980 0.00584 -0.00077
F8 -0.00418 -0.00081 0.00396
F9 0.00214 0.00090 -0.00013
F10 -0.00075 0.00046 0.00007
F11 0.00021 -0.00021 -0.00158
F12 -0.00074 -0.00050 0.00007
F13 -0.00103 0.00006 -0.00062
F14 0.00217 -0.00091 -0.00014
F15 0.09342 -0.01893 -0.02385
F16 -0.00108 0.00035 -0.00015
F17 0.00135 0.00004 -0.00056
F18 -0.00698 -0.00563 -0.00125
Mg1 -0.01602 0.00453 -0.00398
Mg2 0.00023 0.00002 0.00106
Ni1 -0.00149 -0.00016 0.00157
Ni2 -0.05161 0.00554 0.02637
Zn1 0.01028 -0.00072 -0.00193
Zn2 0.00108 -0.00018 -0.00009
Cs1 -0.00020 -0.00036 0.00083
Cs2 -0.00478 0.00028 -0.00176
Cs3 -0.00235 0.00387 0.00048
Cs4 0.00058 -0.00019 -0.00136
Cs5 0.00088 0.00020 -0.00077
Cs6 -0.00100 0.00034 -0.00007

F15 moved by 0.01392 -0.00559 0.00001
F1 0.00706 0.00760 0.00442
F2 0.00136 -0.00010 -0.00019
F3 0.01226 -0.01051 0.00645
F4 -0.01193 0.00394 -0.00056
F5 -0.00259 -0.00009 -0.00183
F6 -0.00814 -0.00714 -0.01163
F7 0.01355 -0.00641 0.00367
F8 0.00903 0.00077 -0.00184
F9 0.00232 -0.00012 -0.00021
F10 0.00027 -0.00067 -0.00143
F11 -0.00023 0.00022 0.00157
F12 0.00026 0.00071 -0.00143
F13 -0.00294 0.00061 -0.00227
F14 0.00232 0.00014 -0.00018
F15 -0.09527 0.01906 0.02195
F16 -0.00289 -0.00102 -0.00275
F17 0.00361 -0.00004 -0.00126
F18 0.01089 0.00621 0.00413
Mg1 0.01811 -0.00449 0.00207
Mg2 -0.00188 -0.00002 0.00180
Ni1 0.00025 0.00016 0.00336
Ni2 0.04880 -0.00574 -0.02820
Zn1 -0.01203 0.00079 -0.00073
Zn2 0.00072 0.00018 0.00277
Cs1 0.00022 0.00036 -0.00083
Cs2 0.00116 -0.00029 0.00136
Cs3 0.00587 -0.00377 -0.00027
Cs4 -0.00334 0.00019 -0.00023
Cs5 0.00185 -0.00020 0.00236
Cs6 0.00132 -0.00034 -0.00007

F15 moved by 0.00349 0.00000 -0.01459
F1 -0.00218 -0.00167 0.00388
F2 0.00073 0.00000 0.00260
F3 -0.00218 0.00167 0.00388
F4 0.00159 0.01611 -0.02069
F5 -0.00197 0.00000 -0.00451
F6 0.00160 -0.01612 -0.02069
F7 0.00572 -0.00461 0.00781
F8 0.00789 0.00000 0.00134
F9 0.00195 0.00024 -0.00279
F10 -0.00057 0.00021 -0.00309
F11 -0.00155 0.00000 -0.00363
F12 -0.00057 -0.00021 -0.00309
F13 -0.00135 0.00222 -0.00449
F14 0.00196 -0.00024 -0.00278
F15 -0.04886 0.00000 0.12540
F16 -0.00135 -0.00222 -0.00448
F17 0.00313 0.00000 -0.00251
F18 0.00572 0.00461 0.00781
Mg1 -0.00388 0.00000 -0.03576
Mg2 -0.00026 0.00000 0.00632
Ni1 -0.00019 0.00000 0.00676
Ni2 0.03790 0.00000 -0.05125
Zn1 -0.00382 0.00000 -0.00732
Zn2 -0.00003 0.00000 0.00437
Cs1 0.00127 0.00000 0.00276
Cs2 -0.00199 0.00000 -0.00250
Cs3 0.00302 0.00000 -0.00602
Cs4 -0.00302 0.00000 0.00003
Cs5 0.00054 0.00000 0.00577
Cs6 0.00073 0.00000 -0.00315

F15 moved by -0.00349 0.00000 0.01459
F1 0.00256 0.00179 -0.00260
F2 -0.00074 0.00000 -0.00255
F3 0.00256 -0.00179 -0.00260
F4 -0.00622 -0.01582 0.02160
F5 -0.00286 0.00000 0.00245
F6 -0.00621 0.01581 0.02160
F7 -0.00171 0.00393 -0.00493
F8 -0.00312 0.00000 0.00062
F9 0.00251 0.00054 0.00244
F10 0.00009 -0.00041 0.00174
F11 0.00155 0.00000 0.00361
F12 0.00009 0.00041 0.00174
F13 -0.00260 -0.00151 0.00155
F14 0.00252 -0.00053 0.00244
F15 0.04660 0.00000 -0.12930
F16 -0.00260 0.00151 0.00156
F17 0.00182 0.00000 0.00070
F18 -0.00171 -0.00393 -0.00493
Mg1 0.00723 0.00000 0.03559
Mg2 -0.00139 0.00000 -0.00345
Ni1 -0.00101 0.00000 -0.00181
Ni2 -0.04072 0.00000 0.04876
Zn1 0.00207 0.00000 0.00462
Zn2 0.00178 0.00000 -0.00172
Cs1 -0.00129 0.00000 -0.00273
Cs2 -0.00163 0.00000 0.00208
Cs3 0.00049 0.00000 0.00623
Cs4 0.00029 0.00000 -0.00157
Cs5 0.00220 0.00000 -0.00418
Cs6 -0.00055 0.00000 0.00303

Mg1 moved by -0.01392 0.00559 -0.00001
F1 -0.01611 -0.00474 0.00328
F2 0.00004 -0.00063 -0.00442
F3 -0.02616 0.02242 0.00791
F4 -0.02302 -0.00402 0.00258
F5 -0.00224 -0.00018 -0.00183
F6 -0.03256 0.02590 0.00820
F7 0.01154 -0.00261 0.00332
F8 0.01310 -0.00052 0.00149
F9 0.00379 -0.00029 0.00112
F10 -0.00078 -0.00068 -0.00037
F11 -0.01488 0.00409 -0.00843
F12 -0.00085 0.00066 -0.00033
F13 -0.00301 -0.00011 -0.00127
F14 0.00394 0.00028 0.00110
F15 -0.01970 0.00449 -0.00883
F16 -0.00304 0.00012 -0.00134
F17 0.00353 0.00002 -0.00010
F18 0.00902 0.00271 0.00330
Mg1 0.18203 -0.05614 0.00637
Mg2 -0.00232 0.00001 -0.00346
Ni1 -0.00210 -0.00003 0.00154
Ni2 -0.05362 -0.00720 -0.01950
Zn1 -0.01820 0.00827 0.00461
Zn2 0.00335 -0.00003 0.00308
Cs1 0.00630 0.00673 -0.00273
Cs2 -0.00360 0.00003 -0.00218
Cs3 0.00489 0.00389 -0.00420
Cs4 -0.01763 -0.00026 -0.00308
Cs5 -0.00113 -0.00091 0.00717
Cs6 -0.00055 -0.00126 0.00696

Mg1 moved by 0.01392 -0.00559 0.00001
F1 0.01653 0.00511 -0.00200
F2 -0.00004 0.00064 0.00440
F3 0.02909 -0.02615 -0.00811
F4 0.01794 0.00419 -0.00212
F5 -0.00261 0.00018 -0.00027
F6 0.02436 -0.02336 -0.00682
F7 -0.00754 0.00194 -0.00036
F8 -0.00819 0.00054 0.00058
F9 0.00070 0.00106 -0.00147
F10 0.00029 0.00049 -0.00095
F11 0.01476 -0.00403 0.00857
F12 0.00037 -0.00046 -0.00100
F13 -0.00095 0.00078 -0.00165
F14 0.00057 -0.00105 -0.00143
F15 0.01443 -0.00453 0.00994
F16 -0.00092 -0.00078 -0.00158
F17 0.00142 -0.00002 -0.00169
F18 -0.00502 -0.00203 -0.00036
Mg1 -0.17713 0.05702 -0.00789
Mg2 0.00062 -0.00001 0.00623
Ni1 0.00088 0.00003 0.00341
Ni2 0.05390 0.00697 0.01415
Zn1 0.01631 -0.00837 -0.00729
Zn2 -0.00157 0.00003 -0.00040
Cs1 -0.00634 -0.00677 0.00271
Cs2 0.00009 -0.00003 0.00193
Cs3 -0.00133 -0.00384 0.00444
Cs4 0.01500 0.00031 0.00155
Cs5 0.00390 0.00089 -0.00555
Cs6 0.00051 0.00128 -0.00698

Mg1 moved by 0.00349 0.00000 -0.01459
F1 0.01295 0.01340 -0.01826
F2 -0.00037 0.00000 0.00578
F3 0.01295 -0.01340 -0.01826
F4 0.00521 0.01007 -0.01973
F5 -0.00362 0.00000 0.00207
F6 0.00522 -0.01007 -0.01972
F7 0.00039 -0.00010 -0.00074
F8 -0.00124 0.00000 -0.00562
F9 0.00541 0.00008 0.00377
F10 -0.00148 -0.00206 0.00600
F11 -0.00604 0.00000 -0.04084
F12 -0.00147 0.00206 0.00600
F13 -0.00143 -0.00065 0.00311
F14 0.00542 -0.00008 0.00377
F15 -0.00214 0.00000 -0.03452
F16 -0.00143 0.00065 0.00312
F17 0.00181 0.00000 0.00370
F18 0.00039 0.00009 -0.00075
Mg1 -0.03710 0.00000 0.15042
Mg2 -0.00550 0.00000 -0.01789
Ni1 -0.00205 0.00000 -0.00417
Ni2 -0.00221 0.00000 0.02271
Zn1 0.00925 0.00000 -0.00153
Zn2 0.00200 0.00000 -0.00776
Cs1 -0.00452 0.00000 -0.00002
Cs2 -0.00304 0.00000 -0.00591
Cs3 -0.00305 0.00000 -0.00046
Cs4 -0.00018 0.00000 0.00593
Cs5 0.00837 0.00000 -0.00673
Cs6 0.00753 0.00000 -0.01348

Mg1 moved by -0.00349 0.00000 0.01459
F1 -0.01191 -0.01239 0.01951
F2 0.00036 0.00000 -0.00585
F3 -0.01191 0.01239 0.01951
F4 -0.01006 -0.00962 0.02002
F5 -0.00120 0.00000 -0.00411
F6 -0.01005 0.00962 0.02002
F7 0.00357 -0.00055 0.00361
F8 0.00609 0.00000 0.00772
F9 -0.00094 0.00069 -0.00409
F10 0.00099 0.00189 -0.00734
F11 0.00767 0.00000 0.04573
F12 0.00099 -0.00189 -0.00734
F13 -0.00252 0.00131 -0.00603
F14 -0.00093 -0.00069 -0.00408
F15 -0.00436 0.00000 0.03366
F16 -0.00251 -0.00130 -0.00602
F17 0.00311 0.00000 -0.00549
F18 0.00356 0.00055 0.00361
Mg1 0.03801 0.00000 -0.15532
Mg2 0.00389 0.00000 0.02078
Ni1 0.00082 0.00000 0.00910
Ni2 0.00378 0.00000 -0.02752
Zn1 -0.01108 0.00000 -0.00103
Zn2 -0.00024 0.00000 0.01044
Cs1 0.00456 0.00000 -0.00009
Cs2 -0.00048 0.00000 0.00569
Cs3 0.00654 0.00000 0.00078
Cs4 -0.00261 0.00000 -0.00755
Cs5 -0.00572 0.00000 0.00835
Cs6 -0.00741 0.00000 0.01334

Ni1 moved by -0.01392 0.00559 -0.00001
F1 0.00026 -0.00012 0.00159
F2 0.00372 0.00069 0.00496
F3 0.00022 0.00011 0.00153
F4 -0.00170 0.00061 -0.00078
F5 -0.04878 0.00551 0.02780
F6 -0.00179 -0.00061 -0.00076
F7 0.00276 0.00008 0.00045
F8 0.00153 -0.00017 0.00134
F9 -0.02217 -0.00100 -0.00598
F10 0.00921 0.00626 -0.00118
F11 0.00391 0.00081 0.00334
F12 0.01218 -0.00710 -0.00269
F13 -0.03809 0.03745 -0.02478
F14 -0.03818 0.03496 -0.02356
F15 -0.00333 -0.00016 0.00108
F16 -0.02607 -0.00438 -0.00865
F17 -0.04976 0.00554 0.02617
F18 0.00266 -0.00008 0.00046
Mg1 -0.00066 -0.00002 -0.00316
Mg2 -0.05505 -0.00720 -0.01447
Ni1 0.29907 -0.07446 0.02918
Ni2 0.00238 -0.00006 -0.00130
Zn1 -0.00265 -0.00001 -0.00370
Zn2 -0.05191 -0.00734 -0.01382
Cs1 -0.00636 0.00097 -0.00090
Cs2 0.00083 0.00544 0.00547
Cs3 0.00629 -0.00105 -0.00099
Cs4 0.00316 -0.00107 -0.00198
Cs5 0.00463 0.00554 0.00632
Cs6 -0.00623 0.00086 -0.00102

Ni1 moved by 0.01392 -0.00559 0.00001
F1 0.00022 0.00031 -0.00025
F2 -0.00372 -0.00070 -0.00501
F3 0.00025 -0.00030 -0.00019
F4 -0.00278 0.00016 0.00111
F5 0.04775 -0.00530 -0.03312
F6 -0.00268 -0.00017 0.00110
F7 0.00120 -0.00076 0.00245
F8 0.00332 0.00017 0.00071
F9 0.02658 0.00150 0.00548
F10 -0.00969 -0.00646 -0.00016
F11 -0.00391 -0.00080 -0.00331
F12 -0.01266 0.00730 0.00136
F13 0.03652 -0.04023 0.02475
F14 0.04013 -0.03241 0.02043
F15 -0.00159 0.00016 0.00071
F16 0.02210 0.00404 0.00593
F17 0.05063 -0.00575 -0.02481
F18 0.00129 0.00075 0.00244
Mg1 0.00232 0.00003 0.00030
Mg2 0.05247 0.00698 0.01693
Ni1 -0.29973 0.07453 -0.02419
Ni2 -0.00114 0.00005 -0.00366
Zn1 0.00089 0.00001 0.00106
Zn2 0.05455 0.00757 0.01683
Cs1 0.00637 -0.00096 0.00089
Cs2 -0.00430 -0.00536 -0.00569
Cs3 -0.00278 0.00105 0.00119
Cs4 -0.00591 0.00106 0.00044
Cs5 -0.00192 -0.00562 -0.00476
Cs6 0.00622 -0.00086 0.00103

Ni1 moved by 0.00349 0.00000 -0.01459
F1 0.00097 -0.00059 0.00429
F2 0.00151 0.00000 0.00216
F3 0.00097 0.00059 0.00429
F4 -0.00268 -0.00029 0.00440
F5 0.03761 0.00000 -0.05582
F6 -0.00267 0.00028 0.00440
F7 0.00137 -0.00105 0.00566
F8 0.00213 0.00000 0.00549
F9 -0.00568 -0.01724 -0.03142
F10 -0.00233 -0.00241 -0.00696
F11 0.00157 0.00000 0.00151
F12 -0.00233 0.00241 -0.00696
F13 -0.00781 0.01933 -0.03277
F14 -0.00567 0.01725 -0.03141
F15 -0.00319 0.00000 0.00492
F16 -0.00781 -0.01933 -0.03277
F17 0.04151 0.00000 -0.04927
F18 0.00137 0.00104 0.00566
Mg1 0.00024 0.00000 -0.00785
Mg2 -0.00490 0.00000 0.02626
Ni1 -0.04792 0.00000 0.20355
Ni2 0.00142 0.00000 -0.00921
Zn1 -0.00145 0.00000 -0.00817
Zn2 -0.00291 0.00000 0.02790
Cs1 0.00043 0.00000 -0.00235
Cs2 0.00200 0.00000 0.00192
Cs3 0.00065 0.00000 -0.01344
Cs4 -0.00237 0.00000 -0.01465
Cs5 0.00526 0.00000 0.00303
Cs6 0.00070 0.00000 -0.00240

Ni1 moved by -0.00349 0.00000 0.01459
F1 -0.00049 0.00078 -0.00294
F2 -0.00150 0.00000 -0.00211
F3 -0.00049 -0.00078 -0.00294
F4 -0.00182 0.00104 -0.00409
F5 -0.03809 0.00000 0.05111
F6 -0.00181 -0.00104 -0.00408
F7 0.00261 0.00039 -0.00274
F8 0.00272 0.00000 -0.00344
F9 0.00944 0.01735 0.03090
F10 0.00186 0.00223 0.00561
F11 -0.00158 0.00000 -0.00155
F12 0.00186 -0.00223 0.00561
F13 0.00457 -0.01933 0.03004
F14 0.00944 -0.01735 0.03091
F15 -0.00174 0.00000 -0.00312
F16 0.00457 0.01934 0.03004
F17 -0.04090 0.00000 0.04991
F18 0.00261 -0.00039 -0.00274
Mg1 0.00143 0.00000 0.00502
Mg2 0.00344 0.00000 -0.02341
Ni1 0.04666 0.00000 -0.19841
Ni2 -0.00018 0.00000 0.00425
Zn1 -0.00033 0.00000 0.00549
Zn2 0.00446 0.00000 -0.02523
Cs1 -0.00042 0.00000 0.00237
Cs2 -0.00551 0.00000 -0.00222
Cs3 0.00289 0.00000 0.01382
Cs4 -0.00040 0.00000 0.01293
Cs5 -0.00251 0.00000 -0.00140
Cs6 -0.00072 0.00000 0.00238

Zn1 moved by -0.01392 0.00559 -0.00001
F1 -0.01164 -0.00627 0.00313
F2 -0.00853 0.00192 -0.00632
F3 -0.02693 0.02933 0.01112
F4 0.00766 -0.00261 0.00218
F5 -0.00114 0.00002 -0.00007
F6 0.00504 0.00229 0.00219
F7 -0.01737 -0.00812 0.00517
F8 -0.01484 0.00324 -0.01599
F9 0.00116 0.00072 -0.00010
F10 -0.00091 -0.00104 -0.00036
F11 0.00051 -0.00086 -0.00378
F12 -0.00100 0.00105 -0.00030
F13 0.00001 0.00119 -0.00034
F14 0.00121 -0.00071 0.00000
F15 0.00866 -0.00078 0.00075
F16 -0.00016 -0.00119 -0.00030
F17 0.00265 -0.00018 -0.00171
F18 -0.02314 0.02467 0.01007
Mg1 -0.01638 0.00840 0.00416
Mg2 0.00162 -0.00004 0.00307
Ni1 -0.00237 -0.00001 0.00150
Ni2 -0.05214 -0.00731 -0.01851
Zn1 0.16019 -0.05093 0.00731
Zn2 -0.00141 0.00012 -0.00466
Cs1 -0.00042 -0.00161 0.00720
Cs2 -0.00397 -0.00094 0.00628
Cs3 -0.01451 -0.00043 -0.00221
Cs4 0.00240 0.00389 -0.00518
Cs5 -0.00070 0.00004 -0.00163
Cs6 0.00649 0.00613 -0.00270

Zn1 moved by 0.01392 -0.00559 0.00001
F1 0.01227 0.00630 -0.00177
F2 0.00872 -0.00202 0.00621
F3 0.02526 -0.02600 -0.00821
F4 -0.01216 0.00338 -0.00192
F5 -0.00370 -0.00002 -0.00200
F6 -0.00955 -0.00308 -0.00189
F7 0.02202 0.00832 -0.00251
F8 0.02007 -0.00312 0.01919
F9 0.00331 0.00005 -0.00023
F10 0.00045 0.00087 -0.00101
F11 -0.00052 0.00085 0.00378
F12 0.00055 -0.00088 -0.00106
F13 -0.00401 -0.00053 -0.00257
F14 0.00327 -0.00005 -0.00031
F15 -0.01364 0.00074 0.00105
F16 -0.00382 0.00053 -0.00260
F17 0.00229 0.00018 -0.00007
F18 0.03047 -0.02720 -0.00832
Mg1 0.01812 -0.00824 -0.00698
Mg2 -0.00330 0.00003 -0.00023
Ni1 0.00117 0.00001 0.00343
Ni2 0.05432 0.00761 0.01396
Zn1 -0.16543 0.04956 -0.01160
Zn2 0.00323 -0.00012 0.00745
Cs1 0.00047 0.00158 -0.00719
Cs2 0.00044 0.00096 -0.00657
Cs3 0.01793 0.00038 0.00239
Cs4 -0.00520 -0.00394 0.00362
Cs5 0.00344 -0.00003 0.00322
Cs6 -0.00646 -0.00609 0.00272

Zn1 moved by 0.00349 0.00000 -0.01459
F1 0.01290 0.01578 -0.01553
F2 -0.00948 0.00000 -0.04454
F3 0.01289 -0.01579 -0.01553
F4 -0.00417 0.00075 -0.00217
F5 -0.00248 0.00000 0.00452
F6 -0.00416 -0.00075 -0.00216
F7 0.00957 0.01023 -0.01554
F8 0.00039 0.00000 -0.03443
F9 0.00302 0.00144 0.00490
F10 -0.00198 -0.00274 0.00651
F11 -0.00090 0.00000 0.00531
F12 -0.00198 0.00274 0.00651
F13 0.00192 0.00126 0.00229
F14 0.00303 -0.00144 0.00490
F15 -0.00588 0.00000 -0.00520
F16 0.00192 -0.00125 0.00229
F17 0.00092 0.00000 0.00198
F18 0.00957 -0.01023 -0.01554
Mg1 0.01143 0.00000 -0.00163
Mg2 0.00039 0.00000 -0.00766
Ni1 -0.00265 0.00000 -0.00471
Ni2 -0.00224 0.00000 0.02423
Zn1 -0.03154 0.00000 0.14389
Zn2 -0.00489 0.00000 -0.02337
Cs1 0.00769 0.00000 -0.01394
Cs2 0.00500 0.00000 -0.00726
Cs3 0.00305 0.00000 0.00733
Cs4 -0.00665 0.00000 -0.00104
Cs5 -0.00022 0.00000 -0.00577
Cs6 -0.00444 0.00000 0.00132

Zn1 moved by -0.00349 0.00000 0.01459
F1 -0.01299 -0.01653 0.01685
F2 0.00770 0.00000 0.03941
F3 -0.01299 0.01652 0.01685
F4 -0.00031 0.00000 0.00254
F5 -0.00234 0.00000 -0.00658
F6 -0.00030 0.00000 0.00254
F7 -0.00517 -0.01054 0.01859
F8 0.00619 0.00000 0.03885
F9 0.00143 -0.00069 -0.00523
F10 0.00152 0.00254 -0.00786
F11 0.00091 0.00000 -0.00525
F12 0.00152 -0.00254 -0.00786
F13 -0.00588 -0.00059 -0.00521
F14 0.00144 0.00069 -0.00522
F15 0.00096 0.00000 0.00695
F16 -0.00588 0.00059 -0.00521
F17 0.00402 0.00000 -0.00380
F18 -0.00517 0.01053 0.01859
Mg1 -0.00970 0.00000 -0.00132
Mg2 -0.00204 0.00000 0.01050
Ni1 0.00144 0.00000 0.00966
Ni2 0.00322 0.00000 -0.02935
Zn1 0.03029 0.00000 -0.14393
Zn2 0.00660 0.00000 0.02595
Cs1 -0.00781 0.00000 0.01405
Cs2 -0.00843 0.00000 0.00700
Cs3 0.00052 0.00000 -0.00703
Cs4 0.00391 0.00000 -0.00063
Cs5 0.00298 0.00000 0.00733
Cs6 0.00441 0.00000 -0.00120

Cs1 moved by -0.01392 0.00559 -0.00001
F1 -0.00188 0.00148 0.00281
F2 -0.00046 0.00017 -0.00142
F3 -0.00201 0.00102 0.00100
F4 -0.00406 0.00180 -0.00053
F5 -0.00458 0.00031 -0.00109
F6 -0.00365 -0.00126 -0.00002
F7 0.00299 0.00005 0.00096
F8 0.00066 0.00032 0.00080
F9 0.00092 -0.00040 -0.00029
F10 -0.00237 0.00133 0.00156
F11 -0.00319 0.00474 -0.00073
F12 -0.00249 0.00122 -0.00036
F13 -0.00098 0.00072 -0.00196
F14 0.00072 0.00079 -0.00064
F15 -0.00268 -0.00036 0.00207
F16 -0.00059 -0.00074 -0.00193
F17 0.00226 -0.00036 0.00027
F18 0.00337 -0.00007 0.00099
Mg1 0.00719 0.00679 -0.00423
Mg2 0.00545 0.00671 -0.00141
Ni1 -0.00698 0.00095 0.00137
Ni2 -0.00573 0.00098 -0.00361
Zn1 -0.00137 -0.00158 0.00593
Zn2 0.00048 -0.00161 0.00864
Cs1 0.03131 -0.02447 -0.00675
Cs2 -0.00196 -0.00037 -0.00202
Cs3 0.00157 -0.00038 -0.00177
Cs4 -0.00752 0.00094 -0.00005
Cs5 -0.00475 0.00099 0.00157
Cs6 0.00035 0.00028 0.00083

Cs1 moved by 0.00349 0.00000 -0.01459
F1 0.00139 -0.00395 -0.00522
F2 0.00020 0.00000 0.00711
F3 0.00138 0.00395 -0.00522
F4 -0.00230 0.00134 -0.00259
F5 -0.00146 0.00000 -0.00402
F6 -0.00229 -0.00134 -0.00258
F7 0.00125 -0.00105 0.00375
F8 0.00359 0.00000 -0.00209
F9 0.00223 -0.00053 -0.00286
F10 0.00078 -0.00380 -0.00603
F11 0.00010 0.00000 -0.00815
F12 0.00078 0.00380 -0.00603
F13 -0.00269 -0.00037 0.00085
F14 0.00223 0.00053 -0.00286
F15 -0.00153 0.00000 0.00354
F16 -0.00269 0.00038 0.00086
F17 0.00338 0.00000 0.00177
F18 0.00124 0.00104 0.00375
Mg1 -0.00364 0.00000 -0.00129
Mg2 -0.00523 0.00000 0.00141
Ni1 0.00004 0.00000 0.00014
Ni2 0.00130 0.00000 -0.00475
Zn1 0.00686 0.00000 -0.01543
Zn2 0.00846 0.00000 -0.01260
Cs1 -0.01498 0.00000 0.06702
Cs2 -0.00350 0.00000 -0.00544
Cs3 -0.00002 0.00000 -0.00521
Cs4 0.00087 0.00000 0.00291
Cs5 0.00360 0.00000 0.00444
Cs6 0.00067 0.00000 -0.00521

Cs2 moved by -0.01392 0.00559 -0.00001
F1 0.00128 0.00078 0.00033
F2 -0.00100 0.00031 0.00088
F3 0.00146 -0.00087 0.00025
F4 -0.00231 0.00018 0.00056
F5 -0.00048 -0.00017 -0.00183
F6 -0.00238 -0.00016 0.00053
F7 -0.00072 0.00159 0.00277
F8 0.00179 0.00019 0.00003
F9 -0.00030 0.00030 -0.00096
F10 -0.00042 0.00110 -0.00097
F11 0.00011 -0.00019 0.00066
F12 -0.00095 0.00010 -0.00049
F13 -0.00357 -0.00077 -0.00136
F14 0.00000 0.00040 0.00089
F15 -0.00537 0.00029 0.00009
F16 -0.00497 0.00133 -0.00144
F17 -0.00164 0.00385 -0.00070
F18 -0.00017 0.00060 0.00151
Mg1 -0.00102 0.00003 -0.00309
Mg2 0.00232 0.00390 -0.00241
Ni1 0.00190 0.00533 0.00664
Ni2 0.00515 -0.00105 -0.00250
Zn1 -0.00307 -0.00096 0.00457
Zn2 -0.01540 -0.00045 -0.00138
Cs1 -0.00019 -0.00038 -0.00172
Cs2 0.03702 -0.01874 -0.00317
Cs3 0.00174 0.00263 -0.00319
Cs4 -0.00097 0.00024 0.00007
Cs5 -0.00180 -0.00045 0.00468
Cs6 -0.00599 0.00104 0.00072

Cs2 moved by 0.01392 -0.00559 0.00001
F1 -0.00081 -0.00059 0.00100
F2 0.00067 -0.00031 -0.00077
F3 -0.00099 0.00068 0.00108
F4 -0.00217 0.00058 -0.00023
F5 -0.00434 0.00018 -0.00022
F6 -0.00208 -0.00061 -0.00019
F7 0.00465 -0.00222 0.00026
F8 0.00306 -0.00019 0.00203
F9 0.00478 0.00048 0.00064
F10 -0.00030 -0.00113 -0.00052
F11 -0.00012 0.00019 -0.00067
F12 0.00036 0.00003 -0.00090
F13 -0.00020 0.00160 -0.00158
F14 0.00450 -0.00120 -0.00124
F15 0.00057 -0.00028 0.00186
F16 0.00157 -0.00235 -0.00155
F17 0.00658 -0.00379 -0.00114
F18 0.00412 0.00008 0.00140
Mg1 0.00267 -0.00003 0.00025
Mg2 -0.00391 -0.00383 0.00525
Ni1 -0.00323 -0.00547 -0.00176
Ni2 -0.00393 0.00104 -0.00252
Zn1 0.00134 0.00094 -0.00717
Zn2 0.01703 0.00037 0.00396
Cs1 0.00020 0.00037 0.00173
Cs2 -0.04054 0.01890 0.00303
Cs3 0.00174 -0.00270 0.00347
Cs4 -0.00178 -0.00024 -0.00164
Cs5 0.00456 0.00047 -0.00317
Cs6 0.00602 -0.00098 -0.00068

Cs2 moved by 0.00349 0.00000 -0.01459
F1 -0.00025 -0.00036 0.00290
F2 -0.00025 0.00000 -0.00575
F3 -0.00025 0.00036 0.00290
F4 -0.00109 -0.00073 0.00390
F5 -0.00358 0.00000 -0.00007
F6 -0.00108 0.00073 0.00390
F7 0.00314 -0.00297 -0.00260
F8 0.00142 0.00000 0.00613
F9 0.00256 0.00265 -0.00448
F10 0.00059 0.00086 -0.00350
F11 0.00080 0.00000 0.00339
F12 0.00060 -0.00086 -0.00350
F13 -0.00174 0.00187 -0.00523
F14 0.00257 -0.00265 -0.00447
F15 -0.00328 0.00000 -0.00144
F16 -0.00174 -0.00186 -0.00522
F17 0.00390 0.00000 -0.00699
F18 0.00314 0.00296 -0.00260
Mg1 -0.00085 0.00000 -0.00732
Mg2 -0.00615 0.00000 0.00073
Ni1 0.00460 0.00000 0.00495
Ni2 -0.00162 0.00000 -0.01627
Zn1 0.00634 0.00000 -0.00830
Zn2 0.00256 0.00000 0.00862
Cs1 -0.00195 0.00000 -0.00537
Cs2 -0.01471 0.00000 0.05269
Cs3 -0.00172 0.00000 0.00012
Cs4 -0.00063 0.00000 -0.00585
Cs5 0.00639 0.00000 -0.00494
Cs6 0.00231 0.00000 0.00366

Cs2 moved by -0.00349 0.00000 0.01459
F1 0.00074 0.00056 -0.00155
F2 0.00015 0.00000 0.00586
F3 0.00074 -0.00056 -0.00155
F4 -0.00342 0.00150 -0.00358
F5 -0.00127 0.00000 -0.00204
F6 -0.00341 -0.00151 -0.00358
F7 0.00065 0.00253 0.00601
F8 0.00344 0.00000 -0.00409
F9 0.00194 -0.00161 0.00374
F10 -0.00111 -0.00102 0.00212
F11 -0.00080 0.00000 -0.00340
F12 -0.00111 0.00102 0.00212
F13 -0.00215 -0.00114 0.00231
F14 0.00195 0.00161 0.00375
F15 -0.00150 0.00000 0.00347
F16 -0.00214 0.00114 0.00231
F17 0.00105 0.00000 0.00518
F18 0.00065 -0.00254 0.00600
Mg1 0.00252 0.00000 0.00447
Mg2 0.00446 0.00000 0.00222
Ni1 -0.00581 0.00000 0.00012
Ni2 0.00293 0.00000 0.01153
Zn1 -0.00825 0.00000 0.00569
Zn2 -0.00074 0.00000 -0.00593
Cs1 0.00192 0.00000 0.00536
Cs2 0.01131 0.00000 -0.05365
Cs3 0.00527 0.00000 0.00005
Cs4 -0.00212 0.00000 0.00429
Cs5 -0.00352 0.00000 0.00648
Cs6 -0.00233 0.00000 -0.00373

Cs4 moved by -0.01392 0.00559 -0.00001
F1 -0.00117 -0.00001 0.00077
F2 0.00019 -0.00016 0.00106
F3 -0.00091 0.00068 0.00111
F4 -0.00416 -0.00110 0.00039
F5 -0.00581 0.00023 -0.00257
F6 -0.00573 0.00179 0.00034
F7 -0.00070 0.00048 0.00291
F8 -0.00157 0.00446 0.00131
F9 -0.00007 0.00083 -0.00028
F10 0.00080 0.00054 -0.00106
F11 0.00045 0.00038 0.00005
F12 0.00098 -0.00060 -0.00114
F13 -0.00207 0.00016 -0.00109
F14 -0.00085 0.00112 0.00083
F15 -0.00049 -0.00018 -0.00021
F16 -0.00216 -0.00013 -0.00112
F17 0.00198 0.00020 -0.00180
F18 -0.00045 0.00031 0.00039
Mg1 -0.01555 -0.00032 -0.00421
Mg2 -0.00333 -0.00091 0.00757
Ni1 0.00392 -0.00107 0.00258
Ni2 0.00384 0.00551 0.00198
Zn1 0.00296 0.00396 -0.00547
Zn2 -0.00119 0.00003 -0.00069
Cs1 -0.00612 0.00100 0.00069
Cs2 -0.00135 0.00024 0.00069
Cs3 -0.00142 -0.00045 0.00405
Cs4 0.03870 -0.01930 -0.00265
Cs5 0.00154 0.00266 -0.00256
Cs6 -0.00023 -0.00035 -0.00190

Cs4 moved by 0.01392 -0.00559 0.00001
F1 0.00135 0.00034 0.00043
F2 -0.00020 0.00016 -0.00106
F3 0.00126 -0.00092 0.00019
F4 -0.00014 0.00202 -0.00009
F5 0.00110 -0.00022 0.00070
F6 0.00181 -0.00292 -0.00008
F7 0.00466 -0.00120 -0.00004
F8 0.00642 -0.00439 0.00071
F9 0.00453 -0.00005 -0.00005
F10 -0.00127 -0.00072 -0.00030
F11 -0.00075 -0.00037 0.00004
F12 -0.00144 0.00079 -0.00023
F13 -0.00189 0.00051 -0.00181
F14 0.00530 -0.00184 -0.00103
F15 -0.00441 0.00020 0.00202
F16 -0.00179 -0.00053 -0.00178
F17 0.00295 -0.00020 0.00001
F18 0.00442 0.00036 0.00253
Mg1 0.01707 0.00025 0.00127
Mg2 0.00170 0.00088 -0.00466
Ni1 -0.00515 0.00106 0.00230
Ni2 -0.00271 -0.00565 -0.00700
Zn1 -0.00464 -0.00388 0.00279
Zn2 0.00295 -0.00004 0.00337
Cs1 0.00615 -0.00094 -0.00065
Cs2 -0.00217 -0.00024 -0.00093
Cs3 0.00494 0.00047 -0.00388
Cs4 -0.04142 0.01946 0.00115
Cs5 0.00117 -0.00273 0.00417
Cs6 0.00025 0.00034 0.00190

Cs4 moved by 0.00349 0.00000 -0.01459
F1 0.00057 0.00073 -0.00224
F2 0.00097 0.00000 0.00453
F3 0.00057 -0.00073 -0.00224
F4 -0.00192 0.00204 -0.00382
F5 -0.00383 0.00000 -0.00408
F6 -0.00191 -0.00204 -0.00382
F7 0.00303 -0.00287 -0.00406
F8 0.00358 0.00000 -0.00517
F9 0.00399 0.00209 -0.00366
F10 -0.00067 -0.00043 0.00152
F11 -0.00094 0.00000 -0.00458
F12 -0.00067 0.00043 0.00152
F13 -0.00084 -0.00077 0.00226
F14 0.00400 -0.00209 -0.00365
F15 -0.00355 0.00000 0.00181
F16 -0.00084 0.00077 0.00226
F17 0.00095 0.00000 0.00390
F18 0.00303 0.00286 -0.00407
Mg1 0.00252 0.00000 0.00543
Mg2 0.00640 0.00000 -0.00602
Ni1 -0.00297 0.00000 -0.01154
Ni2 0.00561 0.00000 0.00006
Zn1 -0.00647 0.00000 -0.00155
Zn2 -0.00113 0.00000 -0.00531
Cs1 0.00232 0.00000 0.00366
Cs2 -0.00096 0.00000 -0.00517
Cs3 0.00673 0.00000 -0.00562
Cs4 -0.01341 0.00000 0.05441
Cs5 -0.00218 0.00000 0.00054
Cs6 -0.00195 0.00000 -0.00533

Cs4 moved by -0.00349 0.00000 0.01459
F1 -0.00013 -0.00051 0.00355
F2 -0.00097 0.00000 -0.00455
F3 -0.00013 0.00051 0.00355
F4 -0.00250 -0.00122 0.00414
F5 -0.00082 0.00000 0.00229
F6 -0.00250 0.00122 0.00415
F7 0.00097 0.00189 0.00653
F8 0.00127 0.00000 0.00719
F9 0.00029 -0.00153 0.00380
F10 0.00021 0.00025 -0.00286
F11 0.00085 0.00000 0.00468
F12 0.00021 -0.00025 -0.00286
F13 -0.00314 0.00145 -0.00518
F14 0.00030 0.00153 0.00381
F15 -0.00137 0.00000 -0.00006
F16 -0.00314 -0.00145 -0.00517
F17 0.00400 0.00000 -0.00571
F18 0.00097 -0.00190 0.00653
Mg1 -0.00080 0.00000 -0.00826
Mg2 -0.00821 0.00000 0.00894
Ni1 0.00182 0.00000 0.01671
Ni2 -0.00436 0.00000 -0.00489
Zn1 0.00466 0.00000 -0.00099
Zn2 0.00291 0.00000 0.00798
Cs1 -0.00234 0.00000 -0.00373
Cs2 -0.00255 0.00000 0.00495
Cs3 -0.00310 0.00000 0.00582
Cs4 0.01074 0.00000 -0.05666
Cs5 0.00497 0.00000 0.00097
Cs6 0.00191 0.00000 0.00532

Cs6 moved by -0.01392 0.00559 -0.00001
F1 -0.00241 0.00040 0.00284
F2 -0.00257 0.00568 -0.00103
F3 -0.00188 0.00111 0.00069
F4 -0.00140 0.00073 -0.00044
F5 -0.00248 -0.00030 0.00008
F6 -0.00106 -0.00072 -0.00041
F7 -0.00028 0.00028 0.00107
F8 0.00238 -0.00029 0.00214
F9 0.00341 0.00005 -0.00073
F10 -0.00287 0.00017 0.00141
F11 -0.00036 0.00018 -0.00092
F12 -0.00235 0.00130 -0.00065
F13 -0.00454 0.00118 -0.00204
F14 0.00309 -0.00003 -0.00075
F15 -0.00381 0.00034 0.00132
F16 -0.00348 -0.00086 -0.00156
F17 0.00150 0.00034 -0.00066
F18 0.00057 -0.00011 0.00141
Mg1 0.00034 -0.00127 0.00559
Mg2 -0.00140 -0.00126 0.00839
Ni1 -0.00682 0.00087 0.00164
Ni2 -0.00562 0.00085 -0.00328
Zn1 0.00555 0.00608 -0.00402
Zn2 0.00740 0.00614 -0.00133
Cs1 0.00035 0.00028 0.00072
Cs2 -0.00777 0.00098 0.00064
Cs3 -0.00423 0.00104 0.00092
Cs4 -0.00162 -0.00034 -0.00269
Cs5 0.00115 -0.00035 -0.00111
Cs6 0.03126 -0.02248 -0.00727

Cs6 moved by 0.00349 0.00000 -0.01459
F1 0.00215 -0.00125 -0.00454
F2 -0.00036 0.00000 -0.00889
F3 0.00215 0.00125 -0.00454
F4 -0.00271 -0.00017 0.00257
F5 -0.00112 0.00000 0.00206
F6 -0.00270 0.00017 0.00257
F7 0.00168 0.00051 -0.00119
F8 0.00370 0.00000 0.00414
F9 0.00175 0.00094 0.00223
F10 0.00182 -0.00171 -0.00640
F11 -0.00040 0.00000 0.00521
F12 0.00182 0.00171 -0.00641
F13 -0.00233 0.00123 -0.00415
F14 0.00176 -0.00094 0.00223
F15 -0.00227 0.00000 -0.00221
F16 -0.00233 -0.00123 -0.00414
F17 0.00287 0.00000 -0.00414
F18 0.00168 -0.00052 -0.00119
Mg1 0.00820 0.00000 -0.01475
Mg2 0.00670 0.00000 -0.01208
Ni1 -0.00010 0.00000 0.00005
Ni2 0.00109 0.00000 -0.00495
Zn1 -0.00531 0.00000 -0.00016
Zn2 -0.00362 0.00000 0.00266
Cs1 0.00079 0.00000 -0.00518
Cs2 0.00048 0.00000 0.00358
Cs3 0.00399 0.00000 0.00377
Cs4 -0.00329 0.00000 -0.00611
Cs5 -0.00057 0.00000 -0.00455
Cs6 -0.01550 0.00000 0.06447
```

### The stretched cell

Its vectors, as rows in Å, are:

```
  0.0000   -6.1337    0.0000
 -7.6163    3.0668   -0.0009
  2.4712    0.0000  -10.3305
```

It returned this stress in GPa, positive in tension:

```
0.6186  0.0000  0.0007
0.0000  0.6139  0.0000
0.0007  0.0000  0.6147
```

So its pressure is -0.6227 GPa from the relaxed cell's 0.0070, at a volume +1.20% from it. The largest force left on an atom is 2.6 meV/Å. Its displaced cells returned these forces in eV/Å, with the shifts in Å:

```
at rest
F1 0.00023 0.00009 0.00068
F2 0.00000 0.00000 0.00000
F3 0.00022 -0.00009 0.00068
F4 -0.00227 0.00034 0.00020
F5 -0.00240 0.00000 -0.00106
F6 -0.00228 -0.00034 0.00019
F7 0.00202 -0.00029 0.00142
F8 0.00240 0.00000 0.00105
F9 0.00228 0.00034 -0.00019
F10 -0.00023 -0.00009 -0.00068
F11 0.00000 0.00000 0.00000
F12 -0.00022 0.00009 -0.00068
F13 -0.00202 0.00029 -0.00142
F14 0.00227 -0.00034 -0.00019
F15 -0.00244 0.00000 0.00087
F16 -0.00202 -0.00029 -0.00143
F17 0.00245 0.00000 -0.00087
F18 0.00202 0.00029 0.00142
Mg1 0.00084 0.00000 -0.00150
Mg2 -0.00084 0.00000 0.00150
Ni1 -0.00061 0.00000 0.00247
Ni2 0.00061 0.00000 -0.00248
Zn1 -0.00085 0.00000 -0.00124
Zn2 0.00085 0.00000 0.00124
Cs1 0.00000 0.00000 0.00000
Cs2 -0.00172 0.00000 -0.00013
Cs3 0.00172 0.00000 0.00013
Cs4 -0.00134 0.00000 -0.00079
Cs5 0.00134 0.00000 0.00079
Cs6 0.00000 0.00000 0.00000

F1 moved by 0.00000 -0.01500 0.00000
F1 0.04809 0.09006 -0.01523
F2 0.00023 -0.00216 0.01177
F3 0.00636 -0.02954 -0.00388
F4 -0.00406 -0.00112 0.00019
F5 -0.00176 0.00005 -0.00035
F6 -0.00633 0.00125 0.00072
F7 0.00126 -0.00145 0.00139
F8 -0.00836 -0.00315 -0.00630
F9 0.00236 -0.00018 0.00024
F10 -0.00037 -0.00173 -0.00084
F11 -0.00111 -0.00243 0.00783
F12 -0.00043 0.00145 -0.00045
F13 -0.00171 0.00089 -0.00114
F14 0.00242 0.00013 0.00029
F15 -0.01195 -0.00369 -0.00311
F16 -0.00172 -0.00093 -0.00113
F17 0.00304 0.00005 -0.00042
F18 -0.00531 0.00436 0.00274
Mg1 -0.01229 -0.02313 0.00666
Mg2 -0.00144 0.00003 -0.00070
Ni1 -0.00084 0.00002 0.00172
Ni2 0.00789 0.00113 -0.00314
Zn1 -0.01422 -0.02320 0.00836
Zn2 -0.00017 -0.00003 -0.00174
Cs1 0.00001 -0.00302 -0.00317
Cs2 -0.00094 0.00012 -0.00041
Cs3 0.00199 -0.00136 0.00101
Cs4 -0.00212 -0.00072 -0.00046
Cs5 0.00205 0.00008 0.00063
Cs6 -0.00058 -0.00177 -0.00111

F1 moved by 0.00000 0.01500 0.00000
F1 -0.04781 -0.09008 0.01670
F2 -0.00023 0.00215 -0.01192
F3 -0.00598 0.02938 0.00527
F4 -0.00052 0.00180 0.00020
F5 -0.00304 -0.00005 -0.00177
F6 0.00190 -0.00189 -0.00038
F7 0.00275 0.00083 0.00145
F8 0.01331 0.00313 0.00852
F9 0.00219 0.00086 -0.00062
F10 -0.00009 0.00156 -0.00052
F11 0.00110 0.00245 -0.00777
F12 0.00000 -0.00128 -0.00091
F13 -0.00233 -0.00031 -0.00170
F14 0.00213 -0.00081 -0.00067
F15 0.00696 0.00371 0.00482
F16 -0.00232 0.00034 -0.00173
F17 0.00186 -0.00004 -0.00133
F18 0.00930 -0.00382 0.00012
Mg1 0.01184 0.02062 -0.00852
Mg2 -0.00023 -0.00003 0.00370
Ni1 -0.00037 -0.00002 0.00323
Ni2 -0.00668 -0.00114 -0.00182
Zn1 0.01485 0.02590 -0.01214
Zn2 0.00187 0.00002 0.00423
Cs1 -0.00004 0.00311 0.00331
Cs2 -0.00249 -0.00011 0.00015
Cs3 0.00139 0.00142 -0.00080
Cs4 -0.00053 0.00067 -0.00110
Cs5 0.00064 -0.00008 0.00097
Cs6 0.00059 0.00171 0.00102

F1 moved by -0.01391 0.00560 0.00000
F1 0.05726 0.01095 -0.01213
F2 0.00165 -0.00053 0.00199
F3 0.00341 0.00518 0.00068
F4 -0.00423 -0.00024 0.00068
F5 -0.00317 0.00000 -0.00168
F6 -0.01556 -0.00284 0.00433
F7 0.00018 -0.00065 0.00187
F8 -0.00329 -0.00396 -0.00257
F9 0.00289 0.00067 -0.00061
F10 -0.00065 0.00040 0.00047
F11 0.00175 -0.00041 0.00054
F12 -0.00046 -0.00022 0.00007
F13 -0.00152 0.00017 -0.00197
F14 0.00271 -0.00056 -0.00071
F15 -0.00807 -0.00480 -0.00199
F16 -0.00136 -0.00007 -0.00188
F17 0.00174 0.00001 -0.00145
F18 -0.01030 -0.00067 0.00508
Mg1 -0.01450 -0.00264 0.00094
Mg2 -0.00116 -0.00011 0.00102
Ni1 -0.00051 -0.00006 0.00342
Ni2 0.00878 0.00328 -0.00158
Zn1 -0.01274 -0.00499 0.00141
Zn2 0.00049 -0.00010 0.00051
Cs1 -0.00218 0.00090 0.00152
Cs2 -0.00089 0.00018 -0.00022
Cs3 0.00144 -0.00036 0.00066
Cs4 -0.00172 0.00015 -0.00055
Cs5 0.00217 0.00019 0.00070
Cs6 -0.00213 0.00116 0.00144

F1 moved by 0.01391 -0.00560 0.00000
F1 -0.05669 -0.01065 0.01343
F2 -0.00165 0.00052 -0.00190
F3 -0.00295 -0.00538 0.00066
F4 -0.00029 0.00093 -0.00028
F5 -0.00161 0.00000 -0.00042
F6 0.01075 0.00207 -0.00383
F7 0.00382 0.00006 0.00096
F8 0.00807 0.00400 0.00468
F9 0.00165 0.00002 0.00024
F10 0.00019 -0.00057 -0.00184
F11 -0.00174 0.00043 -0.00061
F12 0.00003 0.00040 -0.00143
F13 -0.00250 0.00042 -0.00087
F14 0.00183 -0.00012 0.00033
F15 0.00320 0.00474 0.00371
F16 -0.00266 -0.00052 -0.00098
F17 0.00314 0.00000 -0.00031
F18 0.01452 0.00134 -0.00233
Mg1 0.01613 0.00242 -0.00387
Mg2 -0.00049 0.00011 0.00200
Ni1 -0.00070 0.00005 0.00153
Ni2 -0.00754 -0.00327 -0.00337
Zn1 0.01097 0.00514 -0.00391
Zn2 0.00118 0.00010 0.00194
Cs1 0.00218 -0.00088 -0.00146
Cs2 -0.00253 -0.00018 -0.00003
Cs3 0.00181 0.00047 -0.00050
Cs4 -0.00074 -0.00027 -0.00092
Cs5 0.00051 -0.00019 0.00087
Cs6 0.00213 -0.00118 -0.00150

F1 moved by 0.00349 0.00000 -0.01459
F1 -0.03818 -0.02657 0.05528
F2 0.00004 0.00350 -0.01159
F3 -0.00293 0.00581 0.00702
F4 -0.00017 0.00062 0.00247
F5 -0.00176 -0.00001 -0.00341
F6 0.00823 0.00161 0.00116
F7 0.00336 -0.00025 0.00353
F8 0.00211 -0.00053 0.00639
F9 0.00095 -0.00010 -0.00230
F10 0.00104 -0.00021 -0.00554
F11 0.00142 0.00439 -0.00887
F12 0.00074 -0.00019 -0.00428
F13 -0.00319 0.00067 -0.00347
F14 0.00104 0.00012 -0.00246
F15 -0.00482 -0.00087 0.00414
F16 -0.00333 -0.00065 -0.00337
F17 0.00333 0.00000 -0.00294
F18 0.01325 0.00024 0.00197
Mg1 0.00960 0.00733 -0.01997
Mg2 -0.00040 0.00007 0.00844
Ni1 0.00034 -0.00007 0.00607
Ni2 -0.00345 -0.00291 -0.00917
Zn1 0.00867 0.01141 -0.01754
Zn2 0.00142 0.00009 0.00883
Cs1 0.00154 -0.00163 -0.00421
Cs2 -0.00238 -0.00016 0.00198
Cs3 0.00194 0.00063 -0.00277
Cs4 -0.00055 0.00020 -0.00349
Cs5 0.00066 -0.00015 0.00286
Cs6 0.00152 -0.00239 -0.00476

F1 moved by -0.00349 0.00000 0.01459
F1 0.03868 0.02672 -0.05403
F2 -0.00002 -0.00342 0.01146
F3 0.00338 -0.00596 -0.00567
F4 -0.00438 0.00007 -0.00211
F5 -0.00305 0.00000 0.00128
F6 -0.01290 -0.00231 -0.00082
F7 0.00065 -0.00034 -0.00066
F8 0.00263 0.00051 -0.00436
F9 0.00363 0.00079 0.00192
F10 -0.00150 0.00004 0.00418
F11 -0.00146 -0.00451 0.00901
F12 -0.00118 0.00036 0.00293
F13 -0.00086 -0.00008 0.00064
F14 0.00352 -0.00080 0.00208
F15 0.00002 0.00091 -0.00233
F16 -0.00072 0.00006 0.00053
F17 0.00158 0.00000 0.00122
F18 -0.00911 0.00035 0.00091
Mg1 -0.00854 -0.00817 0.01717
Mg2 -0.00130 -0.00008 -0.00546
Ni1 -0.00155 0.00007 -0.00112
Ni2 0.00467 0.00291 0.00422
Zn1 -0.00976 -0.01054 0.01500
Zn2 0.00031 -0.00009 -0.00635
Cs1 -0.00165 0.00188 0.00463
Cs2 -0.00106 0.00016 -0.00226
Cs3 0.00146 -0.00062 0.00299
Cs4 -0.00212 -0.00021 0.00194
Cs5 0.00205 0.00015 -0.00126
Cs6 -0.00141 0.00214 0.00432

F2 moved by -0.01391 0.00560 0.00000
F1 0.00251 0.00113 -0.00010
F2 0.04128 -0.01421 0.03242
F3 0.00144 0.00048 0.00231
F4 -0.00305 0.00090 0.00002
F5 -0.00214 -0.00019 -0.00234
F6 -0.00283 -0.00092 0.00006
F7 -0.00373 -0.00511 -0.00215
F8 0.00264 -0.00018 -0.00022
F9 0.00172 -0.00023 -0.00033
F10 0.00203 0.00091 -0.00142
F11 0.00008 0.00013 -0.00009
F12 0.00095 0.00071 0.00098
F13 -0.00772 -0.00456 -0.00503
F14 0.00148 0.00021 -0.00038
F15 -0.00382 0.00010 0.00127
F16 -0.01125 0.00513 -0.00741
F17 0.00106 0.00011 -0.00049
F18 -0.00709 0.00565 -0.00437
Mg1 0.00087 -0.00064 -0.00184
Mg2 -0.00076 -0.00063 0.00117
Ni1 0.00309 0.00071 0.00480
Ni2 0.00432 0.00069 -0.00018
Zn1 -0.00979 0.00238 -0.00949
Zn2 -0.00797 0.00230 -0.00708
Cs1 -0.00044 0.00017 0.00008
Cs2 -0.00184 0.00033 -0.00078
Cs3 0.00133 0.00033 -0.00046
Cs4 -0.00115 -0.00016 0.00016
Cs5 0.00152 -0.00016 0.00175
Cs6 -0.00272 0.00462 -0.00090

F2 moved by 0.00349 0.00000 -0.01459
F1 0.00642 0.01143 -0.00927
F2 0.02368 0.00000 0.11579
F3 0.00641 -0.01143 -0.00927
F4 -0.00224 0.00069 -0.00220
F5 -0.00369 0.00000 -0.00478
F6 -0.00225 -0.00069 -0.00220
F7 -0.00909 -0.00654 0.00137
F8 0.00108 0.00000 -0.00274
F9 0.00233 0.00000 -0.00257
F10 0.00608 0.01151 -0.01081
F11 0.00047 0.00000 -0.00605
F12 0.00609 -0.01151 -0.01080
F13 -0.01320 -0.00603 -0.00137
F14 0.00232 0.00000 -0.00257
F15 -0.00191 0.00000 0.00333
F16 -0.01320 0.00603 -0.00138
F17 0.00298 0.00000 0.00161
F18 -0.00908 0.00655 0.00138
Mg1 -0.00374 0.00000 0.00332
Mg2 -0.00547 0.00000 0.00631
Ni1 0.00364 0.00000 0.00525
Ni2 0.00487 0.00000 0.00033
Zn1 -0.00217 0.00000 -0.03317
Zn2 -0.00204 0.00000 -0.03553
Cs1 -0.00134 0.00000 0.00661
Cs2 -0.00101 0.00000 -0.00548
Cs3 0.00232 0.00000 -0.00517
Cs4 -0.00031 0.00000 0.00371
Cs5 0.00239 0.00000 0.00528
Cs6 -0.00031 0.00000 -0.00894

F4 moved by 0.00000 -0.01500 0.00000
F1 -0.00098 -0.00136 0.00067
F2 0.00061 0.00003 0.00050
F3 0.00218 0.00150 -0.00084
F4 -0.00516 0.10867 -0.03528
F5 -0.00277 -0.00052 0.00070
F6 -0.00294 -0.03479 -0.00051
F7 0.00588 -0.00153 0.00379
F8 0.00906 -0.00032 -0.00158
F9 0.00234 0.00026 0.00036
F10 -0.00028 0.00038 -0.00022
F11 -0.00517 -0.00075 -0.00420
F12 -0.00036 -0.00043 -0.00025
F13 -0.00173 -0.00059 -0.00178
F14 0.00253 -0.00054 0.00043
F15 -0.00791 -0.00434 0.01597
F16 -0.00187 0.00048 -0.00142
F17 0.00191 0.00003 -0.00086
F18 0.00364 0.00480 0.00264
Mg1 -0.01253 -0.02595 0.00429
Mg2 -0.00012 0.00001 0.00201
Ni1 -0.00036 0.00000 0.00185
Ni2 0.01731 -0.04127 0.01772
Zn1 -0.00386 0.00040 -0.00160
Zn2 0.00049 -0.00001 0.00006
Cs1 0.00069 -0.00032 0.00090
Cs2 -0.00194 -0.00003 -0.00130
Cs3 0.00210 -0.00063 -0.00137
Cs4 -0.00285 -0.00076 0.00026
Cs5 0.00173 -0.00238 -0.00047
Cs6 0.00037 -0.00003 -0.00048

F4 moved by 0.00000 0.01500 0.00000
F1 0.00146 0.00155 0.00068
F2 -0.00061 -0.00003 -0.00050
F3 -0.00185 -0.00164 0.00223
F4 0.00081 -0.11190 0.03811
F5 -0.00202 0.00052 -0.00277
F6 -0.00165 0.03518 0.00084
F7 -0.00190 0.00088 -0.00097
F8 -0.00424 0.00029 0.00367
F9 0.00222 0.00044 -0.00073
F10 -0.00018 -0.00056 -0.00114
F11 0.00514 0.00070 0.00417
F12 -0.00008 0.00061 -0.00110
F13 -0.00229 0.00118 -0.00108
F14 0.00201 -0.00016 -0.00081
F15 0.00306 0.00425 -0.01431
F16 -0.00215 -0.00107 -0.00144
F17 0.00297 -0.00002 -0.00091
F18 0.00043 -0.00421 0.00025
Mg1 0.01610 0.02728 -0.00782
Mg2 -0.00152 -0.00001 0.00101
Ni1 -0.00085 0.00000 0.00310
Ni2 -0.01806 0.04320 -0.02455
Zn1 0.00214 -0.00041 -0.00089
Zn2 0.00120 0.00000 0.00240
Cs1 -0.00061 0.00023 -0.00083
Cs2 -0.00149 0.00003 0.00104
Cs3 0.00133 0.00054 0.00151
Cs4 0.00008 0.00068 -0.00182
Cs5 0.00091 0.00241 0.00214
Cs6 -0.00036 0.00003 0.00048

F4 moved by -0.01391 0.00560 0.00000
F1 -0.00196 -0.00101 0.00205
F2 -0.00090 0.00028 -0.00032
F3 -0.01506 0.00314 0.00772
F4 0.07922 -0.04544 0.02476
F5 -0.00124 0.00018 -0.00103
F6 0.00729 0.01326 0.00312
F7 -0.00172 0.00333 -0.00276
F8 -0.01039 0.00333 0.00286
F9 0.00083 0.00033 -0.00025
F10 0.00028 -0.00013 -0.00191
F11 -0.00515 -0.00462 -0.00612
F12 0.00048 0.00020 -0.00195
F13 -0.00211 0.00094 -0.00093
F14 0.00035 -0.00004 -0.00064
F15 0.00757 -0.00319 0.00105
F16 -0.00202 -0.00077 -0.00125
F17 0.00255 -0.00002 -0.00118
F18 -0.00459 -0.00279 -0.00500
Mg1 -0.01679 0.00170 -0.00282
Mg2 0.00050 -0.00016 0.00472
Ni1 -0.00023 -0.00010 0.00243
Ni2 -0.03837 0.03460 -0.02568
Zn1 0.00885 -0.00339 -0.00084
Zn2 -0.00003 -0.00005 0.00217
Cs1 -0.00120 0.00000 -0.00028
Cs2 -0.00176 -0.00009 0.00137
Cs3 -0.00084 -0.00018 0.00030
Cs4 -0.00297 -0.00141 -0.00169
Cs5 -0.00142 0.00169 0.00212
Cs6 0.00086 0.00041 -0.00002

F4 moved by 0.01391 -0.00560 0.00000
F1 0.00240 0.00117 -0.00070
F2 0.00089 -0.00028 0.00030
F3 0.01584 -0.00333 -0.00655
F4 -0.08230 0.04253 -0.02177
F5 -0.00354 -0.00017 -0.00108
F6 -0.01169 -0.01406 -0.00271
F7 0.00579 -0.00389 0.00553
F8 0.01499 -0.00324 -0.00075
F9 0.00374 0.00037 -0.00011
F10 -0.00075 -0.00005 0.00056
F11 0.00514 0.00468 0.00616
F12 -0.00093 -0.00002 0.00061
F13 -0.00192 -0.00035 -0.00191
F14 0.00421 -0.00066 0.00027
F15 -0.01246 0.00301 0.00097
F16 -0.00200 0.00017 -0.00160
F17 0.00234 0.00003 -0.00058
F18 0.00858 0.00333 0.00778
Mg1 0.01921 -0.00092 -0.00039
Mg2 -0.00215 0.00016 -0.00172
Ni1 -0.00101 0.00010 0.00250
Ni2 0.03708 -0.03140 0.01801
Zn1 -0.01055 0.00344 -0.00158
Zn2 0.00175 0.00005 0.00030
Cs1 0.00143 -0.00016 0.00044
Cs2 -0.00169 0.00009 -0.00163
Cs3 0.00427 0.00017 -0.00008
Cs4 0.00013 0.00128 0.00012
Cs5 0.00407 -0.00164 -0.00042
Cs6 -0.00085 -0.00042 0.00003

F4 moved by 0.00349 0.00000 -0.01459
F1 0.00139 0.00049 0.00275
F2 0.00001 0.00000 -0.00238
F3 0.00843 -0.00158 0.00111
F4 -0.01221 -0.03528 0.07258
F5 -0.00178 0.00063 -0.00416
F6 -0.00181 0.00002 0.00844
F7 -0.00112 0.00112 0.00312
F8 0.00279 -0.00143 0.00680
F9 0.00276 -0.00016 -0.00143
F10 -0.00071 0.00034 -0.00277
F11 -0.00458 -0.00258 -0.00037
F12 -0.00065 -0.00031 -0.00257
F13 -0.00156 -0.00008 -0.00516
F14 0.00249 0.00020 -0.00169
F15 0.00212 0.01622 -0.02053
F16 -0.00174 -0.00031 -0.00428
F17 0.00250 0.00003 -0.00335
F18 -0.00311 -0.00040 -0.00029
Mg1 0.01180 0.00879 -0.02042
Mg2 0.00010 0.00009 0.00486
Ni1 -0.00166 0.00003 0.00644
Ni2 -0.00557 0.01601 -0.03300
Zn1 -0.00088 0.00079 -0.00311
Zn2 0.00120 -0.00011 0.00608
Cs1 0.00030 0.00020 -0.00251
Cs2 -0.00128 -0.00002 0.00333
Cs3 0.00238 -0.00191 -0.00325
Cs4 -0.00073 0.00026 -0.00454
Cs5 0.00203 -0.00097 -0.00196
Cs6 -0.00086 -0.00006 0.00224

F4 moved by -0.00349 0.00000 0.01459
F1 -0.00093 -0.00032 -0.00137
F2 0.00001 0.00000 0.00242
F3 -0.00794 0.00140 0.00028
F4 0.00771 0.03468 -0.07154
F5 -0.00301 -0.00065 0.00209
F6 -0.00274 -0.00098 -0.00808
F7 0.00515 -0.00173 -0.00022
F8 0.00207 0.00142 -0.00477
F9 0.00177 0.00087 0.00104
F10 0.00026 -0.00053 0.00141
F11 0.00459 0.00259 0.00028
F12 0.00023 0.00049 0.00122
F13 -0.00246 0.00069 0.00234
F14 0.00203 -0.00090 0.00130
F15 -0.00690 -0.01566 0.02167
F16 -0.00229 -0.00029 0.00144
F17 0.00238 -0.00002 0.00159
F18 0.00715 0.00103 0.00318
Mg1 -0.00964 -0.00833 0.01748
Mg2 -0.00175 -0.00009 -0.00182
Ni1 0.00047 -0.00004 -0.00150
Ni2 0.00618 -0.01541 0.02782
Zn1 -0.00085 -0.00078 0.00060
Zn2 0.00048 0.00010 -0.00364
Cs1 -0.00027 -0.00022 0.00257
Cs2 -0.00213 0.00002 -0.00360
Cs3 0.00108 0.00170 0.00318
Cs4 -0.00197 -0.00027 0.00298
Cs5 0.00051 0.00115 0.00393
Cs6 0.00085 0.00007 -0.00227

F5 moved by -0.01391 0.00560 0.00000
F1 -0.00032 0.00067 0.00115
F2 0.00023 -0.00018 -0.00121
F3 -0.00032 -0.00070 0.00115
F4 -0.00126 0.00019 0.00078
F5 0.08512 -0.01670 -0.02246
F6 -0.00128 0.00019 0.00126
F7 0.00182 -0.00088 0.00120
F8 0.00146 0.00004 0.00108
F9 -0.00667 -0.00575 -0.00254
F10 -0.00789 -0.00894 -0.00254
F11 -0.00154 0.00011 0.00041
F12 -0.01191 0.01121 -0.00387
F13 0.01047 -0.00093 -0.00117
F14 -0.00931 0.00599 -0.00207
F15 -0.00227 0.00008 0.00134
F16 0.00721 0.00367 0.00861
F17 -0.00415 -0.00079 0.00276
F18 0.00180 0.00086 0.00122
Mg1 0.00102 -0.00018 -0.00256
Mg2 0.00982 -0.00050 0.00050
Ni1 -0.04908 0.00545 0.02691
Ni2 -0.00027 -0.00017 -0.00295
Zn1 0.00039 0.00002 -0.00095
Zn2 -0.01624 0.00340 -0.00400
Cs1 -0.00092 0.00034 0.00003
Cs2 0.00016 -0.00018 -0.00076
Cs3 0.00110 0.00019 -0.00095
Cs4 -0.00438 0.00026 -0.00245
Cs5 -0.00274 0.00351 0.00091
Cs6 -0.00005 -0.00029 0.00118

F5 moved by 0.01391 -0.00560 0.00000
F1 0.00078 -0.00049 0.00019
F2 -0.00026 0.00019 0.00117
F3 0.00076 0.00052 0.00018
F4 -0.00329 0.00050 -0.00038
F5 -0.08707 0.01680 0.01677
F6 -0.00328 -0.00089 -0.00088
F7 0.00220 0.00028 0.00164
F8 0.00337 -0.00004 0.00099
F9 0.01118 0.00636 0.00214
F10 0.00741 0.00881 0.00122
F11 0.00153 -0.00012 -0.00042
F12 0.01169 -0.01124 0.00268
F13 -0.01438 0.00162 -0.00188
F14 0.01365 -0.00658 0.00169
F15 -0.00261 -0.00009 0.00043
F16 -0.01104 -0.00431 -0.01150
F17 0.00903 0.00075 -0.00444
F18 0.00222 -0.00026 0.00162
Mg1 0.00066 0.00018 -0.00043
Mg2 -0.01145 0.00056 0.00251
Ni1 0.04416 -0.00563 -0.01898
Ni2 0.00148 0.00017 -0.00201
Zn1 -0.00209 -0.00002 -0.00150
Zn2 0.01834 -0.00333 0.00748
Cs1 0.00122 -0.00034 -0.00015
Cs2 -0.00361 0.00017 0.00049
Cs3 0.00232 -0.00019 0.00121
Cs4 0.00159 -0.00027 0.00070
Cs5 0.00542 -0.00342 0.00066
Cs6 0.00007 0.00030 -0.00118

F5 moved by 0.00349 0.00000 -0.01459
F1 -0.00002 0.00063 -0.00189
F2 -0.00140 0.00000 -0.00382
F3 -0.00003 -0.00063 -0.00189
F4 -0.00182 0.00214 -0.00298
F5 -0.04328 0.00000 0.11819
F6 -0.00182 -0.00214 -0.00299
F7 0.00170 -0.00023 -0.00130
F8 0.00269 0.00000 -0.00085
F9 0.00572 0.00445 0.00631
F10 -0.00452 -0.00480 0.00372
F11 0.00067 0.00000 0.00216
F12 -0.00451 0.00480 0.00372
F13 0.00400 0.01551 -0.01954
F14 0.00572 -0.00445 0.00631
F15 -0.00165 0.00000 -0.00245
F16 0.00400 -0.01552 -0.01955
F17 0.00706 0.00000 -0.00066
F18 0.00170 0.00023 -0.00129
Mg1 -0.00006 0.00000 0.00162
Mg2 -0.00297 0.00000 -0.00474
Ni1 0.03929 0.00000 -0.04680
Ni2 0.00118 0.00000 0.00212
Zn1 -0.00015 0.00000 0.00441
Zn2 -0.01121 0.00000 -0.03535
Cs1 -0.00029 0.00000 -0.00289
Cs2 -0.00302 0.00000 0.00079
Cs3 0.00084 0.00000 0.00515
Cs4 -0.00164 0.00000 -0.00318
Cs5 0.00268 0.00000 -0.00534
Cs6 0.00116 0.00000 0.00300

F5 moved by -0.00349 0.00000 0.01459
F1 0.00048 -0.00044 0.00323
F2 0.00140 0.00000 0.00374
F3 0.00047 0.00044 0.00323
F4 -0.00272 -0.00141 0.00334
F5 0.04105 0.00000 -0.12574
F6 -0.00273 0.00141 0.00334
F7 0.00232 -0.00037 0.00412
F8 0.00212 0.00000 0.00294
F9 -0.00110 -0.00375 -0.00671
F10 0.00400 0.00458 -0.00512
F11 -0.00068 0.00000 -0.00212
F12 0.00402 -0.00457 -0.00511
F13 -0.00821 -0.01537 0.01722
F14 -0.00111 0.00375 -0.00671
F15 -0.00323 0.00000 0.00420
F16 -0.00821 0.01537 0.01721
F17 -0.00222 0.00000 -0.00119
F18 0.00232 0.00037 0.00412
Mg1 0.00170 0.00000 -0.00463
Mg2 0.00133 0.00000 0.00771
Ni1 -0.04455 0.00000 0.05433
Ni2 0.00007 0.00000 -0.00706
Zn1 -0.00154 0.00000 -0.00685
Zn2 0.01473 0.00000 0.04030
Cs1 0.00043 0.00000 0.00278
Cs2 -0.00039 0.00000 -0.00101
Cs3 0.00259 0.00000 -0.00488
Cs4 -0.00117 0.00000 0.00139
Cs5 0.00001 0.00000 0.00688
Cs6 -0.00117 0.00000 -0.00296

F7 moved by 0.00000 -0.01500 0.00000
F1 -0.00061 -0.00103 0.00052
F2 -0.00550 -0.00072 -0.00778
F3 -0.00030 0.00397 0.00058
F4 0.00115 -0.00083 0.00248
F5 -0.00300 0.00003 -0.00112
F6 -0.00081 0.00416 0.00126
F7 -0.00512 0.10571 -0.03554
F8 -0.00044 -0.00360 0.01630
F9 0.00246 0.00112 -0.00013
F10 -0.00012 0.00050 -0.00027
F11 0.00064 0.00007 0.00041
F12 -0.00021 -0.00054 -0.00031
F13 -0.00208 -0.00005 -0.00079
F14 0.00260 -0.00122 -0.00050
F15 0.00388 -0.00020 -0.00187
F16 -0.00225 -0.00023 -0.00088
F17 0.00195 -0.00052 0.00084
F18 0.00413 -0.03276 0.00034
Mg1 -0.00160 -0.00012 -0.00187
Mg2 -0.00130 0.00000 0.00040
Ni1 -0.00015 -0.00001 0.00185
Ni2 0.02346 -0.04613 0.02265
Zn1 -0.01907 -0.02372 0.00490
Zn2 0.00174 -0.00001 0.00241
Cs1 0.00042 0.00002 -0.00061
Cs2 -0.00098 -0.00272 -0.00231
Cs3 0.00080 -0.00047 0.00113
Cs4 -0.00097 -0.00067 -0.00240
Cs5 0.00114 -0.00004 -0.00036
Cs6 0.00015 0.00003 0.00066

F7 moved by 0.00000 0.01500 0.00000
F1 0.00108 0.00125 0.00083
F2 0.00552 0.00077 0.00778
F3 0.00082 -0.00421 0.00074
F4 -0.00565 0.00159 -0.00208
F5 -0.00177 -0.00003 -0.00097
F6 -0.00379 -0.00485 -0.00093
F7 0.00865 -0.10258 0.03589
F8 0.00524 0.00368 -0.01410
F9 0.00208 -0.00043 -0.00024
F10 -0.00034 -0.00069 -0.00109
F11 -0.00064 -0.00007 -0.00042
F12 -0.00023 0.00073 -0.00105
F13 -0.00194 0.00065 -0.00206
F14 0.00193 0.00054 0.00013
F15 -0.00879 0.00022 0.00363
F16 -0.00178 -0.00037 -0.00198
F17 0.00294 0.00053 -0.00262
F18 -0.00003 0.03238 0.00255
Mg1 0.00328 0.00013 -0.00113
Mg2 -0.00035 0.00000 0.00262
Ni1 -0.00106 0.00001 0.00310
Ni2 -0.02020 0.04407 -0.02561
Zn1 0.01563 0.02263 -0.00690
Zn2 -0.00006 0.00001 0.00005
Cs1 -0.00042 -0.00002 0.00062
Cs2 -0.00241 0.00268 0.00195
Cs3 0.00272 0.00055 -0.00090
Cs4 -0.00171 0.00076 0.00092
Cs5 0.00154 0.00003 0.00196
Cs6 -0.00021 0.00005 -0.00072

F7 moved by -0.01391 0.00560 0.00000
F1 -0.00153 -0.00015 0.00153
F2 -0.00539 -0.00403 -0.00953
F3 -0.01485 0.00517 0.00783
F4 -0.00586 0.00438 -0.00414
F5 -0.00237 -0.00003 -0.00137
F6 -0.00880 -0.00349 -0.00651
F7 0.07572 -0.04382 0.02374
F8 0.01423 -0.00266 0.00365
F9 0.00225 -0.00007 0.00006
F10 0.00033 -0.00003 -0.00180
F11 -0.00102 0.00034 -0.00017
F12 0.00055 0.00005 -0.00188
F13 -0.00411 0.00037 -0.00169
F14 0.00216 0.00024 0.00036
F15 -0.01494 0.00344 0.00294
F16 -0.00368 -0.00011 -0.00134
F17 0.00353 0.00013 -0.00072
F18 0.01400 0.01057 0.00367
Mg1 0.01000 -0.00314 -0.00093
Mg2 -0.00168 -0.00004 0.00219
Ni1 -0.00005 -0.00011 0.00233
Ni2 -0.03647 0.03048 -0.02253
Zn1 -0.01720 0.00062 -0.00227
Zn2 0.00241 -0.00021 0.00497
Cs1 0.00101 0.00047 -0.00016
Cs2 -0.00432 0.00147 0.00091
Cs3 0.00053 -0.00110 -0.00078
Cs4 -0.00406 0.00052 0.00012
Cs5 0.00127 -0.00010 0.00226
Cs6 -0.00165 0.00084 -0.00074

F7 moved by 0.01391 -0.00560 0.00000
F1 0.00204 0.00038 -0.00017
F2 0.00539 0.00398 0.00948
F3 0.01500 -0.00533 -0.00631
F4 0.00129 -0.00373 0.00460
F5 -0.00243 0.00003 -0.00073
F6 0.00429 0.00285 0.00696
F7 -0.07318 0.04679 -0.02351
F8 -0.00944 0.00281 -0.00178
F9 0.00231 0.00076 -0.00044
F10 -0.00079 -0.00016 0.00044
F11 0.00102 -0.00034 0.00018
F12 -0.00098 0.00014 0.00052
F13 0.00007 0.00024 -0.00117
F14 0.00239 -0.00094 -0.00075
F15 0.01027 -0.00353 -0.00119
F16 -0.00036 -0.00050 -0.00152
F17 0.00136 -0.00013 -0.00103
F18 -0.01013 -0.00989 -0.00086
Mg1 -0.00835 0.00310 -0.00213
Mg2 0.00000 0.00004 0.00082
Ni1 -0.00114 0.00010 0.00263
Ni2 0.04009 -0.03368 0.02025
Zn1 0.01485 -0.00135 0.00000
Zn2 -0.00071 0.00020 -0.00249
Cs1 -0.00102 -0.00047 0.00016
Cs2 0.00091 -0.00152 -0.00126
Cs3 0.00306 0.00122 0.00101
Cs4 0.00139 -0.00050 -0.00167
Cs5 0.00142 0.00010 -0.00067
Cs6 0.00142 -0.00068 0.00058

F7 moved by 0.00349 0.00000 -0.01459
F1 0.00123 0.00024 0.00268
F2 -0.00310 -0.00192 0.00200
F3 0.00839 -0.00307 0.00047
F4 -0.00513 0.00176 0.00190
F5 -0.00256 0.00003 -0.00372
F6 -0.00701 -0.00115 -0.00147
F7 -0.00529 -0.03279 0.06959
F8 0.00511 0.01344 -0.01788
F9 0.00246 0.00037 -0.00308
F10 -0.00086 0.00011 -0.00260
F11 0.00012 -0.00002 -0.00185
F12 -0.00078 -0.00013 -0.00244
F13 -0.00150 0.00094 -0.00284
F14 0.00264 -0.00076 -0.00397
F15 -0.00241 -0.00148 0.00632
F16 -0.00125 -0.00090 -0.00260
F17 0.00330 0.00063 -0.00378
F18 0.00072 0.00198 0.00920
Mg1 0.00068 0.00077 -0.00329
Mg2 -0.00041 -0.00008 0.00596
Ni1 -0.00181 0.00004 0.00641
Ni2 -0.00734 0.01736 -0.03393
Zn1 0.01107 0.00837 -0.01719
Zn2 0.00155 0.00010 0.00415
Cs1 -0.00079 -0.00008 0.00225
Cs2 -0.00068 -0.00128 -0.00361
Cs3 0.00206 0.00016 -0.00347
Cs4 -0.00060 -0.00264 -0.00505
Cs5 0.00173 -0.00001 0.00424
Cs6 0.00047 0.00001 -0.00239

F7 moved by -0.00349 0.00000 0.01459
F1 -0.00076 -0.00004 -0.00134
F2 0.00310 0.00191 -0.00186
F3 -0.00799 0.00288 0.00084
F4 0.00059 -0.00106 -0.00157
F5 -0.00222 -0.00003 0.00162
F6 0.00245 0.00042 0.00181
F7 0.00922 0.03344 -0.06736
F8 -0.00039 -0.01394 0.02051
F9 0.00210 0.00033 0.00269
F10 0.00038 -0.00029 0.00124
F11 -0.00013 0.00002 0.00183
F12 0.00032 0.00031 0.00109
F13 -0.00250 -0.00033 0.00001
F14 0.00189 0.00005 0.00357
F15 -0.00253 0.00149 -0.00450
F16 -0.00274 0.00029 -0.00024
F17 0.00159 -0.00061 0.00198
F18 0.00328 -0.00113 -0.00633
Mg1 0.00100 -0.00077 0.00031
Mg2 -0.00122 0.00008 -0.00292
Ni1 0.00056 -0.00003 -0.00146
Ni2 0.00916 -0.01799 0.02918
Zn1 -0.01321 -0.00879 0.01460
Zn2 0.00015 -0.00011 -0.00172
Cs1 0.00080 0.00008 -0.00222
Cs2 -0.00261 0.00109 0.00298
Cs3 0.00138 -0.00015 0.00369
Cs4 -0.00211 0.00289 0.00383
Cs5 0.00093 0.00001 -0.00264
Cs6 -0.00048 0.00001 0.00234

F11 moved by -0.01391 0.00560 0.00000
F1 0.00208 -0.00005 0.00083
F2 0.00008 0.00013 0.00047
F3 0.00100 0.00186 0.00396
F4 -0.00735 -0.00420 -0.00442
F5 -0.00392 0.00011 -0.00078
F6 -0.01142 0.00476 -0.00744
F7 0.00108 0.00028 0.00131
F8 0.00086 0.00011 0.00132
F9 -0.00670 0.00534 -0.00762
F10 0.00165 -0.00018 -0.00060
F11 0.05036 -0.01736 0.03374
F12 0.00060 0.00201 0.00259
F13 -0.00294 0.00087 -0.00151
F14 -0.00284 -0.00483 -0.00477
F15 -0.00220 -0.00022 -0.00055
F16 -0.00265 -0.00091 -0.00147
F17 0.00267 -0.00021 -0.00230
F18 0.00138 -0.00032 0.00138
Mg1 -0.01382 0.00426 -0.00975
Mg2 -0.01554 0.00432 -0.00649
Ni1 0.00328 0.00079 0.00489
Ni2 0.00450 0.00082 -0.00003
Zn1 -0.00029 -0.00085 -0.00196
Zn2 0.00135 -0.00086 0.00052
Cs1 -0.00330 0.00374 -0.00062
Cs2 -0.00161 -0.00019 0.00065
Cs3 0.00181 -0.00019 0.00091
Cs4 -0.00012 0.00039 -0.00174
Cs5 0.00233 0.00040 -0.00009
Cs6 -0.00034 0.00017 -0.00044

F11 moved by 0.00349 0.00000 -0.01459
F1 0.00357 0.00801 -0.00787
F2 -0.00011 0.00000 -0.00619
F3 0.00356 -0.00801 -0.00788
F4 -0.00856 -0.00253 -0.00050
F5 -0.00158 0.00000 0.00110
F6 -0.00857 0.00253 -0.00050
F7 0.00220 -0.00004 -0.00041
F8 0.00323 0.00000 0.00324
F9 -0.00403 0.00322 -0.00096
F10 0.00308 0.00769 -0.00910
F11 0.02277 0.00000 0.11950
F12 0.00309 -0.00769 -0.00910
F13 -0.00185 0.00055 -0.00326
F14 -0.00404 -0.00322 -0.00097
F15 -0.00416 0.00000 -0.00276
F16 -0.00186 -0.00055 -0.00326
F17 0.00076 0.00000 -0.00449
F18 0.00220 0.00004 -0.00040
Mg1 -0.00301 0.00000 -0.04059
Mg2 -0.00317 0.00000 -0.03308
Ni1 0.00191 0.00000 0.00426
Ni2 0.00311 0.00000 -0.00074
Zn1 -0.00494 0.00000 0.00327
Zn2 -0.00319 0.00000 0.00577
Cs1 0.00013 0.00000 -0.00819
Cs2 -0.00106 0.00000 0.00320
Cs3 0.00238 0.00000 0.00344
Cs4 -0.00181 0.00000 -0.00510
Cs5 0.00080 0.00000 -0.00346
Cs6 -0.00086 0.00000 0.00501

F15 moved by -0.01391 0.00560 0.00000
F1 -0.00646 -0.00727 -0.00287
F2 -0.00139 0.00010 0.00017
F3 -0.01130 0.00995 -0.00467
F4 0.00765 -0.00307 0.00063
F5 -0.00222 0.00008 -0.00026
F6 0.00389 0.00632 0.01203
F7 -0.00969 0.00572 -0.00075
F8 -0.00419 -0.00079 0.00393
F9 0.00218 0.00083 -0.00014
F10 -0.00072 0.00044 0.00003
F11 0.00023 -0.00022 -0.00157
F12 -0.00069 -0.00047 0.00004
F13 -0.00109 0.00003 -0.00062
F14 0.00219 -0.00085 -0.00016
F15 0.08938 -0.01821 -0.02361
F16 -0.00115 0.00035 -0.00017
F17 0.00142 0.00004 -0.00058
F18 -0.00687 -0.00554 -0.00122
Mg1 -0.01571 0.00463 -0.00313
Mg2 0.00019 0.00002 0.00118
Ni1 -0.00147 -0.00016 0.00160
Ni2 -0.04976 0.00567 0.02467
Zn1 0.01029 -0.00071 -0.00189
Zn2 0.00104 -0.00018 -0.00014
Cs1 -0.00021 -0.00036 0.00080
Cs2 -0.00433 0.00032 -0.00120
Cs3 -0.00246 0.00296 0.00047
Cs4 0.00056 -0.00020 -0.00136
Cs5 0.00087 0.00020 -0.00072
Cs6 -0.00019 0.00037 -0.00048

F15 moved by 0.01391 -0.00560 0.00000
F1 0.00691 0.00751 0.00427
F2 0.00137 -0.00011 -0.00019
F3 0.01199 -0.01036 0.00621
F4 -0.01207 0.00389 -0.00050
F5 -0.00256 -0.00009 -0.00184
F6 -0.00826 -0.00706 -0.01170
F7 0.01352 -0.00621 0.00359
F8 0.00899 0.00075 -0.00176
F9 0.00238 -0.00013 -0.00023
F10 0.00026 -0.00063 -0.00140
F11 -0.00024 0.00022 0.00156
F12 0.00025 0.00066 -0.00140
F13 -0.00294 0.00056 -0.00221
F14 0.00235 0.00015 -0.00022
F15 -0.09125 0.01833 0.02175
F16 -0.00289 -0.00096 -0.00268
F17 0.00350 -0.00004 -0.00119
F18 0.01086 0.00606 0.00404
Mg1 0.01782 -0.00459 0.00105
Mg2 -0.00185 -0.00002 0.00185
Ni1 0.00024 0.00016 0.00334
Ni2 0.04700 -0.00586 -0.02659
Zn1 -0.01198 0.00078 -0.00058
Zn2 0.00069 0.00018 0.00263
Cs1 0.00023 0.00036 -0.00080
Cs2 0.00080 -0.00032 0.00080
Cs3 0.00589 -0.00287 -0.00024
Cs4 -0.00327 0.00019 -0.00024
Cs5 0.00180 -0.00020 0.00232
Cs6 0.00047 -0.00037 0.00036

F15 moved by 0.00349 0.00000 -0.01459
F1 -0.00206 -0.00160 0.00393
F2 0.00075 0.00000 0.00255
F3 -0.00207 0.00160 0.00393
F4 0.00164 0.01611 -0.02073
F5 -0.00196 0.00000 -0.00447
F6 0.00164 -0.01611 -0.02074
F7 0.00569 -0.00445 0.00767
F8 0.00781 0.00000 0.00146
F9 0.00199 0.00020 -0.00275
F10 -0.00053 0.00021 -0.00304
F11 -0.00156 0.00000 -0.00360
F12 -0.00052 -0.00021 -0.00304
F13 -0.00140 0.00211 -0.00437
F14 0.00198 -0.00020 -0.00275
F15 -0.04759 0.00000 0.12178
F16 -0.00140 -0.00212 -0.00438
F17 0.00303 0.00000 -0.00247
F18 0.00569 0.00445 0.00768
Mg1 -0.00316 0.00000 -0.03462
Mg2 -0.00026 0.00000 0.00633
Ni1 -0.00018 0.00000 0.00671
Ni2 0.03593 0.00000 -0.04991
Zn1 -0.00376 0.00000 -0.00713
Zn2 -0.00008 0.00000 0.00423
Cs1 0.00125 0.00000 0.00268
Cs2 -0.00143 0.00000 -0.00187
Cs3 0.00300 0.00000 -0.00597
Cs4 -0.00297 0.00000 -0.00001
Cs5 0.00052 0.00000 0.00565
Cs6 0.00000 0.00000 -0.00276

F15 moved by -0.00349 0.00000 0.01459
F1 0.00243 0.00171 -0.00263
F2 -0.00076 0.00000 -0.00249
F3 0.00242 -0.00171 -0.00263
F4 -0.00633 -0.01589 0.02170
F5 -0.00283 0.00000 0.00236
F6 -0.00634 0.01589 0.02169
F7 -0.00160 0.00385 -0.00485
F8 -0.00306 0.00000 0.00055
F9 0.00256 0.00050 0.00236
F10 0.00007 -0.00040 0.00168
F11 0.00156 0.00000 0.00358
F12 0.00008 0.00040 0.00168
F13 -0.00262 -0.00148 0.00151
F14 0.00255 -0.00050 0.00235
F15 0.04529 0.00000 -0.12559
F16 -0.00262 0.00148 0.00150
F17 0.00187 0.00000 0.00072
F18 -0.00160 -0.00384 -0.00485
Mg1 0.00646 0.00000 0.03420
Mg2 -0.00140 0.00000 -0.00330
Ni1 -0.00102 0.00000 -0.00175
Ni2 -0.03866 0.00000 0.04734
Zn1 0.00207 0.00000 0.00462
Zn2 0.00177 0.00000 -0.00177
Cs1 -0.00126 0.00000 -0.00265
Cs2 -0.00210 0.00000 0.00145
Cs3 0.00043 0.00000 0.00619
Cs4 0.00030 0.00000 -0.00154
Cs5 0.00216 0.00000 -0.00405
Cs6 0.00015 0.00000 0.00264

Mg1 moved by -0.01391 0.00560 0.00000
F1 -0.01529 -0.00283 0.00261
F2 0.00006 -0.00063 -0.00439
F3 -0.02279 0.01767 0.00584
F4 -0.02244 -0.00327 0.00245
F5 -0.00222 -0.00018 -0.00186
F6 -0.03096 0.02451 0.00780
F7 0.01157 -0.00251 0.00327
F8 0.01307 -0.00052 0.00155
F9 0.00381 -0.00031 0.00109
F10 -0.00076 -0.00066 -0.00039
F11 -0.01472 0.00431 -0.00636
F12 -0.00082 0.00064 -0.00035
F13 -0.00302 -0.00015 -0.00125
F14 0.00393 0.00030 0.00104
F15 -0.01939 0.00459 -0.00805
F16 -0.00305 0.00015 -0.00132
F17 0.00347 0.00002 -0.00008
F18 0.00903 0.00261 0.00325
Mg1 0.17350 -0.05269 0.00654
Mg2 -0.00230 0.00001 -0.00331
Ni1 -0.00208 -0.00003 0.00157
Ni2 -0.05245 -0.00715 -0.01918
Zn1 -0.01812 0.00827 0.00466
Zn2 0.00326 -0.00003 0.00298
Cs1 0.00610 0.00646 -0.00262
Cs2 -0.00351 0.00003 -0.00213
Cs3 0.00482 0.00375 -0.00404
Cs4 -0.01714 -0.00026 -0.00301
Cs5 -0.00105 -0.00088 0.00695
Cs6 -0.00051 -0.00123 0.00670

Mg1 moved by 0.01391 -0.00560 0.00000
F1 0.01572 0.00317 -0.00131
F2 -0.00005 0.00064 0.00437
F3 0.02549 -0.02107 -0.00590
F4 0.01729 0.00337 -0.00192
F5 -0.00259 0.00018 -0.00028
F6 0.02276 -0.02199 -0.00642
F7 -0.00750 0.00193 -0.00040
F8 -0.00819 0.00054 0.00057
F9 0.00077 0.00099 -0.00147
F10 0.00029 0.00048 -0.00096
F11 0.01464 -0.00427 0.00651
F12 0.00038 -0.00046 -0.00099
F13 -0.00102 0.00073 -0.00160
F14 0.00063 -0.00098 -0.00143
F15 0.01414 -0.00463 0.00913
F16 -0.00099 -0.00074 -0.00154
F17 0.00143 -0.00002 -0.00166
F18 -0.00495 -0.00201 -0.00038
Mg1 -0.16858 0.05337 -0.00834
Mg2 0.00059 -0.00001 0.00624
Ni1 0.00086 0.00003 0.00339
Ni2 0.05275 0.00692 0.01384
Zn1 0.01631 -0.00837 -0.00715
Zn2 -0.00155 0.00003 -0.00050
Cs1 -0.00614 -0.00651 0.00259
Cs2 0.00008 -0.00003 0.00188
Cs3 -0.00134 -0.00370 0.00429
Cs4 0.01456 0.00030 0.00147
Cs5 0.00376 0.00086 -0.00532
Cs6 0.00047 0.00125 -0.00671

Mg1 moved by 0.00349 0.00000 -0.01459
F1 0.01095 0.01064 -0.01762
F2 -0.00037 0.00000 0.00580
F3 0.01094 -0.01064 -0.01763
F4 0.00450 0.00940 -0.01967
F5 -0.00356 0.00000 0.00201
F6 0.00450 -0.00940 -0.01967
F7 0.00042 -0.00007 -0.00074
F8 -0.00131 0.00000 -0.00552
F9 0.00545 0.00002 0.00370
F10 -0.00146 -0.00207 0.00587
F11 -0.00412 0.00000 -0.03500
F12 -0.00145 0.00207 0.00587
F13 -0.00148 -0.00068 0.00305
F14 0.00544 -0.00002 0.00369
F15 -0.00121 0.00000 -0.03319
F16 -0.00148 0.00068 0.00304
F17 0.00183 0.00000 0.00367
F18 0.00042 0.00007 -0.00074
Mg1 -0.03446 0.00000 0.14143
Mg2 -0.00545 0.00000 -0.01764
Ni1 -0.00208 0.00000 -0.00406
Ni2 -0.00212 0.00000 0.02244
Zn1 0.00926 0.00000 -0.00158
Zn2 0.00196 0.00000 -0.00773
Cs1 -0.00434 0.00000 0.00010
Cs2 -0.00298 0.00000 -0.00580
Cs3 -0.00293 0.00000 -0.00043
Cs4 -0.00018 0.00000 0.00578
Cs5 0.00808 0.00000 -0.00641
Cs6 0.00722 0.00000 -0.01301

Mg1 moved by -0.00349 0.00000 0.01459
F1 -0.00997 -0.00971 0.01886
F2 0.00036 0.00000 -0.00586
F3 -0.00998 0.00971 0.01886
F4 -0.00940 -0.00903 0.02004
F5 -0.00123 0.00000 -0.00411
F6 -0.00941 0.00903 0.02004
F7 0.00361 -0.00049 0.00354
F8 0.00613 0.00000 0.00767
F9 -0.00089 0.00066 -0.00406
F10 0.00100 0.00192 -0.00723
F11 0.00558 0.00000 0.03952
F12 0.00101 -0.00192 -0.00723
F13 -0.00255 0.00125 -0.00589
F14 -0.00090 -0.00066 -0.00407
F15 -0.00520 0.00000 0.03238
F16 -0.00255 -0.00126 -0.00590
F17 0.00304 0.00000 -0.00541
F18 0.00361 0.00049 0.00354
Mg1 0.03558 0.00000 -0.14618
Mg2 0.00383 0.00000 0.02069
Ni1 0.00086 0.00000 0.00900
Ni2 0.00366 0.00000 -0.02726
Zn1 -0.01101 0.00000 -0.00079
Zn2 -0.00027 0.00000 0.01022
Cs1 0.00437 0.00000 -0.00020
Cs2 -0.00046 0.00000 0.00556
Cs3 0.00633 0.00000 0.00076
Cs4 -0.00255 0.00000 -0.00741
Cs5 -0.00549 0.00000 0.00804
Cs6 -0.00711 0.00000 0.01288

Ni1 moved by -0.01391 0.00560 0.00000
F1 0.00025 -0.00014 0.00162
F2 0.00370 0.00070 0.00491
F3 0.00020 0.00012 0.00155
F4 -0.00175 0.00057 -0.00071
F5 -0.04715 0.00563 0.02617
F6 -0.00184 -0.00057 -0.00070
F7 0.00278 0.00013 0.00046
F8 0.00153 -0.00017 0.00137
F9 -0.02195 -0.00040 -0.00562
F10 0.00917 0.00625 -0.00118
F11 0.00389 0.00081 0.00334
F12 0.01215 -0.00709 -0.00271
F13 -0.03708 0.03571 -0.02339
F14 -0.03703 0.03348 -0.02232
F15 -0.00330 -0.00016 0.00107
F16 -0.02598 -0.00354 -0.00816
F17 -0.04791 0.00568 0.02467
F18 0.00269 -0.00012 0.00047
Mg1 -0.00063 -0.00003 -0.00326
Mg2 -0.05387 -0.00714 -0.01402
Ni1 0.29099 -0.07265 0.02838
Ni2 0.00232 -0.00005 -0.00135
Zn1 -0.00259 -0.00001 -0.00362
Zn2 -0.05091 -0.00731 -0.01365
Cs1 -0.00620 0.00096 -0.00087
Cs2 0.00085 0.00521 0.00528
Cs3 0.00614 -0.00101 -0.00095
Cs4 0.00308 -0.00104 -0.00195
Cs5 0.00457 0.00531 0.00614
Cs6 -0.00609 0.00085 -0.00099

Ni1 moved by 0.01391 -0.00560 0.00000
F1 0.00020 0.00031 -0.00025
F2 -0.00370 -0.00070 -0.00497
F3 0.00023 -0.00030 -0.00019
F4 -0.00280 0.00011 0.00110
F5 0.04610 -0.00544 -0.03144
F6 -0.00272 -0.00012 0.00109
F7 0.00126 -0.00072 0.00237
F8 0.00328 0.00017 0.00073
F9 0.02644 0.00081 0.00507
F10 -0.00963 -0.00643 -0.00017
F11 -0.00389 -0.00080 -0.00331
F12 -0.01259 0.00728 0.00136
F13 0.03542 -0.03850 0.02336
F14 0.03906 -0.03094 0.01919
F15 -0.00159 0.00016 0.00068
F16 0.02197 0.00328 0.00551
F17 0.04882 -0.00586 -0.02336
F18 0.00134 0.00071 0.00237
Mg1 0.00230 0.00003 0.00025
Mg2 0.05132 0.00693 0.01665
Ni1 -0.29171 0.07272 -0.02339
Ni2 -0.00110 0.00005 -0.00360
Zn1 0.00090 0.00001 0.00116
Zn2 0.05342 0.00753 0.01646
Cs1 0.00621 -0.00095 0.00086
Cs2 -0.00424 -0.00514 -0.00551
Cs3 -0.00271 0.00102 0.00117
Cs4 -0.00577 0.00103 0.00039
Cs5 -0.00192 -0.00539 -0.00457
Cs6 0.00608 -0.00086 0.00099

Ni1 moved by 0.00349 0.00000 -0.01459
F1 0.00092 -0.00059 0.00422
F2 0.00150 0.00000 0.00216
F3 0.00091 0.00059 0.00421
F4 -0.00268 -0.00033 0.00432
F5 0.03547 0.00000 -0.05434
F6 -0.00269 0.00033 0.00431
F7 0.00144 -0.00100 0.00550
F8 0.00213 0.00000 0.00545
F9 -0.00484 -0.01641 -0.03094
F10 -0.00227 -0.00242 -0.00689
F11 0.00157 0.00000 0.00152
F12 -0.00226 0.00242 -0.00689
F13 -0.00708 0.01833 -0.03217
F14 -0.00485 0.01641 -0.03094
F15 -0.00315 0.00000 0.00484
F16 -0.00708 -0.01834 -0.03218
F17 0.03935 0.00000 -0.04795
F18 0.00144 0.00100 0.00551
Mg1 0.00026 0.00000 -0.00781
Mg2 -0.00486 0.00000 0.02606
Ni1 -0.04663 0.00000 0.19828
Ni2 0.00136 0.00000 -0.00906
Zn1 -0.00139 0.00000 -0.00795
Zn2 -0.00296 0.00000 0.02750
Cs1 0.00043 0.00000 -0.00232
Cs2 0.00187 0.00000 0.00190
Cs3 0.00063 0.00000 -0.01288
Cs4 -0.00229 0.00000 -0.01409
Cs5 0.00506 0.00000 0.00301
Cs6 0.00069 0.00000 -0.00237

Ni1 moved by -0.00349 0.00000 0.01459
F1 -0.00046 0.00076 -0.00285
F2 -0.00149 0.00000 -0.00211
F3 -0.00048 -0.00076 -0.00286
F4 -0.00188 0.00100 -0.00394
F5 -0.03606 0.00000 0.04967
F6 -0.00188 -0.00100 -0.00394
F7 0.00261 0.00043 -0.00265
F8 0.00268 0.00000 -0.00335
F9 0.00871 0.01646 0.03037
F10 0.00182 0.00225 0.00553
F11 -0.00158 0.00000 -0.00155
F12 0.00183 -0.00225 0.00553
F13 0.00374 -0.01840 0.02952
F14 0.00870 -0.01646 0.03037
F15 -0.00175 0.00000 -0.00308
F16 0.00374 0.01840 0.02951
F17 -0.03863 0.00000 0.04856
F18 0.00261 -0.00043 -0.00265
Mg1 0.00142 0.00000 0.00483
Mg2 0.00338 0.00000 -0.02306
Ni1 0.04537 0.00000 -0.19315
Ni2 -0.00014 0.00000 0.00411
Zn1 -0.00031 0.00000 0.00545
Zn2 0.00444 0.00000 -0.02501
Cs1 -0.00041 0.00000 0.00234
Cs2 -0.00531 0.00000 -0.00221
Cs3 0.00282 0.00000 0.01326
Cs4 -0.00042 0.00000 0.01238
Cs5 -0.00238 0.00000 -0.00137
Cs6 -0.00071 0.00000 0.00235

Zn1 moved by -0.01391 0.00560 0.00000
F1 -0.01126 -0.00429 0.00250
F2 -0.00881 0.00230 -0.00417
F3 -0.02380 0.02418 0.00891
F4 0.00761 -0.00260 0.00222
F5 -0.00116 0.00002 -0.00010
F6 0.00497 0.00228 0.00220
F7 -0.01704 -0.00729 0.00493
F8 -0.01468 0.00342 -0.01488
F9 0.00124 0.00068 -0.00013
F10 -0.00090 -0.00102 -0.00036
F11 0.00053 -0.00086 -0.00375
F12 -0.00098 0.00104 -0.00031
F13 -0.00005 0.00113 -0.00032
F14 0.00127 -0.00067 -0.00004
F15 0.00866 -0.00077 0.00076
F16 -0.00022 -0.00112 -0.00028
F17 0.00262 -0.00018 -0.00170
F18 -0.02194 0.02351 0.00964
Mg1 -0.01634 0.00840 0.00407
Mg2 0.00156 -0.00003 0.00314
Ni1 -0.00234 -0.00001 0.00153
Ni2 -0.05111 -0.00727 -0.01829
Zn1 0.15396 -0.04775 0.00749
Zn2 -0.00145 0.00012 -0.00473
Cs1 -0.00039 -0.00157 0.00692
Cs2 -0.00383 -0.00091 0.00610
Cs3 -0.01409 -0.00042 -0.00212
Cs4 0.00238 0.00376 -0.00504
Cs5 -0.00067 0.00003 -0.00158
Cs6 0.00628 0.00589 -0.00260

Zn1 moved by 0.01391 -0.00560 0.00000
F1 0.01183 0.00429 -0.00111
F2 0.00896 -0.00238 0.00405
F3 0.02224 -0.02113 -0.00613
F4 -0.01217 0.00328 -0.00188
F5 -0.00364 -0.00002 -0.00203
F6 -0.00956 -0.00298 -0.00185
F7 0.02178 0.00756 -0.00234
F8 0.01989 -0.00331 0.01811
F9 0.00332 0.00001 -0.00024
F10 0.00046 0.00086 -0.00102
F11 -0.00053 0.00085 0.00375
F12 0.00056 -0.00088 -0.00107
F13 -0.00402 -0.00055 -0.00252
F14 0.00327 -0.00001 -0.00034
F15 -0.01361 0.00073 0.00100
F16 -0.00385 0.00054 -0.00256
F17 0.00228 0.00019 -0.00002
F18 0.02931 -0.02605 -0.00790
Mg1 0.01808 -0.00824 -0.00704
Mg2 -0.00325 0.00003 -0.00014
Ni1 0.00114 0.00001 0.00340
Ni2 0.05322 0.00756 0.01373
Zn1 -0.15913 0.04662 -0.01147
Zn2 0.00319 -0.00012 0.00732
Cs1 0.00044 0.00154 -0.00691
Cs2 0.00038 0.00094 -0.00639
Cs3 0.01743 0.00037 0.00232
Cs4 -0.00512 -0.00381 0.00347
Cs5 0.00335 -0.00003 0.00317
Cs6 -0.00625 -0.00585 0.00262

Zn1 moved by 0.00349 0.00000 -0.01459
F1 0.01109 0.01298 -0.01512
F2 -0.00728 0.00000 -0.03775
F3 0.01108 -0.01298 -0.01512
F4 -0.00418 0.00068 -0.00209
F5 -0.00241 0.00000 0.00440
F6 -0.00419 -0.00068 -0.00209
F7 0.00900 0.00965 -0.01570
F8 0.00154 0.00000 -0.03293
F9 0.00305 0.00139 0.00477
F10 -0.00196 -0.00276 0.00636
F11 -0.00089 0.00000 0.00531
F12 -0.00195 0.00276 0.00636
F13 0.00188 0.00123 0.00227
F14 0.00304 -0.00139 0.00477
F15 -0.00592 0.00000 -0.00515
F16 0.00188 -0.00123 0.00227
F17 0.00094 0.00000 0.00198
F18 0.00900 -0.00965 -0.01570
Mg1 0.01137 0.00000 -0.00186
Mg2 0.00039 0.00000 -0.00745
Ni1 -0.00267 0.00000 -0.00458
Ni2 -0.00222 0.00000 0.02394
Zn1 -0.02992 0.00000 0.13478
Zn2 -0.00491 0.00000 -0.02318
Cs1 0.00736 0.00000 -0.01344
Cs2 0.00481 0.00000 -0.00699
Cs3 0.00300 0.00000 0.00719
Cs4 -0.00644 0.00000 -0.00105
Cs5 -0.00023 0.00000 -0.00563
Cs6 -0.00427 0.00000 0.00142

Zn1 moved by -0.00349 0.00000 0.01459
F1 -0.01117 -0.01368 0.01650
F2 0.00568 0.00000 0.03304
F3 -0.01118 0.01368 0.01649
F4 -0.00036 -0.00002 0.00252
F5 -0.00237 0.00000 -0.00652
F6 -0.00037 0.00002 0.00252
F7 -0.00453 -0.00988 0.01867
F8 0.00493 0.00000 0.03733
F9 0.00150 -0.00072 -0.00515
F10 0.00151 0.00257 -0.00773
F11 0.00089 0.00000 -0.00525
F12 0.00152 -0.00257 -0.00772
F13 -0.00591 -0.00064 -0.00512
F14 0.00149 0.00072 -0.00515
F15 0.00103 0.00000 0.00686
F16 -0.00591 0.00064 -0.00513
F17 0.00394 0.00000 -0.00374
F18 -0.00453 0.00988 0.01867
Mg1 -0.00964 0.00000 -0.00125
Mg2 -0.00206 0.00000 0.01044
Ni1 0.00146 0.00000 0.00954
Ni2 0.00319 0.00000 -0.02905
Zn1 0.02857 0.00000 -0.13502
Zn2 0.00655 0.00000 0.02556
Cs1 -0.00747 0.00000 0.01354
Cs2 -0.00816 0.00000 0.00671
Cs3 0.00048 0.00000 -0.00688
Cs4 0.00376 0.00000 -0.00062
Cs5 0.00292 0.00000 0.00721
Cs6 0.00424 0.00000 -0.00131

Cs1 moved by -0.01391 0.00560 0.00000
F1 -0.00183 0.00124 0.00233
F2 -0.00044 0.00017 -0.00138
F3 -0.00205 0.00103 0.00098
F4 -0.00346 0.00115 0.00004
F5 -0.00364 0.00034 -0.00158
F6 -0.00341 -0.00088 0.00026
F7 0.00300 0.00009 0.00093
F8 0.00151 0.00035 0.00038
F9 0.00124 -0.00012 -0.00007
F10 -0.00230 0.00110 0.00106
F11 -0.00329 0.00374 -0.00067
F12 -0.00249 0.00121 -0.00038
F13 -0.00104 0.00067 -0.00192
F14 0.00134 0.00026 -0.00017
F15 -0.00267 -0.00037 0.00202
F16 -0.00065 -0.00069 -0.00190
F17 0.00223 -0.00035 0.00027
F18 0.00339 -0.00010 0.00097
Mg1 0.00699 0.00652 -0.00418
Mg2 0.00525 0.00645 -0.00120
Ni1 -0.00683 0.00094 0.00140
Ni2 -0.00559 0.00097 -0.00358
Zn1 -0.00130 -0.00154 0.00571
Zn2 0.00047 -0.00157 0.00823
Cs1 0.02727 -0.02200 -0.00621
Cs2 -0.00190 -0.00035 -0.00191
Cs3 0.00155 -0.00036 -0.00166
Cs4 -0.00719 0.00089 -0.00011
Cs5 -0.00448 0.00094 0.00151
Cs6 0.00033 0.00027 0.00080

Cs1 moved by 0.00349 0.00000 -0.01459
F1 0.00113 -0.00322 -0.00417
F2 0.00020 0.00000 0.00698
F3 0.00112 0.00322 -0.00417
F4 -0.00206 0.00105 -0.00238
F5 -0.00213 0.00000 -0.00366
F6 -0.00207 -0.00105 -0.00239
F7 0.00130 -0.00099 0.00367
F8 0.00286 0.00000 -0.00167
F9 0.00253 -0.00033 -0.00271
F10 0.00055 -0.00310 -0.00504
F11 0.00017 0.00000 -0.00818
F12 0.00056 0.00310 -0.00504
F13 -0.00271 -0.00040 0.00084
F14 0.00253 0.00033 -0.00272
F15 -0.00154 0.00000 0.00345
F16 -0.00271 0.00040 0.00084
F17 0.00333 0.00000 0.00172
F18 0.00130 0.00099 0.00367
Mg1 -0.00346 0.00000 -0.00126
Mg2 -0.00507 0.00000 0.00160
Ni1 0.00002 0.00000 0.00017
Ni2 0.00128 0.00000 -0.00473
Zn1 0.00659 0.00000 -0.01482
Zn2 0.00812 0.00000 -0.01219
Cs1 -0.01336 0.00000 0.06033
Cs2 -0.00338 0.00000 -0.00525
Cs3 0.00002 0.00000 -0.00501
Cs4 0.00078 0.00000 0.00280
Cs5 0.00346 0.00000 0.00434
Cs6 0.00065 0.00000 -0.00503

Cs2 moved by -0.01391 0.00560 0.00000
F1 0.00124 0.00076 0.00035
F2 -0.00041 0.00033 0.00061
F3 0.00142 -0.00085 0.00027
F4 -0.00234 0.00014 0.00059
F5 -0.00050 -0.00017 -0.00185
F6 -0.00244 -0.00012 0.00055
F7 -0.00054 0.00141 0.00223
F8 0.00179 0.00019 0.00008
F9 -0.00029 0.00021 -0.00087
F10 -0.00003 0.00078 -0.00068
F11 0.00010 -0.00019 0.00065
F12 -0.00072 0.00030 -0.00034
F13 -0.00301 -0.00034 -0.00143
F14 0.00002 0.00022 0.00056
F15 -0.00496 0.00032 0.00065
F16 -0.00394 0.00064 -0.00160
F17 -0.00173 0.00295 -0.00066
F18 -0.00014 0.00064 0.00137
Mg1 -0.00097 0.00003 -0.00313
Mg2 0.00228 0.00376 -0.00218
Ni1 0.00188 0.00511 0.00648
Ni2 0.00502 -0.00102 -0.00249
Zn1 -0.00293 -0.00093 0.00448
Zn2 -0.01498 -0.00044 -0.00138
Cs1 -0.00016 -0.00036 -0.00164
Cs2 0.03296 -0.01665 -0.00280
Cs3 0.00170 0.00249 -0.00300
Cs4 -0.00095 0.00023 0.00002
Cs5 -0.00167 -0.00043 0.00446
Cs6 -0.00568 0.00099 0.00068

Cs2 moved by 0.01391 -0.00560 0.00000
F1 -0.00079 -0.00059 0.00100
F2 0.00010 -0.00033 -0.00052
F3 -0.00098 0.00067 0.00108
F4 -0.00219 0.00054 -0.00019
F5 -0.00428 0.00018 -0.00025
F6 -0.00212 -0.00056 -0.00017
F7 0.00454 -0.00195 0.00071
F8 0.00301 -0.00019 0.00203
F9 0.00486 0.00049 0.00051
F10 -0.00064 -0.00082 -0.00080
F11 -0.00010 0.00019 -0.00065
F12 0.00018 -0.00017 -0.00106
F13 -0.00085 0.00106 -0.00144
F14 0.00453 -0.00094 -0.00098
F15 0.00018 -0.00032 0.00124
F16 0.00040 -0.00154 -0.00133
F17 0.00662 -0.00288 -0.00111
F18 0.00416 -0.00004 0.00148
Mg1 0.00263 -0.00003 0.00013
Mg2 -0.00388 -0.00369 0.00517
Ni1 -0.00320 -0.00524 -0.00159
Ni2 -0.00382 0.00101 -0.00252
Zn1 0.00127 0.00092 -0.00689
Zn2 0.01654 0.00035 0.00376
Cs1 0.00018 0.00035 0.00164
Cs2 -0.03637 0.01679 0.00264
Cs3 0.00170 -0.00256 0.00328
Cs4 -0.00173 -0.00023 -0.00161
Cs5 0.00436 0.00045 -0.00294
Cs6 0.00571 -0.00094 -0.00065

Cs2 moved by 0.00349 0.00000 -0.01459
F1 -0.00026 -0.00036 0.00284
F2 -0.00063 0.00000 -0.00557
F3 -0.00027 0.00036 0.00284
F4 -0.00114 -0.00074 0.00383
F5 -0.00353 0.00000 -0.00014
F6 -0.00115 0.00074 0.00382
F7 0.00283 -0.00243 -0.00167
F8 0.00143 0.00000 0.00603
F9 0.00254 0.00195 -0.00368
F10 0.00074 0.00074 -0.00340
F11 0.00079 0.00000 0.00335
F12 0.00075 -0.00074 -0.00340
F13 -0.00212 0.00153 -0.00512
F14 0.00253 -0.00195 -0.00368
F15 -0.00279 0.00000 -0.00085
F16 -0.00212 -0.00154 -0.00513
F17 0.00387 0.00000 -0.00693
F18 0.00283 0.00243 -0.00166
Mg1 -0.00081 0.00000 -0.00728
Mg2 -0.00599 0.00000 0.00084
Ni1 0.00442 0.00000 0.00494
Ni2 -0.00158 0.00000 -0.01572
Zn1 0.00616 0.00000 -0.00793
Zn2 0.00249 0.00000 0.00837
Cs1 -0.00184 0.00000 -0.00517
Cs2 -0.01322 0.00000 0.04706
Cs3 -0.00156 0.00000 0.00018
Cs4 -0.00063 0.00000 -0.00568
Cs5 0.00607 0.00000 -0.00468
Cs6 0.00218 0.00000 0.00355

Cs2 moved by -0.00349 0.00000 0.01459
F1 0.00072 0.00054 -0.00148
F2 0.00054 0.00000 0.00568
F3 0.00071 -0.00054 -0.00148
F4 -0.00342 0.00143 -0.00345
F5 -0.00127 0.00000 -0.00203
F6 -0.00343 -0.00144 -0.00345
F7 0.00105 0.00205 0.00496
F8 0.00339 0.00000 -0.00394
F9 0.00205 -0.00103 0.00294
F10 -0.00123 -0.00088 0.00200
F11 -0.00079 0.00000 -0.00337
F12 -0.00122 0.00088 0.00200
F13 -0.00185 -0.00089 0.00227
F14 0.00204 0.00103 0.00294
F15 -0.00198 0.00000 0.00282
F16 -0.00185 0.00089 0.00227
F17 0.00103 0.00000 0.00516
F18 0.00105 -0.00205 0.00496
Mg1 0.00249 0.00000 0.00427
Mg2 0.00428 0.00000 0.00227
Ni1 -0.00562 0.00000 0.00014
Ni2 0.00287 0.00000 0.01097
Zn1 -0.00799 0.00000 0.00550
Zn2 -0.00075 0.00000 -0.00588
Cs1 0.00181 0.00000 0.00516
Cs2 0.00989 0.00000 -0.04797
Cs3 0.00502 0.00000 0.00000
Cs4 -0.00206 0.00000 0.00410
Cs5 -0.00328 0.00000 0.00623
Cs6 -0.00219 0.00000 -0.00361

Cs4 moved by -0.01391 0.00560 0.00000
F1 -0.00067 -0.00033 0.00111
F2 0.00018 -0.00016 0.00103
F3 -0.00065 0.00089 0.00129
F4 -0.00364 -0.00068 0.00032
F5 -0.00532 0.00027 -0.00191
F6 -0.00479 0.00113 0.00019
F7 -0.00066 0.00030 0.00254
F8 -0.00167 0.00350 0.00133
F9 -0.00001 0.00086 -0.00042
F10 0.00078 0.00054 -0.00105
F11 0.00097 0.00040 -0.00018
F12 0.00096 -0.00060 -0.00112
F13 -0.00212 0.00012 -0.00106
F14 -0.00065 0.00095 0.00030
F15 -0.00052 -0.00019 -0.00021
F16 -0.00221 -0.00010 -0.00110
F17 0.00198 0.00020 -0.00176
F18 -0.00047 0.00023 0.00049
Mg1 -0.01508 -0.00031 -0.00420
Mg2 -0.00323 -0.00088 0.00743
Ni1 0.00381 -0.00104 0.00261
Ni2 0.00381 0.00529 0.00182
Zn1 0.00295 0.00382 -0.00521
Zn2 -0.00117 0.00003 -0.00074
Cs1 -0.00582 0.00094 0.00065
Cs2 -0.00133 0.00023 0.00065
Cs3 -0.00129 -0.00043 0.00383
Cs4 0.03456 -0.01717 -0.00245
Cs5 0.00152 0.00253 -0.00237
Cs6 -0.00021 -0.00033 -0.00180

Cs4 moved by 0.01391 -0.00560 0.00000
F1 0.00086 0.00063 0.00014
F2 -0.00019 0.00016 -0.00104
F3 0.00097 -0.00111 0.00003
F4 -0.00074 0.00150 0.00005
F5 0.00065 -0.00026 -0.00003
F6 0.00072 -0.00213 0.00012
F7 0.00470 -0.00092 0.00026
F8 0.00648 -0.00343 0.00074
F9 0.00456 -0.00017 0.00004
F10 -0.00123 -0.00071 -0.00032
F11 -0.00124 -0.00039 0.00026
F12 -0.00139 0.00077 -0.00025
F13 -0.00191 0.00046 -0.00177
F14 0.00515 -0.00159 -0.00058
F15 -0.00436 0.00020 0.00198
F16 -0.00182 -0.00049 -0.00175
F17 0.00290 -0.00019 0.00002
F18 0.00451 0.00038 0.00236
Mg1 0.01662 0.00024 0.00111
Mg2 0.00158 0.00086 -0.00436
Ni1 -0.00504 0.00103 0.00228
Ni2 -0.00269 -0.00542 -0.00683
Zn1 -0.00456 -0.00374 0.00272
Zn2 0.00285 -0.00004 0.00322
Cs1 0.00585 -0.00089 -0.00061
Cs2 -0.00211 -0.00023 -0.00090
Cs3 0.00473 0.00045 -0.00365
Cs4 -0.03720 0.01732 0.00095
Cs5 0.00113 -0.00260 0.00399
Cs6 0.00023 0.00033 0.00180

Cs4 moved by 0.00349 0.00000 -0.01459
F1 0.00073 0.00060 -0.00212
F2 0.00096 0.00000 0.00446
F3 0.00072 -0.00060 -0.00212
F4 -0.00225 0.00172 -0.00372
F5 -0.00322 0.00000 -0.00337
F6 -0.00226 -0.00172 -0.00372
F7 0.00297 -0.00213 -0.00318
F8 0.00356 0.00000 -0.00512
F9 0.00367 0.00162 -0.00275
F10 -0.00065 -0.00041 0.00145
F11 -0.00127 0.00000 -0.00441
F12 -0.00064 0.00041 0.00145
F13 -0.00091 -0.00078 0.00219
F14 0.00366 -0.00162 -0.00275
F15 -0.00352 0.00000 0.00176
F16 -0.00091 0.00078 0.00218
F17 0.00097 0.00000 0.00381
F18 0.00297 0.00213 -0.00317
Mg1 0.00249 0.00000 0.00521
Mg2 0.00613 0.00000 -0.00563
Ni1 -0.00291 0.00000 -0.01099
Ni2 0.00542 0.00000 0.00003
Zn1 -0.00627 0.00000 -0.00147
Zn2 -0.00113 0.00000 -0.00528
Cs1 0.00219 0.00000 0.00356
Cs2 -0.00096 0.00000 -0.00500
Cs3 0.00641 0.00000 -0.00536
Cs4 -0.01210 0.00000 0.04854
Cs5 -0.00202 0.00000 0.00061
Cs6 -0.00183 0.00000 -0.00512

Cs4 moved by -0.00349 0.00000 0.01459
F1 -0.00031 -0.00040 0.00344
F2 -0.00096 0.00000 -0.00449
F3 -0.00032 0.00040 0.00344
F4 -0.00223 -0.00099 0.00410
F5 -0.00141 0.00000 0.00151
F6 -0.00224 0.00099 0.00410
F7 0.00110 0.00128 0.00562
F8 0.00125 0.00000 0.00719
F9 0.00072 -0.00111 0.00280
F10 0.00021 0.00025 -0.00280
F11 0.00120 0.00000 0.00450
F12 0.00022 -0.00025 -0.00280
F13 -0.00315 0.00138 -0.00504
F14 0.00071 0.00112 0.00280
F15 -0.00138 0.00000 -0.00004
F16 -0.00315 -0.00138 -0.00504
F17 0.00393 0.00000 -0.00557
F18 0.00110 -0.00128 0.00563
Mg1 -0.00077 0.00000 -0.00820
Mg2 -0.00795 0.00000 0.00869
Ni1 0.00176 0.00000 0.01615
Ni2 -0.00419 0.00000 -0.00486
Zn1 0.00454 0.00000 -0.00089
Zn2 0.00284 0.00000 0.00776
Cs1 -0.00221 0.00000 -0.00362
Cs2 -0.00247 0.00000 0.00476
Cs3 -0.00287 0.00000 0.00557
Cs4 0.00948 0.00000 -0.05073
Cs5 0.00474 0.00000 0.00091
Cs6 0.00180 0.00000 0.00511

Cs6 moved by -0.01391 0.00560 0.00000
F1 -0.00234 0.00021 0.00238
F2 -0.00272 0.00462 -0.00095
F3 -0.00192 0.00110 0.00069
F4 -0.00145 0.00069 -0.00040
F5 -0.00247 -0.00030 0.00003
F6 -0.00113 -0.00067 -0.00038
F7 0.00038 -0.00021 0.00153
F8 0.00235 -0.00029 0.00214
F9 0.00343 0.00001 -0.00074
F10 -0.00278 0.00000 0.00093
F11 -0.00034 0.00017 -0.00090
F12 -0.00235 0.00128 -0.00066
F13 -0.00392 0.00056 -0.00148
F14 0.00310 0.00001 -0.00078
F15 -0.00294 0.00036 0.00081
F16 -0.00322 -0.00050 -0.00128
F17 0.00228 0.00037 -0.00110
F18 0.00090 0.00016 0.00162
Mg1 0.00038 -0.00125 0.00523
Mg2 -0.00136 -0.00123 0.00820
Ni1 -0.00667 0.00086 0.00167
Ni2 -0.00548 0.00084 -0.00325
Zn1 0.00538 0.00584 -0.00380
Zn2 0.00715 0.00590 -0.00131
Cs1 0.00032 0.00027 0.00069
Cs2 -0.00743 0.00094 0.00058
Cs3 -0.00397 0.00099 0.00087
Cs4 -0.00157 -0.00033 -0.00258
Cs5 0.00113 -0.00033 -0.00099
Cs6 0.02726 -0.02010 -0.00679

Cs6 moved by 0.00349 0.00000 -0.01459
F1 0.00188 -0.00070 -0.00356
F2 -0.00027 0.00000 -0.00893
F3 0.00187 0.00070 -0.00357
F4 -0.00272 -0.00021 0.00255
F5 -0.00114 0.00000 0.00193
F6 -0.00273 0.00021 0.00254
F7 0.00199 0.00032 -0.00105
F8 0.00365 0.00000 0.00406
F9 0.00181 0.00089 0.00215
F10 0.00155 -0.00111 -0.00540
F11 -0.00038 0.00000 0.00512
F12 0.00156 0.00111 -0.00539
F13 -0.00209 0.00094 -0.00394
F14 0.00180 -0.00089 0.00215
F15 -0.00289 0.00000 -0.00183
F16 -0.00209 -0.00095 -0.00394
F17 0.00218 0.00000 -0.00370
F18 0.00199 -0.00031 -0.00104
Mg1 0.00791 0.00000 -0.01437
Mg2 0.00640 0.00000 -0.01153
Ni1 -0.00010 0.00000 0.00009
Ni2 0.00108 0.00000 -0.00491
Zn1 -0.00512 0.00000 0.00004
Zn2 -0.00350 0.00000 0.00266
Cs1 0.00076 0.00000 -0.00501
Cs2 0.00042 0.00000 0.00346
Cs3 0.00384 0.00000 0.00367
Cs4 -0.00316 0.00000 -0.00590
Cs5 -0.00050 0.00000 -0.00433
Cs6 -0.01397 0.00000 0.05796
```

### The modes' shifts

Each relaxed mode's eigenvector was applied to the two cells' dynamical matrices, which gives its frequency in each to first order and keeps the modes paired. The bulk modulus from the two cells is 1.2853/0.02400 = 53.6 GPa. For the highest mode the slope is (489.27 − 472.52)/1.2853 = 13.03 cm⁻¹ per GPa, and its Grüneisen parameter, the modulus times the slope over the frequency, is 53.6 × 13.03/480.8 = 1.45. An error bar is half the difference between the slopes from squeezing and from stretching, so it holds both the noise and the curvature.

| cm⁻¹ | Symmetry | Squeezed | Stretched | Slope (cm⁻¹ per GPa) | Grüneisen parameter | Kinetic energy and motion |
| --- | --- | --- | --- | --- | --- | --- |
| 56.51 | Bu | 58.53 | 54.54 | 3.10 ± 0.06 | 2.94 | Cs 99% |
| 57.82 | Bg | 58.59 | 57.07 | 1.18 ± 0.02 | 1.10 | Cs 56%, F 21% |
| 59.03 | Ag | 60.61 | 57.49 | 2.43 ± 0.05 | 2.21 | Cs 73% |
| 66.36 | Bu | 68.24 | 64.53 | 2.88 ± 0.06 | 2.33 | Cs 97% |
| 68.51 | Au | 70.42 | 66.64 | 2.94 ± 0.07 | 2.30 | Cs 97% |
| 69.12 | Bu | 71.48 | 66.83 | 3.62 ± 0.06 | 2.80 | Cs 92% |
| 72.37 | Au | 74.00 | 70.79 | 2.50 ± 0.05 | 1.85 | Cs 81% |
| 73.06 | Bu | 74.71 | 71.46 | 2.52 ± 0.05 | 1.85 | Cs 81% |
| 73.99 | Ag | 76.02 | 72.01 | 3.12 ± 0.07 | 2.26 | Cs 99% |
| 77.99 | Ag | 80.21 | 75.82 | 3.41 ± 0.07 | 2.34 | Cs 86% |
| 78.00 | Au | 80.04 | 76.01 | 3.14 ± 0.07 | 2.15 | Cs 90% |
| 80.99 | Bg | 82.86 | 79.16 | 2.88 ± 0.06 | 1.90 | Cs 97% |
| 81.42 | Ag | 83.31 | 79.56 | 2.92 ± 0.07 | 1.92 | Cs 96% |
| 85.76 | Bu | 88.09 | 83.46 | 3.60 ± 0.08 | 2.25 | Cs 96% |
| 90.36 | Bu | 93.31 | 87.48 | 4.54 ± 0.10 | 2.69 | Cs 53%, F 24% |
| 91.77 | Ag | 94.20 | 89.40 | 3.73 ± 0.08 | 2.18 | Cs 41%, F 30% |
| 97.98 | Bu | 100.44 | 95.56 | 3.80 ± 0.08 | 2.08 | Cs 97% |
| 113.90 | Au | 116.56 | 111.32 | 4.08 ± 0.08 | 1.92 | F 40%, Ni 31%, Cs 28% |
| 113.95 | Bg | 117.13 | 110.82 | 4.91 ± 0.11 | 2.31 | Cs 43%, F 28% |
| 114.17 | Bu | 116.77 | 111.63 | 4.00 ± 0.08 | 1.88 | F 40%, Ni 31%, Cs 28% |
| 116.71 | Bu | 118.78 | 114.69 | 3.18 ± 0.06 | 1.46 | Cs 35%, F 33%, Zn 30% |
| 117.31 | Bg | 118.40 | 116.27 | 1.66 ± 0.02 | 0.76 | F 61%, Zn 20%, Ni 16% |
| 118.09 | Au | 120.33 | 115.90 | 3.44 ± 0.07 | 1.56 | F 39%, Cs 34%, Zn 23% |
| 118.36 | Ag | 120.46 | 116.32 | 3.22 ± 0.05 | 1.46 | Ni 51%, F 41% |
| 141.01 | Bg | 144.89 | 137.25 | 5.94 ± 0.09 | 2.26 | F 100% |
| 143.35 | Au | 147.46 | 139.36 | 6.31 ± 0.11 | 2.36 | F 94% |
| 146.57 | Bu | 148.35 | 144.85 | 2.72 ± 0.05 | 0.99 | F 56%, Zn 27% |
| 153.81 | Au | 156.92 | 150.79 | 4.77 ± 0.08 | 1.66 | F 100% |
| 157.88 | Ag | 160.86 | 154.98 | 4.58 ± 0.09 | 1.55 | Zn 53%, F 42% |
| 160.76 | Au | 164.38 | 157.23 | 5.57 ± 0.11 | 1.85 | F 74%, Zn 15% |
| 164.20 | Bu | 165.85 | 162.58 | 2.55 ± 0.06 | 0.83 | F 90% |
| 167.58 | Bg | 170.20 | 165.03 | 4.02 ± 0.08 | 1.29 | F 64%, Zn 28% |
| 170.31 | Bg | 173.41 | 167.29 | 4.76 ± 0.08 | 1.50 | F 98% |
| 177.66 | Au | 178.84 | 176.50 | 1.82 ± 0.05 | 0.55 | F 69% |
| 182.07 | Ag | 185.55 | 178.68 | 5.34 ± 0.10 | 1.57 | F 86% |
| 182.99 | Bu | 184.23 | 181.78 | 1.91 ± 0.04 | 0.56 | F 69% |
| 184.13 | Bg | 186.31 | 182.00 | 3.35 ± 0.06 | 0.98 | F 79% |
| 192.53 | Au | 195.33 | 189.80 | 4.30 ± 0.08 | 1.20 | F 99% |
| 203.47 | Ag | 204.47 | 202.48 | 1.55 ± 0.04 | 0.41 | F 79% |
| 203.65 | Au | 205.86 | 201.49 | 3.40 ± 0.07 | 0.89 | F 90% |
| 205.49 | Bu | 206.92 | 204.08 | 2.21 ± 0.05 | 0.58 | F 64%, Zn 33% |
| 207.23 | Bg | 209.93 | 204.60 | 4.15 ± 0.08 | 1.07 | F 94% |
| 215.80 | Bu | 217.91 | 213.72 | 3.26 ± 0.08 | 0.81 | F 87% |
| 217.50 | Ag | 219.33 | 215.72 | 2.80 ± 0.06 | 0.69 | Zn 50%, F 34% |
| 221.22 | Au | 223.99 | 218.53 | 4.24 ± 0.08 | 1.03 | F 93% |
| 222.07 | Bu | 223.54 | 220.62 | 2.27 ± 0.05 | 0.55 | F 71%, Ni 18% |
| 238.27 | Ag | 241.06 | 235.53 | 4.30 ± 0.10 | 0.97 | F 63%, Zn 30% |
| 245.79 | Bu | 249.31 | 242.33 | 5.43 ± 0.13 | 1.18 | F 78% |
| 246.92 | Bg | 251.17 | 242.74 | 6.56 ± 0.15 | 1.42 | F 99% |
| 248.51 | Au | 252.62 | 244.48 | 6.34 ± 0.14 | 1.37 | F 98% |
| 253.44 | Bg | 255.25 | 251.72 | 2.75 ± 0.03 | 0.58 | F 74% |
| 254.91 | Bu | 258.36 | 251.56 | 5.29 ± 0.09 | 1.11 | F 86% |
| 257.39 | Au | 259.40 | 255.46 | 3.07 ± 0.04 | 0.64 | F 78% |
| 262.46 | Ag | 265.39 | 259.60 | 4.50 ± 0.09 | 0.92 | F 99% |
| 272.84 | Bu | 276.04 | 269.68 | 4.94 ± 0.12 | 0.97 | F 89% |
| 274.18 | Bg | 278.09 | 270.33 | 6.03 ± 0.15 | 1.18 | F 99% |
| 277.32 | Au | 281.25 | 273.45 | 6.07 ± 0.15 | 1.17 | F 100% |
| 277.91 | Ag | 280.79 | 275.11 | 4.42 ± 0.08 | 0.85 | F 81% |
| 286.05 | Ag | 289.38 | 282.78 | 5.14 ± 0.12 | 0.96 | F 95% |
| 291.42 | Bu | 293.28 | 289.61 | 2.85 ± 0.06 | 0.52 | F 78% |
| 299.30 | Au | 301.65 | 297.00 | 3.62 ± 0.08 | 0.65 | F 73%, Mg 25% |
| 299.79 | Bg | 302.33 | 297.31 | 3.91 ± 0.08 | 0.70 | F 70%, Mg 27% |
| 302.25 | Ag | 304.13 | 300.41 | 2.90 ± 0.06 | 0.51 | F 64%, Mg 27% |
| 308.29 | Bu | 310.75 | 305.89 | 3.78 ± 0.07 | 0.66 | F 75%, Mg 21% |
| 325.41 | Ag | 327.96 | 322.91 | 3.93 ± 0.09 | 0.65 | F 81% |
| 331.80 | Bu | 335.79 | 327.88 | 6.16 ± 0.14 | 0.99 | F 73%, Ni 23% |
| 335.37 | Ag | 339.94 | 330.88 | 7.04 ± 0.17 | 1.12 | F 72% |
| 342.53 | Bg | 346.44 | 338.69 | 6.03 ± 0.14 | 0.94 | F 80% |
| 342.97 | Bu | 346.00 | 339.99 | 4.68 ± 0.11 | 0.73 | F 93% |
| 343.52 | Au | 347.27 | 339.83 | 5.79 ± 0.13 | 0.90 | F 77% |
| 355.22 | Ag | 359.14 | 351.35 | 6.06 ± 0.15 | 0.91 | F 57%, Mg 33% |
| 375.81 | Bu | 384.38 | 367.36 | 13.24 ± 0.33 | 1.89 | F 82% |
| 379.15 | Au | 385.44 | 372.96 | 9.71 ± 0.24 | 1.37 | F 77%, Ni 21%; stretches Ni–F |
| 379.37 | Bg | 385.75 | 373.08 | 9.86 ± 0.24 | 1.39 | F 76%, Ni 21%; stretches Ni–F |
| 389.26 | Bu | 394.62 | 383.98 | 8.28 ± 0.19 | 1.14 | F 73%, Ni 16%; stretches Ni–F |
| 393.44 | Bu | 398.08 | 388.86 | 7.17 ± 0.18 | 0.98 | F 49%, Mg 39%; stretches Mg–F |
| 406.08 | Bg | 414.48 | 397.79 | 12.98 ± 0.31 | 1.71 | F 54%, Mg 37%; stretches Mg–F |
| 406.73 | Au | 415.09 | 398.49 | 12.92 ± 0.31 | 1.70 | F 54%, Mg 38%; stretches Mg–F |
| 409.41 | Ag | 412.89 | 405.97 | 5.39 ± 0.15 | 0.70 | F 61%, Mg 23% |
| 428.33 | Ag | 432.93 | 423.82 | 7.09 ± 0.16 | 0.89 | F 86%; stretches Ni–F |
| 430.68 | Bu | 437.56 | 423.92 | 10.61 ± 0.24 | 1.32 | F 79%, Mg 18%; stretches Mg–F |
| 439.57 | Bu | 443.83 | 435.39 | 6.57 ± 0.15 | 0.80 | F 89%; stretches Ni–F |
| 444.73 | Ag | 447.20 | 442.29 | 3.82 ± 0.09 | 0.46 | F 99%; stretches Ni–F |
| 448.68 | Ag | 452.47 | 444.93 | 5.87 ± 0.16 | 0.70 | F 43%, Mg 40%, Ni 16%; stretches Mg–F and Ni–F |
| 448.75 | Bu | 454.54 | 443.08 | 8.91 ± 0.19 | 1.06 | F 87%; stretches Mg–F and Ni–F |
| 474.69 | Ag | 482.58 | 466.93 | 12.18 ± 0.27 | 1.37 | F 65%, Mg 22%; stretches Mg–F |
| 480.82 | Bu | 489.27 | 472.52 | 13.03 ± 0.29 | 1.45 | F 68%, Mg 19%; stretches Mg–F |

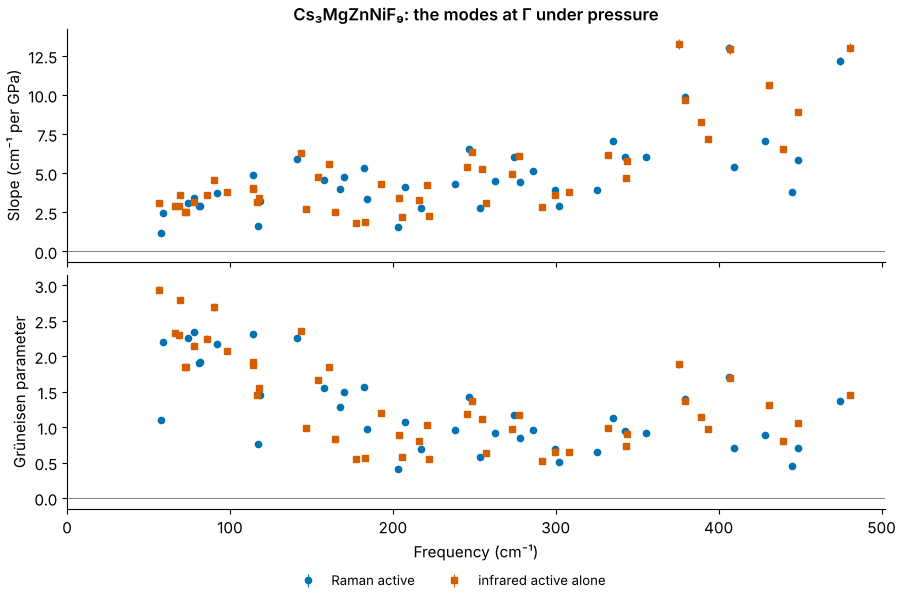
The slope with pressure (top) and the Grüneisen parameter (bottom) of each mode at Γ of ordering F1-8 (C2/m). An error bar is half the difference between the slopes from squeezing and from stretching.

The error bars are numerical, and rounded up. They leave out the functional's own error, which is usually the larger, and all effects of temperature.

### Ordering S5 (P2_1/m)

It stands for 17% of the polymorph at 300 K. Its modes are its own, so what follows isn't averaged with other orderings.

The modes are from r²SCAN+rVV10 with a Hubbard U of 3.97 eV on Ni, in our DFT code. The log of the vibrations tells of the spins and the U.

Pressure shortens bonds and usually raises their frequencies, and a mode that falls instead may point to a coming distortion. The elastic constants and the atoms' shifts under strain, from strained cells, gave the cell and the atoms for a small pressure of each sign. Each of those cells then had its force constants calculated as the relaxed one had, by displacements of 0.015 Å in r²SCAN+rVV10 with a Hubbard U of 3.97 eV on Ni, in our DFT code.

### The squeezed cell

Its vectors, as rows in Å, are:

```
 0.0000  -6.0777   0.0000
-8.1575   0.0000   0.0066
 3.6159   0.0000  -9.5104
```

It returned this stress in GPa, positive in tension:

```
-0.6600   0.0000   0.0007
 0.0000  -0.6583   0.0000
 0.0007   0.0000  -0.6581
```

So its pressure is +0.6618 GPa from the relaxed cell's -0.0031, at a volume -1.20% from it. The largest force left on an atom is 2.2 meV/Å. Its displaced cells returned these forces in eV/Å, with the shifts in Å:

```
at rest
F1 -0.00085 0.00000 -0.00054
F2 0.00000 0.00000 0.00000
F3 0.00000 0.00000 0.00000
F4 -0.00081 0.00000 -0.00017
F5 -0.00043 0.00046 -0.00008
F6 -0.00043 -0.00046 -0.00008
F7 0.00081 0.00000 0.00017
F8 0.00027 0.00017 -0.00037
F9 0.00043 0.00046 0.00008
F10 -0.00027 -0.00017 0.00037
F11 -0.00027 0.00017 0.00037
F12 0.00043 -0.00046 0.00008
F13 0.00027 -0.00017 -0.00037
F14 0.00085 0.00000 0.00054
F15 0.00000 0.00000 0.00000
F16 0.00000 0.00000 0.00000
F17 0.00028 0.00000 0.00071
F18 -0.00028 0.00000 -0.00071
Mg1 0.00215 0.00000 0.00056
Mg2 -0.00215 0.00000 -0.00056
Ni1 -0.00063 0.00000 0.00082
Ni2 0.00063 0.00000 -0.00082
Zn1 0.00047 0.00000 -0.00153
Zn2 -0.00047 0.00000 0.00153
Cs1 0.00002 0.00000 -0.00003
Cs2 -0.00033 0.00000 -0.00016
Cs3 0.00033 0.00000 0.00016
Cs4 -0.00002 0.00000 0.00003
Cs5 0.00025 0.00000 0.00007
Cs6 -0.00025 0.00000 -0.00007

F1 moved by -0.01203 -0.00896 0.00001
F1 0.10122 0.02619 0.04264
F2 0.00125 0.00447 -0.00420
F3 0.00034 -0.00751 -0.00863
F4 0.00048 -0.00022 0.00044
F5 -0.01674 -0.00504 0.00159
F6 -0.00909 0.00406 0.00108
F7 -0.00181 0.00035 -0.00034
F8 -0.01585 -0.00724 0.00383
F9 0.00049 0.00057 0.00008
F10 0.00033 -0.00002 -0.00003
F11 0.00007 0.00010 0.00026
F12 0.00072 -0.00057 -0.00018
F13 -0.00910 0.00619 0.00312
F14 -0.00047 -0.00022 -0.00126
F15 0.00090 0.00215 -0.00227
F16 -0.00119 -0.00479 -0.00715
F17 -0.00318 0.00041 -0.00005
F18 0.00066 -0.00027 -0.00060
Mg1 -0.02305 -0.00607 -0.01187
Mg2 -0.00326 0.00122 0.00196
Ni1 0.01124 -0.00243 -0.00012
Ni2 0.00003 0.00005 -0.00105
Zn1 -0.00141 0.00118 0.00139
Zn2 -0.02931 -0.00331 -0.01779
Cs1 -0.00460 -0.00848 -0.00178
Cs2 0.00208 0.00045 -0.00001
Cs3 -0.00120 -0.00071 -0.00157
Cs4 0.00068 -0.00028 0.00209
Cs5 -0.00231 -0.00076 0.00033
Cs6 0.00207 0.00050 0.00009

F1 moved by 0.01203 0.00896 -0.00001
F1 -0.10298 -0.02629 -0.04360
F2 -0.00124 -0.00451 0.00424
F3 -0.00032 0.00744 0.00852
F4 -0.00210 0.00022 -0.00078
F5 0.01635 0.00613 -0.00178
F6 0.00819 -0.00504 -0.00124
F7 0.00347 -0.00034 0.00066
F8 0.01598 0.00739 -0.00451
F9 0.00037 0.00035 0.00008
F10 -0.00087 -0.00031 0.00077
F11 -0.00062 0.00023 0.00050
F12 0.00013 -0.00035 0.00034
F13 0.00965 -0.00645 -0.00384
F14 0.00217 0.00022 0.00234
F15 -0.00095 -0.00210 0.00220
F16 0.00119 0.00482 0.00724
F17 0.00375 -0.00042 0.00149
F18 -0.00122 0.00027 -0.00081
Mg1 0.02955 0.00585 0.01471
Mg2 -0.00104 -0.00124 -0.00307
Ni1 -0.01251 0.00244 0.00178
Ni2 0.00122 -0.00005 -0.00060
Zn1 0.00236 -0.00115 -0.00446
Zn2 0.02619 0.00368 0.01895
Cs1 0.00465 0.00843 0.00171
Cs2 -0.00273 -0.00045 -0.00028
Cs3 0.00189 0.00072 0.00185
Cs4 -0.00072 0.00029 -0.00204
Cs5 0.00277 0.00076 -0.00012
Cs6 -0.00258 -0.00051 -0.00026

F1 moved by 0.00533 0.00000 -0.01402
F1 0.00420 0.00000 0.04441
F2 -0.00190 0.00593 -0.00562
F3 -0.00190 -0.00593 -0.00562
F4 -0.00013 0.00000 -0.00152
F5 0.00340 0.00218 0.00308
F6 0.00340 -0.00218 0.00308
F7 0.00102 0.00000 0.00121
F8 0.00242 0.00046 0.00349
F9 0.00090 0.00022 -0.00228
F10 0.00059 0.00046 -0.00214
F11 0.00059 -0.00046 -0.00214
F12 0.00090 -0.00022 -0.00228
F13 0.00242 -0.00046 0.00349
F14 -0.00067 0.00000 -0.00206
F15 -0.00345 0.00479 -0.00494
F16 -0.00345 -0.00479 -0.00494
F17 -0.00012 0.00000 0.00200
F18 0.00039 0.00000 -0.00218
Mg1 0.00135 0.00000 -0.01562
Mg2 -0.00236 0.00000 0.00385
Ni1 -0.00246 0.00000 -0.00232
Ni2 -0.00054 0.00000 0.00287
Zn1 -0.00029 0.00000 0.00350
Zn2 -0.00554 0.00000 -0.01348
Cs1 0.00019 0.00000 -0.00462
Cs2 -0.00036 0.00000 -0.00035
Cs3 0.00049 0.00000 -0.00023
Cs4 0.00098 0.00000 0.00295
Cs5 0.00028 0.00000 -0.00106
Cs6 -0.00035 0.00000 -0.00051

F1 moved by -0.00533 0.00000 0.01402
F1 -0.00583 0.00000 -0.04567
F2 0.00186 -0.00590 0.00563
F3 0.00186 0.00590 0.00563
F4 -0.00149 0.00000 0.00121
F5 -0.00431 -0.00127 -0.00319
F6 -0.00431 0.00127 -0.00319
F7 0.00063 0.00000 -0.00084
F8 -0.00182 -0.00009 -0.00430
F9 -0.00003 0.00068 0.00244
F10 -0.00116 -0.00082 0.00289
F11 -0.00116 0.00082 0.00289
F12 -0.00003 -0.00068 0.00244
F13 -0.00182 0.00009 -0.00430
F14 0.00237 0.00000 0.00315
F15 0.00352 -0.00484 0.00496
F16 0.00352 0.00484 0.00496
F17 0.00067 0.00000 -0.00062
F18 -0.00095 0.00000 0.00074
Mg1 0.00313 0.00000 0.01675
Mg2 -0.00197 0.00000 -0.00494
Ni1 0.00120 0.00000 0.00398
Ni2 0.00180 0.00000 -0.00452
Zn1 0.00126 0.00000 -0.00659
Zn2 0.00435 0.00000 0.01664
Cs1 -0.00015 0.00000 0.00457
Cs2 -0.00031 0.00000 0.00001
Cs3 0.00032 0.00000 0.00023
Cs4 -0.00102 0.00000 -0.00290
Cs5 0.00003 0.00000 0.00157
Cs6 -0.00015 0.00000 0.00040

F2 moved by 0.00000 -0.01500 0.00000
F1 0.00667 -0.00249 0.00869
F2 0.03035 0.09649 -0.04975
F3 0.00382 -0.03532 -0.01261
F4 -0.01312 -0.00339 0.00039
F5 -0.00086 0.00175 -0.00004
F6 -0.00074 -0.00193 -0.00010
F7 -0.01169 -0.00337 0.00072
F8 0.00042 -0.00152 0.00010
F9 0.00012 -0.00101 0.00006
F10 -0.00015 -0.00190 0.00087
F11 -0.00513 0.00506 0.00680
F12 -0.00001 0.00083 0.00012
F13 -0.00455 0.00479 0.00601
F14 0.00827 -0.00250 0.00965
F15 -0.00036 -0.00180 0.00010
F16 -0.00015 0.00150 0.00052
F17 0.00019 -0.00002 0.00136
F18 -0.00038 -0.00002 -0.00006
Mg1 0.00052 0.00002 -0.00118
Mg2 -0.00378 0.00002 -0.00230
Ni1 0.00226 0.00084 -0.00222
Ni2 0.00352 0.00086 -0.00384
Zn1 -0.00578 -0.02318 0.01837
Zn2 -0.00777 -0.02592 0.02409
Cs1 -0.00223 -0.00274 -0.00257
Cs2 0.00088 -0.00107 0.00104
Cs3 0.00160 -0.00113 0.00135
Cs4 -0.00234 -0.00282 -0.00264
Cs5 0.00047 -0.00001 -0.00140
Cs6 -0.00005 -0.00001 -0.00154

F2 moved by -0.01500 0.00000 0.00001
F1 0.00010 0.00076 -0.00220
F2 0.04566 0.03036 -0.02046
F3 0.00416 -0.00383 -0.00189
F4 -0.01156 -0.00556 0.00186
F5 -0.00255 0.00067 -0.00028
F6 -0.00240 -0.00044 0.00006
F7 -0.01009 -0.00572 0.00228
F8 0.00142 -0.00045 0.00065
F9 -0.00152 0.00047 0.00019
F10 0.00085 -0.00079 0.00140
F11 -0.00292 0.00052 0.00779
F12 -0.00168 -0.00025 -0.00015
F13 -0.00233 0.00017 0.00708
F14 0.00188 0.00077 -0.00106
F15 -0.00095 -0.00055 -0.00116
F16 -0.00060 0.00033 -0.00066
F17 0.00009 0.00001 0.00108
F18 -0.00048 0.00001 -0.00035
Mg1 0.00381 -0.00006 0.00156
Mg2 -0.00052 -0.00006 0.00045
Ni1 0.00250 0.00086 -0.00212
Ni2 0.00378 0.00087 -0.00373
Zn1 -0.00988 -0.00781 0.00531
Zn2 -0.01066 -0.00783 0.00842
Cs1 -0.00254 -0.00167 -0.00181
Cs2 -0.00085 0.00054 0.00076
Cs3 0.00007 0.00041 0.00104
Cs4 -0.00260 -0.00171 -0.00181
Cs5 0.00016 -0.00001 -0.00104
Cs6 -0.00035 0.00000 -0.00120

F2 moved by 0.00533 0.00000 -0.01402
F1 -0.00861 0.00312 -0.00839
F2 -0.03529 -0.05727 0.08957
F3 -0.00324 0.01315 0.01108
F4 0.01002 0.00402 0.00303
F5 -0.00008 0.00013 -0.00003
F6 -0.00052 -0.00014 0.00001
F7 0.01157 0.00399 0.00329
F8 0.00092 0.00124 -0.00127
F9 0.00033 0.00078 0.00019
F10 0.00034 0.00089 -0.00047
F11 0.01112 -0.00115 -0.01424
F12 0.00079 -0.00079 0.00014
F13 0.01139 -0.00149 -0.01462
F14 -0.00701 0.00316 -0.00737
F15 -0.00098 -0.00003 -0.00394
F16 -0.00063 -0.00027 -0.00304
F17 0.00107 0.00013 -0.00236
F18 0.00051 0.00013 -0.00378
Mg1 0.00460 0.00011 0.00493
Mg2 0.00030 0.00012 0.00381
Ni1 -0.00573 -0.00229 0.00340
Ni2 -0.00451 -0.00233 0.00172
Zn1 0.00872 0.02070 -0.02805
Zn2 0.00717 0.01825 -0.02348
Cs1 -0.00031 -0.00208 -0.00500
Cs2 -0.00057 0.00001 -0.00425
Cs3 0.00015 -0.00002 -0.00395
Cs4 -0.00048 -0.00220 -0.00514
Cs5 -0.00026 0.00007 0.00417
Cs6 -0.00076 0.00006 0.00404

F4 moved by -0.01203 -0.00896 0.00001
F1 0.00044 -0.00022 0.00053
F2 -0.01222 -0.01213 0.00732
F3 -0.00529 0.00796 0.00469
F4 0.06421 0.02798 0.00436
F5 0.00002 0.00078 -0.00107
F6 -0.00042 -0.00137 -0.00165
F7 -0.00209 -0.00026 -0.00015
F8 -0.00095 -0.00041 -0.00027
F9 -0.00482 -0.00262 0.00568
F10 0.00832 0.00350 -0.00344
F11 0.00267 -0.00800 -0.01891
F12 -0.00230 0.00230 0.00280
F13 -0.00114 0.00045 0.00001
F14 -0.00176 0.00035 -0.00028
F15 -0.00023 -0.00005 0.00061
F16 -0.00025 0.00005 0.00044
F17 0.00010 -0.00014 -0.00005
F18 0.00083 0.00147 0.00322
Mg1 0.00118 0.00029 0.00104
Mg2 0.00107 -0.00064 -0.00307
Ni1 0.00067 0.00033 0.00163
Ni2 -0.01665 -0.00882 0.00509
Zn1 -0.02743 -0.00511 -0.00729
Zn2 0.00259 0.00166 -0.00299
Cs1 -0.00228 -0.00058 0.00072
Cs2 -0.00277 -0.00054 -0.00049
Cs3 -0.00308 -0.00696 0.00004
Cs4 0.00242 0.00058 0.00087
Cs5 -0.00063 0.00045 -0.00059
Cs6 -0.00020 -0.00031 0.00120

F4 moved by 0.01203 0.00896 -0.00001
F1 -0.00214 0.00021 -0.00161
F2 0.01188 0.01182 -0.00716
F3 0.00532 -0.00790 -0.00468
F4 -0.06344 -0.02790 -0.00354
F5 -0.00090 0.00015 0.00092
F6 -0.00045 0.00046 0.00152
F7 0.00370 0.00025 0.00047
F8 0.00151 0.00075 -0.00047
F9 0.00572 0.00354 -0.00568
F10 -0.00874 -0.00393 0.00434
F11 -0.00312 0.00822 0.01931
F12 0.00309 -0.00318 -0.00265
F13 0.00169 -0.00079 -0.00073
F14 0.00352 -0.00035 0.00139
F15 0.00023 0.00004 -0.00061
F16 0.00024 -0.00005 -0.00043
F17 0.00046 0.00014 0.00149
F18 -0.00143 -0.00149 -0.00462
Mg1 0.00315 -0.00030 0.00006
Mg2 -0.00537 0.00066 0.00195
Ni1 -0.00191 -0.00033 -0.00001
Ni2 0.01785 0.00876 -0.00675
Zn1 0.02575 0.00534 0.00307
Zn2 -0.00354 -0.00160 0.00601
Cs1 0.00229 0.00059 -0.00074
Cs2 0.00248 0.00052 0.00030
Cs3 0.00380 0.00710 0.00029
Cs4 -0.00247 -0.00057 -0.00079
Cs5 0.00112 -0.00045 0.00073
Cs6 -0.00029 0.00031 -0.00138

F4 moved by 0.00533 0.00000 -0.01402
F1 -0.00071 0.00000 -0.00213
F2 0.00578 0.00494 0.00120
F3 0.00578 -0.00494 0.00120
F4 -0.02529 0.00000 0.12899
F5 -0.00218 0.00163 -0.00173
F6 -0.00218 -0.00163 -0.00173
F7 0.00173 0.00000 0.00114
F8 0.00135 0.00011 -0.00172
F9 0.00966 0.00712 -0.00197
F10 -0.01332 0.01004 -0.00662
F11 -0.01332 -0.01004 -0.00662
F12 0.00966 -0.00712 -0.00197
F13 0.00135 -0.00011 -0.00172
F14 0.00145 0.00000 0.00173
F15 0.00042 0.00014 -0.00290
F16 0.00042 -0.00014 -0.00290
F17 -0.00034 0.00000 -0.00162
F18 0.00343 0.00000 -0.01025
Mg1 0.00273 0.00000 0.00471
Mg2 -0.00744 0.00000 0.00449
Ni1 0.00045 0.00000 0.00231
Ni2 0.02230 0.00000 -0.08180
Zn1 -0.00323 0.00000 -0.01962
Zn2 -0.00321 0.00000 0.00334
Cs1 0.00123 0.00000 -0.00103
Cs2 0.00085 0.00000 -0.00299
Cs3 0.00190 0.00000 -0.00537
Cs4 -0.00043 0.00000 -0.00147
Cs5 -0.00012 0.00000 0.00378
Cs6 0.00129 0.00000 0.00328

F4 moved by -0.00533 0.00000 0.01402
F1 -0.00100 0.00000 0.00102
F2 -0.00579 -0.00492 -0.00130
F3 -0.00579 0.00492 -0.00130
F4 0.02186 0.00000 -0.12119
F5 0.00135 -0.00073 0.00156
F6 0.00135 0.00073 0.00156
F7 -0.00012 0.00000 -0.00083
F8 -0.00082 0.00024 0.00095
F9 -0.00865 -0.00607 0.00215
F10 0.01250 -0.01025 0.00743
F11 0.01250 0.01025 0.00743
F12 -0.00865 0.00607 0.00215
F13 -0.00082 -0.00024 0.00095
F14 0.00028 0.00000 -0.00061
F15 -0.00040 -0.00012 0.00292
F16 -0.00040 0.00012 0.00292
F17 0.00091 0.00000 0.00304
F18 -0.00398 0.00000 0.00880
Mg1 0.00155 0.00000 -0.00359
Mg2 0.00306 0.00000 -0.00565
Ni1 -0.00171 0.00000 -0.00063
Ni2 -0.01883 0.00000 0.07148
Zn1 0.00425 0.00000 0.01667
Zn2 0.00227 0.00000 -0.00020
Cs1 -0.00141 0.00000 0.00147
Cs2 -0.00151 0.00000 0.00271
Cs3 -0.00125 0.00000 0.00571
Cs4 0.00036 0.00000 0.00150
Cs5 0.00064 0.00000 -0.00366
Cs6 -0.00179 0.00000 -0.00343

F5 moved by 0.00000 -0.01500 0.00000
F1 -0.00716 -0.00084 -0.00110
F2 0.00021 0.00128 -0.00027
F3 -0.00001 -0.00147 -0.00035
F4 -0.00004 -0.00050 0.00138
F5 -0.02999 0.11498 -0.02547
F6 -0.00122 -0.03636 -0.00023
F7 0.00442 -0.00027 -0.00552
F8 0.00526 -0.00193 -0.00069
F9 0.00058 -0.00017 0.00044
F10 -0.00051 -0.00114 -0.00021
F11 -0.00037 0.00102 0.00022
F12 0.00059 0.00008 0.00022
F13 0.00249 0.00497 -0.00037
F14 0.00072 0.00000 0.00074
F15 -0.00083 -0.00219 0.00124
F16 0.00085 0.00262 -0.00184
F17 0.00548 -0.00423 0.01588
F18 -0.00065 -0.00003 -0.00109
Mg1 -0.00542 -0.02583 0.01405
Mg2 -0.00235 0.00069 -0.00040
Ni1 0.03031 -0.04529 0.00612
Ni2 0.00076 -0.00003 -0.00114
Zn1 0.00034 -0.00005 -0.00175
Zn2 -0.00191 -0.00035 0.00326
Cs1 0.00141 -0.00054 0.00006
Cs2 -0.00121 -0.00066 0.00151
Cs3 -0.00019 -0.00256 -0.00149
Cs4 0.00017 -0.00006 -0.00038
Cs5 -0.00035 -0.00009 -0.00058
Cs6 -0.00136 -0.00105 -0.00221

F5 moved by 0.00000 0.01500 0.00000
F1 0.00548 0.00090 0.00002
F2 -0.00021 -0.00130 0.00028
F3 0.00001 0.00148 0.00035
F4 -0.00159 0.00050 -0.00173
F5 0.02722 -0.11011 0.02358
F6 0.00041 0.03435 0.00010
F7 -0.00282 0.00030 0.00584
F8 -0.00466 0.00234 -0.00007
F9 0.00028 0.00109 -0.00029
F10 -0.00005 0.00081 0.00099
F11 -0.00018 -0.00069 0.00055
F12 0.00028 -0.00101 -0.00008
F13 -0.00200 -0.00531 -0.00040
F14 0.00099 0.00000 0.00035
F15 0.00083 0.00221 -0.00122
F16 -0.00079 -0.00268 0.00173
F17 -0.00488 0.00432 -0.01435
F18 0.00010 0.00002 -0.00033
Mg1 0.00867 0.02455 -0.01138
Mg2 -0.00198 -0.00066 -0.00070
Ni1 -0.02870 0.04328 -0.00424
Ni2 0.00049 0.00003 -0.00051
Zn1 0.00060 0.00005 -0.00131
Zn2 0.00096 0.00033 -0.00021
Cs1 -0.00149 0.00064 -0.00013
Cs2 0.00060 0.00074 -0.00188
Cs3 0.00084 0.00253 0.00169
Cs4 -0.00021 0.00006 0.00045
Cs5 0.00083 0.00008 0.00074
Cs6 0.00095 0.00115 0.00216

F5 moved by -0.01500 0.00000 0.00001
F1 -0.01673 -0.00672 -0.00239
F2 -0.00212 -0.00043 -0.00044
F3 -0.00196 0.00031 -0.00086
F4 -0.00051 0.00037 -0.00194
F5 0.09406 -0.02623 -0.00237
F6 0.01160 0.00052 -0.00044
F7 -0.00415 0.00215 0.00802
F8 -0.00677 0.00471 -0.00009
F9 0.00112 0.00031 0.00071
F10 -0.00106 -0.00036 -0.00091
F11 -0.00085 0.00023 -0.00048
F12 0.00067 -0.00030 0.00102
F13 -0.01330 -0.00228 -0.00042
F14 0.00108 0.00020 0.00113
F15 0.00116 -0.00053 0.00176
F16 -0.00204 0.00169 0.00995
F17 0.00350 0.00546 -0.01247
F18 -0.00171 0.00015 -0.00001
Mg1 -0.01670 -0.00247 0.00407
Mg2 -0.00198 -0.00158 -0.00365
Ni1 -0.04865 0.02847 -0.00221
Ni2 0.00066 -0.00007 -0.00019
Zn1 0.00187 -0.00007 -0.00021
Zn2 0.01104 -0.00108 0.00216
Cs1 -0.00132 0.00090 0.00071
Cs2 -0.00377 -0.00158 0.00058
Cs3 -0.00218 -0.00007 0.00031
Cs4 -0.00025 0.00027 -0.00067
Cs5 0.00284 0.00005 0.00062
Cs6 -0.00354 -0.00201 -0.00127

F5 moved by 0.01500 0.00000 -0.00001
F1 0.01469 0.00650 0.00131
F2 0.00212 0.00044 0.00041
F3 0.00196 -0.00032 0.00083
F4 -0.00110 -0.00037 0.00161
F5 -0.09774 0.03096 0.00127
F6 -0.01252 -0.00115 0.00029
F7 0.00578 -0.00217 -0.00780
F8 0.00728 -0.00445 -0.00065
F9 -0.00026 0.00061 -0.00056
F10 0.00051 0.00003 0.00166
F11 0.00029 0.00011 0.00124
F12 0.00020 -0.00062 -0.00086
F13 0.01409 0.00197 -0.00032
F14 0.00063 -0.00020 -0.00004
F15 -0.00113 0.00053 -0.00175
F16 0.00208 -0.00169 -0.00987
F17 -0.00312 -0.00540 0.01388
F18 0.00114 -0.00015 -0.00140
Mg1 0.02062 0.00179 -0.00228
Mg2 -0.00236 0.00159 0.00253
Ni1 0.05107 -0.03204 0.00412
Ni2 0.00061 0.00007 -0.00147
Zn1 -0.00094 0.00007 -0.00282
Zn2 -0.01196 0.00109 0.00098
Cs1 0.00104 -0.00071 -0.00076
Cs2 0.00321 0.00168 -0.00100
Cs3 0.00284 0.00006 -0.00004
Cs4 0.00021 -0.00027 0.00075
Cs5 -0.00235 -0.00005 -0.00050
Cs6 0.00311 0.00209 0.00122

F5 moved by 0.00533 0.00000 -0.01402
F1 0.00640 0.00275 0.00386
F2 0.00055 0.00019 0.00014
F3 0.00082 -0.00009 0.00046
F4 -0.00243 0.00033 -0.00174
F5 -0.03560 -0.01133 0.06633
F6 -0.00505 -0.00046 0.00658
F7 0.00753 -0.00311 -0.00280
F8 0.00258 -0.00180 0.00369
F9 0.00077 0.00017 -0.00231
F10 -0.00110 -0.00058 -0.00209
F11 -0.00080 0.00023 -0.00146
F12 0.00122 -0.00038 -0.00282
F13 0.00458 0.00072 0.00220
F14 0.00063 -0.00028 -0.00208
F15 0.00086 0.00131 -0.00157
F16 0.00776 -0.00310 -0.01382
F17 -0.01247 0.01168 -0.00828
F18 0.00028 -0.00026 -0.00226
Mg1 0.01388 0.00887 -0.02261
Mg2 -0.00417 0.00245 0.00509
Ni1 0.01499 -0.00667 -0.01730
Ni2 0.00085 0.00021 0.00269
Zn1 0.00125 0.00006 0.00068
Zn2 -0.00597 0.00043 -0.00176
Cs1 0.00037 -0.00004 -0.00343
Cs2 0.00170 0.00185 -0.00320
Cs3 0.00063 -0.00157 -0.00366
Cs4 -0.00027 -0.00040 0.00364
Cs5 -0.00023 -0.00021 0.00106
Cs6 0.00042 -0.00099 -0.00323

F5 moved by -0.00533 0.00000 0.01402
F1 -0.00809 -0.00276 -0.00499
F2 -0.00055 -0.00020 -0.00012
F3 -0.00081 0.00010 -0.00044
F4 0.00080 -0.00033 0.00143
F5 0.03586 0.01423 -0.06844
F6 0.00420 -0.00019 -0.00672
F7 -0.00579 0.00304 0.00315
F8 -0.00205 0.00215 -0.00440
F9 0.00009 0.00075 0.00245
F10 0.00054 0.00023 0.00283
F11 0.00023 0.00010 0.00221
F12 -0.00036 -0.00054 0.00297
F13 -0.00409 -0.00109 -0.00294
F14 0.00110 0.00028 0.00317
F15 -0.00086 -0.00132 0.00156
F16 -0.00800 0.00315 0.01421
F17 0.01328 -0.01189 0.00979
F18 -0.00086 0.00027 0.00082
Mg1 -0.01090 -0.01095 0.02551
Mg2 -0.00015 -0.00249 -0.00621
Ni1 -0.01622 0.00664 0.01904
Ni2 0.00042 -0.00021 -0.00433
Zn1 -0.00031 -0.00005 -0.00376
Zn2 0.00503 -0.00044 0.00475
Cs1 -0.00037 0.00005 0.00336
Cs2 -0.00219 -0.00166 0.00268
Cs3 -0.00005 0.00144 0.00369
Cs4 0.00022 0.00041 -0.00358
Cs5 0.00073 0.00021 -0.00088
Cs6 -0.00083 0.00105 0.00318

F8 moved by 0.00000 -0.01500 0.00000
F1 -0.00935 -0.00086 -0.00349
F2 -0.00062 -0.00173 0.00091
F3 -0.00036 0.00496 0.00132
F4 -0.00157 0.00004 -0.00052
F5 0.00415 -0.00172 -0.00043
F6 0.00171 0.00468 -0.00024
F7 0.00816 -0.00371 0.01378
F8 -0.02366 0.10713 -0.02617
F9 0.00037 0.00132 -0.00002
F10 -0.00027 0.00038 0.00087
F11 -0.00017 -0.00044 0.00098
F12 0.00023 -0.00144 -0.00044
F13 0.00155 -0.03193 -0.00269
F14 0.00099 0.00007 0.00129
F15 0.00013 0.00122 -0.00012
F16 -0.00014 -0.00139 -0.00022
F17 0.00359 -0.00032 -0.00486
F18 0.00045 -0.00058 0.00106
Mg1 0.00123 -0.00038 0.00242
Mg2 -0.00230 -0.00004 -0.00107
Ni1 0.03056 -0.04449 0.00571
Ni2 0.00089 -0.00006 -0.00149
Zn1 0.00056 0.00021 -0.00223
Zn2 -0.01346 -0.02548 0.01893
Cs1 0.00105 -0.00032 0.00033
Cs2 -0.00142 -0.00097 -0.00206
Cs3 0.00000 -0.00004 -0.00060
Cs4 0.00008 0.00000 -0.00070
Cs5 -0.00064 -0.00290 -0.00252
Cs6 -0.00172 -0.00121 0.00226

F8 moved by 0.00000 0.01500 0.00000
F1 0.00765 0.00081 0.00239
F2 0.00062 0.00169 -0.00090
F3 0.00033 -0.00489 -0.00124
F4 -0.00007 -0.00004 0.00019
F5 -0.00505 0.00255 0.00029
F6 -0.00251 -0.00560 0.00009
F7 -0.00661 0.00364 -0.01355
F8 0.02604 -0.11063 0.02717
F9 0.00049 -0.00039 0.00016
F10 -0.00029 -0.00071 -0.00010
F11 -0.00038 0.00077 -0.00022
F12 0.00063 0.00051 0.00058
F13 -0.00107 0.03254 0.00194
F14 0.00073 -0.00006 -0.00018
F15 -0.00014 -0.00121 0.00012
F16 0.00014 0.00137 0.00023
F17 -0.00300 0.00029 0.00629
F18 -0.00100 0.00057 -0.00246
Mg1 0.00310 0.00039 -0.00130
Mg2 -0.00202 0.00003 -0.00004
Ni1 -0.03469 0.04658 -0.00435
Ni2 0.00038 0.00006 -0.00016
Zn1 0.00039 -0.00023 -0.00086
Zn2 0.01371 0.02670 -0.01749
Cs1 -0.00091 0.00024 -0.00039
Cs2 0.00068 0.00088 0.00166
Cs3 0.00068 0.00005 0.00089
Cs4 -0.00013 0.00000 0.00076
Cs5 0.00116 0.00293 0.00279
Cs6 0.00115 0.00111 -0.00231

F8 moved by -0.01500 0.00000 0.00001
F1 -0.01649 -0.00538 -0.00427
F2 0.00112 0.00012 0.00111
F3 -0.00264 0.00484 0.01101
F4 -0.00246 0.00015 0.00036
F5 -0.00744 0.00544 -0.00028
F6 -0.01424 -0.00273 -0.00066
F7 0.00804 0.00468 -0.01093
F8 0.09186 -0.02652 -0.00295
F9 -0.00014 0.00056 -0.00069
F10 -0.00021 -0.00016 0.00160
F11 0.00036 0.00007 0.00122
F12 -0.00035 -0.00069 -0.00110
F13 0.01373 -0.00158 -0.00324
F14 0.00145 0.00022 0.00172
F15 -0.00232 -0.00023 -0.00046
F16 -0.00222 0.00020 -0.00080
F17 -0.00457 0.00230 0.00878
F18 0.00023 0.00036 -0.00231
Mg1 0.01287 -0.00107 0.00098
Mg2 -0.00077 -0.00008 0.00045
Ni1 -0.04959 0.02897 -0.00136
Ni2 0.00070 -0.00009 -0.00035
Zn1 0.00095 -0.00200 -0.00526
Zn2 -0.01883 -0.00460 0.00733
Cs1 -0.00127 0.00141 0.00071
Cs2 -0.00350 -0.00171 -0.00116
Cs3 0.00289 0.00001 0.00078
Cs4 -0.00024 0.00026 -0.00107
Cs5 -0.00256 -0.00048 -0.00057
Cs6 -0.00435 -0.00228 0.00140

F8 moved by 0.01500 0.00000 -0.00001
F1 0.01506 0.00556 0.00319
F2 -0.00115 -0.00015 -0.00109
F3 0.00261 -0.00485 -0.01109
F4 0.00084 -0.00016 -0.00070
F5 0.00661 -0.00445 0.00012
F6 0.01315 0.00179 0.00048
F7 -0.00623 -0.00473 0.01125
F8 -0.08865 0.02314 0.00317
F9 0.00100 0.00036 0.00084
F10 -0.00035 -0.00018 -0.00084
F11 -0.00091 0.00027 -0.00046
F12 0.00122 -0.00023 0.00125
F13 -0.01311 0.00101 0.00249
F14 0.00026 -0.00022 -0.00062
F15 0.00232 0.00023 0.00048
F16 0.00222 -0.00020 0.00083
F17 0.00512 -0.00227 -0.00725
F18 -0.00081 -0.00036 0.00089
Mg1 -0.00856 0.00106 0.00008
Mg2 -0.00354 0.00009 -0.00159
Ni1 0.04493 -0.02557 0.00269
Ni2 0.00056 0.00008 -0.00129
Zn1 0.00000 0.00200 0.00219
Zn2 0.01821 0.00536 -0.00498
Cs1 0.00164 -0.00160 -0.00080
Cs2 0.00278 0.00164 0.00077
Cs3 -0.00222 -0.00002 -0.00045
Cs4 0.00020 -0.00026 0.00111
Cs5 0.00305 0.00049 0.00075
Cs6 0.00375 0.00215 -0.00141

F8 moved by 0.00533 0.00000 -0.01402
F1 0.00923 0.00249 0.00640
F2 0.00054 0.00037 -0.00087
F3 0.00798 -0.00778 -0.01591
F4 0.00006 -0.00027 -0.00157
F5 0.00235 -0.00160 0.00412
F6 0.00442 0.00034 0.00266
F7 -0.01529 0.01032 -0.00810
F8 -0.03518 -0.01692 0.06592
F9 -0.00017 0.00058 -0.00179
F10 0.00084 0.00028 -0.00300
F11 0.00028 -0.00036 -0.00238
F12 -0.00049 -0.00093 -0.00242
F13 -0.00718 0.00237 0.00882
F14 0.00033 -0.00030 -0.00249
F15 0.00065 0.00007 0.00017
F16 0.00100 0.00001 0.00050
F17 0.00659 -0.00310 -0.00237
F18 -0.00176 0.00039 -0.00244
Mg1 -0.00341 0.00050 -0.00267
Mg2 -0.00150 0.00006 0.00162
Ni1 0.01114 -0.00326 -0.01752
Ni2 0.00063 0.00024 0.00299
Zn1 -0.00181 0.00306 0.00522
Zn2 0.01755 0.01575 -0.02524
Cs1 0.00097 -0.00089 -0.00343
Cs2 -0.00032 -0.00189 -0.00406
Cs3 -0.00027 -0.00017 0.00116
Cs4 -0.00022 -0.00038 0.00388
Cs5 0.00055 -0.00148 -0.00356
Cs6 0.00248 0.00249 -0.00364

F8 moved by -0.00533 0.00000 0.01402
F1 -0.01091 -0.00248 -0.00743
F2 -0.00056 -0.00044 0.00094
F3 -0.00776 0.00763 0.01552
F4 -0.00166 0.00026 0.00127
F5 -0.00318 0.00251 -0.00431
F6 -0.00521 -0.00123 -0.00284
F7 0.01659 -0.01014 0.00833
F8 0.03459 0.01531 -0.06495
F9 0.00104 0.00034 0.00195
F10 -0.00139 -0.00062 0.00376
F11 -0.00084 0.00069 0.00316
F12 0.00136 0.00003 0.00259
F13 0.00770 -0.00288 -0.00956
F14 0.00137 0.00030 0.00359
F15 -0.00066 -0.00006 -0.00019
F16 -0.00101 -0.00002 -0.00051
F17 -0.00613 0.00317 0.00378
F18 0.00121 -0.00039 0.00101
Mg1 0.00774 -0.00049 0.00385
Mg2 -0.00283 -0.00007 -0.00273
Ni1 -0.01239 0.00327 0.01911
Ni2 0.00061 -0.00024 -0.00466
Zn1 0.00275 -0.00300 -0.00829
Zn2 -0.01706 -0.01354 0.02659
Cs1 -0.00087 0.00086 0.00338
Cs2 -0.00045 0.00180 0.00364
Cs3 0.00093 0.00017 -0.00089
Cs4 0.00019 0.00037 -0.00383
Cs5 0.00003 0.00161 0.00398
Cs6 -0.00320 -0.00273 0.00376

F15 moved by 0.00000 -0.01500 0.00000
F1 0.00347 -0.00226 0.00622
F2 -0.00055 -0.00180 -0.00025
F3 -0.00033 0.00150 0.00017
F4 -0.00087 0.00001 -0.00005
F5 -0.00094 -0.00174 0.00111
F6 -0.00216 0.00217 0.00268
F7 0.00074 0.00000 0.00028
F8 0.00004 0.00138 -0.00039
F9 -0.00122 0.00313 0.00273
F10 -0.00050 0.00105 0.00036
F11 -0.00047 -0.00121 0.00028
F12 -0.00011 -0.00266 0.00130
F13 0.00007 -0.00155 -0.00047
F14 0.00519 -0.00223 0.00736
F15 0.02981 0.10083 -0.04685
F16 0.00063 -0.02545 -0.00323
F17 -0.00822 -0.00339 0.00323
F18 -0.00887 -0.00336 0.00184
Mg1 -0.00454 -0.02759 0.01624
Mg2 -0.00989 -0.03035 0.01755
Ni1 0.00108 0.00032 -0.00161
Ni2 0.00233 0.00029 -0.00327
Zn1 -0.00089 0.00004 -0.00283
Zn2 -0.00184 0.00004 0.00023
Cs1 -0.00146 -0.00256 -0.00155
Cs2 -0.00024 0.00000 -0.00079
Cs3 0.00041 0.00001 -0.00048
Cs4 -0.00144 -0.00248 -0.00140
Cs5 0.00062 -0.00104 0.00087
Cs6 0.00017 -0.00110 0.00073

F15 moved by -0.01500 0.00000 0.00001
F1 -0.00099 0.00177 -0.00432
F2 -0.00095 -0.00036 -0.00141
F3 -0.00060 0.00015 -0.00090
F4 -0.00111 0.00001 0.00016
F5 0.00070 -0.00037 0.00128
F6 -0.00251 -0.00128 0.00755
F7 0.00051 0.00001 0.00049
F8 -0.00204 0.00030 -0.00056
F9 -0.00161 -0.00036 0.00777
F10 -0.00260 -0.00004 0.00020
F11 -0.00250 0.00031 0.00062
F12 0.00159 -0.00129 0.00144
F13 -0.00194 -0.00003 -0.00016
F14 0.00066 0.00177 -0.00325
F15 0.05664 0.02982 -0.02121
F16 0.00423 -0.00063 -0.00020
F17 -0.01040 -0.00673 0.00400
F18 -0.01116 -0.00692 0.00266
Mg1 -0.01446 -0.00748 0.00636
Mg2 -0.01868 -0.00766 0.00541
Ni1 0.00275 0.00088 -0.00235
Ni2 0.00398 0.00087 -0.00405
Zn1 0.00280 -0.00007 -0.00003
Zn2 0.00182 -0.00007 0.00304
Cs1 -0.00248 -0.00122 -0.00090
Cs2 -0.00045 0.00000 -0.00115
Cs3 0.00020 0.00000 -0.00085
Cs4 -0.00250 -0.00118 -0.00078
Cs5 0.00066 -0.00003 0.00066
Cs6 0.00042 -0.00015 0.00049

F15 moved by 0.00533 0.00000 -0.01402
F1 -0.00631 0.00327 -0.00624
F2 -0.00075 0.00022 -0.00385
F3 -0.00041 -0.00054 -0.00295
F4 -0.00011 0.00013 -0.00296
F5 0.00080 0.00191 -0.00149
F6 0.00969 0.00154 -0.01348
F7 0.00152 0.00013 -0.00263
F8 0.00066 0.00001 -0.00029
F9 0.01028 0.00239 -0.01294
F10 0.00011 -0.00033 0.00044
F11 -0.00025 0.00033 0.00050
F12 0.00166 0.00098 -0.00135
F13 0.00030 -0.00001 -0.00024
F14 -0.00457 0.00323 -0.00515
F15 -0.03989 -0.05437 0.09372
F16 -0.00169 0.00324 0.00592
F17 0.00728 0.00409 0.00279
F18 0.00672 0.00407 0.00131
Mg1 0.01292 0.01871 -0.02773
Mg2 0.00799 0.01649 -0.02742
Ni1 -0.00534 -0.00220 0.00270
Ni2 -0.00404 -0.00217 0.00109
Zn1 0.00275 0.00007 0.00272
Zn2 0.00179 0.00008 0.00577
Cs1 0.00020 -0.00109 -0.00401
Cs2 -0.00074 0.00006 0.00349
Cs3 -0.00007 0.00005 0.00380
Cs4 0.00026 -0.00099 -0.00376
Cs5 -0.00017 0.00036 -0.00381
Cs6 -0.00061 0.00034 -0.00397

F17 moved by -0.01203 -0.00896 0.00001
F1 -0.00433 0.00042 -0.00222
F2 -0.00015 -0.00009 0.00071
F3 -0.00017 0.00006 0.00054
F4 -0.00099 -0.00014 -0.00076
F5 0.00553 0.00197 -0.00123
F6 -0.00101 -0.00718 -0.01905
F7 0.00191 0.00147 0.00382
F8 -0.00229 0.00265 0.00211
F9 -0.00080 0.00074 0.00028
F10 0.00035 0.00007 -0.00040
F11 -0.00008 -0.00075 -0.00106
F12 -0.00061 -0.00078 0.00001
F13 -0.00495 -0.00299 0.00501
F14 0.00180 -0.00027 0.00149
F15 -0.01291 -0.00900 0.00381
F16 -0.00453 0.00484 0.00165
F17 0.07523 0.03055 0.00795
F18 -0.00225 -0.00031 -0.00076
Mg1 -0.02825 -0.00716 -0.00670
Mg2 0.00043 0.00169 -0.00382
Ni1 -0.01889 -0.00914 0.01043
Ni2 0.00148 0.00034 -0.00010
Zn1 -0.00061 0.00034 -0.00129
Zn2 0.00279 -0.00068 -0.00093
Cs1 0.00210 0.00069 0.00078
Cs2 -0.00103 0.00045 -0.00075
Cs3 0.00033 -0.00033 0.00110
Cs4 -0.00184 -0.00068 -0.00038
Cs5 -0.00222 -0.00063 -0.00020
Cs6 -0.00401 -0.00614 -0.00002

F17 moved by 0.01203 0.00896 -0.00001
F1 0.00261 -0.00041 0.00110
F2 0.00014 0.00009 -0.00071
F3 0.00016 -0.00006 -0.00053
F4 -0.00063 0.00014 0.00045
F5 -0.00628 -0.00120 0.00129
F6 0.00019 0.00621 0.01855
F7 -0.00034 -0.00149 -0.00348
F8 0.00276 -0.00228 -0.00287
F9 0.00167 0.00017 -0.00010
F10 -0.00092 -0.00040 0.00116
F11 -0.00048 0.00109 0.00184
F12 0.00149 -0.00014 0.00016
F13 0.00555 0.00266 -0.00592
F14 -0.00008 0.00026 -0.00038
F15 0.01254 0.00875 -0.00373
F16 0.00460 -0.00484 -0.00167
F17 -0.07172 -0.03048 -0.00511
F18 0.00167 0.00030 -0.00066
Mg1 0.02965 0.00737 0.00656
Mg2 -0.00477 -0.00163 0.00267
Ni1 0.01759 0.00906 -0.00883
Ni2 -0.00020 -0.00034 -0.00158
Zn1 0.00155 -0.00035 -0.00180
Zn2 -0.00370 0.00071 0.00400
Cs1 -0.00207 -0.00068 -0.00082
Cs2 0.00035 -0.00045 0.00044
Cs3 0.00034 0.00033 -0.00083
Cs4 0.00178 0.00068 0.00046
Cs5 0.00305 0.00061 0.00045
Cs6 0.00357 0.00632 -0.00010

F17 moved by 0.00533 0.00000 -0.01402
F1 -0.00019 0.00000 0.00118
F2 0.00042 0.00065 -0.00320
F3 0.00042 -0.00065 -0.00320
F4 -0.00163 0.00000 -0.00257
F5 -0.01406 0.01282 -0.00930
F6 -0.01406 -0.01282 -0.00930
F7 0.00483 0.00000 -0.00925
F8 0.00957 -0.00627 -0.00240
F9 0.00158 0.00067 -0.00125
F10 -0.00195 0.00121 -0.00143
F11 -0.00195 -0.00121 -0.00143
F12 0.00158 -0.00067 -0.00125
F13 0.00957 0.00627 -0.00240
F14 0.00056 0.00000 -0.00130
F15 0.00694 0.00540 0.00199
F16 0.00694 -0.00540 0.00199
F17 -0.02550 0.00000 0.13186
F18 0.00052 0.00000 0.00016
Mg1 0.00113 0.00000 -0.02051
Mg2 -0.00488 0.00000 0.00109
Ni1 0.01855 0.00000 -0.07730
Ni2 0.00164 0.00000 0.00067
Zn1 0.00121 0.00000 0.00323
Zn2 -0.00611 0.00000 0.00684
Cs1 -0.00011 0.00000 -0.00156
Cs2 -0.00084 0.00000 0.00359
Cs3 0.00191 0.00000 0.00374
Cs4 0.00103 0.00000 0.00007
Cs5 0.00132 0.00000 -0.00282
Cs6 0.00157 0.00000 -0.00593

F17 moved by -0.00533 0.00000 0.01402
F1 -0.00148 0.00000 -0.00223
F2 -0.00040 -0.00063 0.00322
F3 -0.00040 0.00063 0.00322
F4 0.00001 0.00000 0.00225
F5 0.01294 -0.01173 0.00918
F6 0.01294 0.01173 0.00918
F7 -0.00320 0.00000 0.00955
F8 -0.00886 0.00648 0.00165
F9 -0.00073 0.00023 0.00138
F10 0.00142 -0.00156 0.00217
F11 0.00142 0.00156 0.00217
F12 -0.00073 -0.00023 0.00138
F13 -0.00886 -0.00648 0.00165
F14 0.00115 0.00000 0.00236
F15 -0.00695 -0.00541 -0.00207
F16 -0.00695 0.00541 -0.00207
F17 0.02419 0.00000 -0.12241
F18 -0.00109 0.00000 -0.00161
Mg1 0.00319 0.00000 0.02175
Mg2 0.00057 0.00000 -0.00214
Ni1 -0.01751 0.00000 0.07040
Ni2 -0.00038 0.00000 -0.00228
Zn1 -0.00029 0.00000 -0.00629
Zn2 0.00509 0.00000 -0.00382
Cs1 0.00013 0.00000 0.00148
Cs2 0.00019 0.00000 -0.00391
Cs3 -0.00123 0.00000 -0.00344
Cs4 -0.00128 0.00000 0.00047
Cs5 -0.00083 0.00000 0.00300
Cs6 -0.00206 0.00000 0.00582

Mg1 moved by -0.01203 -0.00896 0.00001
F1 -0.02824 -0.00585 -0.01217
F2 0.00129 -0.00128 0.00266
F3 0.00136 0.00131 0.00254
F4 -0.00180 0.00029 -0.00004
F5 -0.01608 -0.01937 0.00978
F6 -0.01417 -0.00973 -0.00086
F7 0.00403 -0.00065 -0.00310
F8 0.00823 -0.00081 -0.00180
F9 0.00152 0.00101 -0.00281
F10 0.00079 -0.00030 0.00138
F11 0.00089 0.00026 0.00133
F12 -0.00038 -0.00020 -0.00037
F13 0.00949 0.00036 -0.00195
F14 -0.00025 0.00123 -0.00004
F15 -0.01805 -0.02414 0.01437
F16 -0.00882 -0.01151 -0.00558
F17 -0.02716 -0.00735 -0.01055
F18 0.00230 0.00167 -0.00207
Mg1 0.15276 0.08808 -0.00943
Mg2 -0.00222 -0.01181 0.00474
Ni1 -0.03723 0.01179 0.02564
Ni2 -0.00118 -0.00061 0.00028
Zn1 0.00106 0.00006 -0.00384
Zn2 -0.01659 0.00012 -0.00524
Cs1 0.00011 -0.01054 -0.00426
Cs2 -0.00192 -0.00141 0.00240
Cs3 0.00320 0.00148 0.00079
Cs4 0.00260 0.00231 -0.00257
Cs5 -0.01179 0.00206 0.00426
Cs6 -0.00368 -0.00649 -0.00348

Mg1 moved by 0.01203 0.00896 -0.00001
F1 0.02435 0.00607 0.00935
F2 -0.00128 0.00130 -0.00266
F3 -0.00136 -0.00133 -0.00254
F4 0.00017 -0.00030 -0.00029
F5 0.01641 0.02207 -0.01184
F6 0.01323 0.00907 0.00092
F7 -0.00242 0.00065 0.00346
F8 -0.00769 0.00114 0.00108
F9 -0.00068 -0.00009 0.00296
F10 -0.00133 -0.00004 -0.00065
F11 -0.00143 0.00007 -0.00061
F12 0.00121 -0.00071 0.00053
F13 -0.00897 -0.00069 0.00123
F14 0.00197 -0.00123 0.00114
F15 0.01757 0.02205 -0.01258
F16 0.00873 0.01150 0.00559
F17 0.03075 0.00719 0.01321
F18 -0.00290 -0.00165 0.00063
Mg1 -0.15000 -0.08777 0.01133
Mg2 -0.00204 0.01175 -0.00587
Ni1 0.03637 -0.01206 -0.02438
Ni2 0.00245 0.00060 -0.00191
Zn1 -0.00013 -0.00006 0.00078
Zn2 0.01568 -0.00012 0.00827
Cs1 -0.00006 0.01035 0.00415
Cs2 0.00125 0.00142 -0.00272
Cs3 -0.00254 -0.00149 -0.00043
Cs4 -0.00267 -0.00231 0.00256
Cs5 0.01226 -0.00203 -0.00406
Cs6 0.00319 0.00663 0.00337

Mg1 moved by 0.00533 0.00000 -0.01402
F1 -0.00472 0.00000 -0.01781
F2 0.00035 -0.00105 0.00355
F3 0.00035 0.00105 0.00355
F4 0.00021 0.00000 0.00414
F5 0.00983 0.01583 -0.02609
F6 0.00983 -0.01583 -0.02609
F7 -0.00355 0.00000 0.00558
F8 -0.00314 0.00224 -0.00280
F9 -0.00252 0.00026 0.00537
F10 0.00020 -0.00059 0.00248
F11 0.00020 0.00059 0.00248
F12 -0.00252 -0.00026 0.00537
F13 -0.00314 -0.00224 -0.00280
F14 0.00428 0.00000 0.00633
F15 0.01107 0.01724 -0.02651
F16 0.01107 -0.01724 -0.02651
F17 0.00521 0.00000 -0.01820
F18 -0.00522 0.00000 0.00008
Mg1 -0.07773 0.00000 0.15784
Mg2 0.00407 0.00000 -0.01414
Ni1 0.04397 0.00000 -0.00181
Ni2 0.00365 0.00000 -0.00641
Zn1 -0.00240 0.00000 -0.00773
Zn2 -0.00080 0.00000 -0.00268
Cs1 -0.00439 0.00000 0.00760
Cs2 0.00272 0.00000 -0.00594
Cs3 -0.00125 0.00000 -0.01227
Cs4 -0.00456 0.00000 -0.01448
Cs5 0.01111 0.00000 -0.00004
Cs6 -0.00216 0.00000 0.00798

Mg1 moved by -0.00533 0.00000 0.01402
F1 0.00295 0.00000 0.01679
F2 -0.00036 0.00105 -0.00359
F3 -0.00036 -0.00105 -0.00359
F4 -0.00181 0.00000 -0.00448
F5 -0.00935 -0.01296 0.02416
F6 -0.00935 0.01296 0.02416
F7 0.00514 0.00000 -0.00526
F8 0.00364 -0.00190 0.00205
F9 0.00339 0.00068 -0.00520
F10 -0.00074 0.00027 -0.00172
F11 -0.00074 -0.00027 -0.00172
F12 0.00339 -0.00068 -0.00520
F13 0.00364 0.00190 0.00205
F14 -0.00258 0.00000 -0.00522
F15 -0.01168 -0.01945 0.02793
F16 -0.01168 0.01945 0.02793
F17 -0.00496 0.00000 0.01941
F18 0.00464 0.00000 -0.00147
Mg1 0.08039 0.00000 -0.15597
Mg2 -0.00836 0.00000 0.01296
Ni1 -0.04459 0.00000 0.00352
Ni2 -0.00241 0.00000 0.00474
Zn1 0.00334 0.00000 0.00468
Zn2 -0.00005 0.00000 0.00584
Cs1 0.00448 0.00000 -0.00756
Cs2 -0.00336 0.00000 0.00564
Cs3 0.00188 0.00000 0.01248
Cs4 0.00459 0.00000 0.01466
Cs5 -0.01070 0.00000 0.00014
Cs6 0.00158 0.00000 -0.00816

Ni1 moved by -0.01203 -0.00896 0.00001
F1 0.01103 -0.00244 0.00240
F2 0.00303 0.00282 -0.00470
F3 0.00201 -0.00181 -0.00215
F4 0.00048 0.00033 0.00125
F5 -0.02233 -0.00234 0.00072
F6 -0.06201 -0.05365 -0.00475
F7 -0.01647 -0.00880 0.01125
F8 -0.02133 -0.00094 -0.00055
F9 0.00048 0.00033 0.00015
F10 -0.00026 0.00000 0.00054
F11 -0.00016 -0.00007 0.00027
F12 0.00040 -0.00036 0.00039
F13 -0.05067 -0.05058 -0.00842
F14 0.00026 0.00005 -0.00069
F15 0.00323 0.00156 -0.00421
F16 0.00217 -0.00119 -0.00180
F17 -0.01794 -0.00910 0.00928
F18 0.00056 0.00034 0.00048
Mg1 -0.03486 0.01208 0.02477
Mg2 -0.00396 -0.00061 0.00136
Ni1 0.24535 0.11947 -0.03903
Ni2 0.00140 0.00006 -0.00236
Zn1 -0.00159 -0.00064 0.00088
Zn2 -0.03734 0.01261 0.02518
Cs1 -0.00932 -0.00304 -0.00029
Cs2 0.00681 -0.00870 0.00033
Cs3 -0.00285 0.00179 -0.00714
Cs4 -0.00059 0.00013 0.00314
Cs5 -0.00261 0.00173 -0.00700
Cs6 0.00709 -0.00902 0.00072

Ni1 moved by 0.01203 0.00896 -0.00001
F1 -0.01273 0.00244 -0.00349
F2 -0.00304 -0.00284 0.00473
F3 -0.00200 0.00181 0.00215
F4 -0.00210 -0.00033 -0.00158
F5 0.02149 0.00334 -0.00090
F6 0.05420 0.04676 0.00411
F7 0.01799 0.00875 -0.01099
F8 0.02185 0.00115 -0.00017
F9 0.00037 0.00058 0.00001
F10 -0.00028 -0.00034 0.00021
F11 -0.00038 0.00041 0.00048
F12 0.00045 -0.00055 -0.00023
F13 0.05784 0.05623 0.00833
F14 0.00145 -0.00005 0.00177
F15 -0.00321 -0.00155 0.00418
F16 -0.00219 0.00119 0.00180
F17 0.01857 0.00913 -0.00781
F18 -0.00113 -0.00034 -0.00190
Mg1 0.03875 -0.01177 -0.02323
Mg2 -0.00034 0.00060 -0.00247
Ni1 -0.24620 -0.11939 0.04050
Ni2 -0.00014 -0.00006 0.00071
Zn1 0.00254 0.00066 -0.00395
Zn2 0.03678 -0.01294 -0.02252
Cs1 0.00936 0.00304 0.00024
Cs2 -0.00747 0.00871 -0.00067
Cs3 0.00351 -0.00176 0.00742
Cs4 0.00054 -0.00013 -0.00308
Cs5 0.00311 -0.00176 0.00718
Cs6 -0.00760 0.00900 -0.00083

Ni1 moved by 0.00533 0.00000 -0.01402
F1 -0.00723 0.00000 -0.00542
F2 -0.00386 -0.00387 0.00304
F3 -0.00386 0.00387 0.00304
F4 -0.00043 0.00000 0.00102
F5 0.01432 -0.00515 -0.01863
F6 0.01432 0.00515 -0.01863
F7 0.01647 0.00000 -0.08323
F8 0.01514 -0.00674 -0.01744
F9 0.00103 0.00081 0.00373
F10 0.00014 -0.00088 0.00435
F11 0.00014 0.00088 0.00435
F12 0.00103 -0.00081 0.00373
F13 0.01514 0.00674 -0.01744
F14 0.00085 0.00000 0.00468
F15 -0.00417 -0.00288 0.00209
F16 -0.00417 0.00288 0.00209
F17 0.01834 0.00000 -0.06833
F18 0.00020 0.00000 0.00057
Mg1 0.04728 0.00000 -0.00169
Mg2 -0.00008 0.00000 -0.00650
Ni1 -0.15560 0.00000 0.23326
Ni2 -0.00151 0.00000 -0.00483
Zn1 0.00268 0.00000 -0.00854
Zn2 0.04516 0.00000 0.00121
Cs1 0.00453 0.00000 0.00321
Cs2 -0.00376 0.00000 -0.00244
Cs3 -0.00546 0.00000 -0.00205
Cs4 0.00319 0.00000 -0.01062
Cs5 -0.00586 0.00000 -0.00212
Cs6 -0.00395 0.00000 -0.00248

Ni1 moved by -0.00533 0.00000 0.01402
F1 0.00552 0.00000 0.00433
F2 0.00384 0.00385 -0.00304
F3 0.00384 -0.00385 -0.00304
F4 -0.00119 0.00000 -0.00138
F5 -0.01516 0.00611 0.01839
F6 -0.01516 -0.00611 0.01839
F7 -0.01260 0.00000 0.07465
F8 -0.01462 0.00702 0.01680
F9 -0.00016 0.00011 -0.00357
F10 -0.00069 0.00055 -0.00361
F11 -0.00069 -0.00055 -0.00361
F12 -0.00016 -0.00011 -0.00357
F13 -0.01462 -0.00702 0.01680
F14 0.00085 0.00000 -0.00360
F15 0.00420 0.00290 -0.00208
F16 0.00420 -0.00290 -0.00208
F17 -0.02020 0.00000 0.07844
F18 -0.00077 0.00000 -0.00197
Mg1 -0.04365 0.00000 0.00274
Mg2 -0.00423 0.00000 0.00537
Ni1 0.15456 0.00000 -0.23150
Ni2 0.00276 0.00000 0.00318
Zn1 -0.00172 0.00000 0.00548
Zn2 -0.04547 0.00000 0.00200
Cs1 -0.00448 0.00000 -0.00326
Cs2 0.00308 0.00000 0.00217
Cs3 0.00609 0.00000 0.00239
Cs4 -0.00323 0.00000 0.01067
Cs5 0.00639 0.00000 0.00223
Cs6 0.00347 0.00000 0.00230

Zn1 moved by -0.01203 -0.00896 0.00001
F1 -0.00272 0.00117 -0.00191
F2 -0.01300 -0.02105 0.01530
F3 -0.00369 -0.00919 -0.00690
F4 -0.02608 -0.00536 -0.01286
F5 0.00066 0.00032 0.00103
F6 0.00074 -0.00039 0.00099
F7 0.00385 0.00164 -0.00103
F8 -0.00055 0.00036 -0.00070
F9 0.01029 0.00141 -0.00115
F10 -0.01748 -0.02565 0.01669
F11 -0.01217 -0.00443 0.00144
F12 0.00901 -0.00181 -0.00109
F13 0.00184 -0.00010 -0.00368
F14 -0.02793 -0.00329 -0.01518
F15 0.00181 -0.00107 0.00269
F16 0.00190 0.00111 0.00262
F17 -0.00080 0.00034 0.00094
F18 0.00297 -0.00069 -0.00426
Mg1 0.00274 0.00006 -0.00168
Mg2 -0.01828 0.00012 -0.00704
Ni1 -0.00268 -0.00065 0.00194
Ni2 -0.03622 0.01261 0.02375
Zn1 0.13728 0.08235 -0.01564
Zn2 -0.00161 -0.01578 0.00838
Cs1 0.00270 0.00227 -0.00260
Cs2 -0.01185 0.00199 0.00366
Cs3 -0.00268 -0.00606 -0.00351
Cs4 0.00037 -0.01027 -0.00367
Cs5 -0.00157 -0.00164 0.00307
Cs6 0.00318 0.00166 0.00040

Zn1 moved by 0.01203 0.00896 -0.00001
F1 0.00106 -0.00117 0.00086
F2 0.01279 0.01915 -0.01344
F3 0.00345 0.00923 0.00703
F4 0.02711 0.00509 0.01377
F5 -0.00151 0.00060 -0.00120
F6 -0.00160 -0.00053 -0.00116
F7 -0.00229 -0.00162 0.00134
F8 0.00107 -0.00003 -0.00003
F9 -0.00945 -0.00050 0.00133
F10 0.01817 0.02736 -0.01821
F11 0.01159 0.00494 -0.00055
F12 -0.00814 0.00090 0.00127
F13 -0.00131 -0.00023 0.00293
F14 0.02756 0.00369 0.01441
F15 -0.00181 0.00108 -0.00267
F16 -0.00190 -0.00112 -0.00261
F17 0.00136 -0.00034 0.00048
F18 -0.00353 0.00070 0.00288
Mg1 0.00155 -0.00006 0.00279
Mg2 0.01399 -0.00012 0.00587
Ni1 0.00145 0.00065 -0.00027
Ni2 0.03789 -0.01294 -0.02582
Zn1 -0.13803 -0.08244 0.01370
Zn2 0.00071 0.01567 -0.00537
Cs1 -0.00269 -0.00227 0.00248
Cs2 0.01117 -0.00196 -0.00392
Cs3 0.00334 0.00618 0.00385
Cs4 -0.00040 0.01010 0.00369
Cs5 0.00206 0.00165 -0.00295
Cs6 -0.00369 -0.00167 -0.00049

Zn1 moved by 0.00533 0.00000 -0.01402
F1 0.00340 0.00000 0.00642
F2 0.00978 0.02102 -0.02427
F3 0.00978 -0.02102 -0.02427
F4 0.00487 0.00000 -0.01478
F5 0.00030 0.00030 0.00213
F6 0.00030 -0.00030 0.00213
F7 -0.00580 0.00000 0.00048
F8 -0.00337 -0.00052 0.00587
F9 -0.00313 -0.00168 -0.00243
F10 0.01277 0.02284 -0.02829
F11 0.01277 -0.02284 -0.02829
F12 -0.00313 0.00168 -0.00243
F13 -0.00337 0.00052 0.00587
F14 -0.00841 0.00000 -0.01604
F15 0.00058 -0.00073 0.00359
F16 0.00058 0.00073 0.00359
F17 0.00107 0.00000 0.00548
F18 -0.00461 0.00000 0.00511
Mg1 -0.00081 0.00000 -0.00568
Mg2 -0.00283 0.00000 -0.00490
Ni1 0.00309 0.00000 -0.00562
Ni2 0.04518 0.00000 -0.00157
Zn1 -0.07848 0.00000 0.15132
Zn2 0.00804 0.00000 -0.01771
Cs1 -0.00454 0.00000 -0.01362
Cs2 0.00993 0.00000 0.00038
Cs3 -0.00164 0.00000 0.00878
Cs4 -0.00419 0.00000 0.00868
Cs5 0.00373 0.00000 -0.00659
Cs6 -0.00184 0.00000 -0.01330

Zn1 moved by -0.00533 0.00000 0.01402
F1 -0.00509 0.00000 -0.00749
F2 -0.01033 -0.02346 0.02564
F3 -0.01033 0.02346 0.02564
F4 -0.00661 0.00000 0.01431
F5 -0.00115 0.00062 -0.00227
F6 -0.00115 -0.00062 -0.00227
F7 0.00741 0.00000 -0.00012
F8 0.00392 0.00083 -0.00660
F9 0.00395 0.00259 0.00258
F10 -0.01188 -0.02088 0.02733
F11 -0.01188 0.02088 0.02733
F12 0.00395 -0.00259 0.00258
F13 0.00392 -0.00083 -0.00660
F14 0.00982 0.00000 0.01723
F15 -0.00059 0.00073 -0.00363
F16 -0.00059 -0.00073 -0.00363
F17 -0.00049 0.00000 -0.00406
F18 0.00401 0.00000 -0.00654
Mg1 0.00511 0.00000 0.00681
Mg2 -0.00137 0.00000 0.00388
Ni1 -0.00436 0.00000 0.00725
Ni2 -0.04326 0.00000 0.00005
Zn1 0.07748 0.00000 -0.15387
Zn2 -0.00898 0.00000 0.02074
Cs1 0.00464 0.00000 0.01366
Cs2 -0.01068 0.00000 -0.00073
Cs3 0.00224 0.00000 -0.00850
Cs4 0.00419 0.00000 -0.00855
Cs5 -0.00320 0.00000 0.00673
Cs6 0.00130 0.00000 0.01307

Cs1 moved by -0.01203 -0.00896 0.00001
F1 -0.00547 -0.00845 -0.00215
F2 -0.00312 -0.00357 -0.00299
F3 -0.00105 0.00017 0.00064
F4 -0.00308 -0.00059 0.00006
F5 -0.00086 0.00123 0.00004
F6 -0.00161 -0.00180 -0.00027
F7 0.00325 0.00058 0.00077
F8 -0.00004 0.00082 -0.00025
F9 0.00009 0.00028 0.00000
F10 -0.00029 -0.00008 -0.00006
F11 -0.00061 0.00008 0.00031
F12 0.00041 -0.00035 -0.00039
F13 -0.00204 -0.00128 0.00021
F14 0.00154 -0.00029 0.00166
F15 -0.00266 -0.00260 -0.00140
F16 -0.00127 -0.00035 0.00037
F17 0.00237 0.00068 0.00139
F18 -0.00211 -0.00067 -0.00037
Mg1 0.00224 -0.01031 -0.00317
Mg2 0.00046 0.00230 -0.00351
Ni1 -0.00997 -0.00304 0.00114
Ni2 0.00006 0.00013 0.00172
Zn1 0.00318 0.00228 -0.00440
Zn2 -0.00009 -0.01032 -0.00197
Cs1 0.03076 0.03761 0.01056
Cs2 -0.00557 0.00092 -0.00075
Cs3 0.00070 -0.00197 0.00248
Cs4 -0.00038 -0.00046 -0.00127
Cs5 0.00060 -0.00192 0.00230
Cs6 -0.00544 0.00095 -0.00068

Cs1 moved by 0.01203 0.00896 -0.00001
F1 0.00378 0.00845 0.00107
F2 0.00302 0.00341 0.00276
F3 0.00105 -0.00017 -0.00062
F4 0.00149 0.00058 -0.00047
F5 0.00008 -0.00039 -0.00020
F6 0.00125 0.00123 0.00011
F7 -0.00163 -0.00057 -0.00042
F8 0.00051 -0.00041 -0.00050
F9 0.00078 0.00065 0.00017
F10 -0.00025 -0.00025 0.00080
F11 0.00006 0.00025 0.00043
F12 0.00045 -0.00058 0.00057
F13 0.00210 0.00063 -0.00092
F14 0.00015 0.00029 -0.00058
F15 0.00276 0.00274 0.00160
F16 0.00128 0.00034 -0.00039
F17 -0.00180 -0.00069 0.00001
F18 0.00151 0.00068 -0.00097
Mg1 0.00207 0.01058 0.00439
Mg2 -0.00480 -0.00233 0.00232
Ni1 0.00871 0.00304 0.00051
Ni2 0.00119 -0.00013 -0.00337
Zn1 -0.00220 -0.00226 0.00141
Zn2 -0.00086 0.01005 0.00493
Cs1 -0.03074 -0.03762 -0.01061
Cs2 0.00491 -0.00091 0.00040
Cs3 -0.00006 0.00201 -0.00220
Cs4 0.00034 0.00046 0.00132
Cs5 -0.00008 0.00189 -0.00213
Cs6 0.00494 -0.00096 0.00059

Cs1 moved by 0.00533 0.00000 -0.01402
F1 -0.00085 0.00000 -0.00520
F2 -0.00084 -0.00168 -0.00534
F3 -0.00084 0.00168 -0.00534
F4 0.00119 0.00000 -0.00150
F5 0.00071 0.00001 -0.00319
F6 0.00071 -0.00001 -0.00319
F7 0.00069 0.00000 -0.00123
F8 0.00146 0.00018 -0.00367
F9 -0.00016 0.00091 0.00356
F10 -0.00120 -0.00090 0.00396
F11 -0.00120 0.00090 0.00396
F12 -0.00016 -0.00091 0.00356
F13 0.00146 -0.00018 -0.00367
F14 0.00295 0.00000 0.00388
F15 0.00014 -0.00080 -0.00382
F16 0.00014 0.00080 -0.00382
F17 0.00030 0.00000 -0.00075
F18 -0.00008 0.00000 -0.00094
Mg1 -0.00281 0.00000 0.00789
Mg2 -0.00626 0.00000 -0.01490
Ni1 0.00320 0.00000 0.00380
Ni2 0.00450 0.00000 -0.01122
Zn1 -0.00375 0.00000 -0.01508
Zn2 -0.00489 0.00000 0.01011
Cs1 -0.00122 0.00000 0.05175
Cs2 0.00136 0.00000 0.00006
Cs3 0.00273 0.00000 -0.00318
Cs4 -0.00137 0.00000 -0.00310
Cs5 0.00278 0.00000 -0.00337
Cs6 0.00132 0.00000 -0.00002

Cs1 moved by -0.00533 0.00000 0.01402
F1 -0.00087 0.00000 0.00411
F2 0.00072 0.00156 0.00509
F3 0.00072 -0.00156 0.00509
F4 -0.00254 0.00000 0.00059
F5 -0.00150 0.00087 0.00304
F6 -0.00150 -0.00087 0.00304
F7 0.00092 0.00000 0.00153
F8 -0.00098 0.00020 0.00292
F9 0.00100 0.00000 -0.00341
F10 0.00067 0.00055 -0.00320
F11 0.00067 -0.00055 -0.00320
F12 0.00100 0.00000 -0.00341
F13 -0.00098 -0.00020 0.00292
F14 -0.00125 0.00000 -0.00280
F15 -0.00004 0.00092 0.00405
F16 -0.00004 -0.00092 0.00405
F17 0.00027 0.00000 0.00219
F18 -0.00071 0.00000 0.00009
Mg1 0.00706 0.00000 -0.00690
Mg2 0.00208 0.00000 0.01394
Ni1 -0.00446 0.00000 -0.00215
Ni2 -0.00324 0.00000 0.00957
Zn1 0.00458 0.00000 0.01188
Zn2 0.00401 0.00000 -0.00692
Cs1 0.00128 0.00000 -0.05178
Cs2 -0.00197 0.00000 -0.00033
Cs3 -0.00206 0.00000 0.00350
Cs4 0.00133 0.00000 0.00316
Cs5 -0.00230 0.00000 0.00350
Cs6 -0.00188 0.00000 -0.00016

Cs2 moved by -0.01203 -0.00896 0.00001
F1 0.00156 0.00045 0.00035
F2 0.00002 0.00031 -0.00019
F3 -0.00042 -0.00155 -0.00041
F4 -0.00365 -0.00052 -0.00021
F5 -0.00430 -0.00079 0.00140
F6 -0.00226 -0.00013 -0.00022
F7 -0.00260 -0.00696 0.00023
F8 -0.00318 -0.00114 -0.00273
F9 -0.00156 -0.00065 0.00058
F10 0.00178 -0.00047 0.00054
F11 0.00177 0.00042 0.00075
F12 -0.00165 -0.00242 -0.00145
F13 -0.00124 0.00010 0.00028
F14 -0.00066 -0.00071 0.00000
F15 -0.00010 0.00007 -0.00036
F16 -0.00010 -0.00007 -0.00043
F17 -0.00041 0.00045 0.00000
F18 -0.00029 -0.00033 0.00063
Mg1 0.00057 -0.00143 0.00257
Mg2 0.00071 0.00149 -0.00077
Ni1 0.00651 -0.00871 0.00063
Ni2 -0.00253 0.00179 -0.00702
Zn1 -0.01101 0.00194 0.00288
Zn2 -0.00347 -0.00602 -0.00125
Cs1 -0.00522 0.00091 -0.00057
Cs2 0.03436 0.02993 0.00460
Cs3 -0.00380 -0.00447 -0.00127
Cs4 0.00036 -0.00198 0.00222
Cs5 -0.00005 -0.00040 -0.00125
Cs6 0.00086 0.00089 0.00048

Cs2 moved by 0.01203 0.00896 -0.00001
F1 -0.00326 -0.00045 -0.00145
F2 0.00007 -0.00036 0.00019
F3 0.00078 0.00176 0.00039
F4 0.00160 0.00055 -0.00024
F5 0.00324 0.00150 -0.00131
F6 0.00140 -0.00075 0.00007
F7 0.00428 0.00710 0.00013
F8 0.00386 0.00165 0.00219
F9 0.00239 0.00157 -0.00042
F10 -0.00233 0.00013 0.00023
F11 -0.00231 -0.00008 0.00001
F12 0.00246 0.00145 0.00146
F13 0.00179 -0.00047 -0.00104
F14 0.00242 0.00071 0.00103
F15 0.00010 -0.00007 0.00035
F16 0.00010 0.00006 0.00041
F17 0.00097 -0.00045 0.00142
F18 -0.00028 0.00033 -0.00206
Mg1 0.00374 0.00140 -0.00144
Mg2 -0.00502 -0.00148 -0.00028
Ni1 -0.00777 0.00870 0.00107
Ni2 0.00383 -0.00176 0.00531
Zn1 0.01200 -0.00201 -0.00604
Zn2 0.00254 0.00621 0.00437
Cs1 0.00527 -0.00092 0.00056
Cs2 -0.03504 -0.03015 -0.00500
Cs3 0.00439 0.00432 0.00154
Cs4 -0.00041 0.00201 -0.00219
Cs5 0.00056 0.00040 0.00139
Cs6 -0.00137 -0.00089 -0.00065

Cs2 moved by 0.00533 0.00000 -0.01402
F1 -0.00175 0.00000 -0.00105
F2 0.00102 0.00066 -0.00366
F3 0.00102 -0.00066 -0.00366
F4 -0.00010 0.00000 -0.00322
F5 0.00144 0.00225 -0.00288
F6 0.00144 -0.00225 -0.00288
F7 0.00218 0.00000 -0.00543
F8 0.00053 -0.00114 -0.00411
F9 0.00144 0.00182 -0.00347
F10 -0.00061 -0.00074 0.00150
F11 -0.00061 0.00074 0.00150
F12 0.00144 -0.00182 -0.00347
F13 0.00053 0.00114 -0.00411
F14 -0.00039 0.00000 -0.00039
F15 -0.00089 -0.00063 0.00347
F16 -0.00089 0.00063 0.00347
F17 -0.00010 0.00000 0.00452
F18 0.00085 0.00000 0.00272
Mg1 0.00583 0.00000 -0.00499
Mg2 -0.00275 0.00000 -0.01264
Ni1 -0.00317 0.00000 -0.00120
Ni2 -0.00648 0.00000 -0.00351
Zn1 0.01007 0.00000 -0.00123
Zn2 -0.00346 0.00000 0.00976
Cs1 0.00165 0.00000 0.00015
Cs2 -0.01003 0.00000 0.04571
Cs3 0.00053 0.00000 0.00506
Cs4 0.00254 0.00000 -0.00325
Cs5 -0.00113 0.00000 -0.00314
Cs6 -0.00012 0.00000 -0.00956

Cs2 moved by -0.00533 0.00000 0.01402
F1 0.00007 0.00000 -0.00001
F2 -0.00093 -0.00069 0.00363
F3 -0.00093 0.00069 0.00363
F4 -0.00152 0.00000 0.00284
F5 -0.00252 -0.00156 0.00297
F6 -0.00252 0.00156 0.00297
F7 -0.00057 0.00000 0.00580
F8 0.00010 0.00159 0.00349
F9 -0.00066 -0.00079 0.00335
F10 0.00005 0.00040 -0.00077
F11 0.00005 -0.00040 -0.00077
F12 -0.00066 0.00079 0.00335
F13 0.00010 -0.00159 0.00349
F14 0.00222 0.00000 0.00112
F15 0.00089 0.00062 -0.00345
F16 0.00089 -0.00062 -0.00345
F17 0.00066 0.00000 -0.00309
F18 -0.00141 0.00000 -0.00413
Mg1 -0.00154 0.00000 0.00609
Mg2 -0.00160 0.00000 0.01136
Ni1 0.00199 0.00000 0.00277
Ni2 0.00768 0.00000 0.00191
Zn1 -0.00898 0.00000 -0.00175
Zn2 0.00243 0.00000 -0.00675
Cs1 -0.00166 0.00000 -0.00023
Cs2 0.00947 0.00000 -0.04580
Cs3 0.00017 0.00000 -0.00473
Cs4 -0.00256 0.00000 0.00331
Cs5 0.00164 0.00000 0.00327
Cs6 -0.00037 0.00000 0.00957

Cs5 moved by -0.01203 -0.00896 0.00001
F1 -0.00336 -0.00076 -0.00144
F2 -0.00008 0.00017 -0.00043
F3 -0.00007 -0.00018 -0.00052
F4 -0.00168 0.00045 -0.00083
F5 0.00168 -0.00006 0.00018
F6 0.00162 -0.00004 0.00043
F7 0.00085 -0.00031 0.00149
F8 -0.00229 -0.00232 -0.00218
F9 -0.00102 0.00071 0.00072
F10 -0.00496 -0.00214 0.00290
F11 -0.00219 0.00064 0.00041
F12 -0.00339 -0.00195 -0.00141
F13 -0.00169 -0.00120 0.00009
F14 0.00317 0.00050 0.00133
F15 0.00043 -0.00035 0.00003
F16 0.00066 -0.00085 -0.00038
F17 -0.00256 -0.00061 0.00058
F18 -0.00403 -0.00617 -0.00057
Mg1 -0.00985 0.00201 0.00529
Mg2 -0.00557 -0.00645 -0.00344
Ni1 -0.00347 0.00176 -0.00555
Ni2 0.00797 -0.00901 -0.00118
Zn1 -0.00134 -0.00166 0.00076
Zn2 0.00296 0.00167 0.00154
Cs1 0.00035 -0.00189 0.00227
Cs2 -0.00063 -0.00040 -0.00145
Cs3 0.00144 0.00089 0.00068
Cs4 -0.00520 0.00095 -0.00055
Cs5 0.03661 0.03117 0.00274
Cs6 -0.00437 -0.00458 -0.00151

Cs5 moved by 0.01203 0.00896 -0.00001
F1 0.00172 0.00076 0.00028
F2 0.00008 -0.00016 0.00042
F3 0.00007 0.00018 0.00050
F4 0.00007 -0.00045 0.00049
F5 -0.00254 0.00098 -0.00032
F6 -0.00248 -0.00088 -0.00057
F7 0.00076 0.00031 -0.00117
F8 0.00278 0.00259 0.00127
F9 0.00187 0.00018 -0.00057
F10 0.00418 0.00155 -0.00184
F11 0.00165 -0.00027 0.00034
F12 0.00440 0.00121 0.00177
F13 0.00222 0.00085 -0.00084
F14 -0.00148 -0.00051 -0.00027
F15 -0.00033 0.00030 -0.00004
F16 -0.00032 0.00106 0.00036
F17 0.00271 0.00064 0.00074
F18 0.00355 0.00630 -0.00081
Mg1 0.01420 -0.00208 -0.00428
Mg2 0.00130 0.00667 0.00239
Ni1 0.00225 -0.00173 0.00714
Ni2 -0.00672 0.00901 -0.00041
Zn1 0.00230 0.00163 -0.00381
Zn2 -0.00391 -0.00166 0.00160
Cs1 -0.00032 0.00192 -0.00235
Cs2 -0.00002 0.00040 0.00115
Cs3 -0.00079 -0.00089 -0.00040
Cs4 0.00517 -0.00096 0.00065
Cs5 -0.03615 -0.03137 -0.00273
Cs6 0.00380 0.00442 0.00133

Cs5 moved by 0.00533 0.00000 -0.01402
F1 0.00066 0.00000 -0.00158
F2 -0.00101 -0.00146 0.00392
F3 -0.00101 0.00146 0.00392
F4 -0.00119 0.00000 0.00356
F5 -0.00083 0.00005 0.00091
F6 -0.00083 -0.00005 0.00091
F7 0.00230 0.00000 0.00350
F8 0.00060 -0.00206 -0.00425
F9 0.00048 0.00204 -0.00329
F10 0.00234 0.00234 -0.00322
F11 0.00234 -0.00234 -0.00322
F12 0.00048 -0.00204 -0.00329
F13 0.00060 0.00206 -0.00425
F14 0.00003 0.00000 -0.00018
F15 0.00039 0.00059 -0.00363
F16 0.00039 -0.00059 -0.00363
F17 0.00107 0.00000 -0.00233
F18 0.00143 0.00000 -0.00660
Mg1 0.01240 0.00000 0.00023
Mg2 -0.00466 0.00000 0.00726
Ni1 -0.00766 0.00000 -0.00165
Ni2 -0.00168 0.00000 -0.00274
Zn1 0.00477 0.00000 -0.00788
Zn2 -0.00151 0.00000 -0.01152
Cs1 0.00246 0.00000 -0.00350
Cs2 -0.00174 0.00000 -0.00338
Cs3 0.00049 0.00000 -0.00933
Cs4 0.00151 0.00000 0.00006
Cs5 -0.01257 0.00000 0.05034
Cs6 -0.00007 0.00000 0.00483

Cs5 moved by -0.00533 0.00000 0.01402
F1 -0.00212 0.00000 0.00008
F2 0.00101 0.00145 -0.00390
F3 0.00101 -0.00145 -0.00390
F4 -0.00043 0.00000 -0.00388
F5 -0.00004 0.00086 -0.00110
F6 -0.00004 -0.00086 -0.00110
F7 -0.00068 0.00000 -0.00316
F8 -0.00015 0.00226 0.00321
F9 0.00045 -0.00122 0.00358
F10 -0.00316 -0.00296 0.00425
F11 -0.00316 0.00296 0.00425
F12 0.00045 0.00122 0.00358
F13 -0.00015 -0.00226 0.00321
F14 0.00169 0.00000 0.00128
F15 -0.00030 -0.00062 0.00360
F16 -0.00030 0.00062 0.00360
F17 -0.00051 0.00000 0.00371
F18 -0.00201 0.00000 0.00522
Mg1 -0.00796 0.00000 0.00096
Mg2 0.00027 0.00000 -0.00842
Ni1 0.00634 0.00000 0.00336
Ni2 0.00302 0.00000 0.00100
Zn1 -0.00384 0.00000 0.00480
Zn2 0.00052 0.00000 0.01443
Cs1 -0.00240 0.00000 0.00346
Cs2 0.00108 0.00000 0.00305
Cs3 0.00018 0.00000 0.00979
Cs4 -0.00160 0.00000 -0.00004
Cs5 0.01323 0.00000 -0.04995
Cs6 -0.00039 0.00000 -0.00495
```

### The stretched cell

Its vectors, as rows in Å, are:

```
 0.0000  -6.1320   0.0000
-8.2125   0.0000  -0.0013
 3.6310   0.0000  -9.5869
```

It returned this stress in GPa, positive in tension:

```
0.6239  0.0000  0.0007
0.0000  0.6254  0.0000
0.0007  0.0000  0.6258
```

So its pressure is -0.6220 GPa from the relaxed cell's -0.0031, at a volume +1.20% from it. The largest force left on an atom is 2.2 meV/Å. Its displaced cells returned these forces in eV/Å, with the shifts in Å:

```
at rest
F1 -0.00083 0.00000 -0.00053
F2 0.00000 0.00000 0.00000
F3 0.00000 0.00000 0.00000
F4 -0.00092 0.00000 -0.00014
F5 -0.00043 0.00053 -0.00011
F6 -0.00043 -0.00053 -0.00011
F7 0.00092 0.00000 0.00014
F8 0.00027 0.00011 -0.00034
F9 0.00043 0.00053 0.00011
F10 -0.00027 -0.00011 0.00034
F11 -0.00027 0.00011 0.00034
F12 0.00043 -0.00053 0.00011
F13 0.00027 -0.00011 -0.00034
F14 0.00083 0.00000 0.00053
F15 0.00000 0.00000 0.00000
F16 0.00000 0.00000 0.00000
F17 0.00020 0.00000 0.00074
F18 -0.00020 0.00000 -0.00074
Mg1 0.00212 0.00000 0.00054
Mg2 -0.00212 0.00000 -0.00054
Ni1 -0.00062 0.00000 0.00083
Ni2 0.00062 0.00000 -0.00083
Zn1 0.00048 0.00000 -0.00156
Zn2 -0.00048 0.00000 0.00156
Cs1 0.00002 0.00000 -0.00003
Cs2 -0.00035 0.00000 -0.00012
Cs3 0.00035 0.00000 0.00012
Cs4 -0.00002 0.00000 0.00003
Cs5 0.00023 0.00000 0.00010
Cs6 -0.00023 0.00000 -0.00010

F1 moved by -0.01202 -0.00897 0.00000
F1 0.09222 0.02505 0.03672
F2 0.00126 0.00437 -0.00406
F3 0.00034 -0.00730 -0.00839
F4 0.00036 -0.00022 0.00045
F5 -0.01641 -0.00470 0.00151
F6 -0.00895 0.00388 0.00103
F7 -0.00172 0.00037 -0.00038
F8 -0.01560 -0.00698 0.00374
F9 0.00050 0.00063 0.00009
F10 0.00034 0.00003 -0.00008
F11 0.00009 0.00004 0.00020
F12 0.00073 -0.00064 -0.00017
F13 -0.00894 0.00607 0.00308
F14 -0.00048 -0.00022 -0.00127
F15 0.00089 0.00215 -0.00226
F16 -0.00113 -0.00469 -0.00698
F17 -0.00326 0.00042 0.00000
F18 0.00075 -0.00028 -0.00064
Mg1 -0.01907 -0.00644 -0.00890
Mg2 -0.00322 0.00121 0.00199
Ni1 0.01121 -0.00245 -0.00012
Ni2 0.00002 0.00005 -0.00103
Zn1 -0.00140 0.00119 0.00136
Zn2 -0.02542 -0.00391 -0.01457
Cs1 -0.00461 -0.00681 -0.00173
Cs2 0.00200 0.00045 0.00001
Cs3 -0.00107 -0.00074 -0.00175
Cs4 0.00066 -0.00028 0.00204
Cs5 -0.00214 -0.00080 0.00005
Cs6 0.00204 0.00050 0.00004

F1 moved by 0.01202 0.00897 0.00000
F1 -0.09391 -0.02514 -0.03764
F2 -0.00125 -0.00441 0.00410
F3 -0.00032 0.00724 0.00829
F4 -0.00221 0.00022 -0.00073
F5 0.01600 0.00591 -0.00176
F6 0.00805 -0.00499 -0.00126
F7 0.00360 -0.00036 0.00063
F8 0.01574 0.00703 -0.00435
F9 0.00036 0.00043 0.00013
F10 -0.00087 -0.00025 0.00075
F11 -0.00062 0.00018 0.00048
F12 0.00013 -0.00042 0.00039
F13 0.00949 -0.00622 -0.00372
F14 0.00213 0.00022 0.00232
F15 -0.00093 -0.00210 0.00219
F16 0.00112 0.00471 0.00707
F17 0.00366 -0.00043 0.00150
F18 -0.00113 0.00028 -0.00083
Mg1 0.02536 0.00627 0.01155
Mg2 -0.00103 -0.00124 -0.00305
Ni1 -0.01246 0.00246 0.00180
Ni2 0.00122 -0.00005 -0.00063
Zn1 0.00236 -0.00116 -0.00450
Zn2 0.02245 0.00422 0.01595
Cs1 0.00466 0.00676 0.00167
Cs2 -0.00270 -0.00045 -0.00023
Cs3 0.00180 0.00075 0.00196
Cs4 -0.00071 0.00028 -0.00199
Cs5 0.00256 0.00080 0.00021
Cs6 -0.00251 -0.00050 -0.00027

F1 moved by 0.00531 0.00000 -0.01403
F1 0.00142 0.00000 0.04154
F2 -0.00188 0.00580 -0.00547
F3 -0.00188 -0.00580 -0.00547
F4 -0.00023 0.00000 -0.00151
F5 0.00317 0.00211 0.00305
F6 0.00317 -0.00211 0.00305
F7 0.00110 0.00000 0.00120
F8 0.00231 0.00034 0.00352
F9 0.00090 0.00031 -0.00219
F10 0.00057 0.00048 -0.00211
F11 0.00057 -0.00048 -0.00211
F12 0.00090 -0.00031 -0.00219
F13 0.00231 -0.00034 0.00352
F14 -0.00069 0.00000 -0.00206
F15 -0.00335 0.00468 -0.00480
F16 -0.00335 -0.00468 -0.00480
F17 -0.00025 0.00000 0.00203
F18 0.00049 0.00000 -0.00225
Mg1 0.00319 0.00000 -0.01498
Mg2 -0.00233 0.00000 0.00386
Ni1 -0.00240 0.00000 -0.00226
Ni2 -0.00057 0.00000 0.00282
Zn1 -0.00029 0.00000 0.00344
Zn2 -0.00346 0.00000 -0.01299
Cs1 0.00025 0.00000 -0.00475
Cs2 -0.00036 0.00000 -0.00032
Cs3 0.00019 0.00000 0.00023
Cs4 0.00096 0.00000 0.00289
Cs5 -0.00016 0.00000 -0.00034
Cs6 -0.00031 0.00000 -0.00052

F1 moved by -0.00531 0.00000 0.01403
F1 -0.00302 0.00000 -0.04275
F2 0.00183 -0.00577 0.00547
F3 0.00183 0.00577 0.00547
F4 -0.00163 0.00000 0.00126
F5 -0.00408 -0.00107 -0.00323
F6 -0.00408 0.00107 -0.00323
F7 0.00077 0.00000 -0.00089
F8 -0.00171 -0.00009 -0.00426
F9 -0.00002 0.00073 0.00242
F10 -0.00113 -0.00072 0.00279
F11 -0.00113 0.00072 0.00279
F12 -0.00002 -0.00073 0.00242
F13 -0.00171 0.00009 -0.00426
F14 0.00234 0.00000 0.00311
F15 0.00341 -0.00473 0.00482
F16 0.00341 0.00473 0.00482
F17 0.00062 0.00000 -0.00059
F18 -0.00088 0.00000 0.00075
Mg1 0.00125 0.00000 0.01611
Mg2 -0.00194 0.00000 -0.00491
Ni1 0.00115 0.00000 0.00394
Ni2 0.00182 0.00000 -0.00449
Zn1 0.00127 0.00000 -0.00660
Zn2 0.00226 0.00000 0.01618
Cs1 -0.00020 0.00000 0.00470
Cs2 -0.00035 0.00000 0.00005
Cs3 0.00065 0.00000 -0.00027
Cs4 -0.00101 0.00000 -0.00284
Cs5 0.00045 0.00000 0.00087
Cs6 -0.00015 0.00000 0.00035

F2 moved by 0.00000 -0.01500 0.00000
F1 0.00650 -0.00240 0.00848
F2 0.02711 0.08642 -0.04285
F3 0.00367 -0.03425 -0.01228
F4 -0.01301 -0.00332 0.00049
F5 -0.00086 0.00180 -0.00006
F6 -0.00074 -0.00197 -0.00011
F7 -0.01135 -0.00330 0.00076
F8 0.00040 -0.00159 0.00017
F9 0.00011 -0.00091 0.00011
F10 -0.00016 -0.00185 0.00086
F11 -0.00508 0.00488 0.00667
F12 -0.00001 0.00074 0.00017
F13 -0.00451 0.00472 0.00595
F14 0.00806 -0.00241 0.00941
F15 -0.00033 -0.00174 0.00019
F16 -0.00014 0.00147 0.00056
F17 0.00008 -0.00003 0.00142
F18 -0.00032 -0.00003 -0.00006
Mg1 0.00048 0.00002 -0.00125
Mg2 -0.00375 0.00002 -0.00233
Ni1 0.00223 0.00084 -0.00220
Ni2 0.00349 0.00086 -0.00385
Zn1 -0.00414 -0.01925 0.01434
Zn2 -0.00604 -0.02181 0.01988
Cs1 -0.00189 -0.00245 -0.00198
Cs2 0.00051 -0.00093 0.00111
Cs3 0.00128 -0.00099 0.00136
Cs4 -0.00201 -0.00252 -0.00204
Cs5 0.00044 -0.00002 -0.00137
Cs6 -0.00003 -0.00001 -0.00157

F2 moved by -0.01500 0.00000 0.00000
F1 0.00012 0.00077 -0.00216
F2 0.04411 0.02708 -0.01845
F3 0.00407 -0.00367 -0.00183
F4 -0.01129 -0.00543 0.00196
F5 -0.00253 0.00075 -0.00031
F6 -0.00236 -0.00054 0.00002
F7 -0.00958 -0.00558 0.00231
F8 0.00140 -0.00053 0.00069
F9 -0.00148 0.00051 0.00022
F10 0.00083 -0.00075 0.00136
F11 -0.00281 0.00039 0.00752
F12 -0.00166 -0.00031 -0.00011
F13 -0.00223 0.00015 0.00689
F14 0.00186 0.00077 -0.00106
F15 -0.00091 -0.00051 -0.00108
F16 -0.00059 0.00031 -0.00063
F17 -0.00002 0.00001 0.00112
F18 -0.00041 0.00001 -0.00036
Mg1 0.00376 -0.00006 0.00150
Mg2 -0.00052 -0.00006 0.00044
Ni1 0.00249 0.00085 -0.00210
Ni2 0.00376 0.00086 -0.00373
Zn1 -0.01018 -0.00628 0.00398
Zn2 -0.01100 -0.00631 0.00717
Cs1 -0.00240 -0.00136 -0.00138
Cs2 -0.00037 0.00022 0.00070
Cs3 0.00057 0.00010 0.00092
Cs4 -0.00246 -0.00139 -0.00137
Cs5 0.00014 -0.00001 -0.00099
Cs6 -0.00032 -0.00001 -0.00121

F2 moved by 0.00531 0.00000 -0.01403
F1 -0.00838 0.00304 -0.00814
F2 -0.03290 -0.04966 0.08187
F3 -0.00316 0.01278 0.01086
F4 0.00962 0.00394 0.00295
F5 -0.00005 0.00019 -0.00009
F6 -0.00048 -0.00019 -0.00004
F7 0.01140 0.00392 0.00314
F8 0.00090 0.00122 -0.00123
F9 0.00037 0.00087 0.00020
F10 0.00033 0.00099 -0.00051
F11 0.01088 -0.00103 -0.01384
F12 0.00082 -0.00086 0.00015
F13 0.01116 -0.00126 -0.01416
F14 -0.00682 0.00308 -0.00715
F15 -0.00092 0.00004 -0.00381
F16 -0.00060 -0.00031 -0.00299
F17 0.00098 0.00013 -0.00230
F18 0.00060 0.00013 -0.00377
Mg1 0.00453 0.00010 0.00487
Mg2 0.00028 0.00010 0.00379
Ni1 -0.00569 -0.00229 0.00339
Ni2 -0.00448 -0.00233 0.00168
Zn1 0.00755 0.01630 -0.02527
Zn2 0.00603 0.01406 -0.02074
Cs1 0.00002 -0.00162 -0.00434
Cs2 -0.00081 0.00014 -0.00417
Cs3 -0.00005 0.00012 -0.00393
Cs4 -0.00013 -0.00174 -0.00447
Cs5 -0.00027 0.00008 0.00412
Cs6 -0.00073 0.00007 0.00392

F4 moved by -0.01202 -0.00897 0.00000
F1 0.00046 -0.00023 0.00056
F2 -0.01182 -0.01189 0.00719
F3 -0.00505 0.00781 0.00458
F4 0.06128 0.02689 0.00486
F5 -0.00001 0.00085 -0.00107
F6 -0.00044 -0.00142 -0.00163
F7 -0.00196 -0.00026 -0.00017
F8 -0.00092 -0.00044 -0.00020
F9 -0.00481 -0.00248 0.00568
F10 0.00845 0.00359 -0.00344
F11 0.00264 -0.00810 -0.01922
F12 -0.00230 0.00222 0.00281
F13 -0.00112 0.00047 0.00008
F14 -0.00180 0.00037 -0.00033
F15 -0.00025 -0.00006 0.00060
F16 -0.00027 0.00007 0.00043
F17 0.00001 -0.00014 0.00000
F18 0.00090 0.00145 0.00315
Mg1 0.00118 0.00029 0.00099
Mg2 0.00113 -0.00065 -0.00302
Ni1 0.00068 0.00033 0.00160
Ni2 -0.01679 -0.00902 0.00441
Zn1 -0.02629 -0.00538 -0.00653
Zn2 0.00254 0.00167 -0.00297
Cs1 -0.00212 -0.00063 0.00033
Cs2 -0.00174 -0.00061 -0.00019
Cs3 -0.00312 -0.00543 0.00004
Cs4 0.00237 0.00058 0.00088
Cs5 -0.00066 0.00045 -0.00054
Cs6 -0.00017 -0.00031 0.00113

F4 moved by 0.01202 0.00897 0.00000
F1 -0.00212 0.00022 -0.00161
F2 0.01149 0.01160 -0.00703
F3 0.00508 -0.00776 -0.00457
F4 -0.06076 -0.02680 -0.00396
F5 -0.00087 0.00021 0.00086
F6 -0.00044 0.00037 0.00144
F7 0.00380 0.00025 0.00043
F8 0.00148 0.00067 -0.00048
F9 0.00571 0.00353 -0.00562
F10 -0.00887 -0.00391 0.00427
F11 -0.00308 0.00821 0.01955
F12 0.00308 -0.00324 -0.00260
F13 0.00167 -0.00070 -0.00074
F14 0.00352 -0.00036 0.00141
F15 0.00025 0.00006 -0.00060
F16 0.00026 -0.00006 -0.00043
F17 0.00038 0.00014 0.00149
F18 -0.00134 -0.00148 -0.00461
Mg1 0.00309 -0.00030 0.00007
Mg2 -0.00537 0.00068 0.00195
Ni1 -0.00192 -0.00033 0.00005
Ni2 0.01800 0.00896 -0.00612
Zn1 0.02465 0.00559 0.00229
Zn2 -0.00350 -0.00161 0.00605
Cs1 0.00214 0.00064 -0.00036
Cs2 0.00135 0.00059 0.00005
Cs3 0.00388 0.00556 0.00022
Cs4 -0.00242 -0.00058 -0.00079
Cs5 0.00110 -0.00045 0.00074
Cs6 -0.00027 0.00031 -0.00137

F4 moved by 0.00531 0.00000 -0.01403
F1 -0.00071 0.00000 -0.00215
F2 0.00569 0.00492 0.00117
F3 0.00569 -0.00492 0.00117
F4 -0.02366 0.00000 0.12517
F5 -0.00211 0.00165 -0.00174
F6 -0.00211 -0.00165 -0.00174
F7 0.00184 0.00000 0.00106
F8 0.00131 0.00006 -0.00169
F9 0.00957 0.00704 -0.00192
F10 -0.01347 0.01016 -0.00677
F11 -0.01347 -0.01016 -0.00677
F12 0.00957 -0.00704 -0.00192
F13 0.00131 -0.00006 -0.00169
F14 0.00143 0.00000 0.00175
F15 0.00044 0.00018 -0.00285
F16 0.00044 -0.00018 -0.00285
F17 -0.00041 0.00000 -0.00157
F18 0.00349 0.00000 -0.01002
Mg1 0.00267 0.00000 0.00467
Mg2 -0.00738 0.00000 0.00441
Ni1 0.00041 0.00000 0.00233
Ni2 0.02159 0.00000 -0.07847
Zn1 -0.00306 0.00000 -0.02004
Zn2 -0.00318 0.00000 0.00344
Cs1 0.00075 0.00000 0.00002
Cs2 0.00068 0.00000 -0.00300
Cs3 0.00198 0.00000 -0.00542
Cs4 -0.00042 0.00000 -0.00147
Cs5 -0.00012 0.00000 0.00372
Cs6 0.00126 0.00000 0.00318

F4 moved by -0.00531 0.00000 0.01403
F1 -0.00095 0.00000 0.00106
F2 -0.00570 -0.00489 -0.00127
F3 -0.00570 0.00489 -0.00127
F4 0.02002 0.00000 -0.11747
F5 0.00127 -0.00061 0.00150
F6 0.00127 0.00061 0.00150
F7 0.00000 0.00000 -0.00081
F8 -0.00078 0.00017 0.00098
F9 -0.00855 -0.00586 0.00215
F10 0.01265 -0.01026 0.00751
F11 0.01265 0.01026 0.00751
F12 -0.00855 0.00586 0.00215
F13 -0.00078 -0.00017 0.00098
F14 0.00026 0.00000 -0.00066
F15 -0.00042 -0.00017 0.00287
F16 -0.00042 0.00017 0.00287
F17 0.00080 0.00000 0.00305
F18 -0.00386 0.00000 0.00851
Mg1 0.00156 0.00000 -0.00359
Mg2 0.00306 0.00000 -0.00553
Ni1 -0.00166 0.00000 -0.00063
Ni2 -0.01815 0.00000 0.06837
Zn1 0.00408 0.00000 0.01702
Zn2 0.00223 0.00000 -0.00024
Cs1 -0.00089 0.00000 0.00036
Cs2 -0.00138 0.00000 0.00278
Cs3 -0.00128 0.00000 0.00569
Cs4 0.00035 0.00000 0.00151
Cs5 0.00060 0.00000 -0.00352
Cs6 -0.00171 0.00000 -0.00340

F5 moved by 0.00000 -0.01500 0.00000
F1 -0.00690 -0.00070 -0.00113
F2 0.00022 0.00126 -0.00027
F3 0.00001 -0.00143 -0.00036
F4 -0.00018 -0.00048 0.00135
F5 -0.02936 0.11160 -0.02503
F6 -0.00114 -0.03643 -0.00023
F7 0.00449 -0.00021 -0.00542
F8 0.00515 -0.00186 -0.00069
F9 0.00055 -0.00007 0.00046
F10 -0.00047 -0.00102 -0.00017
F11 -0.00036 0.00092 0.00021
F12 0.00058 -0.00001 0.00025
F13 0.00242 0.00494 -0.00035
F14 0.00071 -0.00001 0.00071
F15 -0.00083 -0.00218 0.00124
F16 0.00086 0.00259 -0.00186
F17 0.00545 -0.00419 0.01593
F18 -0.00054 -0.00004 -0.00110
Mg1 -0.00488 -0.02515 0.01312
Mg2 -0.00231 0.00071 -0.00038
Ni1 0.02861 -0.04404 0.00594
Ni2 0.00075 -0.00002 -0.00117
Zn1 0.00032 -0.00004 -0.00177
Zn2 -0.00189 -0.00038 0.00327
Cs1 0.00079 -0.00019 0.00006
Cs2 -0.00083 -0.00034 0.00108
Cs3 -0.00004 -0.00239 -0.00112
Cs4 0.00016 -0.00007 -0.00037
Cs5 -0.00036 -0.00010 -0.00054
Cs6 -0.00099 -0.00067 -0.00167

F5 moved by 0.00000 0.01500 0.00000
F1 0.00526 0.00076 0.00007
F2 -0.00022 -0.00128 0.00028
F3 -0.00001 0.00145 0.00036
F4 -0.00168 0.00048 -0.00163
F5 0.02665 -0.10667 0.02313
F6 0.00033 0.03427 0.00004
F7 -0.00267 0.00024 0.00568
F8 -0.00455 0.00215 -0.00001
F9 0.00031 0.00113 -0.00026
F10 -0.00008 0.00080 0.00088
F11 -0.00020 -0.00070 0.00049
F12 0.00029 -0.00105 -0.00005
F13 -0.00193 -0.00517 -0.00035
F14 0.00096 0.00001 0.00035
F15 0.00083 0.00219 -0.00123
F16 -0.00080 -0.00265 0.00176
F17 -0.00503 0.00427 -0.01434
F18 0.00016 0.00003 -0.00038
Mg1 0.00811 0.02391 -0.01054
Mg2 -0.00196 -0.00069 -0.00068
Ni1 -0.02709 0.04209 -0.00405
Ni2 0.00050 0.00002 -0.00051
Zn1 0.00063 0.00004 -0.00136
Zn2 0.00094 0.00036 -0.00015
Cs1 -0.00084 0.00028 -0.00013
Cs2 0.00017 0.00042 -0.00138
Cs3 0.00072 0.00236 0.00126
Cs4 -0.00021 0.00006 0.00044
Cs5 0.00080 0.00009 0.00076
Cs6 0.00062 0.00077 0.00154

F5 moved by -0.01500 0.00000 0.00000
F1 -0.01640 -0.00654 -0.00249
F2 -0.00210 -0.00043 -0.00040
F3 -0.00192 0.00031 -0.00080
F4 -0.00065 0.00036 -0.00184
F5 0.09003 -0.02562 -0.00188
F6 0.01164 0.00038 -0.00051
F7 -0.00404 0.00214 0.00789
F8 -0.00665 0.00456 -0.00004
F9 0.00108 0.00040 0.00072
F10 -0.00102 -0.00027 -0.00087
F11 -0.00083 0.00016 -0.00049
F12 0.00064 -0.00038 0.00103
F13 -0.01315 -0.00215 -0.00032
F14 0.00107 0.00019 0.00111
F15 0.00113 -0.00052 0.00171
F16 -0.00196 0.00174 0.00976
F17 0.00350 0.00555 -0.01250
F18 -0.00159 0.00016 -0.00007
Mg1 -0.01644 -0.00176 0.00340
Mg2 -0.00193 -0.00159 -0.00358
Ni1 -0.04705 0.02673 -0.00197
Ni2 0.00066 -0.00007 -0.00022
Zn1 0.00183 -0.00007 -0.00032
Zn2 0.01095 -0.00108 0.00215
Cs1 -0.00051 0.00031 0.00066
Cs2 -0.00343 -0.00120 0.00018
Cs3 -0.00208 0.00008 0.00057
Cs4 -0.00026 0.00026 -0.00065
Cs5 0.00277 0.00005 0.00065
Cs6 -0.00329 -0.00168 -0.00088

F5 moved by 0.01500 0.00000 0.00000
F1 0.01442 0.00634 0.00143
F2 0.00210 0.00044 0.00037
F3 0.00192 -0.00032 0.00077
F4 -0.00118 -0.00036 0.00158
F5 -0.09366 0.03040 0.00075
F6 -0.01256 -0.00114 0.00030
F7 0.00589 -0.00216 -0.00773
F8 0.00715 -0.00441 -0.00065
F9 -0.00021 0.00065 -0.00051
F10 0.00047 0.00005 0.00155
F11 0.00028 0.00007 0.00117
F12 0.00023 -0.00068 -0.00081
F13 0.01392 0.00194 -0.00035
F14 0.00060 -0.00019 -0.00005
F15 -0.00111 0.00053 -0.00171
F16 0.00200 -0.00173 -0.00968
F17 -0.00330 -0.00550 0.01397
F18 0.00119 -0.00016 -0.00140
Mg1 0.02030 0.00109 -0.00166
Mg2 -0.00235 0.00159 0.00251
Ni1 0.04941 -0.03019 0.00389
Ni2 0.00060 0.00007 -0.00145
Zn1 -0.00089 0.00007 -0.00278
Zn2 -0.01188 0.00109 0.00105
Cs1 0.00026 -0.00014 -0.00071
Cs2 0.00281 0.00130 -0.00053
Cs3 0.00278 -0.00009 -0.00036
Cs4 0.00021 -0.00027 0.00074
Cs5 -0.00231 -0.00005 -0.00047
Cs6 0.00291 0.00175 0.00076

F5 moved by 0.00531 0.00000 -0.01403
F1 0.00626 0.00266 0.00390
F2 0.00055 0.00020 0.00010
F3 0.00079 -0.00011 0.00041
F4 -0.00248 0.00032 -0.00169
F5 -0.03366 -0.01112 0.06355
F6 -0.00509 -0.00053 0.00662
F7 0.00761 -0.00310 -0.00278
F8 0.00255 -0.00184 0.00364
F9 0.00078 0.00023 -0.00222
F10 -0.00105 -0.00047 -0.00200
F11 -0.00077 0.00016 -0.00145
F12 0.00122 -0.00044 -0.00274
F13 0.00456 0.00075 0.00220
F14 0.00058 -0.00027 -0.00205
F15 0.00086 0.00130 -0.00153
F16 0.00754 -0.00315 -0.01345
F17 -0.01272 0.01182 -0.00832
F18 0.00040 -0.00027 -0.00226
Mg1 0.01323 0.00778 -0.02178
Mg2 -0.00412 0.00243 0.00504
Ni1 0.01452 -0.00611 -0.01757
Ni2 0.00081 0.00020 0.00260
Zn1 0.00124 0.00005 0.00063
Zn2 -0.00596 0.00044 -0.00165
Cs1 0.00008 0.00015 -0.00341
Cs2 0.00113 0.00129 -0.00257
Cs3 0.00092 -0.00115 -0.00295
Cs4 -0.00026 -0.00039 0.00356
Cs5 -0.00024 -0.00021 0.00105
Cs6 0.00072 -0.00067 -0.00289

F5 moved by -0.00531 0.00000 0.01403
F1 -0.00790 -0.00266 -0.00500
F2 -0.00055 -0.00021 -0.00008
F3 -0.00079 0.00012 -0.00039
F4 0.00062 -0.00032 0.00144
F5 0.03388 0.01412 -0.06570
F6 0.00424 -0.00025 -0.00682
F7 -0.00565 0.00302 0.00306
F8 -0.00203 0.00207 -0.00429
F9 0.00009 0.00082 0.00242
F10 0.00048 0.00023 0.00268
F11 0.00022 0.00007 0.00213
F12 -0.00036 -0.00061 0.00295
F13 -0.00408 -0.00101 -0.00286
F14 0.00110 0.00027 0.00311
F15 -0.00085 -0.00131 0.00152
F16 -0.00777 0.00320 0.01382
F17 0.01337 -0.01203 0.00988
F18 -0.00081 0.00027 0.00077
Mg1 -0.01028 -0.00979 0.02461
Mg2 -0.00014 -0.00247 -0.00611
Ni1 -0.01572 0.00607 0.01933
Ni2 0.00045 -0.00020 -0.00425
Zn1 -0.00030 -0.00004 -0.00377
Zn2 0.00501 -0.00045 0.00471
Cs1 -0.00007 -0.00014 0.00333
Cs2 -0.00168 -0.00113 0.00213
Cs3 -0.00029 0.00103 0.00294
Cs4 0.00020 0.00040 -0.00349
Cs5 0.00070 0.00021 -0.00080
Cs6 -0.00109 0.00073 0.00276

F8 moved by 0.00000 -0.01500 0.00000
F1 -0.00903 -0.00074 -0.00341
F2 -0.00064 -0.00174 0.00094
F3 -0.00029 0.00484 0.00117
F4 -0.00165 0.00003 -0.00046
F5 0.00405 -0.00152 -0.00049
F6 0.00163 0.00453 -0.00028
F7 0.00832 -0.00371 0.01381
F8 -0.02338 0.10381 -0.02556
F9 0.00039 0.00134 0.00003
F10 -0.00028 0.00041 0.00083
F11 -0.00020 -0.00047 0.00094
F12 0.00027 -0.00144 -0.00034
F13 0.00158 -0.03203 -0.00255
F14 0.00097 0.00006 0.00124
F15 0.00015 0.00119 -0.00013
F16 -0.00011 -0.00135 -0.00024
F17 0.00344 -0.00025 -0.00471
F18 0.00051 -0.00055 0.00096
Mg1 0.00122 -0.00040 0.00238
Mg2 -0.00230 -0.00002 -0.00104
Ni1 0.02881 -0.04323 0.00557
Ni2 0.00087 -0.00005 -0.00151
Zn1 0.00057 0.00024 -0.00224
Zn2 -0.01268 -0.02474 0.01785
Cs1 0.00048 -0.00001 0.00034
Cs2 -0.00111 -0.00061 -0.00146
Cs3 0.00001 -0.00005 -0.00062
Cs4 0.00008 -0.00001 -0.00068
Cs5 -0.00048 -0.00269 -0.00199
Cs6 -0.00121 -0.00082 0.00167

F8 moved by 0.00000 0.01500 0.00000
F1 0.00737 0.00069 0.00235
F2 0.00064 0.00170 -0.00093
F3 0.00025 -0.00477 -0.00108
F4 -0.00022 -0.00002 0.00020
F5 -0.00495 0.00249 0.00028
F6 -0.00243 -0.00558 0.00007
F7 -0.00654 0.00364 -0.01365
F8 0.02570 -0.10735 0.02659
F9 0.00048 -0.00028 0.00017
F10 -0.00028 -0.00062 -0.00012
F11 -0.00035 0.00068 -0.00024
F12 0.00059 0.00038 0.00054
F13 -0.00110 0.03277 0.00187
F14 0.00070 -0.00005 -0.00015
F15 -0.00015 -0.00117 0.00012
F16 0.00011 0.00133 0.00024
F17 -0.00303 0.00022 0.00619
F18 -0.00089 0.00055 -0.00241
Mg1 0.00304 0.00042 -0.00129
Mg2 -0.00197 0.00002 -0.00004
Ni1 -0.03285 0.04526 -0.00417
Ni2 0.00039 0.00005 -0.00017
Zn1 0.00039 -0.00026 -0.00091
Zn2 0.01288 0.02593 -0.01630
Cs1 -0.00035 -0.00007 -0.00040
Cs2 0.00033 0.00053 0.00115
Cs3 0.00071 0.00006 0.00085
Cs4 -0.00013 0.00001 0.00074
Cs5 0.00096 0.00272 0.00232
Cs6 0.00069 0.00073 -0.00180

F8 moved by -0.01500 0.00000 0.00000
F1 -0.01622 -0.00531 -0.00425
F2 0.00110 0.00011 0.00109
F3 -0.00254 0.00479 0.01078
F4 -0.00254 0.00016 0.00037
F5 -0.00731 0.00539 -0.00027
F6 -0.01409 -0.00273 -0.00063
F7 0.00821 0.00483 -0.01112
F8 0.08805 -0.02626 -0.00227
F9 -0.00012 0.00061 -0.00063
F10 -0.00023 -0.00011 0.00154
F11 0.00031 0.00004 0.00116
F12 -0.00031 -0.00072 -0.00099
F13 0.01377 -0.00155 -0.00323
F14 0.00143 0.00021 0.00168
F15 -0.00229 -0.00024 -0.00042
F16 -0.00217 0.00021 -0.00075
F17 -0.00465 0.00230 0.00873
F18 0.00029 0.00035 -0.00227
Mg1 0.01278 -0.00106 0.00094
Mg2 -0.00080 -0.00008 0.00041
Ni1 -0.04806 0.02721 -0.00110
Ni2 0.00071 -0.00009 -0.00039
Zn1 0.00099 -0.00200 -0.00523
Zn2 -0.01870 -0.00369 0.00659
Cs1 -0.00053 0.00085 0.00064
Cs2 -0.00332 -0.00139 -0.00071
Cs3 0.00285 0.00002 0.00074
Cs4 -0.00025 0.00026 -0.00104
Cs5 -0.00247 -0.00029 -0.00019
Cs6 -0.00388 -0.00179 0.00082

F8 moved by 0.01500 0.00000 0.00000
F1 0.01483 0.00548 0.00320
F2 -0.00113 -0.00014 -0.00107
F3 0.00251 -0.00481 -0.01087
F4 0.00070 -0.00016 -0.00064
F5 0.00648 -0.00426 0.00005
F6 0.01300 0.00166 0.00039
F7 -0.00617 -0.00487 0.01137
F8 -0.08488 0.02283 0.00253
F9 0.00098 0.00045 0.00085
F10 -0.00032 -0.00011 -0.00086
F11 -0.00086 0.00019 -0.00047
F12 0.00118 -0.00033 0.00121
F13 -0.01316 0.00109 0.00254
F14 0.00023 -0.00021 -0.00060
F15 0.00229 0.00023 0.00045
F16 0.00217 -0.00020 0.00078
F17 0.00503 -0.00227 -0.00714
F18 -0.00070 -0.00035 0.00079
Mg1 -0.00853 0.00105 0.00007
Mg2 -0.00346 0.00008 -0.00151
Ni1 0.04345 -0.02390 0.00248
Ni2 0.00054 0.00009 -0.00128
Zn1 -0.00002 0.00201 0.00210
Zn2 0.01809 0.00443 -0.00417
Cs1 0.00086 -0.00102 -0.00073
Cs2 0.00256 0.00133 0.00039
Cs3 -0.00215 -0.00002 -0.00047
Cs4 0.00021 -0.00026 0.00109
Cs5 0.00293 0.00031 0.00044
Cs6 0.00333 0.00168 -0.00091

F8 moved by 0.00531 0.00000 -0.01403
F1 0.00903 0.00242 0.00636
F2 0.00055 0.00040 -0.00085
F3 0.00774 -0.00767 -0.01547
F4 -0.00002 -0.00027 -0.00151
F5 0.00231 -0.00152 0.00400
F6 0.00441 0.00026 0.00260
F7 -0.01534 0.01052 -0.00825
F8 -0.03317 -0.01655 0.06317
F9 -0.00014 0.00063 -0.00171
F10 0.00084 0.00033 -0.00297
F11 0.00028 -0.00041 -0.00234
F12 -0.00043 -0.00094 -0.00226
F13 -0.00721 0.00234 0.00890
F14 0.00029 -0.00029 -0.00244
F15 0.00065 0.00008 0.00014
F16 0.00097 0.00000 0.00045
F17 0.00648 -0.00310 -0.00231
F18 -0.00162 0.00039 -0.00245
Mg1 -0.00344 0.00051 -0.00263
Mg2 -0.00147 0.00005 0.00163
Ni1 0.01082 -0.00278 -0.01780
Ni2 0.00060 0.00023 0.00289
Zn1 -0.00180 0.00305 0.00508
Zn2 0.01682 0.01429 -0.02433
Cs1 0.00064 -0.00067 -0.00340
Cs2 -0.00003 -0.00152 -0.00361
Cs3 -0.00024 -0.00017 0.00108
Cs4 -0.00021 -0.00037 0.00380
Cs5 0.00083 -0.00104 -0.00277
Cs6 0.00185 0.00182 -0.00298

F8 moved by -0.00531 0.00000 0.01403
F1 -0.01066 -0.00241 -0.00736
F2 -0.00057 -0.00046 0.00092
F3 -0.00753 0.00753 0.01509
F4 -0.00181 0.00027 0.00127
F5 -0.00315 0.00255 -0.00426
F6 -0.00520 -0.00128 -0.00284
F7 0.01687 -0.01033 0.00841
F8 0.03260 0.01486 -0.06213
F9 0.00101 0.00042 0.00193
F10 -0.00138 -0.00056 0.00366
F11 -0.00083 0.00063 0.00305
F12 0.00130 -0.00010 0.00249
F13 0.00772 -0.00275 -0.00956
F14 0.00136 0.00029 0.00351
F15 -0.00065 -0.00008 -0.00015
F16 -0.00098 0.00000 -0.00047
F17 -0.00620 0.00317 0.00377
F18 0.00124 -0.00039 0.00096
Mg1 0.00770 -0.00050 0.00377
Mg2 -0.00280 -0.00005 -0.00270
Ni1 -0.01209 0.00280 0.01941
Ni2 0.00064 -0.00023 -0.00458
Zn1 0.00275 -0.00299 -0.00822
Zn2 -0.01636 -0.01215 0.02578
Cs1 -0.00054 0.00064 0.00334
Cs2 -0.00076 0.00145 0.00326
Cs3 0.00094 0.00017 -0.00088
Cs4 0.00017 0.00036 -0.00373
Cs5 -0.00030 0.00115 0.00323
Cs6 -0.00250 -0.00203 0.00300

F15 moved by 0.00000 -0.01500 0.00000
F1 0.00342 -0.00216 0.00609
F2 -0.00051 -0.00174 -0.00015
F3 -0.00031 0.00147 0.00022
F4 -0.00100 0.00000 0.00002
F5 -0.00094 -0.00166 0.00107
F6 -0.00220 0.00207 0.00268
F7 0.00084 0.00000 0.00029
F8 0.00003 0.00129 -0.00035
F9 -0.00127 0.00317 0.00280
F10 -0.00050 0.00107 0.00033
F11 -0.00047 -0.00123 0.00026
F12 -0.00011 -0.00271 0.00133
F13 0.00007 -0.00145 -0.00042
F14 0.00510 -0.00214 0.00719
F15 0.02665 0.09102 -0.04067
F16 0.00064 -0.02489 -0.00329
F17 -0.00819 -0.00331 0.00325
F18 -0.00868 -0.00328 0.00180
Mg1 -0.00301 -0.02368 0.01275
Mg2 -0.00821 -0.02625 0.01389
Ni1 0.00109 0.00032 -0.00161
Ni2 0.00233 0.00029 -0.00329
Zn1 -0.00089 0.00003 -0.00290
Zn2 -0.00184 0.00003 0.00023
Cs1 -0.00116 -0.00228 -0.00102
Cs2 -0.00026 0.00000 -0.00077
Cs3 0.00043 0.00001 -0.00052
Cs4 -0.00116 -0.00220 -0.00087
Cs5 0.00028 -0.00089 0.00093
Cs6 -0.00014 -0.00095 0.00073

F15 moved by -0.01500 0.00000 0.00000
F1 -0.00094 0.00170 -0.00418
F2 -0.00091 -0.00033 -0.00133
F3 -0.00058 0.00014 -0.00087
F4 -0.00124 0.00001 0.00021
F5 0.00068 -0.00030 0.00123
F6 -0.00243 -0.00136 0.00729
F7 0.00060 0.00001 0.00047
F8 -0.00202 0.00026 -0.00052
F9 -0.00153 -0.00031 0.00757
F10 -0.00257 0.00004 0.00018
F11 -0.00245 0.00022 0.00057
F12 0.00157 -0.00136 0.00145
F13 -0.00189 -0.00001 -0.00014
F14 0.00067 0.00170 -0.00315
F15 0.05433 0.02662 -0.01924
F16 0.00418 -0.00064 -0.00021
F17 -0.01012 -0.00655 0.00403
F18 -0.01070 -0.00673 0.00264
Mg1 -0.01440 -0.00595 0.00513
Mg2 -0.01860 -0.00614 0.00422
Ni1 0.00273 0.00087 -0.00233
Ni2 0.00396 0.00087 -0.00405
Zn1 0.00277 -0.00007 -0.00011
Zn2 0.00178 -0.00007 0.00303
Cs1 -0.00233 -0.00094 -0.00052
Cs2 -0.00047 -0.00001 -0.00110
Cs3 0.00023 -0.00001 -0.00086
Cs4 -0.00235 -0.00090 -0.00041
Cs5 0.00113 -0.00033 0.00062
Cs6 0.00090 -0.00044 0.00039

F15 moved by 0.00531 0.00000 -0.01403
F1 -0.00620 0.00317 -0.00609
F2 -0.00069 0.00030 -0.00372
F3 -0.00039 -0.00058 -0.00291
F4 -0.00021 0.00013 -0.00289
F5 0.00077 0.00199 -0.00150
F6 0.00950 0.00150 -0.01311
F7 0.00164 0.00013 -0.00262
F8 0.00068 -0.00006 -0.00028
F9 0.01009 0.00248 -0.01253
F10 0.00013 -0.00028 0.00038
F11 -0.00021 0.00029 0.00044
F12 0.00163 0.00092 -0.00129
F13 0.00032 0.00008 -0.00022
F14 -0.00450 0.00313 -0.00502
F15 -0.03726 -0.04745 0.08635
F16 -0.00168 0.00330 0.00588
F17 0.00705 0.00401 0.00278
F18 0.00666 0.00399 0.00124
Mg1 0.01169 0.01475 -0.02514
Mg2 0.00685 0.01272 -0.02487
Ni1 -0.00532 -0.00221 0.00270
Ni2 -0.00403 -0.00217 0.00107
Zn1 0.00269 0.00006 0.00264
Zn2 0.00173 0.00007 0.00576
Cs1 0.00051 -0.00070 -0.00338
Cs2 -0.00075 0.00006 0.00345
Cs3 -0.00004 0.00005 0.00370
Cs4 0.00055 -0.00060 -0.00315
Cs5 -0.00041 0.00048 -0.00373
Cs6 -0.00082 0.00046 -0.00395

F17 moved by -0.01202 -0.00897 0.00000
F1 -0.00430 0.00043 -0.00223
F2 -0.00017 -0.00011 0.00070
F3 -0.00018 0.00008 0.00053
F4 -0.00111 -0.00014 -0.00071
F5 0.00565 0.00212 -0.00127
F6 -0.00099 -0.00729 -0.01930
F7 0.00202 0.00145 0.00375
F8 -0.00228 0.00258 0.00213
F9 -0.00078 0.00078 0.00035
F10 0.00032 0.00012 -0.00040
F11 -0.00009 -0.00077 -0.00104
F12 -0.00059 -0.00083 0.00007
F13 -0.00494 -0.00284 0.00503
F14 0.00178 -0.00028 0.00148
F15 -0.01249 -0.00885 0.00381
F16 -0.00434 0.00479 0.00165
F17 0.07176 0.02935 0.00817
F18 -0.00215 -0.00031 -0.00079
Mg1 -0.02652 -0.00734 -0.00583
Mg2 0.00041 0.00170 -0.00381
Ni1 -0.01894 -0.00934 0.00970
Ni2 0.00148 0.00034 -0.00015
Zn1 -0.00056 0.00034 -0.00134
Zn2 0.00281 -0.00070 -0.00087
Cs1 0.00206 0.00068 0.00078
Cs2 -0.00105 0.00045 -0.00070
Cs3 0.00036 -0.00033 0.00105
Cs4 -0.00171 -0.00073 -0.00071
Cs5 -0.00133 -0.00069 0.00006
Cs6 -0.00401 -0.00467 -0.00004

F17 moved by 0.01202 0.00897 0.00000
F1 0.00262 -0.00042 0.00113
F2 0.00016 0.00011 -0.00070
F3 0.00017 -0.00007 -0.00052
F4 -0.00074 0.00014 0.00047
F5 -0.00640 -0.00122 0.00126
F6 0.00018 0.00618 0.01875
F7 -0.00022 -0.00148 -0.00347
F8 0.00275 -0.00232 -0.00282
F9 0.00164 0.00026 -0.00011
F10 -0.00089 -0.00034 0.00109
F11 -0.00047 0.00100 0.00176
F12 0.00146 -0.00022 0.00016
F13 0.00554 0.00262 -0.00587
F14 -0.00010 0.00027 -0.00040
F15 0.01214 0.00861 -0.00372
F16 0.00440 -0.00479 -0.00167
F17 -0.06852 -0.02926 -0.00531
F18 0.00175 0.00030 -0.00069
Mg1 0.02790 0.00754 0.00569
Mg2 -0.00469 -0.00164 0.00271
Ni1 0.01767 0.00927 -0.00809
Ni2 -0.00022 -0.00034 -0.00155
Zn1 0.00152 -0.00034 -0.00181
Zn2 -0.00372 0.00073 0.00401
Cs1 -0.00203 -0.00067 -0.00083
Cs2 0.00034 -0.00045 0.00045
Cs3 0.00035 0.00033 -0.00084
Cs4 0.00165 0.00073 0.00080
Cs5 0.00208 0.00067 0.00024
Cs6 0.00361 0.00483 -0.00015

F17 moved by 0.00531 0.00000 -0.01403
F1 -0.00016 0.00000 0.00121
F2 0.00044 0.00069 -0.00316
F3 0.00044 -0.00069 -0.00316
F4 -0.00171 0.00000 -0.00251
F5 -0.01414 0.01290 -0.00935
F6 -0.01414 -0.01290 -0.00935
F7 0.00492 0.00000 -0.00903
F8 0.00948 -0.00619 -0.00236
F9 0.00154 0.00073 -0.00122
F10 -0.00187 0.00121 -0.00144
F11 -0.00187 -0.00121 -0.00144
F12 0.00154 -0.00073 -0.00122
F13 0.00948 0.00619 -0.00236
F14 0.00053 0.00000 -0.00136
F15 0.00680 0.00534 0.00195
F16 0.00680 -0.00534 0.00195
F17 -0.02389 0.00000 0.12802
F18 0.00061 0.00000 0.00008
Mg1 0.00111 0.00000 -0.02077
Mg2 -0.00481 0.00000 0.00117
Ni1 0.01792 0.00000 -0.07424
Ni2 0.00160 0.00000 0.00067
Zn1 0.00118 0.00000 0.00318
Zn2 -0.00609 0.00000 0.00678
Cs1 -0.00011 0.00000 -0.00156
Cs2 -0.00085 0.00000 0.00353
Cs3 0.00188 0.00000 0.00364
Cs4 0.00056 0.00000 0.00112
Cs5 0.00118 0.00000 -0.00281
Cs6 0.00163 0.00000 -0.00597

F17 moved by -0.00531 0.00000 0.01403
F1 -0.00146 0.00000 -0.00223
F2 -0.00042 -0.00067 0.00318
F3 -0.00042 0.00067 0.00318
F4 -0.00014 0.00000 0.00225
F5 0.01302 -0.01168 0.00917
F6 0.01302 0.01168 0.00917
F7 -0.00305 0.00000 0.00925
F8 -0.00878 0.00629 0.00168
F9 -0.00069 0.00031 0.00142
F10 0.00134 -0.00145 0.00211
F11 0.00134 0.00145 0.00211
F12 -0.00069 -0.00031 0.00142
F13 -0.00878 -0.00629 0.00168
F14 0.00113 0.00000 0.00239
F15 -0.00681 -0.00536 -0.00203
F16 -0.00681 0.00536 -0.00203
F17 0.02242 0.00000 -0.11868
F18 -0.00100 0.00000 -0.00158
Mg1 0.00314 0.00000 0.02196
Mg2 0.00056 0.00000 -0.00219
Ni1 -0.01691 0.00000 0.06758
Ni2 -0.00035 0.00000 -0.00231
Zn1 -0.00024 0.00000 -0.00630
Zn2 0.00506 0.00000 -0.00369
Cs1 0.00013 0.00000 0.00148
Cs2 0.00016 0.00000 -0.00379
Cs3 -0.00116 0.00000 -0.00341
Cs4 -0.00078 0.00000 -0.00064
Cs5 -0.00072 0.00000 0.00305
Cs6 -0.00207 0.00000 0.00579

Mg1 moved by -0.01202 -0.00897 0.00000
F1 -0.02405 -0.00627 -0.00892
F2 0.00126 -0.00129 0.00261
F3 0.00134 0.00131 0.00250
F4 -0.00188 0.00029 -0.00002
F5 -0.01542 -0.01849 0.00876
F6 -0.01434 -0.00989 -0.00081
F7 0.00417 -0.00066 -0.00309
F8 0.00817 -0.00086 -0.00178
F9 0.00154 0.00109 -0.00274
F10 0.00075 -0.00025 0.00131
F11 0.00085 0.00022 0.00129
F12 -0.00036 -0.00025 -0.00032
F13 0.00943 0.00038 -0.00195
F14 -0.00025 0.00122 -0.00004
F15 -0.01707 -0.02039 0.01116
F16 -0.00964 -0.01042 -0.00446
F17 -0.02557 -0.00752 -0.00986
F18 0.00234 0.00168 -0.00209
Mg1 0.14515 0.08264 -0.00994
Mg2 -0.00223 -0.01179 0.00467
Ni1 -0.03639 0.01172 0.02518
Ni2 -0.00115 -0.00062 0.00026
Zn1 0.00107 0.00004 -0.00382
Zn2 -0.01650 0.00013 -0.00514
Cs1 0.00015 -0.01013 -0.00408
Cs2 -0.00190 -0.00139 0.00238
Cs3 0.00316 0.00145 0.00073
Cs4 0.00249 0.00225 -0.00248
Cs5 -0.01145 0.00203 0.00414
Cs6 -0.00350 -0.00624 -0.00341

Mg1 moved by 0.01202 0.00897 0.00000
F1 0.02038 0.00645 0.00628
F2 -0.00126 0.00130 -0.00260
F3 -0.00134 -0.00133 -0.00250
F4 0.00003 -0.00029 -0.00025
F5 0.01574 0.02128 -0.01082
F6 0.01340 0.00908 0.00080
F7 -0.00233 0.00066 0.00339
F8 -0.00764 0.00108 0.00113
F9 -0.00070 -0.00003 0.00296
F10 -0.00128 0.00003 -0.00065
F11 -0.00138 -0.00001 -0.00063
F12 0.00120 -0.00080 0.00055
F13 -0.00891 -0.00060 0.00130
F14 0.00193 -0.00122 0.00111
F15 0.01660 0.01846 -0.00953
F16 0.00957 0.01045 0.00449
F17 0.02887 0.00737 0.01252
F18 -0.00276 -0.00166 0.00059
Mg1 -0.14257 -0.08245 0.01177
Mg2 -0.00198 0.01173 -0.00576
Ni1 0.03553 -0.01198 -0.02388
Ni2 0.00241 0.00061 -0.00191
Zn1 -0.00013 -0.00004 0.00069
Zn2 0.01557 -0.00013 0.00823
Cs1 -0.00010 0.00995 0.00397
Cs2 0.00120 0.00140 -0.00263
Cs3 -0.00245 -0.00145 -0.00044
Cs4 -0.00256 -0.00225 0.00247
Cs5 0.01187 -0.00199 -0.00388
Cs6 0.00305 0.00638 0.00324

Mg1 moved by 0.00531 0.00000 -0.01403
F1 -0.00297 0.00000 -0.01723
F2 0.00033 -0.00109 0.00352
F3 0.00033 0.00109 0.00352
F4 0.00004 0.00000 0.00414
F5 0.00911 0.01484 -0.02526
F6 0.00911 -0.01484 -0.02526
F7 -0.00342 0.00000 0.00543
F8 -0.00312 0.00215 -0.00270
F9 -0.00249 0.00033 0.00534
F10 0.00016 -0.00051 0.00242
F11 0.00016 0.00051 0.00242
F12 -0.00249 -0.00033 0.00534
F13 -0.00312 -0.00215 -0.00270
F14 0.00425 0.00000 0.00629
F15 0.00994 0.01343 -0.02397
F16 0.00994 -0.01343 -0.02397
F17 0.00536 0.00000 -0.01834
F18 -0.00513 0.00000 0.00011
Mg1 -0.07498 0.00000 0.14969
Mg2 0.00403 0.00000 -0.01410
Ni1 0.04297 0.00000 -0.00148
Ni2 0.00367 0.00000 -0.00637
Zn1 -0.00231 0.00000 -0.00774
Zn2 -0.00083 0.00000 -0.00265
Cs1 -0.00419 0.00000 0.00740
Cs2 0.00261 0.00000 -0.00580
Cs3 -0.00118 0.00000 -0.01192
Cs4 -0.00443 0.00000 -0.01394
Cs5 0.01078 0.00000 0.00006
Cs6 -0.00212 0.00000 0.00774

Mg1 moved by -0.00531 0.00000 0.01403
F1 0.00123 0.00000 0.01619
F2 -0.00033 0.00110 -0.00357
F3 -0.00033 -0.00110 -0.00357
F4 -0.00187 0.00000 -0.00442
F5 -0.00867 -0.01190 0.02330
F6 -0.00867 0.01190 0.02330
F7 0.00524 0.00000 -0.00518
F8 0.00362 -0.00192 0.00202
F9 0.00335 0.00074 -0.00511
F10 -0.00069 0.00031 -0.00173
F11 -0.00069 -0.00031 -0.00173
F12 0.00335 -0.00074 -0.00511
F13 0.00362 0.00192 0.00202
F14 -0.00260 0.00000 -0.00522
F15 -0.01051 -0.01544 0.02531
F16 -0.01051 0.01544 0.02531
F17 -0.00526 0.00000 0.01961
F18 0.00473 0.00000 -0.00156
Mg1 0.07758 0.00000 -0.14775
Mg2 -0.00826 0.00000 0.01296
Ni1 -0.04361 0.00000 0.00321
Ni2 -0.00243 0.00000 0.00468
Zn1 0.00327 0.00000 0.00463
Zn2 -0.00003 0.00000 0.00587
Cs1 0.00429 0.00000 -0.00737
Cs2 -0.00330 0.00000 0.00556
Cs3 0.00186 0.00000 0.01206
Cs4 0.00444 0.00000 0.01412
Cs5 -0.01041 0.00000 0.00011
Cs6 0.00159 0.00000 -0.00799

Ni1 moved by -0.01202 -0.00897 0.00000
F1 0.01101 -0.00246 0.00243
F2 0.00301 0.00279 -0.00468
F3 0.00200 -0.00178 -0.00213
F4 0.00038 0.00033 0.00124
F5 -0.02206 -0.00291 0.00074
F6 -0.05954 -0.05159 -0.00458
F7 -0.01650 -0.00900 0.01049
F8 -0.02110 -0.00171 -0.00039
F9 0.00050 0.00042 0.00016
F10 -0.00025 0.00005 0.00047
F11 -0.00015 -0.00011 0.00022
F12 0.00041 -0.00044 0.00039
F13 -0.04849 -0.04842 -0.00808
F14 0.00023 0.00005 -0.00072
F15 0.00321 0.00156 -0.00421
F16 0.00215 -0.00118 -0.00179
F17 -0.01810 -0.00930 0.00871
F18 0.00066 0.00034 0.00042
Mg1 -0.03403 0.01200 0.02422
Mg2 -0.00391 -0.00062 0.00140
Ni1 0.23865 0.11651 -0.03776
Ni2 0.00134 0.00005 -0.00232
Zn1 -0.00156 -0.00066 0.00086
Zn2 -0.03651 0.01254 0.02477
Cs1 -0.00911 -0.00301 -0.00033
Cs2 0.00661 -0.00833 0.00033
Cs3 -0.00269 0.00174 -0.00690
Cs4 -0.00056 0.00013 0.00309
Cs5 -0.00250 0.00168 -0.00671
Cs6 0.00693 -0.00864 0.00065

Ni1 moved by 0.01202 0.00897 0.00000
F1 -0.01266 0.00246 -0.00350
F2 -0.00302 -0.00281 0.00471
F3 -0.00198 0.00178 0.00213
F4 -0.00222 -0.00033 -0.00152
F5 0.02120 0.00405 -0.00098
F6 0.05189 0.04475 0.00390
F7 0.01827 0.00896 -0.01031
F8 0.02163 0.00181 -0.00026
F9 0.00036 0.00064 0.00006
F10 -0.00028 -0.00028 0.00021
F11 -0.00039 0.00034 0.00045
F12 0.00044 -0.00061 -0.00017
F13 0.05552 0.05400 0.00802
F14 0.00143 -0.00005 0.00178
F15 -0.00319 -0.00155 0.00418
F16 -0.00217 0.00119 0.00179
F17 0.01854 0.00933 -0.00717
F18 -0.00105 -0.00034 -0.00189
Mg1 0.03789 -0.01170 -0.02273
Mg2 -0.00034 0.00061 -0.00248
Ni1 -0.23952 -0.11644 0.03927
Ni2 -0.00009 -0.00005 0.00065
Zn1 0.00252 0.00067 -0.00399
Zn2 0.03592 -0.01286 -0.02203
Cs1 0.00916 0.00301 0.00028
Cs2 -0.00731 0.00835 -0.00060
Cs3 0.00340 -0.00171 0.00712
Cs4 0.00051 -0.00013 -0.00303
Cs5 0.00296 -0.00171 0.00695
Cs6 -0.00739 0.00863 -0.00083

Ni1 moved by 0.00531 0.00000 -0.01403
F1 -0.00718 0.00000 -0.00537
F2 -0.00385 -0.00385 0.00301
F3 -0.00385 0.00385 0.00301
F4 -0.00059 0.00000 0.00107
F5 0.01390 -0.00463 -0.01891
F6 0.01390 0.00463 -0.01891
F7 0.01593 0.00000 -0.07989
F8 0.01480 -0.00628 -0.01772
F9 0.00100 0.00088 0.00368
F10 0.00011 -0.00082 0.00422
F11 0.00011 0.00082 0.00422
F12 0.00100 -0.00088 0.00368
F13 0.01480 0.00628 -0.01772
F14 0.00086 0.00000 0.00465
F15 -0.00416 -0.00289 0.00208
F16 -0.00416 0.00289 0.00208
F17 0.01751 0.00000 -0.06553
F18 0.00025 0.00000 0.00056
Mg1 0.04632 0.00000 -0.00138
Mg2 -0.00008 0.00000 -0.00644
Ni1 -0.15119 0.00000 0.22721
Ni2 -0.00142 0.00000 -0.00477
Zn1 0.00267 0.00000 -0.00851
Zn2 0.04428 0.00000 0.00146
Cs1 0.00443 0.00000 0.00314
Cs2 -0.00372 0.00000 -0.00226
Cs3 -0.00521 0.00000 -0.00196
Cs4 0.00307 0.00000 -0.01041
Cs5 -0.00566 0.00000 -0.00197
Cs6 -0.00387 0.00000 -0.00235

Ni1 moved by -0.00531 0.00000 0.01403
F1 0.00552 0.00000 0.00431
F2 0.00383 0.00383 -0.00301
F3 0.00383 -0.00383 -0.00301
F4 -0.00125 0.00000 -0.00136
F5 -0.01476 0.00573 0.01861
F6 -0.01476 -0.00573 0.01861
F7 -0.01185 0.00000 0.07149
F8 -0.01426 0.00644 0.01714
F9 -0.00013 0.00018 -0.00346
F10 -0.00066 0.00060 -0.00355
F11 -0.00066 -0.00060 -0.00355
F12 -0.00013 -0.00018 -0.00346
F13 -0.01426 -0.00644 0.01714
F14 0.00080 0.00000 -0.00359
F15 0.00418 0.00291 -0.00208
F16 0.00418 -0.00291 -0.00208
F17 -0.01951 0.00000 0.07546
F18 -0.00064 0.00000 -0.00202
Mg1 -0.04273 0.00000 0.00238
Mg2 -0.00418 0.00000 0.00536
Ni1 0.15015 0.00000 -0.22545
Ni2 0.00267 0.00000 0.00310
Zn1 -0.00170 0.00000 0.00539
Zn2 -0.04462 0.00000 0.00182
Cs1 -0.00438 0.00000 -0.00319
Cs2 0.00300 0.00000 0.00205
Cs3 0.00589 0.00000 0.00223
Cs4 -0.00312 0.00000 0.01046
Cs5 0.00615 0.00000 0.00215
Cs6 0.00343 0.00000 0.00210

Zn1 moved by -0.01202 -0.00897 0.00000
F1 -0.00269 0.00118 -0.00189
F2 -0.01236 -0.01722 0.01173
F3 -0.00483 -0.00816 -0.00560
F4 -0.02508 -0.00561 -0.01224
F5 0.00062 0.00038 0.00097
F6 0.00070 -0.00043 0.00094
F7 0.00391 0.00165 -0.00105
F8 -0.00054 0.00033 -0.00065
F9 0.01022 0.00144 -0.00115
F10 -0.01684 -0.02451 0.01540
F11 -0.01260 -0.00473 0.00150
F12 0.00893 -0.00187 -0.00107
F13 0.00187 -0.00003 -0.00361
F14 -0.02407 -0.00389 -0.01185
F15 0.00178 -0.00107 0.00262
F16 0.00187 0.00111 0.00257
F17 -0.00085 0.00034 0.00095
F18 0.00307 -0.00071 -0.00426
Mg1 0.00272 0.00004 -0.00163
Mg2 -0.01816 0.00013 -0.00697
Ni1 -0.00266 -0.00067 0.00194
Ni2 -0.03540 0.01254 0.02333
Zn1 0.13149 0.07705 -0.01581
Zn2 -0.00167 -0.01575 0.00834
Cs1 0.00261 0.00222 -0.00250
Cs2 -0.01154 0.00197 0.00357
Cs3 -0.00250 -0.00586 -0.00345
Cs4 0.00040 -0.00984 -0.00351
Cs5 -0.00154 -0.00162 0.00304
Cs6 0.00311 0.00162 0.00035

Zn1 moved by 0.01202 0.00897 0.00000
F1 0.00107 -0.00117 0.00087
F2 0.01214 0.01547 -0.01004
F3 0.00461 0.00824 0.00575
F4 0.02585 0.00536 0.01319
F5 -0.00148 0.00068 -0.00120
F6 -0.00156 -0.00063 -0.00118
F7 -0.00212 -0.00163 0.00130
F8 0.00105 -0.00011 -0.00001
F9 -0.00938 -0.00039 0.00139
F10 0.01752 0.02629 -0.01693
F11 0.01203 0.00512 -0.00069
F12 -0.00806 0.00083 0.00132
F13 -0.00134 -0.00019 0.00294
F14 0.02380 0.00424 0.01121
F15 -0.00178 0.00108 -0.00260
F16 -0.00187 -0.00111 -0.00256
F17 0.00123 -0.00034 0.00052
F18 -0.00346 0.00072 0.00281
Mg1 0.00152 -0.00004 0.00270
Mg2 0.01391 -0.00013 0.00585
Ni1 0.00143 0.00066 -0.00025
Ni2 0.03703 -0.01285 -0.02541
Zn1 -0.13234 -0.07723 0.01378
Zn2 0.00077 0.01564 -0.00526
Cs1 -0.00260 -0.00222 0.00239
Cs2 0.01082 -0.00193 -0.00376
Cs3 0.00320 0.00597 0.00372
Cs4 -0.00043 0.00969 0.00354
Cs5 0.00199 0.00164 -0.00285
Cs6 -0.00358 -0.00163 -0.00051

Zn1 moved by 0.00531 0.00000 -0.01403
F1 0.00343 0.00000 0.00641
F2 0.00871 0.01668 -0.02154
F3 0.00871 -0.01668 -0.02154
F4 0.00513 0.00000 -0.01506
F5 0.00024 0.00039 0.00206
F6 0.00024 -0.00039 0.00206
F7 -0.00568 0.00000 0.00051
F8 -0.00334 -0.00056 0.00581
F9 -0.00312 -0.00157 -0.00233
F10 0.01200 0.02151 -0.02746
F11 0.01200 -0.02151 -0.02746
F12 -0.00312 0.00157 -0.00233
F13 -0.00334 0.00056 0.00581
F14 -0.00653 0.00000 -0.01567
F15 0.00055 -0.00077 0.00355
F16 0.00055 0.00077 0.00355
F17 0.00093 0.00000 0.00548
F18 -0.00450 0.00000 0.00498
Mg1 -0.00078 0.00000 -0.00568
Mg2 -0.00279 0.00000 -0.00487
Ni1 0.00310 0.00000 -0.00553
Ni2 0.04426 0.00000 -0.00137
Zn1 -0.07610 0.00000 0.14323
Zn2 0.00800 0.00000 -0.01758
Cs1 -0.00440 0.00000 -0.01315
Cs2 0.00960 0.00000 0.00047
Cs3 -0.00161 0.00000 0.00856
Cs4 -0.00401 0.00000 0.00845
Cs5 0.00360 0.00000 -0.00644
Cs6 -0.00178 0.00000 -0.01290

Zn1 moved by -0.00531 0.00000 0.01403
F1 -0.00507 0.00000 -0.00744
F2 -0.00922 -0.01891 0.02282
F3 -0.00922 0.01891 0.02282
F4 -0.00709 0.00000 0.01467
F5 -0.00110 0.00067 -0.00227
F6 -0.00110 -0.00067 -0.00227
F7 0.00752 0.00000 -0.00022
F8 0.00388 0.00076 -0.00648
F9 0.00394 0.00263 0.00255
F10 -0.01113 -0.01950 0.02646
F11 -0.01113 0.01950 0.02646
F12 0.00394 -0.00263 0.00255
F13 0.00388 -0.00076 -0.00648
F14 0.00789 0.00000 0.01679
F15 -0.00056 0.00077 -0.00359
F16 -0.00056 -0.00077 -0.00359
F17 -0.00053 0.00000 -0.00401
F18 0.00408 0.00000 -0.00646
Mg1 0.00502 0.00000 0.00677
Mg2 -0.00136 0.00000 0.00389
Ni1 -0.00436 0.00000 0.00719
Ni2 -0.04238 0.00000 -0.00016
Zn1 0.07509 0.00000 -0.14567
Zn2 -0.00895 0.00000 0.02067
Cs1 0.00451 0.00000 0.01319
Cs2 -0.01039 0.00000 -0.00076
Cs3 0.00226 0.00000 -0.00834
Cs4 0.00400 0.00000 -0.00832
Cs5 -0.00312 0.00000 0.00665
Cs6 0.00128 0.00000 0.01261

Cs1 moved by -0.01202 -0.00897 0.00000
F1 -0.00546 -0.00679 -0.00209
F2 -0.00282 -0.00312 -0.00228
F3 -0.00112 0.00008 0.00061
F4 -0.00304 -0.00064 -0.00028
F5 -0.00057 0.00100 -0.00002
F6 -0.00066 -0.00117 -0.00031
F7 0.00332 0.00058 0.00072
F8 0.00024 0.00049 -0.00025
F9 0.00009 0.00034 0.00004
F10 -0.00030 -0.00003 -0.00008
F11 -0.00061 0.00002 0.00028
F12 0.00040 -0.00042 -0.00034
F13 -0.00106 -0.00056 0.00018
F14 0.00151 -0.00028 0.00163
F15 -0.00238 -0.00220 -0.00080
F16 -0.00132 -0.00041 0.00036
F17 0.00224 0.00067 0.00140
F18 -0.00189 -0.00072 -0.00077
Mg1 0.00225 -0.00992 -0.00300
Mg2 0.00038 0.00224 -0.00342
Ni1 -0.00976 -0.00301 0.00115
Ni2 0.00009 0.00013 0.00162
Zn1 0.00310 0.00224 -0.00436
Zn2 -0.00006 -0.00989 -0.00176
Cs1 0.02702 0.03367 0.00980
Cs2 -0.00534 0.00088 -0.00068
Cs3 0.00073 -0.00189 0.00232
Cs4 -0.00038 -0.00045 -0.00122
Cs5 0.00058 -0.00183 0.00221
Cs6 -0.00517 0.00092 -0.00067

Cs1 moved by 0.01202 0.00897 0.00000
F1 0.00381 0.00679 0.00104
F2 0.00272 0.00298 0.00207
F3 0.00112 -0.00007 -0.00059
F4 0.00122 0.00063 -0.00007
F5 -0.00022 -0.00002 -0.00021
F6 0.00023 0.00042 0.00008
F7 -0.00147 -0.00058 -0.00044
F8 0.00023 -0.00020 -0.00043
F9 0.00078 0.00072 0.00019
F10 -0.00024 -0.00019 0.00074
F11 0.00007 0.00020 0.00039
F12 0.00046 -0.00064 0.00057
F13 0.00117 0.00007 -0.00083
F14 0.00014 0.00028 -0.00057
F15 0.00247 0.00233 0.00097
F16 0.00133 0.00041 -0.00037
F17 -0.00185 -0.00069 0.00006
F18 0.00147 0.00073 -0.00064
Mg1 0.00200 0.01016 0.00417
Mg2 -0.00466 -0.00226 0.00227
Ni1 0.00851 0.00301 0.00052
Ni2 0.00116 -0.00013 -0.00329
Zn1 -0.00211 -0.00221 0.00130
Zn2 -0.00090 0.00964 0.00479
Cs1 -0.02698 -0.03368 -0.00985
Cs2 0.00464 -0.00088 0.00039
Cs3 -0.00004 0.00192 -0.00210
Cs4 0.00033 0.00045 0.00127
Cs5 -0.00010 0.00180 -0.00197
Cs6 0.00471 -0.00092 0.00051

Cs1 moved by 0.00531 0.00000 -0.01403
F1 -0.00077 0.00000 -0.00532
F2 -0.00048 -0.00124 -0.00466
F3 -0.00048 0.00124 -0.00466
F4 0.00054 0.00000 -0.00036
F5 0.00038 0.00031 -0.00322
F6 0.00038 -0.00031 -0.00322
F7 0.00083 0.00000 -0.00126
F8 0.00113 0.00033 -0.00360
F9 -0.00015 0.00097 0.00350
F10 -0.00118 -0.00082 0.00384
F11 -0.00118 0.00082 0.00384
F12 -0.00015 -0.00097 0.00350
F13 0.00113 -0.00033 -0.00360
F14 0.00288 0.00000 0.00380
F15 0.00044 -0.00042 -0.00320
F16 0.00044 0.00042 -0.00320
F17 0.00023 0.00000 -0.00071
F18 -0.00043 0.00000 0.00008
Mg1 -0.00266 0.00000 0.00767
Mg2 -0.00607 0.00000 -0.01433
Ni1 0.00305 0.00000 0.00372
Ni2 0.00443 0.00000 -0.01100
Zn1 -0.00358 0.00000 -0.01463
Zn2 -0.00475 0.00000 0.00990
Cs1 -0.00045 0.00000 0.04627
Cs2 0.00124 0.00000 0.00008
Cs3 0.00264 0.00000 -0.00303
Cs4 -0.00132 0.00000 -0.00299
Cs5 0.00264 0.00000 -0.00315
Cs6 0.00126 0.00000 -0.00007

Cs1 moved by -0.00531 0.00000 0.01403
F1 -0.00090 0.00000 0.00425
F2 0.00037 0.00113 0.00443
F3 0.00037 -0.00113 0.00443
F4 -0.00216 0.00000 -0.00042
F5 -0.00118 0.00071 0.00299
F6 -0.00118 -0.00071 0.00299
F7 0.00100 0.00000 0.00150
F8 -0.00065 -0.00007 0.00292
F9 0.00099 0.00008 -0.00329
F10 0.00065 0.00058 -0.00315
F11 0.00065 -0.00058 -0.00315
F12 0.00099 -0.00008 -0.00329
F13 -0.00065 0.00007 0.00292
F14 -0.00122 0.00000 -0.00274
F15 -0.00035 0.00052 0.00342
F16 -0.00035 -0.00052 0.00342
F17 0.00017 0.00000 0.00221
F18 -0.00016 0.00000 -0.00106
Mg1 0.00685 0.00000 -0.00671
Mg2 0.00194 0.00000 0.01340
Ni1 -0.00431 0.00000 -0.00206
Ni2 -0.00318 0.00000 0.00933
Zn1 0.00442 0.00000 0.01137
Zn2 0.00385 0.00000 -0.00665
Cs1 0.00051 0.00000 -0.04630
Cs2 -0.00189 0.00000 -0.00029
Cs3 -0.00192 0.00000 0.00329
Cs4 0.00127 0.00000 0.00305
Cs5 -0.00219 0.00000 0.00335
Cs6 -0.00177 0.00000 -0.00018

Cs2 moved by -0.01202 -0.00897 0.00000
F1 0.00152 0.00045 0.00035
F2 0.00022 0.00012 -0.00022
F3 0.00015 -0.00120 -0.00047
F4 -0.00266 -0.00058 0.00011
F5 -0.00377 -0.00019 0.00074
F6 -0.00218 -0.00033 -0.00034
F7 -0.00254 -0.00544 0.00022
F8 -0.00284 -0.00073 -0.00208
F9 -0.00158 -0.00059 0.00057
F10 0.00174 -0.00042 0.00050
F11 0.00172 0.00036 0.00070
F12 -0.00149 -0.00228 -0.00085
F13 -0.00127 0.00011 0.00034
F14 -0.00057 -0.00074 -0.00024
F15 -0.00010 0.00007 -0.00035
F16 -0.00009 -0.00007 -0.00042
F17 -0.00050 0.00046 0.00004
F18 -0.00019 -0.00033 0.00057
Mg1 0.00058 -0.00141 0.00249
Mg2 0.00068 0.00145 -0.00075
Ni1 0.00634 -0.00834 0.00062
Ni2 -0.00240 0.00174 -0.00677
Zn1 -0.01068 0.00192 0.00272
Zn2 -0.00332 -0.00583 -0.00114
Cs1 -0.00496 0.00088 -0.00056
Cs2 0.03065 0.02659 0.00407
Cs3 -0.00355 -0.00423 -0.00122
Cs4 0.00035 -0.00189 0.00212
Cs5 -0.00006 -0.00038 -0.00116
Cs6 0.00083 0.00085 0.00041

Cs2 moved by 0.01202 0.00897 0.00000
F1 -0.00318 -0.00045 -0.00142
F2 -0.00013 -0.00017 0.00022
F3 0.00018 0.00138 0.00044
F4 0.00043 0.00061 -0.00048
F5 0.00273 0.00106 -0.00075
F6 0.00132 -0.00069 0.00012
F7 0.00445 0.00556 0.00008
F8 0.00350 0.00111 0.00159
F9 0.00241 0.00164 -0.00035
F10 -0.00229 0.00020 0.00020
F11 -0.00226 -0.00014 -0.00001
F12 0.00230 0.00117 0.00094
F13 0.00181 -0.00036 -0.00102
F14 0.00229 0.00075 0.00124
F15 0.00010 -0.00007 0.00034
F16 0.00009 0.00006 0.00040
F17 0.00089 -0.00045 0.00143
F18 -0.00020 0.00033 -0.00205
Mg1 0.00368 0.00138 -0.00140
Mg2 -0.00493 -0.00144 -0.00027
Ni1 -0.00759 0.00833 0.00110
Ni2 0.00369 -0.00171 0.00505
Zn1 0.01168 -0.00198 -0.00594
Zn2 0.00238 0.00601 0.00432
Cs1 0.00502 -0.00089 0.00054
Cs2 -0.03139 -0.02679 -0.00439
Cs3 0.00419 0.00409 0.00142
Cs4 -0.00042 0.00192 -0.00208
Cs5 0.00053 0.00039 0.00137
Cs6 -0.00129 -0.00085 -0.00064

Cs2 moved by 0.00531 0.00000 -0.01403
F1 -0.00171 0.00000 -0.00104
F2 0.00076 0.00083 -0.00363
F3 0.00076 -0.00083 -0.00363
F4 -0.00038 0.00000 -0.00323
F5 0.00091 0.00175 -0.00233
F6 0.00091 -0.00175 -0.00233
F7 0.00236 0.00000 -0.00548
F8 0.00084 -0.00081 -0.00365
F9 0.00169 0.00155 -0.00270
F10 -0.00059 -0.00068 0.00141
F11 -0.00059 0.00068 0.00141
F12 0.00169 -0.00155 -0.00270
F13 0.00084 0.00081 -0.00365
F14 -0.00064 0.00000 0.00012
F15 -0.00087 -0.00064 0.00340
F16 -0.00087 0.00064 0.00340
F17 -0.00017 0.00000 0.00446
F18 0.00090 0.00000 0.00262
Mg1 0.00573 0.00000 -0.00490
Mg2 -0.00270 0.00000 -0.01224
Ni1 -0.00312 0.00000 -0.00105
Ni2 -0.00624 0.00000 -0.00339
Zn1 0.00977 0.00000 -0.00120
Zn2 -0.00345 0.00000 0.00961
Cs1 0.00158 0.00000 0.00015
Cs2 -0.00910 0.00000 0.04098
Cs3 0.00054 0.00000 0.00482
Cs4 0.00239 0.00000 -0.00307
Cs5 -0.00109 0.00000 -0.00300
Cs6 -0.00012 0.00000 -0.00914

Cs2 moved by -0.00531 0.00000 0.01403
F1 0.00008 0.00000 0.00000
F2 -0.00068 -0.00085 0.00360
F3 -0.00068 0.00085 0.00360
F4 -0.00147 0.00000 0.00292
F5 -0.00197 -0.00090 0.00233
F6 -0.00197 0.00090 0.00233
F7 -0.00052 0.00000 0.00579
F8 -0.00022 0.00112 0.00310
F9 -0.00090 -0.00040 0.00267
F10 0.00004 0.00045 -0.00076
F11 0.00004 -0.00045 -0.00076
F12 -0.00090 0.00040 0.00267
F13 -0.00022 -0.00112 0.00310
F14 0.00242 0.00000 0.00061
F15 0.00088 0.00063 -0.00338
F16 0.00088 -0.00063 -0.00338
F17 0.00056 0.00000 -0.00297
F18 -0.00129 0.00000 -0.00409
Mg1 -0.00150 0.00000 0.00596
Mg2 -0.00159 0.00000 0.01101
Ni1 0.00195 0.00000 0.00264
Ni2 0.00743 0.00000 0.00177
Zn1 -0.00867 0.00000 -0.00185
Zn2 0.00241 0.00000 -0.00653
Cs1 -0.00158 0.00000 -0.00023
Cs2 0.00846 0.00000 -0.04101
Cs3 0.00020 0.00000 -0.00456
Cs4 -0.00242 0.00000 0.00314
Cs5 0.00156 0.00000 0.00319
Cs6 -0.00033 0.00000 0.00908

Cs5 moved by -0.01202 -0.00897 0.00000
F1 -0.00315 -0.00080 -0.00172
F2 -0.00008 0.00016 -0.00042
F3 -0.00007 -0.00018 -0.00051
F4 -0.00180 0.00046 -0.00078
F5 0.00163 0.00001 0.00014
F6 0.00157 -0.00012 0.00038
F7 0.00097 -0.00031 0.00143
F8 -0.00210 -0.00211 -0.00152
F9 -0.00103 0.00073 0.00078
F10 -0.00430 -0.00144 0.00208
F11 -0.00212 0.00042 0.00027
F12 -0.00301 -0.00152 -0.00080
F13 -0.00172 -0.00116 0.00009
F14 0.00310 0.00050 0.00131
F15 0.00063 -0.00052 -0.00001
F16 0.00119 -0.00051 -0.00043
F17 -0.00169 -0.00067 0.00086
F18 -0.00397 -0.00469 -0.00058
Mg1 -0.00952 0.00198 0.00515
Mg2 -0.00538 -0.00621 -0.00334
Ni1 -0.00333 0.00170 -0.00528
Ni2 0.00778 -0.00864 -0.00122
Zn1 -0.00128 -0.00164 0.00066
Zn2 0.00287 0.00163 0.00155
Cs1 0.00036 -0.00180 0.00216
Cs2 -0.00064 -0.00038 -0.00137
Cs3 0.00141 0.00085 0.00060
Cs4 -0.00496 0.00092 -0.00052
Cs5 0.03276 0.02770 0.00249
Cs6 -0.00412 -0.00435 -0.00146

Cs5 moved by 0.01202 0.00897 0.00000
F1 0.00156 0.00080 0.00059
F2 0.00008 -0.00015 0.00041
F3 0.00007 0.00017 0.00049
F4 -0.00004 -0.00045 0.00050
F5 -0.00249 0.00105 -0.00035
F6 -0.00243 -0.00094 -0.00059
F7 0.00087 0.00031 -0.00116
F8 0.00259 0.00228 0.00069
F9 0.00189 0.00030 -0.00056
F10 0.00355 0.00100 -0.00114
F11 0.00158 -0.00017 0.00041
F12 0.00401 0.00063 0.00120
F13 0.00224 0.00093 -0.00077
F14 -0.00145 -0.00050 -0.00028
F15 -0.00054 0.00047 0.00000
F16 -0.00089 0.00069 0.00042
F17 0.00172 0.00069 0.00053
F18 0.00365 0.00481 -0.00086
Mg1 0.01380 -0.00205 -0.00417
Mg2 0.00117 0.00641 0.00232
Ni1 0.00213 -0.00168 0.00690
Ni2 -0.00654 0.00863 -0.00039
Zn1 0.00225 0.00161 -0.00377
Zn2 -0.00382 -0.00162 0.00164
Cs1 -0.00032 0.00183 -0.00224
Cs2 -0.00005 0.00039 0.00113
Cs3 -0.00071 -0.00085 -0.00038
Cs4 0.00491 -0.00093 0.00062
Cs5 -0.03236 -0.02787 -0.00239
Cs6 0.00360 0.00420 0.00121

Cs5 moved by 0.00531 0.00000 -0.01403
F1 0.00023 0.00000 -0.00084
F2 -0.00099 -0.00145 0.00384
F3 -0.00099 0.00145 0.00384
F4 -0.00128 0.00000 0.00350
F5 -0.00081 0.00012 0.00084
F6 -0.00081 -0.00012 0.00084
F7 0.00236 0.00000 0.00341
F8 0.00089 -0.00171 -0.00344
F9 0.00079 0.00170 -0.00287
F10 0.00170 0.00172 -0.00256
F11 0.00170 -0.00172 -0.00256
F12 0.00079 -0.00170 -0.00287
F13 0.00089 0.00171 -0.00344
F14 0.00001 0.00000 -0.00018
F15 0.00015 0.00074 -0.00358
F16 0.00015 -0.00074 -0.00358
F17 0.00084 0.00000 -0.00232
F18 0.00154 0.00000 -0.00664
Mg1 0.01203 0.00000 0.00027
Mg2 -0.00460 0.00000 0.00709
Ni1 -0.00742 0.00000 -0.00153
Ni2 -0.00164 0.00000 -0.00259
Zn1 0.00469 0.00000 -0.00780
Zn2 -0.00147 0.00000 -0.01106
Cs1 0.00232 0.00000 -0.00332
Cs2 -0.00169 0.00000 -0.00323
Cs3 0.00050 0.00000 -0.00890
Cs4 0.00145 0.00000 0.00006
Cs5 -0.01126 0.00000 0.04503
Cs6 -0.00007 0.00000 0.00459

Cs5 moved by -0.00531 0.00000 0.01403
F1 -0.00168 0.00000 -0.00058
F2 0.00100 0.00144 -0.00383
F3 0.00100 -0.00144 -0.00383
F4 -0.00057 0.00000 -0.00375
F5 -0.00006 0.00093 -0.00108
F6 -0.00006 -0.00093 -0.00108
F7 -0.00051 0.00000 -0.00313
F8 -0.00043 0.00181 0.00249
F9 0.00014 -0.00074 0.00321
F10 -0.00247 -0.00220 0.00349
F11 -0.00247 0.00220 0.00349
F12 0.00014 0.00074 0.00321
F13 -0.00043 -0.00181 0.00249
F14 0.00166 0.00000 0.00125
F15 -0.00007 -0.00077 0.00355
F16 -0.00007 0.00077 0.00355
F17 -0.00045 0.00000 0.00376
F18 -0.00195 0.00000 0.00520
Mg1 -0.00765 0.00000 0.00089
Mg2 0.00027 0.00000 -0.00820
Ni1 0.00611 0.00000 0.00325
Ni2 0.00297 0.00000 0.00084
Zn1 -0.00375 0.00000 0.00465
Zn2 0.00047 0.00000 0.01404
Cs1 -0.00225 0.00000 0.00327
Cs2 0.00099 0.00000 0.00298
Cs3 0.00021 0.00000 0.00928
Cs4 -0.00154 0.00000 -0.00004
Cs5 0.01184 0.00000 -0.04460
Cs6 -0.00036 0.00000 -0.00477
```

### The modes' shifts

Each relaxed mode's eigenvector was applied to the two cells' dynamical matrices, which gives its frequency in each to first order and keeps the modes paired. The bulk modulus from the two cells is 1.2838/0.02400 = 53.5 GPa. For the highest mode the slope is (487.83 − 471.24)/1.2838 = 12.93 cm⁻¹ per GPa, and its Grüneisen parameter, the modulus times the slope over the frequency, is 53.5 × 12.93/479.5 = 1.44. An error bar is half the difference between the slopes from squeezing and from stretching, so it holds both the noise and the curvature.

| cm⁻¹ | Symmetry | Squeezed | Stretched | Slope (cm⁻¹ per GPa) | Grüneisen parameter | Kinetic energy and motion |
| --- | --- | --- | --- | --- | --- | --- |
| 55.64 | Ag | 57.30 | 54.03 | 2.55 ± 0.04 | 2.45 | Cs 94% |
| 64.12 | Bu | 65.84 | 62.44 | 2.65 ± 0.06 | 2.21 | Cs 97% |
| 64.87 | Bg | 65.93 | 63.84 | 1.63 ± 0.03 | 1.34 | Cs 66%, F 16% |
| 65.99 | Ag | 68.01 | 64.00 | 3.12 ± 0.07 | 2.53 | Cs 99% |
| 66.29 | Au | 67.95 | 64.66 | 2.56 ± 0.06 | 2.07 | Cs 90% |
| 68.92 | Bu | 71.28 | 66.63 | 3.63 ± 0.06 | 2.82 | Cs 91% |
| 72.74 | Au | 74.37 | 71.15 | 2.50 ± 0.05 | 1.84 | Cs 79% |
| 72.77 | Bu | 74.39 | 71.19 | 2.49 ± 0.05 | 1.83 | Cs 80% |
| 74.55 | Ag | 76.57 | 72.58 | 3.11 ± 0.06 | 2.23 | Cs 99% |
| 77.83 | Bg | 79.79 | 75.91 | 3.02 ± 0.06 | 2.08 | Cs 95% |
| 79.18 | Ag | 81.15 | 77.26 | 3.03 ± 0.06 | 2.05 | Cs 86% |
| 81.02 | Ag | 82.89 | 79.19 | 2.88 ± 0.06 | 1.90 | Cs 97% |
| 81.26 | Bg | 83.14 | 79.42 | 2.90 ± 0.06 | 1.91 | Cs 97% |
| 87.95 | Bu | 90.34 | 85.60 | 3.69 ± 0.08 | 2.24 | Cs 76% |
| 89.27 | Ag | 91.46 | 87.13 | 3.37 ± 0.07 | 2.02 | Cs 76% |
| 92.26 | Bu | 94.98 | 89.60 | 4.18 ± 0.09 | 2.43 | Cs 72% |
| 102.67 | Ag | 105.35 | 100.06 | 4.12 ± 0.08 | 2.14 | Cs 39%, F 31%, Ni 15% |
| 105.12 | Au | 106.65 | 103.65 | 2.34 ± 0.04 | 1.19 | Zn 41%, F 36%, Cs 20% |
| 113.75 | Au | 116.38 | 111.20 | 4.03 ± 0.08 | 1.90 | F 41%, Ni 30%, Cs 28% |
| 113.82 | Bu | 116.48 | 111.23 | 4.10 ± 0.08 | 1.92 | F 40%, Ni 31%, Cs 28% |
| 117.72 | Bu | 119.92 | 115.57 | 3.39 ± 0.06 | 1.54 | F 36%, Cs 34%, Zn 26% |
| 119.44 | Ag | 121.39 | 117.56 | 2.98 ± 0.04 | 1.34 | Ni 46%, F 38% |
| 120.72 | Bg | 123.66 | 117.84 | 4.53 ± 0.09 | 2.01 | Ni 34%, F 34%, Cs 32% |
| 125.27 | Au | 128.08 | 122.54 | 4.32 ± 0.08 | 1.84 | F 64%, Cs 22% |
| 141.16 | Bg | 145.11 | 137.34 | 6.06 ± 0.09 | 2.29 | F 100% |
| 141.79 | Bu | 144.79 | 138.87 | 4.62 ± 0.08 | 1.74 | F 65%, Zn 21% |
| 144.04 | Au | 147.83 | 140.38 | 5.81 ± 0.09 | 2.16 | F 94% |
| 149.43 | Au | 150.74 | 148.13 | 2.03 ± 0.05 | 0.73 | F 86% |
| 153.03 | Ag | 154.93 | 151.19 | 2.91 ± 0.05 | 1.02 | Zn 55%, F 39% |
| 153.74 | Au | 156.84 | 150.73 | 4.76 ± 0.08 | 1.66 | F 100% |
| 161.45 | Bu | 163.71 | 159.25 | 3.47 ± 0.07 | 1.15 | F 79% |
| 166.58 | Bg | 169.99 | 163.27 | 5.23 ± 0.10 | 1.68 | F 56%, Zn 37% |
| 172.35 | Bg | 175.95 | 168.87 | 5.51 ± 0.09 | 1.71 | F 92% |
| 178.61 | Bu | 179.62 | 177.61 | 1.57 ± 0.04 | 0.47 | F 66% |
| 179.76 | Ag | 182.43 | 177.15 | 4.11 ± 0.08 | 1.22 | F 88% |
| 182.49 | Au | 184.04 | 180.99 | 2.38 ± 0.05 | 0.70 | F 77% |
| 189.94 | Bg | 193.49 | 186.49 | 5.45 ± 0.09 | 1.54 | F 89% |
| 191.55 | Au | 194.25 | 188.93 | 4.14 ± 0.08 | 1.16 | F 99% |
| 196.77 | Ag | 198.30 | 195.27 | 2.36 ± 0.05 | 0.64 | F 66%, Ni 16% |
| 201.26 | Au | 203.74 | 198.85 | 3.81 ± 0.07 | 1.01 | F 94% |
| 205.65 | Bu | 206.31 | 204.99 | 1.03 ± 0.04 | 0.27 | F 76%, Zn 22% |
| 209.87 | Bu | 211.82 | 207.96 | 3.01 ± 0.07 | 0.77 | F 84%, Zn 15% |
| 221.15 | Ag | 223.00 | 219.35 | 2.84 ± 0.05 | 0.69 | Zn 61%, F 26% |
| 222.39 | Au | 225.58 | 219.26 | 4.93 ± 0.11 | 1.18 | F 96% |
| 223.29 | Bu | 224.95 | 221.67 | 2.56 ± 0.05 | 0.61 | F 76%, Ni 17% |
| 223.60 | Bg | 225.91 | 221.36 | 3.54 ± 0.07 | 0.85 | F 60%, Zn 35% |
| 231.39 | Au | 236.10 | 226.75 | 7.28 ± 0.17 | 1.68 | F 93% |
| 240.84 | Bu | 243.92 | 237.82 | 4.75 ± 0.10 | 1.06 | F 90% |
| 245.56 | Au | 247.84 | 243.37 | 3.49 ± 0.05 | 0.76 | F 77% |
| 251.32 | Bu | 255.00 | 247.70 | 5.68 ± 0.13 | 1.21 | F 92% |
| 255.08 | Bg | 256.61 | 253.65 | 2.31 ± 0.01 | 0.48 | F 77% |
| 255.96 | Bu | 258.52 | 253.49 | 3.92 ± 0.06 | 0.82 | F 80% |
| 256.34 | Ag | 259.84 | 252.89 | 5.42 ± 0.13 | 1.13 | F 98% |
| 263.84 | Bg | 267.73 | 259.99 | 6.03 ± 0.16 | 1.22 | F 96% |
| 265.18 | Au | 269.32 | 261.09 | 6.41 ± 0.16 | 1.29 | F 99% |
| 270.76 | Ag | 273.30 | 268.29 | 3.90 ± 0.07 | 0.77 | F 69%, Mg 15% |
| 277.07 | Ag | 280.74 | 273.45 | 5.68 ± 0.14 | 1.10 | F 95% |
| 279.65 | Bg | 282.60 | 276.75 | 4.56 ± 0.11 | 0.87 | F 97% |
| 279.67 | Bu | 282.91 | 276.47 | 5.02 ± 0.13 | 0.96 | F 80% |
| 283.40 | Au | 284.66 | 282.20 | 1.92 ± 0.03 | 0.36 | F 78%, Mg 20% |
| 298.77 | Bu | 301.13 | 296.47 | 3.63 ± 0.08 | 0.65 | F 78% |
| 304.16 | Ag | 306.25 | 302.13 | 3.20 ± 0.06 | 0.56 | F 71%, Mg 22% |
| 306.98 | Bu | 309.39 | 304.62 | 3.72 ± 0.07 | 0.65 | F 81%, Mg 16% |
| 317.31 | Bg | 320.55 | 314.13 | 5.00 ± 0.11 | 0.84 | F 78%, Mg 19% |
| 322.70 | Ag | 324.97 | 320.48 | 3.49 ± 0.07 | 0.58 | F 75% |
| 328.07 | Au | 331.24 | 324.95 | 4.90 ± 0.12 | 0.80 | F 98%; stretches Ni–F |
| 334.23 | Bu | 338.48 | 330.06 | 6.56 ± 0.15 | 1.05 | F 73%, Ni 23% |
| 339.12 | Ag | 343.66 | 334.66 | 7.01 ± 0.16 | 1.11 | F 74% |
| 353.79 | Bg | 357.83 | 349.81 | 6.25 ± 0.15 | 0.94 | F 53%, Mg 36%; stretches Ni–F and Mg–F |
| 357.01 | Ag | 361.20 | 352.88 | 6.48 ± 0.16 | 0.97 | F 60%, Mg 25% |
| 362.19 | Au | 372.37 | 352.12 | 15.78 ± 0.41 | 2.33 | F 91% |
| 364.65 | Bu | 368.44 | 360.93 | 5.85 ± 0.13 | 0.86 | F 90% |
| 378.58 | Bu | 385.41 | 371.85 | 10.56 ± 0.25 | 1.49 | F 78%, Ni 18%; stretches Ni–F |
| 383.39 | Au | 387.90 | 378.95 | 6.97 ± 0.17 | 0.97 | F 73%, Ni 26%; stretches Ni–F |
| 387.76 | Bu | 392.34 | 383.25 | 7.07 ± 0.17 | 0.98 | F 63%, Mg 26%; stretches Mg–F |
| 400.66 | Bg | 404.33 | 397.04 | 5.67 ± 0.14 | 0.76 | F 48%, Mg 32%, Ni 19%; stretches Ni–F and Mg–F |
| 402.26 | Ag | 406.26 | 398.32 | 6.19 ± 0.15 | 0.82 | F 75%, Ni 21%; stretches Ni–F |
| 405.14 | Bu | 411.66 | 398.74 | 10.06 ± 0.23 | 1.33 | F 58%, Mg 31%; stretches Mg–F and Ni–F |
| 413.46 | Au | 424.66 | 402.39 | 17.35 ± 0.45 | 2.24 | F 62%, Mg 35%; stretches Mg–F |
| 414.46 | Ag | 417.84 | 411.12 | 5.24 ± 0.14 | 0.68 | F 60%, Mg 26% |
| 433.10 | Bu | 438.04 | 428.26 | 7.62 ± 0.17 | 0.94 | F 81%; stretches Mg–F and Ni–F |
| 442.09 | Bu | 445.11 | 439.12 | 4.66 ± 0.11 | 0.56 | F 97%; stretches Ni–F |
| 444.20 | Ag | 447.52 | 440.96 | 5.10 ± 0.11 | 0.61 | F 94%; stretches Ni–F |
| 446.38 | Ag | 450.55 | 442.26 | 6.45 ± 0.16 | 0.77 | F 55%, Mg 34%; stretches Mg–F |
| 451.84 | Ag | 458.89 | 444.91 | 10.89 ± 0.24 | 1.29 | F 63%, Mg 20%, Ni 16%; stretches Mg–F and Ni–F |
| 461.49 | Bu | 469.94 | 453.20 | 13.04 ± 0.29 | 1.51 | F 78%, Mg 17%; stretches Mg–F |
| 479.46 | Bu | 487.83 | 471.24 | 12.93 ± 0.29 | 1.44 | F 71%, Mg 16%; stretches Mg–F |

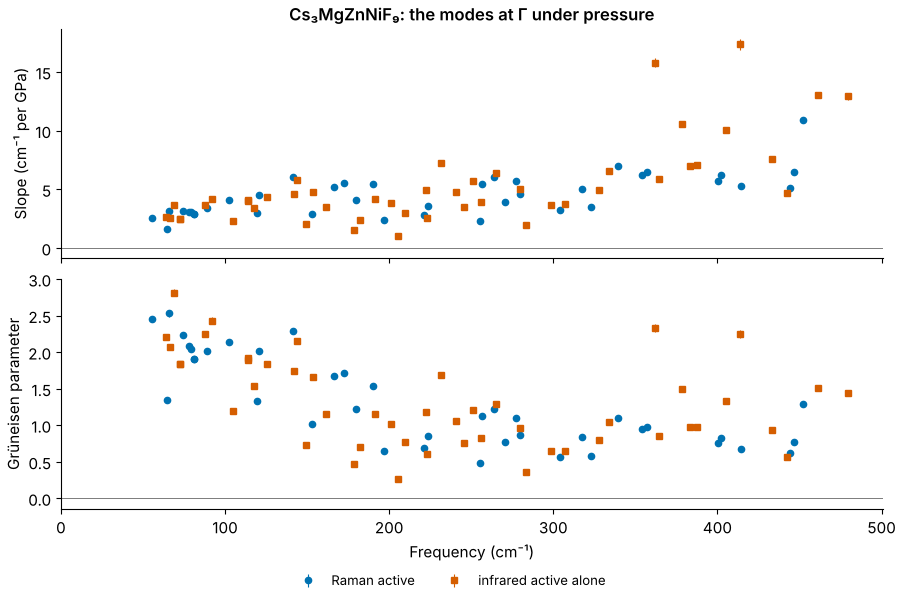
The slope with pressure (top) and the Grüneisen parameter (bottom) of each mode at Γ of ordering S5 (P2_1/m). An error bar is half the difference between the slopes from squeezing and from stretching.

The error bars are numerical, and rounded up. They leave out the functional's own error, which is usually the larger, and all effects of temperature.

```
Our DFT code, r²SCAN+rVV10+U with spin, the forces in the squeezed cell: 30 atoms (C2/m at rest), 4×3×3 k-points, 500 eV, 7 s (median of 55 runs) on one NVIDIA GB200 GPU
Our DFT code, r²SCAN+rVV10+U with spin, the forces in the stretched cell: 30 atoms (C2/m at rest), 4×3×3 k-points, 500 eV, 7 s (median of 55 runs) on one NVIDIA GB200 GPU
```
